# Simulated properties of Na3Hg2HN6O19, polymorph F1 (part 1 of 3)

The nominal charges in Na3Hg2HN6O19 are Na +1, Hg +2, H +1, N +5 and O -2. A structure search gave the polymorphs and their orderings their names. “The learned potential” is the interatomic potential of that search. PET-MAD and PET-OMat are open learned potentials, and are named wherever they're used. Our DFT code, like VASP, is a plane-wave DFT code. These logs supplement a report on the compound, whose other calculations supply the inputs that aren't derived here.

F1-1, one ordering of polymorph F1, as relaxed in r²SCAN+rVV10 with no U, in fractional coordinates:
P21; a 7.922, b 8.053, c 11.723, α 90.0, β 91.4, γ 90.0
Na 2a 0.704 0.946 0.151
Na 2a 0.425 0.147 0.409
Na 2a 0.641 0.928 0.850
Hg 2a 0.031 0.749 0.393
Hg 2a 0.167 0.008 0.827
H 2a 0.996 0.275 0.831
N 2a 0.395 0.127 0.026
N 2a 0.111 0.340 0.366
N 2a 0.413 0.980 0.627
N 2a 0.650 0.283 0.745
N 2a 0.146 0.718 0.981
N 2a 0.797 0.085 0.398
O 2a 0.583 0.500 0.035
O 2a 0.159 0.741 0.873
O 2a 0.278 0.644 0.271
O 2a 0.834 0.074 0.984
O 2a 0.947 0.050 0.379
O 2a 0.502 0.431 0.454
O 2a 0.534 0.290 0.814
O 2a 0.239 0.680 0.519
O 2a 0.182 0.304 0.277
O 2a 0.273 0.223 0.003
O 2a 0.022 0.926 0.634
O 2a 0.406 0.890 0.717
O 2a 0.337 0.115 0.623
O 2a 0.828 0.790 0.540
O 2a 0.493 0.158 0.107
O 2a 0.114 0.837 0.044
O 2a 0.679 0.032 0.338
O 2a 0.702 0.408 0.693
O 2a 0.088 0.249 0.779
Na has 7 or 9 O at 2.30–2.80 Å; Hg has 4 or 5 O at 2.12–2.59 Å (uncounted ones from 2.60); H has 1 O at 0.98 Å; N has 3 O at 1.23–1.29 Å.
By those neighbours, the Na polyhedra share corners and edges with one another and form sheets; the Hg polyhedra share corners with one another and form isolated groups; no two H share an anion; no two N share an anion. All the bonds between cations and anions together form a three-dimensional network.

A calculation below may use another cell or other axes, or relax the structure again.

## Charges and bonding of Na3Hg2HN6O19 in polymorph F1

Values are for ordering F1-1 (P21) alone. It stands for 98% of this polymorph's weight at 300 K, which includes any orderings that have no DFT of their own.

Bader's analysis divides space at the surfaces across which the electron density has no gradient, so that each nucleus has a basin. The basins were found in the density of all electrons, rebuilt from the projector-augmented waves, with the weights of Yu and Trinkle in critic2. The smooth valence density was then added up in them, since a grid can't resolve the cusps at the nuclei.

The cell has 62 atoms, and these vectors in Å, which fix the axes x, y and z and all fractional coordinates: a₁ = (7.9218, 0.0000, -0.0111); a₂ = (0.0000, 8.0529, 0.0000); a₃ = (-0.2673, 0.0000, 11.7199). The density is that of r²SCAN+rVV10 in VASP at 600 eV, on a 2×2×2 mesh of k-points, and is tabulated on a grid of 144×144×200 points.

```
       N       E                     dE             d eps       ncg     rms          rms(c)
DAV:   1    -0.593521029236E+03   -0.59352E+03   -0.97143E+00  5264   0.214E+01    0.355E+00
DAV:   2    -0.593395078284E+03    0.12595E+00   -0.85462E-01  6264   0.534E+00    0.178E+00
DAV:   3    -0.593399564754E+03   -0.44865E-02   -0.15750E-01  6624   0.158E+00    0.970E-01
DAV:   4    -0.593398891452E+03    0.67330E-03   -0.34926E-02  6488   0.936E-01    0.455E-01
DAV:   5    -0.593395983251E+03    0.29082E-02   -0.56216E-03  5936   0.407E-01    0.112E-01
DAV:   6    -0.593395951251E+03    0.32000E-04   -0.20070E-03  6496   0.174E-01    0.443E-02
DAV:   7    -0.593395918760E+03    0.32490E-04   -0.11400E-04  4424   0.473E-02    0.290E-02
DAV:   8    -0.593395866344E+03    0.52417E-04   -0.21349E-05  3104   0.323E-02    0.682E-03
DAV:   9    -0.593395862163E+03    0.41802E-05   -0.13311E-05  2880   0.243E-02
   1 F= -.59339586E+03 E0= -.59339586E+03  d E =-.630484E-40
```

This is critic2's table, with the atoms in order of atomic number. Volumes are in bohr³, each of 0.14818 Å³. The last column has the valence electrons in each basin, and the columns cp, ncp and mult, which label the sites, aren't used. Nor are Pop and Lap, the sums of the whole density and its Laplacian, which the cusps spoil.

```
* Integrated atomic properties
# Integrable properties 1 to 4
# Id   cp   ncp   Name  Z   mult     Volume            Pop             Lap          electrons
  1    1    1      H    1   --   1.13504766E+01  3.53568133E-01 -1.33055674E-02  3.51299277E-01
  2    2    1      H    1   --   1.13504766E+01  3.53568133E-01 -1.33055674E-02  3.51299277E-01
  3    3    2      N    7   --   3.91217726E+01  6.03568577E+00 -1.86957106E-03  4.02602451E+00
  4    4    3      N    7   --   3.47994395E+01  6.04850009E+00  4.62200259E-02  4.01908989E+00
  5    5    4      N    7   --   3.67316544E+01  6.03111642E+00  3.59226477E-03  4.04349405E+00
  6    6    3      N    7   --   3.47994395E+01  6.04850009E+00  4.62200259E-02  4.01908989E+00
  7    7    5      N    7   --   3.80230632E+01  6.02704434E+00  2.21483407E-03  4.02691282E+00
  8    8    2      N    7   --   3.91217726E+01  6.03568577E+00 -1.86957106E-03  4.02602451E+00
  9    9    6      N    7   --   3.92618430E+01  6.03020584E+00 -9.04631481E-02  4.03027390E+00
  10   10   6      N    7   --   3.92618430E+01  6.03020584E+00 -9.04631481E-02  4.03027390E+00
  11   11   5      N    7   --   3.80230632E+01  6.02704434E+00  2.21483407E-03  4.02691282E+00
  12   12   7      N    7   --   3.63286882E+01  6.01803405E+00 -9.86797225E-03  4.02356220E+00
  13   13   4      N    7   --   3.67316544E+01  6.03111642E+00  3.59226477E-03  4.04349405E+00
  14   14   7      N    7   --   3.63286882E+01  6.01803405E+00 -9.86797225E-03  4.02356220E+00
  15   15   8      O    8   --   9.04855248E+01  8.71265582E+00 -7.88008237E-02  6.60839664E+00
  16   16   9      O    8   --   9.89134807E+01  8.55965048E+00 -1.36516689E-01  6.56561363E+00
  17   17   10     O    8   --   8.94713640E+01  8.65322036E+00 -1.12751395E-01  6.61961195E+00
  18   18   11     O    8   --   1.03510061E+02  8.58552230E+00  4.00281875E-03  6.58338109E+00
  19   19   12     O    8   --   9.60013800E+01  8.56805636E+00 -1.73729936E-01  6.56474351E+00
  20   20   13     O    8   --   9.78092720E+01  8.58145292E+00  5.20173853E-02  6.57504665E+00
  21   21   14     O    8   --   1.02259678E+02  8.60204152E+00 -2.55466835E-03  6.58749672E+00
  22   22   15     O    8   --   8.74091747E+01  8.55610571E+00 -6.68323495E-03  6.56318692E+00
  23   23   16     O    8   --   1.13019451E+02  8.55932383E+00  1.63124918E-02  6.57427475E+00
  24   24   17     O    8   --   1.06226801E+02  8.59999605E+00  1.32083523E-02  6.61619750E+00
  25   25   18     O    8   --   8.67427301E+01  8.59543603E+00  2.22000377E-01  6.59652343E+00
  26   26   19     O    8   --   9.17130563E+01  8.62006370E+00 -6.53104950E-02  6.63082928E+00
  27   27   20     O    8   --   1.00161458E+02  8.53740292E+00  4.74811170E-02  6.57030614E+00
  28   28   21     O    8   --   8.45764643E+01  8.60285983E+00  6.35022191E-04  6.57017360E+00
  29   29   22     O    8   --   9.95333800E+01  8.56053677E+00 -7.65935075E-03  6.57240538E+00
  30   30   18     O    8   --   8.67427301E+01  8.59543603E+00  2.22000377E-01  6.59652343E+00
  31   31   9      O    8   --   9.89134807E+01  8.55965048E+00 -1.36516689E-01  6.56561363E+00
  32   32   23     O    8   --   1.03635905E+02  8.51503076E+00  5.22907027E-02  6.54110695E+00
  33   33   24     O    8   --   9.82259486E+01  8.54161673E+00  5.54409035E-02  6.56294555E+00
  34   34   14     O    8   --   1.02259678E+02  8.60204152E+00 -2.55466835E-03  6.58749672E+00
  35   35   12     O    8   --   9.60013800E+01  8.56805636E+00 -1.73729937E-01  6.56474351E+00
  36   36   19     O    8   --   9.17130563E+01  8.62006370E+00 -6.53104950E-02  6.63082928E+00
  37   37   22     O    8   --   9.95333800E+01  8.56053677E+00 -7.65935075E-03  6.57240538E+00
  38   38   10     O    8   --   8.94713640E+01  8.65322036E+00 -1.12751395E-01  6.61961195E+00
  39   39   24     O    8   --   9.82259486E+01  8.54161673E+00  5.54409035E-02  6.56294555E+00
  40   40   25     O    8   --   1.14285930E+02  8.57167841E+00 -5.20322602E-02  6.58649534E+00
  41   41   11     O    8   --   1.03510061E+02  8.58552230E+00  4.00281877E-03  6.58338109E+00
  42   42   17     O    8   --   1.06226801E+02  8.59999605E+00  1.32083523E-02  6.61619750E+00
  43   43   23     O    8   --   1.03635905E+02  8.51503076E+00  5.22907027E-02  6.54110695E+00
  44   44   25     O    8   --   1.14285930E+02  8.57167841E+00 -5.20322603E-02  6.58649534E+00
  45   45   20     O    8   --   1.00161458E+02  8.53740292E+00  4.74811173E-02  6.57030614E+00
  46   46   15     O    8   --   8.74091747E+01  8.55610571E+00 -6.68323495E-03  6.56318692E+00
  47   47   26     O    8   --   9.93040249E+01  9.09311283E+00  1.01009155E-01  7.09458089E+00
  48   48   26     O    8   --   9.93040249E+01  9.09311283E+00  1.01009155E-01  7.09458089E+00
  49   49   16     O    8   --   1.13019451E+02  8.55932383E+00  1.63124918E-02  6.57427475E+00
  50   50   8      O    8   --   9.04855248E+01  8.71265582E+00 -7.88008237E-02  6.60839664E+00
  51   51   13     O    8   --   9.78092720E+01  8.58145292E+00  5.20173853E-02  6.57504665E+00
  52   52   21     O    8   --   8.45764643E+01  8.60285983E+00  6.35022191E-04  6.57017360E+00
  53   53   27     Na   11  --   5.68742383E+01  1.01048564E+01 -3.64733496E-02  6.10329663E+00
  54   54   28     Na   11  --   5.84995404E+01  1.01046673E+01 -1.03645723E-01  6.09984885E+00
  55   55   29     Na   11  --   5.43885624E+01  1.00802065E+01  8.56305817E-02  6.10583095E+00
  56   56   28     Na   11  --   5.84995404E+01  1.01046673E+01 -1.03645723E-01  6.09984885E+00
  57   57   27     Na   11  --   5.68742383E+01  1.01048564E+01 -3.64733496E-02  6.10329663E+00
  58   58   29     Na   11  --   5.43885624E+01  1.00802065E+01  8.56305817E-02  6.10583095E+00
  59   59   30     Hg   80  --   1.23212560E+02  7.43874099E+01 -1.06176781E-01  1.87690395E+01
  60   60   31     Hg   80  --   1.30733017E+02  7.90287043E+01  2.95784934E-01  1.88180116E+01
  61   61   30     Hg   80  --   1.23212560E+02  7.43874099E+01 -1.06176781E-01  1.87690395E+01
  62   62   31     Hg   80  --   1.30733017E+02  7.90287043E+01  2.95784934E-01  1.88180116E+01
------------------------------------------------------------------------------------------------
  Sum                            5.04521988E+03  7.67731525E+02 -3.50074414E-11  4.12000000E+02
```

critic2 took 13.6 s, reading the grids included, with 16 threads (AMD EPYC).

The basins hold 412.000 of the cell's 412 valence electrons, and fill 747.62 of its 747.62 Å³. An atom's charge is the valence count that the calculation gives it, less the electrons N in its basin. Its radius is that of a sphere of the basin's volume.

| Site | Atoms | Fractional position | Valence | N | Charge (e) | Volume (Å³) | Radius (Å) |
| --- | --- | --- | --- | --- | --- | --- | --- |
| Na1 | 2 | 0.704 0.946 0.151 | 7 | 6.103 | +0.897 | 8.43 | 1.26 |
| Na2 | 2 | 0.425 0.147 0.409 | 7 | 6.100 | +0.900 | 8.67 | 1.27 |
| Na3 | 2 | 0.641 0.928 0.850 | 7 | 6.106 | +0.894 | 8.06 | 1.24 |
| Hg1 | 2 | 0.031 0.749 0.393 | 20 | 18.769 | +1.231 | 18.26 | 1.63 |
| Hg2 | 2 | 0.167 0.007 0.827 | 20 | 18.818 | +1.182 | 19.37 | 1.67 |
| H | 2 | 0.996 0.275 0.831 | 1 | 0.351 | +0.649 | 1.68 | 0.74 |
| N1 | 2 | 0.395 0.127 0.026 | 5 | 4.026 | +0.974 | 5.80 | 1.11 |
| N2 | 2 | 0.111 0.340 0.366 | 5 | 4.019 | +0.981 | 5.16 | 1.07 |
| N3 | 2 | 0.413 0.980 0.627 | 5 | 4.043 | +0.957 | 5.44 | 1.09 |
| N4 | 2 | 0.650 0.282 0.745 | 5 | 4.027 | +0.973 | 5.63 | 1.10 |
| N5 | 2 | 0.146 0.718 0.981 | 5 | 4.030 | +0.970 | 5.82 | 1.12 |
| N6 | 2 | 0.797 0.085 0.398 | 5 | 4.024 | +0.976 | 5.38 | 1.09 |
| O1 | 2 | 0.583 0.500 0.035 | 6 | 6.608 | -0.608 | 13.41 | 1.47 |
| O2 | 2 | 0.159 0.741 0.873 | 6 | 6.566 | -0.566 | 14.66 | 1.52 |
| O3 | 2 | 0.278 0.644 0.271 | 6 | 6.620 | -0.620 | 13.26 | 1.47 |
| O4 | 2 | 0.834 0.074 0.984 | 6 | 6.583 | -0.583 | 15.34 | 1.54 |
| O5 | 2 | 0.947 0.050 0.379 | 6 | 6.565 | -0.565 | 14.23 | 1.50 |
| O6 | 2 | 0.502 0.431 0.454 | 6 | 6.575 | -0.575 | 14.49 | 1.51 |
| O7 | 2 | 0.534 0.290 0.814 | 6 | 6.588 | -0.588 | 15.15 | 1.54 |
| O8 | 2 | 0.239 0.680 0.519 | 6 | 6.563 | -0.563 | 12.95 | 1.46 |
| O9 | 2 | 0.182 0.304 0.277 | 6 | 6.574 | -0.574 | 16.75 | 1.59 |
| O10 | 2 | 0.273 0.223 0.003 | 6 | 6.616 | -0.616 | 15.74 | 1.55 |
| O11 | 2 | 0.022 0.926 0.634 | 6 | 6.596 | -0.596 | 12.85 | 1.45 |
| O12 | 2 | 0.406 0.890 0.717 | 6 | 6.631 | -0.631 | 13.59 | 1.48 |
| O13 | 2 | 0.337 0.115 0.623 | 6 | 6.570 | -0.570 | 14.84 | 1.52 |
| O14 | 2 | 0.828 0.790 0.540 | 6 | 6.570 | -0.570 | 12.53 | 1.44 |
| O15 | 2 | 0.493 0.158 0.107 | 6 | 6.572 | -0.572 | 14.75 | 1.52 |
| O16 | 2 | 0.114 0.837 0.044 | 6 | 6.541 | -0.541 | 15.36 | 1.54 |
| O17 | 2 | 0.679 0.032 0.338 | 6 | 6.563 | -0.563 | 14.56 | 1.51 |
| O18 | 2 | 0.702 0.408 0.693 | 6 | 6.587 | -0.587 | 16.94 | 1.59 |
| O19 | 2 | 0.088 0.249 0.779 | 6 | 7.095 | -1.095 | 14.72 | 1.52 |

For an error bar the charges were found again in r²SCAN with lighter settings: 500 eV, a 2×2×1 mesh, a grid of 120×120×162 points and no rVV10.

```
* Integrated atomic properties
# Integrable properties 1 to 4
# Id   cp   ncp   Name  Z   mult     Volume            Pop             Lap          electrons
  1    1    1      H    1   --   1.10526732E+01  3.42319375E-01  8.56864726E-02  3.40030298E-01
  2    2    1      H    1   --   1.10526732E+01  3.42319375E-01  8.56864726E-02  3.40030298E-01
  3    3    2      N    7   --   3.90860381E+01  6.00485072E+00 -4.39683914E-03  4.01297203E+00
  4    4    3      N    7   --   3.47741102E+01  6.00055259E+00 -1.66312322E-01  4.00974531E+00
  5    5    4      N    7   --   3.66792808E+01  5.99649700E+00 -1.22275253E-02  4.02938960E+00
  6    6    3      N    7   --   3.47741102E+01  6.00055259E+00 -1.66312322E-01  4.00974531E+00
  7    7    5      N    7   --   3.79852324E+01  6.05310634E+00  2.68144121E-02  4.01771647E+00
  8    8    2      N    7   --   3.90860381E+01  6.00485072E+00 -4.39683914E-03  4.01297203E+00
  9    9    6      N    7   --   3.91445378E+01  6.01214751E+00 -1.02676001E-01  4.00996793E+00
  10   10   6      N    7   --   3.91445378E+01  6.01214751E+00 -1.02676001E-01  4.00996793E+00
  11   11   5      N    7   --   3.79852324E+01  6.05310634E+00  2.68144121E-02  4.01771647E+00
  12   12   7      N    7   --   3.62674711E+01  5.98223520E+00 -1.03720419E-02  4.00501642E+00
  13   13   4      N    7   --   3.66792808E+01  5.99649700E+00 -1.22275253E-02  4.02938960E+00
  14   14   7      N    7   --   3.62674711E+01  5.98223520E+00 -1.03720419E-02  4.00501642E+00
  15   15   8      O    8   --   9.04672149E+01  8.61974129E+00  2.81942738E-01  6.61109446E+00
  16   16   9      O    8   --   9.92565252E+01  8.56226555E+00  3.69731256E+00  6.56774840E+00
  17   17   10     O    8   --   8.95233139E+01  8.61797946E+00  2.78501323E-01  6.62137048E+00
  18   18   11     O    8   --   1.03547295E+02  8.60886495E+00  3.24398292E-01  6.59125627E+00
  19   19   12     O    8   --   9.59678144E+01  8.53213709E+00 -1.92657321E-01  6.56981551E+00
  20   20   13     O    8   --   9.77602358E+01  8.52990730E+00  3.80990795E-02  6.58033772E+00
  21   21   14     O    8   --   1.02267464E+02  8.66691967E+00  3.40637365E-02  6.59505002E+00
  22   22   15     O    8   --   8.73835491E+01  8.54757368E+00 -1.13059234E-02  6.56644815E+00
  23   23   16     O    8   --   1.12947875E+02  8.57836247E+00  1.90867292E-02  6.57685105E+00
  24   24   17     O    8   --   1.06209418E+02  8.58347888E+00  3.36454232E-03  6.62026018E+00
  25   25   18     O    8   --   8.67662634E+01  8.59267959E+00 -2.20649428E-01  6.59964625E+00
  26   26   19     O    8   --   9.16533035E+01  8.65331177E+00 -2.22906541E-01  6.63315510E+00
  27   27   20     O    8   --   1.00166592E+02  8.57562994E+00  1.27212933E-01  6.57700680E+00
  28   28   21     O    8   --   8.45313892E+01  8.53459802E+00  5.61861024E-02  6.57481780E+00
  29   29   22     O    8   --   9.94964970E+01  8.58117657E+00  5.06623959E-03  6.57843098E+00
  30   30   18     O    8   --   8.67662634E+01  8.59267959E+00 -2.20649410E-01  6.59964625E+00
  31   31   9      O    8   --   9.92565252E+01  8.56226555E+00  3.69731256E+00  6.56774840E+00
  32   32   23     O    8   --   1.03682029E+02  8.54090541E+00 -2.41048524E-01  6.55266715E+00
  33   33   24     O    8   --   9.82837869E+01  8.56005484E+00  2.39280680E-02  6.57383776E+00
  34   34   14     O    8   --   1.02267464E+02  8.66691967E+00  3.40637365E-02  6.59505002E+00
  35   35   12     O    8   --   9.59678144E+01  8.53213709E+00 -1.92657342E-01  6.56981551E+00
  36   36   19     O    8   --   9.16533035E+01  8.65331177E+00 -2.22906541E-01  6.63315510E+00
  37   37   22     O    8   --   9.94964970E+01  8.58117657E+00  5.06623958E-03  6.57843098E+00
  38   38   10     O    8   --   8.95233139E+01  8.61797946E+00  2.78501322E-01  6.62137048E+00
  39   39   24     O    8   --   9.82837869E+01  8.56005484E+00  2.39280680E-02  6.57383776E+00
  40   40   25     O    8   --   1.14323866E+02  8.61722305E+00  1.52167329E-01  6.58709665E+00
  41   41   11     O    8   --   1.03547295E+02  8.60886495E+00  3.24398292E-01  6.59125627E+00
  42   42   17     O    8   --   1.06209418E+02  8.58347888E+00  3.36454232E-03  6.62026018E+00
  43   43   23     O    8   --   1.03682029E+02  8.54090541E+00 -2.41048517E-01  6.55266715E+00
  44   44   25     O    8   --   1.14323866E+02  8.61722305E+00  1.52167334E-01  6.58709665E+00
  45   45   20     O    8   --   1.00166592E+02  8.57562994E+00  1.27212930E-01  6.57700680E+00
  46   46   15     O    8   --   8.73835491E+01  8.54757368E+00 -1.13059234E-02  6.56644815E+00
  47   47   26     O    8   --   9.94635846E+01  9.10999666E+00  1.36184061E+00  7.10646039E+00
  48   48   26     O    8   --   9.94635846E+01  9.10999666E+00  1.36184061E+00  7.10646039E+00
  49   49   16     O    8   --   1.12947875E+02  8.57836247E+00  1.90867292E-02  6.57685105E+00
  50   50   8      O    8   --   9.04672149E+01  8.61974129E+00  2.81942738E-01  6.61109446E+00
  51   51   13     O    8   --   9.77602358E+01  8.52990730E+00  3.80990795E-02  6.58033772E+00
  52   52   21     O    8   --   8.45313892E+01  8.53459802E+00  5.61860966E-02  6.57481780E+00
  53   53   27     Na   11  --   5.69614134E+01  9.89867513E+00 -5.66481401E-02  6.10345200E+00
  54   54   28     Na   11  --   5.86345266E+01  1.01181664E+01 -1.87347836E-01  6.09982005E+00
  55   55   29     Na   11  --   5.44819791E+01  1.00660682E+01  3.29875532E-01  6.10614121E+00
  56   56   28     Na   11  --   5.86345266E+01  1.01181664E+01 -1.87347836E-01  6.09982005E+00
  57   57   27     Na   11  --   5.69614134E+01  9.89867513E+00 -5.66481404E-02  6.10345200E+00
  58   58   29     Na   11  --   5.44819791E+01  1.00660682E+01  3.29875532E-01  6.10614121E+00
  59   59   30     Hg   80  --   1.23145178E+02  7.65400521E+01  2.93948343E-01  1.87664208E+01
  60   60   31     Hg   80  --   1.30699483E+02  1.11907499E+02 -5.71094660E+00  1.88159800E+01
  61   61   30     Hg   80  --   1.23145178E+02  7.65400521E+01  2.93948342E-01  1.87664208E+01
  62   62   31     Hg   80  --   1.30699483E+02  1.11907499E+02 -5.71094660E+00  1.88159800E+01
------------------------------------------------------------------------------------------------
  Sum                            5.04521988E+03  8.37069952E+02 -3.36140005E-11  4.12000007E+02
```

critic2 took 11.2 s, reading the grids included, with 16 threads (AMD EPYC).

Then they were found with those settings in the hybrid HSE06.

```
       N       E                     dE             d eps       ncg     rms          rms(c)
DAV:   1    -0.447829157849E+03   -0.44783E+03   -0.44540E+00  2588   0.966E+00    0.196E+00
DAV:   2    -0.447922316094E+03   -0.93158E-01   -0.51505E-01  2584   0.313E+00    0.193E+00
DAV:   3    -0.447916634730E+03    0.56814E-02   -0.46918E-02  2660   0.788E-01    0.144E+00
DAV:   4    -0.447913981270E+03    0.26535E-02   -0.85791E-03  2052   0.399E-01    0.108E+00
DAV:   5    -0.447912542739E+03    0.14385E-02   -0.11867E-03  1020   0.189E-01    0.803E-01
DAV:   6    -0.447911676451E+03    0.86629E-03   -0.89041E-04  1008   0.135E-01    0.599E-01
DAV:   7    -0.447911232891E+03    0.44356E-03   -0.56690E-04  1008   0.109E-01    0.449E-01
DAV:   8    -0.447911014021E+03    0.21887E-03   -0.43630E-04  1008   0.104E-01    0.336E-01
DAV:   9    -0.447910915024E+03    0.98996E-04   -0.32036E-04   996   0.807E-02    0.253E-01
DAV:  10    -0.447910872836E+03    0.42188E-04   -0.22565E-04   984   0.756E-02    0.191E-01
DAV:  11    -0.447910856028E+03    0.16808E-04   -0.15548E-04   984   0.583E-02    0.145E-01
DAV:  12    -0.447910851216E+03    0.48116E-05   -0.10715E-04   972   0.506E-02    0.111E-01
DAV:  13    -0.447910850708E+03    0.50844E-06   -0.70764E-05   960   0.398E-02    0.855E-02
DAV:  14    -0.447910851883E+03   -0.11751E-05   -0.47890E-05   960   0.329E-02
   1 F= -.44791085E+03 E0= -.44791085E+03  d E =-.100199-109
```

```
* Integrated atomic properties
# Integrable properties 1 to 4
# Id   cp   ncp   Name  Z   mult     Volume            Pop             Lap          electrons
  1    1    1      H    1   --   1.08467832E+01  3.38802878E-01  9.42514884E-02  3.36582964E-01
  2    2    1      H    1   --   1.08467832E+01  3.38802880E-01  9.42514920E-02  3.36582966E-01
  3    3    2      N    7   --   3.86976457E+01  5.99436026E+00 -4.80521942E-03  4.00269099E+00
  4    4    3      N    7   --   3.44612876E+01  5.98824859E+00 -1.46024051E-01  3.99762025E+00
  5    5    4      N    7   --   3.63448393E+01  5.98554325E+00 -1.36814582E-02  4.01857859E+00
  6    6    3      N    7   --   3.44612876E+01  5.98824858E+00 -1.46024043E-01  3.99762025E+00
  7    7    5      N    7   --   3.76392022E+01  6.04291933E+00  2.89816552E-02  4.00772684E+00
  8    8    2      N    7   --   3.86976458E+01  5.99436028E+00 -4.80521997E-03  4.00269102E+00
  9    9    6      N    7   --   3.87216402E+01  5.99931664E+00 -8.59763706E-02  3.99737975E+00
  10   10   6      N    7   --   3.87216402E+01  5.99931663E+00 -8.59763806E-02  3.99737974E+00
  11   11   5      N    7   --   3.76392022E+01  6.04291934E+00  2.89816637E-02  4.00772684E+00
  12   12   7      N    7   --   3.59369565E+01  5.97036381E+00 -5.59851662E-03  3.99328963E+00
  13   13   4      N    7   --   3.63448393E+01  5.98554325E+00 -1.36814581E-02  4.01857859E+00
  14   14   7      N    7   --   3.59369563E+01  5.97036377E+00 -5.59853707E-03  3.99328958E+00
  15   15   8      O    8   --   9.07127313E+01  8.62945676E+00  3.16730274E-01  6.62076656E+00
  16   16   9      O    8   --   9.97348122E+01  8.57711115E+00  3.63141188E+00  6.58249953E+00
  17   17   10     O    8   --   8.98003392E+01  8.62781260E+00  4.93237786E-01  6.63098696E+00
  18   18   11     O    8   --   1.03885947E+02  8.61515798E+00 -4.35400282E-02  6.59766046E+00
  19   19   12     O    8   --   9.62790915E+01  8.54243569E+00 -1.61573704E-01  6.57986499E+00
  20   20   13     O    8   --   9.77914757E+01  8.53367686E+00  3.44093365E-02  6.58381995E+00
  21   21   14     O    8   --   1.02356192E+02  8.67031303E+00  3.17103639E-02  6.59836824E+00
  22   22   15     O    8   --   8.77432970E+01  8.56273317E+00 -1.45517251E-02  6.58131288E+00
  23   23   16     O    8   --   1.13079463E+02  8.58167770E+00  1.24632702E-02  6.58010787E+00
  24   24   17     O    8   --   1.06508720E+02  8.59074960E+00  2.98645322E-03  6.62752087E+00
  25   25   18     O    8   --   8.72696555E+01  8.60605353E+00 -3.15524142E-01  6.61285792E+00
  26   26   19     O    8   --   9.18818534E+01  8.66351160E+00 -2.68063457E-01  6.64311938E+00
  27   27   20     O    8   --   1.00532275E+02  8.58315892E+00  1.05292738E-01  6.58427777E+00
  28   28   21     O    8   --   8.48223724E+01  8.54665805E+00  3.68067034E-02  6.58662804E+00
  29   29   22     O    8   --   9.96605303E+01  8.58405236E+00  1.57201188E-02  6.58130953E+00
  30   30   18     O    8   --   8.72696554E+01  8.60605354E+00 -3.15524337E-01  6.61285792E+00
  31   31   9      O    8   --   9.97348123E+01  8.57711117E+00  3.63141185E+00  6.58249954E+00
  32   32   23     O    8   --   1.04028143E+02  8.54838917E+00 -2.23594225E-01  6.56018540E+00
  33   33   24     O    8   --   9.83517954E+01  8.56254887E+00  2.55118875E-02  6.57615544E+00
  34   34   14     O    8   --   1.02356192E+02  8.67031304E+00  3.17103631E-02  6.59836824E+00
  35   35   12     O    8   --   9.62790917E+01  8.54243573E+00 -1.61573461E-01  6.57986502E+00
  36   36   19     O    8   --   9.18818533E+01  8.66351160E+00 -2.68063468E-01  6.64311938E+00
  37   37   22     O    8   --   9.96605299E+01  8.58405235E+00  1.57201181E-02  6.58130951E+00
  38   38   10     O    8   --   8.98003391E+01  8.62781260E+00  4.93237765E-01  6.63098696E+00
  39   39   24     O    8   --   9.83517957E+01  8.56254889E+00  2.55118907E-02  6.57615546E+00
  40   40   25     O    8   --   1.14729882E+02  8.62654941E+00  1.12016421E-01  6.59617668E+00
  41   41   11     O    8   --   1.03885947E+02  8.61515799E+00 -4.35400962E-02  6.59766045E+00
  42   42   17     O    8   --   1.06508720E+02  8.59074959E+00  2.98645091E-03  6.62752086E+00
  43   43   23     O    8   --   1.04028143E+02  8.54838916E+00 -2.23593824E-01  6.56018540E+00
  44   44   25     O    8   --   1.14729882E+02  8.62654940E+00  1.12016765E-01  6.59617667E+00
  45   45   20     O    8   --   1.00532275E+02  8.58315892E+00  1.05292657E-01  6.58427776E+00
  46   46   15     O    8   --   8.77432969E+01  8.56273317E+00 -1.45517187E-02  6.58131287E+00
  47   47   26     O    8   --   1.00006098E+02  9.13178995E+00  1.32359431E+00  7.12809602E+00
  48   48   26     O    8   --   1.00006098E+02  9.13178996E+00  1.32359433E+00  7.12809601E+00
  49   49   16     O    8   --   1.13079463E+02  8.58167771E+00  1.24632734E-02  6.58010787E+00
  50   50   8      O    8   --   9.07127316E+01  8.62945677E+00  3.16730265E-01  6.62076657E+00
  51   51   13     O    8   --   9.77914760E+01  8.53367686E+00  3.44093361E-02  6.58381996E+00
  52   52   21     O    8   --   8.48223722E+01  8.54665805E+00  3.68067251E-02  6.58662803E+00
  53   53   27     Na   11  --   5.71023327E+01  9.89881323E+00 -5.76325892E-02  6.10360731E+00
  54   54   28     Na   11  --   5.88020945E+01  1.01180601E+01 -1.88728668E-01  6.09953638E+00
  55   55   29     Na   11  --   5.45943110E+01  1.00663776E+01  3.60150507E-01  6.10644521E+00
  56   56   28     Na   11  --   5.88020945E+01  1.01180601E+01 -1.88728667E-01  6.09953637E+00
  57   57   27     Na   11  --   5.71023327E+01  9.89881323E+00 -5.76325944E-02  6.10360731E+00
  58   58   29     Na   11  --   5.45943110E+01  1.00663776E+01  3.60150512E-01  6.10644521E+00
  59   59   30     Hg   80  --   1.21409776E+02  7.64906379E+01  4.02822882E-01  1.87176433E+01
  60   60   31     Hg   80  --   1.28878397E+02  1.11857840E+02 -5.49880425E+00  1.87671876E+01
  61   61   30     Hg   80  --   1.21409776E+02  7.64906379E+01  4.02822879E-01  1.87176434E+01
  62   62   31     Hg   80  --   1.28878397E+02  1.11857840E+02 -5.49880419E+00  1.87671876E+01
------------------------------------------------------------------------------------------------
  Sum                            5.04521988E+03  8.37070241E+02 -3.82121002E-11  4.12000007E+02
```

The error bar is the root of the sum of the squares of the two changes in each element's mean. It covers the settings and the choice between these two functionals, and not the choice of how to divide space.

| Element | First run (e) | Lighter settings (e) | HSE06 (e) | ± |
| --- | --- | --- | --- | --- |
| Na | +0.897 | +0.897 | +0.897 | 0.000 |
| Hg | +1.207 | +1.209 | +1.258 | 0.049 |
| H | +0.649 | +0.660 | +0.663 | 0.012 |
| N | +0.972 | +0.986 | +0.997 | 0.018 |
| O | -0.610 | -0.615 | -0.624 | 0.010 |

Hirshfeld's rule divides space otherwise. It shares the density at each point among the atoms in proportion to their free, neutral densities, and usually gives smaller charges. Here it was applied to the smooth valence density of the first run.

```
* Integrated atomic properties
# Integrable properties 1 to 4
# Id   cp   ncp   Name  Z   mult     Volume            Pop             Lap          electrons
  1    1    1      H    1   --   3.85235569E+01  9.16753189E-01  1.89277986E+00  9.12485279E-01
  2    2    1      H    1   --   3.85235569E+01  9.16753189E-01  1.89277986E+00  9.12485279E-01
  3    3    2      N    7   --   6.08099281E+01  6.72516399E+00  2.04362206E+00  4.72126958E+00
  4    4    3      N    7   --   5.60618038E+01  6.76155751E+00  2.13030050E+00  4.73797144E+00
  5    5    4      N    7   --   5.76077642E+01  6.72022531E+00  2.05934644E+00  4.73828545E+00
  6    6    3      N    7   --   5.60618038E+01  6.76155751E+00  2.13030050E+00  4.73797144E+00
  7    7    5      N    7   --   6.04038164E+01  6.72459544E+00  2.08259280E+00  4.73032947E+00
  8    8    2      N    7   --   6.08099281E+01  6.72516399E+00  2.04362206E+00  4.72126958E+00
  9    9    6      N    7   --   6.16779972E+01  6.71650388E+00  2.06042280E+00  4.72233100E+00
  10   10   6      N    7   --   6.16779972E+01  6.71650388E+00  2.06042280E+00  4.72233100E+00
  11   11   5      N    7   --   6.04038164E+01  6.72459544E+00  2.08259280E+00  4.73032947E+00
  12   12   7      N    7   --   5.71987194E+01  6.72009379E+00  2.11194077E+00  4.73144602E+00
  13   13   4      N    7   --   5.76077642E+01  6.72022531E+00  2.05934644E+00  4.73828545E+00
  14   14   7      N    7   --   5.71987194E+01  6.72009379E+00  2.11194077E+00  4.73144602E+00
  15   15   8      O    8   --   6.96222957E+01  8.28762602E+00 -1.37235632E+00  6.18127400E+00
  16   16   9      O    8   --   7.45057001E+01  8.14090101E+00 -1.34170748E+00  6.14493929E+00
  17   17   10     O    8   --   6.96831954E+01  8.24517734E+00 -1.32978326E+00  6.20965356E+00
  18   18   11     O    8   --   7.71010174E+01  8.17654231E+00 -1.32181932E+00  6.17212015E+00
  19   19   12     O    8   --   7.45422751E+01  8.18791897E+00 -1.26278201E+00  6.18249666E+00
  20   20   13     O    8   --   7.60102398E+01  8.18803595E+00 -1.26119546E+00  6.17939961E+00
  21   21   14     O    8   --   7.73041828E+01  8.20451508E+00 -1.27033976E+00  6.18760745E+00
  22   22   15     O    8   --   6.91707330E+01  8.15021820E+00 -1.30383707E+00  6.15536344E+00
  23   23   16     O    8   --   8.31240976E+01  8.15753423E+00 -1.25602279E+00  6.16997612E+00
  24   24   17     O    8   --   7.75806418E+01  8.17621192E+00 -1.37549294E+00  6.19046243E+00
  25   25   18     O    8   --   6.84370118E+01  8.20266009E+00 -1.29373282E+00  6.20183393E+00
  26   26   19     O    8   --   6.89499067E+01  8.18345132E+00 -1.41447075E+00  6.19238587E+00
  27   27   20     O    8   --   7.62119797E+01  8.15273948E+00 -1.26240301E+00  6.18356634E+00
  28   28   21     O    8   --   6.73655723E+01  8.20612002E+00 -1.28480858E+00  6.17133708E+00
  29   29   22     O    8   --   7.51476216E+01  8.14924588E+00 -1.32870373E+00  6.15892389E+00
  30   30   18     O    8   --   6.84370118E+01  8.20266009E+00 -1.29373282E+00  6.20183393E+00
  31   31   9      O    8   --   7.45057001E+01  8.14090101E+00 -1.34170748E+00  6.14493929E+00
  32   32   23     O    8   --   8.01109305E+01  8.12123374E+00 -1.34653487E+00  6.14540012E+00
  33   33   24     O    8   --   7.52657518E+01  8.13894723E+00 -1.27499791E+00  6.15773906E+00
  34   34   14     O    8   --   7.73041828E+01  8.20451508E+00 -1.27033976E+00  6.18760745E+00
  35   35   12     O    8   --   7.45422751E+01  8.18791897E+00 -1.26278201E+00  6.18249666E+00
  36   36   19     O    8   --   6.89499067E+01  8.18345132E+00 -1.41447075E+00  6.19238587E+00
  37   37   22     O    8   --   7.51476216E+01  8.14924588E+00 -1.32870373E+00  6.15892389E+00
  38   38   10     O    8   --   6.96831954E+01  8.24517734E+00 -1.32978326E+00  6.20965356E+00
  39   39   24     O    8   --   7.52657518E+01  8.13894723E+00 -1.27499791E+00  6.15773906E+00
  40   40   25     O    8   --   8.23744396E+01  8.17097808E+00 -1.30865107E+00  6.18370166E+00
  41   41   11     O    8   --   7.71010174E+01  8.17654231E+00 -1.32181932E+00  6.17212015E+00
  42   42   17     O    8   --   7.75806418E+01  8.17621192E+00 -1.37549294E+00  6.19046243E+00
  43   43   23     O    8   --   8.01109305E+01  8.12123374E+00 -1.34653487E+00  6.14540012E+00
  44   44   25     O    8   --   8.23744396E+01  8.17097808E+00 -1.30865107E+00  6.18370166E+00
  45   45   20     O    8   --   7.62119797E+01  8.15273948E+00 -1.26240301E+00  6.18356634E+00
  46   46   15     O    8   --   6.91707330E+01  8.15021820E+00 -1.30383707E+00  6.15536344E+00
  47   47   26     O    8   --   6.44699732E+01  8.26703633E+00 -2.42536153E+00  6.26849305E+00
  48   48   26     O    8   --   6.44699732E+01  8.26703633E+00 -2.42536153E+00  6.26849305E+00
  49   49   16     O    8   --   8.31240976E+01  8.15753423E+00 -1.25602279E+00  6.16997612E+00
  50   50   8      O    8   --   6.96222957E+01  8.28762602E+00 -1.37235632E+00  6.18127400E+00
  51   51   13     O    8   --   7.60102398E+01  8.18803595E+00 -1.26119546E+00  6.17939961E+00
  52   52   21     O    8   --   6.73655723E+01  8.20612002E+00 -1.28480858E+00  6.17133708E+00
  53   53   27     Na   11  --   1.33288462E+02  1.08055577E+01  2.50412413E+00  6.80438471E+00
  54   54   28     Na   11  --   1.36755578E+02  1.08087938E+01  2.57461825E+00  6.80441922E+00
  55   55   29     Na   11  --   1.27396939E+02  1.07900746E+01  2.51076688E+00  6.81610864E+00
  56   56   28     Na   11  --   1.36755578E+02  1.08087938E+01  2.57461825E+00  6.80441922E+00
  57   57   27     Na   11  --   1.33288462E+02  1.08055577E+01  2.50412413E+00  6.80438471E+00
  58   58   29     Na   11  --   1.27396939E+02  1.07900746E+01  2.51076688E+00  6.81610864E+00
  59   59   30     Hg   80  --   1.61302811E+02  7.50349552E+01  2.14277135E+00  1.94183697E+01
  60   60   31     Hg   80  --   1.64604998E+02  7.96343948E+01  1.92171483E+00  1.94259259E+01
  61   61   30     Hg   80  --   1.61302811E+02  7.50349552E+01  2.14277135E+00  1.94183697E+01
  62   62   31     Hg   80  --   1.64604998E+02  7.96343948E+01  1.92171483E+00  1.94259259E+01
------------------------------------------------------------------------------------------------
  Sum                            5.04521988E+03  7.67731525E+02 -6.75452139E-10  4.12000000E+02
```

critic2 took 38.2 s, reading the grids included, with 16 threads (AMD EPYC).

| Element | Valence | Mean N | Hirshfeld charge (e) | Bader charge (e) |
| --- | --- | --- | --- | --- |
| Na | 7 | 6.808 | +0.192 | +0.897 |
| Hg | 20 | 19.422 | +0.578 | +1.207 |
| H | 1 | 0.912 | +0.088 | +0.649 |
| N | 5 | 4.730 | +0.270 | +0.972 |
| O | 6 | 6.181 | -0.181 | -0.610 |

The nominal charges are oxidation states that were assumed with the composition, and not calculated, so they need not be this structure's. Against them the mean Bader charges are Na +0.90 for +1 (90%), Hg +1.21 for +2 (60%), H +0.65 for +1 (65%), N +0.97 for +5 (19%) and O -0.61 for -2 (30%).

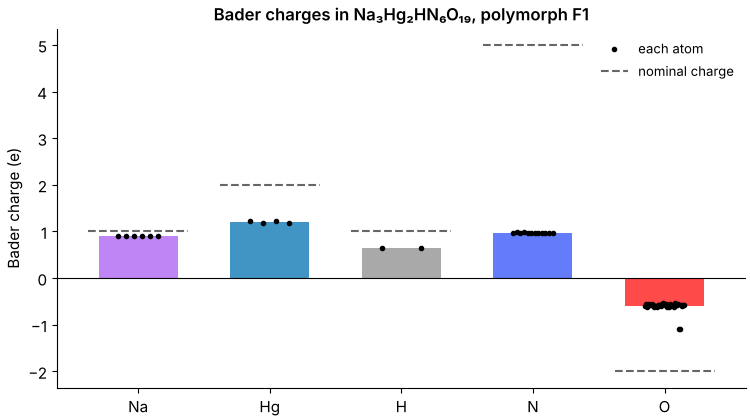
The Bader charge of each atom (dots) and each element's mean (bars), with the assumed nominal charges (dashed).

Neighbours are pairs with no third atom in the sphere that they span, and within 1.2 times either atom's nearest distance, with each distance scaled by the two covalent radii. A contact with under a fifth of the density of the densest one between the same elements is left out, as is one whose line dips twice. Along each pair's straight line the density of all electrons was interpolated, and its least value found. That lies close to the bond critical point of an unbent bond. It is low where closed shells touch, and higher where electrons are shared. Its place divides the distance into two radii.

| Pair | Distance (Å) | In the cell | Least density (e/Å³) | First radius (Å) | Second radius (Å) |
| --- | --- | --- | --- | --- | --- |
| N2–O9 | 1.233 | 2 | 3.430 | 0.58 | 0.65 |
| N5–O16 | 1.234 | 2 | 3.433 | 0.58 | 0.65 |
| N6–O17 | 1.234 | 2 | 3.427 | 0.58 | 0.65 |
| N4–O7 | 1.238 | 2 | 3.394 | 0.58 | 0.66 |
| N1–O15 | 1.239 | 2 | 3.392 | 0.58 | 0.66 |
| N3–O13 | 1.241 | 2 | 3.373 | 0.58 | 0.66 |
| N3–O6 | 1.241 | 2 | 3.370 | 0.58 | 0.66 |
| N5–O4 | 1.241 | 2 | 3.366 | 0.58 | 0.66 |
| N6–O5 | 1.242 | 2 | 3.362 | 0.58 | 0.66 |
| N4–O18 | 1.254 | 2 | 3.263 | 0.59 | 0.66 |
| N1–O10 | 1.259 | 2 | 3.235 | 0.59 | 0.67 |
| N1–O1 | 1.260 | 2 | 3.220 | 0.59 | 0.67 |
| N2–O11 | 1.260 | 2 | 3.216 | 0.59 | 0.67 |
| N2–O14 | 1.261 | 2 | 3.220 | 0.59 | 0.67 |
| N4–O3 | 1.267 | 2 | 3.170 | 0.60 | 0.67 |
| N3–O12 | 1.278 | 2 | 3.084 | 0.61 | 0.66 |
| N6–O8 | 1.281 | 2 | 3.065 | 0.60 | 0.68 |
| N5–O2 | 1.287 | 2 | 3.024 | 0.60 | 0.68 |
| H–O19 | 0.981 | 2 | 2.349 | 0.19 | 0.79 |
| Hg2–O19 | 2.119 | 2 | 0.677 | 1.12 | 1.00 |
| Hg1–O19 | 2.201 | 2 | 0.558 | 1.17 | 1.03 |
| Hg2–O2 | 2.211 | 2 | 0.538 | 1.17 | 1.04 |
| Hg1–O8 | 2.250 | 2 | 0.488 | 1.19 | 1.06 |
| Hg1–O14 | 2.412 | 2 | 0.339 | 1.28 | 1.13 |
| Hg2–O12 | 2.499 | 2 | 0.286 | 1.32 | 1.17 |
| Hg1–O5 | 2.516 | 2 | 0.255 | 1.36 | 1.16 |
| Hg2–O1 | 2.531 | 2 | 0.268 | 1.34 | 1.19 |
| Hg1–O3 | 2.589 | 2 | 0.239 | 1.37 | 1.22 |
| Na3–O9 | 2.300 | 2 | 0.127 | 1.06 | 1.24 |
| Na1–O7 | 2.307 | 2 | 0.130 | 1.06 | 1.25 |
| Na1–O17 | 2.314 | 2 | 0.135 | 1.04 | 1.27 |
| Na3–O1 | 2.329 | 2 | 0.124 | 1.07 | 1.26 |
| Na3–O3 | 2.346 | 2 | 0.132 | 1.06 | 1.29 |
| Na2–O17 | 2.378 | 2 | 0.121 | 1.07 | 1.31 |
| Na2–O14 | 2.400 | 2 | 0.114 | 1.08 | 1.32 |
| Na1–O19 | 2.416 | 2 | 0.112 | 1.09 | 1.33 |
| Na2–O6 | 2.418 | 2 | 0.111 | 1.09 | 1.33 |
| Na3–O12 | 2.426 | 2 | 0.100 | 1.09 | 1.33 |
| Na2–O6 | 2.433 | 2 | 0.108 | 1.09 | 1.34 |
| Na1–O15 | 2.437 | 2 | 0.103 | 1.10 | 1.34 |
| Na3–O4 | 2.461 | 2 | 0.083 | 1.11 | 1.35 |
| Na1–O4 | 2.466 | 2 | 0.099 | 1.11 | 1.36 |
| Na2–O18 | 2.470 | 2 | 0.084 | 1.11 | 1.36 |
| Na3–O10 | 2.470 | 2 | 0.100 | 1.11 | 1.36 |
| Na3–O15 | 2.475 | 2 | 0.098 | 1.11 | 1.36 |
| Na1–O10 | 2.554 | 2 | 0.070 | 1.15 | 1.40 |
| Na2–O13 | 2.634 | 2 | 0.066 | 1.16 | 1.48 |
| Na1–O2 | 2.635 | 2 | 0.063 | 1.16 | 1.48 |
| Na2–O9 | 2.747 | 2 | 0.052 | 1.21 | 1.54 |
| Na2–O8 | 2.788 | 2 | 0.046 | 1.23 | 1.56 |
| Na2–O12 | 2.804 | 2 | 0.046 | 1.23 | 1.57 |

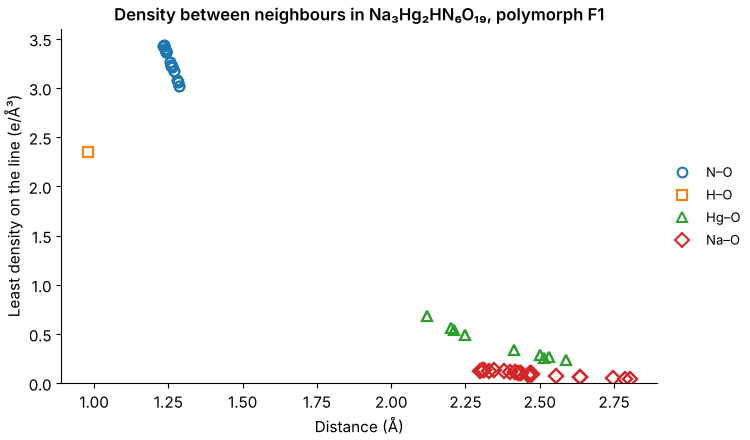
The least electron density on the straight line between each pair of neighbours, against their distance.

This is the density in e/Å³ along the densest contact of each pair of elements, against the share of the way from the first atom to the second.

| Share | N–O, 1.23 Å | H–O, 0.98 Å | Hg–O, 2.12 Å | Na–O, 2.31 Å |
| --- | --- | --- | --- | --- |
| 0.15 | 15.1 | 2.37 | 61.3 | 11.4 |
| 0.20 | 6.3 | 2.35 | 21.2 | 4.71 |
| 0.25 | 4.47 | 2.4 | 11.2 | 1.89 |
| 0.30 | 3.97 | 2.53 | 5.83 | 0.772 |
| 0.35 | 3.7 | 2.72 | 2.97 | 0.337 |
| 0.40 | 3.53 | 2.98 | 1.59 | 0.176 |
| 0.45 | 3.44 | 3.33 | 0.965 | 0.135 |
| 0.50 | 3.45 | 3.76 | 0.719 | 0.161 |
| 0.55 | 3.58 | 4.29 | 0.684 | 0.244 |
| 0.60 | 3.81 | 4.91 | 0.815 | 0.404 |
| 0.65 | 4.17 | 5.61 | 1.14 | 0.698 |
| 0.70 | 4.66 | 6.44 | 1.71 | 1.24 |
| 0.75 | 5.29 | 7.93 | 2.65 | 2.18 |
| 0.80 | 6.72 | 12.7 | 4.08 | 3.76 |
| 0.85 | 13.9 | 32.5 | 5.96 | 6.03 |

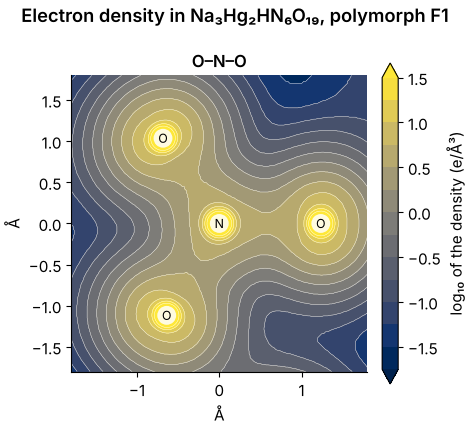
The density of all electrons in a plane through O–N–O, with contours a quarter of a decade apart. Atoms within 0.35 Å of a plane are labelled.

The electron localisation function, ELF, is near 1 where electrons pair, 0.5 in a uniform gas, and near 0 between closed shells. It was found from the smooth valence orbitals on a grid of 48×48×70 points, so it is only qualitative near a nucleus, and means nothing inside the cores. These are its values along the same lines.

| Share | N–O | H–O | Hg–O | Na–O |
| --- | --- | --- | --- | --- |
| 0.25 | 0.59 | 0.96 | 0.59 | 0.33 |
| 0.30 | 0.73 | 0.95 | 0.54 | 0.29 |
| 0.35 | 0.82 | 0.94 | 0.44 | 0.15 |
| 0.40 | 0.85 | 0.92 | 0.32 | 0.04 |
| 0.45 | 0.86 | 0.89 | 0.21 | 0.00 |
| 0.50 | 0.84 | 0.86 | 0.18 | 0.12 |
| 0.55 | 0.81 | 0.81 | 0.27 | 0.49 |
| 0.60 | 0.74 | 0.74 | 0.49 | 0.78 |
| 0.65 | 0.66 | 0.66 | 0.73 | 0.87 |
| 0.70 | 0.54 | 0.56 | 0.83 | 0.90 |
| 0.75 | 0.42 | 0.45 | 0.83 | 0.91 |

| Pair | Mean ELF where the density is least |
| --- | --- |
| N–O | 0.86 |
| H–O | 0.97 |
| Hg–O | 0.14 |
| Na–O | 0.01 |

Its maxima above 0.6 that lie over 0.45 Å from every nucleus mark bonding pairs, lone pairs, or the closed outer shell of an anion or a cation. One this close to a heavy atom can lie inside its core. In a void with almost no density the function is unreliable. Those over 0.5 Å beyond the nearest atom's covalent radius aren't listed. This is the highest beside each site.

| Nearest site | ELF | Fractional position | Distance (Å) | Next nearest | Its distance (Å) |
| --- | --- | --- | --- | --- | --- |
| O15 | 0.92 | 0.458 0.604 0.886 | 0.59 | N1 | 1.55 |
| O16 | 0.92 | 0.896 0.396 0.986 | 0.59 | N5 | 1.52 |
| O6 | 0.92 | 0.521 0.854 0.557 | 0.65 | N3 | 1.57 |
| O17 | 0.92 | 0.396 0.562 0.643 | 0.68 | N6 | 1.60 |
| O13 | 0.92 | 0.354 0.146 0.571 | 0.67 | N3 | 1.55 |
| O5 | 0.92 | 0.000 0.583 0.586 | 0.64 | N6 | 1.61 |
| O14 | 0.92 | 0.771 0.750 0.557 | 0.59 | N2 | 1.47 |
| O8 | 0.92 | 0.688 0.188 0.486 | 0.59 | N6 | 1.60 |
| O11 | 0.92 | 0.958 0.438 0.414 | 0.60 | N2 | 1.56 |
| O10 | 0.92 | 0.729 0.771 0.957 | 0.61 | N1 | 1.54 |
| O7 | 0.92 | 0.500 0.854 0.186 | 0.58 | N4 | 1.57 |
| O9 | 0.92 | 0.250 0.271 0.286 | 0.61 | N2 | 1.57 |
| O4 | 0.92 | 0.812 0.042 0.029 | 0.62 | N5 | 1.47 |
| O1 | 0.92 | 0.521 0.458 0.014 | 0.64 | N1 | 1.59 |
| O3 | 0.92 | 0.312 0.583 0.243 | 0.65 | N4 | 1.64 |
| O18 | 0.92 | 0.646 0.458 0.700 | 0.61 | N4 | 1.51 |
| O12 | 0.92 | 0.542 0.333 0.286 | 0.62 | N3 | 1.60 |
| O2 | 0.92 | 0.208 0.688 0.857 | 0.61 | N5 | 1.57 |
| O19 | 0.91 | 0.146 0.292 0.786 | 0.58 | H | 1.32 |
| N6 | 0.85 | 0.250 0.562 0.629 | 0.51 | O17 | 0.72 |
| N2 | 0.85 | 0.146 0.333 0.329 | 0.53 | O9 | 0.72 |
| N3 | 0.85 | 0.375 0.042 0.629 | 0.58 | O13 | 0.66 |
| N1 | 0.85 | 0.667 0.667 0.986 | 0.60 | O10 | 0.67 |
| N4 | 0.85 | 0.333 0.833 0.286 | 0.56 | O18 | 0.71 |
| N5 | 0.85 | 0.146 0.729 0.929 | 0.62 | O2 | 0.67 |
| Hg2 | 0.61 | 0.854 0.458 0.157 | 0.47 | O2 | 1.78 |
| Hg1 | 0.60 | 0.000 0.229 0.643 | 0.51 | O19 | 1.73 |

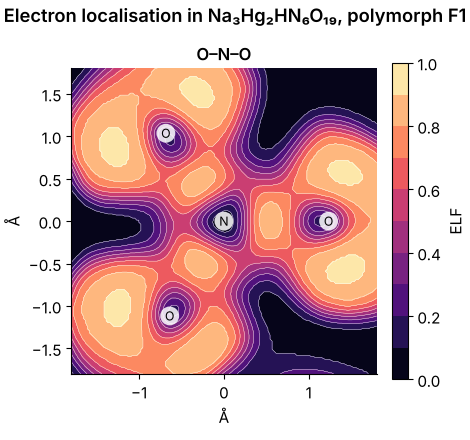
The electron localisation function of the valence electrons in a plane through O–N–O. Atoms within 0.35 Å of a plane are labelled, and values inside their cores mean nothing. Any specks or ragged edges where the density is low are numerical noise.

VASP averages an electron's electrostatic energy in the smooth density over a small sphere round each nucleus. Between atoms of one element, a lower energy tends to bind the core electrons more tightly. It isn't a core level, which also feels exchange and correlation, and the true shape of the atom's own shells inside its sphere. So calculated core levels can split by more or less. These are VASP's values in eV, with the atoms in order of atomic number.

```
 average (electrostatic) potential at core
       1 -37.0894       2 -37.0894       3-130.8466       4-130.9449       5-130.5105
       6-130.9449       7-130.6138       8-130.8466       9-131.2295      10-131.2295
      11-130.6138      12-130.9642      13-130.5105      14-130.9642      15-123.1232
      16-123.7440      17-122.7799      18-123.4023      19-123.1579      20-122.6837
      21-122.7663      22-123.4654      23-123.1565      24-122.9942      25-123.2193
      26-122.7709      27-122.6985      28-123.2408      29-123.0105      30-123.2193
      31-123.7440      32-123.4936      33-123.1580      34-122.7663      35-123.1579
      36-122.7709      37-123.0105      38-122.7799      39-123.1580      40-122.8169
      41-123.4023      42-122.9942      43-123.4936      44-122.8169      45-122.6985
      46-123.4654      47-122.6728      48-122.6728      49-123.1565      50-123.1232
      51-122.6837      52-123.2408      53 -50.2555      54 -50.0947      55 -50.2654
      56 -50.0947      57 -50.2555      58 -50.2654      59 -97.9868      60 -98.1009
      61 -97.9868      62 -98.1009
```

| Site | Energy at the core (eV) | Below the element's mean (eV) | Madelung potential of the Bader charges (V) | Of the nominal charges (V) |
| --- | --- | --- | --- | --- |
| Na1 | -50.255 | +0.05 | -8.69 | -15.22 |
| Na2 | -50.095 | -0.11 | -8.82 | -13.95 |
| Na3 | -50.265 | +0.06 | -8.32 | -13.50 |
| Hg1 | -97.987 | -0.06 | -10.75 | -19.28 |
| Hg2 | -98.101 | +0.06 | -10.12 | -19.25 |
| H | -37.089 | 0.00 | -12.49 | -23.66 |
| N1 | -130.847 | 0.00 | -15.37 | -65.32 |
| N2 | -130.945 | +0.09 | -15.34 | -64.42 |
| N3 | -130.511 | -0.34 | -15.62 | -65.45 |
| N4 | -130.614 | -0.24 | -15.72 | -64.40 |
| N5 | -131.230 | +0.38 | -14.47 | -64.17 |
| N6 | -130.964 | +0.11 | -15.38 | -64.99 |
| O1 | -123.123 | +0.05 | +9.07 | +36.07 |
| O2 | -123.744 | +0.67 | +8.59 | +34.41 |
| O3 | -122.780 | -0.29 | +9.16 | +37.52 |
| O4 | -123.402 | +0.33 | +9.30 | +36.00 |
| O5 | -123.158 | +0.09 | +8.20 | +36.81 |
| O6 | -122.684 | -0.39 | +7.80 | +34.77 |
| O7 | -122.766 | -0.30 | +8.17 | +36.33 |
| O8 | -123.465 | +0.39 | +8.25 | +36.44 |
| O9 | -123.156 | +0.09 | +8.47 | +35.14 |
| O10 | -122.994 | -0.08 | +9.08 | +34.59 |
| O11 | -123.219 | +0.15 | +8.91 | +37.48 |
| O12 | -122.771 | -0.30 | +8.66 | +33.77 |
| O13 | -122.698 | -0.37 | +7.41 | +34.10 |
| O14 | -123.241 | +0.17 | +8.40 | +35.54 |
| O15 | -123.010 | -0.06 | +8.19 | +33.94 |
| O16 | -123.494 | +0.42 | +8.79 | +38.17 |
| O17 | -123.158 | +0.09 | +8.04 | +33.58 |
| O18 | -122.817 | -0.25 | +8.07 | +34.28 |
| O19 | -122.673 | -0.40 | +15.99 | +24.23 |

The Madelung potentials are Ewald sums over point charges at the other nuclei. A higher one binds electrons more tightly, but it leaves out the atom's own charge and the shapes of its neighbours, so it need not follow small shifts. Their energy, E = ½ Σ qV, is -4.07 eV per atom with the Bader charges and -55.06 with the nominal ones.

## Elastic constants of Na3Hg2HN6O19, polymorph F1

The elastic tensor says how hard the crystal is to deform in each way, and so whether it is mechanically stable, how stiff a polycrystal or a film of it would be, and how fast sound travels in it. It is found here by straining the cell a little, relaxing the atoms and reading the stress.

The values are for this polymorph's structure F1-1.

### The set-up

The calculations are in VASP, with the projector augmented-wave method, plane waves up to 600 eV and r²SCAN+rVV10. The cell has 62 atoms, and its k-mesh is 2×2×2, centred on Γ. There is no spin polarisation or spin–orbit coupling. Every distorted cell keeps that mesh and the same Fourier grids, of which the finer is 200×216×300, so that the errors of the grids cancel between cells. VASP calculates one fixed geometry at a time, which is called a point, and a quasi-Newton optimiser outside it moves the atoms between points, with a first guess at the curvatures that it corrects as it goes. The first point of a run starts from rough orbitals in PBE.

These settings move the minimum a little, so the cell was relaxed again, from where an earlier relaxation had ended, and then the atoms alone. The points' volumes were 747.62, 732.77, 748.52, 747.84, 747.84, 747.84, 747.84, 747.84, 747.84, 747.84, 747.84, 747.84 and 747.84 Å³. The second is a deliberate change, which tests the stress against the energy. A soft crystal's stress depends strongly on where its atoms sit, so the limit on forces is 3 meV/Å, or 6 after eight points. VASP's input for the last of these points was:

```
ENCUT = 600
PREC = Normal
LASPH = True
GGA_COMPAT = False
LMAXMIX = 6
LREAL = False
ISIF = 2
ALGO = Normal
EDIFF = 3.1e-06
NELM = 100
NELMIN = 14
NBANDS = 262
ISMEAR = 0
SIGMA = 0.03
NGXF = 200
NGYF = 216
NGZF = 300
NGX = 50
NGY = 50
NGZ = 80
AMIX = 0.4
AMIX_MAG = 0.6
BMIX_MAG = 0.3
AMIN = 0.1
METAGGA = R2SCAN
LUSE_VDW = True
IVDW_NL = 2
BPARAM = 11.95
CPARAM = 0.0093
```

At the first point the electrons settled in these cycles, whose columns are the step, the energy in eV, its change, the change of the band energy, the number of evaluations, and the residuals of the orbitals and of the density:

```
DAV:   1    -0.593519967090E+03   -0.59352E+03   -0.96453E+00  5415   0.210E+01    0.356E+00
DAV:   2    -0.593389235231E+03    0.13073E+00   -0.82189E-01  6495   0.513E+00    0.177E+00
DAV:   3    -0.593393938019E+03   -0.47028E-02   -0.14694E-01  6615   0.151E+00    0.936E-01
DAV:   4    -0.593393239298E+03    0.69872E-03   -0.29485E-02  6600   0.893E-01    0.421E-01
DAV:   5    -0.593390793266E+03    0.24460E-02   -0.45743E-03  6240   0.364E-01    0.964E-02
DAV:   6    -0.593390765986E+03    0.27280E-04   -0.15756E-03  6915   0.153E-01    0.419E-02
DAV:   7    -0.593390729456E+03    0.36530E-04   -0.99821E-05  6390   0.439E-02    0.246E-02
DAV:   8    -0.593390691334E+03    0.38121E-04   -0.13195E-05  4890   0.269E-02    0.615E-03
DAV:   9    -0.593390681039E+03    0.10295E-04   -0.59735E-06  3825   0.133E-02    0.417E-03
DAV:  10    -0.593390681759E+03   -0.71956E-06   -0.21968E-06  3180   0.796E-03
```

For each point the next listing has VASP's last cycle, its energy in eV and its stress, and then the largest force. The stress is in kbar, in the order xx, yy, zz, xy, yz, zx, and is positive in compression. Below, stresses are multiplied by −0.1, to be in GPa and positive in tension, and are put in the order xx, yy, zz, yz, xz, xy.

```
point 1
DAV:  10    -0.593390681759E+03   -0.71956E-06   -0.21968E-06  3180   0.796E-03
   1 F= -.59339068E+03 E0= -.59339068E+03  d E =-.160920E-32
  in kB      -3.52294    -3.30157    -3.51336     0.00000     0.00000     0.07866
  largest force 26.1 meV/Å
point 2
DAV:   9    -0.593357428195E+03   -0.11395E-05   -0.27974E-05  5505   0.256E-02
   1 F= -.59335743E+03 E0= -.59335743E+03  d E =-.111824E-35
  in kB       1.28232     0.91996     1.10431     0.00000     0.00000     0.00167
  largest force 84.7 meV/Å
point 3
DAV:   9    -0.593390038133E+03   -0.63099E-06   -0.73746E-06  4125   0.177E-02
   1 F= -.59339004E+03 E0= -.59339004E+03  d E =-.353038E-37
  in kB      -4.05783    -4.18865    -4.07362     0.00000     0.00000    -0.05659
  largest force 27.7 meV/Å
point 4
DAV:   7    -0.593391331197E+03   -0.29207E-05   -0.14514E-05  5085   0.230E-02
   1 F= -.59339133E+03 E0= -.59339133E+03  d E =-.190029E-34
  in kB      -3.57676    -3.31546    -3.48448     0.00000     0.00000    -0.03426
  largest force 7.4 meV/Å
point 5
DAV:   5    -0.593391332207E+03   -0.18001E-07   -0.23924E-07  2520   0.259E-03
   1 F= -.59339133E+03 E0= -.59339133E+03  d E =-.522107E-33
  in kB      -3.73403    -3.51867    -3.62657     0.00000     0.00000    -0.03159
  largest force 8.4 meV/Å
point 6
DAV:   8    -0.593391054157E+03    0.50136E-06   -0.31873E-06  2925   0.864E-03
   1 F= -.59339105E+03 E0= -.59339105E+03  d E =-.103035E-30
  in kB      -3.62174    -3.66255    -3.73196     0.00000     0.00000    -0.06715
  largest force 16.8 meV/Å
point 7
DAV:   7    -0.593391441124E+03    0.74819E-06   -0.25835E-06  3360   0.953E-03
   1 F= -.59339144E+03 E0= -.59339144E+03  d E =-.133519E-29
  in kB      -3.67242    -3.51647    -3.60381    -0.00000     0.00000     0.01384
  largest force 3.6 meV/Å
point 8
DAV:   6    -0.593391432054E+03   -0.22250E-05   -0.22344E-05  5970   0.196E-02
   1 F= -.59339143E+03 E0= -.59339143E+03  d E =-.605648E-29
  in kB      -3.75984    -3.58230    -3.69563     0.00000     0.00000    -0.03100
  largest force 2.5 meV/Å
point 9
DAV:  14    -0.593391109688E+03    0.64829E-08   -0.16613E-08  2520   0.553E-04
   1 F= -.59339111E+03 E0= -.59339111E+03  d E =-.195718E-28
  in kB      -3.91989    -3.72589    -3.86791     0.00000     0.00000    -0.11771
  largest force 13.1 meV/Å
point 10
DAV:  14    -0.593391421655E+03   -0.52751E-08   -0.11555E-08  2520   0.463E-04
   1 F= -.59339142E+03 E0= -.59339142E+03  d E =-.232224E-28
  in kB      -3.75895    -3.57948    -3.69775     0.00000     0.00000    -0.04592
  largest force 3.6 meV/Å
point 11
DAV:  14    -0.593391439580E+03   -0.46130E-08   -0.91734E-09  2520   0.389E-04
   1 F= -.59339144E+03 E0= -.59339144E+03  d E =-.322987E-28
  in kB      -3.78203    -3.59636    -3.73630     0.00000     0.00000    -0.04915
  largest force 4.6 meV/Å
point 12
DAV:  14    -0.593391452585E+03   -0.99681E-09   -0.54026E-09  2520   0.337E-04
   1 F= -.59339145E+03 E0= -.59339145E+03  d E =-.380793E-28
  in kB      -3.78152    -3.56535    -3.73089     0.00000     0.00000    -0.03534
  largest force 2.8 meV/Å
point 13
DAV:  14    -0.593391452598E+03   -0.24302E-08   -0.19227E-10  2430   0.861E-05
   1 F= -.59339145E+03 E0= -.59339145E+03  d E =-.389299E-28
  in kB      -3.78137    -3.56521    -3.73075     0.00000     0.00000    -0.03539
  largest force 2.8 meV/Å
```

The last point's cell, and its atoms' positions in Å and forces in eV/Å, follow. The atoms are in the order 2 H, 12 N, 38 O, 6 Na and 4 Hg.

```
  volume of cell :      747.84
      direct lattice vectors                 reciprocal lattice vectors
     7.917274508  0.000000000 -0.002144765     0.126306929  0.000000000  0.003089701
     0.000000000  8.059353210 -0.000000000     0.000000000  0.124079436  0.000000000
    -0.286699885 -0.000000000 11.720287234     0.000023114  0.000000000  0.085322706

 POSITION                                       TOTAL-FORCE (eV/Angst)
 -----------------------------------------------------------------------------------
      7.64252      2.21527      9.73101        -0.000028      0.000346     -0.000104
     -0.01195      6.24495      1.98714         0.000028      0.000346      0.000104
      3.12139      1.02566      0.30166        -0.000497      0.000018      0.000081
      0.77731      2.74289      4.29497        -0.000127      0.000217      0.000279
      3.08996      7.90305      7.34833        -0.000101     -0.000043     -0.000373
      6.85327      6.77257      7.42317         0.000127      0.000217     -0.000279
      4.93361      2.27765      8.73919         0.000711     -0.000247     -0.000090
      4.50918      5.05533     11.41649         0.000497      0.000018     -0.000081
      0.87364      5.79009     11.49589        -0.000079      0.000204      0.000169
      6.75694      1.76042      0.22226         0.000079      0.000204     -0.000169
      2.69696      6.30733      2.97896        -0.000711     -0.000247      0.000090
      6.20120      0.67997      4.66181        -0.000471      0.000200      0.000248
      4.54062      3.87337      4.36981         0.000101     -0.000043      0.000373
      1.42937      4.70964      7.05633         0.000471      0.000200     -0.000248
      4.60359      4.03254      0.40715         0.000047     -0.000137      0.000275
      1.00416      5.97725     10.22912         0.000369     -0.000173      0.000019
      2.12909      5.19161      3.17659        -0.000039      0.002329     -0.001506
      6.32401      0.59833     11.53091         0.000074     -0.000200     -0.000137
      7.39365      0.40321      4.45311        -0.000494     -0.000135     -0.000217
      3.85240      3.47596      5.32287        -0.000343      0.001254     -0.000503
      3.99533      2.34003      9.54317        -0.000285     -0.000887     -0.000998
      1.74518      5.47592      6.07936        -0.000440     -0.001163      0.000493
      1.36666      2.44754      3.25203         0.000026      0.000312     -0.000372
      2.16405      1.79726      0.03263         0.000127      0.000238     -0.000066
     -0.00710      7.45904      7.42766         0.000138      0.000158     -0.000036
      3.00495      7.16856      8.39187        -0.000156     -0.000470      0.000392
      2.48966      0.92827      7.30421        -0.000094     -0.000661      0.000245
      6.39626      6.36634      6.32053         0.000060      0.000108      0.000525
      3.86950      1.27121      1.25802         0.000013     -0.000355      0.000708
      7.63768      3.42937      4.29048        -0.000138      0.000158      0.000036
      6.62641      1.94757      1.48902        -0.000369     -0.000173     -0.000019
      0.89891      6.74404      0.51288         0.000432      0.000403      0.000267
      5.28331      0.25096      3.95746         0.000741      0.000784      0.000864
      3.63524      6.36971      2.17497         0.000285     -0.000887      0.000998
      0.23693      4.43289      7.26503         0.000494     -0.000135      0.000217
      4.62562      3.13888      3.32627         0.000156     -0.000470     -0.000392
      3.76108      5.30088     10.46012        -0.000013     -0.000355     -0.000708
      5.50148      1.16193      8.54155         0.000039      0.002329      0.001506
      2.34726      4.28064      7.76069        -0.000741      0.000784     -0.000864
      5.36145      3.28711      8.12993        -0.000312     -0.000530      0.000165
      1.30656      4.62801      0.18723        -0.000074     -0.000200      0.000137
      5.46653      5.82694     11.68551        -0.000127      0.000238      0.000066
      6.73167      2.71436     11.20527        -0.000432      0.000403     -0.000267
      2.26912      7.31679      3.58821         0.000312     -0.000530     -0.000165
      5.14092      4.95795      4.41393         0.000094     -0.000661     -0.000245
      5.88539      1.44624      5.63879         0.000440     -0.001163     -0.000493
      0.46706      2.00842      9.12569         0.000085      0.000397     -0.000152
      7.16352      6.03810      2.59245        -0.000085      0.000397      0.000152
      6.26392      6.47721      8.46612        -0.000026      0.000312      0.000372
      3.02699      0.00286     11.31099        -0.000047     -0.000137     -0.000275
      3.77818      7.50564      6.39528         0.000343      0.001254      0.000503
      1.23431      2.33666      5.39761        -0.000060      0.000108     -0.000525
      5.53155      7.61670      1.76508         0.000373     -0.000656      0.000139
      3.25589      1.19280      4.77707        -0.000321     -0.001523      0.000961
      4.83188      7.47832      9.96090        -0.000062     -0.000017     -0.000078
      4.37469      5.22248      6.94108         0.000321     -0.001523     -0.000961
      2.09902      3.58702      9.95307        -0.000373     -0.000656     -0.000139
      2.79869      3.44865      1.75725         0.000062     -0.000017      0.000078
      0.14282      6.04015      4.60472         0.000026     -0.000129      0.000134
      1.08871      0.06092      9.68675         0.000415      0.000357     -0.000276
      7.48775      2.01047      7.11342        -0.000026     -0.000129     -0.000134
      6.54187      4.09059      2.03140        -0.000415      0.000357      0.000276
 -----------------------------------------------------------------------------------
    total drift:                                0.000000      0.005938      0.000000
```

This is the unstrained structure of polymorph F1. Reduced by its symmetry, with the conventional cell in Å and degrees and one atom of each site, it is:

```
P21; a 7.917, b 8.059, c 11.724, α 90.0, β 91.4, γ 90.0
Na 2a 0.704 0.945 0.151
Na 2a 0.426 0.148 0.408
Na 2a 0.641 0.928 0.850
Hg 2a 0.032 0.749 0.393
Hg 2a 0.167 0.008 0.827
H 2a 0.995 0.275 0.830
N 2a 0.395 0.127 0.026
N 2a 0.111 0.340 0.366
N 2a 0.413 0.981 0.627
N 2a 0.650 0.283 0.746
N 2a 0.146 0.718 0.981
N 2a 0.798 0.084 0.398
O 2a 0.583 0.500 0.035
O 2a 0.158 0.742 0.873
O 2a 0.279 0.644 0.271
O 2a 0.834 0.074 0.984
O 2a 0.948 0.050 0.380
O 2a 0.503 0.431 0.454
O 2a 0.534 0.290 0.814
O 2a 0.239 0.679 0.519
O 2a 0.183 0.304 0.278
O 2a 0.273 0.223 0.003
O 2a 0.022 0.926 0.634
O 2a 0.405 0.889 0.716
O 2a 0.337 0.115 0.623
O 2a 0.827 0.790 0.539
O 2a 0.493 0.158 0.107
O 2a 0.115 0.837 0.044
O 2a 0.680 0.031 0.338
O 2a 0.702 0.408 0.694
O 2a 0.087 0.249 0.779
Na has 7 or 9 O at 2.30–2.79 Å; Hg has 4 or 5 O at 2.12–2.59 Å; H has 1 O at 0.98 Å; N has 3 O at 1.23–1.29 Å.
```

Tensors and directions refer to the frame that has x along a and y along b. In it the conventional cell's vectors, in Å, are:

```
a = 7.9173 0.0000 -0.0021
b = 0.0000 8.0594 0.0000
c = -0.2867 0.0000 11.7203
```

### The strained cells

Hooke's law in Voigt's notation is σ = C ε, where the indices 1 to 6 stand for xx, yy, zz, yz, xz and xy, and a shear is the engineering strain, twice the tensor's entry. The symmetry of this cell leaves 13 independent constants. Each strain gives six stresses, and 4 strains fix them all. Each is taken with both signs, and half the difference of the two stresses is used, which cancels the stress at rest and the term of second order. In each run the first point has the atoms carried along by the strain, and the later ones relax them at a fixed cell. The last geometry is calculated again, from its own orbitals, since the stress settles later than the energy. The forces' change between such repeats is their noise, and can take them a little over the limit.

Strain 1 is ε₁ = 1%.

```
point 1
DAV:  10    -0.593348298110E+03   -0.66846E-06   -0.18956E-06  3195   0.726E-03
   1 F= -.59334830E+03 E0= -.59334830E+03  d E =-.189673E-38
  in kB     -21.74419   -10.38908   -11.77581     0.00000     0.00000     1.38670
  largest force 657.1 meV/Å
point 2
DAV:   9    -0.593378692582E+03    0.30932E-05   -0.23384E-05  5280   0.235E-02
   1 F= -.59337869E+03 E0= -.59337869E+03  d E =-.425260E-18
  in kB      -6.87050    -6.34252    -6.62515     0.00000     0.00000     0.66248
  largest force 81.6 meV/Å
point 3
DAV:  10    -0.593371659896E+03   -0.24262E-06   -0.49946E-06  3810   0.966E-03
   1 F= -.59337166E+03 E0= -.59337166E+03  d E =-.492614E-37
  in kB      -3.91301    -3.84323    -4.36967     0.00000     0.00000    -0.00874
  largest force 181.4 meV/Å
point 4
DAV:  10    -0.593382867154E+03   -0.59808E-07   -0.29809E-06  3330   0.908E-03
   1 F= -.59338287E+03 E0= -.59338287E+03  d E =-.397916E-33
  in kB      -6.58630    -5.04318    -5.50707     0.00000     0.00000     0.20311
  largest force 30.6 meV/Å
point 5
DAV:  14    -0.593383171978E+03   -0.22308E-07   -0.33576E-08  2520   0.797E-04
   1 F= -.59338317E+03 E0= -.59338317E+03  d E =-.201216E-24
  in kB      -6.98789    -5.36063    -5.91201     0.00000     0.00000     0.41212
  largest force 11.7 meV/Å
point 6
DAV:  14    -0.593383311760E+03   -0.15789E-08   -0.14024E-08  2520   0.523E-04
   1 F= -.59338331E+03 E0= -.59338331E+03  d E =-.488589E-21
  in kB      -7.03563    -5.46752    -5.91458     0.00000     0.00000     0.44320
  largest force 11.3 meV/Å
point 7
DAV:  14    -0.593383304091E+03   -0.30705E-08   -0.92858E-09  2520   0.457E-04
   1 F= -.59338330E+03 E0= -.59338330E+03  d E =-.728779E-20
  in kB      -6.94769    -5.42435    -5.91501     0.00000     0.00000     0.34299
  largest force 4.9 meV/Å
point 8
DAV:  14    -0.593383365778E+03   -0.10274E-07   -0.73448E-09  2520   0.381E-04
   1 F= -.59338337E+03 E0= -.59338337E+03  d E =-.231309E-19
  in kB      -6.92945    -5.34535    -5.83931     0.00000     0.00000     0.39967
  largest force 3.0 meV/Å
point 9
DAV:  14    -0.593383366150E+03    0.94587E-09   -0.71224E-09  2520   0.359E-04
   1 F= -.59338337E+03 E0= -.59338337E+03  d E =-.232534E-19
  in kB      -6.95940    -5.36120    -5.87742     0.00000     0.00000     0.41047
  largest force 3.4 meV/Å
point 10
DAV:  14    -0.593383366145E+03   -0.13679E-08   -0.88667E-11  2385   0.418E-05
   1 F= -.59338337E+03 E0= -.59338337E+03  d E =-.247782E-19
  in kB      -6.95938    -5.36115    -5.87753     0.00000     0.00000     0.41044
  largest force 3.4 meV/Å
```

The last point's cell, positions and forces are:

```
  volume of cell :      755.32
      direct lattice vectors                 reciprocal lattice vectors
     7.996447200 -0.000000000 -0.002144800     0.125056366  0.000000000  0.003089701
    -0.000000000  8.059353200  0.000000000     0.000000000  0.124079436  0.000000000
    -0.289566900  0.000000000 11.720287200     0.000022885  0.000000000  0.085322707

 POSITION                                       TOTAL-FORCE (eV/Angst)
 -----------------------------------------------------------------------------------
      7.73667      2.21272      9.73189         0.000150      0.000131     -0.000006
     -0.02979      6.24240      1.98625        -0.000150      0.000131      0.000006
      3.15953      1.02621      0.29198        -0.000065     -0.000381     -0.000417
      0.77884      2.74048      4.29026         0.000699     -0.000257     -0.000255
      3.12994      7.89131      7.35086         0.000107      0.000373     -0.000150
      6.92804      6.77015      7.42788        -0.000699     -0.000257      0.000255
      4.99471      2.28146      8.72859        -0.000071     -0.000166     -0.000170
      4.54735      5.05588     11.42616         0.000065     -0.000381      0.000417
      0.89208      5.78941     11.48946         0.000349     -0.000238      0.000029
      6.81480      1.75973      0.22868        -0.000349     -0.000238     -0.000029
      2.71217      6.31114      2.98955         0.000071     -0.000166      0.000170
      6.25229      0.69107      4.67264         0.000082     -0.000285      0.000120
      4.57694      3.86163      4.36729        -0.000107      0.000373      0.000150
      1.45459      4.72074      7.04550        -0.000082     -0.000285     -0.000120
      4.64647      4.03207      0.41575        -0.000330      0.000439     -0.000087
      1.03760      5.98253     10.22426        -0.000513     -0.000191      0.000275
      2.13329      5.19799      3.16335        -0.000274     -0.000844     -0.000672
      6.37649      0.59675     11.54175        -0.000340      0.000000     -0.000508
      7.44116      0.40755      4.45377        -0.000732      0.000063      0.000380
      3.86464      3.45945      5.30100         0.001908      0.001268     -0.001634
      4.03899      2.34779      9.51159        -0.000305      0.000864      0.000179
      1.75764      5.48872      6.06516         0.000090      0.000154      0.000119
      1.36850      2.45181      3.24575        -0.000942     -0.000592      0.000236
      2.20709      1.80266      0.01774        -0.000161     -0.000014     -0.000427
     -0.01275      7.45940      7.42810         0.000056     -0.000028     -0.000231
      3.03912      7.17652      8.40633         0.000776      0.000960     -0.002228
      2.51061      0.90472      7.27387         0.001499     -0.002941      0.000771
      6.47320      6.35455      6.32738        -0.000101      0.001026      0.000292
      3.90321      1.26858      1.25271        -0.000066      0.000100      0.000784
      7.71963      3.42973      4.29004        -0.000056     -0.000028      0.000231
      6.66929      1.95285      1.49388         0.000513     -0.000191     -0.000275
      0.90453      6.73857      0.50695        -0.000771      0.000537     -0.000188
      5.32574      0.26859      3.97518         0.000373      0.000380     -0.000056
      3.66789      6.37746      2.20656         0.000305      0.000864     -0.000179
      0.26572      4.43723      7.26437         0.000732      0.000063     -0.000380
      4.66776      3.14684      3.31181        -0.000776      0.000960      0.002228
      3.80367      5.29826     10.46543         0.000066      0.000100     -0.000784
      5.57359      1.16832      8.55480         0.000274     -0.000844      0.000672
      2.38115      4.29826      7.74296        -0.000373      0.000380      0.000056
      5.42833      3.28751      8.11564         0.000092      0.000027     -0.000787
      1.33039      4.62643      0.17639         0.000340      0.000000      0.000508
      5.49979      5.83234     11.70041         0.000161     -0.000014      0.000427
      6.80235      2.70890     11.21120         0.000771      0.000537      0.000188
      2.27855      7.31719      3.60250        -0.000092      0.000027      0.000787
      5.19627      4.93440      4.44427        -0.001499     -0.002941     -0.000771
      5.94924      1.45904      5.65298        -0.000090      0.000154     -0.000119
      0.48011      2.01054      9.12268        -0.000402      0.000104      0.000112
      7.22677      6.04022      2.59546         0.000402      0.000104     -0.000112
      6.33838      6.48149      8.47239         0.000942     -0.000592     -0.000236
      3.06041      0.00239     11.30240         0.000330      0.000439      0.000087
      3.84224      7.48913      6.41714        -0.001908      0.001268      0.001634
      1.23368      2.32487      5.39076         0.000101      0.001026     -0.000292
      5.57140      7.62335      1.77972         0.000201     -0.000011     -0.000031
      3.26735      1.17065      4.79158         0.000856     -0.000461     -0.001564
      4.88493      7.47579      9.96119         0.001247     -0.000276     -0.000119
      4.43953      5.20033      6.92656        -0.000856     -0.000461      0.001564
      2.13548      3.59367      9.93842        -0.000201     -0.000011      0.000031
      2.82195      3.44612      1.75695        -0.001247     -0.000276      0.000119
      0.14120      6.04387      4.60305        -0.000401      0.000150      0.000016
      1.11347      0.06445      9.67907        -0.000105      0.000110      0.000345
      7.56568      2.01419      7.11510         0.000401      0.000150     -0.000016
      6.59341      4.09412      2.03907         0.000105      0.000110     -0.000345
 -----------------------------------------------------------------------------------
    total drift:                               -0.000000      0.000476     -0.000000
```

Strain 1 reversed is ε₁ = −1%.

```
point 1
DAV:  10    -0.593347627325E+03   -0.61785E-06   -0.21987E-06  3165   0.868E-03
   1 F= -.59334763E+03 E0= -.59334763E+03  d E =-.103304E-32
  in kB      15.33156     3.69913     4.87175     0.00000     0.00000    -1.52103
  largest force 723.2 meV/Å
point 2
DAV:  10    -0.593369554597E+03   -0.64285E-06   -0.44117E-06  3615   0.100E-02
   1 F= -.59336955E+03 E0= -.59336955E+03  d E =-.249149E-19
  in kB      -1.68662    -2.68714    -2.07746     0.00000     0.00000    -0.70513
  largest force 90.8 meV/Å
point 3
DAV:  10    -0.593354875983E+03    0.27102E-05   -0.22368E-05  6255   0.240E-02
   1 F= -.59335488E+03 E0= -.59335488E+03  d E =-.851508E-16
  in kB      -5.37753    -3.46673    -3.66077     0.00000     0.00000     0.61280
  largest force 310.2 meV/Å
point 4
DAV:  10    -0.593381413212E+03   -0.11660E-05   -0.42654E-06  3540   0.105E-02
   1 F= -.59338141E+03 E0= -.59338141E+03  d E =-.169031E-40
  in kB      -0.00098    -0.95257    -0.61709     0.00000     0.00000    -0.58219
  largest force 39.7 meV/Å
point 5
DAV:  14    -0.593381630284E+03   -0.31454E-07   -0.49278E-08  2520   0.128E-03
   1 F= -.59338163E+03 E0= -.59338163E+03  d E =-.393174E-38
  in kB       0.04807    -1.51370    -1.07336     0.00000     0.00000    -0.22319
  largest force 20.8 meV/Å
point 6
DAV:  14    -0.593382513554E+03    0.27758E-07   -0.42575E-08  2520   0.996E-04
   1 F= -.59338251E+03 E0= -.59338251E+03  d E =-.120150E-15
  in kB      -0.11566    -1.63485    -1.31284     0.00000     0.00000    -0.36716
  largest force 15.5 meV/Å
point 7
DAV:  14    -0.593382608763E+03   -0.50204E-08   -0.30714E-08  2520   0.873E-04
   1 F= -.59338261E+03 E0= -.59338261E+03  d E =-.746882E-40
  in kB       0.00046    -1.28058    -0.87613     0.00000     0.00000    -0.39886
  largest force 8.5 meV/Å
point 8
DAV:  14    -0.593382682159E+03    0.24673E-07   -0.28285E-08  2520   0.882E-04
   1 F= -.59338268E+03 E0= -.59338268E+03  d E =-.616129E-39
  in kB       0.07264    -1.42666    -1.09370     0.00000     0.00000    -0.39666
  largest force 10.5 meV/Å
point 9
DAV:  14    -0.593382782021E+03   -0.44456E-08   -0.15593E-08  2520   0.618E-04
   1 F= -.59338278E+03 E0= -.59338278E+03  d E =-.591488E-40
  in kB       0.02129    -1.41106    -1.03943     0.00000     0.00000    -0.34231
  largest force 6.1 meV/Å
point 10
DAV:  14    -0.593382829124E+03    0.12849E-07   -0.14796E-08  2520   0.524E-04
   1 F= -.59338283E+03 E0= -.59338283E+03  d E =-.354329E-40
  in kB      -0.03529    -1.49032    -1.12808     0.00000     0.00000    -0.41000
  largest force 5.2 meV/Å
point 11
DAV:  14    -0.593382846315E+03    0.27139E-08   -0.12837E-08  2520   0.539E-04
   1 F= -.59338285E+03 E0= -.59338285E+03  d E =-.356946E-39
  in kB       0.01809    -1.40078    -0.99809     0.00000     0.00000    -0.35675
  largest force 5.5 meV/Å
point 12
DAV:  14    -0.593382846317E+03   -0.14552E-10   -0.14831E-10  2475   0.466E-05
   1 F= -.59338285E+03 E0= -.59338285E+03  d E =-.362368E-39
  in kB       0.01785    -1.40071    -0.99795     0.00000     0.00000    -0.35671
  largest force 5.5 meV/Å
```

The last point's cell, positions and forces are:

```
  volume of cell :      740.37
      direct lattice vectors                 reciprocal lattice vectors
     7.838101800  0.000000000 -0.002144800     0.127582756 -0.000000000  0.003089701
     0.000000000  8.059353200  0.000000000     0.000000000  0.124079436  0.000000000
    -0.283832900 -0.000000000 11.720287200     0.000023348 -0.000000000  0.085322707

 POSITION                                       TOTAL-FORCE (eV/Angst)
 -----------------------------------------------------------------------------------
      7.55231      2.22393      9.72922        -0.000004     -0.000301      0.000786
      0.00196      6.25361      1.98893         0.000004     -0.000301     -0.000786
      3.08334      1.02648      0.31109         0.000548     -0.001023      0.000254
      0.77192      2.74578      4.29872         0.000696     -0.000377     -0.001041
      3.05263      7.90554      7.34768        -0.000414     -0.000241     -0.000255
      6.78235      6.77546      7.41942        -0.000696     -0.000377      0.001041
      4.87093      2.27241      8.75027         0.001071     -0.001293      0.000241
      4.47093      5.05615     11.40705        -0.000548     -0.001023     -0.000254
      0.85506      5.79393     11.50360         0.000172      0.001114      0.000463
      6.69921      1.76425      0.21454        -0.000172      0.001114     -0.000463
      2.68334      6.30209      2.96787        -0.001071     -0.001293     -0.000241
      6.14501      0.67142      4.65435        -0.001588      0.000526     -0.001118
      4.50164      3.87586      4.37046         0.000414     -0.000241      0.000255
      1.40926      4.70110      7.06380         0.001588      0.000526      0.001118
      4.55827      4.03391      0.39715        -0.000061     -0.001181     -0.000617
      0.97114      5.97651     10.23589        -0.002140     -0.000687     -0.000929
      2.12294      5.18569      3.18434        -0.000203      0.000210     -0.002360
      6.27394      0.60214     11.52023        -0.002354     -0.000703     -0.000222
      7.33934      0.40118      4.44846         0.002391      0.000251      0.000627
      3.83143      3.47216      5.33305        -0.002861      0.004462      0.001334
      3.94438      2.32960      9.56789        -0.000511      0.001708     -0.001841
      1.73287      5.46213      6.08608         0.001727     -0.000253     -0.002230
      1.36196      2.44315      3.25829        -0.001196     -0.000493     -0.001123
      2.12139      1.79246      0.04447        -0.002626      0.001278     -0.000982
      0.00046      7.46188      7.42896         0.001974     -0.000212     -0.000430
      2.96721      7.16583      8.38794         0.000826     -0.002788      0.000434
      2.47107      0.94109      7.31722        -0.001976     -0.001876     -0.000155
      6.32603      6.37614      6.31441        -0.002060      0.001357     -0.001507
      3.83332      1.27670      1.26474         0.001153      0.000884      0.000566
      7.55381      3.43220      4.28918        -0.001974     -0.000212      0.000430
      6.58313      1.94683      1.48225         0.002140     -0.000687      0.000929
      0.89527      6.75207      0.52115        -0.001746     -0.000046      0.000459
      5.23191      0.23928      3.94609        -0.000471     -0.002162     -0.002223
      3.60989      6.35927      2.15025         0.000511      0.001708      0.001841
      0.21493      4.43085      7.26968        -0.002391      0.000251     -0.000627
      4.58706      3.13616      3.33020        -0.000826     -0.002788     -0.000434
      3.72095      5.30638     10.45341        -0.001153      0.000884     -0.000566
      5.43132      1.15601      8.53380         0.000203      0.000210      0.002360
      2.32235      4.26896      7.77205         0.000471     -0.002162      0.002223
      5.29536      3.28579      8.14672         0.000120     -0.001144      0.000384
      1.28033      4.63181      0.19791         0.002354     -0.000703      0.000222
      5.43288      5.82214     11.67367         0.002626      0.001278      0.000982
      6.65900      2.72239     11.19700         0.001746     -0.000046     -0.000459
      2.25891      7.31547      3.57143        -0.000120     -0.001144     -0.000384
      5.08320      4.97076      4.40092         0.001976     -0.001876      0.000155
      5.82140      1.43246      5.63206        -0.001727     -0.000253      0.002230
      0.45808      2.01235      9.12804        -0.000072      0.000122      0.000252
      7.09619      6.04203      2.59010         0.000072      0.000122     -0.000252
      6.19231      6.47283      8.45985         0.001196     -0.000493      0.001123
      2.99600      0.00423     11.32099         0.000061     -0.001181      0.000617
      3.72284      7.50183      6.38509         0.002861      0.004462     -0.001334
      1.22824      2.34646      5.40373         0.002060      0.001357      0.001507
      5.49063      7.62506      1.75492        -0.000532      0.001903      0.002982
      3.22685      1.19313      4.77532        -0.000260      0.000165      0.000633
      4.78259      7.47877      9.96185        -0.000596      0.000019     -0.000815
      4.32742      5.22280      6.94282         0.000260      0.000165     -0.000633
      2.06364      3.59538      9.96322         0.000532      0.001903     -0.002982
      2.77167      3.44909      1.75629         0.000596      0.000019      0.000815
      0.14317      6.03718      4.60392        -0.000410      0.000408      0.000105
      1.06729      0.06339      9.69571         0.000620      0.000373      0.000456
      7.41110      2.00751      7.11422         0.000410      0.000408     -0.000105
      6.48698      4.09306      2.02243        -0.000620      0.000373     -0.000456
 -----------------------------------------------------------------------------------
    total drift:                                0.000000      0.023699     -0.000000
```

Strain 2 is ε₂ = 1%.

```
point 1
DAV:  10    -0.593338704676E+03   -0.39142E-06   -0.18700E-06  3090   0.807E-03
   1 F= -.59333870E+03 E0= -.59333870E+03  d E =-.339459E-29
  in kB     -10.58657   -26.17538   -11.91289     0.00000     0.00000     0.50261
  largest force 613.5 meV/Å
point 2
DAV:  10    -0.593379700037E+03    0.21205E-05   -0.46544E-06  3225   0.123E-02
   1 F= -.59337970E+03 E0= -.59337970E+03  d E =-.246618E-21
  in kB      -6.16664    -7.49336    -5.57161     0.00000     0.00000     0.36617
  largest force 55.9 meV/Å
point 3
DAV:  10    -0.593376062939E+03    0.27636E-06   -0.11014E-05  4755   0.184E-02
   1 F= -.59337606E+03 E0= -.59337606E+03  d E =-.210805E-39
  in kB      -4.61344    -5.51864    -5.39563     0.00000     0.00000    -0.41013
  largest force 106.2 meV/Å
point 4
DAV:   9    -0.593382618245E+03    0.29011E-05   -0.16197E-05  5130   0.191E-02
   1 F= -.59338262E+03 E0= -.59338262E+03  d E =-.503693E-30
  in kB      -5.35738    -7.28132    -5.19868     0.00000     0.00000     0.08766
  largest force 32.1 meV/Å
point 5
DAV:  14    -0.593382640378E+03   -0.98007E-08   -0.39108E-08  2520   0.927E-04
   1 F= -.59338264E+03 E0= -.59338264E+03  d E =-.156875E-21
  in kB      -5.43470    -7.61650    -5.46137     0.00000     0.00000     0.14563
  largest force 12.8 meV/Å
point 6
DAV:  14    -0.593382908298E+03   -0.71304E-09   -0.16051E-08  2520   0.643E-04
   1 F= -.59338291E+03 E0= -.59338291E+03  d E =-.783354E-19
  in kB      -5.65718    -7.56420    -5.47616     0.00000     0.00000     0.10725
  largest force 2.7 meV/Å
point 7
DAV:  14    -0.593382910498E+03    0.23429E-08   -0.78191E-09  2520   0.354E-04
   1 F= -.59338291E+03 E0= -.59338291E+03  d E =-.221722E-18
  in kB      -5.60618    -7.52905    -5.46469     0.00000     0.00000     0.12352
  largest force 2.1 meV/Å
point 8
DAV:  14    -0.593382910492E+03   -0.20373E-09   -0.10751E-10  2520   0.479E-05
   1 F= -.59338291E+03 E0= -.59338291E+03  d E =-.317580E-18
  in kB      -5.60617    -7.52909    -5.46473     0.00000     0.00000     0.12331
  largest force 2.1 meV/Å
```

The last point's cell, positions and forces are:

```
  volume of cell :      755.32
      direct lattice vectors                 reciprocal lattice vectors
     7.917274500  0.000000000 -0.002144800     0.126306929  0.000000000  0.003089701
    -0.000000000  8.139946700  0.000000000     0.000000000  0.122850927  0.000000000
    -0.286699900 -0.000000000 11.720287200     0.000023114  0.000000000  0.085322707

 POSITION                                       TOTAL-FORCE (eV/Angst)
 -----------------------------------------------------------------------------------
      7.64906      2.22544      9.72882         0.000108     -0.000016     -0.000111
     -0.01849      6.29541      1.98933        -0.000108     -0.000016      0.000111
      3.12374      1.05484      0.29618        -0.000006      0.000150     -0.000372
      0.78012      2.77061      4.29727        -0.000865      0.000252      0.000305
      3.09320      7.96208      7.34685         0.000015      0.000459      0.000166
      6.85046      6.84059      7.42087         0.000865      0.000252     -0.000305
      4.92823      2.29877      8.73495        -0.000874     -0.000882     -0.000479
      4.50684      5.12481     11.42196         0.000006      0.000150      0.000372
      0.87135      5.86017     11.49060        -0.000081      0.000277      0.000010
      6.75923      1.79020      0.22754         0.000081      0.000277     -0.000010
      2.70234      6.36874      2.98320         0.000874     -0.000882      0.000479
      6.20552      0.68454      4.66301        -0.000392      0.000301     -0.000003
      4.53738      3.89210      4.37129        -0.000015      0.000459     -0.000166
      1.42505      4.75452      7.05513         0.000392      0.000301      0.000003
      4.60935      4.09732      0.40974        -0.000243     -0.000368      0.000364
      1.00303      6.05920     10.22619        -0.000149     -0.000101     -0.000420
      2.13830      5.24832      3.16214         0.000340     -0.001007      0.000252
      6.32728      0.62369     11.54615        -0.000158     -0.000930      0.000571
      7.39517      0.39949      4.45608        -0.000045      0.000028     -0.001142
      3.84036      3.48113      5.31197         0.000064     -0.000565      0.000390
      3.98248      2.37788      9.52814         0.001186      0.000485      0.001600
      1.73976      5.52073      6.07615        -0.000833      0.000482      0.000279
      1.37862      2.48138      3.25739         0.001344     -0.000320     -0.000335
      2.17121      1.83167      0.02643        -0.000325      0.000408      0.000236
     -0.01334      7.53136      7.42908         0.000881      0.000713      0.000403
      2.99858      7.24459      8.40074        -0.000121     -0.000283      0.000064
      2.49264      0.90627      7.27964        -0.000199      0.000179     -0.000635
      6.40391      6.42265      6.31774         0.000571     -0.001229     -0.000345
      3.87568      1.29751      1.25017         0.000092     -0.000225      0.000889
      7.64391      3.46139      4.28906        -0.000881      0.000713     -0.000403
      6.62754      1.98923      1.49195         0.000149     -0.000101      0.000420
      0.89598      6.80697      0.51685         0.000016      0.000698      0.000723
      5.28453      0.26474      3.95606         0.000074     -0.000748      0.001535
      3.64809      6.44785      2.19000        -0.001186      0.000485     -0.001600
      0.23540      4.46947      7.26206         0.000045      0.000028      0.001142
      4.63200      3.17461      3.31741         0.000121     -0.000283     -0.000064
      3.75489      5.36748     10.46797        -0.000092     -0.000225     -0.000889
      5.49228      1.17835      8.55600        -0.000340     -0.001007     -0.000252
      2.34605      4.33471      7.76209        -0.000074     -0.000748     -0.001535
      5.36716      3.29911      8.11629        -0.000244      0.001147     -0.001044
      1.30330      4.69367      0.17199         0.000158     -0.000930     -0.000571
      5.45936      5.90164     11.69171         0.000325      0.000408     -0.000236
      6.73459      2.73699     11.20130        -0.000016      0.000698     -0.000723
      2.26342      7.36909      3.60185         0.000244      0.001147      0.001044
      5.13793      4.97624      4.43851         0.000199      0.000179      0.000635
      5.89081      1.45076      5.64200         0.000833      0.000482     -0.000279
      0.47261      2.01825      9.12197         0.000064     -0.000184     -0.000195
      7.15796      6.08822      2.59617        -0.000064     -0.000184      0.000195
      6.25195      6.55136      8.46076        -0.001344     -0.000320      0.000335
      3.02122      0.02734     11.30840         0.000243     -0.000368     -0.000364
      3.79022      7.55111      6.40617        -0.000064     -0.000565     -0.000390
      1.22667      2.35267      5.40040        -0.000571     -0.001229      0.000345
      5.53559      7.70383      1.76597         0.000543      0.001258      0.000381
      3.24701      1.18056      4.79431         0.000084      0.000193      0.000313
      4.83131      7.55805      9.96437        -0.000185      0.000432      0.000011
      4.38356      5.25053      6.92383        -0.000084      0.000193     -0.000313
      2.09498      3.63386      9.95217        -0.000543      0.001258     -0.000381
      2.79927      3.48808      1.75377         0.000185      0.000432     -0.000011
      0.14343      6.09129      4.60165         0.000022     -0.000616      0.000107
      1.09206      0.06711      9.68413        -0.000018      0.000013      0.000214
      7.48714      2.02131      7.11649        -0.000022     -0.000616     -0.000107
      6.53852      4.13708      2.03401         0.000018      0.000013     -0.000214
 -----------------------------------------------------------------------------------
    total drift:                               -0.000000      0.003501      0.000000
```

Strain 2 reversed is ε₂ = −1%.

```
point 1
DAV:  10    -0.593334768247E+03   -0.75514E-06   -0.22835E-06  3165   0.813E-03
   1 F= -.59333477E+03 E0= -.59333477E+03  d E =-.112424E-37
  in kB       3.48732    20.72679     4.98295     0.00000     0.00000    -0.60906
  largest force 672.3 meV/Å
point 2
DAV:  10    -0.593374936752E+03   -0.31836E-06   -0.78930E-06  3630   0.173E-02
   1 F= -.59337494E+03 E0= -.59337494E+03  d E =-.311941E-23
  in kB      -1.96276     0.73524    -1.76178     0.00000     0.00000    -0.13975
  largest force 74.5 meV/Å
point 3
DAV:  11    -0.593368034804E+03    0.12581E-05   -0.30573E-06  3030   0.990E-03
   1 F= -.59336803E+03 E0= -.59336803E+03  d E =-.691358E-22
  in kB      -2.34220    -1.38812    -2.14042     0.00000     0.00000    -0.07712
  largest force 131.3 meV/Å
point 4
DAV:  10    -0.593379463739E+03    0.90826E-06   -0.57937E-06  3540   0.121E-02
   1 F= -.59337946E+03 E0= -.59337946E+03  d E =-.786389E-20
  in kB      -1.44670     1.00719    -1.29295     0.00000     0.00000    -0.13830
  largest force 19.2 meV/Å
point 5
DAV:  14    -0.593378979947E+03   -0.15607E-07   -0.58230E-08  2520   0.112E-03
   1 F= -.59337898E+03 E0= -.59337898E+03  d E =-.289248E-18
  in kB      -1.71027     1.12117    -1.47004     0.00000     0.00000    -0.03659
  largest force 21.6 meV/Å
point 6
DAV:  14    -0.593380023580E+03   -0.14537E-07   -0.37068E-08  2520   0.898E-04
   1 F= -.59338002E+03 E0= -.59338002E+03  d E =-.319443E-16
  in kB      -1.63179     1.01523    -1.51134     0.00000     0.00000    -0.09578
  largest force 5.3 meV/Å
point 7
DAV:  14    -0.593380068921E+03    0.13752E-08   -0.27206E-08  2520   0.837E-04
   1 F= -.59338007E+03 E0= -.59338007E+03  d E =-.332769E-16
  in kB      -1.65991     1.00155    -1.64320     0.00000     0.00000    -0.03532
  largest force 6.4 meV/Å
point 8
DAV:  14    -0.593380158109E+03   -0.48385E-08   -0.91058E-09  2520   0.421E-04
   1 F= -.59338016E+03 E0= -.59338016E+03  d E =-.102829E-15
  in kB      -1.68087     0.99669    -1.56969     0.00000     0.00000    -0.07040
  largest force 2.5 meV/Å
point 9
DAV:  14    -0.593380137847E+03    0.13206E-07   -0.51669E-09  2520   0.327E-04
   1 F= -.59338014E+03 E0= -.59338014E+03  d E =-.947262E-16
  in kB      -1.65363     0.98362    -1.64281     0.00000     0.00000    -0.10517
  largest force 2.7 meV/Å
point 10
DAV:  14    -0.593380137825E+03    0.10987E-08   -0.12910E-10  2430   0.492E-05
   1 F= -.59338014E+03 E0= -.59338014E+03  d E =-.102266E-15
  in kB      -1.65379     0.98363    -1.64290     0.00000     0.00000    -0.10517
  largest force 2.7 meV/Å
```

The last point's cell, positions and forces are:

```
  volume of cell :      740.37
      direct lattice vectors                 reciprocal lattice vectors
     7.917274500 -0.000000000 -0.002144800     0.126306929 -0.000000000  0.003089701
     0.000000000  7.978759700  0.000000000     0.000000000  0.125332763  0.000000000
    -0.286699900  0.000000000 11.720287200     0.000023114 -0.000000000  0.085322707

 POSITION                                       TOTAL-FORCE (eV/Angst)
 -----------------------------------------------------------------------------------
      7.63577      2.21012      9.73033        -0.000236      0.000074      0.000042
     -0.00519      6.19950      1.98781         0.000236      0.000074     -0.000042
      3.11829      1.00023      0.30644        -0.000133      0.000199     -0.000489
      0.77320      2.71459      4.29097        -0.000106     -0.000486      0.000389
      3.08706      7.83595      7.35229         0.000092      0.000211     -0.000375
      6.85737      6.70396      7.42717         0.000106     -0.000486     -0.000389
      4.93715      2.25636      8.74206         0.000543     -0.000330     -0.000683
      4.51228      4.98961     11.41170         0.000133      0.000199      0.000489
      0.87449      5.72471     11.50435         0.000385     -0.000513     -0.000021
      6.75609      1.73533      0.21379        -0.000385     -0.000513      0.000021
      2.69342      6.24574      2.97609        -0.000543     -0.000330      0.000683
      6.19359      0.67454      4.66280        -0.000065      0.000729      0.001060
      4.54352      3.84657      4.36585        -0.000092      0.000211      0.000375
      1.43698      4.66392      7.05534         0.000065      0.000729     -0.001060
      4.59970      3.97155      0.40544         0.000575     -0.001029     -0.001053
      1.00229      5.89983     10.23523         0.000517      0.000039      0.000270
      2.12047      5.13553      3.18898        -0.000629      0.000411     -0.001033
      6.32264      0.57759     11.51285        -0.000182     -0.001177     -0.001016
      7.38868      0.40678      4.45155         0.001078     -0.000820     -0.001093
      3.85702      3.45750      5.32367         0.001225     -0.000715      0.001046
      4.00243      2.30247      9.55165        -0.001393     -0.000814     -0.000049
      1.75377      5.42843      6.07900        -0.000549     -0.000727     -0.000314
      1.35112      2.41485      3.24356         0.001002      0.000996      0.000378
      2.15702      1.76770      0.03851         0.000441      0.000318     -0.000587
     -0.00037      7.38774      7.42461        -0.000072     -0.000214      0.001234
      3.00624      7.09265      8.38991         0.001112     -0.000397      0.000736
      2.48523      0.94070      7.31884         0.000184      0.000934      0.000549
      6.38957      6.30611      6.32661         0.000730      0.000672      0.000691
      3.86293      1.24750      1.26516         0.000577      0.000705     -0.000054
      7.63094      3.39836      4.29353         0.000072     -0.000214     -0.001234
      6.62828      1.91045      1.48292        -0.000517      0.000039     -0.000270
      0.90238      6.68585      0.51252        -0.000723      0.000684     -0.000445
      5.27893      0.23723      3.96053        -0.002111      0.000863     -0.000227
      3.62814      6.29185      2.16650         0.001393     -0.000814      0.000049
      0.24190      4.39616      7.26659        -0.001078     -0.000820      0.001093
      4.62434      3.10327      3.32823        -0.001112     -0.000397     -0.000736
      3.76765      5.23688     10.45298        -0.000577      0.000705      0.000054
      5.51010      1.14615      8.52916         0.000629      0.000411      0.001033
      2.35165      4.22661      7.75761         0.002111      0.000863      0.000227
      5.35666      3.27453      8.14351         0.000189      0.000730     -0.000451
      1.30794      4.56697      0.20529         0.000182     -0.001177      0.001016
      5.47355      5.75708     11.67964        -0.000441      0.000318      0.000587
      6.72819      2.69647     11.20562         0.000723      0.000684      0.000445
      2.27392      7.26391      3.57463        -0.000189      0.000730      0.000451
      5.14535      4.93008      4.39930        -0.000184      0.000934     -0.000549
      5.87681      1.43905      5.63914         0.000549     -0.000727      0.000314
      0.46165      2.00246      9.12734        -0.000216     -0.000308      0.000059
      7.16893      5.99184      2.59080         0.000216     -0.000308     -0.000059
      6.27945      6.40423      8.47458        -0.001002      0.000996     -0.000378
      3.03087      7.96093     11.31270        -0.000575     -0.001029      0.001053
      3.77355      7.44688      6.39447        -0.001225     -0.000715     -0.001046
      1.24101      2.31673      5.39153        -0.000730      0.000672     -0.000691
      5.53013      7.53736      1.76406         0.001506     -0.001067      0.001173
      3.25710      1.18588      4.76750        -0.000846      0.000062     -0.000156
      4.82960      7.40098      9.95637         0.000537      0.001612      0.002070
      4.37348      5.17526      6.95064         0.000846      0.000062      0.000156
      2.10044      3.54798      9.95408        -0.001506     -0.001067     -0.001173
      2.80098      3.41160      1.76177        -0.000537      0.001612     -0.002070
      0.14201      5.98819      4.60946         0.000314     -0.000238      0.000598
      1.08279      0.05868      9.68946        -0.000249     -0.000406     -0.000662
      7.48856      1.99881      7.10868        -0.000314     -0.000238     -0.000598
      6.54778      4.04806      2.02869         0.000249     -0.000406      0.000662
 -----------------------------------------------------------------------------------
    total drift:                                0.000000      0.011101      0.000001
```

Strain 3 is ε₃ = 1%, ε₄ = 1.5%.

```
point 1
DAV:  10    -0.593288612530E+03   -0.36596E-06   -0.20273E-06  3225   0.828E-03
   1 F= -.59328861E+03 E0= -.59328861E+03  d E =-.134517E-28
  in kB     -11.64587   -11.45314   -28.05045     1.55120   -12.81456     2.13558
  largest force 861.8 meV/Å
point 2
DAV:  10    -0.593368137465E+03    0.26067E-05   -0.30228E-05  6570   0.299E-02
   1 F= -.59336814E+03 E0= -.59336814E+03  d E =-.721409E-28
  in kB      -6.55868    -5.78171    -8.06524    -0.08661    -1.72962     0.50839
  largest force 139.6 meV/Å
point 3
DAV:  10    -0.593351741327E+03   -0.14192E-06   -0.12857E-05  5235   0.162E-02
   1 F= -.59335174E+03 E0= -.59335174E+03  d E =-.325208E-35
  in kB      -5.18453    -5.18582    -6.04783    -0.48388    -0.22033    -0.64541
  largest force 165.5 meV/Å
point 4
DAV:  10    -0.593373148242E+03    0.80881E-06   -0.27280E-06  3570   0.846E-03
   1 F= -.59337315E+03 E0= -.59337315E+03  d E =-.179089E-23
  in kB      -5.49736    -4.80630    -7.52627    -0.08551    -2.28164     0.25272
  largest force 100.8 meV/Å
point 5
DAV:  14    -0.593373536073E+03   -0.24564E-07   -0.32064E-08  2520   0.913E-04
   1 F= -.59337354E+03 E0= -.59337354E+03  d E =-.128749E-19
  in kB      -5.92234    -5.28603    -8.09485    -0.07347    -2.16753     0.21115
  largest force 27.5 meV/Å
point 6
DAV:  14    -0.593373822558E+03    0.18379E-07   -0.21803E-08  2520   0.746E-04
   1 F= -.59337382E+03 E0= -.59337382E+03  d E =-.310612E-19
  in kB      -6.03617    -5.56397    -8.20359    -0.09624    -2.03514     0.17416
  largest force 18.2 meV/Å
point 7
DAV:  14    -0.593373939135E+03   -0.64683E-08   -0.15717E-08  2520   0.567E-04
   1 F= -.59337394E+03 E0= -.59337394E+03  d E =-.763330E-20
  in kB      -5.97921    -5.35059    -7.93215    -0.12915    -2.01752     0.19053
  largest force 16.9 meV/Å
point 8
DAV:  14    -0.593374002328E+03   -0.57989E-08   -0.91652E-09  2520   0.443E-04
   1 F= -.59337400E+03 E0= -.59337400E+03  d E =-.178560E-19
  in kB      -5.89692    -5.26922    -7.85965    -0.12766    -2.05995     0.20843
  largest force 7.6 meV/Å
point 9
DAV:  14    -0.593373984561E+03    0.10914E-09   -0.88870E-09  2520   0.409E-04
   1 F= -.59337398E+03 E0= -.59337398E+03  d E =-.142660E-19
  in kB      -5.90741    -5.26760    -7.93030    -0.10597    -2.09629     0.18327
  largest force 8.9 meV/Å
point 10
DAV:  14    -0.593374028762E+03   -0.59808E-08   -0.78771E-09  2520   0.367E-04
   1 F= -.59337403E+03 E0= -.59337403E+03  d E =-.145662E-19
  in kB      -5.93428    -5.30435    -7.92334    -0.12011    -2.07814     0.18829
  largest force 2.4 meV/Å
point 11
DAV:  14    -0.593374028769E+03   -0.58208E-10   -0.96526E-11  2475   0.434E-05
   1 F= -.59337403E+03 E0= -.59337403E+03  d E =-.145979E-19
  in kB      -5.93427    -5.30427    -7.92326    -0.12017    -2.07809     0.18835
  largest force 2.4 meV/Å
```

The last point's cell, positions and forces are:

```
  volume of cell :      755.28
      direct lattice vectors                 reciprocal lattice vectors
     7.917274500 -0.000016100 -0.002166200     0.126306929 -0.000022945  0.003059280
    -0.000000000  8.059353200  0.060445100     0.000000000  0.124086347 -0.000921434
    -0.286699900  0.087902200 11.837490100     0.000023114 -0.000633619  0.084482632

 POSITION                                       TOTAL-FORCE (eV/Angst)
 -----------------------------------------------------------------------------------
      7.63408      2.28951      9.82766         0.000077     -0.000058     -0.000083
     -0.00857      6.26612      2.06378        -0.000106     -0.000150     -0.000077
      3.12494      1.04095      0.29927         0.000269      0.000114      0.000277
      0.78294      2.75881      4.37021        -0.000013      0.000395     -0.000302
      3.08364      7.95845      7.51497         0.000011      0.000096     -0.000422
      6.84567      6.82901      7.53767        -0.000530     -0.000056      0.000008
      4.93699      2.36138      8.81871        -0.000293     -0.000473      0.000577
      4.51039      5.14574     11.59398        -0.000222      0.000265      0.000116
      0.87536      5.87920     11.66374         0.000100      0.000468      0.000775
      6.75595      1.78032      0.23552         0.000174     -0.000584      0.000288
      2.69936      6.31264      3.05631        -0.000030      0.000805     -0.000054
      6.19926      0.70731      4.72098        -0.000109     -0.000161     -0.000012
      4.54531      3.89288      4.43558        -0.000025     -0.000747     -0.000625
      1.42646      4.76325      7.14103         0.000298      0.000327      0.000572
      4.60759      4.03332      0.46520         0.000305     -0.000823     -0.000411
      1.00259      6.06800     10.39473        -0.000104     -0.000147      0.000052
      2.11897      5.20013      3.23060        -0.000346      0.000530     -0.000022
      6.31135      0.70411     11.67150         0.000106      0.000527      0.000046
      7.38926      0.43252      4.49720        -0.000310     -0.000036      0.000252
      3.83522      3.48477      5.36798        -0.001681     -0.000591      0.000745
      4.00298      2.45394      9.62265         0.001116     -0.000550     -0.000832
      1.73769      5.51831      6.15301         0.001062     -0.001678      0.001391
      1.38725      2.44932      3.33989        -0.001016      0.000620      0.001370
      2.17098      1.81627      0.02920         0.000104     -0.000536      0.000560
     -0.01404      7.51495      7.56085        -0.000862     -0.000757     -0.000355
      2.99307      7.23646      8.56480         0.000277     -0.000021     -0.000407
      2.49495      0.98995      7.39989         0.000362     -0.000297      0.000525
      6.40701      6.41967      6.42772         0.000502      0.000245      0.000675
      3.86030      1.27503      1.26965        -0.000579      0.000080     -0.000871
      7.64795      3.45046      4.34356         0.000736     -0.000724      0.000424
      6.63735      1.97419      1.50492         0.000147      0.000009     -0.000244
      0.90496      6.74489      0.56466         0.000025     -0.000548     -0.000143
      5.27535      0.28119      4.02037         0.000363      0.000207      0.000142
      3.64580      6.37973      2.26165         0.000227     -0.000373      0.000443
      0.23663      4.47621      7.34874         0.000205     -0.000012     -0.000641
      4.64225      3.17948      3.37914        -0.000130     -0.000121     -0.000182
      3.76309      5.39081     10.63674        -0.000120      0.000471      0.000236
      5.49587      1.23663      8.64473        -0.000399      0.001581      0.000063
      2.34678      4.35638      7.85584        -0.001463      0.001101     -0.000513
      5.37313      3.35147      8.18163        -0.000319     -0.000652      0.000398
      1.30735      4.62816      0.23264        -0.000352      0.000225     -0.000685
      5.46579      5.91966     11.86560        -0.000177      0.000081      0.000345
      6.73147      2.81450     11.32793        -0.000575      0.000048      0.000139
      2.27728      7.31693      3.67971        -0.000156     -0.000941     -0.000305
      5.15540      4.97099      4.51499         0.001714      0.001441      0.000159
      5.89053      1.46488      5.70616         0.000154     -0.000293     -0.000148
      0.45930      2.08264      9.22392        -0.000116     -0.000035      0.000146
      7.16362      6.05772      2.66390         0.000283      0.000112     -0.000019
      6.23598      6.53793      8.57015         0.000470      0.000086     -0.000660
      3.03940      0.11519     11.41577        -0.000040      0.000392      0.000215
      3.76620      7.54560      6.56288        -0.000499      0.000068      0.000516
      1.22255      2.35972      5.48345        -0.000060      0.000018     -0.001147
      5.52932      7.65383      1.87144         0.000870      0.000374      0.000056
      3.24298      1.19443      4.85870        -0.000443      0.000369     -0.001171
      4.84718      7.54854     10.12310        -0.000153      0.000012      0.000063
      4.38115      5.25317      6.98867        -0.000196      0.000181     -0.000403
      2.09600      3.68878     10.07167         0.000782     -0.000258      0.000149
      2.79536      3.44206      1.80821         0.000550      0.000444     -0.000787
      0.12926      6.06126      4.68115         0.000236      0.000383      0.000329
      1.08796      0.14425      9.78762         0.000097     -0.000015     -0.000166
      7.48337      2.05367      7.19808         0.000087     -0.000198      0.000101
      6.55420      4.10927      2.07778        -0.000287     -0.000243     -0.000463
 -----------------------------------------------------------------------------------
    total drift:                                0.029731     -0.009097      0.002624
```

Strain 3 reversed is ε₃ = −1%, ε₄ = −1.5%.

```
point 1
DAV:  10    -0.593282366120E+03   -0.66777E-06   -0.21767E-06  3090   0.815E-03
   1 F= -.59328237E+03 E0= -.59328237E+03  d E =-.456034E-39
  in kB       4.98948     5.44821    22.73526    -1.64599    13.70978    -2.37928
  largest force 959.0 meV/Å
point 2
DAV:  10    -0.593351606146E+03   -0.14113E-05   -0.24546E-05  6150   0.236E-02
   1 F= -.59335161E+03 E0= -.59335161E+03  d E =-.185630E-24
  in kB      -2.43479    -2.70927    -0.78587     0.02284     2.70782    -0.59755
  largest force 203.7 meV/Å
point 3
DAV:  10    -0.593335334734E+03    0.18648E-05   -0.26220E-05  5925   0.261E-02
   1 F= -.59333533E+03 E0= -.59333533E+03  d E =-.442379E-17
  in kB      -2.00111    -1.94718    -4.02276     0.79681    -1.09403     0.91649
  largest force 300.8 meV/Å
point 4
DAV:  10    -0.593368080114E+03   -0.11224E-05   -0.73901E-06  4095   0.129E-02
   1 F= -.59336808E+03 E0= -.59336808E+03  d E =-.486201E-16
  in kB      -1.17351    -1.45054     1.43274     0.14715     2.19363    -0.26254
  largest force 91.8 meV/Å
point 5
DAV:  14    -0.593366953803E+03   -0.85965E-07   -0.10540E-07  2520   0.193E-03
   1 F= -.59336695E+03 E0= -.59336695E+03  d E =-.287437E-36
  in kB      -0.86095    -1.36351     1.34514     0.22176     2.05768     0.03465
  largest force 56.2 meV/Å
point 6
DAV:  14    -0.593370212557E+03    0.75888E-07   -0.88964E-08  2520   0.182E-03
   1 F= -.59337021E+03 E0= -.59337021E+03  d E =-.612105E-39
  in kB      -1.42960    -1.60964     0.96760     0.10712     2.24995    -0.21535
  largest force 19.8 meV/Å
point 7
DAV:  14    -0.593371428878E+03   -0.23945E-07   -0.52339E-08  2520   0.106E-03
   1 F= -.59337143E+03 E0= -.59337143E+03  d E =-.838264E-38
  in kB      -1.33317    -1.49478     1.03964     0.12228     2.24814    -0.13144
  largest force 21.2 meV/Å
point 8
DAV:  14    -0.593370936511E+03   -0.41706E-07   -0.33912E-08  2520   0.922E-04
   1 F= -.59337094E+03 E0= -.59337094E+03  d E =-.331102E-37
  in kB      -1.25224    -1.41194     1.35221     0.15498     2.31391    -0.10836
  largest force 27.8 meV/Å
point 9
DAV:  14    -0.593371649265E+03    0.31287E-09   -0.22380E-08  2520   0.707E-04
   1 F= -.59337165E+03 E0= -.59337165E+03  d E =-.959283E-38
  in kB      -1.19183    -1.37090     1.26742     0.11654     2.28971    -0.11847
  largest force 3.2 meV/Å
point 10
DAV:  14    -0.593371649236E+03    0.65484E-09   -0.19156E-10  2520   0.642E-05
   1 F= -.59337165E+03 E0= -.59337165E+03  d E =-.960833E-38
  in kB      -1.19126    -1.37028     1.26788     0.11644     2.28971    -0.11857
  largest force 3.2 meV/Å
```

The last point's cell, positions and forces are:

```
  volume of cell :      740.32
      direct lattice vectors                 reciprocal lattice vectors
     7.917274500  0.000016100 -0.002123400     0.126306929  0.000023408  0.003121088
     0.000000000  8.059353200 -0.060445100    -0.000000000  0.124086486  0.000940050
    -0.286699900 -0.087902200 11.603084300     0.000023115  0.000646420  0.086189450

 POSITION                                       TOTAL-FORCE (eV/Angst)
 -----------------------------------------------------------------------------------
      7.65047      2.14714      9.63341         0.000333      0.000121      0.000455
     -0.01783      6.23271      1.91346        -0.000291      0.000022     -0.000238
      3.12001      1.01157      0.29741         0.000726      0.001190      0.000783
      0.77228      2.72508      4.22066        -0.000600      0.001845     -0.001399
      3.09708      7.83776      7.18982         0.001338     -0.000276      0.000023
      6.86334      6.71877      7.30886        -0.000025     -0.002668      0.001721
      4.92538      2.19505      8.65650         0.000002      0.000182     -0.000922
      4.51148      4.96645     11.24203        -0.000002      0.000760     -0.000211
      0.87014      5.70570     11.33374        -0.000739      0.000014     -0.000079
      6.76214      1.74221      0.21005        -0.000598      0.000720      0.000165
      2.69799      6.30188      2.89932         0.000378     -0.000503      0.000105
      6.19461      0.65464      4.60694         0.000073      0.000887      0.000686
      4.53351      3.84347      4.29818        -0.000384      0.000560      0.000606
      1.43306      4.65734      6.96528         0.000635     -0.000690      0.000354
      4.60278      4.03403      0.35275        -0.000526     -0.000056      0.000437
      1.00323      5.89004     10.06921         0.000228      0.000056     -0.000007
      2.14212      5.18309      3.11161         0.000012     -0.001510      0.001228
      6.34154      0.49432     11.39170        -0.000026     -0.001252     -0.001102
      7.38848      0.37835      4.40694         0.000874     -0.000599      0.000391
      3.85593      3.44931      5.26000         0.001042      0.000978     -0.000145
      3.97822      2.23445      9.45296         0.001076     -0.000321      0.001538
      1.75141      5.42975      5.99435         0.001466     -0.000328      0.000001
      1.35015      2.44525      3.16746        -0.002376     -0.001487      0.000801
      2.15833      1.77906      0.03086         0.000239      0.000098     -0.000351
      0.00122      7.40818      7.28973        -0.000873     -0.001130     -0.000193
      3.01057      7.10199      8.23326        -0.000269      0.000953      0.000894
      2.48747      0.85758      7.20164        -0.001543     -0.000749     -0.001714
      6.38642      6.31181      6.21652         0.000606      0.001794     -0.002051
      3.88259      1.27005      1.23749        -0.001764     -0.000245      0.000613
      7.62984      3.40865      4.23593         0.000404      0.000278      0.000546
      6.62311      1.92269      1.47422        -0.000027      0.000563      0.002254
      0.89371      6.74913      0.46632         0.000198     -0.000451      0.000564
      5.27996      0.22094      3.90338         0.000336      0.000548     -0.000406
      3.63411      6.36446      2.09371        -0.000892      0.001041     -0.001454
      0.23911      4.39326      7.18093         0.000605     -0.001068     -0.000218
      4.61771      3.09914      3.26234        -0.000885     -0.000053     -0.000421
      3.76010      5.21423     10.28887         0.000120     -0.000700     -0.000913
      5.50388      1.08816      8.44727         0.000501     -0.001121     -0.001441
      2.35063      4.20882      7.65713        -0.000140      0.001485      0.000834
      5.34839      3.21899      8.06931         0.000042      0.000746      0.000746
      1.30182      4.63252      0.14848        -0.000323      0.001087     -0.002307
      5.47346      5.73334     11.50529        -0.000192      0.000399     -0.000349
      6.73222      2.61661     11.08302        -0.000773      0.001201     -0.000979
      2.25917      7.31403      3.49597        -0.000636      0.001315      0.000795
      5.12452      4.93333      4.32574        -0.000726     -0.000967     -0.000770
      5.87455      1.42857      5.57716        -0.000078     -0.001800      0.000530
      0.47427      1.94023      9.02641         0.000304     -0.000484     -0.000235
      7.16064      6.02532      2.52314        -0.000122     -0.000360     -0.000396
      6.29946      6.42114      8.36477         0.000680     -0.000441     -0.000638
      3.01554      7.95080     11.14035        -0.000197     -0.001557     -0.000291
      3.79549      7.44577      6.24340         0.000965     -0.000065      0.000679
      1.24096      2.30797      5.31357        -0.000629      0.000994     -0.001169
      5.53672      7.59520      1.66805         0.000319     -0.000861      0.000565
      3.25828      1.16672      4.71938         0.000511     -0.000002      0.000696
      4.82212      7.40147      9.79826         0.001156      0.000516     -0.000150
      4.37531      5.17018      6.86941         0.000830     -0.000510      0.000819
      2.09894      3.50184      9.83114         0.000060      0.000052     -0.000137
      2.80451      3.44757      1.70221        -0.000217      0.000299      0.000027
      0.15627      6.02065      4.52503        -0.000034      0.000710      0.000721
      1.08708     -0.01715      9.58773        -0.000978     -0.000025      0.000244
      7.48910      1.96922      7.03035         0.000632      0.001091     -0.000085
      6.53272      4.07657      1.98410         0.000174     -0.000226     -0.000050
 -----------------------------------------------------------------------------------
    total drift:                               -0.004164     -0.002456     -0.012367
```

Strain 4 is ε₅ = 1.5%, ε₆ = 1.5%.

```
point 1
DAV:  10    -0.593309710021E+03   -0.58446E-06   -0.20686E-06  3180   0.767E-03
   1 F= -.59330971E+03 E0= -.59330971E+03  d E =-.416217E-28
  in kB      -1.09240    -2.37116     0.09631   -10.78748     1.75830   -12.46505
  largest force 727.0 meV/Å
point 2
DAV:  10    -0.593363382881E+03    0.50427E-06   -0.12546E-05  4290   0.184E-02
   1 F= -.59336338E+03 E0= -.59336338E+03  d E =-.262198E-38
  in kB      -2.84417    -3.84162    -3.43990    -1.39556    -0.04790    -1.82746
  largest force 249.5 meV/Å
point 3
DAV:  10    -0.593361795546E+03   -0.14623E-05   -0.11680E-05  5070   0.154E-02
   1 F= -.59336180E+03 E0= -.59336180E+03  d E =-.190299E-37
  in kB      -3.33137    -3.03833    -3.75521     0.38529    -0.42068    -0.06124
  largest force 218.1 meV/Å
point 4
DAV:  10    -0.593374210958E+03    0.18780E-06   -0.46856E-06  4125   0.987E-03
   1 F= -.59337421E+03 E0= -.59337421E+03  d E =-.128009E-29
  in kB      -2.61018    -2.53303    -2.59363    -1.35000    -0.05514    -2.24169
  largest force 93.5 meV/Å
point 5
DAV:  14    -0.593375766801E+03    0.44005E-07   -0.10270E-07  2520   0.167E-03
   1 F= -.59337577E+03 E0= -.59337577E+03  d E =-.408417E-28
  in kB      -3.01304    -3.30952    -3.18315    -1.78331    -0.03093    -2.29318
  largest force 33.8 meV/Å
point 6
DAV:  14    -0.593375568943E+03   -0.20773E-07   -0.34730E-08  2520   0.973E-04
   1 F= -.59337557E+03 E0= -.59337557E+03  d E =-.129846E-24
  in kB      -3.30996    -3.70713    -3.73789    -1.86427    -0.14269    -2.30218
  largest force 62.1 meV/Å
point 7
DAV:  14    -0.593376916545E+03   -0.54206E-08   -0.27419E-08  2520   0.822E-04
   1 F= -.59337692E+03 E0= -.59337692E+03  d E =-.321991E-23
  in kB      -3.02023    -3.24634    -3.20750    -1.75030    -0.05571    -2.31173
  largest force 12.0 meV/Å
point 8
DAV:  14    -0.593376749772E+03   -0.24665E-08   -0.16524E-08  2520   0.642E-04
   1 F= -.59337675E+03 E0= -.59337675E+03  d E =-.328318E-23
  in kB      -3.06495    -3.28461    -3.27504    -1.75644    -0.03437    -2.27744
  largest force 10.2 meV/Å
point 9
DAV:  14    -0.593376977684E+03    0.53988E-08   -0.19108E-08  2520   0.665E-04
   1 F= -.59337698E+03 E0= -.59337698E+03  d E =-.291151E-23
  in kB      -3.05520    -3.28613    -3.26502    -1.73388    -0.07603    -2.29768
  largest force 8.0 meV/Å
point 10
DAV:  14    -0.593376730839E+03    0.15905E-07   -0.22416E-08  2520   0.700E-04
   1 F= -.59337673E+03 E0= -.59337673E+03  d E =-.646347E-23
  in kB      -3.05486    -3.38169    -3.27099    -1.72080    -0.08133    -2.33485
  largest force 13.0 meV/Å
point 11
DAV:  14    -0.593377057944E+03   -0.33542E-08   -0.18429E-08  2520   0.610E-04
   1 F= -.59337706E+03 E0= -.59337706E+03  d E =-.340474E-23
  in kB      -3.04316    -3.28753    -3.23262    -1.74957    -0.06199    -2.30447
  largest force 1.7 meV/Å
point 12
DAV:  14    -0.593377057956E+03   -0.15789E-08   -0.85853E-11  2520   0.420E-05
   1 F= -.59337706E+03 E0= -.59337706E+03  d E =-.340955E-23
  in kB      -3.04297    -3.28764    -3.23243    -1.74943    -0.06194    -2.30455
  largest force 1.7 meV/Å
```

The last point's cell, positions and forces are:

```
  volume of cell :      747.76
      direct lattice vectors                 reciprocal lattice vectors
     7.917258400  0.059379600  0.057234800     0.126297965 -0.000947234  0.002142466
     0.060445100  8.059353200 -0.000000000    -0.000930701  0.124086416  0.000006980
    -0.198797700 -0.002150200 11.718137000    -0.000616876  0.000004627  0.085327333

 POSITION                                       TOTAL-FORCE (eV/Angst)
 -----------------------------------------------------------------------------------
      7.72849      2.30241      9.78667        -0.000109      0.000204      0.000112
      0.04076      6.22694      1.98867        -0.000188      0.000042     -0.000006
      3.11592      1.05765      0.32199         0.000163     -0.000049      0.000386
      0.81834      2.74229      4.28737        -0.000522      0.000142     -0.000188
      3.20501      7.92296      7.36616         0.000213     -0.000242      0.000391
      6.96627      6.81698      7.48076        -0.000369     -0.000063     -0.000513
      5.02269      2.30336      8.77431         0.000219     -0.000268     -0.000314
      4.63887      5.09550     11.45385         0.000077      0.000141      0.000012
      0.99865      5.81621     11.51378        -0.000205     -0.000007     -0.000380
      6.76651      1.81748      0.26669         0.000087      0.000012      0.000142
      2.78326      6.33569      3.00605        -0.000603      0.000141      0.000040
      6.25758      0.72651      4.70616        -0.000212     -0.000331      0.000162
      4.58269      3.88939      4.42274         0.000219     -0.000016     -0.000102
      1.52646      4.71767      7.05863         0.000717     -0.000224     -0.000022
      4.65230      4.07717      0.45174        -0.000125      0.000049      0.000261
      1.12694      6.00670     10.24653        -0.000241      0.000292      0.000035
      2.19670      5.22318      3.17549        -0.000606     -0.000589     -0.000037
      6.40968      0.65967     11.55863        -0.000013      0.000058      0.000243
      7.44929      0.45113      4.48537        -0.000199      0.000093      0.000634
      3.89187      3.46852      5.36234        -0.000426     -0.000063      0.000123
      4.08011      2.35887      9.57360        -0.000922     -0.000210     -0.000541
      1.83915      5.47689      6.07623        -0.000115      0.000373      0.000900
      1.40506      2.46649      3.23854        -0.000387      0.000377     -0.001431
      2.16853      1.84089      0.05461        -0.000180      0.000760     -0.000280
      0.10322      7.44692      7.42836         0.000009     -0.000058      0.000340
      3.13107      7.19618      8.41522        -0.000624     -0.000291      0.000131
      2.54399      0.94862      7.32036         0.000363      0.001161     -0.000044
      6.50077      6.42326      6.37540         0.000074     -0.000132      0.000012
      3.87563      1.30055      1.27183         0.000168      0.000152      0.000229
      7.67771      3.48433      4.35848        -0.000655      0.000887      0.000378
      6.64023      1.99266      1.53448         0.000175      0.000128      0.000304
      0.94688      6.77149      0.53719         0.000754      0.000408      0.000460
      5.33690      0.30219      4.00108         0.000080      0.000111      0.000436
      3.73610      6.39732      2.22052         0.000905     -0.000110     -0.001005
      0.33654      4.42265      7.25818         0.000164      0.000320      0.000100
      4.66938      3.18297      3.35974         0.000079     -0.000148      0.000406
      3.88652      5.33198     10.49834         0.000329     -0.000216     -0.000098
      5.59552      1.19109      8.57573         0.000526     -0.000201      0.000309
      2.44324      4.31399      7.77992        -0.000352     -0.000222     -0.000996
      5.44997      3.31731      8.17116         0.000756      0.000274      0.000404
      1.33438      4.65364      0.20167        -0.000323     -0.000458     -0.000100
      5.59319      5.87277     11.71750        -0.000073     -0.000091      0.000170
      6.83691      2.77584     11.25802        -0.000522      0.000248     -0.000266
      2.35828      7.33856      3.62518         0.000436      0.000523      0.001455
      5.18694      4.97091      4.49894        -0.000108     -0.000097     -0.000263
      5.94929      1.48022      5.69202         0.000708      0.000765     -0.001292
      0.55114      2.02343      9.12353         0.000123     -0.000160     -0.000138
      7.21705      6.07764      2.65367        -0.000089      0.000068      0.000040
      6.38526      6.50418      8.52264         0.000057      0.000047     -0.000391
      3.08996      0.02528     11.33692        -0.000348     -0.000892     -0.000077
      3.88277      7.51928      6.40864        -0.000198     -0.000971     -0.000174
      1.28302      2.31974      5.38232         0.000328     -0.000851      0.000349
      5.60935      7.67413      1.80391        -0.000164      0.000048     -0.000063
      3.29896      1.19224      4.79615         0.000275     -0.000248      0.000253
      4.95359      7.51581      9.99658        -0.000118     -0.000149      0.000163
      4.47656      5.24523      6.96493         0.000065     -0.000391     -0.000678
      2.19493      3.61659      9.96451         0.000028      0.000374     -0.000282
      2.84829      3.47325      1.77321         0.000250     -0.000690      0.000052
      0.22370      6.03133      4.59995         0.000387      0.000139      0.000007
      1.14134      0.08119      9.70411         0.000035      0.000138      0.000130
      7.57219      2.05989      7.16161         0.000275     -0.000029      0.000122
      6.57521      4.14139      2.08763        -0.000051     -0.000007     -0.000010
 -----------------------------------------------------------------------------------
    total drift:                               -0.004797     -0.004500     -0.003920
```

Strain 4 reversed is ε₅ = −1.5%, ε₆ = −1.5%.

```
point 1
DAV:  10    -0.593311134864E+03   -0.47649E-06   -0.22202E-06  3180   0.828E-03
   1 F= -.59331113E+03 E0= -.59331113E+03  d E =-.399411E-18
  in kB      -5.44179    -4.03061    -6.64252    10.68500    -1.43840    12.28076
  largest force 704.8 meV/Å
point 2
DAV:  10    -0.593368268081E+03    0.72720E-06   -0.10808E-05  4470   0.174E-02
   1 F= -.59336827E+03 E0= -.59336827E+03  d E =-.204703E-16
  in kB      -4.84902    -4.68114    -4.87096     1.27074     0.35426     2.12171
  largest force 144.8 meV/Å
point 3
DAV:  10    -0.593360395324E+03    0.79701E-07   -0.18088E-05  5520   0.212E-02
   1 F= -.59336040E+03 E0= -.59336040E+03  d E =-.131844E-37
  in kB      -2.77519    -2.55651    -1.83609    -0.17217     0.53256     0.53631
  largest force 186.7 meV/Å
point 4
DAV:  10    -0.593376444611E+03   -0.10784E-05   -0.58217E-06  3885   0.107E-02
   1 F= -.59337644E+03 E0= -.59337644E+03  d E =-.148261E-34
  in kB      -3.80588    -3.09449    -3.33554     1.67788     0.01013     2.04741
  largest force 80.2 meV/Å
point 5
DAV:  14    -0.593376422231E+03   -0.30370E-07   -0.42311E-08  2520   0.105E-03
   1 F= -.59337642E+03 E0= -.59337642E+03  d E =-.245970E-32
  in kB      -4.26044    -3.45343    -3.57547     1.73988    -0.00999     2.34859
  largest force 27.4 meV/Å
point 6
DAV:  14    -0.593376940173E+03    0.10856E-07   -0.39794E-08  2520   0.893E-04
   1 F= -.59337694E+03 E0= -.59337694E+03  d E =-.214196E-32
  in kB      -4.38180    -3.83491    -4.07690     1.72336     0.09404     2.35019
  largest force 20.9 meV/Å
point 7
DAV:  14    -0.593376692413E+03   -0.23458E-07   -0.45786E-08  2520   0.957E-04
   1 F= -.59337669E+03 E0= -.59337669E+03  d E =-.109734E-31
  in kB      -4.07710    -3.49495    -3.78898     1.61153     0.10303     2.23088
  largest force 22.7 meV/Å
point 8
DAV:  14    -0.593377359581E+03   -0.12384E-07   -0.27533E-08  2520   0.785E-04
   1 F= -.59337736E+03 E0= -.59337736E+03  d E =-.114196E-31
  in kB      -4.17714    -3.55617    -3.75859     1.72422     0.08909     2.25402
  largest force 7.4 meV/Å
point 9
DAV:  14    -0.593377467112E+03   -0.37617E-08   -0.92365E-09  2520   0.434E-04
   1 F= -.59337747E+03 E0= -.59337747E+03  d E =-.230376E-31
  in kB      -4.17566    -3.54163    -3.77570     1.69350     0.07101     2.26811
  largest force 6.8 meV/Å
point 10
DAV:  14    -0.593377455867E+03    0.19572E-08   -0.64847E-09  2520   0.341E-04
   1 F= -.59337746E+03 E0= -.59337746E+03  d E =-.215297E-31
  in kB      -4.23447    -3.58416    -3.75892     1.69392     0.07272     2.25063
  largest force 5.3 meV/Å
point 11
DAV:  14    -0.593377455864E+03   -0.17972E-08   -0.10530E-10  2505   0.889E-05
   1 F= -.59337746E+03 E0= -.59337746E+03  d E =-.234673E-31
  in kB      -4.23455    -3.58412    -3.75889     1.69388     0.07269     2.25065
  largest force 5.3 meV/Å
```

The last point's cell, positions and forces are:

```
  volume of cell :      747.76
      direct lattice vectors                 reciprocal lattice vectors
     7.917290600 -0.059379600 -0.061524400     0.126344315  0.000947582  0.004037284
    -0.060445100  8.059353200  0.000000000     0.000930701  0.124086416  0.000006981
    -0.374602100  0.002150200 11.722437400     0.000663109  0.000004973  0.085327680

 POSITION                                       TOTAL-FORCE (eV/Angst)
 -----------------------------------------------------------------------------------
      7.55714      2.12974      9.67313         0.000656     -0.000092     -0.000329
     -0.06505      6.26760      1.98821        -0.000282     -0.000566      0.000316
      3.12604      0.99377      0.27798        -0.000332      0.001170     -0.000470
      0.73475      2.74253      4.30221        -0.000447      0.000572     -0.000608
      2.97864      7.87656      7.33026         0.000313     -0.000024     -0.000537
      6.74103      6.72478      7.36536         0.001125      0.000508      0.001069
      4.84010      2.25404      8.70813         0.000149     -0.000475      0.000591
      4.37888      5.01766     11.38184         0.000465     -0.000497      0.000548
      0.74726      5.76779     11.47887        -0.000174      0.000345      0.000029
      6.74946      1.70855      0.17716        -0.000236     -0.000483      0.000714
      2.61573      6.28127      2.95120         0.000313      0.001501     -0.001732
      6.14448      0.63363      4.62035         0.000270      0.001033     -0.000329
      4.49787      3.84912      4.31259        -0.000538      0.000209     -0.000193
      1.33218      4.70189      7.05207        -0.000474     -0.000558     -0.000923
      4.54922      3.99113      0.36464         0.002298      0.001606     -0.000952
      0.88126      5.94987     10.21254        -0.001059      0.000188     -0.000299
      2.06693      5.16221      3.17018        -0.000146     -0.000298     -0.000378
      6.24366      0.54197     11.50220         0.000191      0.000233      0.000181
      7.33711      0.35574      4.42337         0.000656      0.001141     -0.000228
      3.81484      3.47579      5.28006        -0.000034      0.001121     -0.001777
      3.90197      2.32470      9.51170         0.001135     -0.000216     -0.000091
      1.65174      5.47036      6.07669        -0.000514      0.001705      0.000911
      1.32614      2.42667      3.26548        -0.000770      0.000462      0.000333
      2.15746      1.75154      0.00645         0.000906     -0.000801      0.000241
     -0.11584      7.46684      7.42577        -0.001182      0.000707     -0.000453
      2.88209      7.14135      8.37268        -0.000201     -0.000090     -0.000111
      2.43638      0.89968      7.27887         0.000071     -0.000340      0.000016
      6.29149      6.30589      6.26631         0.000298     -0.003478     -0.000662
      3.86189      1.24393      1.24056        -0.000317     -0.000605      0.000256
      7.59563      3.37268      4.22139         0.000274     -0.000538      0.000246
      6.61221      1.90704      1.44229         0.000217      0.000099     -0.000272
      0.84909      6.72104      0.48811        -0.000047     -0.000421      0.000201
      5.22941      0.20446      3.91431         0.000210     -0.004989      0.001703
      3.54230      6.34880      2.13331        -0.000124     -0.000442      0.001109
      0.13829      4.44290      7.27058         0.000138      0.000182     -0.000947
      4.57837      3.08784      3.28874         0.000606      0.001211      0.001517
      3.63763      5.27568     10.42366        -0.000564     -0.003937      0.000286
      5.40565      1.13557      8.51741        -0.000157      0.001117      0.000612
      2.25077      4.25262      7.74201         0.000311     -0.001143      0.000656
      5.26990      3.25776      8.09157        -0.001067     -0.000136     -0.000633
      1.27667      4.60665      0.17517        -0.000002      0.000200     -0.000265
      5.34207      5.77959     11.65784        -0.002087      0.001814     -0.000674
      6.62766      2.65827     11.15217        -0.000495      0.000291     -0.000600
      2.18135      7.29453      3.55303         0.000130     -0.000838     -0.000313
      5.09533      4.93575      4.32233        -0.000657     -0.001291      0.000980
      5.82049      1.40787      5.59215         0.000080      0.003268     -0.000679
      0.38346      1.99646      9.12527        -0.000254     -0.000065      0.000344
      7.10927      6.00394      2.53354         0.000026      0.000345     -0.000486
      6.14401      6.44841      8.40988         0.000227      0.000517      0.000420
      2.96523     -0.01923     11.28275        -0.000372      0.000125      0.000238
      3.68005      7.48094      6.38590        -0.000348     -0.000035      0.000514
      1.18461      2.35467      5.41229        -0.000451     -0.000441     -0.000465
      5.45678      7.57317      1.72620         0.003000      0.000655      0.001105
      3.20847      1.17791      4.76273        -0.000441     -0.000246     -0.000225
      4.71808      7.43743      9.92908        -0.000674      0.000281      0.000496
      4.27540      5.18793      6.91919         0.000011      0.000427      0.000581
      1.99863      3.56835      9.94132        -0.001398      0.000272     -0.000432
      2.74086      3.41846      1.73887         0.000744     -0.000091     -0.000058
      0.06349      6.04651      4.60771         0.000197      0.000101     -0.000457
      1.04134      0.04357      9.66552         0.000516      0.000155      0.000411
      7.40078      1.95838      7.06758         0.000085     -0.000439      0.000389
      6.50040      4.04580      1.97752         0.000225      0.000010     -0.000433
 -----------------------------------------------------------------------------------
    total drift:                                0.001548     -0.002249     -0.003529
```

### From the stresses to their changes

With a finite basis, VASP's normal stresses carry an offset, which its energies don't, and which falls as one over the volume. It can be read from any strain that changes the volume, provided that both its cells settled and stayed in the same state. Between the two signs, Simpson's rule gives the work per volume as (σ₊ + 4σ₀ + σ₋)·ε/3, and the excess of that over the rise in energy per volume, divided by the change in relative volume, is the offset.

| strain | work (MPa) | rise in energy (MPa) | change in relative volume | offset (GPa) |
| --- | --- | --- | --- | --- |
| 1 | 7.36 | -0.11 | 0.020 | 0.373 |
| 2 | 6.94 | -0.59 | 0.020 | 0.376 |
| 3 | 7.09 | -0.51 | 0.020 | 0.380 |

Their median, 0.376 GPa, times the unstrained volume over the cell's own, is taken off every normal stress from here on. The values span 0.006 GPa. That leaves the unstrained cell with a stress of 0.002 -0.020 -0.003 0.000 0.004 0.000 GPa.

Strain 1. Less the offset, the relaxed stress is 0.323 0.163 0.215 0.000 -0.041 0.000 GPa, and the opposite strain's -0.382 -0.240 -0.280 0.000 0.036 0.000. Half their difference is 0.353 0.202 0.248 0.000 -0.038 0.000 GPa. From the first points, with the atoms clamped, it is 1.858 0.708 0.836 0.000 -0.145 0.000 GPa. The atoms relaxed away from where the strain put them. Taking half the difference between the two signs, the root mean square and the largest shift of each element are, in mÅ: H 16.8 and 16.8; N 12.9 and 17.2; O 19.3 and 30.5; Na 15.6 and 19.4; Hg 10.9 and 14.8.

Strain 2. Less the offset, the relaxed stress is 0.188 0.380 0.174 0.000 -0.012 0.000 GPa, and the opposite strain's -0.215 -0.479 -0.216 0.000 0.011 0.000. Half their difference is 0.201 0.429 0.195 0.000 -0.011 0.000 GPa. From the first points, with the atoms clamped, it is 0.707 2.349 0.849 0.000 -0.056 0.000 GPa. The atoms relaxed away from where the strain put them. Taking half the difference between the two signs, the root mean square and the largest shift of each element are, in mÅ: H 16.0 and 16.0; N 11.8 and 18.0; O 18.2 and 33.2; Na 13.0 and 20.4; Hg 8.2 and 9.7.

Strain 3. Less the offset, the relaxed stress is 0.221 0.158 0.420 0.208 -0.019 0.012 GPa, and the opposite strain's -0.261 -0.243 -0.507 -0.229 0.012 -0.012. Half their difference is 0.241 0.200 0.463 0.218 -0.015 0.012 GPa. From the first points, with the atoms clamped, it is 0.836 0.849 2.543 1.326 -0.226 -0.160 GPa. The atoms relaxed away from where the strain put them. Taking half the difference between the two signs, the root mean square and the largest shift of each element are, in mÅ: H 15.0 and 18.8; N 19.4 and 31.0; O 26.2 and 51.6; Na 29.4 and 50.2; Hg 15.0 and 23.7.

Strain 4. Less the offset, the relaxed stress is -0.072 -0.048 -0.053 0.006 0.230 0.175 GPa, and the opposite strain's 0.047 -0.018 -0.001 -0.007 -0.225 -0.169. Half their difference is -0.060 -0.015 -0.026 0.007 0.228 0.172 GPa. From the first points, with the atoms clamped, it is -0.217 -0.083 -0.337 -0.160 1.237 1.074 GPa. The atoms relaxed away from where the strain put them. Taking half the difference between the two signs, the root mean square and the largest shift of each element are, in mÅ: H 25.9 and 29.3; N 16.7 and 31.8; O 23.5 and 59.3; Na 14.4 and 18.9; Hg 18.7 and 27.8.

### Checks

The energies give a second estimate of each strain's stiffness, ε·Cε/|ε|², which owes nothing to the stresses. It can be much noisier, since the number of plane waves changes in steps with the cell, and so is only a check against gross errors. The sag is the work done on a cell, by the trapezoid rule, less its rise in energy, as a mean over the two signs. It is near zero if the response is linear, and large if the atoms or electrons fell into another state.

| strain | stiffness from the stresses (GPa) | from the energies (GPa) | mean sag (meV/atom) | largest shift of an atom (mÅ) | largest stress that the fit misses (GPa) |
| --- | --- | --- | --- | --- | --- |
| 1 | 35.3 | 35.8 | -0.002 | 38.6 | 0.003 |
| 2 | 42.9 | 42.5 | 0.002 | 39.9 | 0.003 |
| 3 | 24.3 | 24.5 | -0.003 | 64.9 | 0.003 |
| 4 | 13.3 | 13.5 | -0.003 | 60.8 | 0.003 |

To test the k-mesh, strain 1's relaxed cells were calculated again on a 3×3×2 mesh, without relaxing further. Less the offset, the stress came out, in GPa, as:

```
strain 1          0.3233 0.1632 0.2148 0.0000 -0.0410 0.0000
strain 1 reversed -0.3817 -0.2402 -0.2804 0.0000 0.0357 0.0000
```

Divided by the strain's smallest component, 1%, the change in half their difference moves a constant by at most 0.02 GPa.

To test the strain's size, strain 4 was repeated at half of it.

For ε₅ = 0.75%, ε₆ = 0.75%, the points were:

```
point 1
DAV:  10    -0.593370603673E+03   -0.88193E-06   -0.21479E-06  3195   0.793E-03
   1 F= -.59337060E+03 E0= -.59337060E+03  d E =-.102290E-19
  in kB      -2.56213    -3.06232    -1.93171    -5.37979     0.83701    -6.23547
  largest force 354.9 meV/Å
point 2
DAV:   9    -0.593384092868E+03    0.22773E-05   -0.14586E-05  4785   0.183E-02
   1 F= -.59338409E+03 E0= -.59338409E+03  d E =-.512434E-37
  in kB      -3.34822    -3.50894    -3.47546    -0.67584    -0.00747    -0.94828
  largest force 71.2 meV/Å
point 3
DAV:  10    -0.593376182051E+03   -0.82380E-06   -0.59275E-06  4125   0.111E-02
   1 F= -.59337618E+03 E0= -.59337618E+03  d E =-.108394E-38
  in kB      -4.05121    -4.02702    -4.51740     0.49761    -0.29533     0.28977
  largest force 166.7 meV/Å
point 4
DAV:   9    -0.593387112437E+03    0.19769E-05   -0.14999E-05  5160   0.168E-02
   1 F= -.59338711E+03 E0= -.59338711E+03  d E =-.119530E-33
  in kB      -3.31293    -3.23180    -3.27016    -0.75981    -0.04538    -1.14497
  largest force 47.1 meV/Å
point 5
DAV:  14    -0.593386746817E+03    0.23138E-08   -0.33888E-08  2520   0.896E-04
   1 F= -.59338675E+03 E0= -.59338675E+03  d E =-.260901E-27
  in kB      -3.50680    -3.40516    -3.46580    -0.89584     0.00148    -1.23398
  largest force 24.3 meV/Å
point 6
DAV:  14    -0.593387388154E+03   -0.24011E-09   -0.19265E-08  2520   0.643E-04
   1 F= -.59338739E+03 E0= -.59338739E+03  d E =-.536727E-26
  in kB      -3.47448    -3.48221    -3.50358    -0.87444    -0.02214    -1.17711
  largest force 5.9 meV/Å
point 7
DAV:  14    -0.593387351352E+03   -0.70286E-08   -0.12242E-08  2520   0.531E-04
   1 F= -.59338735E+03 E0= -.59338735E+03  d E =-.400477E-26
  in kB      -3.48941    -3.51950    -3.51403    -0.88120    -0.02787    -1.14584
  largest force 13.5 meV/Å
point 8
DAV:  14    -0.593387418168E+03    0.15134E-08   -0.63581E-09  2520   0.359E-04
   1 F= -.59338742E+03 E0= -.59338742E+03  d E =-.898036E-26
  in kB      -3.48869    -3.49313    -3.48167    -0.85147    -0.02120    -1.15177
  largest force 2.7 meV/Å
point 9
DAV:  14    -0.593387412272E+03   -0.33542E-08   -0.82017E-09  2520   0.353E-04
   1 F= -.59338741E+03 E0= -.59338741E+03  d E =-.983752E-26
  in kB      -3.42813    -3.45153    -3.46151    -0.85408    -0.01446    -1.13818
  largest force 5.9 meV/Å
point 10
DAV:  14    -0.593387412278E+03   -0.34197E-09   -0.17910E-10  2520   0.596E-05
   1 F= -.59338741E+03 E0= -.59338741E+03  d E =-.101079E-25
  in kB      -3.42814    -3.45161    -3.46153    -0.85402    -0.01456    -1.13817
  largest force 5.9 meV/Å
```

For ε₅ = −0.75%, ε₆ = −0.75%, the points were:

```
point 1
DAV:  10    -0.593370980662E+03   -0.74931E-06   -0.21949E-06  3150   0.809E-03
   1 F= -.59337098E+03 E0= -.59337098E+03  d E =-.310138E-16
  in kB      -4.73439    -3.88491    -5.29764     5.35516    -0.75672     6.13641
  largest force 344.0 meV/Å
point 2
DAV:   9    -0.593384994110E+03    0.23417E-05   -0.12592E-05  4500   0.171E-02
   1 F= -.59338499E+03 E0= -.59338499E+03  d E =-.256323E-33
  in kB      -4.28089    -4.02796    -4.24196     0.65311     0.09423     1.02643
  largest force 67.6 meV/Å
point 3
DAV:  10    -0.593378705534E+03    0.53454E-06   -0.35724E-06  3705   0.937E-03
   1 F= -.59337871E+03 E0= -.59337871E+03  d E =-.506650E-32
  in kB      -3.39793    -3.10168    -2.75442    -0.33663     0.32736     0.15713
  largest force 112.2 meV/Å
point 4
DAV:   9    -0.593386979851E+03    0.27946E-05   -0.75544E-06  4290   0.130E-02
   1 F= -.59338698E+03 E0= -.59338698E+03  d E =-.447003E-31
  in kB      -3.80258    -3.32913    -3.65143     0.98268     0.04004     1.00832
  largest force 33.0 meV/Å
point 5
DAV:  14    -0.593386918447E+03   -0.41364E-07   -0.66386E-08  2520   0.112E-03
   1 F= -.59338692E+03 E0= -.59338692E+03  d E =-.895570E-30
  in kB      -3.92351    -3.42351    -3.47652     0.91118    -0.01698     1.21830
  largest force 27.5 meV/Å
point 6
DAV:  14    -0.593387406750E+03    0.18837E-07   -0.24283E-08  2520   0.721E-04
   1 F= -.59338741E+03 E0= -.59338741E+03  d E =-.160766E-30
  in kB      -4.00484    -3.64000    -3.81119     0.85401     0.03864     1.12096
  largest force 8.4 meV/Å
point 7
DAV:  14    -0.593387208610E+03    0.21537E-08   -0.29444E-08  2520   0.830E-04
   1 F= -.59338721E+03 E0= -.59338721E+03  d E =-.391287E-30
  in kB      -4.00473    -3.54923    -3.77179     0.84518     0.06803     1.05955
  largest force 15.8 meV/Å
point 8
DAV:  14    -0.593387564965E+03   -0.14988E-08   -0.24892E-08  2520   0.704E-04
   1 F= -.59338756E+03 E0= -.59338756E+03  d E =-.327571E-30
  in kB      -3.96009    -3.56151    -3.72392     0.85157     0.04606     1.09158
  largest force 3.3 meV/Å
point 9
DAV:  14    -0.593387565585E+03   -0.28231E-08   -0.68674E-09  2520   0.360E-04
   1 F= -.59338757E+03 E0= -.59338757E+03  d E =-.269717E-30
  in kB      -3.99562    -3.57365    -3.74339     0.86850     0.04100     1.09957
  largest force 3.5 meV/Å
point 10
DAV:  14    -0.593387565589E+03    0.10841E-08   -0.92284E-11  2430   0.401E-05
   1 F= -.59338757E+03 E0= -.59338757E+03  d E =-.275027E-30
  in kB      -3.99560    -3.57354    -3.74342     0.86840     0.04089     1.09958
  largest force 3.4 meV/Å
```

Less the offset, the relaxed stress is -0.034 -0.031 -0.030 0.001 0.114 0.085 GPa, and the opposite strain's 0.023 -0.019 -0.002 -0.004 -0.110 -0.087. Half their difference is -0.028 -0.006 -0.014 0.003 0.112 0.086 GPa. Doubled, that is -0.057 -0.012 -0.028 0.006 0.224 0.172 GPa, against the whole strain's -0.060 -0.015 -0.026 0.007 0.228 0.172. The difference has a part of 0.0012 GPa that is common to the three normal stresses, and at most 0.0040 GPa besides. The first is read as noise in the pressure, which any strain would have, and over a normal strain of 1% it is 0.12 GPa in a constant. The second holds noise as well as any curvature, and over the whole strain's smallest component, 1.5%, it is 0.27 GPa.

### The tensor

A least-squares fit of a tensor with the crystal's symmetry to all these stresses has 7 to spare. It leaves at most 0.34 GPa unexplained in a constant, and a standard deviation of 0.28 GPa. With the atoms relaxed it is, in GPa:

```
    35.3     20.2     24.4      0.0     -3.9      0.0
    20.2     42.9     19.8      0.0     -1.0      0.0
    24.4     19.8     46.3      0.0     -1.7      0.0
     0.0      0.0      0.0     14.6      0.0      0.6
    -3.9     -1.0     -1.7      0.0     15.2      0.0
     0.0      0.0      0.0      0.6      0.0     11.5
```

With the atoms clamped it is:

```
   185.8     70.8     83.6      0.0    -14.5      0.0
    70.8    234.9     84.9      0.0     -5.5      0.0
    83.6     84.9    254.3      0.0    -22.5      0.0
     0.0      0.0      0.0     88.4      0.0    -10.7
   -14.5     -5.5    -22.5      0.0     82.5      0.0
     0.0      0.0      0.0    -10.7      0.0     71.6
```

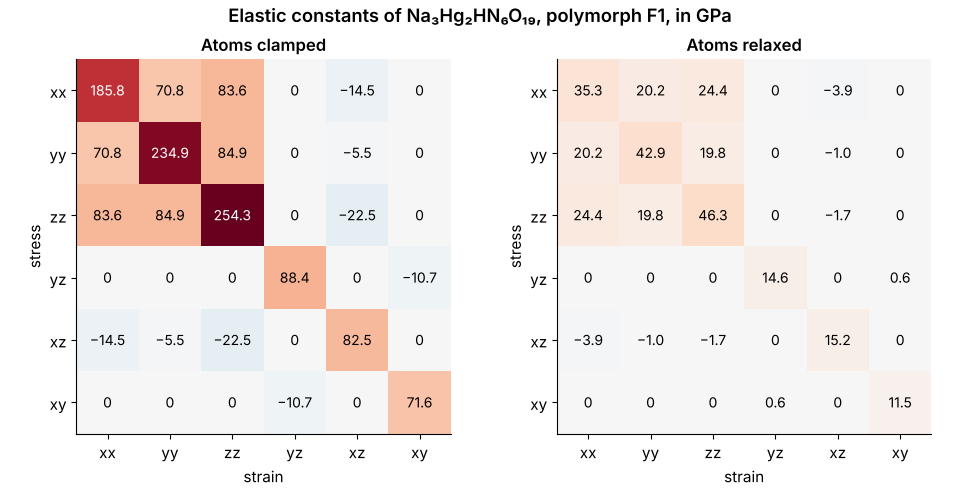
The elastic constants of polymorph F1 in GPa, with the atoms carried along by the strain (left) and after they relax (right). The atoms' own relaxation lowers the six diagonal constants by 81 to 84%.

The error bar of a constant is taken as the root of the summed squares of the fit's scatter, the change with the mesh and the change with the size of the strain, which is √(0.28² + 0.02² + 0.27²) = 0.38 GPa. A constant with an index of 1, 2 or 3 also has the noise in the pressure, which makes √(0.38² + 0.12²) = 0.40 GPa. It covers those alone, as far as the runs here test them. It leaves out the cutoff, the Fourier grids, the limit on forces, the stress left in the unstrained cell, the functional's error and the effect of temperature.

A crystal is mechanically stable if every strain costs energy, which needs all six eigenvalues to be positive in Kelvin's form, where each shear's row and column is multiplied by √2. They are 14.2, 22.7, 24.8, 29.4, 30.6 and 85.2 GPa. It is mechanically stable, since the tensor's least eigenvalue is 14.2 GPa, for a strain in the proportions ε₁ = 1, ε₂ = −0.31, ε₃ = −0.55, ε₅ = 0.33. This tests uniform strains only. The atoms relax within each strained cell's own size and symmetry, so an unstable vibration need not show.

### A polycrystal's moduli

The compliance is the tensor's inverse. In 1/TPa it is:

```
   52.48   -14.71   -21.02     0.00    10.24     0.00
  -14.71    33.11    -6.45     0.00    -2.27     0.00
  -21.02    -6.45    35.35     0.00    -1.95     0.00
    0.00     0.00     0.00    68.84     0.00    -3.71
   10.24    -2.27    -1.95     0.00    68.14     0.00
    0.00     0.00     0.00    -3.71     0.00    87.33
```

Voigt's bound gives every grain the same strain. With A = C₁₁ + C₂₂ + C₃₃ = 124.5, B = C₁₂ + C₁₃ + C₂₃ = 64.4 and D = C₄₄ + C₅₅ + C₆₆ = 41.2 GPa, the bulk modulus is (A + 2B)/9 = 28.1 GPa and the shear modulus (A − B + 3D)/15 = 12.3 GPa. Reuss's bound gives every grain the same stress. The same sums of the compliance are A′ = 120.94, B′ = -42.19 and D′ = 224.31 per TPa, so the bulk modulus is 1/(A′ + 2B′) = 27.3 GPa and the shear modulus 15/(4A′ − 4B′ + 3D′) = 11.3 GPa.

Hill's means of the two bounds are K = 27.7 GPa and G = 11.8 GPa. Young's modulus is then 9KG/(3K + G) = 31.0 GPa, and Poisson's ratio (3K − 2G)/(6K + 2G) = 0.314. The universal index of anisotropy comes from the ratios of the bounds, as 5 × 12.256/11.317 + 28.139/27.347 − 6 = 0.44, where an isotropic solid has 0.

Pugh's ratio K/G is 2.35. The larger it is, the more easily the crystal shears for its resistance to compression.

### How it depends on direction

Written with four indices, C_ijkl is the entry of Voigt's matrix, and S_ijkl is that of the compliance above, halved for each of its two pairs of indices that is a shear. Along a unit vector n, Young's modulus is 1/(S_ijkl n_i n_j n_k n_l), and the linear compressibility, by which a pressure shortens that direction, is S_ijkk n_i n_j. The shear modulus and Poisson's ratio also depend on a second direction at right angles, so the table has their ranges. The squares of the three sound speeds are the eigenvalues of C_ijkl n_j n_l over the density. The directions are those of the conventional cell.

| direction | Young's modulus (GPa) | linear compressibility (1/TPa) | shear modulus (GPa) | Poisson's ratio | sound speeds (km/s) |
| --- | --- | --- | --- | --- | --- |
| [1 0 0] | 19.1 | 16.74 | 11.5 to 14.7 | 0.28 to 0.40 | 1.73, 1.95, 3.07 |
| [0 1 0] | 30.2 | 11.95 | 11.4 to 14.7 | 0.19 to 0.45 | 1.73, 1.96, 3.35 |
| [0 0 1] | 28.2 | 7.73 | 14.5 to 14.9 | 0.18 to 0.60 | 1.95, 1.99, 3.50 |
| [1 1 0] | 28.0 | 14.30 | 8.6 to 14.9 | 0.20 to 0.40 | 1.55, 1.98, 3.29 |
| [1 0 1] | 34.4 | 13.27 | 7.8 to 14.1 | 0.20 to 0.34 | 1.48, 1.93, 3.42 |
| [1 0 −1] | 39.3 | 7.96 | 8.7 to 12.8 | 0.32 to 0.37 | 1.59, 1.84, 3.74 |
| [0 1 1] | 31.3 | 9.09 | 12.5 to 13.7 | 0.12 to 0.60 | 1.82, 1.93, 3.52 |
| [1 1 1] | 35.7 | 12.94 | 8.4 to 12.8 | 0.22 to 0.32 | 1.55, 1.84, 3.46 |
| [1 1 −1] | 35.8 | 8.92 | 9.4 to 13.3 | 0.20 to 0.48 | 1.65, 1.88, 3.64 |

Over all directions, given as Cartesian unit vectors, Young's modulus runs from 18.6 GPa along (0.99, 0.00, 0.12) to 41.2 GPa along (-0.68, 0.00, 0.73), and the linear compressibility runs from 6.95 per TPa along (-0.29, 0.00, 0.96) to 17.67 per TPa along (0.96, 0.00, 0.29). The shear modulus runs from 7.6 to 15.2 GPa, and Poisson's ratio from 0.11 to 0.62.

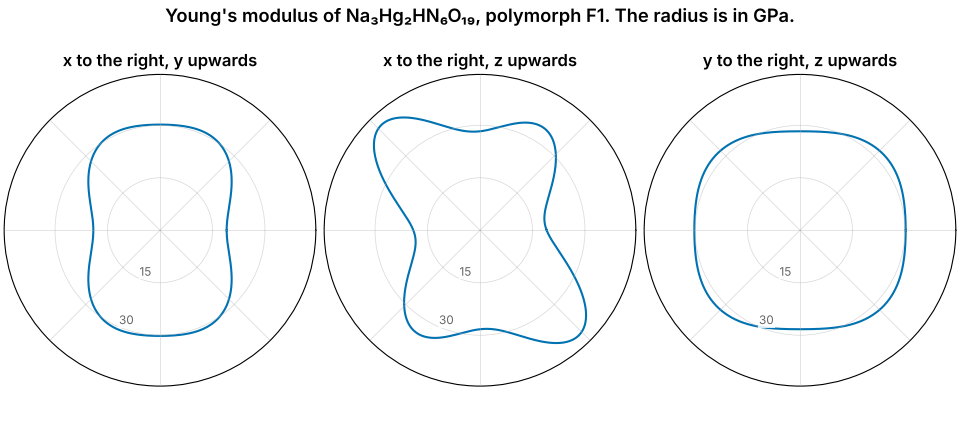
Young's modulus of polymorph F1 along each direction in the three Cartesian planes. An isotropic solid would give three equal circles. Over all directions, in these planes or not, it runs from 18.6 to 41.2 GPa.

### Sound and the Debye temperature

With the standard atomic masses, the cell's 1718.37 u in 747.84 Å³ make a density ρ of 3.816 g/cm³. In a polycrystal the longitudinal speed is √((K + 4G/3)/ρ) = 3.375 km/s and the transverse √(G/ρ) = 1.758 km/s. With these as v_l and v_t, Debye's mean speed is v = [(2/v_t³ + 1/v_l³)/3]^(−1/3) = 1.967 km/s. Averaging the single crystal's own 1/v³ over directions gives 1.956 km/s instead. With 62 atoms in the cell, Debye's wave number is k_D = (6π² N/V)^(1/3) = 1.6996 per Å, and the Debye temperature is ħ k_D v/k_B = 255 K. It governs the lattice's heat capacity at low temperatures, and ignores the optical branches.

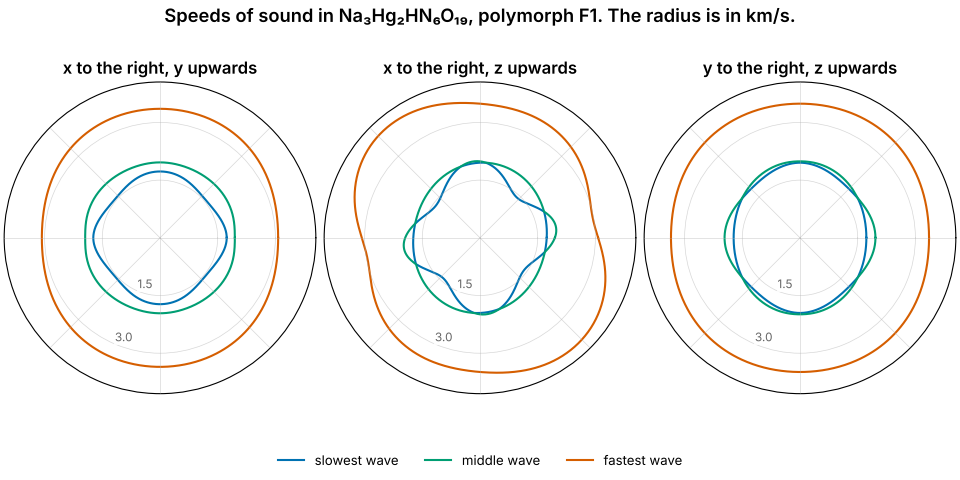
The phase speeds of the three sound waves of polymorph F1 along each direction in the three Cartesian planes. In these planes the slowest falls to 1.42 km/s, and the fastest reaches 3.75 km/s.

For error bars, the working above was repeated on 1,000 tensors. In each, every independent constant was shifted by a Gaussian draw with a standard deviation of 0.38 GPa. The noise in the pressure, 0.12 GPa, was drawn once for all the constants whose indices are both at most 3, and separately for each that has one such index. Half the range that holds the middle 68% of the results gives K = 27.7 ± 0.2 GPa, G = 11.8 ± 0.1 GPa, a Young's modulus of 31.0 ± 0.3 GPa, a Poisson's ratio of 0.314 ± 0.002, a longitudinal speed of 3.37 ± 0.01 km/s, a transverse speed of 1.76 ± 0.01 km/s and a Debye temperature of 255 ± 2 K. These leave out the uncertainty of Hill's mean itself, which the bounds put within ±0.4 GPa for K and ±0.5 GPa for G.

### Films

A film that is held to a substrate has an equal strain e in its plane and no stress on its faces. Its energy per volume is M e², where M is the plane's biaxial modulus, and its strain along the normal is proportional to e. The tensor gives these for the low-index planes:

| plane | biaxial modulus (GPa) | normal strain over e | energy at a misfit of 2% (meV/atom) |
| --- | --- | --- | --- |
| (1 0 0) | 35.9 | -1.29 | 1.1 |
| (0 1 0) | 46.7 | -0.93 | 1.4 |
| (0 0 1) | 37.8 | -0.95 | 1.1 |
| (1 1 0) | 45.7 | -0.99 | 1.4 |
| (1 0 1) | 48.1 | -1.06 | 1.4 |
| (1 0 −1) | 47.5 | -0.80 | 1.4 |
| (0 1 1) | 46.8 | -0.86 | 1.4 |
| (1 1 1) | 52.1 | -0.89 | 1.6 |
| (1 1 −1) | 45.8 | -0.87 | 1.4 |

### How far to trust it

These are the constants of a perfect crystal at 0 K without vibrations. Warming usually softens a crystal, and pores soften a polycrystal much more. No error bar here covers the functional's own error. The cell has no centre of inversion, so a strain may polarise it. These constants are at zero electric field, and the sound speeds leave out the stiffening that such a polarisation would bring.

## Compression and biaxial strain of Na3Hg2HN6O19, polymorph F1

The elastic constants hold for small strains. These calculations go further, to see how the crystal stiffens under pressure, which of its bonds give way, and what it would cost to hold it to a substrate. They also follow its gap.

The values are for this polymorph's structure F1-1.

### The set-up

The settings and the unstrained structure are those of the elastic constants: VASP with plane waves up to 600 eV and r²SCAN+rVV10, in a cell of 62 atoms with a 2×2×2 k-mesh. There is no spin polarisation or spin–orbit coupling. Normal stresses first have the finite basis's offset taken off, which the strained cells put at 0.376 GPa, with tension positive, times the unstrained volume over the cell's own. The unstrained cell keeps a stress of 0.002 -0.020 -0.003 0.000 0.004 0.000 GPa, with tension positive and in the order xx, yy, zz, yz, xz, xy. All pressures, stresses and energies here are counted from the unstrained cell's. A gap is the least over the k-mesh and the two k-points at which an earlier k-mesh had its band edges, so an edge that moved elsewhere, or to another k-point that was equivalent before the strain, would be missed. The k-points are in the calculated cell's reciprocal vectors. A relaxation starts from a guess in the open learned potential PET-OMat, as far as that stays near the start, and DFT takes it to forces under 10 meV/Å, or 20 after eight points. One that doesn't get there may end by repeating its best geometry. For each point the listings have VASP's last cycle, its energy in eV and its stress, and then the largest force. The stress is in kbar, in the order xx, yy, zz, xy, yz, zx, and is positive in compression, so a tenth of the mean of the first three is a pressure in GPa. The unstrained cell's last point was:

```
DAV:  14    -0.593391452598E+03   -0.24302E-08   -0.19227E-10  2430   0.861E-05
   1 F= -.59339145E+03 E0= -.59339145E+03  d E =-.389299E-28
  in kB      -3.78137    -3.56521    -3.73075     0.00000     0.00000    -0.03539
```

The levels, in eV, are:

```
on the mesh  k = 0.5000 0.0000 0.0000  highest filled 0.7907  lowest empty 3.8030
on the mesh  k = 0.0000 0.0000 0.0000  highest filled 0.7663  lowest empty 3.7648
at an edge   k = 0.3333 0.0000 0.0000  highest filled 0.7844  lowest empty 3.7931
at an edge   k = 0.0000 0.0000 0.0000  highest filled 0.7665  lowest empty 3.7649
```

The gap is 3.7648 − 0.7907 = 2.9741 eV.

### Under pressure

At each pressure the cell and the atoms relax to the least enthalpy, E + PV. The cell keeps its atoms and whatever symmetry it has, so a transition that needs a larger or less symmetric one would not show. Space groups are those found within 0.01 Å.

At a target of 2.00 GPa the points were:

```
point 1
DAV:  10    -0.592691513008E+03   -0.29983E-06   -0.16600E-06  3060   0.725E-03
   1 F= -.59269151E+03 E0= -.59269151E+03  d E =-.188864E-70
  in kB       8.81605     2.11556     3.81005     0.00000     0.00000    -0.67076
  largest force 920.1 meV/Å
point 2
DAV:  10    -0.592912855395E+03    0.10736E-05   -0.14631E-05  5025   0.215E-02
   1 F= -.59291286E+03 E0= -.59291286E+03  d E =-.112597E-76
  in kB      13.36331    10.09249    10.06446     0.00000     0.00000     1.46785
  largest force 419.9 meV/Å
point 3
DAV:  10    -0.592972962480E+03    0.12359E-05   -0.84688E-06  4380   0.140E-02
   1 F= -.59297296E+03 E0= -.59297296E+03  d E =-.219325E-90
  in kB      13.87525     8.83737     8.25970     0.00000     0.00000     3.81943
  largest force 789.7 meV/Å
point 4
DAV:  11    -0.592946270989E+03    0.26159E-05   -0.58438E-06  3660   0.123E-02
   1 F= -.59294627E+03 E0= -.59294627E+03  d E =-.572050E-52
  in kB      18.62702    20.37509    21.52112     0.00000     0.00000    -1.38993
  largest force 969.6 meV/Å
point 5
DAV:  11    -0.592997687269E+03    0.12347E-05   -0.45334E-06  3765   0.131E-02
   1 F= -.59299769E+03 E0= -.59299769E+03  d E =-.243230E-79
  in kB      22.81919    23.12780    19.60854     0.00000     0.00000    -0.35525
  largest force 491.8 meV/Å
point 6
DAV:   9    -0.593042028653E+03    0.78055E-06   -0.21702E-05  5700   0.218E-02
   1 F= -.59304203E+03 E0= -.59304203E+03  d E =-.837652E-65
  in kB      18.06079    16.05671    17.85790     0.00000     0.00000     0.97527
  largest force 351.7 meV/Å
point 7
DAV:  10    -0.593070727212E+03    0.15323E-05   -0.61617E-06  3735   0.146E-02
   1 F= -.59307073E+03 E0= -.59307073E+03  d E =-.878214E-73
  in kB      12.00548    10.93524    10.41987     0.00000     0.00000     1.65486
  largest force 506.2 meV/Å
point 8
DAV:  10    -0.593070730012E+03   -0.55068E-06   -0.19624E-06  3120   0.843E-03
   1 F= -.59307073E+03 E0= -.59307073E+03  d E =-.627301-113
  in kB      11.95023    10.87064    10.35968     0.00000     0.00000     1.65543
  largest force 505.4 meV/Å
point 9
DAV:  11    -0.593102545946E+03    0.56259E-06   -0.37761E-06  3465   0.991E-03
   1 F= -.59310255E+03 E0= -.59310255E+03  d E =-.416894E-67
  in kB      13.89586    13.19303    13.88845     0.00000     0.00000     2.43298
  largest force 559.5 meV/Å
point 10
DAV:  10    -0.593110053200E+03   -0.19123E-05   -0.10413E-05  4275   0.178E-02
   1 F= -.59311005E+03 E0= -.59311005E+03  d E =-.938510E-79
  in kB      19.37807    20.10651    19.05797     0.00000     0.00000    -1.17213
  largest force 297.5 meV/Å
point 11
DAV:  10    -0.593127532327E+03    0.52294E-06   -0.56459E-06  3420   0.136E-02
   1 F= -.59312753E+03 E0= -.59312753E+03  d E =-.941470E-72
  in kB      16.79927    16.35422    16.06780     0.00000     0.00000    -0.12612
  largest force 92.0 meV/Å
point 12
DAV:  11    -0.593126504977E+03    0.36787E-06   -0.47648E-06  3270   0.112E-02
   1 F= -.59312650E+03 E0= -.59312650E+03  d E =-.120821E-70
  in kB      14.76991    15.35620    15.11189     0.00000     0.00000     0.55932
  largest force 118.3 meV/Å
point 13
DAV:   9    -0.593132529053E+03    0.19975E-05   -0.42174E-06  3285   0.114E-02
   1 F= -.59313253E+03 E0= -.59313253E+03  d E =-.539944E-71
  in kB      16.05435    16.03156    16.18296     0.00000     0.00000    -0.02779
  largest force 39.6 meV/Å
point 14
DAV:   7    -0.593130339005E+03    0.60828E-06   -0.75732E-06  4395   0.165E-02
   1 F= -.59313034E+03 E0= -.59313034E+03  d E =-.692581E-70
  in kB      16.46963    16.60274    16.35271     0.00000     0.00000    -0.10212
  largest force 28.0 meV/Å
point 15
DAV:   7    -0.593131925612E+03    0.16393E-05   -0.22011E-06  3105   0.890E-03
   1 F= -.59313193E+03 E0= -.59313193E+03  d E =-.582210E-70
  in kB      16.01708    16.28518    16.03236     0.00000     0.00000    -0.00058
  largest force 6.0 meV/Å
```

The last point's cell, positions and forces are:

```
  volume of cell :      703.76
      direct lattice vectors                 reciprocal lattice vectors
     7.707323415  0.000000000 -0.037136954     0.129764637  0.000000000  0.003716725
    -0.000000000  7.897236939  0.000000000     0.000000000  0.126626567  0.000000000
    -0.331214182 -0.000000000 11.563912630     0.000416733  0.000000000  0.086487858

 POSITION                                       TOTAL-FORCE (eV/Angst)
 -----------------------------------------------------------------------------------
      7.34923      2.22070      9.56992        -0.000058     -0.000059      0.000401
      0.02688      6.16931      1.95685         0.000058     -0.000059     -0.000401
      3.01649      0.96970      0.34335         0.000342     -0.000619     -0.000400
      0.73995      2.70610      4.22867         0.000603     -0.000084      0.001060
      2.93826      7.78899      7.21843         0.000576      0.000239     -0.000603
      6.63616      6.65472      7.29811        -0.000603     -0.000084     -0.001060
      4.74440      2.22499      8.64842        -0.003154     -0.001208      0.002843
      4.35962      4.91832     11.18343        -0.000342     -0.000619      0.000400
      0.77284      5.65277     11.36250        -0.000236      0.000140     -0.000834
      6.60327      1.70415      0.16428         0.000236      0.000140      0.000834
      2.63171      6.17360      2.87836         0.003154     -0.001208     -0.002843
      6.01868      0.64095      4.52548        -0.000612     -0.000242      0.001299
      4.43785      3.84037      4.30835        -0.000576      0.000239      0.000603
      1.35743      4.58957      7.00130         0.000612     -0.000242     -0.001299
      4.47428      3.90507      0.33387        -0.001066     -0.000440     -0.000670
      0.87536      5.79434     10.09226        -0.000730      0.000560     -0.000475
      2.09260      5.07174      3.19731        -0.000988     -0.004744     -0.002836
      6.13568      0.55683     11.27436        -0.000443     -0.000900     -0.000039
      7.22602      0.41530      4.33127         0.000636     -0.000246      0.000887
      3.82247      3.47339      5.31927         0.003493      0.001694     -0.001885
      3.84989      2.22034      9.50465         0.004563      0.000679     -0.002242
      1.71151      5.34605      6.03432        -0.000580      0.000924      0.000956
      1.28101      2.39949      3.16403        -0.001154     -0.001180      0.001665
      2.03449      1.71293      0.08784        -0.001336     -0.000142     -0.000131
     -0.00241      7.32376      7.30216        -0.000913      0.000443      0.000562
      2.88350      6.99146      8.22063         0.000340      0.000282     -0.002063
      2.38410      0.99588      7.28250         0.002154     -0.002834      0.000171
      6.12995      6.28034      6.21068         0.001284      0.001351      0.001838
      3.76949      1.23700      1.28860        -0.001230      0.001877     -0.001408
      7.37852      3.37514      4.22461         0.000913      0.000443     -0.000562
      6.50075      1.84573      1.43452         0.000730      0.000560      0.000475
      0.87889      6.63711      0.50760         0.000121      0.001438      0.000567
      5.13039      0.16604      3.81864        -0.000133     -0.000193     -0.002847
      3.52622      6.16896      2.02213        -0.004563      0.000679      0.002242
      0.15009      4.36392      7.19550        -0.000636     -0.000246     -0.000887
      4.49261      3.04284      3.30614        -0.000340      0.000282      0.002063
      3.60661      5.18562     10.23818         0.001230      0.001877      0.001408
      5.28351      1.12313      8.32947         0.000988     -0.004744      0.002836
      2.24572      4.11466      7.70814         0.000133     -0.000193      0.002847
      5.15746      3.27619      8.11435        -0.002287      0.005143     -0.002157
      1.24043      4.50545      0.25241         0.000443     -0.000900      0.000039
      5.34162      5.66155     11.43893         0.001336     -0.000142      0.000131
      6.49722      2.68849     11.01918        -0.000121      0.001438     -0.000567
      2.21865      7.22481      3.41243         0.002287      0.005143      0.002157
      4.99201      4.94450      4.24428        -0.002154     -0.002834     -0.000171
      5.66460      1.39743      5.49246         0.000580      0.000924     -0.000956
      0.38916      1.99753      9.01285         0.000519     -0.000031     -0.000121
      6.98695      5.94615      2.51393        -0.000519     -0.000031      0.000121
      6.09510      6.34810      8.36275         0.001154     -0.001180     -0.001665
      2.90183      7.85368     11.19291         0.001066     -0.000440      0.000670
      3.55364      7.42201      6.20751        -0.003493      0.001694      0.001885
      1.24616      2.33172      5.31610        -0.001284      0.001351     -0.001838
      5.40122      7.42704      1.64043         0.000305      0.000011      0.000078
      3.19658      1.22746      4.59621        -0.001156     -0.001573      0.000134
      4.63467      7.34197      9.78801         0.004094      0.001064     -0.001573
      4.17953      5.17608      6.93057         0.001156     -0.001573     -0.000134
      1.97489      3.47842      9.88635        -0.000305      0.000011     -0.000078
      2.74144      3.39335      1.73877        -0.004094      0.001064      0.001573
      0.13137      5.94244      4.56865         0.000401     -0.000304      0.000561
      0.97499      0.04530      9.57153        -0.001089     -0.001047     -0.000513
      7.24473      1.99382      6.95812        -0.000401     -0.000304     -0.000561
      6.40112      3.99392      1.95525         0.001089     -0.001047      0.000513
 -----------------------------------------------------------------------------------
    total drift:                               -0.000000      0.000408      0.000000
```

The levels, in eV, are:

```
on the mesh  k = 0.0000 0.0000 0.5000  highest filled 1.3049  lowest empty 4.4184
on the mesh  k = 0.0000 0.0000 0.0000  highest filled 1.2851  lowest empty 4.3596
at an edge   k = 0.3333 0.0000 0.0000  highest filled 1.2862  lowest empty 4.3629
at an edge   k = 0.0000 0.0000 0.0000  highest filled 1.2850  lowest empty 4.3595
```

The gap is 4.3595 − 1.3049 = 3.0546 eV.

At a target of 5.00 GPa the points were:

```
point 1
DAV:  10    -0.592118082364E+03   -0.14448E-06   -0.19726E-06  3000   0.727E-03
   1 F= -.59211808E+03 E0= -.59211808E+03  d E =-.307972E-23
  in kB      35.89779    31.58529    31.00575     0.00000     0.00000    -1.28832
  largest force 340.1 meV/Å
point 2
DAV:  11    -0.592117526096E+03    0.74485E-06   -0.30590E-06  3435   0.124E-02
   1 F= -.59211753E+03 E0= -.59211753E+03  d E =-.573930E-22
  in kB      42.55978    39.63303    38.81635     0.00000     0.00000     2.57090
  largest force 453.4 meV/Å
point 3
DAV:  11    -0.592123651728E+03    0.17056E-05   -0.57527E-06  3615   0.112E-02
   1 F= -.59212365E+03 E0= -.59212365E+03  d E =-.847104E-19
  in kB      44.59119    42.32876    42.93495     0.00000     0.00000     0.48628
  largest force 381.8 meV/Å
point 4
DAV:  10    -0.592083744772E+03    0.22369E-05   -0.71640E-06  4605   0.107E-02
   1 F= -.59208374E+03 E0= -.59208374E+03  d E =-.238401E-36
  in kB      50.48333    47.71533    46.21111     0.00000     0.00000     1.51362
  largest force 787.0 meV/Å
point 5
DAV:  10    -0.592128385603E+03    0.25861E-05   -0.75764E-06  4755   0.119E-02
   1 F= -.59212839E+03 E0= -.59212839E+03  d E =-.721848E-18
  in kB      49.50632    50.44331    50.33493     0.00000     0.00000    -0.96801
  largest force 407.4 meV/Å
point 6
DAV:  10    -0.592199776899E+03    0.72123E-06   -0.87071E-06  4185   0.157E-02
   1 F= -.59219978E+03 E0= -.59219978E+03  d E =-.210755E-21
  in kB      45.87554    44.47695    43.91988     0.00000     0.00000     1.36169
  largest force 187.5 meV/Å
point 7
DAV:  10    -0.592211908320E+03    0.13041E-05   -0.26000E-06  2985   0.819E-03
   1 F= -.59221191E+03 E0= -.59221191E+03  d E =-.164197E-25
  in kB      45.40869    45.42415    43.73266     0.00000     0.00000    -0.16000
  largest force 318.2 meV/Å
point 8
DAV:   8    -0.592189675477E+03    0.16153E-05   -0.19560E-05  5715   0.305E-02
   1 F= -.59218968E+03 E0= -.59218968E+03  d E =-.566815E-21
  in kB      46.73657    45.99257    46.35509     0.00000     0.00000     0.00120
  largest force 49.3 meV/Å
point 9
DAV:   9    -0.592200480109E+03    0.18055E-06   -0.20201E-06  2835   0.865E-03
   1 F= -.59220048E+03 E0= -.59220048E+03  d E =-.696813E-22
  in kB      46.15067    46.27818    45.82936     0.00000     0.00000     0.00643
  largest force 32.3 meV/Å
point 10
DAV:   7    -0.592210656250E+03    0.80260E-06   -0.13248E-05  4905   0.192E-02
   1 F= -.59221066E+03 E0= -.59221066E+03  d E =-.384196E-23
  in kB      45.63576    45.54902    45.33279     0.00000     0.00000     0.18844
  largest force 47.2 meV/Å
point 11
DAV:   7    -0.592209372359E+03    0.19716E-05   -0.14200E-05  4485   0.219E-02
   1 F= -.59220937E+03 E0= -.59220937E+03  d E =-.419332E-23
  in kB      45.95054    45.70223    45.84631     0.00000     0.00000     0.02507
  largest force 39.9 meV/Å
point 12
DAV:   8    -0.592202125964E+03    0.24732E-05   -0.67062E-06  3975   0.166E-02
   1 F= -.59220213E+03 E0= -.59220213E+03  d E =-.239636E-22
  in kB      46.24954    46.50459    46.48420     0.00000     0.00000    -0.37072
  largest force 42.2 meV/Å
point 13
DAV:   7    -0.592204479455E+03    0.30295E-05   -0.36491E-06  3480   0.119E-02
   1 F= -.59220448E+03 E0= -.59220448E+03  d E =-.975545E-23
  in kB      46.01214    46.52062    46.06927     0.00000     0.00000    -0.06464
  largest force 22.8 meV/Å
point 14
DAV:   7    -0.592210339613E+03    0.21854E-05   -0.29206E-05  5265   0.274E-02
   1 F= -.59221034E+03 E0= -.59221034E+03  d E =-.111005E-22
  in kB      45.57174    45.74744    45.56273     0.00000     0.00000     0.13782
  largest force 18.5 meV/Å
```

The last point's cell, positions and forces are:

```
  volume of cell :      660.61
      direct lattice vectors                 reciprocal lattice vectors
     7.506458259  0.000000000 -0.060560784     0.133252517  0.000000000  0.004201726
    -0.000000000  7.735801814  0.000000000     0.000000000  0.129269082  0.000000000
    -0.358814853 -0.000000000 11.379365827     0.000709168  0.000000000  0.087900721

 POSITION                                       TOTAL-FORCE (eV/Angst)
 -----------------------------------------------------------------------------------
      7.08785      2.23073      9.38696        -0.000144     -0.001210      0.000878
      0.05980      6.09863      1.93184         0.000144     -0.001210     -0.000878
      2.91781      0.92751      0.38401        -0.000454      0.000891     -0.002179
      0.70617      2.67645      4.15420         0.002419     -0.000374     -0.001690
      2.80207      7.65549      7.06147         0.001766     -0.001910     -0.004688
      6.44147      6.54435      7.16461        -0.002419     -0.000374      0.001690
      4.58001      2.17222      8.53453        -0.002035      0.002596      0.002999
      4.22983      4.79541     10.93479         0.000454      0.000891      0.002179
      0.69102      5.52076     11.19766         0.000271     -0.000187     -0.002141
      6.45662      1.65286      0.12115        -0.000271     -0.000187      0.002141
      2.56763      6.04012      2.78428         0.002035      0.002596     -0.002999
      5.83614      0.60140      4.38110        -0.003770     -0.001429      0.000832
      4.34558      3.78759      4.25733        -0.001766     -0.001910      0.004688
      1.31150      4.46930      6.93771         0.003770     -0.001429     -0.000832
      4.35424      3.79061      0.27277         0.002301      0.004460     -0.003094
      0.77267      5.61296      9.92746        -0.001032     -0.000658      0.001105
      2.06410      4.96130      3.21375         0.008786      0.009232     -0.005611
      5.96342      0.52584     10.99882        -0.000516      0.004167     -0.000095
      7.05400      0.43281      4.18512         0.001749     -0.000430      0.001009
      3.80348      3.42028      5.30655         0.008144      0.005400     -0.015291
      3.71331      2.10313      9.41689         0.014549     -0.005333     -0.010025
      1.69466      5.19614      5.96512         0.000252      0.000143      0.001220
      1.19557      2.36957      3.06611         0.000114     -0.002162      0.003856
      1.91427      1.64478      0.14561         0.002732     -0.001998     -0.001453
      0.01411      7.19317      7.14517        -0.003645      0.000963      0.004199
      2.77225      6.83389      8.04777         0.000624     -0.002507     -0.003471
      2.29783      1.03822      7.18918        -0.001240      0.001027     -0.005241
      5.88424      6.19211      6.10055        -0.002053     -0.000787     -0.000710
      3.67984      1.21426      1.31412        -0.001091     -0.000666     -0.003023
      7.13353      3.32527      4.17363         0.003645      0.000963     -0.004199
      6.37498      1.74506      1.39134         0.001032     -0.000658     -0.001105
      0.84727      6.53405      0.49250        -0.002231      0.000866     -0.000718
      4.97232      0.09215      3.67374         0.002976      0.002331      0.000759
      3.43433      5.97103      1.90192        -0.014549     -0.005333      0.010025
      0.09364      4.30071      7.13368        -0.001749     -0.000430     -0.001009
      4.37539      2.96599      3.27103        -0.000624     -0.002507      0.003471
      3.46781      5.08216     10.00469         0.001091     -0.000666      0.003023
      5.08355      1.09340      8.10506        -0.008786      0.009232      0.005611
      2.17532      3.96006      7.64507        -0.002976      0.002331     -0.000759
      5.00120      3.25751      8.09051        -0.004504     -0.006493      0.003622
      1.18423      4.39374      0.31999         0.000516      0.004167      0.000095
      5.23337      5.51268     11.17320        -0.002732     -0.001998      0.001453
      6.30037      2.66615     10.82630         0.002231      0.000866      0.000718
      2.14645      7.12541      3.22830         0.004504     -0.006493     -0.003622
      4.84982      4.90612      4.12963         0.001240      0.001027      0.005241
      5.45298      1.32824      5.35368        -0.000252      0.000143     -0.001220
      0.32904      1.98449      8.86463         0.002084     -0.000028     -0.001566
      6.81860      5.85239      2.45418        -0.002084     -0.000028      0.001566
      5.95207      6.23748      8.25269        -0.000114     -0.002162     -0.003856
      2.79340      7.65851     11.04604        -0.002301      0.004460      0.003094
      3.34417      7.28818      6.01226        -0.008144      0.005400      0.015291
      1.26340      2.32421      5.21826         0.002053     -0.000787      0.000710
      5.27547      7.24099      1.51524         0.002681      0.000046     -0.000446
      3.10784      1.21821      4.41959        -0.000486     -0.004023     -0.002896
      4.45370      7.21503      9.59724         0.004215     -0.001222      0.001951
      4.03980      5.08611      6.89922         0.000486     -0.004023      0.002896
      1.87218      3.37309      9.80357        -0.002681      0.000046      0.000446
      2.69394      3.34712      1.72156        -0.004215     -0.001222     -0.001951
      0.13224      5.85022      4.53308         0.000711      0.000555      0.000623
      0.88408      0.03449      9.42735        -0.003533     -0.001263     -0.000172
      7.01541      1.98232      6.78572        -0.000711      0.000555     -0.000623
      6.26356      3.90239      1.89146         0.003533     -0.001263      0.000172
 -----------------------------------------------------------------------------------
    total drift:                               -0.000000     -0.013409      0.000000
```

The levels, in eV, are:

```
on the mesh  k = 0.0000 0.0000 0.5000  highest filled 1.8875  lowest empty 5.0165
on the mesh  k = 0.5000 0.0000 0.0000  highest filled 1.8711  lowest empty 4.9277
at an edge   k = 0.3333 0.0000 0.0000  highest filled 1.8710  lowest empty 4.9411
at an edge   k = 0.0000 0.0000 0.0000  highest filled 1.8691  lowest empty 4.9838
```

The gap is 4.9277 − 1.8875 = 3.0402 eV.

At a target of 10.00 GPa the points were:

```
point 1
DAV:  10    -0.590101483250E+03    0.37219E-06   -0.12743E-06  3060   0.649E-03
   1 F= -.59010148E+03 E0= -.59010148E+03  d E =-.285693E-25
  in kB      82.60869    62.67461    69.32426     0.00000     0.00000     6.14113
  largest force 1704.1 meV/Å
point 2
DAV:  12    -0.589972331955E+03    0.27983E-05   -0.25417E-06  3045   0.130E-02
   1 F= -.58997233E+03 E0= -.58997233E+03  d E =-.478545E-17
  in kB      92.95617    90.25638    90.46696     0.00000     0.00000     1.52930
  largest force 492.2 meV/Å
point 3
DAV:  11    -0.589837943366E+03    0.98877E-06   -0.20337E-06  3090   0.107E-02
   1 F= -.58983794E+03 E0= -.58983794E+03  d E =-.246407E-14
  in kB     101.48972   108.49748   103.17218     0.00000     0.00000    -2.50417
  largest force 403.2 meV/Å
point 4
DAV:  10    -0.590033230703E+03    0.23595E-05   -0.11734E-05  4305   0.197E-02
   1 F= -.59003323E+03 E0= -.59003323E+03  d E =-.629114E-15
  in kB      96.41691    96.59941    96.38880     0.00000     0.00000     0.10305
  largest force 198.3 meV/Å
point 5
DAV:  10    -0.590051202300E+03    0.75530E-06   -0.12584E-05  4560   0.186E-02
   1 F= -.59005120E+03 E0= -.59005120E+03  d E =-.173275-107
  in kB      94.35267    90.45267    93.05113     0.00000     0.00000     0.85881
  largest force 323.5 meV/Å
point 6
DAV:   9    -0.590028485916E+03    0.29598E-05   -0.20429E-05  5580   0.202E-02
   1 F= -.59002849E+03 E0= -.59002849E+03  d E =-.289359-109
  in kB      95.48291    96.13839    95.20841     0.00000     0.00000    -0.18933
  largest force 48.2 meV/Å
point 7
DAV:   9    -0.590014142488E+03    0.56304E-06   -0.66470E-06  3360   0.133E-02
   1 F= -.59001414E+03 E0= -.59001414E+03  d E =-.459905-111
  in kB      95.83332    95.96176    95.86724     0.00000     0.00000    -0.02035
  largest force 33.0 meV/Å
point 8
DAV:   8    -0.590027348269E+03    0.21924E-05   -0.36593E-06  2880   0.942E-03
   1 F= -.59002735E+03 E0= -.59002735E+03  d E =-.209138-109
  in kB      95.67402    95.70102    95.56384     0.00000     0.00000     0.03816
  largest force 16.3 meV/Å
point 9
DAV:   7    -0.590025138325E+03    0.59301E-06   -0.26442E-06  3090   0.129E-02
   1 F= -.59002514E+03 E0= -.59002514E+03  d E =-.712244-108
  in kB      95.60689    95.81512    95.65981     0.00000     0.00000    -0.10964
  largest force 9.9 meV/Å
```

The last point's cell, positions and forces are:

```
  volume of cell :      612.93
      direct lattice vectors                 reciprocal lattice vectors
     7.259968620 -0.000000000 -0.072107262     0.137786703  0.000000000  0.004536818
    -0.000000000  7.578179352  0.000000000     0.000000000  0.131957816  0.000000000
    -0.366941381  0.000000000 11.144296509     0.000891525  0.000000000  0.089761353

 POSITION                                       TOTAL-FORCE (eV/Angst)
 -----------------------------------------------------------------------------------
      6.80428      2.24522      9.15654        -0.000076      0.000445      0.000348
      0.08874      6.03431      1.91565         0.000076      0.000445     -0.000348
      2.80282      0.89505      0.43399         0.000295     -0.002815     -0.002840
      0.69299      2.66115      4.05924         0.002132     -0.001958     -0.000148
      2.64623      7.51525      6.83974        -0.000317     -0.001078      0.001428
      6.20004      6.45024      7.01295        -0.002132     -0.001958      0.000148
      4.39528      2.11000      8.39848         0.000780     -0.000996     -0.001160
      4.09021      4.68414     10.63820        -0.000295     -0.002815      0.002840
      0.61911      5.40172     10.98029         0.002969     -0.005662      0.001563
      6.27392      1.61263      0.09190        -0.002969     -0.005662     -0.001563
      2.49775      5.89909      2.67371        -0.000780     -0.000996      0.001160
      5.62469      0.55362      4.21614        -0.000626     -0.001172     -0.000963
      4.24679      3.72616      4.23245         0.000317     -0.001078     -0.001428
      1.26833      4.34271      6.85605         0.000626     -0.001172      0.000963
      4.21249      3.67785      0.20117        -0.000994      0.005904     -0.002720
      0.68856      5.43331      9.71435         0.003064     -0.005560     -0.001863
      2.03581      4.86189      3.22128        -0.001021     -0.000947      0.001211
      5.75900      0.51771     10.67318         0.001750      0.003690      0.001609
      6.85142      0.46010      4.01471        -0.005475     -0.000283      0.002934
      3.81465      3.34182      5.32143        -0.000358     -0.000664     -0.000997
      3.53975      1.96630      9.28200        -0.004026      0.001056      0.004428
      1.68558      5.01483      5.86685        -0.002212     -0.001601      0.005050
      1.11538      2.35608      2.94376        -0.002894      0.001201      0.009411
      1.78418      1.58792      0.20825        -0.000041      0.000902     -0.002997
      0.02824      7.07335      6.94388        -0.003033     -0.001905     -0.003358
      2.65501      6.68488      7.82199        -0.001498     -0.000254     -0.000022
      2.21006      1.07074      7.02371         0.001407     -0.001179      0.000677
      5.58105      6.12228      5.98472         0.002804      0.000344      0.009114
      3.57899      1.20669      1.34154        -0.001890     -0.003500      0.000573
      6.86479      3.28426      4.12831         0.003033     -0.001905      0.003358
      6.20446      1.64422      1.35784        -0.003064     -0.005560      0.001863
      0.78262      6.44383      0.46278        -0.002944      0.007422      0.005724
      4.79177      0.01267      3.50291         0.003305      0.001505      0.001824
      3.35327      5.75539      1.79019         0.004026      0.001056     -0.004428
      0.04161      4.24918      7.05748         0.005475     -0.000283     -0.002934
      4.23802      2.89579      3.25020         0.001498     -0.000254      0.000022
      3.31404      4.99578      9.73065         0.001890     -0.003500     -0.000573
      4.85721      1.07280      7.85091         0.001021     -0.000947     -0.001211
      2.10126      3.80176      7.56927        -0.003305      0.001505     -0.001824
      4.84495      3.22288      8.07732         0.002270      0.002943     -0.000656
      1.13403      4.30680      0.39901        -0.001750      0.003690     -0.001609
      5.10884      5.37701     10.86394         0.000041      0.000902      0.002997
      6.11041      2.65474     10.60941         0.002944      0.007422     -0.005724
      2.04808      7.01197      2.99487        -0.002270      0.002943      0.000656
      4.68297      4.85983      4.04847        -0.001407     -0.001179     -0.000677
      5.20744      1.22574      5.20534         0.002212     -0.001601     -0.005050
      0.28721      1.96858      8.65664         0.001684      0.000768     -0.000266
      6.60582      5.75767      2.41555        -0.001684      0.000768      0.000266
      5.77765      6.14517      8.12843         0.002894      0.001201     -0.009411
      2.68053      7.46694     10.87102         0.000994      0.005904      0.002720
      3.07838      7.13091      5.75075         0.000358     -0.000664      0.000997
      1.31197      2.33319      5.08747        -0.002804      0.000344     -0.009114
      5.12721      7.06296      1.37351         0.000979     -0.001083      0.002026
      2.98707      1.17458      4.18196         0.000216     -0.002276     -0.001756
      4.24010      7.09935      9.36974        -0.000476      0.000621     -0.001116
      3.90596      4.96367      6.89023        -0.000216     -0.002276      0.001756
      1.76582      3.27387      9.69868        -0.000979     -0.001083     -0.002026
      2.65293      3.31026      1.70245         0.000476      0.000621      0.001116
      0.15254      5.77526      4.49679         0.001569      0.002714     -0.001431
      0.81719      0.02760      9.23008        -0.002130      0.003419      0.000031
      6.74048      1.98617      6.57540        -0.001569      0.002714      0.001431
      6.07583      3.81669      1.84211         0.002130      0.003419     -0.000031
 -----------------------------------------------------------------------------------
    total drift:                                0.000000      0.015237     -0.000000
```

The levels, in eV, are:

```
on the mesh  k = 0.0000 0.0000 0.5000  highest filled 2.6346  lowest empty 5.7613
on the mesh  k = 0.5000 0.0000 0.0000  highest filled 2.6273  lowest empty 5.6165
at an edge   k = 0.3333 0.0000 0.0000  highest filled 2.6252  lowest empty 5.6402
at an edge   k = 0.0000 0.0000 0.0000  highest filled 2.6185  lowest empty 5.7147
```

The gap is 5.6165 − 2.6346 = 2.9819 eV.

Together, the points are:

| pressure (GPa) | volume (Å³/atom) | energy (meV/atom) | a, b, c (Å) | space group | gap (eV) | H–O (Å) | Hg–O (Å) | N–O (Å) | Na–O (Å) |
| --- | --- | --- | --- | --- | --- | --- | --- | --- | --- |
| 0.000 | 12.062 | 0.00 | 7.9173, 8.0594, 11.7238 | P21 | 2.974 | 0.9809 | 2.3703 | 1.2528 | 2.4792 |
| 2.004 | 11.351 | 4.19 | 7.7074, 7.8972, 11.5687 | P21 | 3.055 | 0.9804 | 2.3576 | 1.2515 | 2.4340 |
| 4.982 | 10.655 | 19.05 | 7.5067, 7.7358, 11.3850 | P21 | 3.040 | 0.9795 | 2.3412 | 1.2497 | 2.3906 |
| 10.022 | 9.886 | 54.30 | 7.2603, 7.5782, 11.1503 | P21 | 2.982 | 0.9776 | 2.3229 | 1.2469 | 2.3449 |

By 10.02 GPa the crystal's lengths have changed by -6.42% on average, and its mean bond lengths by -0.34% for H–O, -2.00% for Hg–O, -0.47% for N–O and -5.41% for Na–O. The columns of bonds follow the same pairs of atoms at every pressure, those that at rest are within 1.2 times an atom's nearest distance and under 1 Å longer than the sum of the covalent radii, or else under 1.1 times that sum, counting only a cation's distances to anions.

The Birch–Murnaghan equation of third order is P = (3K/2)(x⁷ − x⁵)[1 + (3/4)(K′ − 4)(x² − 1)], with x = (V₀/V)^(1/3). With V₀ held at 12.062 Å³/atom, a fit to 4 points gives K = 27.4 ± 0.1 GPa and K′ = 6.19 ± 0.04, where the error bars are the standard errors of the fit. It returns the pressures 0.000 2.009 4.977 10.023 GPa, and misses none by more than 0.005. A single crystal under pressure has the same stress everywhere, so K should equal Reuss's bound from the elastic tensor, which is 27.3 GPa.

The parabola through the three points nearest to zero pressure gives the gap a slope of +58.3 ± 29.7 meV/GPa. Against the logarithm of the volume the slope, which is the gap's deformation potential, is -2.09 ± 0.54 eV. The error bar is the largest change as further points join the fit.

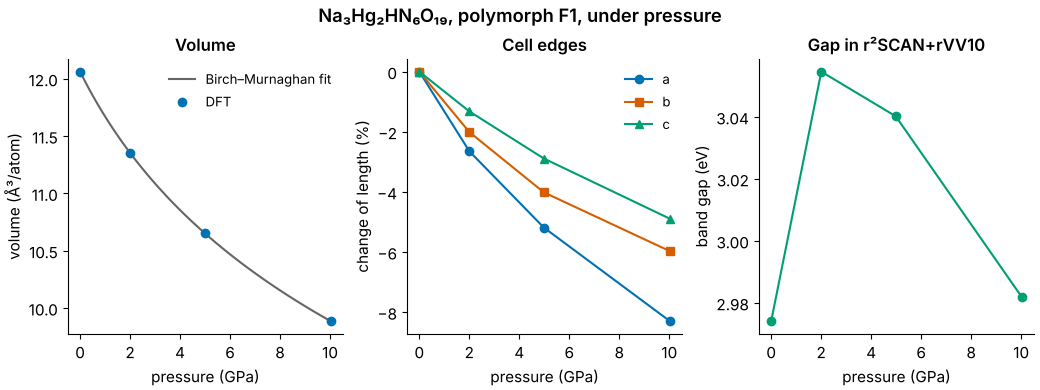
The volume of polymorph F1 against pressure (left), and the change in its cell's edges (middle) and its gap in DFT (right). That is the conventional P21 cell of these runs, whose a, b and c at rest are 7.92, 8.06 and 11.72 Å. At 10.02 GPa the volume is 18.0% smaller than at rest.

### As a strained film

The (0 0 1) planes are the lattice's most widely spaced, with the normal (0.00, 0.00, 1.00), and are the one orientation tried for a film. That plane is stretched or squeezed equally in all directions, as a substrate would hold it, with a positive misfit for a stretch, while the atoms, the thickness and the tilt of the cell's third axis relax. The cell is bulk crystal, with no surface or interface.

At a misfit of -2.0% the points were:

```
point 1
DAV:  10    -0.592835775861E+03    0.40896E-06   -0.26218E-06  3255   0.946E-03
   1 F= -.59283578E+03 E0= -.59283578E+03  d E =-.322428E-95
  in kB      52.74119    64.26358    33.31409     0.00000     0.00000    -4.48956
  largest force 1711.2 meV/Å
point 2
DAV:  10    -0.593282830143E+03    0.24231E-05   -0.29795E-06  3240   0.135E-02
   1 F= -.59328283E+03 E0= -.59328283E+03  d E =-.996929E-51
  in kB      11.96858    14.76795     2.43415     0.00000     0.00000    -0.75688
  largest force 253.3 meV/Å
point 3
DAV:  11    -0.593244413601E+03    0.28264E-05   -0.29257E-06  3330   0.847E-03
   1 F= -.59324441E+03 E0= -.59324441E+03  d E =-.145270E-30
  in kB       3.17655     4.45216    -3.40710     0.00000     0.00000     0.59280
  largest force 301.9 meV/Å
point 4
DAV:  11    -0.593298501816E+03   -0.49494E-06   -0.67520E-06  4155   0.148E-02
   1 F= -.59329850E+03 E0= -.59329850E+03  d E =-.823872E-42
  in kB       6.74265     8.86386    -0.70688     0.00000     0.00000    -0.33940
  largest force 36.7 meV/Å
point 5
DAV:  10    -0.593308904975E+03    0.33014E-06   -0.44172E-06  3300   0.906E-03
   1 F= -.59330890E+03 E0= -.59330890E+03  d E =-.150965E-35
  in kB       4.68533     7.00378    -2.47597     0.00000     0.00000    -0.21722
  largest force 26.7 meV/Å
point 6
DAV:  10    -0.593304252147E+03    0.17326E-05   -0.97051E-06  3885   0.184E-02
   1 F= -.59330425E+03 E0= -.59330425E+03  d E =-.293939E-27
  in kB       3.08182     5.56516    -3.98059     0.00000     0.00000    -0.26807
  largest force 79.7 meV/Å
point 7
DAV:  10    -0.593310996250E+03    0.19731E-05   -0.79670E-06  3780   0.177E-02
   1 F= -.59331100E+03 E0= -.59331100E+03  d E =-.871826E-34
  in kB       4.56696     7.04359    -2.90274     0.00000     0.00000    -0.17861
  largest force 12.2 meV/Å
point 8
DAV:  10    -0.593312254333E+03   -0.40770E-06   -0.34356E-06  3030   0.920E-03
   1 F= -.59331225E+03 E0= -.59331225E+03  d E =-.693746E-31
  in kB       3.79756     6.40960    -3.69895     0.00000     0.00000    -0.10112
  largest force 9.5 meV/Å
point 9
DAV:  10    -0.593311887584E+03    0.35051E-06   -0.38958E-06  3150   0.892E-03
   1 F= -.59331189E+03 E0= -.59331189E+03  d E =-.441293E-27
  in kB       2.56176     5.76034    -4.88392     0.00000     0.00000    -0.00591
  largest force 22.8 meV/Å
point 10
DAV:   9    -0.593312689535E+03   -0.20012E-05   -0.50038E-06  3150   0.121E-02
   1 F= -.59331269E+03 E0= -.59331269E+03  d E =-.293142E-30
  in kB       3.63891     6.35072    -3.75263     0.00000     0.00000    -0.06447
  largest force 7.2 meV/Å
```

The last point's cell, positions and forces are:

```
  volume of cell :      731.90
      direct lattice vectors                 reciprocal lattice vectors
     7.758925390 -0.000000000 -0.015428341     0.128890286  0.000000000  0.003247881
     0.000000000  7.898166100 -0.000000000     0.000000000  0.126611670  0.000000000
    -0.300972007  0.000000000 11.943902317     0.000166492  0.000000000  0.083728926

 POSITION                                       TOTAL-FORCE (eV/Angst)
 -----------------------------------------------------------------------------------
      7.42521      2.21406      9.87453        -0.000599     -0.000990     -0.000100
      0.03274      6.16314      2.05394         0.000599     -0.000990      0.000100
      3.04273      0.98878      0.30232         0.000689      0.001405      0.000165
      0.75962      2.68024      4.39527         0.004405     -0.002412      0.000120
      2.98514      7.78002      7.51232        -0.000834      0.000721      0.003084
      6.69834      6.62932      7.53321        -0.004405     -0.002412     -0.000120
      4.81272      2.22669      8.90135        -0.002059      0.002813      0.000843
      4.41523      4.93786     11.62615        -0.000689      0.001405     -0.000165
      0.82550      5.68249     11.75298        -0.001044      0.002977      0.000928
      6.63245      1.73341      0.17550         0.001044      0.002977     -0.000928
      2.64523      6.17577      3.02713         0.002059      0.002813     -0.000843
      6.07361      0.64276      4.73963         0.002367     -0.001972      0.000168
      4.47281      3.83094      4.41615         0.000834      0.000721     -0.003084
      1.38434      4.59184      7.18884        -0.002367     -0.001972     -0.000168
      4.49174      3.93323      0.40565         0.002093     -0.001144     -0.000932
      0.91866      5.84189     10.47544        -0.004245     -0.000153     -0.000510
      2.08285      5.06392      3.26715         0.000663     -0.003680      0.001151
      6.17550      0.57974     11.69347        -0.001555      0.000296      0.002181
      7.27264      0.38375      4.53335         0.001942     -0.000104      0.000229
      3.82306      3.43112      5.39552         0.002086      0.003634     -0.001606
      3.90932      2.26865      9.74532         0.001582      0.001979      0.000631
      1.71295      5.33076      6.19983         0.000927     -0.000314     -0.004388
      1.35514      2.35958      3.36408         0.002155     -0.002783      0.002818
      2.07574      1.74753      0.03184         0.000557      0.000644     -0.002731
      0.00219      7.30663      7.57713        -0.007169     -0.000025     -0.001057
      2.90955      7.02811      8.54448        -0.002056     -0.001301     -0.000465
      2.41803      0.98369      7.50546        -0.001595     -0.001777      0.003031
      6.24440      6.25925      6.41750         0.000847      0.001548      0.001939
      3.76869      1.23333      1.27714         0.002153      0.001556     -0.002207
      7.45576      3.35755      4.35134         0.007169     -0.000025      0.001057
      6.53930      1.89281      1.45303         0.004245     -0.000153      0.000510
      0.89033      6.65041      0.53261         0.000351     -0.002436      0.002591
      5.17016      0.21519      4.01690         0.001870     -0.000109     -0.002207
      3.54864      6.21773      2.18315        -0.001582      0.001979     -0.000631
      0.18531      4.33284      7.39512        -0.001942     -0.000104     -0.000229
      4.54841      3.07903      3.38400         0.002056     -0.001301      0.000465
      3.68926      5.18241     10.65133        -0.002153      0.001556      0.002207
      5.37510      1.11483      8.66132        -0.000663     -0.003680     -0.001151
      2.28779      4.16428      7.91157        -0.001870     -0.000109      0.002207
      5.21486      3.24505      8.29488        -0.001244     -0.000383     -0.000689
      1.28245      4.52882      0.23501         0.001555      0.000296     -0.002181
      5.38221      5.69662     11.89663        -0.000557      0.000644      0.002731
      6.56762      2.70133     11.39587        -0.000351     -0.002436     -0.002591
      2.24309      7.19414      3.63360         0.001244     -0.000383      0.000689
      5.03993      4.93277      4.42301         0.001595     -0.001777     -0.003031
      5.74501      1.38168      5.72865        -0.000927     -0.000314      0.004388
      0.41690      1.99577      9.30002        -0.001939      0.001429     -0.000440
      7.04106      5.94485      2.62845         0.001939      0.001429      0.000440
      6.10281      6.30866      8.56439        -0.002155     -0.002783     -0.002818
      2.96622      7.88232     11.52282        -0.002093     -0.001144      0.000932
      3.63490      7.38020      6.53296        -0.002086      0.003634      0.001606
      1.21356      2.31016      5.51097        -0.000847      0.001548     -0.001939
      5.43427      7.48717      1.78216        -0.001480     -0.000031      0.000392
      3.19704      1.16745      4.87562         0.001372      0.000476     -0.000856
      4.72759      7.31065     10.12534        -0.000239     -0.000852      0.000219
      4.26091      5.11654      7.05285        -0.001372      0.000476      0.000856
      2.02368      3.53809     10.14632         0.001480     -0.000031     -0.000392
      2.73036      3.36157      1.80314         0.000239     -0.000852     -0.000219
      0.12362      5.90424      4.69409         0.001905     -0.000977     -0.000405
      1.00883      0.05996      9.89266        -0.001156      0.001964      0.001807
      7.33433      1.95515      7.23438        -0.001905     -0.000977      0.000405
      6.44913      4.00904      2.03581         0.001156      0.001964     -0.001807
 -----------------------------------------------------------------------------------
    total drift:                               -0.000000     -0.017458      0.000001
```

The levels, in eV, are:

```
on the mesh  k = 0.0000 0.0000 0.5000  highest filled 0.9735  lowest empty 4.0064
on the mesh  k = 0.0000 0.0000 0.0000  highest filled 0.9548  lowest empty 3.9620
at an edge   k = 0.3333 0.0000 0.0000  highest filled 0.9695  lowest empty 3.9743
at an edge   k = 0.0000 0.0000 0.0000  highest filled 0.9547  lowest empty 3.9619
```

The gap is 3.9619 − 0.9735 = 2.9884 eV.

At a misfit of +2.0% the points were:

```
point 1
DAV:  10    -0.592894106756E+03   -0.15245E-05   -0.16530E-06  3150   0.707E-03
   1 F= -.59289411E+03 E0= -.59289411E+03  d E =-.227893E-86
  in kB     -50.04340   -58.40058   -34.07871     0.00000     0.00000     3.63896
  largest force 1414.8 meV/Å
point 2
DAV:  11    -0.593303666254E+03   -0.71571E-06   -0.49526E-06  3510   0.966E-03
   1 F= -.59330367E+03 E0= -.59330367E+03  d E =-.233961E-92
  in kB     -13.87018   -15.09524    -8.68413     0.00000     0.00000     0.33029
  largest force 40.6 meV/Å
point 3
DAV:  10    -0.593324216422E+03    0.16390E-05   -0.71888E-06  4200   0.171E-02
   1 F= -.59332422E+03 E0= -.59332422E+03  d E =-.562821-104
  in kB     -10.07204   -11.82538    -4.14977     0.00000     0.00000     0.18868
  largest force 55.6 meV/Å
point 4
DAV:   9    -0.593325621831E+03   -0.67092E-06   -0.56691E-06  3660   0.118E-02
   1 F= -.59332562E+03 E0= -.59332562E+03  d E =-.406936-107
  in kB      -9.42259   -11.28033    -3.23153     0.00000     0.00000    -0.01445
  largest force 61.2 meV/Å
point 5
DAV:   7    -0.593326209091E+03    0.22261E-05   -0.16575E-05  4980   0.235E-02
   1 F= -.59332621E+03 E0= -.59332621E+03  d E =-.622708-103
  in kB      -9.20277   -11.21537    -3.62564     0.00000     0.00000    -0.03328
  largest force 20.8 meV/Å
point 6
DAV:   9    -0.593325860638E+03    0.24581E-05   -0.66440E-06  3495   0.128E-02
   1 F= -.59332586E+03 E0= -.59332586E+03  d E =-.569270E-99
  in kB      -9.16975   -11.47254    -3.90600     0.00000     0.00000    -0.00612
  largest force 31.0 meV/Å
point 7
DAV:   7    -0.593326424001E+03    0.29636E-05   -0.19970E-05  4830   0.240E-02
   1 F= -.59332642E+03 E0= -.59332642E+03  d E =-.637994-101
  in kB      -9.37165   -11.54598    -3.87790     0.00000     0.00000    -0.05902
  largest force 9.6 meV/Å
point 8
DAV:  11    -0.593292384667E+03    0.13539E-05   -0.75791E-06  4200   0.181E-02
   1 F= -.59329238E+03 E0= -.59329238E+03  d E =-.187653E-13
  in kB     -11.33370   -12.18951    -5.01772     0.00000     0.00000     0.10934
  largest force 247.5 meV/Å
point 9
DAV:  11    -0.593325877896E+03    0.25990E-05   -0.81120E-06  4230   0.161E-02
   1 F= -.59332588E+03 E0= -.59332588E+03  d E =-.766669-105
  in kB      -9.16408   -11.04328    -3.12941     0.00000     0.00000    -0.12127
  largest force 42.6 meV/Å
point 10
DAV:   9    -0.593326543914E+03    0.15167E-06   -0.82396E-06  3555   0.120E-02
   1 F= -.59332654E+03 E0= -.59332654E+03  d E =-.351368-102
  in kB      -9.19857   -11.30929    -3.57992     0.00000     0.00000    -0.05018
  largest force 7.9 meV/Å
```

The last point's cell, positions and forces are:

```
  volume of cell :      763.92
      direct lattice vectors                 reciprocal lattice vectors
     8.075625110 -0.000000000  0.016675404     0.123823531 -0.000000000  0.002853583
     0.000000000  8.220540300  0.000000000     0.000000000  0.121646505  0.000000000
    -0.265179086  0.000000000 11.506728745    -0.000179443  0.000000000  0.086901537

 POSITION                                       TOTAL-FORCE (eV/Angst)
 -----------------------------------------------------------------------------------
     -0.20015      2.22027      9.58077        -0.000262     -0.000183     -0.000182
      8.01060      6.33054      1.94264         0.000262     -0.000183      0.000182
      3.19654      1.06322      0.30831         0.001802     -0.000792     -0.003099
      0.78710      2.80509      4.18733         0.001582     -0.000662      0.003074
      3.20223      8.01790      7.18344         0.000191     -0.000827     -0.000070
      7.02335      6.91536      7.33607        -0.001582     -0.000662     -0.003074
      5.06312      2.32430      8.58679        -0.002557      0.002216      0.001661
      4.61391      5.17349     11.21509        -0.001802     -0.000792      0.003099
      0.92994      5.90624     11.24997        -0.001250     -0.002612      0.000448
      6.88051      1.79597      0.27344         0.001250     -0.002612     -0.000448
      2.74732      6.43457      2.93661         0.002557      0.002216     -0.001661
      6.32860      0.72284      4.59409        -0.001805     -0.000688     -0.000778
      4.60822      3.90763      4.33996        -0.000191     -0.000827      0.000070
      1.48184      4.83311      6.92932         0.001805     -0.000688      0.000778
      4.71553      4.13417      0.40659        -0.000278      0.002225     -0.000275
      1.10543      6.12294      9.99654         0.003110     -0.002141     -0.006922
      2.16590      5.32054      3.08907         0.003462      0.000866     -0.001003
      6.47393      0.62623     11.38445         0.001528     -0.000402     -0.001731
      7.51154      0.41555      4.38639         0.001834     -0.000113     -0.001264
      3.87787      3.50594      5.25797         0.002802      0.001521     -0.002756
      4.07964      2.39462      9.33527         0.004251      0.000596     -0.002634
      1.77845      5.62641      5.96406         0.001276      0.000936     -0.000623
      1.36045      2.54262      3.12621         0.001532     -0.001021     -0.000468
      2.25611      1.85233      0.03230        -0.000828      0.000512     -0.000435
     -0.00123      7.61028      7.28330         0.000223      0.000265     -0.001159
      3.11537      7.32031      8.25098         0.000553      0.000183     -0.000792
      2.55713      0.85412      7.08202         0.003402     -0.003496     -0.000923
      6.55597      6.46700      6.25395         0.000272      0.000496     -0.001740
      3.95697      1.30289      1.25545         0.001266      0.000132     -0.001287
      7.81167      3.50001      4.24011        -0.000223      0.000265      0.001159
      6.70502      2.01267      1.52686        -0.003110     -0.002141      0.006922
      0.89639      6.84282      0.49163        -0.001486      0.003059      0.005735
      5.39496      0.30521      3.90323        -0.000172     -0.000516     -0.000726
      3.73081      6.50489      2.18814        -0.004251      0.000596      0.002634
      0.29891      4.52582      7.13701        -0.001834     -0.000113      0.001264
      4.69507      3.21004      3.27242        -0.000553      0.000183      0.000792
      3.85348      5.41316     10.26795        -0.001266      0.000132      0.001287
      5.64455      1.21027      8.43434        -0.003462      0.000866      0.001003
      2.41549      4.41548      7.62017         0.000172     -0.000516      0.000726
      5.51829      3.33051      7.98804        -0.002793     -0.001470      0.000240
      1.33652      4.73650      0.13896        -0.001528     -0.000402      0.001731
      5.55434      5.96260     11.49110         0.000828      0.000512      0.000435
      6.91405      2.73255     11.03177         0.001486      0.003059     -0.005735
      2.29215      7.44078      3.53536         0.002793     -0.001470     -0.000240
      5.25331      4.96439      4.44138        -0.003402     -0.003496      0.000923
      6.03200      1.51614      5.55934        -0.001276      0.000936      0.000623
      0.53105      2.02315      8.95537         0.000042      0.000579     -0.000473
      7.27940      6.13342      2.56803        -0.000042      0.000579      0.000473
      6.45000      6.65289      8.39720        -0.001532     -0.001021      0.000468
      3.09491      0.02390     11.11682         0.000278      0.002225      0.000275
      3.93258      7.61621      6.26544        -0.002802      0.001521      0.002756
      1.25448      2.35673      5.26945        -0.000272      0.000496      0.001740
      5.62630      7.75119      1.75821         0.000889      0.002021     -0.000499
      3.30446      1.19742      4.66688         0.000742     -0.000773      0.000270
      4.94600      7.65274      9.80822        -0.000610     -0.000273     -0.000186
      4.50598      5.30769      6.85652        -0.000742     -0.000773     -0.000270
      2.18415      3.64092      9.76519        -0.000889      0.002021      0.000499
      2.86445      3.54247      1.71519         0.000610     -0.000273      0.000186
      0.15741      6.16730      4.52122        -0.001385     -0.000908     -0.000266
      1.17962      0.06588      9.48574        -0.000551      0.001270     -0.000649
      7.65304      2.05703      7.00219         0.001385     -0.000908      0.000266
      6.63082      4.17615      2.03766         0.000551      0.001270      0.000649
 -----------------------------------------------------------------------------------
    total drift:                                0.000000      0.016798      0.000000
```

The levels, in eV, are:

```
on the mesh  k = 0.5000 0.0000 0.0000  highest filled 0.6212  lowest empty 3.6372
on the mesh  k = 0.0000 0.0000 0.0000  highest filled 0.5935  lowest empty 3.5793
at an edge   k = 0.3333 0.0000 0.0000  highest filled 0.6127  lowest empty 3.6221
at an edge   k = 0.0000 0.0000 0.0000  highest filled 0.5935  lowest empty 3.5793
```

The gap is 3.5793 − 0.6212 = 2.9581 eV.

The stress that the unstrained cell keeps does work on any strain, which would favour one sign. So the strain energy is the energy less V₀ σ₀:ε, where ε is the whole strain of the relaxed cell. Together, the points are:

| misfit (%) | energy (meV/atom) | strain energy (meV/atom) | from the elastic tensor (meV/atom) | mean tension in the plane (GPa) | strain along the normal (%) | space group | gap (eV) |
| --- | --- | --- | --- | --- | --- | --- | --- |
| -2.0 | 1.27 | 1.25 | 1.14 | -0.875 | 1.90 | P21 | 2.988 |
| 0.0 | 0.00 | 0.00 | 0.00 | 0.000 | 0.00 | P21 | 2.974 |
| 2.0 | 1.05 | 1.07 | 1.14 | 0.666 | -1.82 | P21 | 2.958 |

The elastic tensor gives this plane a biaxial modulus M of 37.8 GPa, an energy of M e² per volume, and a strain along the normal of -0.95 e. The strain energies depart from that as the response stops being linear.

A strain can split a band edge or change which band it is, so the gap's slope is given for each side, from the unstrained point and the nearest other. For each 1% by which the misfit rises it is -7 meV when squeezed and -8 meV when stretched.

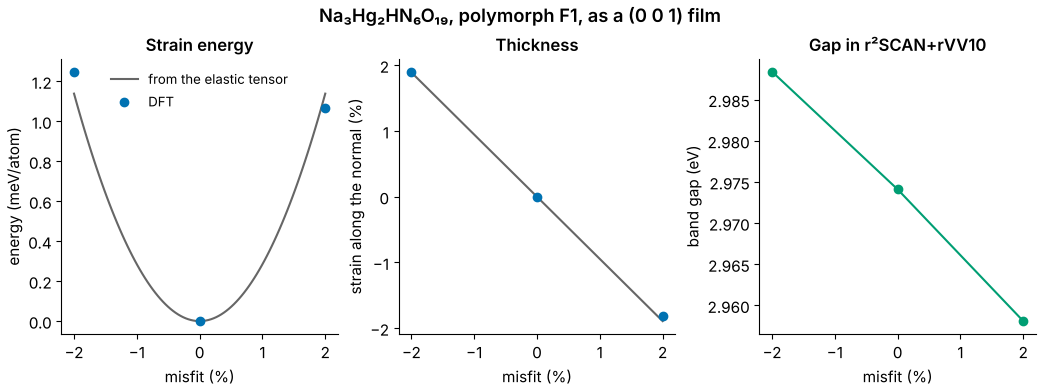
The strain energy of polymorph F1 when its (0 0 1) plane is stretched or squeezed equally in all directions (left), and its strain along the normal (middle) and its gap in DFT (right). The grey lines are what the elastic tensor predicts.

### How far to trust it

The error bars are those of the fits, and leave out the functional's error and the effect of temperature. These runs follow this polymorph alone, in its own cell and symmetry, so they would miss most transitions. These gaps are those of r²SCAN+rVV10, which are usually too small, so their changes mean more than their sizes.

## Ideal strength of Na3Hg2HN6O19, polymorph F1

The ideal strength is the highest stress that a perfect crystal bears before it gives way. A real one fails at its flaws far sooner, but the ideal strength sets the limit, and shows which bonds go first and whether shear or tension is the easier way to fail.

The values are for this polymorph's structure F1-1.

The settings and the unstrained structure are those of the elastic constants: VASP with plane waves up to 600 eV and r²SCAN+rVV10, in a cell of 62 atoms with a 2×2×2 k-mesh. There is no spin polarisation or spin–orbit coupling. A load is applied in steps, each to the last one's relaxed cell. One strain is imposed, and the other five and the atoms relax until those stresses match the unstrained cell's, to forces under 10 meV/Å, or 20 after eight points. A relaxation starts from a guess in the open learned potential PET-OMat, where that stays near the start. That guess could break a bond too soon, so where the stress falls by over 3% straight after its highest, the step is done again without it. A load ends once its stress has fallen by about 2% from its highest, or after twelve steps, or at a step that doesn't settle. So only the first peak is found, which may be a slip or a change of structure rather than a fracture. The first pull is across the most widely spaced planes. The shear slides the most widely spaced planes along their shortest repeat, in one sense only. The cell keeps whatever symmetry the load leaves it, so a weaker way of failing that breaks that symmetry, or needs a larger cell, would be missed. The numbers of k-points and of points in the Fourier grids stay as they were, so along a stretch the k-mesh gets finer and the grids coarser.

For each point the listings have VASP's last cycle, its energy in eV and its stress, and then the largest force. The stress is in kbar, in the order xx, yy, zz, xy, yz, zx, and is positive in compression. In the tables it is multiplied by −0.1 and resolved on the load. It is the true stress, and the strain is the engineering one. Normal stresses first have the finite basis's offset taken off, which is 0.376 GPa, with tension positive, times the unstrained volume over the cell's own. The unstrained cell keeps a stress of 0.002 -0.020 -0.003 0.000 0.004 0.000 GPa, with tension positive and in the order xx, yy, zz, yz, xz, xy. Indices are the conventional cell's, and Cartesian directions refer to the frame that has x along a and y along b. The unstrained cell's last point was:

```
DAV:  14    -0.593391452598E+03   -0.24302E-08   -0.19227E-10  2430   0.861E-05
   1 F= -.59339145E+03 E0= -.59339145E+03  d E =-.389299E-28
  in kB      -3.78137    -3.56521    -3.73075     0.00000     0.00000    -0.03539
```

Gaps are followed on the k-mesh alone, whose points are in the calculated cell's reciprocal vectors, so the true one may be smaller.

The levels, in eV, are:

```
on the mesh  k = 0.5000 0.0000 0.0000  highest filled 0.7907  lowest empty 3.8030
on the mesh  k = 0.0000 0.0000 0.0000  highest filled 0.7663  lowest empty 3.7648
```

The gap is 3.7648 − 0.7907 = 2.9741 eV.

### The pull across (0 0 1)

In Cartesian axes the pull is along (0.00, 0.00, 1.00). Each step adds a strain of 4% to the last cell.

Step 1:

```
point 1
DAV:  10    -0.592520544218E+03   -0.10397E-05   -0.16105E-06  3120   0.765E-03
   1 F= -.59252054E+03 E0= -.59252054E+03  d E =-.371615E-91
  in kB     -32.49406   -33.23948   -92.95744     0.00000     0.00000     7.96762
  largest force 2174.0 meV/Å
point 2
DAV:  11    -0.593252912665E+03   -0.89227E-06   -0.30172E-06  3330   0.930E-03
   1 F= -.59325291E+03 E0= -.59325291E+03  d E =-.156204E-26
  in kB      -7.40947    -6.48926   -17.31477     0.00000     0.00000    -0.52616
  largest force 250.6 meV/Å
point 3
DAV:  15    -0.593283994799E+03   -0.17193E-05   -0.10777E-05  4395   0.136E-02
   1 F= -.59328399E+03 E0= -.59328399E+03  d E =-.761064E-24
  in kB      -4.31673    -4.13291   -16.53439     0.00000     0.00000     0.05076
  largest force 96.2 meV/Å
point 4
DAV:  11    -0.593287576169E+03   -0.33736E-06   -0.33428E-06  3000   0.822E-03
   1 F= -.59328758E+03 E0= -.59328758E+03  d E =-.330691E-23
  in kB      -3.66500    -3.01250   -15.51212     0.00000     0.00000     0.14556
  largest force 42.6 meV/Å
point 5
DAV:   7    -0.593288491822E+03   -0.26834E-06   -0.20606E-05  6270   0.210E-02
   1 F= -.59328849E+03 E0= -.59328849E+03  d E =-.322287E-19
  in kB      -3.90269    -3.78350   -15.14787     0.00000     0.00000     0.00500
  largest force 27.2 meV/Å
point 6
DAV:   9    -0.593288398589E+03    0.12576E-05   -0.57106E-06  3525   0.117E-02
   1 F= -.59328840E+03 E0= -.59328840E+03  d E =-.577823E-17
  in kB      -3.70595    -3.52361   -14.54561     0.00000     0.00000     0.02410
  largest force 17.4 meV/Å
point 7
DAV:   8    -0.593288792711E+03    0.89889E-06   -0.21311E-06  2880   0.763E-03
   1 F= -.59328879E+03 E0= -.59328879E+03  d E =-.458413E-17
  in kB      -3.78417    -3.47498   -14.72530     0.00000     0.00000    -0.06903
  largest force 18.3 meV/Å
point 8
DAV:   8    -0.593288793355E+03    0.15793E-05   -0.30838E-06  3285   0.111E-02
   1 F= -.59328879E+03 E0= -.59328879E+03  d E =-.408217E-17
  in kB      -3.74392    -3.45723   -14.93754     0.00000     0.00000    -0.06205
  largest force 10.9 meV/Å
point 9
DAV:   8    -0.593288677134E+03   -0.30177E-06   -0.22676E-06  3390   0.116E-02
   1 F= -.59328868E+03 E0= -.59328868E+03  d E =-.595119E-18
  in kB      -3.66689    -3.42656   -14.93873     0.00000     0.00000    -0.02984
  largest force 7.0 meV/Å
```

The last point's cell, positions and forces are:

```
  volume of cell :      756.41
      direct lattice vectors                 reciprocal lattice vectors
     7.761049372 -0.000000000 -0.000626692     0.128848793  0.000000000  0.002944844
    -0.000000000  7.995917764  0.000000000     0.000000000  0.125063817  0.000000000
    -0.278580992  0.000000000 12.189039302     0.000006625  0.000000000  0.082041072

 POSITION                                       TOTAL-FORCE (eV/Angst)
 -----------------------------------------------------------------------------------
      7.43630      2.23089     10.06008        -0.001681     -0.000019      0.001696
      0.04617      6.22885      2.12833         0.001681     -0.000019     -0.001696
      3.04857      1.03928      0.27014         0.001971     -0.002813     -0.000796
      0.79698      2.69244      4.50035         0.002165     -0.000342     -0.001736
      2.98464      7.85047      7.70484        -0.003510     -0.001937      0.002670
      6.68549      6.69040      7.68806        -0.002165     -0.000342      0.001736
      4.81557      2.24714      9.05658         0.004179     -0.002473     -0.001447
      4.43390      5.03724     11.91828        -0.001971     -0.002813      0.000796
      0.85041      5.78773     11.99927        -0.001303      0.000222      0.001970
      6.63206      1.78978      0.18914         0.001303      0.000222     -0.001970
      2.66690      6.24510      3.13183        -0.004179     -0.002473      0.001447
      6.11051      0.64159      4.88710        -0.000182      0.001818      0.002548
      4.49783      3.85251      4.48357         0.003510     -0.001937     -0.002670
      1.37195      4.63955      7.30131         0.000182      0.001818     -0.002548
      4.49562      4.03311      0.45737        -0.000436      0.002463     -0.002407
      0.92911      5.97261     10.72038         0.000234      0.000384      0.000636
      2.09648      5.12319      3.29652         0.001897      0.003896      0.001234
      6.19134      0.62623     11.98145        -0.001498     -0.002131     -0.000904
      7.30137      0.35349      4.68264         0.001068      0.000802     -0.000179
      3.82972      3.41531      5.43492        -0.000810     -0.003887     -0.001813
      3.89862      2.34159      9.88031        -0.001142      0.002693      0.004101
      1.69171      5.36355      6.29560         0.000045     -0.002819      0.004339
      1.43863      2.35964      3.49952         0.000848      0.000047      0.001843
      1.81558      1.81224     12.18583         0.000884      0.001347      0.000322
     -0.02024      7.37355      7.77166        -0.000819     -0.002396      0.000465
      2.89355      7.14770      8.76792         0.003474      0.001082     -0.005948
      2.41378      0.95467      7.63509         0.000947      0.004320      0.002945
      6.27915      6.32522      6.55079         0.000472      0.002076      0.003697
      3.76885      1.26648      1.25496        -0.002292     -0.001368     -0.001760
      7.50271      3.37559      4.41675         0.000819     -0.002396     -0.000465
      6.55336      1.97465      1.46804        -0.000234      0.000384     -0.000636
      0.89900      6.73859      0.55638         0.001301     -0.001055     -0.002370
      5.19857      0.25725      4.14722         0.000583      0.001183      0.001120
      3.58385      6.33954      2.30811         0.001142      0.002693     -0.004101
      0.18110      4.35145      7.50577        -0.001068      0.000802      0.000179
      4.58892      3.14974      3.42050        -0.003474      0.001082      0.005948
      3.71362      5.26444     10.93345         0.002292     -0.001368      0.001760
      5.38599      1.12523      8.89190        -0.001897      0.003896     -0.001234
      2.28390      4.25521      8.04120        -0.000583      0.001183     -0.001120
      5.22384      3.22823      8.39105         0.000400     -0.000822      0.000761
      1.29113      4.62419      0.20696         0.001498     -0.002131      0.000904
      5.66689      5.81020      0.00258        -0.000884      0.001347     -0.000322
      6.58347      2.74063     11.63204        -0.001301     -0.001055      0.002370
      2.25863      7.22618      3.79736        -0.000400     -0.000822     -0.000761
      5.06869      4.95263      4.55332        -0.000947      0.004320     -0.002945
      5.79076      1.36559      5.89281        -0.000045     -0.002819     -0.004339
      0.43206      2.01422      9.47890         0.004078      0.003263     -0.001529
      7.05041      6.01218      2.70951        -0.004078      0.003263      0.001529
      6.04384      6.35760      8.68890        -0.000848      0.000047     -0.001843
      2.98685      0.03515     11.73104         0.000436      0.002463      0.002407
      3.65275      7.41327      6.75350         0.000810     -0.003887      0.001813
      1.20332      2.32726      5.63762        -0.000472      0.002076     -0.003697
      5.44647      7.64029      1.87377         0.000587      0.000339      0.002245
      3.19178      1.12187      5.06767        -0.000726      0.001614     -0.000131
      4.76145      7.38588     10.34573        -0.001322     -0.001964     -0.002028
      4.29069      5.11983      7.12075         0.000726      0.001614      0.000131
      2.03600      3.64233     10.31464        -0.000587      0.000339     -0.002245
      2.72102      3.38792      1.84268         0.001322     -0.001964      0.002028
      0.11654      5.93125      4.77053        -0.000027      0.001253      0.000390
      1.02777      0.08785     10.10950        -0.001664     -0.004774     -0.000425
      7.36593      1.93329      7.41788         0.000027      0.001253     -0.000390
      6.45470      4.08581      2.07891         0.001664     -0.004774      0.000425
 -----------------------------------------------------------------------------------
    total drift:                               -0.000000      0.001799     -0.000001
```

The levels, in eV, are:

```
on the mesh  k = 0.5000 0.0000 0.0000  highest filled 0.7266  lowest empty 3.6741
on the mesh  k = 0.0000 0.0000 0.0000  highest filled 0.7000  lowest empty 3.6452
```

The gap is 3.6452 − 0.7266 = 2.9186 eV.

Step 2:

```
point 1
DAV:  10    -0.592196843923E+03   -0.60654E-06   -0.20321E-06  2880   0.942E-03
   1 F= -.59219684E+03 E0= -.59219684E+03  d E =-.285187E-86
  in kB     -30.95311   -32.84490  -103.94085     0.00000     0.00000     7.22938
  largest force 2069.2 meV/Å
point 2
DAV:  12    -0.592954988633E+03   -0.29514E-05   -0.28929E-06  2992   0.119E-02
   1 F= -.59295499E+03 E0= -.59295499E+03  d E =-.643132E-90
  in kB      -6.34873    -5.89082   -25.00112     0.00000     0.00000    -0.46606
  largest force 310.7 meV/Å
point 3
DAV:  14    -0.592981758216E+03    0.14254E-05   -0.65399E-06  3512   0.218E-02
   1 F= -.59298176E+03 E0= -.59298176E+03  d E =-.180377E-87
  in kB      -4.44333    -4.56173   -26.99252     0.00000     0.00000    -0.03392
  largest force 112.7 meV/Å
point 4
DAV:  11    -0.592984631558E+03   -0.98240E-07   -0.48529E-06  2960   0.956E-03
   1 F= -.59298463E+03 E0= -.59298463E+03  d E =-.728836E-86
  in kB      -3.87943    -2.86522   -25.59384     0.00000     0.00000     0.21798
  largest force 76.6 meV/Å
point 5
DAV:   8    -0.592986021741E+03    0.23347E-05   -0.88053E-06  4256   0.186E-02
   1 F= -.59298602E+03 E0= -.59298602E+03  d E =-.567827E-85
  in kB      -3.98070    -3.77878   -24.56596     0.00000     0.00000     0.03378
  largest force 40.9 meV/Å
point 6
DAV:   8    -0.592986966267E+03    0.74449E-06   -0.87787E-06  3800   0.159E-02
   1 F= -.59298697E+03 E0= -.59298697E+03  d E =-.364552E-80
  in kB      -3.64449    -3.47139   -24.38788     0.00000     0.00000    -0.09533
  largest force 20.0 meV/Å
point 7
DAV:  12    -0.592915463107E+03   -0.58308E-06   -0.26068E-05  5080   0.337E-02
   1 F= -.59291546E+03 E0= -.59291546E+03  d E =-.144957E-66
  in kB      -2.03484    -3.66450   -23.41571     0.00000     0.00000    -0.81077
  largest force 280.1 meV/Å
point 8
DAV:  14    -0.592985410094E+03   -0.13737E-05   -0.26036E-06  2720   0.103E-02
   1 F= -.59298541E+03 E0= -.59298541E+03  d E =-.171542E-77
  in kB      -3.34589    -2.81757   -24.28361     0.00000     0.00000    -0.37273
  largest force 88.0 meV/Å
point 9
DAV:   8    -0.592986859495E+03    0.16620E-05   -0.12799E-05  4512   0.235E-02
   1 F= -.59298686E+03 E0= -.59298686E+03  d E =-.103349E-78
  in kB      -3.66997    -3.41236   -24.62175     0.00000     0.00000    -0.14890
  largest force 33.5 meV/Å
point 10
DAV:   7    -0.592986968249E+03   -0.91048E-06   -0.65927E-06  3176   0.123E-02
   1 F= -.59298697E+03 E0= -.59298697E+03  d E =-.750393E-80
  in kB      -3.45328    -3.27088   -24.49127     0.00000     0.00000    -0.07756
  largest force 25.2 meV/Å
point 11
DAV:  10    -0.592986972896E+03    0.23583E-06   -0.46688E-06  2832   0.114E-02
   1 F= -.59298697E+03 E0= -.59298697E+03  d E =-.306215E-80
  in kB      -4.05382    -3.75001   -24.54296     0.00000     0.00000    -0.10398
  largest force 33.7 meV/Å
point 12
DAV:   8    -0.592986940657E+03    0.11021E-05   -0.41427E-06  3120   0.139E-02
   1 F= -.59298694E+03 E0= -.59298694E+03  d E =-.449133E-80
  in kB      -3.63653    -3.42484   -24.45058     0.00000     0.00000    -0.08437
  largest force 7.7 meV/Å
```

The last point's cell, positions and forces are:

```
  volume of cell :      766.50
      direct lattice vectors                 reciprocal lattice vectors
     7.637028162  0.000000000  0.004881381     0.130939236  0.000000000  0.002738306
    -0.000000000  7.917506207  0.000000000    -0.000000000  0.126302395  0.000000000
    -0.265098995 -0.000000000 12.676397492    -0.000050422 -0.000000000  0.078885711

 POSITION                                       TOTAL-FORCE (eV/Angst)
 -----------------------------------------------------------------------------------
      7.27820      2.25396     10.40131         0.000007      0.000388     -0.000335
      0.09372      6.21272      2.27997        -0.000007      0.000388      0.000335
      2.98826      1.04771      0.24442         0.000123      0.000496      0.000388
      0.82906      2.62545      4.66405         0.000250     -0.000862     -0.003078
      2.88714      7.79629      8.07295         0.000442     -0.000072      0.002404
      6.54287      6.58420      8.01723        -0.000250     -0.000862      0.003078
      4.72862      2.21059      9.37454        -0.001186     -0.000658     -0.000035
      4.38367      5.00647     12.43686        -0.000123      0.000496     -0.000388
      0.83763      5.77073     12.51785         0.000814     -0.000524     -0.000356
      6.53430      1.81197      0.16343        -0.000814     -0.000524      0.000356
      2.64331      6.16935      3.30674         0.001186     -0.000658      0.000035
      6.06371      0.60641      5.15421         0.001543      0.001421      0.002325
      4.48479      3.83753      4.60832        -0.000442     -0.000072     -0.002404
      1.30822      4.56516      7.52707        -0.001543      0.001421     -0.002325
      4.41574      4.02580      0.51244        -0.000241     -0.000454      0.000268
      0.87627      5.95432     11.22816         0.000611     -0.000481     -0.001523
      2.05334      5.04839      3.41612        -0.002317     -0.004633     -0.000003
      6.09536      0.64802     12.45743         0.000347     -0.000963     -0.000168
      7.24793      0.27409      4.97291         0.002756     -0.002336      0.001672
      3.83879      3.34270      5.54751        -0.003614     -0.000672      0.006814
      3.82623      2.33671     10.21016        -0.002488      0.000016      0.001787
      1.62807      5.25376      6.49815        -0.000878      0.002129     -0.001795
      1.50493      2.25908      3.69711         0.000895     -0.000350     -0.002199
      1.77483      1.82854     12.65239         0.000432     -0.000163      0.000165
     -0.03305      7.25354      8.16685         0.001366      0.000088      0.000426
      2.80197      7.15911      9.17078        -0.000907     -0.004056      0.005650
      2.33823      0.98974      7.94573        -0.003729      0.006334     -0.002273
      6.17619      6.27395      6.85407        -0.001095     -0.000804     -0.002840
      3.68598      1.24557      1.25452        -0.000801     -0.000544     -0.000130
      7.40498      3.29479      4.51443        -0.001366      0.000088     -0.000426
      6.49566      1.99557      1.45312        -0.000611     -0.000481      0.001523
      0.89674      6.71976      0.59152        -0.000776      0.001095      0.001136
      5.16142      0.29534      4.36836        -0.002697      0.000232     -0.002524
      3.54570      6.29546      2.47112         0.002488      0.000016     -0.001787
      0.12400      4.23284      7.70837        -0.002756     -0.002336     -0.001672
      4.56996      3.20036      3.51049         0.000907     -0.004056     -0.005650
      3.68595      5.20433     11.42676         0.000801     -0.000544      0.000130
      5.31859      1.08964      9.26516         0.002317     -0.004633      0.000003
      2.21051      4.25410      8.31292         0.002697      0.000232      0.002524
      5.10476      3.15360      8.64234         0.000387      0.004855     -0.003319
      1.27657      4.60677      0.22385        -0.000347     -0.000963      0.000168
      5.59710      5.78729      0.02888        -0.000432     -0.000163     -0.000165
      6.47519      2.76100     12.08976         0.000776      0.001095     -0.001136
      2.26717      7.11236      4.03894        -0.000387      0.004855      0.003319
      5.03370      4.94849      4.73555         0.003729      0.006334      0.002273
      5.74386      1.29501      6.18313         0.000878      0.002129      0.001795
      0.41822      2.01970      9.85277         0.000357     -0.001238      0.000594
      6.95371      5.97846      2.82851        -0.000357     -0.001238     -0.000594
      5.86700      6.21783      8.98417        -0.000895     -0.000350      0.002199
      2.95619      0.06705     12.16884         0.000241     -0.000454     -0.000268
      3.53314      7.30145      7.13377         0.003614     -0.000672     -0.006814
      1.19574      2.31519      5.82721         0.001095     -0.000804      0.002840
      5.37213      7.63716      2.01065         0.000397     -0.000297      0.001085
      3.15180      1.04954      5.38002        -0.000629     -0.003344      0.000290
      4.69666      7.29467     10.75298         0.001458      0.000269     -0.000153
      4.22012      5.00830      7.30126         0.000629     -0.003344     -0.000290
      1.99980      3.67841     10.67063        -0.000397     -0.000297     -0.001085
      2.67527      3.33592      1.92830        -0.001458      0.000269      0.000153
      0.06742      5.78322      4.93651         0.003312      0.005369      0.001431
      0.94641      0.11401     10.57495         0.000281     -0.000241     -0.003697
      7.30451      1.82447      7.74477        -0.003312      0.005369     -0.001431
      6.42552      4.07276      2.10633        -0.000281     -0.000241      0.003697
 -----------------------------------------------------------------------------------
    total drift:                               -0.000000     -0.000890      0.000000
```

The levels, in eV, are:

```
on the mesh  k = 0.5000 0.0000 0.0000  highest filled 0.6541  lowest empty 3.5089
on the mesh  k = 0.0000 0.0000 0.0000  highest filled 0.6229  lowest empty 3.4907
```

The gap is 3.4907 − 0.6541 = 2.8366 eV.

Step 3:

```
point 1
DAV:  10    -0.591698891497E+03   -0.27219E-06   -0.20093E-06  2880   0.915E-03
   1 F= -.59169889E+03 E0= -.59169889E+03  d E =-.165690E-27
  in kB     -29.46330   -32.78212  -113.38584     0.00000     0.00000     5.64316
  largest force 2011.0 meV/Å
point 2
DAV:  12    -0.592487585617E+03   -0.22984E-05   -0.13891E-05  4216   0.180E-02
   1 F= -.59248759E+03 E0= -.59248759E+03  d E =-.718687E-59
  in kB      -5.29158    -5.52482   -30.51074     0.00000     0.00000    -0.46248
  largest force 394.6 meV/Å
point 3
DAV:  13    -0.592529360997E+03   -0.21963E-05   -0.20026E-05  4968   0.276E-02
   1 F= -.59252936E+03 E0= -.59252936E+03  d E =-.174808E-65
  in kB      -5.27196    -5.06530   -32.28005     0.00000     0.00000    -0.21699
  largest force 149.6 meV/Å
point 4
DAV:  11    -0.592542209923E+03   -0.59312E-06   -0.30882E-06  3128   0.900E-03
   1 F= -.59254221E+03 E0= -.59254221E+03  d E =-.654751E-63
  in kB      -3.99958    -2.25301   -30.60154     0.00000     0.00000     0.15870
  largest force 149.7 meV/Å
point 5
DAV:  11    -0.592553699559E+03   -0.23891E-06   -0.37629E-06  3208   0.890E-03
   1 F= -.59255370E+03 E0= -.59255370E+03  d E =-.158735E-57
  in kB      -4.87763    -3.86603   -28.02103     0.00000     0.00000    -0.00196
  largest force 243.3 meV/Å
point 6
DAV:  12    -0.592563999152E+03   -0.29461E-05   -0.75650E-06  3416   0.138E-02
   1 F= -.59256400E+03 E0= -.59256400E+03  d E =-.100416E-51
  in kB      -2.55761    -2.93522   -23.66644     0.00000     0.00000     0.15526
  largest force 101.8 meV/Å
point 7
DAV:  10    -0.592567912002E+03   -0.23375E-06   -0.15667E-05  4496   0.227E-02
   1 F= -.59256791E+03 E0= -.59256791E+03  d E =-.318677E-46
  in kB      -4.52569    -3.45214   -24.36236     0.00000     0.00000    -0.21633
  largest force 188.4 meV/Å
point 8
DAV:  11    -0.592568838416E+03    0.59154E-07   -0.22860E-06  2864   0.110E-02
   1 F= -.59256884E+03 E0= -.59256884E+03  d E =-.685853E-43
  in kB      -3.38107    -3.40629   -26.18331     0.00000     0.00000     0.01544
  largest force 132.6 meV/Å
point 9
DAV:   9    -0.592571507438E+03    0.69235E-06   -0.20071E-05  4960   0.213E-02
   1 F= -.59257151E+03 E0= -.59257151E+03  d E =-.122737E-46
  in kB      -3.86477    -3.48263   -25.51137     0.00000     0.00000     0.25953
  largest force 61.1 meV/Å
point 10
DAV:  10    -0.592573186825E+03    0.69047E-06   -0.11233E-05  3768   0.209E-02
   1 F= -.59257319E+03 E0= -.59257319E+03  d E =-.144589E-48
  in kB      -3.64988    -3.04609   -25.08268     0.00000     0.00000    -0.06474
  largest force 58.8 meV/Å
point 11
DAV:  10    -0.592574522960E+03    0.55926E-06   -0.88672E-06  3376   0.155E-02
   1 F= -.59257452E+03 E0= -.59257452E+03  d E =-.224103E-48
  in kB      -3.57088    -3.02539   -25.05297     0.00000     0.00000     0.05937
  largest force 49.6 meV/Å
point 12
DAV:  11    -0.592570375317E+03   -0.10212E-05   -0.24841E-05  5880   0.262E-02
   1 F= -.59257038E+03 E0= -.59257038E+03  d E =-.880186E-52
  in kB      -5.59824    -6.28571   -28.20231     0.00000     0.00000     0.99483
  largest force 403.4 meV/Å
point 13
DAV:  11    -0.592577860919E+03    0.23033E-05   -0.24771E-05  5192   0.341E-02
   1 F= -.59257786E+03 E0= -.59257786E+03  d E =-.375002E-48
  in kB      -3.77771    -3.50363   -25.30539     0.00000     0.00000    -0.02109
  largest force 54.5 meV/Å
point 14
DAV:  11    -0.592581684532E+03   -0.12523E-05   -0.17022E-05  4520   0.201E-02
   1 F= -.59258168E+03 E0= -.59258168E+03  d E =-.597348E-49
  in kB      -4.44587    -4.70767   -26.40579     0.00000     0.00000     0.18370
  largest force 135.7 meV/Å
point 15
DAV:  13    -0.592582803087E+03    0.12840E-05   -0.64447E-06  3280   0.126E-02
   1 F= -.59258280E+03 E0= -.59258280E+03  d E =-.190817E-53
  in kB      -5.83731    -7.05740   -28.85120     0.00000     0.00000     0.60062
  largest force 421.8 meV/Å
point 16
DAV:  10    -0.592587686835E+03    0.14141E-05   -0.29338E-05  4984   0.240E-02
   1 F= -.59258769E+03 E0= -.59258769E+03  d E =-.138039E-47
  in kB      -4.82452    -5.20401   -25.90998     0.00000     0.00000     0.43939
  largest force 156.2 meV/Å
point 17
DAV:  10    -0.592589892438E+03    0.54348E-06   -0.29302E-05  5784   0.301E-02
   1 F= -.59258989E+03 E0= -.59258989E+03  d E =-.670539E-50
  in kB      -3.61100    -3.90469   -25.15673     0.00000     0.00000     0.38026
  largest force 90.9 meV/Å
point 18
DAV:  10    -0.592589895697E+03    0.14636E-06   -0.19384E-06  2880   0.738E-03
   1 F= -.59258990E+03 E0= -.59258990E+03  d E =-.445248-101
  in kB      -3.63654    -3.91888   -25.15111     0.00000     0.00000     0.43097
  largest force 91.3 meV/Å
point 19
DAV:  10    -0.592590002060E+03    0.23143E-05   -0.25009E-05  5192   0.247E-02
   1 F= -.59259000E+03 E0= -.59259000E+03  d E =-.135812E-85
  in kB      -4.00974    -3.91353   -25.77949     0.00000     0.00000    -0.27522
  largest force 42.5 meV/Å
point 20
DAV:  10    -0.592592293814E+03    0.61330E-06   -0.10596E-05  3368   0.146E-02
   1 F= -.59259229E+03 E0= -.59259229E+03  d E =-.116915E-66
  in kB      -3.83409    -3.25672   -25.34643     0.00000     0.00000    -0.50889
  largest force 62.2 meV/Å
point 21
DAV:   9    -0.592593194919E+03    0.87931E-06   -0.31646E-06  2880   0.102E-02
   1 F= -.59259319E+03 E0= -.59259319E+03  d E =-.525378E-55
  in kB      -3.56584    -3.38496   -25.24990     0.00000     0.00000     0.01060
  largest force 26.8 meV/Å
point 22
DAV:  10    -0.592595332033E+03    0.71459E-06   -0.56633E-06  3088   0.124E-02
   1 F= -.59259533E+03 E0= -.59259533E+03  d E =-.195977E-55
  in kB      -3.87772    -3.49200   -25.40381     0.00000     0.00000    -0.06971
  largest force 18.6 meV/Å
point 23
DAV:  12    -0.592596478609E+03   -0.17643E-05   -0.81010E-06  3424   0.189E-02
   1 F= -.59259648E+03 E0= -.59259648E+03  d E =-.113922E-55
  in kB      -4.35146    -4.02352   -26.05819     0.00000     0.00000    -0.38310
  largest force 83.8 meV/Å
point 24
DAV:  12    -0.592591041361E+03    0.24328E-05   -0.12253E-05  4216   0.167E-02
   1 F= -.59259104E+03 E0= -.59259104E+03  d E =-.277545E-56
  in kB      -5.70773    -5.69757   -28.66490     0.00000     0.00000    -0.35583
  largest force 220.1 meV/Å
point 25
DAV:  12    -0.592598251817E+03    0.44960E-06   -0.21839E-05  4984   0.195E-02
   1 F= -.59259825E+03 E0= -.59259825E+03  d E =-.193813E-54
  in kB      -3.65917    -3.61216   -25.76247     0.00000     0.00000    -0.19656
  largest force 19.7 meV/Å
point 26
DAV:  11    -0.592599366855E+03   -0.27275E-06   -0.11119E-05  3776   0.147E-02
   1 F= -.59259937E+03 E0= -.59259937E+03  d E =-.480389E-54
  in kB      -3.78116    -3.94807   -25.91134     0.00000     0.00000     0.01296
  largest force 63.9 meV/Å
point 27
DAV:  11    -0.592598877483E+03    0.27839E-05   -0.22927E-05  5176   0.247E-02
   1 F= -.59259888E+03 E0= -.59259888E+03  d E =-.144221E-52
  in kB      -4.61888    -4.29091   -26.37430     0.00000     0.00000     0.14182
  largest force 87.2 meV/Å
point 28
DAV:  13    -0.592600704418E+03    0.13880E-06   -0.43129E-06  3208   0.153E-02
   1 F= -.59260070E+03 E0= -.59260070E+03  d E =-.160281E-52
  in kB      -3.64219    -3.37464   -25.39959     0.00000     0.00000     0.09116
  largest force 18.1 meV/Å
```

The last point's cell, positions and forces are:

```
  volume of cell :      776.68
      direct lattice vectors                 reciprocal lattice vectors
     7.600943800  0.000000000 -0.184991482     0.131706529 -0.000000000  0.005913380
     0.000000000  7.754682166  0.000000000     0.000000000  0.128954350  0.000000000
    -0.592263871 -0.000000000 13.191273551     0.001847023 -0.000000000  0.075890620

 POSITION                                       TOTAL-FORCE (eV/Angst)
 -----------------------------------------------------------------------------------
      6.80293      2.20919     10.74574         0.001810     -0.000306     -0.003566
      0.20575      6.08653      2.26055        -0.001810     -0.000306      0.003566
      2.99671      0.98137      0.12938         0.000143     -0.000572      0.000856
      0.96641      2.50808      4.53100         0.002105     -0.000161      0.002926
      2.40653      7.75249      8.36862        -0.000462      0.000270      0.000872
      6.04227      6.38542      8.47528        -0.002105     -0.000161     -0.002926
      4.18027      2.16412      9.70990         0.002391      0.000097     -0.000422
      4.01197      4.85871     12.87690        -0.000143     -0.000572     -0.000856
      0.50257      5.62475     13.02561         0.000397     -0.001666     -0.001389
      6.50611      1.74741     -0.01933        -0.000397     -0.001666      0.001389
      2.82841      6.04146      3.29638        -0.002391      0.000097      0.000422
      6.22396      0.55790      5.45689        -0.007915      0.003135     -0.001545
      4.60215      3.87515      4.63767         0.000462      0.000270     -0.000872
      0.78472      4.43524      7.54939         0.007915      0.003135      0.001545
      4.35067      3.90267      0.47036         0.001180     -0.000474      0.000921
      0.49520      5.79823     11.73901         0.000197      0.000058     -0.000611
      2.18796      4.94365      3.34353         0.000189      0.001149     -0.002523
      5.77725      0.58070     12.78060         0.000829     -0.001686      0.000763
     -0.22325      0.15758      5.81071         0.015363     -0.005833      0.007513
      3.96510      3.53452      5.64625         0.001391      0.002647     -0.000646
      3.30794      2.31484     10.57558        -0.002577     -0.001532     -0.001451
      1.30891      5.24845      6.68607         0.004019      0.004732     -0.005613
      1.59754      2.00993      3.57874         0.001316     -0.005077     -0.007490
      1.43097      1.73428     13.08285         0.000775     -0.001342      0.000491
      7.12811      7.02367      8.69578         0.003693      0.001662      0.001737
      2.39975      6.97357      9.38659        -0.000769     -0.003970     -0.001151
      1.79791      1.08085      8.42020         0.002458      0.000125      0.000621
      5.64769      6.26266      7.31047         0.000334      0.002267     -0.004466
      3.70215      1.16937      1.13317         0.000861     -0.000425      0.000100
     -0.11943      3.14633      4.31051        -0.003693      0.001662     -0.001737
      6.51348      1.92089      1.26727        -0.000197      0.000058      0.000611
      0.96241      6.58746      0.58729         0.000783      0.000940      0.000142
      5.50812      0.23032      4.50909        -0.006233     -0.002558     -0.012064
      3.70074      6.19218      2.43071         0.002577     -0.001532      0.001451
      7.23193      4.03493      7.19557        -0.015363     -0.005833     -0.007513
      4.60893      3.09623      3.61970         0.000769     -0.003970      0.001151
      3.30653      5.04671     11.87311        -0.000861     -0.000425     -0.000100
      4.82072      1.06631      9.66275        -0.000189      0.001149      0.002523
      1.50056      4.10766      8.49719         0.006233     -0.002558      0.012064
      4.46992      3.05672      8.88687        -0.000267     -0.000812      0.000434
      1.23143      4.45804      0.22568        -0.000829     -0.001686     -0.000763
      5.57771      5.61162     -0.07657        -0.000775     -0.001342     -0.000491
      6.04627      2.71012     12.41899        -0.000783      0.000940     -0.000142
      2.53876      6.93406      4.11941         0.000267     -0.000812     -0.000434
      5.21077      4.95819      4.58609        -0.002458      0.000125     -0.000621
      5.69977      1.37111      6.32022        -0.004019      0.004732      0.005613
     -0.03295      2.05442     10.33985        -0.000578     -0.000946      0.002358
      7.04163      5.93176      2.66643         0.000578     -0.000946     -0.002358
      5.41114      5.88727      9.42754        -0.001316     -0.005077      0.007490
      2.65801      0.02533     12.53593        -0.001180     -0.000474     -0.000921
      3.04358      7.41186      7.36004        -0.001391      0.002647      0.000646
      1.36099      2.38532      5.69581        -0.000334      0.002267      0.004466
      5.47414      7.58676      2.00278         0.013151      0.005267     -0.004401
      3.33473      1.12785      5.32535         0.002060      0.002127     -0.001882
      4.40322      7.07886     11.15325        -0.001210      0.003617     -0.003809
      3.67395      5.00519      7.68093        -0.002060      0.002127      0.001882
      1.53454      3.70942     11.00350        -0.013151      0.005267      0.004401
      2.60546      3.20152      1.85303         0.001210      0.003617      0.003809
      0.19210      5.61261      4.85986         0.001444     -0.000446     -0.001306
      0.73677      0.13584     10.98268         0.000463     -0.000287      0.001079
      6.81658      1.73526      8.14643        -0.001444     -0.000446      0.001306
      6.27191      4.01318      2.02360        -0.000463     -0.000287     -0.001079
 -----------------------------------------------------------------------------------
    total drift:                                0.000000     -0.018730     -0.000000
```

The levels, in eV, are:

```
on the mesh  k = 0.5000 0.0000 0.5000  highest filled 0.6338  lowest empty 3.5207
on the mesh  k = 0.0000 0.0000 0.0000  highest filled 0.5756  lowest empty 3.4052
```

The gap is 3.4052 − 0.6338 = 2.7714 eV.

Step 4:

```
point 1
DAV:  10    -0.591252102982E+03   -0.81345E-07   -0.15057E-06  2880   0.621E-03
   1 F= -.59125210E+03 E0= -.59125210E+03  d E =-.515044E-33
  in kB     -29.52645   -32.72869  -116.48527     0.00000     0.00000     2.55909
  largest force 2421.5 meV/Å
point 2
DAV:  11    -0.592097624336E+03   -0.23468E-05   -0.95156E-06  3976   0.128E-02
   1 F= -.59209762E+03 E0= -.59209762E+03  d E =-.662283E-41
  in kB      -4.80368    -5.58566   -29.47632     0.00000     0.00000    -0.03251
  largest force 326.1 meV/Å
point 3
DAV:  11    -0.592137850830E+03   -0.10557E-05   -0.64329E-06  3352   0.114E-02
   1 F= -.59213785E+03 E0= -.59213785E+03  d E =-.312932E-35
  in kB      -3.88071    -4.83828   -32.06908     0.00000     0.00000     0.29630
  largest force 137.2 meV/Å
point 4
DAV:  10    -0.592151602208E+03   -0.10954E-05   -0.24170E-05  5552   0.260E-02
   1 F= -.59215160E+03 E0= -.59215160E+03  d E =-.580715E-31
  in kB      -4.23774    -3.11672   -29.49499     0.00000     0.00000    -0.28276
  largest force 136.0 meV/Å
point 5
DAV:  10    -0.592164117794E+03   -0.13343E-05   -0.25703E-05  5536   0.268E-02
   1 F= -.59216412E+03 E0= -.59216412E+03  d E =-.162586E-29
  in kB      -4.81621    -4.17861   -26.09362     0.00000     0.00000     0.87191
  largest force 181.0 meV/Å
point 6
DAV:  11    -0.592178183477E+03    0.33403E-06   -0.48026E-06  3272   0.116E-02
   1 F= -.59217818E+03 E0= -.59217818E+03  d E =-.184306E-29
  in kB      -4.27731    -2.67609   -20.97369     0.00000     0.00000     0.62774
  largest force 178.5 meV/Å
point 7
DAV:  11    -0.592189022220E+03   -0.17444E-05   -0.59593E-06  3552   0.146E-02
   1 F= -.59218902E+03 E0= -.59218902E+03  d E =-.285384E-29
  in kB      -5.30772    -3.76867   -20.07475     0.00000     0.00000     0.37840
  largest force 490.8 meV/Å
point 8
DAV:  11    -0.592196438479E+03   -0.79919E-07   -0.54550E-06  3152   0.106E-02
   1 F= -.59219644E+03 E0= -.59219644E+03  d E =-.855054E-22
  in kB      -1.27388    -1.63721   -17.42113     0.00000     0.00000    -0.64693
  largest force 284.4 meV/Å
point 9
DAV:  13    -0.592195571060E+03   -0.19774E-05   -0.17820E-06  2728   0.545E-03
   1 F= -.59219557E+03 E0= -.59219557E+03  d E =-.223574E-17
  in kB      -5.49070    -4.55151   -19.34796     0.00000     0.00000     0.33402
  largest force 264.2 meV/Å
point 10
DAV:  12    -0.592213293187E+03    0.18311E-05   -0.15320E-06  2688   0.690E-03
   1 F= -.59221329E+03 E0= -.59221329E+03  d E =-.705919E-19
  in kB      -3.70561    -2.86666   -21.04411     0.00000     0.00000    -0.45780
  largest force 129.8 meV/Å
point 11
DAV:  11    -0.592224706277E+03   -0.81892E-06   -0.15059E-05  4560   0.185E-02
   1 F= -.59222471E+03 E0= -.59222471E+03  d E =-.470717E-22
  in kB      -4.22796    -3.52750   -21.05531     0.00000     0.00000    -0.07478
  largest force 138.4 meV/Å
point 12
DAV:  11    -0.592232309242E+03   -0.25821E-05   -0.22994E-05  5168   0.266E-02
   1 F= -.59223231E+03 E0= -.59223231E+03  d E =-.176576E-27
  in kB      -4.81115    -4.09879   -20.44005    -0.00000    -0.00000     0.07376
  largest force 192.2 meV/Å
point 13
DAV:  11    -0.592239354730E+03    0.15287E-07   -0.59283E-06  3528   0.161E-02
   1 F= -.59223935E+03 E0= -.59223935E+03  d E =-.768559E-36
  in kB      -4.48766    -4.26858   -20.26451    -0.00000    -0.00000     0.26318
  largest force 104.0 meV/Å
point 14
DAV:  11    -0.592239819543E+03    0.12016E-06   -0.84123E-06  3720   0.221E-02
   1 F= -.59223982E+03 E0= -.59223982E+03  d E =-.318104E-51
  in kB      -4.16993    -5.27295   -20.77483    -0.00000     0.00000     0.53782
  largest force 233.8 meV/Å
point 15
DAV:  11    -0.592242629313E+03    0.21890E-05   -0.71964E-06  3456   0.143E-02
   1 F= -.59224263E+03 E0= -.59224263E+03  d E =-.166756E-46
  in kB      -2.43325    -2.20882   -15.98921    -0.00000    -0.00000     0.02044
  largest force 162.3 meV/Å
point 16
DAV:  10    -0.592245052007E+03    0.25448E-05   -0.12872E-05  3784   0.218E-02
   1 F= -.59224505E+03 E0= -.59224505E+03  d E =-.849102E-47
  in kB      -3.92301    -3.52963   -20.05650    -0.00000    -0.00000    -0.12874
  largest force 124.7 meV/Å
point 17
DAV:   9    -0.592246789252E+03    0.25663E-05   -0.18101E-05  5168   0.238E-02
   1 F= -.59224679E+03 E0= -.59224679E+03  d E =-.993025E-43
  in kB      -4.29253    -3.86413   -20.15226    -0.00000    -0.00000    -0.34673
  largest force 87.3 meV/Å
point 18
DAV:   8    -0.592248535188E+03    0.83109E-06   -0.28531E-05  5392   0.343E-02
   1 F= -.59224854E+03 E0= -.59224854E+03  d E =-.809649E-48
  in kB      -3.76927    -3.81007   -19.45956    -0.00000    -0.00000     0.00516
  largest force 60.4 meV/Å
```

The last point's cell, positions and forces are:

```
  volume of cell :      782.63
      direct lattice vectors                 reciprocal lattice vectors
     7.505185071  0.000000000 -0.023342684     0.133249686  0.000000000  0.002722553
    -0.000000000  7.608926774 -0.000000000    -0.000000000  0.131424579 -0.000000000
    -0.280032194 -0.000000000 13.705590433     0.000226944  0.000000000  0.072967564

 POSITION                                       TOTAL-FORCE (eV/Angst)
 -----------------------------------------------------------------------------------
      6.98802      2.25393     11.30799         0.002914     -0.000562     -0.004082
      0.23713      6.05839      2.37426        -0.002914     -0.000562      0.004082
      2.93137      1.03852      0.06976        -0.003785     -0.003588     -0.006321
      0.86566      2.39309      4.31170         0.020519     -0.009143      0.025205
      2.69329      7.44435      8.75106         0.002456      0.001047     -0.013955
      6.35950      6.19755      9.37055        -0.020519     -0.009143     -0.025205
      4.30779      2.18806     10.23403         0.002922      0.003996     -0.002077
      4.29379      4.84298     13.61249         0.003785     -0.003588      0.006321
      0.77849      5.67593     13.68847        -0.002246      0.004630     -0.020501
      6.44666      1.87147     -0.00622         0.002246      0.004630      0.020501
      2.91736      5.99252      3.44822        -0.002922      0.003996      0.002077
      6.35295      0.41433      6.23602         0.007473     -0.003014      0.005781
      4.53186      3.63989      4.93119        -0.002456      0.001047      0.013955
      0.87220      4.21879      7.44623        -0.007473     -0.003014     -0.005781
      4.35822      3.90431      0.73159         0.012646      0.003709      0.005313
      0.77980      5.77203     12.40444        -0.002718      0.001441      0.030900
      2.27625      4.89775      3.42762         0.022176      0.041939      0.002254
      6.02851      0.72661     13.23219         0.000017      0.008110      0.004962
      0.01640      0.06509      6.45572         0.005987      0.004017      0.009832
      4.04633      3.32077      6.02988         0.020858      0.023176     -0.051668
      3.39962      2.37745     11.05325         0.031855      0.002641     -0.027497
      1.42324      5.08251      6.66002        -0.004672      0.017218     -0.022432
      1.22241      1.88626      3.23711         0.018206     -0.020951     -0.011219
      1.72285      1.84623     13.56047         0.002660     -0.001231      0.001711
     -0.09694      6.94114      9.36910         0.029276      0.018565     -0.019881
      2.77061      6.62614      9.73032         0.002198      0.017945     -0.034522
      2.13888      0.93970      8.91833         0.024696     -0.054166     -0.009846
      5.75442      6.01733      8.31106         0.001224      0.003172      0.021532
      3.63420      1.13477      1.08283         0.003523      0.003741      0.007693
      7.32209      3.13667      4.31315        -0.029276      0.018565      0.019881
      6.44535      1.96756      1.27781         0.002718      0.001441     -0.030900
      0.91389      6.67272      0.69135         0.000197     -0.010014     -0.008487
      5.65962      7.58498      5.31324        -0.014968     -0.017481     -0.030360
      3.82554      6.18191      2.62899        -0.031855      0.002641      0.027497
      7.20875      3.86955      7.22652        -0.005987      0.004017     -0.009832
      4.45455      2.82168      3.95193        -0.002198      0.017945      0.034522
      3.59095      4.93923     12.59942        -0.003523      0.003741     -0.007693
      4.94891      1.09329     10.25462        -0.022176      0.041939     -0.002254
      1.56553      3.78051      8.36901         0.014968     -0.017481      0.030360
      4.62798      3.05293      9.38853        -0.009878     -0.041751      0.037834
      1.19665      4.53107      0.45006        -0.000017      0.008110     -0.004962
      5.50230      5.65069      0.12178        -0.002660     -0.001231     -0.001711
      6.31126      2.86825     12.99089        -0.000197     -0.010014      0.008487
      2.59718      6.85739      4.29372         0.009878     -0.041751     -0.037834
      5.08627      4.74416      4.76391        -0.024696     -0.054166      0.009846
      5.80191      1.27804      7.02223         0.004672      0.017218      0.022432
      0.25495      2.12607     10.74317        -0.006236      0.008685      0.003929
      6.97020      5.93054      2.93908         0.006236      0.008685     -0.003929
      6.00274      5.69072     10.44514        -0.018206     -0.020951      0.011219
      2.86694      0.09985     12.95066        -0.012646      0.003709     -0.005313
      3.17883      7.12524      7.65237        -0.020858      0.023176      0.051668
      1.47073      2.21287      5.37118        -0.001224      0.003172     -0.021532
      5.52576      7.44978      1.80910         0.000324     -0.004115     -0.002894
      3.44850      0.97927      5.69813         0.001658      0.002448     -0.003913
      4.67890      6.96239     11.77782         0.012461     -0.002432     -0.008359
      3.77665      4.78374      7.98412        -0.001658      0.002448      0.003913
      1.69939      3.64532     11.87314        -0.000324     -0.004115      0.002894
      2.54625      3.15792      1.90443        -0.012461     -0.002432      0.008359
      0.24472      5.63658      4.92916         0.010433      0.005036     -0.000592
      1.10864      0.17164     11.32187         0.017241     -0.003070      0.020958
      6.98043      1.83212      8.75309        -0.010433      0.005036      0.000592
      6.11652      3.97610      2.36037        -0.017241     -0.003070     -0.020958
 -----------------------------------------------------------------------------------
    total drift:                                0.000000      0.001246     -0.000000
```

The levels, in eV, are:

```
on the mesh  k = 0.5000 0.0000 0.0000  highest filled 0.5355  lowest empty 3.3591
on the mesh  k = 0.0000 0.0000 0.0000  highest filled 0.5163  lowest empty 3.3298
```

The gap is 3.3298 − 0.5355 = 2.7943 eV.

The table follows the longest of each kind of bond that the unstrained crystal has, which are the contacts within 1.2 times an atom's nearest distance and under 1 Å longer than the sum of the covalent radii, or else under 1.1 times that sum, counting only a cation's distances to anions. Together, the steps are:

| strain (%) | stress (GPa) | energy (meV/atom) | volume (Å³/atom) | space group | gap on the mesh (eV) | longest H–O (Å) | longest Hg–O (Å) | longest N–O (Å) | longest Na–O (Å) |
| --- | --- | --- | --- | --- | --- | --- | --- | --- | --- |
| 0.00 | -0.003 | 0.00 | 12.062 | P21 | 2.974 | 0.981 | 2.589 | 1.287 | 2.787 |
| 4.00 | 1.122 | 1.66 | 12.200 | P21 | 2.919 | 0.979 | 2.597 | 1.295 | 2.963 |
| 8.16 | 2.078 | 6.52 | 12.363 | P21 | 2.837 | 0.977 | 2.607 | 1.303 | 3.183 |
| 12.49 | 2.177 | 12.75 | 12.527 | P21 | 2.771 | 0.979 | 3.460 | 1.298 | 3.456 |
| 16.93 | 1.586 | 18.43 | 12.623 | P21 | 2.794 | 0.979 | 3.965 | 1.291 | 3.509 |

At step 4 the atoms were still moving when the relaxation stopped, with a force of 60 meV/Å, so that row is no relaxed state. In the relaxed steps the other five stresses stay within 0.013 GPa of the unstrained cell's. The first step's rise in stress over its strain is 28.1 GPa, where the elastic tensor, calculated separately, gives 28.3 for a very small one. The work of a step is the mean of stress times volume at its two ends, times its logarithmic strain, summed over the components. Up to step 3 that comes to 13.0 meV per atom, against a rise in energy of 12.8.

The stress was at its highest in the last relaxed step, and the next step did not settle, so that stress, 2.18 GPa at a strain of 12.5%, is only a lower bound on this path's strength.

### The shear on (0 0 −1) along [1 0 0]

In Cartesian axes the plane's normal is (0.00, 0.00, -1.00), and the side that it faces slides along (1.00, 0.00, 0.00). Each step adds a strain of 5.3% to the last cell. Step 2, where the stress falls, started without a guess.

Step 1:

```
point 1
DAV:  10    -0.592846648258E+03    0.63970E-07   -0.22344E-06  3135   0.867E-03
   1 F= -.59284665E+03 E0= -.59284665E+03  d E =-.392418E-30
  in kB     -10.38758    -5.34176   -11.68156     0.00000     0.00000    43.90018
  largest force 2013.7 meV/Å
point 2
DAV:  11    -0.593252739774E+03   -0.13404E-05   -0.11372E-05  4590   0.159E-02
   1 F= -.59325274E+03 E0= -.59325274E+03  d E =-.727802E-37
  in kB      -5.47326    -6.82659    -5.47229     0.00000     0.00000     6.45501
  largest force 374.3 meV/Å
point 3
DAV:  11    -0.593219686392E+03    0.15771E-05   -0.17420E-06  3360   0.119E-02
   1 F= -.59321969E+03 E0= -.59321969E+03  d E =-.251328E-32
  in kB       1.38987     0.18519     1.58081     0.00000     0.00000     3.51675
  largest force 430.5 meV/Å
point 4
DAV:  10    -0.593290477667E+03   -0.13357E-05   -0.18689E-05  5925   0.217E-02
   1 F= -.59329048E+03 E0= -.59329048E+03  d E =-.223033E-35
  in kB      -3.12387    -2.40710    -2.58349     0.00000     0.00000     8.03173
  largest force 140.4 meV/Å
point 5
DAV:   9    -0.593290397851E+03    0.13873E-05   -0.27635E-05  5820   0.234E-02
   1 F= -.59329040E+03 E0= -.59329040E+03  d E =-.766259E-33
  in kB      -3.67974    -4.71089    -4.09305     0.00000     0.00000     8.22145
  largest force 153.9 meV/Å
point 6
DAV:   9    -0.593296383239E+03    0.13725E-05   -0.66755E-06  3750   0.134E-02
   1 F= -.59329638E+03 E0= -.59329638E+03  d E =-.643464E-34
  in kB      -3.70157    -3.17305    -3.65812     0.00000     0.00000     7.41714
  largest force 33.2 meV/Å
point 7
DAV:   9    -0.593297363906E+03    0.31167E-06   -0.46793E-06  3375   0.104E-02
   1 F= -.59329736E+03 E0= -.59329736E+03  d E =-.115475E-34
  in kB      -4.06798    -4.35621    -4.17675     0.00000     0.00000     7.65269
  largest force 81.6 meV/Å
point 8
DAV:   7    -0.593298384041E+03    0.26463E-05   -0.54052E-06  3765   0.168E-02
   1 F= -.59329838E+03 E0= -.59329838E+03  d E =-.281088E-34
  in kB      -4.02063    -4.00249    -4.17192     0.00000     0.00000     7.65903
  largest force 48.2 meV/Å
point 9
DAV:   7    -0.593298400801E+03   -0.62500E-07   -0.21766E-05  4815   0.250E-02
   1 F= -.59329840E+03 E0= -.59329840E+03  d E =-.991565E-35
  in kB      -3.67372    -3.36994    -3.70049     0.00000     0.00000     7.42822
  largest force 21.6 meV/Å
point 10
DAV:   9    -0.593297295699E+03    0.51047E-06   -0.77295E-06  3705   0.132E-02
   1 F= -.59329730E+03 E0= -.59329730E+03  d E =-.442816E-35
  in kB      -3.59037    -3.08199    -3.54481     0.00000     0.00000     7.14032
  largest force 34.3 meV/Å
point 11
DAV:   9    -0.593298743268E+03    0.12167E-05   -0.51952E-06  3420   0.113E-02
   1 F= -.59329874E+03 E0= -.59329874E+03  d E =-.209527E-34
  in kB      -3.68217    -3.49099    -3.60200     0.00000     0.00000     7.33099
  largest force 10.8 meV/Å
```

The last point's cell, positions and forces are:

```
  volume of cell :      745.42
      direct lattice vectors                 reciprocal lattice vectors
     7.851562560  0.000000000 -0.002126999     0.127365833  0.000000000  0.009781664
     0.000000000  8.064259838 -0.000000000     0.000000000  0.124003941  0.000000000
    -0.904169503 -0.000000000 11.773078591     0.000023011  0.000000000  0.084941317

 POSITION                                       TOTAL-FORCE (eV/Angst)
 -----------------------------------------------------------------------------------
      7.03526      2.21311      9.76300        -0.001737      0.000760      0.000446
     -0.08786      6.24524      2.00796         0.001737      0.000760     -0.000446
      3.10440      1.00932      0.30872         0.000445     -0.002208     -0.001594
      0.59871      2.75638      4.35051         0.003744      0.000689     -0.002172
      2.60669      7.93624      7.43878        -0.002318     -0.001003      0.004555
      6.34868      6.78851      7.42044        -0.003744      0.000689      0.002172
      4.41868      2.28663      8.81299         0.003046      0.001095     -0.003531
      3.84300      5.04145     11.46223        -0.000445     -0.002208      0.001594
      0.24267      5.76881     11.52362         0.000027     -0.000902     -0.001441
      6.70472      1.73668      0.24734        -0.000027     -0.000902      0.001441
      2.52871      6.31876      2.95797        -0.003046      0.001095      0.003531
      5.92083      0.66796      4.67756         0.001399      0.001081      0.001595
      4.34070      3.90411      4.33217         0.002318     -0.001003     -0.004555
      1.02656      4.70009      7.09339        -0.001399      0.001081     -0.001595
      4.48672      4.03042      0.39872         0.001173     -0.003700      0.003686
      0.40838      5.96394     10.26109         0.002517      0.000158      0.000091
      1.99577      5.19243      3.18388        -0.004174     -0.003727      0.001837
      5.66656      0.57022     11.61630         0.003234     -0.001325      0.000371
      7.12442      0.42128      4.52638         0.001429     -0.001223     -0.000558
      3.64656      3.58459      5.31145        -0.003763     -0.000350      0.010118
      3.49517      2.36349      9.63438        -0.006341      0.000908      0.007119
      1.40605      5.48701      6.14661         0.000338     -0.001709     -0.002602
      1.23228      2.45196      3.33239        -0.003390      0.000341      0.000067
      2.13087      1.74695      0.00371        -0.003463      0.005766     -0.000114
     -0.43922      7.46901      7.48376         0.004663     -0.000058     -0.001775
      2.51682      7.11978      8.41932        -0.000614     -0.004758      0.001023
      2.00733      0.95536      7.48881        -0.000974      0.004805      0.002861
      5.94471      6.40441      6.29697        -0.001152     -0.001341      0.003223
      3.79909      1.27520      1.29607         0.005246      0.005337      0.005725
      7.38661      3.43688      4.28720        -0.004663     -0.000058      0.001775
      6.53901      1.93181      1.50986        -0.002517      0.000158     -0.000091
      0.86616      6.71560      0.48783         0.000072      0.000795      0.003232
      5.03783      0.20015      3.95851        -0.000322     -0.001946     -0.001133
      3.45222      6.39562      2.13657         0.006341      0.000908     -0.007119
     -0.17703      4.45341      7.24457        -0.001429     -0.001223      0.000558
      4.43058      3.08765      3.35163         0.000614     -0.004758     -0.001023
      3.14830      5.30733     10.47488        -0.005246      0.005337     -0.005725
      4.95163      1.16030      8.58708         0.004174     -0.003727     -0.001837
      1.90956      4.23228      7.81244         0.000322     -0.001946      0.001133
      4.86499      3.29569      8.21560         0.000985      0.002005     -0.004461
      1.28083      4.60235      0.15465        -0.003234     -0.001325     -0.000371
      4.81652      5.77908     11.76724         0.003463      0.005766      0.000114
      6.08123      2.68347     11.28312        -0.000072      0.000795     -0.003232
      2.08240      7.32782      3.55535        -0.000985      0.002005      0.004461
      4.94006      4.98749      4.28214         0.000974      0.004805     -0.002861
      5.54134      1.45488      5.62434        -0.000338     -0.001709      0.002602
     -0.05119      2.02587      9.18228         0.002305     -0.000329     -0.000361
      6.99858      6.05800      2.58867        -0.002305     -0.000329      0.000361
      5.71511      6.48409      8.43857         0.003390      0.000341     -0.000067
      2.46067      8.06255     11.37223        -0.001173     -0.003700     -0.003686
      3.30084      7.61672      6.45950         0.003763     -0.000350     -0.010118
      1.00268      2.37228      5.47398         0.001152     -0.001341     -0.003223
      5.39260      7.60588      1.76069         0.001634      0.000078      0.000193
      3.02967      1.24058      4.76406         0.002833      0.001857      0.000583
      4.30162      7.46374     10.00560        -0.000541     -0.000189     -0.001859
      3.91772      5.27271      7.00689        -0.002833      0.001857     -0.000583
      1.55479      3.57375     10.01026        -0.001634      0.000078     -0.000193
      2.64577      3.43161      1.76535         0.000541     -0.000189      0.001859
     -0.06675      6.04802      4.61200         0.002016      0.000007     -0.001006
      0.57162      0.04536      9.72543         0.000619     -0.000914     -0.001128
      7.01414      2.01589      7.15895        -0.002016      0.000007      0.001006
      6.37577      4.07749      2.04552        -0.000619     -0.000914      0.001128
 -----------------------------------------------------------------------------------
    total drift:                               -0.000000     -0.011594     -0.000000
```

The levels, in eV, are:

```
on the mesh  k = 0.0000 0.0000 0.5000  highest filled 0.8513  lowest empty 3.8822
on the mesh  k = 0.0000 0.0000 0.0000  highest filled 0.8508  lowest empty 3.7626
```

The gap is 3.7626 − 0.8513 = 2.9113 eV.

Step 2:

```
point 1
DAV:  10    -0.592564448518E+03    0.26272E-06   -0.26201E-06  2880   0.923E-03
   1 F= -.59256445E+03 E0= -.59256445E+03  d E =-.116909E-36
  in kB     -10.04355    -5.61601   -10.09805     0.00000     0.00000    51.95614
  largest force 1976.2 meV/Å
point 2
DAV:  11    -0.593015911557E+03    0.14299E-05   -0.72208E-06  3640   0.189E-02
   1 F= -.59301591E+03 E0= -.59301591E+03  d E =-.734798E-26
  in kB      -4.80693    -6.56018    -4.28756     0.00000     0.00000    13.18224
  largest force 388.1 meV/Å
point 3
DAV:  11    -0.593011616173E+03    0.54572E-06   -0.29861E-06  3112   0.121E-02
   1 F= -.59301162E+03 E0= -.59301162E+03  d E =-.744330E-14
  in kB      -0.66222    -0.46983     1.24742     0.00000     0.00000    10.09789
  largest force 351.5 meV/Å
point 4
DAV:  10    -0.593049703889E+03   -0.15243E-05   -0.16822E-05  5056   0.193E-02
   1 F= -.59304970E+03 E0= -.59304970E+03  d E =-.431058E-20
  in kB      -3.44805    -3.05990    -3.06841     0.00000     0.00000    13.73107
  largest force 88.9 meV/Å
point 5
DAV:  11    -0.593047091903E+03    0.18918E-05   -0.13541E-05  4176   0.174E-02
   1 F= -.59304709E+03 E0= -.59304709E+03  d E =-.229309E-18
  in kB      -4.38244    -5.02291    -4.64863     0.00000     0.00000    13.31165
  largest force 249.3 meV/Å
point 6
DAV:  10    -0.593054806956E+03   -0.88056E-06   -0.58651E-06  3216   0.144E-02
   1 F= -.59305481E+03 E0= -.59305481E+03  d E =-.111161E-16
  in kB      -3.81467    -3.46992    -3.40635     0.00000     0.00000    12.73041
  largest force 40.3 meV/Å
point 7
DAV:  10    -0.593058335126E+03    0.12608E-05   -0.59644E-06  3000   0.136E-02
   1 F= -.59305834E+03 E0= -.59305834E+03  d E =-.687637E-16
  in kB      -4.02142    -4.08946    -4.26515     0.00000     0.00000    12.60684
  largest force 71.5 meV/Å
point 8
DAV:  11    -0.593063876907E+03    0.11059E-05   -0.90571E-06  3696   0.134E-02
   1 F= -.59306388E+03 E0= -.59306388E+03  d E =-.297592E-15
  in kB      -4.50156    -4.34955    -4.55191     0.00000     0.00000    12.10229
  largest force 105.7 meV/Å
point 9
DAV:  12    -0.593070942636E+03    0.13704E-05   -0.43609E-06  2864   0.105E-02
   1 F= -.59307094E+03 E0= -.59307094E+03  d E =-.109552E-13
  in kB      -5.09167    -4.19469    -5.19258     0.00000     0.00000    10.83302
  largest force 147.9 meV/Å
point 10
DAV:  13    -0.593079446713E+03    0.13760E-06   -0.24693E-06  2800   0.665E-03
   1 F= -.59307945E+03 E0= -.59307945E+03  d E =-.482106-113
  in kB      -5.90814    -3.92239    -5.03137     0.00000     0.00000     8.31744
  largest force 283.1 meV/Å
point 11
DAV:  10    -0.593083544780E+03    0.12530E-05   -0.26633E-05  5288   0.270E-02
   1 F= -.59308354E+03 E0= -.59308354E+03  d E =-.327817E-99
  in kB      -3.06927    -2.96729    -2.84736     0.00000     0.00000     6.69129
  largest force 182.5 meV/Å
point 12
DAV:  10    -0.593089327208E+03    0.24058E-05   -0.20566E-05  4440   0.236E-02
   1 F= -.59308933E+03 E0= -.59308933E+03  d E =-.405939E-91
  in kB      -4.20685    -3.77689    -3.92007     0.00000     0.00000     6.90963
  largest force 76.8 meV/Å
point 13
DAV:  10    -0.593089359885E+03   -0.42615E-06   -0.48973E-06  3000   0.107E-02
   1 F= -.59308936E+03 E0= -.59308936E+03  d E =-.775827E-94
  in kB      -3.22533    -3.23719    -3.20529     0.00000     0.00000     7.87716
  largest force 137.9 meV/Å
point 14
DAV:   9    -0.593090434766E+03    0.22419E-06   -0.94061E-06  3792   0.154E-02
   1 F= -.59309043E+03 E0= -.59309043E+03  d E =-.688113E-83
  in kB      -4.78385    -3.71548    -4.17647     0.00000     0.00000     7.04446
  largest force 124.0 meV/Å
point 15
DAV:  11    -0.593090654114E+03    0.26249E-06   -0.79275E-06  3256   0.961E-03
   1 F= -.59309065E+03 E0= -.59309065E+03  d E =-.647342E-78
  in kB      -3.54958    -3.42199    -3.52426     0.00000     0.00000     6.80179
  largest force 66.5 meV/Å
point 16
DAV:  10    -0.593092192301E+03   -0.12908E-05   -0.87865E-06  3160   0.152E-02
   1 F= -.59309219E+03 E0= -.59309219E+03  d E =-.110578E-73
  in kB      -3.86144    -3.57569    -3.72960     0.00000     0.00000     7.00949
  largest force 41.0 meV/Å
point 17
DAV:  10    -0.593091481107E+03   -0.55711E-06   -0.55115E-06  2960   0.144E-02
   1 F= -.59309148E+03 E0= -.59309148E+03  d E =-.299036E-76
  in kB      -3.76491    -3.52966    -3.34896     0.00000     0.00000     7.49160
  largest force 27.9 meV/Å
point 18
DAV:  10    -0.593092187179E+03    0.18547E-05   -0.68219E-06  3224   0.156E-02
   1 F= -.59309219E+03 E0= -.59309219E+03  d E =-.720553E-73
  in kB      -3.93836    -3.64299    -3.71940     0.00000     0.00000     7.13173
  largest force 15.6 meV/Å
```

The last point's cell, positions and forces are:

```
  volume of cell :      751.92
      direct lattice vectors                 reciprocal lattice vectors
     7.878662508 -0.000000000 -0.002134341     0.126929513  0.000000000  0.016303149
     0.000000000  7.974190845 -0.000000000     0.000000000  0.125404573  0.000000000
    -1.537299871  0.000000000 11.968774889     0.000022635  0.000000000  0.083553647

 POSITION                                       TOTAL-FORCE (eV/Angst)
 -----------------------------------------------------------------------------------
      6.41067      2.22118      9.99009         0.004099     -0.000758     -0.002547
     -0.06930      6.20827      1.97655        -0.004099     -0.000758      0.002547
      3.11021      0.96281      0.30652        -0.002077      0.002718     -0.001562
      0.60048      2.69410      4.25167         0.002044     -0.004754     -0.008267
      1.96633      7.94847      7.58245         0.000367      0.001304     -0.003019
      5.74088      6.68119      7.71497        -0.002044     -0.004754      0.008267
      3.75245      2.24266      9.02586        -0.003690      0.000714      0.001746
      3.23115      4.94990     11.66012         0.002077      0.002718      0.001562
     -0.37294      5.67356     11.74220        -0.000210      0.001611      0.002407
      6.71430      1.68646      0.22444         0.000210      0.001611     -0.002407
      2.58891      6.22975      2.94078         0.003690      0.000714     -0.001746
      5.88872      0.64870      4.86012         0.004885      0.004574      0.004909
      4.37503      3.96138      4.38419        -0.000367      0.001304      0.003019
      0.45264      4.63579      7.10652        -0.004885      0.004574     -0.004909
      4.48065      3.93937      0.39422        -0.002649      0.001323      0.000373
     -0.18143      5.84415     10.48542         0.000297      0.001988     -0.002063
      2.02963      5.12008      3.19930         0.006763      0.002889     -0.002961
      5.07230      0.52530     11.76260        -0.001770      0.001297     -0.002350
      7.08321      0.38823      4.97679        -0.013242      0.002164     -0.002529
      3.71270      3.77544      5.41243        -0.001835     -0.001437      0.005002
      2.83591      2.27019      9.86263         0.005982     -0.001880     -0.005606
      1.01324      5.46516      6.26626        -0.009509     -0.002115     -0.008035
      1.18300      2.28264      3.22934        -0.002766      0.003023      0.015091
      0.59841      1.68595     11.94616         0.001621     -0.001658      0.000652
      6.85286      7.30409      7.81753        -0.001252     -0.000588      0.003808
      1.98627      7.05630      8.50276        -0.000064     -0.006039      0.006350
      1.28454      0.99859      7.76114        -0.006330      0.007732     -0.002909
      5.27842      6.48960      6.58661        -0.003405      0.001275      0.007430
      3.78105      1.23850      1.30734         0.000286     -0.004095      0.002851
     -0.51150      3.31699      4.14911         0.001252     -0.000588     -0.003808
      6.52279      1.85706      1.48122        -0.000297      0.001988      0.002063
      0.88775      6.63917      0.49196         0.000024     -0.001368     -0.000696
      5.14512      0.19266      3.99847         0.006746     -0.004394     -0.003483
      3.50545      6.25729      2.10401        -0.005982     -0.001880      0.005606
     -0.74185      4.37532      6.98985         0.013242      0.002164      0.002529
      4.35510      3.06921      3.46388         0.000064     -0.006039     -0.006350
      2.56031      5.22560     10.65930        -0.000286     -0.004095     -0.002851
      4.31174      1.13299      8.76734        -0.006763      0.002889      0.002961
      1.19624      4.17975      7.96817        -0.006746     -0.004394      0.003483
      4.15966      3.27220      8.44895        -0.004910     -0.003142      0.004607
      1.26906      4.51240      0.20404         0.001770      0.001297      0.002350
      5.74296      5.67304      0.02048        -0.001621     -0.001658     -0.000652
      5.45361      2.65207     11.47468        -0.000024     -0.001368      0.000696
      2.18170      7.25930      3.51769         0.004910     -0.003142     -0.004607
      5.05682      4.98569      4.20551         0.006330      0.007732      0.002909
      5.32813      1.47807      5.70039         0.009509     -0.002115      0.008035
     -0.70032      2.06322      9.40011        -0.003573     -0.000609      0.004078
      7.04168      6.05031      2.56653         0.003573     -0.000609     -0.004078
      5.15837      6.26974      8.73730         0.002766      0.003023     -0.015091
      1.86071      7.92646     11.57242         0.002649      0.001323     -0.000373
      2.62867      7.76254      6.55421         0.001835     -0.001437     -0.005002
      1.06294      2.50250      5.38003         0.003405      0.001275     -0.007430
      5.41278      7.54669      1.76552         0.003113     -0.002936     -0.000816
      3.01687      1.27561      4.69915        -0.005448     -0.001923      0.004140
      3.70793      7.34957     10.18299         0.001200      0.000217      0.002459
      3.32449      5.26270      7.26750         0.005448     -0.001923     -0.004140
      0.92859      3.55959     10.20112        -0.003113     -0.002936      0.000816
      2.63344      3.36247      1.78365        -0.001200      0.000217     -0.002459
     -0.08195      5.90909      4.51857         0.005463      0.002923      0.007913
      0.04005      0.03768      9.90641         0.002300      0.001942      0.001305
      6.42331      1.92199      7.44807        -0.005463      0.002923     -0.007913
      6.30131      4.02478      2.06023        -0.002300      0.001942     -0.001305
 -----------------------------------------------------------------------------------
    total drift:                               -0.000000      0.019145      0.000000
```

The levels, in eV, are:

```
on the mesh  k = 0.5000 0.0000 0.0000  highest filled 0.8337  lowest empty 3.7722
on the mesh  k = 0.0000 0.0000 0.0000  highest filled 0.8229  lowest empty 3.7253
```

The gap is 3.7253 − 0.8337 = 2.8916 eV.

The table follows the longest of each kind of bond that the unstrained crystal has, which are the contacts within 1.2 times an atom's nearest distance and under 1 Å longer than the sum of the covalent radii, or else under 1.1 times that sum, counting only a cation's distances to anions. Together, the steps are:

| strain (%) | stress (GPa) | energy (meV/atom) | volume (Å³/atom) | space group | gap on the mesh (eV) | longest H–O (Å) | longest Hg–O (Å) | longest N–O (Å) | longest Na–O (Å) |
| --- | --- | --- | --- | --- | --- | --- | --- | --- | --- |
| 0.00 | -0.004 | 0.00 | 12.062 | P21 | 2.974 | 0.981 | 2.589 | 1.287 | 2.787 |
| 5.29 | 0.733 | 1.50 | 12.023 | P21 | 2.911 | 0.980 | 2.651 | 1.288 | 2.924 |
| 10.68 | 0.713 | 4.83 | 12.128 | P21 | 2.892 | 0.982 | 3.311 | 1.307 | 3.529 |

In the relaxed steps the other five stresses stay within 0.018 GPa of the unstrained cell's. The first step's rise in stress over its strain is 13.9 GPa, where the elastic tensor, calculated separately, gives 14.7 for a very small one. The work of a step is the mean of stress times volume at its two ends, times its logarithmic strain, summed over the components. Up to step 1 that comes to 1.4 meV per atom, against a rise in energy of 1.5.

The highest stress is 0.73 GPa, at step 1, so the peak lies at a strain between 0.0 and 10.7%. If the curve bends downwards, no step rises by more than the one before it, so the peak is at most 2 × 0.733 − (-0.004) = 1.47 GPa. The strength is then 0.73 to 1.47 GPa. At step 2 the bond that has stretched most in proportion, which need not be the longest, is Hg–O, from 2.41 Å at rest to 3.31.

### All the loads

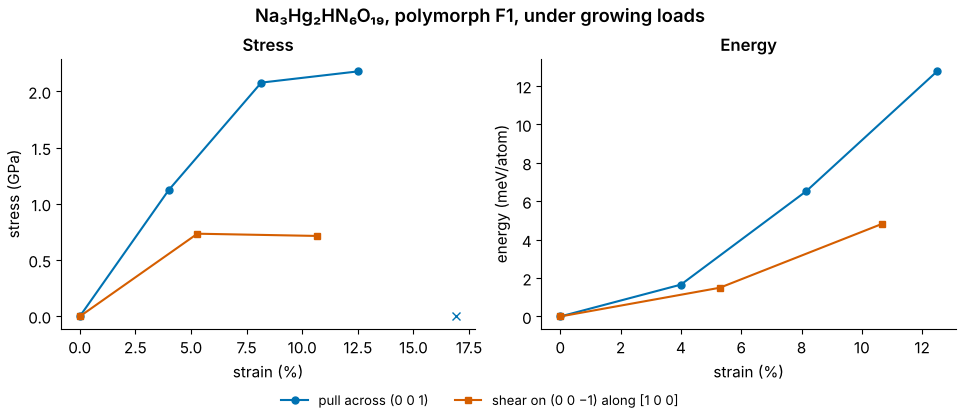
The stress (left) and the energy (right) of polymorph F1 along each load, with the other strains and the atoms relaxed at every step. A curve's peak, which lies near its highest point, is its ideal strength. A curve that ends without a peak gives only a lower bound on its strength. A cross at zero stress marks the strain of a further step, which isn't drawn since its atoms didn't settle.

In the pull across (0 0 1), the atoms were still moving when the last step stopped, with a force of 60 meV/Å. These strengths are for a perfect crystal at 0 K, with its symmetry kept, and along these loads alone. The weakest direction may be another, and vibrations and flaws would lower them all. Their ranges come from the steps' size alone, and leave out the k-mesh and the functional's error.

## Vibrations at the zone centre, in DFT: polymorph F1 of Na3Hg2HN6O19

The state of this polymorph that was run is F1-1.

### The relaxed cell

Frequencies are curvatures of the energy at its minimum, and a low one moves a lot with a small error in the structure. So the cell and the atoms were relaxed again with the settings that give the forces: r²SCAN+rVV10 in our DFT code, with projector-augmented waves up to 500 eV and a mesh of 3×3×2 k-points through Γ. All the runs here are without spin polarisation or spin–orbit coupling. Our DFT code's steps follow, between which the energy can also shift slightly as the basis follows the cell. The aim was forces under 0.004 eV/Å and stresses under 0.01 GPa.

| Step | Energy above the lowest (meV/atom) | Largest force component (eV/Å) | Pressure (GPa) |
| --- | --- | --- | --- |
| 1 | 0.052 | 0.0644 | 0.086 |
| 2 | 0.038 | 0.0647 | 0.036 |
| 3 | 0.035 | 0.0272 | -0.004 |
| 4 | 0.031 | 0.0215 | -0.001 |
| 5 | 0.028 | 0.0099 | 0.005 |
| 6 | 0.028 | 0.0064 | 0.000 |
| 7 | 0.028 | 0.0084 | 0.003 |
| 8 | 0.027 | 0.0053 | -0.001 |
| 9 | 0.026 | 0.0036 | 0.000 |
| 10 | 0.000 | 0.0036 | -0.001 |

The volume went from 12.059 to 12.104 Å³ per atom. The total energy at rest is -1458.2748 eV per atom, which compares only with runs of the same build and settings. The space group is P2_1 and the point group 2. The gap on this mesh is 3.01 eV. The primitive cell that it returned, averaged over that symmetry, has these vectors, as rows in Å. They fix the Cartesian axes x, y and z of every tensor below:

```
 7.9153   0.0000  -0.0034
 0.0000   8.0767   0.0000
-0.2885   0.0000  11.7393
```

These are also the axes a, b and c to which the modes' labels refer.

| Atom | Fractional coordinates in the primitive cell |
| --- | --- |
| H1 | 0.99536 0.27493 0.83028 |
| H2 | 0.00464 0.77493 0.16972 |
| N1 | 0.39483 0.12722 0.02563 |
| N2 | 0.11097 0.34066 0.36656 |
| N3 | 0.41254 0.98010 0.62750 |
| N4 | 0.88903 0.84066 0.63344 |
| N5 | 0.65062 0.28206 0.74546 |
| N6 | 0.60517 0.62722 0.97437 |
| N7 | 0.14558 0.71923 0.98066 |
| N8 | 0.85442 0.21923 0.01934 |
| N9 | 0.34938 0.78206 0.25454 |
| N10 | 0.79790 0.08435 0.39841 |
| N11 | 0.58746 0.48010 0.37250 |
| N12 | 0.20210 0.58435 0.60159 |
| O1 | 0.58287 0.50058 0.03485 |
| O2 | 0.15815 0.74260 0.87285 |
| O3 | 0.27829 0.64389 0.27100 |
| O4 | 0.83490 0.07526 0.98433 |
| O5 | 0.94784 0.04975 0.38058 |
| O6 | 0.50282 0.43038 0.45322 |
| O7 | 0.53423 0.29022 0.81363 |
| O8 | 0.23871 0.67924 0.51846 |
| O9 | 0.18221 0.30372 0.27782 |
| O10 | 0.27304 0.22265 0.00252 |
| O11 | 0.02229 0.92603 0.63386 |
| O12 | 0.40448 0.88998 0.71666 |
| O13 | 0.33649 0.11438 0.62291 |
| O14 | 0.82810 0.79032 0.53943 |
| O15 | 0.49210 0.15774 0.10725 |
| O16 | 0.97771 0.42603 0.36614 |
| O17 | 0.84185 0.24260 0.12715 |
| O18 | 0.11501 0.83726 0.04360 |
| O19 | 0.67966 0.03130 0.33837 |
| O20 | 0.46577 0.79022 0.18637 |
| O21 | 0.05216 0.54975 0.61942 |
| O22 | 0.59552 0.38998 0.28334 |
| O23 | 0.50790 0.65774 0.89275 |
| O24 | 0.72171 0.14389 0.72900 |
| O25 | 0.32034 0.53130 0.66163 |
| O26 | 0.70321 0.40685 0.69349 |
| O27 | 0.16510 0.57526 0.01567 |
| O28 | 0.72696 0.72265 0.99748 |
| O29 | 0.88499 0.33726 0.95640 |
| O30 | 0.29679 0.90685 0.30651 |
| O31 | 0.66351 0.61438 0.37709 |
| O32 | 0.76129 0.17924 0.48154 |
| O33 | 0.08713 0.24909 0.77865 |
| O34 | 0.91287 0.74909 0.22135 |
| O35 | 0.81779 0.80372 0.72218 |
| O36 | 0.41713 1.00058 0.96515 |
| O37 | 0.49718 0.93038 0.54678 |
| O38 | 0.17190 0.29032 0.46057 |
| Na1 | 0.70422 0.94588 0.15123 |
| Na2 | 0.42522 0.14658 0.40834 |
| Na3 | 0.64179 0.92775 0.85016 |
| Na4 | 0.57478 0.64658 0.59166 |
| Na5 | 0.29578 0.44588 0.84877 |
| Na6 | 0.35821 0.42775 0.14984 |
| Hg1 | 0.03159 0.74948 0.39273 |
| Hg2 | 0.16736 0.00803 0.82666 |
| Hg3 | 0.96841 0.24948 0.60727 |
| Hg4 | 0.83264 0.50803 0.17334 |

### Displaced cells and force constants

Each atom that symmetry doesn't relate to an earlier one was moved by 0.015 Å, in as many directions as its site's symmetry needs, and in both senses unless symmetry turns one into the other. That takes 186 cells, where there would be 372 without symmetry. Our DFT code returned these energies in eV (at zero smearing) and forces along x, y and z in eV/Å, with the shifts in Å:

```
at rest; energy -90413.034735
H1 -0.00213 0.00092 0.00263
H2 0.00213 0.00092 -0.00263
N1 -0.00247 0.00016 -0.00060
N2 0.00089 0.00105 -0.00226
N3 0.00243 0.00315 -0.00359
N4 -0.00089 0.00105 0.00226
N5 0.00233 -0.00129 0.00364
N6 0.00247 0.00016 0.00060
N7 -0.00021 0.00068 -0.00092
N8 0.00021 0.00068 0.00092
N9 -0.00233 -0.00129 -0.00364
N10 0.00103 -0.00054 -0.00283
N11 -0.00243 0.00315 0.00359
N12 -0.00103 -0.00054 0.00283
O1 -0.00121 -0.00058 0.00064
O2 0.00002 -0.00121 0.00128
O3 0.00081 0.00013 0.00041
O4 -0.00034 -0.00043 -0.00102
O5 -0.00036 0.00034 0.00058
O6 0.00121 -0.00070 -0.00081
O7 -0.00019 0.00041 -0.00116
O8 0.00001 0.00048 -0.00106
O9 -0.00018 -0.00066 0.00215
O10 0.00084 -0.00032 0.00046
O11 -0.00004 -0.00040 -0.00042
O12 -0.00030 -0.00131 0.00160
O13 -0.00070 -0.00105 0.00098
O14 -0.00030 -0.00096 -0.00074
O15 0.00047 0.00041 -0.00072
O16 0.00004 -0.00040 0.00042
O17 -0.00002 -0.00121 -0.00128
O18 -0.00021 -0.00070 0.00037
O19 -0.00041 0.00036 0.00171
O20 0.00019 0.00041 0.00116
O21 0.00036 0.00034 -0.00058
O22 0.00030 -0.00131 -0.00160
O23 -0.00047 0.00041 0.00072
O24 -0.00081 0.00013 -0.00041
O25 0.00041 0.00036 -0.00171
O26 -0.00085 0.00074 -0.00168
O27 0.00034 -0.00043 0.00102
O28 -0.00084 -0.00032 -0.00046
O29 0.00021 -0.00070 -0.00037
O30 0.00085 0.00074 0.00168
O31 0.00070 -0.00105 -0.00098
O32 -0.00001 0.00048 0.00106
O33 0.00206 -0.00049 -0.00089
O34 -0.00206 -0.00049 0.00089
O35 0.00018 -0.00066 -0.00215
O36 0.00121 -0.00058 -0.00064
O37 -0.00121 -0.00070 0.00081
O38 0.00030 -0.00096 0.00074
Na1 0.00011 0.00035 0.00028
Na2 0.00000 -0.00035 -0.00021
Na3 -0.00033 0.00031 0.00050
Na4 0.00000 -0.00035 0.00021
Na5 -0.00011 0.00035 -0.00028
Na6 0.00033 0.00031 -0.00050
Hg1 0.00168 -0.00042 0.00049
Hg2 0.00076 0.00193 0.00039
Hg3 -0.00168 -0.00042 -0.00049
Hg4 -0.00076 0.00193 -0.00039

H1 moved by 0.01500 0.00000 -0.00001; energy -90413.031749
H1 -0.39945 0.11046 0.28783
H2 0.00178 0.00095 -0.00236
N1 0.00056 -0.00111 0.00064
N2 -0.00165 0.00244 -0.00532
N3 0.00285 0.00278 -0.00425
N4 -0.00493 -0.00059 0.00318
N5 0.00747 -0.00310 0.00459
N6 0.00351 -0.00113 0.00212
N7 -0.00063 0.00095 0.00176
N8 0.00568 0.02196 -0.01365
N9 -0.00186 -0.00142 -0.00405
N10 0.00095 -0.00139 -0.00427
N11 -0.00239 0.00251 0.00238
N12 0.00147 0.00007 0.00195
O1 -0.00203 0.00048 0.00021
O2 -0.00031 -0.00030 -0.00052
O3 0.00070 0.00007 0.00056
O4 -0.00134 -0.00730 0.00014
O5 -0.00037 0.00042 0.00101
O6 0.00087 -0.00068 -0.00024
O7 -0.00084 0.00049 -0.00130
O8 -0.00050 0.00016 -0.00015
O9 0.00000 -0.00059 0.00398
O10 -0.00117 0.00108 -0.00051
O11 0.00233 0.00256 0.00035
O12 -0.00123 -0.00110 0.00169
O13 -0.00196 -0.00098 0.00090
O14 0.00066 -0.00035 -0.00001
O15 -0.00155 0.00030 -0.00200
O16 0.00129 -0.00110 0.00129
O17 -0.00260 -0.00363 0.00834
O18 0.00033 -0.00121 -0.00070
O19 -0.00012 0.00067 0.00247
O20 -0.00023 0.00047 0.00141
O21 -0.00107 -0.00128 -0.00042
O22 -0.00015 -0.00095 -0.00063
O23 -0.00119 0.00072 -0.00017
O24 -0.00118 0.00139 -0.00262
O25 -0.00025 0.00053 -0.00184
O26 -0.00078 0.00060 -0.00288
O27 0.00057 -0.00014 -0.00013
O28 -0.00133 -0.00036 -0.00074
O29 -0.00079 -0.00976 0.01269
O30 0.00074 0.00093 0.00197
O31 0.00072 -0.00079 -0.00062
O32 -0.00032 0.00032 0.00148
O33 0.39536 -0.11129 -0.29331
O34 -0.00173 -0.00020 0.00163
O35 0.00157 -0.00025 -0.00340
O36 -0.00010 -0.00025 -0.00098
O37 -0.00144 -0.00033 0.00149
O38 0.00023 -0.00263 0.00441
Na1 0.00090 0.00102 -0.00055
Na2 0.00021 -0.00027 -0.00045
Na3 0.00060 0.00131 0.00133
Na4 0.00023 -0.00088 0.00039
Na5 0.00497 0.00224 -0.00050
Na6 0.00071 0.00044 -0.00053
Hg1 0.00142 -0.00044 -0.00099
Hg2 0.00618 -0.00473 0.00043
Hg3 -0.00926 0.00355 0.00123
Hg4 -0.00007 -0.00130 -0.00375

H1 moved by -0.01500 0.00000 0.00001; energy -90413.031921
H1 0.37365 -0.09821 -0.25309
H2 0.00250 0.00090 -0.00290
N1 -0.00549 0.00136 -0.00191
N2 0.00344 -0.00036 0.00086
N3 0.00198 0.00356 -0.00292
N4 0.00322 0.00272 0.00133
N5 -0.00292 0.00058 0.00262
N6 0.00140 0.00148 -0.00096
N7 0.00022 0.00044 -0.00371
N8 -0.00540 -0.02129 0.01571
N9 -0.00282 -0.00114 -0.00321
N10 0.00110 0.00034 -0.00135
N11 -0.00248 0.00380 0.00485
N12 -0.00357 -0.00117 0.00373
O1 -0.00037 -0.00166 0.00108
O2 0.00035 -0.00214 0.00314
O3 0.00092 0.00018 0.00025
O4 0.00067 0.00663 -0.00215
O5 -0.00035 0.00025 0.00013
O6 0.00156 -0.00072 -0.00140
O7 0.00049 0.00034 -0.00099
O8 0.00052 0.00081 -0.00200
O9 -0.00035 -0.00073 0.00030
O10 0.00284 -0.00168 0.00145
O11 -0.00245 -0.00337 -0.00122
O12 0.00066 -0.00154 0.00150
O13 0.00060 -0.00115 0.00102
O14 -0.00127 -0.00159 -0.00148
O15 0.00250 0.00054 0.00057
O16 -0.00123 0.00031 -0.00046
O17 0.00266 0.00131 -0.01110
O18 -0.00075 -0.00021 0.00146
O19 -0.00071 0.00006 0.00093
O20 0.00061 0.00036 0.00090
O21 0.00181 0.00196 -0.00075
O22 0.00077 -0.00169 -0.00260
O23 0.00026 0.00009 0.00165
O24 -0.00046 -0.00116 0.00182
O25 0.00109 0.00021 -0.00158
O26 -0.00094 0.00088 -0.00047
O27 0.00010 -0.00075 0.00219
O28 -0.00035 -0.00028 -0.00018
O29 0.00138 0.00852 -0.01428
O30 0.00097 0.00055 0.00138
O31 0.00069 -0.00131 -0.00134
O32 0.00031 0.00062 0.00063
O33 -0.36974 0.09977 0.26282
O34 -0.00240 -0.00079 0.00014
O35 -0.00124 -0.00107 -0.00090
O36 0.00254 -0.00087 -0.00025
O37 -0.00095 -0.00108 0.00010
O38 0.00036 0.00072 -0.00296
Na1 -0.00069 -0.00035 0.00113
Na2 -0.00022 -0.00043 0.00005
Na3 -0.00128 -0.00071 -0.00035
Na4 -0.00022 0.00019 0.00004
Na5 -0.00513 -0.00149 -0.00011
Na6 -0.00004 0.00019 -0.00047
Hg1 0.00195 -0.00040 0.00201
Hg2 -0.00480 0.00881 0.00016
Hg3 0.00598 -0.00433 -0.00190
Hg4 -0.00148 0.00523 0.00304

H1 moved by 0.00000 0.01500 0.00000; energy -90413.034164
H1 0.10363 -0.07778 -0.06781
H2 0.00211 0.00093 -0.00254
N1 -0.00308 0.00097 -0.00077
N2 0.00174 0.00052 -0.00094
N3 0.00243 0.00320 -0.00373
N4 -0.00030 0.00170 0.00274
N5 0.00344 -0.00860 0.00352
N6 0.00195 0.00024 0.00040
N7 -0.00032 0.00320 -0.00227
N8 0.00098 -0.01456 -0.00260
N9 -0.00248 -0.00120 -0.00346
N10 0.00072 0.00011 -0.00201
N11 -0.00256 0.00323 0.00412
N12 -0.00046 -0.00083 0.00349
O1 -0.00110 -0.00068 0.00070
O2 -0.00004 -0.00405 0.00202
O3 0.00083 0.00013 0.00030
O4 -0.00072 0.00509 0.00126
O5 -0.00015 0.00016 0.00040
O6 0.00134 -0.00064 -0.00110
O7 -0.00091 0.00142 -0.00021
O8 -0.00007 0.00038 -0.00158
O9 -0.00018 -0.00069 0.00138
O10 0.00163 -0.00067 0.00079
O11 0.00027 -0.00056 -0.00011
O12 -0.00115 -0.00140 0.00225
O13 -0.00191 -0.00113 0.00204
O14 -0.00024 -0.00093 -0.00083
O15 0.00088 0.00031 -0.00050
O16 -0.00035 -0.00009 0.00009
O17 0.00084 0.00108 -0.00460
O18 0.00010 -0.00150 0.00033
O19 -0.00058 0.00010 0.00128
O20 0.00030 0.00039 0.00103
O21 0.00014 0.00155 0.00005
O22 0.00045 -0.00140 -0.00197
O23 -0.00038 0.00037 0.00094
O24 -0.00417 0.00278 -0.00126
O25 0.00029 0.00121 -0.00189
O26 0.00031 0.00362 -0.00170
O27 0.00000 -0.00225 0.00133
O28 -0.00050 -0.00037 -0.00052
O29 -0.00018 0.01340 0.00065
O30 0.00092 0.00065 0.00159
O31 0.00074 -0.00104 -0.00110
O32 0.00038 0.00020 0.00056
O33 -0.09358 0.06004 0.06243
O34 -0.00208 -0.00056 0.00056
O35 0.00003 -0.00108 -0.00204
O36 0.00106 -0.00062 -0.00084
O37 -0.00118 -0.00061 0.00103
O38 0.00040 -0.00041 -0.00068
Na1 -0.00003 0.00026 0.00045
Na2 -0.00002 -0.00028 -0.00016
Na3 0.00015 0.00092 0.00014
Na4 0.00000 -0.00045 0.00018
Na5 0.00362 0.00015 -0.00120
Na6 0.00035 0.00019 -0.00029
Hg1 0.00172 -0.00041 0.00088
Hg2 -0.01349 0.01599 0.00549
Hg3 -0.00057 -0.00234 0.00357
Hg4 -0.00096 0.00268 0.00072

H1 moved by 0.00000 -0.01500 0.00000; energy -90413.034160
H1 -0.10458 0.07491 0.06996
H2 0.00215 0.00092 -0.00270
N1 -0.00185 -0.00064 -0.00042
N2 0.00006 0.00157 -0.00354
N3 0.00242 0.00316 -0.00350
N4 -0.00149 0.00039 0.00176
N5 0.00129 0.00601 0.00377
N6 0.00298 0.00006 0.00082
N7 -0.00010 -0.00183 0.00047
N8 -0.00046 0.01620 0.00424
N9 -0.00219 -0.00137 -0.00382
N10 0.00132 -0.00117 -0.00362
N11 -0.00231 0.00306 0.00307
N12 -0.00158 -0.00023 0.00215
O1 -0.00132 -0.00046 0.00056
O2 0.00005 0.00160 0.00052
O3 0.00080 0.00013 0.00052
O4 0.00005 -0.00606 -0.00336
O5 -0.00056 0.00051 0.00075
O6 0.00107 -0.00075 -0.00052
O7 0.00053 -0.00059 -0.00211
O8 0.00008 0.00057 -0.00055
O9 -0.00018 -0.00063 0.00291
O10 0.00005 0.00000 0.00012
O11 -0.00032 -0.00023 -0.00070
O12 0.00053 -0.00123 0.00097
O13 0.00054 -0.00101 -0.00010
O14 -0.00034 -0.00098 -0.00063
O15 0.00006 0.00051 -0.00096
O16 0.00041 -0.00069 0.00076
O17 -0.00087 -0.00354 0.00211
O18 -0.00051 0.00008 0.00039
O19 -0.00025 0.00062 0.00213
O20 0.00008 0.00043 0.00129
O21 0.00059 -0.00087 -0.00117
O22 0.00016 -0.00121 -0.00124
O23 -0.00056 0.00045 0.00050
O24 0.00252 -0.00254 0.00045
O25 0.00052 -0.00049 -0.00152
O26 -0.00202 -0.00213 -0.00165
O27 0.00066 0.00140 0.00068
O28 -0.00118 -0.00027 -0.00042
O29 0.00041 -0.01466 -0.00112
O30 0.00079 0.00083 0.00178
O31 0.00067 -0.00105 -0.00085
O32 -0.00039 0.00076 0.00156
O33 0.09379 -0.05597 -0.06134
O34 -0.00203 -0.00043 0.00122
O35 0.00033 -0.00024 -0.00225
O36 0.00135 -0.00055 -0.00045
O37 -0.00123 -0.00080 0.00059
O38 0.00019 -0.00149 0.00212
Na1 0.00026 0.00044 0.00012
Na2 0.00002 -0.00041 -0.00026
Na3 -0.00083 -0.00029 0.00087
Na4 0.00001 -0.00025 0.00024
Na5 -0.00381 0.00050 0.00065
Na6 0.00032 0.00042 -0.00071
Hg1 0.00164 -0.00043 0.00009
Hg2 0.01556 -0.01261 -0.00468
Hg3 -0.00275 0.00146 -0.00444
Hg4 -0.00056 0.00115 -0.00151

H1 moved by -0.00037 0.00000 0.01500; energy -90413.032715
H1 0.26562 -0.06723 -0.26398
H2 0.00242 0.00084 -0.00276
N1 -0.00297 -0.00306 -0.00370
N2 0.00137 0.00048 0.00051
N3 0.00134 0.00378 -0.00205
N4 0.00194 0.00302 0.00265
N5 0.00737 -0.00289 -0.00028
N6 0.00069 0.00188 -0.00245
N7 0.00002 0.00265 -0.00608
N8 -0.00847 -0.03153 0.02527
N9 -0.00295 -0.00088 -0.00293
N10 -0.00010 0.00153 0.00019
N11 -0.00290 0.00417 0.00624
N12 -0.00272 -0.00148 0.00421
O1 -0.00008 -0.00214 0.00169
O2 0.00036 -0.00202 0.00448
O3 0.00091 0.00008 0.00009
O4 0.00230 0.01041 -0.00092
O5 0.00036 -0.00004 -0.00031
O6 0.00168 -0.00059 -0.00227
O7 -0.00160 0.00111 0.00220
O8 0.00050 0.00112 -0.00237
O9 -0.00002 -0.00086 0.00066
O10 0.00049 0.00123 0.00278
O11 -0.00193 -0.00213 -0.00184
O12 0.00117 -0.00190 0.00054
O13 0.00019 -0.00141 -0.00074
O14 -0.00111 -0.00174 -0.00192
O15 0.00156 0.00155 0.00010
O16 -0.00062 -0.00017 -0.00070
O17 0.00095 0.00145 -0.01458
O18 -0.00053 -0.00086 0.00172
O19 -0.00090 -0.00040 0.00008
O20 0.00070 0.00035 0.00074
O21 0.00153 0.00052 -0.00126
O22 0.00108 -0.00205 -0.00350
O23 0.00053 0.00004 0.00273
O24 -0.00395 0.00076 -0.00044
O25 0.00074 0.00079 -0.00220
O26 -0.00279 0.00052 -0.00175
O27 -0.00018 -0.00263 0.00266
O28 0.00003 -0.00025 0.00016
O29 0.01090 0.01243 -0.01462
O30 0.00102 0.00039 0.00111
O31 0.00081 -0.00144 -0.00170
O32 0.00026 -0.00093 -0.00158
O33 -0.26715 0.06720 0.26075
O34 -0.00231 -0.00091 -0.00035
O35 -0.00044 -0.00106 -0.00194
O36 0.00254 0.00101 0.00230
O37 -0.00071 -0.00099 -0.00020
O38 -0.00030 -0.00037 -0.00071
Na1 -0.00096 -0.00075 0.00153
Na2 0.00011 -0.00065 0.00063
Na3 -0.00113 0.00017 -0.00175
Na4 0.00010 -0.00024 0.00070
Na5 0.00039 -0.00035 -0.00275
Na6 0.00036 0.00044 -0.00015
Hg1 0.00183 -0.00013 0.00314
Hg2 0.00004 0.00607 -0.00712
Hg3 -0.00498 0.00147 0.01797
Hg4 -0.00237 0.00665 0.00404

H1 moved by 0.00037 0.00000 -0.01500; energy -90413.032586
H1 -0.29351 0.07584 0.27814
H2 0.00186 0.00101 -0.00250
N1 -0.00202 0.00333 0.00243
N2 0.00046 0.00159 -0.00491
N3 0.00348 0.00260 -0.00513
N4 -0.00362 -0.00087 0.00186
N5 -0.00268 0.00030 0.00755
N6 0.00420 -0.00151 0.00356
N7 -0.00042 -0.00127 0.00408
N8 0.00858 0.03167 -0.02264
N9 -0.00174 -0.00168 -0.00433
N10 0.00215 -0.00257 -0.00578
N11 -0.00198 0.00216 0.00102
N12 0.00066 0.00036 0.00150
O1 -0.00230 0.00093 -0.00038
O2 -0.00031 -0.00045 -0.00183
O3 0.00072 0.00017 0.00072
O4 -0.00289 -0.01089 -0.00108
O5 -0.00108 0.00071 0.00144
O6 0.00075 -0.00080 0.00062
O7 0.00124 -0.00028 -0.00450
O8 -0.00048 -0.00015 0.00020
O9 -0.00033 -0.00047 0.00358
O10 0.00123 -0.00189 -0.00180
O11 0.00179 0.00127 0.00096
O12 -0.00174 -0.00074 0.00267
O13 -0.00151 -0.00076 0.00267
O14 0.00049 -0.00020 0.00041
O15 -0.00057 -0.00071 -0.00151
O16 0.00066 -0.00061 0.00151
O17 -0.00096 -0.00377 0.01164
O18 0.00009 -0.00054 -0.00094
O19 0.00007 0.00112 0.00331
O20 -0.00031 0.00047 0.00157
O21 -0.00081 0.00017 0.00010
O22 -0.00045 -0.00059 0.00024
O23 -0.00144 0.00077 -0.00123
O24 0.00234 -0.00049 -0.00036
O25 0.00008 -0.00003 -0.00125
O26 0.00109 0.00098 -0.00161
O27 0.00084 0.00174 -0.00057
O28 -0.00170 -0.00039 -0.00107
O29 -0.00969 -0.01353 0.01292
O30 0.00069 0.00109 0.00224
O31 0.00060 -0.00067 -0.00027
O32 -0.00028 0.00188 0.00367
O33 0.29434 -0.07469 -0.27042
O34 -0.00183 -0.00008 0.00210
O35 0.00077 -0.00027 -0.00236
O36 -0.00009 -0.00214 -0.00353
O37 -0.00167 -0.00044 0.00178
O38 0.00089 -0.00150 0.00209
Na1 0.00115 0.00141 -0.00093
Na2 -0.00011 -0.00006 -0.00103
Na3 0.00044 0.00044 0.00270
Na4 -0.00010 -0.00044 -0.00027
Na5 -0.00072 0.00096 0.00212
Na6 0.00031 0.00018 -0.00085
Hg1 0.00153 -0.00071 -0.00209
Hg2 0.00120 -0.00182 0.00775
Hg3 0.00182 -0.00246 -0.01929
Hg4 0.00081 -0.00266 -0.00469

N1 moved by 0.01500 0.00000 -0.00001; energy -90413.028235
H1 0.00090 0.00031 0.00219
H2 0.00320 0.00143 -0.00436
N1 -0.86181 0.17653 -0.30200
N2 0.00375 -0.00027 -0.00182
N3 0.00066 0.00574 -0.00249
N4 0.00182 0.00270 0.00405
N5 0.00275 -0.00038 0.00321
N6 -0.00048 -0.00074 -0.00317
N7 -0.00086 -0.00465 0.00615
N8 0.00987 0.01064 -0.00481
N9 -0.01058 -0.00494 0.00172
N10 0.00533 0.00304 0.00197
N11 -0.00425 0.00542 0.00836
N12 -0.00251 -0.00268 0.00588
O1 0.00176 -0.00119 0.00312
O2 0.00276 0.00391 -0.00349
O3 0.00476 0.00405 -0.00050
O4 -0.00692 -0.00431 -0.00037
O5 -0.00268 0.00018 0.00010
O6 0.00237 -0.00082 -0.00306
O7 0.00295 -0.00065 -0.00134
O8 0.00047 0.00188 -0.00355
O9 -0.00054 0.00008 0.00250
O10 0.33808 -0.15252 0.06068
O11 -0.00200 -0.00195 -0.00198
O12 0.00031 -0.00140 0.00301
O13 0.00041 -0.00230 0.00042
O14 -0.00125 -0.00177 -0.00254
O15 0.32894 0.03130 0.22833
O16 -0.00108 0.00012 -0.00009
O17 -0.00272 -0.00221 0.00106
O18 0.00031 0.00191 0.00015
O19 -0.00370 -0.00109 -0.00229
O20 0.00443 0.00483 -0.00367
O21 0.00150 0.00153 -0.00144
O22 -0.00056 -0.00395 -0.00521
O23 0.00164 0.00005 0.00308
O24 -0.00103 -0.00077 -0.00062
O25 0.00019 0.00131 -0.00341
O26 -0.00093 0.00104 -0.00276
O27 -0.00170 0.00406 -0.00111
O28 -0.00046 0.00106 0.00118
O29 -0.00220 -0.00507 0.00397
O30 0.00348 0.00142 -0.00054
O31 0.00002 -0.00312 -0.00253
O32 -0.00046 -0.00135 -0.00211
O33 -0.00249 0.00118 -0.00929
O34 -0.00303 -0.00014 0.00189
O35 -0.00039 -0.00084 -0.00266
O36 0.19021 -0.06075 0.00047
O37 -0.00074 -0.00153 -0.00008
O38 -0.00002 -0.00075 0.00061
Na1 0.01216 -0.00752 0.00557
Na2 -0.00096 -0.00024 0.00396
Na3 0.00222 -0.00307 -0.00443
Na4 0.00008 -0.00030 0.00119
Na5 -0.00192 -0.00937 0.00916
Na6 -0.01076 -0.00036 -0.01017
Hg1 0.00082 -0.00121 0.00257
Hg2 -0.00253 0.01586 0.01728
Hg3 0.00043 -0.00043 0.00545
Hg4 0.00299 0.00308 -0.00141

N1 moved by -0.01500 0.00000 0.00001; energy -90413.028235
H1 -0.00515 0.00155 0.00299
H2 0.00109 0.00041 -0.00091
N1 0.87174 -0.20687 0.28746
N2 -0.00199 0.00237 -0.00257
N3 0.00420 0.00049 -0.00462
N4 -0.00358 -0.00059 0.00046
N5 0.00191 -0.00217 0.00405
N6 0.00531 0.00114 0.00418
N7 0.00044 0.00605 -0.00818
N8 -0.00941 -0.00911 0.00651
N9 0.00597 0.00245 -0.00903
N10 -0.00331 -0.00411 -0.00759
N11 -0.00062 0.00092 -0.00111
N12 0.00046 0.00160 -0.00021
O1 -0.00416 -0.00004 -0.00176
O2 -0.00278 -0.00649 0.00616
O3 -0.00316 -0.00384 0.00131
O4 0.00613 0.00336 -0.00166
O5 0.00199 0.00050 0.00104
O6 0.00005 -0.00057 0.00141
O7 -0.00328 0.00151 -0.00100
O8 -0.00045 -0.00092 0.00141
O9 0.00020 -0.00142 0.00173
O10 -0.36496 0.17951 -0.07130
O11 0.00193 0.00115 0.00115
O12 -0.00090 -0.00122 0.00007
O13 -0.00183 0.00022 0.00151
O14 0.00065 -0.00016 0.00106
O15 -0.31399 -0.02634 -0.20484
O16 0.00115 -0.00092 0.00091
O17 0.00256 -0.00029 -0.00356
O18 -0.00079 -0.00331 0.00065
O19 0.00289 0.00181 0.00570
O20 -0.00404 -0.00404 0.00604
O21 -0.00078 -0.00085 0.00029
O22 0.00119 0.00131 0.00197
O23 -0.00249 0.00071 -0.00155
O24 -0.00058 0.00100 -0.00019
O25 0.00062 -0.00058 -0.00003
O26 -0.00077 0.00045 -0.00062
O27 0.00238 -0.00495 0.00320
O28 -0.00119 -0.00168 -0.00207
O29 0.00263 0.00360 -0.00462
O30 -0.00179 0.00004 0.00392
O31 0.00140 0.00102 0.00056
O32 0.00045 0.00230 0.00422
O33 0.00649 -0.00202 0.00743
O34 -0.00111 -0.00084 -0.00012
O35 0.00074 -0.00047 -0.00165
O36 -0.18822 0.05851 -0.00162
O37 -0.00165 0.00015 0.00166
O38 0.00061 -0.00114 0.00079
Na1 -0.01187 0.00800 -0.00483
Na2 0.00096 -0.00048 -0.00440
Na3 -0.00295 0.00364 0.00532
Na4 -0.00008 -0.00039 -0.00076
Na5 0.00169 0.01009 -0.00976
Na6 0.01146 0.00117 0.00926
Hg1 0.00256 0.00038 -0.00156
Hg2 0.00434 -0.01208 -0.01659
Hg3 -0.00378 -0.00041 -0.00639
Hg4 -0.00455 0.00090 0.00069

N1 moved by 0.00000 0.01500 0.00000; energy -90413.028277
H1 -0.00337 0.00173 -0.00061
H2 0.00344 0.00102 -0.00428
N1 0.19545 -0.85763 -0.21181
N2 -0.00279 0.00268 0.00497
N3 0.00187 -0.00523 0.00613
N4 -0.00150 0.00103 0.00548
N5 0.00124 -0.00333 0.00522
N6 0.00343 0.01618 -0.01024
N7 -0.00076 0.01789 -0.00950
N8 -0.00249 -0.00851 -0.00417
N9 0.00534 -0.00035 -0.01020
N10 0.00188 0.00097 -0.00103
N11 -0.00259 0.00605 0.00693
N12 -0.00007 -0.00016 0.00303
O1 -0.00488 -0.01030 0.00667
O2 -0.00391 -0.01074 0.00855
O3 -0.00143 -0.00264 0.00114
O4 0.00290 0.00454 0.00166
O5 -0.00085 0.00060 0.00012
O6 0.00146 -0.00098 -0.00201
O7 0.00044 0.00510 -0.00322
O8 -0.00020 0.00000 -0.00108
O9 0.00277 -0.00205 -0.00325
O10 -0.16932 0.30480 -0.01553
O11 0.00008 0.00054 -0.00118
O12 -0.00006 0.00033 -0.00932
O13 -0.00188 0.00223 -0.00106
O14 -0.00036 -0.00161 -0.00258
O15 0.02835 0.18563 0.07743
O16 0.00225 -0.00235 -0.00086
O17 -0.00052 -0.00037 0.00258
O18 -0.00388 -0.00749 0.00049
O19 -0.00141 0.00028 -0.00001
O20 -0.00256 0.00009 0.00765
O21 -0.00031 -0.00046 -0.00069
O22 -0.00023 -0.00256 -0.00341
O23 0.00197 -0.00448 0.00487
O24 -0.00040 0.00259 -0.00085
O25 0.00003 0.00010 -0.00188
O26 -0.00009 0.00180 -0.00264
O27 0.00375 -0.01028 0.00602
O28 -0.00267 -0.00813 0.00092
O29 0.00229 0.00226 -0.00085
O30 -0.00083 0.00280 0.00275
O31 0.00045 -0.00261 -0.00164
O32 0.00010 -0.00017 -0.00017
O33 0.00183 0.00147 0.00616
O34 -0.00301 -0.00115 0.00177
O35 0.00121 -0.00076 -0.00425
O36 -0.06633 0.35397 0.13135
O37 0.00092 0.00041 -0.00366
O38 0.00037 -0.00021 -0.00321
Na1 -0.00430 -0.00264 -0.00624
Na2 0.00012 -0.00149 0.00260
Na3 -0.01090 0.00505 0.00755
Na4 -0.00026 0.00088 0.00111
Na5 -0.00136 0.00948 -0.00881
Na6 0.00051 0.02006 0.01284
Hg1 0.00213 0.00008 0.00138
Hg2 0.03243 -0.00835 0.01301
Hg3 -0.00260 -0.00100 0.00025
Hg4 -0.00091 0.00541 -0.00041

N1 moved by 0.00000 -0.01500 0.00000; energy -90413.028165
H1 -0.00090 0.00011 0.00585
H2 0.00082 0.00084 -0.00096
N1 -0.18787 0.87961 0.24199
N2 0.00459 -0.00059 -0.00943
N3 0.00297 0.01152 -0.01327
N4 -0.00025 0.00108 -0.00099
N5 0.00353 0.00071 0.00199
N6 0.00155 -0.01590 0.01145
N7 0.00029 -0.01654 0.00733
N8 0.00291 0.00985 0.00600
N9 -0.01022 -0.00213 0.00312
N10 0.00012 -0.00204 -0.00462
N11 -0.00229 0.00027 0.00030
N12 -0.00205 -0.00093 0.00263
O1 0.00238 0.00910 -0.00540
O2 0.00389 0.00799 -0.00582
O3 0.00311 0.00290 -0.00038
O4 -0.00360 -0.00539 -0.00368
O5 0.00016 0.00006 0.00102
O6 0.00097 -0.00041 0.00037
O7 -0.00088 -0.00425 0.00095
O8 0.00023 0.00096 -0.00108
O9 -0.00311 0.00074 0.00752
O10 0.14899 -0.29157 0.01217
O11 -0.00016 -0.00135 0.00037
O12 -0.00051 -0.00299 0.01242
O13 0.00048 -0.00433 0.00298
O14 -0.00023 -0.00032 0.00110
O15 -0.02726 -0.18567 -0.07731
O16 -0.00220 0.00158 0.00170
O17 0.00049 -0.00203 -0.00513
O18 0.00350 0.00607 0.00033
O19 0.00060 0.00044 0.00344
O20 0.00305 0.00074 -0.00553
O21 0.00107 0.00118 -0.00047
O22 0.00084 -0.00006 0.00017
O23 -0.00297 0.00533 -0.00339
O24 -0.00128 -0.00230 0.00005
O25 0.00081 0.00063 -0.00153
O26 -0.00166 -0.00031 -0.00070
O27 -0.00299 0.00923 -0.00385
O28 0.00092 0.00750 -0.00184
O29 -0.00192 -0.00365 0.00013
O30 0.00260 -0.00142 0.00056
O31 0.00097 0.00053 -0.00032
O32 -0.00010 0.00113 0.00229
O33 0.00210 -0.00212 -0.00821
O34 -0.00112 0.00015 -0.00002
O35 -0.00087 -0.00057 -0.00004
O36 0.07803 -0.39019 -0.16117
O37 -0.00331 -0.00181 0.00524
O38 0.00022 -0.00170 0.00464
Na1 0.00466 0.00340 0.00693
Na2 -0.00012 0.00080 -0.00305
Na3 0.01038 -0.00444 -0.00677
Na4 0.00027 -0.00157 -0.00069
Na5 0.00108 -0.00872 0.00801
Na6 0.00011 -0.01922 -0.01347
Hg1 0.00120 -0.00092 -0.00035
Hg2 -0.03074 0.01249 -0.01208
Hg3 -0.00073 0.00018 -0.00115
Hg4 -0.00054 -0.00163 -0.00032

N1 moved by -0.00037 0.00000 0.01500; energy -90413.028059
H1 -0.00094 0.00076 -0.00036
H2 0.00366 0.00113 -0.00558
N1 -0.29175 -0.22737 -0.90055
N2 -0.00038 0.00133 0.00611
N3 0.00028 0.00037 0.00513
N4 0.00101 0.00268 0.00735
N5 -0.00436 -0.00259 0.00985
N6 -0.00117 0.01102 -0.01320
N7 -0.00012 0.00854 -0.00738
N8 0.00579 0.00205 -0.01613
N9 -0.00406 -0.00834 -0.00287
N10 0.00460 0.00408 0.00348
N11 -0.00435 0.00753 0.01086
N12 -0.00179 -0.00272 0.00658
O1 -0.00159 -0.00902 0.00916
O2 -0.00231 -0.00553 0.00609
O3 0.00347 0.00293 0.00011
O4 -0.00212 0.00128 0.00332
O5 -0.00209 0.00033 -0.00050
O6 0.00254 -0.00096 -0.00427
O7 0.00463 0.00192 -0.00449
O8 0.00034 0.00175 -0.00405
O9 0.00243 -0.00155 -0.00316
O10 0.06548 -0.01952 0.18793
O11 -0.00165 -0.00109 -0.00266
O12 0.00102 -0.00026 -0.00445
O13 -0.00051 -0.00027 -0.00135
O14 -0.00126 -0.00232 -0.00431
O15 0.22320 0.08212 0.43012
O16 0.00159 -0.00184 -0.00142
O17 -0.00616 -0.00142 0.00701
O18 -0.00450 -0.00439 0.00237
O19 -0.00378 -0.00120 -0.00305
O20 0.00159 0.00459 0.00189
O21 0.00101 0.00087 -0.00166
O22 -0.00102 -0.00469 -0.00639
O23 0.00478 -0.00442 0.00650
O24 0.00154 -0.00049 -0.00243
O25 -0.00032 0.00129 -0.00372
O26 0.00185 0.00379 -0.00543
O27 0.00189 -0.00482 0.00434
O28 -0.00111 -0.00459 0.00255
O29 -0.00064 -0.00374 0.00532
O30 0.00132 0.00474 -0.00042
O31 -0.00011 -0.00406 -0.00300
O32 -0.00013 -0.00193 -0.00338
O33 -0.00119 0.00309 -0.00133
O34 -0.00321 -0.00028 0.00282
O35 0.00068 -0.00088 -0.00476
O36 -0.01270 0.15298 0.25372
O37 0.00071 -0.00088 -0.00360
O38 0.00009 0.00001 -0.00354
Na1 0.00876 -0.00941 -0.00055
Na2 -0.00015 -0.00097 0.00605
Na3 -0.00772 0.00424 0.00451
Na4 0.00007 0.00037 0.00228
Na5 0.00053 -0.00282 0.00141
Na6 -0.00829 0.01691 -0.00087
Hg1 0.00042 -0.00086 0.00399
Hg2 0.02558 0.00750 0.02593
Hg3 -0.00179 -0.00079 0.00658
Hg4 0.00240 0.00584 -0.00251

N1 moved by 0.00037 0.00000 -0.01500; energy -90413.028182
H1 -0.00334 0.00109 0.00568
H2 0.00064 0.00073 0.00027
N1 0.25574 0.23563 0.87723
N2 0.00210 0.00079 -0.01053
N3 0.00458 0.00596 -0.01232
N4 -0.00278 -0.00057 -0.00280
N5 0.00908 0.00001 -0.00262
N6 0.00606 -0.01071 0.01432
N7 -0.00033 -0.00711 0.00553
N8 -0.00524 -0.00065 0.01793
N9 -0.00064 0.00564 -0.00442
N10 -0.00245 -0.00510 -0.00908
N11 -0.00055 -0.00119 -0.00359
N12 -0.00029 0.00162 -0.00088
O1 -0.00082 0.00785 -0.00780
O2 0.00230 0.00302 -0.00353
O3 -0.00180 -0.00262 0.00070
O4 0.00139 -0.00214 -0.00532
O5 0.00132 0.00035 0.00165
O6 -0.00013 -0.00044 0.00265
O7 -0.00503 -0.00109 0.00212
O8 -0.00032 -0.00077 0.00189
O9 -0.00273 0.00020 0.00739
O10 -0.06611 0.01958 -0.18643
O11 0.00157 0.00030 0.00181
O12 -0.00157 -0.00235 0.00767
O13 -0.00088 -0.00183 0.00329
O14 0.00066 0.00039 0.00281
O15 -0.19060 -0.06964 -0.39933
O16 -0.00147 0.00101 0.00225
O17 0.00616 -0.00101 -0.00956
O18 0.00405 0.00294 -0.00164
O19 0.00289 0.00190 0.00640
O20 -0.00119 -0.00369 0.00044
O21 -0.00028 -0.00018 0.00050
O22 0.00159 0.00201 0.00312
O23 -0.00566 0.00521 -0.00506
O24 -0.00318 0.00075 0.00161
O25 0.00114 -0.00055 0.00028
O26 -0.00357 -0.00232 0.00209
O27 -0.00118 0.00394 -0.00230
O28 -0.00055 0.00398 -0.00346
O29 0.00100 0.00232 -0.00605
O30 0.00040 -0.00316 0.00376
O31 0.00151 0.00193 0.00103
O32 0.00010 0.00286 0.00547
O33 0.00532 -0.00401 -0.00055
O34 -0.00093 -0.00070 -0.00097
O35 -0.00033 -0.00044 0.00043
O36 0.01680 -0.17441 -0.26547
O37 -0.00313 -0.00052 0.00520
O38 0.00051 -0.00194 0.00499
Na1 -0.00829 0.00996 0.00110
Na2 0.00014 0.00027 -0.00636
Na3 0.00718 -0.00371 -0.00351
Na4 -0.00006 -0.00107 -0.00184
Na5 -0.00076 0.00357 -0.00190
Na6 0.00887 -0.01601 -0.00027
Hg1 0.00292 0.00001 -0.00302
Hg2 -0.02436 -0.00383 -0.02511
Hg3 -0.00155 -0.00004 -0.00750
Hg4 -0.00391 -0.00202 0.00160

N2 moved by 0.01500 0.00000 -0.00001; energy -90413.028409
H1 -0.00467 0.00176 0.00302
H2 -0.00195 0.00033 0.00004
N1 0.00036 -0.00353 -0.00181
N2 -0.83918 0.28960 0.10283
N3 0.00428 -0.00264 -0.00210
N4 -0.00841 -0.00305 -0.00419
N5 0.00263 -0.00078 0.00365
N6 0.00516 0.00081 0.00254
N7 -0.00073 0.00275 0.00133
N8 -0.00143 -0.00107 0.00818
N9 0.00142 -0.00721 -0.00733
N10 0.01113 0.00492 -0.00396
N11 0.01168 0.01276 -0.00749
N12 0.00103 0.00650 -0.00466
O1 -0.00273 -0.00082 -0.00002
O2 -0.00007 -0.00130 0.00026
O3 0.00414 0.00301 0.00049
O4 -0.00048 -0.00238 -0.00451
O5 0.00163 0.00500 0.00226
O6 -0.00735 -0.00527 0.00463
O7 -0.00074 0.00020 -0.00116
O8 0.00274 -0.00173 0.00722
O9 0.26647 -0.08073 -0.19157
O10 -0.00156 0.00125 0.00148
O11 0.00382 0.00367 0.00081
O12 -0.00035 0.00071 0.00009
O13 -0.00283 0.00141 -0.00014
O14 0.00083 0.00232 0.00523
O15 -0.00093 0.00088 -0.00004
O16 0.35037 -0.13085 -0.00452
O17 0.00215 -0.00571 -0.00789
O18 0.00161 -0.00141 -0.00180
O19 -0.00119 0.00180 0.00324
O20 -0.00147 0.00200 0.00172
O21 -0.00170 -0.00466 0.00145
O22 -0.00875 -0.00141 0.00195
O23 -0.00194 0.00063 -0.00072
O24 -0.00135 -0.00027 -0.00007
O25 0.00321 -0.00342 0.00165
O26 -0.00083 0.00029 -0.00134
O27 0.00125 -0.00130 0.00064
O28 -0.00276 -0.00078 -0.00207
O29 0.00162 0.00018 -0.00367
O30 0.00070 0.00319 0.00252
O31 -0.00624 -0.00811 0.00062
O32 0.00475 -0.00050 0.00826
O33 0.00357 0.00059 -0.00877
O34 -0.00064 0.01077 -0.00634
O35 0.00122 -0.00025 0.00010
O36 0.00051 0.00155 0.00006
O37 -0.00263 0.00121 0.00130
O38 0.21071 -0.05521 0.07339
Na1 0.00244 -0.00076 0.00090
Na2 0.01612 -0.01012 0.00498
Na3 0.00052 -0.00016 0.00090
Na4 0.00089 -0.00058 -0.00023
Na5 0.00052 0.00141 -0.00035
Na6 0.00773 0.00450 -0.00826
Hg1 -0.00875 -0.02826 -0.00458
Hg2 0.00033 -0.00124 0.00080
Hg3 -0.02867 0.00132 0.00476
Hg4 0.01277 -0.00179 0.02633

N2 moved by -0.01500 0.00000 0.00001; energy -90413.028226
H1 0.00043 0.00008 0.00224
H2 0.00621 0.00153 -0.00532
N1 -0.00539 0.00385 0.00053
N2 0.87229 -0.30768 -0.09839
N3 0.00057 0.00897 -0.00503
N4 0.00669 0.00517 0.00870
N5 0.00202 -0.00180 0.00364
N6 -0.00024 -0.00045 -0.00139
N7 0.00033 -0.00139 -0.00320
N8 0.00185 0.00242 -0.00642
N9 -0.00607 0.00469 0.00007
N10 -0.00920 -0.00612 -0.00166
N11 -0.01649 -0.00618 0.01474
N12 -0.00317 -0.00746 0.01030
O1 0.00034 -0.00035 0.00135
O2 0.00011 -0.00113 0.00230
O3 -0.00243 -0.00279 0.00028
O4 -0.00018 0.00154 0.00249
O5 -0.00231 -0.00431 -0.00115
O6 0.00964 0.00379 -0.00624
O7 0.00037 0.00063 -0.00116
O8 -0.00261 0.00269 -0.00926
O9 -0.26131 0.07314 0.18030
O10 0.00330 -0.00191 -0.00053
O11 -0.00392 -0.00450 -0.00167
O12 -0.00026 -0.00334 0.00310
O13 0.00150 -0.00352 0.00210
O14 -0.00146 -0.00422 -0.00670
O15 0.00191 -0.00005 -0.00134
O16 -0.38896 0.16062 0.00570
O17 -0.00223 0.00319 0.00536
O18 -0.00203 0.00000 0.00254
O19 0.00034 -0.00109 0.00013
O20 0.00187 -0.00118 0.00060
O21 0.00246 0.00541 -0.00260
O22 0.00929 -0.00134 -0.00518
O23 0.00101 0.00017 0.00220
O24 -0.00026 0.00054 -0.00076
O25 -0.00234 0.00409 -0.00506
O26 -0.00090 0.00120 -0.00204
O27 -0.00057 0.00044 0.00140
O28 0.00107 0.00010 0.00117
O29 -0.00122 -0.00160 0.00298
O30 0.00102 -0.00170 0.00084
O31 0.00754 0.00587 -0.00256
O32 -0.00491 0.00153 -0.00630
O33 0.00058 -0.00162 0.00718
O34 -0.00356 -0.01160 0.00797
O35 -0.00088 -0.00108 -0.00439
O36 0.00193 -0.00270 -0.00130
O37 0.00024 -0.00261 0.00027
O38 -0.20856 0.04949 -0.06532
Na1 -0.00220 0.00144 -0.00036
Na2 -0.01595 0.00911 -0.00530
Na3 -0.00119 0.00078 0.00010
Na4 -0.00089 -0.00009 0.00070
Na5 -0.00076 -0.00073 -0.00023
Na6 -0.00706 -0.00381 0.00706
Hg1 0.01207 0.02711 0.00558
Hg2 0.00116 0.00514 -0.00003
Hg3 0.02564 -0.00215 -0.00569
Hg4 -0.01424 0.00583 -0.02737

N2 moved by 0.00000 0.01500 0.00000; energy -90413.030243
H1 -0.00073 0.00039 0.00211
H2 0.00380 0.00158 -0.00454
N1 -0.00380 0.00181 -0.00036
N2 0.30590 -0.60145 0.02191
N3 0.00117 0.00616 -0.00542
N4 0.00325 0.00348 0.00504
N5 0.00252 -0.00188 0.00324
N6 0.00082 0.00012 -0.00106
N7 0.00013 -0.00020 -0.00302
N8 0.00107 0.00196 -0.00418
N9 -0.00267 0.00748 -0.00145
N10 0.00859 -0.00347 -0.00461
N11 -0.01007 -0.00077 0.01263
N12 -0.00153 -0.00580 0.01129
O1 -0.00030 -0.00062 0.00133
O2 0.00003 -0.00134 0.00233
O3 -0.00021 -0.00297 -0.00012
O4 -0.00024 0.00099 0.00137
O5 -0.00028 0.00397 0.00088
O6 0.00656 0.00222 -0.00554
O7 -0.00014 0.00062 -0.00085
O8 -0.00061 0.00152 -0.00700
O9 -0.06933 0.16970 0.07990
O10 0.00188 -0.00120 0.00015
O11 -0.00214 -0.00281 -0.00081
O12 -0.00013 -0.00248 0.00296
O13 -0.00068 -0.00228 0.00115
O14 -0.00091 -0.00284 -0.00339
O15 0.00127 0.00008 -0.00090
O16 -0.17057 0.22932 0.00026
O17 -0.00117 0.00181 0.00348
O18 -0.00110 -0.00028 0.00179
O19 -0.00349 -0.00120 0.00006
O20 -0.00038 -0.00171 0.00151
O21 0.00214 0.00433 -0.00200
O22 0.00670 -0.00218 -0.00455
O23 0.00046 0.00019 0.00185
O24 -0.00074 0.00061 -0.00023
O25 -0.00215 0.00351 -0.00420
O26 -0.00106 0.00107 -0.00171
O27 -0.00017 -0.00016 0.00159
O28 0.00028 -0.00021 0.00060
O29 -0.00058 -0.00121 0.00162
O30 0.00124 -0.00308 -0.00001
O31 0.00451 0.00285 -0.00245
O32 -0.00455 0.00444 -0.00040
O33 0.00136 -0.00119 0.00353
O34 -0.00307 -0.00814 0.00296
O35 -0.00058 -0.00094 -0.00290
O36 0.00161 -0.00153 -0.00076
O37 -0.00063 -0.00194 0.00091
O38 -0.06435 0.16625 -0.07882
Na1 -0.00081 0.00126 0.00055
Na2 -0.01079 0.00467 -0.00202
Na3 -0.00076 0.00061 -0.00004
Na4 -0.00046 -0.00006 0.00080
Na5 -0.00044 -0.00035 -0.00057
Na6 -0.00188 -0.00189 0.00120
Hg1 0.00218 0.02457 0.00562
Hg2 0.00091 0.00384 -0.00058
Hg3 0.01456 -0.00097 -0.01108
Hg4 -0.00945 0.00576 -0.01905

N2 moved by 0.00000 -0.01500 0.00000; energy -90413.030260
H1 -0.00353 0.00145 0.00316
H2 0.00049 0.00027 -0.00072
N1 -0.00116 -0.00146 -0.00084
N2 -0.29046 0.59378 -0.02964
N3 0.00369 0.00013 -0.00171
N4 -0.00497 -0.00135 -0.00045
N5 0.00213 -0.00066 0.00405
N6 0.00410 0.00016 0.00227
N7 -0.00053 0.00151 0.00115
N8 -0.00067 -0.00060 0.00608
N9 -0.00192 -0.01009 -0.00593
N10 -0.00719 0.00273 -0.00073
N11 0.00520 0.00698 -0.00554
N12 -0.00059 0.00465 -0.00545
O1 -0.00209 -0.00051 -0.00006
O2 0.00001 -0.00107 0.00023
O3 0.00185 0.00331 0.00092
O4 -0.00043 -0.00189 -0.00344
O5 -0.00014 -0.00345 0.00010
O6 -0.00410 -0.00361 0.00397
O7 -0.00023 0.00019 -0.00148
O8 0.00064 -0.00048 0.00476
O9 0.07116 -0.16948 -0.07764
O10 -0.00017 0.00054 0.00076
O11 0.00205 0.00199 -0.00006
O12 -0.00047 -0.00014 0.00022
O13 -0.00073 0.00015 0.00076
O14 0.00030 0.00091 0.00185
O15 -0.00032 0.00072 -0.00055
O16 0.15105 -0.22249 0.00019
O17 0.00113 -0.00432 -0.00613
O18 0.00067 -0.00111 -0.00103
O19 0.00286 0.00189 0.00335
O20 0.00069 0.00254 0.00088
O21 -0.00135 -0.00357 0.00081
O22 -0.00612 -0.00040 0.00140
O23 -0.00139 0.00063 -0.00041
O24 -0.00087 -0.00036 -0.00060
O25 0.00296 -0.00274 0.00074
O26 -0.00064 0.00039 -0.00164
O27 0.00084 -0.00067 0.00044
O28 -0.00195 -0.00042 -0.00151
O29 0.00099 -0.00019 -0.00237
O30 0.00042 0.00466 0.00343
O31 -0.00312 -0.00486 0.00050
O32 0.00454 -0.00371 0.00223
O33 0.00277 0.00017 -0.00522
O34 -0.00099 0.00734 -0.00106
O35 0.00094 -0.00037 -0.00144
O36 0.00081 0.00034 -0.00052
O37 -0.00177 0.00054 0.00067
O38 0.06837 -0.16797 0.08613
Na1 0.00103 -0.00056 -0.00002
Na2 0.01093 -0.00526 0.00162
Na3 0.00009 0.00002 0.00105
Na4 0.00047 -0.00067 -0.00038
Na5 0.00021 0.00103 0.00001
Na6 0.00257 0.00246 -0.00220
Hg1 0.00110 -0.02525 -0.00464
Hg2 0.00060 0.00006 0.00139
Hg3 -0.01766 0.00034 0.00990
Hg4 0.00790 -0.00213 0.01840

N2 moved by -0.00037 0.00000 0.01500; energy -90413.026189
H1 -0.00517 0.00221 0.00525
H2 0.00314 0.00045 -0.00226
N1 -0.00213 0.00740 0.00775
N2 0.09674 0.03626 -1.13481
N3 0.00744 -0.00766 -0.00069
N4 -0.00715 -0.00160 0.00205
N5 -0.00101 -0.00221 0.00786
N6 0.00420 -0.00308 0.00566
N7 -0.00059 -0.00297 0.00815
N8 -0.00152 0.00215 0.01397
N9 -0.00738 -0.00692 -0.00005
N10 0.00432 -0.01123 -0.01687
N11 0.00092 0.00018 -0.01472
N12 0.01114 0.00879 0.00294
O1 -0.00124 0.00164 -0.00267
O2 0.00030 0.00105 -0.00533
O3 0.00252 0.00663 0.00036
O4 0.00030 -0.00291 -0.00388
O5 0.00013 0.00623 0.00766
O6 -0.00492 -0.00230 0.00827
O7 0.00178 0.00037 -0.00450
O8 -0.00006 -0.00340 0.00362
O9 -0.17098 0.07613 0.47778
O10 0.00171 -0.00203 -0.00403
O11 0.00313 0.00310 -0.00097
O12 -0.00039 0.00231 -0.00309
O13 -0.00483 0.00436 -0.00300
O14 0.00081 -0.00017 0.00068
O15 -0.00002 -0.00172 -0.00609
O16 -0.00906 -0.00169 0.19117
O17 -0.00239 0.00012 -0.00843
O18 -0.00031 -0.00088 -0.00229
O19 0.00354 0.00383 0.00903
O20 0.00349 0.00218 -0.00082
O21 -0.00673 -0.00703 -0.00178
O22 0.00529 0.00268 0.00796
O23 -0.00176 0.00113 -0.00249
O24 -0.00002 -0.00043 -0.00173
O25 -0.00049 -0.00208 -0.00103
O26 0.00113 0.00190 -0.00367
O27 -0.00030 0.00353 -0.00276
O28 -0.00125 0.00029 -0.00187
O29 0.00207 0.00112 -0.00560
O30 0.00157 0.00422 0.00494
O31 -0.00163 -0.00172 0.00256
O32 0.00485 0.00915 0.01366
O33 0.00323 0.00165 -0.01160
O34 -0.00424 -0.00280 0.00199
O35 0.00208 0.00000 -0.00357
O36 0.00081 -0.00534 -0.00559
O37 -0.00289 0.00179 0.00186
O38 0.10656 -0.09895 0.43447
Na1 -0.00026 0.00077 -0.00083
Na2 0.00120 -0.00043 -0.01723
Na3 -0.00047 0.00022 0.00388
Na4 0.00114 -0.00047 -0.00068
Na5 0.00017 0.00086 0.00422
Na6 -0.01244 -0.00581 0.01367
Hg1 0.00233 -0.00258 -0.01123
Hg2 0.00257 -0.00171 0.00955
Hg3 -0.03742 -0.01049 0.03682
Hg4 0.00844 -0.00405 -0.00163

N2 moved by 0.00037 0.00000 -0.01500; energy -90413.026231
H1 0.00089 -0.00035 0.00001
H2 0.00109 0.00140 -0.00297
N1 -0.00274 -0.00718 -0.00898
N2 -0.14571 -0.00069 1.13423
N3 -0.00252 0.01391 -0.00650
N4 0.00536 0.00369 0.00238
N5 0.00570 -0.00035 -0.00059
N6 0.00075 0.00342 -0.00447
N7 0.00017 0.00439 -0.01002
N8 0.00193 -0.00083 -0.01221
N9 0.00276 0.00432 -0.00729
N10 -0.00216 0.01023 0.01133
N11 -0.00567 0.00625 0.02181
N12 -0.01306 -0.00967 0.00262
O1 -0.00118 -0.00280 0.00397
O2 -0.00026 -0.00349 0.00791
O3 -0.00091 -0.00640 0.00045
O4 -0.00097 0.00205 0.00185
O5 -0.00078 -0.00550 -0.00653
O6 0.00723 0.00081 -0.00979
O7 -0.00218 0.00045 0.00219
O8 0.00012 0.00434 -0.00565
O9 0.20161 -0.09266 -0.52452
O10 -0.00009 0.00143 0.00501
O11 -0.00318 -0.00391 0.00015
O12 -0.00023 -0.00493 0.00630
O13 0.00343 -0.00643 0.00494
O14 -0.00141 -0.00173 -0.00210
O15 0.00094 0.00256 0.00466
O16 0.00957 0.00077 -0.19041
O17 0.00241 -0.00262 0.00591
O18 -0.00009 -0.00054 0.00301
O19 -0.00444 -0.00310 -0.00570
O20 -0.00311 -0.00134 0.00314
O21 0.00739 0.00765 0.00062
O22 -0.00480 -0.00532 -0.01117
O23 0.00081 -0.00031 0.00394
O24 -0.00159 0.00071 0.00092
O25 0.00134 0.00275 -0.00232
O26 -0.00285 -0.00043 0.00033
O27 0.00099 -0.00444 0.00481
O28 -0.00045 -0.00095 0.00094
O29 -0.00165 -0.00252 0.00487
O30 0.00014 -0.00270 -0.00156
O31 0.00291 -0.00043 -0.00450
O32 -0.00499 -0.00830 -0.01159
O33 0.00094 -0.00264 0.00992
O34 0.00012 0.00193 -0.00033
O35 -0.00174 -0.00132 -0.00068
O36 0.00160 0.00423 0.00434
O37 0.00045 -0.00317 -0.00024
O38 -0.08687 0.07925 -0.38623
Na1 0.00050 -0.00010 0.00142
Na2 -0.00090 -0.00045 0.01686
Na3 -0.00019 0.00039 -0.00289
Na4 -0.00112 -0.00022 0.00110
Na5 -0.00039 -0.00017 -0.00480
Na6 0.01342 0.00658 -0.01489
Hg1 0.00094 0.00154 0.01219
Hg2 -0.00106 0.00556 -0.00880
Hg3 0.03373 0.00941 -0.03742
Hg4 -0.00998 0.00800 0.00106

N3 moved by 0.01500 0.00000 -0.00001; energy -90413.029544
H1 -0.00172 0.00093 0.00157
H2 0.00219 0.00106 -0.00309
N1 -0.00423 -0.00045 -0.00282
N2 0.00273 -0.00020 0.00274
N3 -0.69516 0.29726 0.25040
N4 0.01325 0.00870 0.00595
N5 -0.00818 0.00452 0.01007
N6 0.00063 0.00031 -0.00137
N7 0.00043 0.00138 -0.00110
N8 0.00041 0.00074 -0.00102
N9 -0.00013 -0.00635 -0.00728
N10 0.00837 -0.00030 -0.00315
N11 -0.00464 -0.00046 0.00323
N12 0.00021 -0.00424 0.01061
O1 -0.00087 -0.00132 0.00206
O2 0.00118 0.00008 -0.00009
O3 0.00130 0.00198 0.00047
O4 -0.00057 -0.00009 -0.00038
O5 -0.00431 0.00170 0.00046
O6 0.00220 0.00046 -0.00165
O7 0.00798 0.00021 -0.00353
O8 0.00326 0.00619 -0.00434
O9 0.00032 -0.00062 0.00019
O10 0.00157 -0.00030 0.00128
O11 -0.00614 -0.00535 -0.00115
O12 0.15903 -0.01674 -0.03127
O13 0.24454 -0.18264 -0.01041
O14 -0.00560 -0.00286 -0.00483
O15 0.00140 0.00060 0.00066
O16 -0.00265 0.00147 -0.00096
O17 -0.00006 -0.00107 -0.00003
O18 -0.00027 -0.00108 0.00091
O19 -0.00396 -0.00161 0.00138
O20 -0.00125 0.00092 0.00251
O21 0.00204 0.00201 -0.00279
O22 0.00069 -0.00051 -0.00050
O23 0.00092 -0.00049 0.00289
O24 0.00157 -0.00413 -0.00261
O25 -0.00157 0.00325 -0.00418
O26 -0.00012 -0.00004 -0.00313
O27 0.00002 -0.00021 0.00102
O28 -0.00007 -0.00006 0.00021
O29 -0.00025 -0.00097 0.00076
O30 0.00156 0.00354 0.00576
O31 0.00096 0.00210 -0.00047
O32 -0.00317 -0.00151 0.00143
O33 -0.00040 0.00073 -0.00053
O34 -0.00189 0.00010 0.00200
O35 -0.00513 -0.00225 -0.00106
O36 0.00105 -0.00026 0.00006
O37 0.28297 -0.10156 -0.20222
O38 -0.00111 0.00033 -0.00279
Na1 0.00041 0.00064 -0.00100
Na2 -0.00671 0.00719 0.00127
Na3 -0.00180 -0.00046 0.00363
Na4 0.00236 -0.01241 0.00319
Na5 0.00002 -0.00134 -0.00158
Na6 0.00018 -0.00028 -0.00120
Hg1 0.00118 -0.00127 0.00071
Hg2 0.00880 0.00601 -0.01600
Hg3 0.00668 -0.00196 0.00273
Hg4 -0.00043 0.00101 -0.00166

N3 moved by -0.01500 0.00000 0.00001; energy -90413.029494
H1 -0.00259 0.00092 0.00369
H2 0.00209 0.00080 -0.00217
N1 -0.00068 0.00066 0.00157
N2 -0.00098 0.00231 -0.00732
N3 0.69537 -0.29834 -0.23813
N4 -0.01494 -0.00658 -0.00134
N5 0.01262 -0.00691 -0.00262
N6 0.00427 0.00000 0.00253
N7 -0.00084 -0.00003 -0.00079
N8 0.00000 0.00061 0.00286
N9 -0.00455 0.00381 0.00001
N10 -0.00625 -0.00082 -0.00265
N11 -0.00023 0.00677 0.00396
N12 -0.00207 0.00311 -0.00488
O1 -0.00153 0.00015 -0.00076
O2 -0.00119 -0.00255 0.00268
O3 0.00031 -0.00174 0.00036
O4 -0.00010 -0.00076 -0.00166
O5 0.00357 -0.00101 0.00071
O6 0.00022 -0.00186 0.00002
O7 -0.00819 0.00058 0.00111
O8 -0.00327 -0.00522 0.00213
O9 -0.00068 -0.00070 0.00415
O10 0.00009 -0.00032 -0.00035
O11 0.00603 0.00452 0.00026
O12 -0.15926 0.01414 0.03471
O13 -0.25055 0.19796 0.01287
O14 0.00485 0.00103 0.00333
O15 -0.00044 0.00025 -0.00207
O16 0.00272 -0.00226 0.00182
O17 0.00003 -0.00135 -0.00253
O18 -0.00016 -0.00031 -0.00016
O19 0.00315 0.00235 0.00208
O20 0.00164 -0.00010 -0.00018
O21 -0.00144 -0.00134 0.00166
O22 -0.00008 -0.00211 -0.00271
O23 -0.00182 0.00129 -0.00141
O24 -0.00309 0.00426 0.00172
O25 0.00231 -0.00250 0.00069
O26 -0.00155 0.00147 -0.00026
O27 0.00066 -0.00066 0.00103
O28 -0.00159 -0.00058 -0.00112
O29 0.00067 -0.00043 -0.00151
O30 0.00014 -0.00207 -0.00241
O31 0.00047 -0.00420 -0.00148
O32 0.00310 0.00246 0.00079
O33 0.00449 -0.00167 -0.00131
O34 -0.00223 -0.00108 -0.00019
O35 0.00547 0.00096 -0.00328
O36 0.00135 -0.00082 -0.00124
O37 -0.27634 0.09015 0.18334
O38 0.00172 -0.00228 0.00433
Na1 -0.00020 0.00004 0.00155
Na2 0.00666 -0.00785 -0.00176
Na3 0.00104 0.00110 -0.00256
Na4 -0.00246 0.01156 -0.00277
Na5 -0.00023 0.00203 0.00099
Na6 0.00049 0.00090 0.00018
Hg1 0.00228 0.00038 0.00021
Hg2 -0.00708 -0.00218 0.01710
Hg3 -0.01003 0.00125 -0.00366
Hg4 -0.00111 0.00284 0.00085

N3 moved by 0.00000 0.01500 0.00000; energy -90413.027541
H1 -0.00252 0.00099 0.00321
H2 0.00279 0.00101 -0.00363
N1 0.00016 -0.00827 -0.00337
N2 -0.00490 0.00409 -0.01326
N3 0.31462 -0.96906 0.05269
N4 -0.01033 -0.00281 0.00502
N5 0.01337 0.00197 0.00173
N6 0.00022 0.00305 -0.00382
N7 -0.00033 0.00039 -0.00991
N8 -0.00005 -0.00173 0.00124
N9 -0.00185 -0.00019 -0.00374
N10 -0.00362 -0.00363 -0.00654
N11 0.00123 0.00593 -0.00010
N12 0.00663 0.00779 -0.00278
O1 -0.00076 -0.00307 0.00303
O2 -0.00365 -0.00705 0.00918
O3 0.00064 -0.00054 0.00074
O4 0.00000 0.00101 -0.00081
O5 0.00115 0.00085 0.00155
O6 -0.00076 -0.00311 0.00223
O7 -0.00745 -0.00079 -0.00109
O8 -0.00311 -0.00414 0.00054
O9 -0.00059 -0.00075 0.00710
O10 -0.00133 0.00239 0.00007
O11 0.00467 0.00684 -0.00205
O12 -0.02655 0.25112 -0.10367
O13 -0.19929 0.50487 -0.03022
O14 0.00282 -0.00105 -0.00107
O15 0.00132 0.00295 0.00191
O16 0.00568 -0.00480 0.00358
O17 0.00023 -0.00071 -0.00113
O18 -0.00095 0.00077 0.00280
O19 0.00301 0.00315 0.00305
O20 -0.00004 0.00025 0.00201
O21 -0.00428 -0.00239 0.00109
O22 -0.00053 -0.00160 0.00010
O23 0.00103 -0.00167 0.00305
O24 -0.00112 0.00290 -0.00041
O25 -0.00072 -0.00412 -0.00193
O26 -0.00174 -0.00004 -0.00112
O27 0.00111 -0.00327 0.00413
O28 0.00005 -0.00055 0.00093
O29 0.00092 -0.00009 -0.00193
O30 0.00015 0.00089 0.00072
O31 -0.00104 -0.00389 -0.00046
O32 0.00158 0.00355 0.00301
O33 0.00437 0.00063 -0.00672
O34 -0.00249 -0.00107 0.00201
O35 0.00748 0.00072 -0.00637
O36 0.00043 0.00498 0.00575
O37 -0.09559 0.21812 0.08951
O38 0.00410 -0.00550 0.00877
Na1 -0.00035 0.00005 -0.00052
Na2 0.00680 -0.00346 -0.01648
Na3 -0.00704 -0.00310 -0.00547
Na4 -0.00815 0.01613 0.00515
Na5 -0.00070 0.00463 0.00223
Na6 0.00063 0.00090 -0.00207
Hg1 0.00274 -0.00087 0.00203
Hg2 0.01808 -0.01849 0.00375
Hg3 -0.01480 0.00552 -0.00003
Hg4 -0.00140 0.00341 -0.00325

N3 moved by 0.00000 -0.01500 0.00000; energy -90413.027645
H1 -0.00174 0.00094 0.00205
H2 0.00150 0.00084 -0.00165
N1 -0.00509 0.00847 0.00210
N2 0.00670 -0.00194 0.00861
N3 -0.28195 0.93586 -0.06801
N4 0.00861 0.00494 -0.00059
N5 -0.00846 -0.00461 0.00556
N6 0.00473 -0.00273 0.00502
N7 -0.00008 0.00091 0.00788
N8 0.00046 0.00310 0.00058
N9 -0.00281 -0.00231 -0.00356
N10 0.00564 0.00255 0.00085
N11 -0.00599 0.00039 0.00711
N12 -0.00910 -0.00881 0.00823
O1 -0.00166 0.00191 -0.00174
O2 0.00358 0.00447 -0.00644
O3 0.00097 0.00076 0.00010
O4 -0.00067 -0.00187 -0.00123
O5 -0.00185 -0.00019 -0.00039
O6 0.00310 0.00168 -0.00372
O7 0.00692 0.00162 -0.00125
O8 0.00320 0.00500 -0.00258
O9 0.00022 -0.00058 -0.00278
O10 0.00300 -0.00300 0.00088
O11 -0.00484 -0.00769 0.00116
O12 0.02632 -0.26427 0.12410
O13 0.16419 -0.45598 0.02859
O14 -0.00342 -0.00097 -0.00044
O15 -0.00034 -0.00208 -0.00330
O16 -0.00559 0.00399 -0.00270
O17 -0.00027 -0.00171 -0.00141
O18 0.00051 -0.00214 -0.00203
O19 -0.00382 -0.00240 0.00039
O20 0.00041 0.00056 0.00033
O21 0.00516 0.00310 -0.00225
O22 0.00111 -0.00099 -0.00321
O23 -0.00195 0.00245 -0.00160
O24 -0.00056 -0.00256 -0.00038
O25 0.00177 0.00484 -0.00136
O26 0.00000 0.00158 -0.00229
O27 -0.00041 0.00235 -0.00202
O28 -0.00174 -0.00011 -0.00186
O29 -0.00052 -0.00132 0.00121
O30 0.00154 0.00057 0.00263
O31 0.00240 0.00175 -0.00145
O32 -0.00161 -0.00255 -0.00087
O33 -0.00048 -0.00128 0.00495
O34 -0.00164 0.00008 -0.00021
O35 -0.00720 -0.00207 0.00209
O36 0.00204 -0.00608 -0.00688
O37 0.09828 -0.22006 -0.09301
O38 -0.00343 0.00359 -0.00722
Na1 0.00057 0.00065 0.00108
Na2 -0.00674 0.00266 0.01568
Na3 0.00637 0.00372 0.00651
Na4 0.00840 -0.01704 -0.00481
Na5 0.00043 -0.00392 -0.00271
Na6 0.00002 -0.00028 0.00104
Hg1 0.00057 0.00011 -0.00108
Hg2 -0.01622 0.02223 -0.00320
Hg3 0.01157 -0.00653 -0.00090
Hg4 -0.00010 0.00044 0.00241

N3 moved by -0.00037 0.00000 0.01500; energy -90413.027269
H1 -0.00281 0.00082 0.00418
H2 0.00090 0.00040 -0.00004
N1 -0.00139 0.00991 0.00820
N2 0.00232 -0.00078 0.00058
N3 0.25097 0.07705 -0.98603
N4 -0.01226 -0.00820 -0.01638
N5 0.00974 0.00176 -0.00259
N6 0.00727 -0.00317 0.00801
N7 -0.00030 0.00028 0.01292
N8 -0.00003 0.00322 0.00650
N9 -0.00813 0.00788 0.00427
N10 -0.00825 0.00032 -0.00025
N11 -0.00275 0.00683 0.00878
N12 -0.00663 0.00648 -0.01287
O1 -0.00212 0.00275 -0.00406
O2 0.00324 0.00381 -0.00891
O3 0.00033 -0.00301 -0.00073
O4 -0.00039 -0.00292 -0.00328
O5 0.00478 -0.00239 0.00034
O6 0.00193 -0.00040 -0.00278
O7 -0.00470 -0.00139 0.00181
O8 -0.00249 -0.00547 0.00593
O9 -0.00040 -0.00036 0.00104
O10 0.00130 -0.00272 -0.00108
O11 0.00835 0.00356 0.00465
O12 -0.03088 -0.14477 0.35706
O13 -0.02221 -0.02131 0.18877
O14 0.00945 0.00120 0.01039
O15 -0.00228 -0.00238 -0.00657
O16 -0.00029 0.00015 -0.00020
O17 -0.00002 -0.00237 -0.00511
O18 0.00091 -0.00239 -0.00493
O19 0.00326 0.00224 0.00145
O20 0.00401 -0.00057 -0.00330
O21 -0.00068 -0.00235 0.00280
O22 0.00074 -0.00255 -0.00599
O23 -0.00353 0.00268 -0.00404
O24 -0.00414 0.00006 0.00418
O25 0.00630 0.00017 0.00745
O26 -0.00247 -0.00213 0.00207
O27 -0.00037 0.00332 -0.00383
O28 -0.00319 -0.00057 -0.00327
O29 0.00042 -0.00055 -0.00177
O30 0.00133 -0.00562 -0.00539
O31 0.00199 -0.00346 -0.00257
O32 0.00505 0.00285 -0.00003
O33 0.00388 -0.00395 0.00284
O34 -0.00193 -0.00119 -0.00347
O35 -0.00234 0.00019 0.00509
O36 0.00158 -0.00636 -0.00874
O37 -0.18335 0.08469 0.40494
O38 -0.00013 0.00019 0.00099
Na1 -0.00004 -0.00012 0.00412
Na2 0.00216 -0.01521 0.01720
Na3 0.01143 -0.00009 0.00973
Na4 0.00098 0.00711 -0.01206
Na5 -0.00007 -0.00132 -0.00140
Na6 0.00045 0.00088 0.00306
Hg1 0.00391 0.00302 0.00209
Hg2 -0.03433 0.01595 0.02343
Hg3 -0.00326 -0.00245 -0.00917
Hg4 -0.00085 0.00281 0.00600

N3 moved by 0.00037 0.00000 -0.01500; energy -90413.027375
H1 -0.00146 0.00106 0.00108
H2 0.00337 0.00145 -0.00523
N1 -0.00361 -0.00951 -0.00942
N2 -0.00052 0.00287 -0.00505
N3 -0.27158 -0.02885 0.97889
N4 0.01068 0.01034 0.02089
N5 -0.00505 -0.00438 0.00985
N6 -0.00231 0.00347 -0.00678
N7 -0.00012 0.00103 -0.01492
N8 0.00045 -0.00181 -0.00470
N9 0.00353 -0.01064 -0.01166
N10 0.01045 -0.00128 -0.00530
N11 -0.00214 -0.00056 -0.00159
N12 0.00452 -0.00768 0.01861
O1 -0.00030 -0.00389 0.00533
O2 -0.00327 -0.00634 0.01162
O3 0.00132 0.00333 0.00155
O4 -0.00028 0.00204 0.00125
O5 -0.00554 0.00306 0.00078
O6 0.00049 -0.00100 0.00115
O7 0.00432 0.00220 -0.00411
O8 0.00258 0.00650 -0.00816
O9 0.00007 -0.00097 0.00322
O10 0.00042 0.00205 0.00204
O11 -0.00854 -0.00438 -0.00554
O12 0.02508 0.11662 -0.31952
O13 0.02163 0.01792 -0.18675
O14 -0.01015 -0.00316 -0.01191
O15 0.00324 0.00319 0.00514
O16 0.00036 -0.00094 0.00104
O17 -0.00002 -0.00006 0.00257
O18 -0.00134 0.00102 0.00573
O19 -0.00422 -0.00158 0.00195
O20 -0.00367 0.00142 0.00566
O21 0.00142 0.00307 -0.00396
O22 -0.00013 -0.00008 0.00279
O23 0.00258 -0.00184 0.00546
O24 0.00250 0.00023 -0.00494
O25 -0.00546 0.00065 -0.01089
O26 0.00075 0.00363 -0.00545
O27 0.00107 -0.00422 0.00593
O28 0.00150 -0.00007 0.00235
O29 -0.00002 -0.00087 0.00108
O30 0.00040 0.00724 0.00891
O31 -0.00059 0.00140 0.00062
O32 -0.00514 -0.00195 0.00208
O33 0.00012 0.00311 -0.00457
O34 -0.00220 0.00021 0.00527
O35 0.00257 -0.00154 -0.00933
O36 0.00094 0.00515 0.00747
O37 0.21092 -0.10125 -0.43795
O38 0.00073 -0.00211 0.00045
Na1 0.00027 0.00081 -0.00357
Na2 -0.00220 0.01490 -0.01792
Na3 -0.01186 0.00072 -0.00855
Na4 -0.00086 -0.00810 0.01250
Na5 -0.00016 0.00201 0.00081
Na6 0.00021 -0.00026 -0.00408
Hg1 -0.00061 -0.00387 -0.00106
Hg2 0.03549 -0.01205 -0.02261
Hg3 0.00006 0.00154 0.00828
Hg4 -0.00066 0.00103 -0.00680

N5 moved by 0.01500 0.00000 -0.00001; energy -90413.028345
H1 0.00308 0.00201 0.00785
H2 0.00260 0.00107 -0.00321
N1 -0.00203 -0.00098 -0.00726
N2 0.00118 0.00125 -0.00561
N3 -0.00789 0.01396 0.00348
N4 0.00280 0.00139 -0.00269
N5 -0.84977 0.06820 0.36588
N6 -0.00580 -0.00763 -0.00126
N7 -0.00008 -0.00072 0.00036
N8 -0.00112 0.00111 0.00047
N9 -0.00051 -0.00143 -0.00564
N10 0.00421 -0.00772 -0.01107
N11 -0.00025 0.00267 -0.00214
N12 0.00905 -0.00203 0.00675
O1 0.00047 0.00466 0.00362
O2 -0.00091 -0.00061 0.00028
O3 0.00028 -0.00028 0.00103
O4 0.00050 0.00054 -0.00275
O5 -0.00348 0.00261 0.00257
O6 0.00109 -0.00157 0.00338
O7 0.39540 -0.02946 -0.21764
O8 -0.00193 0.00221 -0.00352
O9 -0.00093 -0.00023 0.00435
O10 -0.00002 -0.00197 0.00160
O11 -0.00222 -0.00034 -0.00061
O12 0.00114 -0.00328 0.00066
O13 -0.00040 -0.00800 -0.00231
O14 -0.00095 -0.00099 0.00101
O15 0.00079 0.00057 0.00058
O16 -0.00041 -0.00074 0.00133
O17 0.00036 -0.00124 -0.00225
O18 -0.00049 -0.00036 0.00051
O19 0.00151 0.00310 0.00563
O20 -0.00080 0.00029 0.00298
O21 -0.00476 -0.00067 -0.00074
O22 -0.00043 -0.00021 0.00187
O23 0.00173 0.00380 0.00354
O24 0.21905 -0.12439 -0.04987
O25 -0.00458 0.00272 -0.00576
O26 0.20109 0.08004 -0.08197
O27 -0.00042 0.00085 0.00074
O28 0.00499 0.00286 -0.00006
O29 0.00243 -0.00189 -0.00044
O30 0.00016 0.00143 0.00266
O31 0.00046 -0.00106 0.00029
O32 -0.00150 0.00474 0.00877
O33 -0.00724 0.00113 -0.00707
O34 -0.00187 0.00016 0.00324
O35 -0.00275 -0.00034 0.00048
O36 -0.00200 -0.00054 0.00288
O37 0.00601 -0.00300 -0.00395
O38 0.00012 -0.00188 0.00252
Na1 -0.00078 0.00042 -0.00198
Na2 -0.00123 -0.00071 -0.00066
Na3 -0.00732 0.00379 0.00629
Na4 -0.00392 0.00286 -0.00080
Na5 0.01467 -0.00658 -0.00331
Na6 0.00123 -0.00040 -0.00342
Hg1 0.00412 -0.00189 -0.00212
Hg2 0.01044 0.00163 0.00530
Hg3 0.03056 -0.00098 -0.01786
Hg4 -0.00271 0.00210 -0.00494

N5 moved by -0.01500 0.00000 0.00001; energy -90413.028141
H1 -0.00731 -0.00013 -0.00247
H2 0.00166 0.00078 -0.00203
N1 -0.00286 0.00131 0.00618
N2 0.00057 0.00086 0.00108
N3 0.01291 -0.00787 -0.01081
N4 -0.00469 0.00063 0.00728
N5 0.88110 -0.06809 -0.38470
N6 0.01076 0.00793 0.00257
N7 -0.00034 0.00209 -0.00217
N8 0.00157 0.00020 0.00140
N9 -0.00416 -0.00114 -0.00164
N10 -0.00217 0.00670 0.00546
N11 -0.00466 0.00363 0.00942
N12 -0.01120 0.00103 -0.00120
O1 -0.00289 -0.00578 -0.00236
O2 0.00094 -0.00181 0.00226
O3 0.00134 0.00054 -0.00021
O4 -0.00115 -0.00138 0.00072
O5 0.00281 -0.00196 -0.00144
O6 0.00131 0.00019 -0.00506
O7 -0.42786 0.03364 0.25035
O8 0.00196 -0.00130 0.00147
O9 0.00058 -0.00109 -0.00004
O10 0.00168 0.00134 -0.00072
O11 0.00222 -0.00042 -0.00022
O12 -0.00177 0.00070 0.00256
O13 -0.00105 0.00605 0.00434
O14 0.00038 -0.00091 -0.00250
O15 0.00010 0.00023 -0.00208
O16 0.00050 -0.00005 -0.00048
O17 -0.00041 -0.00117 -0.00032
O18 0.00008 -0.00106 0.00021
O19 -0.00236 -0.00240 -0.00224
O20 0.00117 0.00053 -0.00067
O21 0.00551 0.00136 -0.00040
O22 0.00106 -0.00243 -0.00511
O23 -0.00271 -0.00302 -0.00215
O24 -0.21650 0.11228 0.04539
O25 0.00551 -0.00207 0.00245
O26 -0.20176 -0.07218 0.07351
O27 0.00109 -0.00171 0.00127
O28 -0.00667 -0.00350 -0.00090
O29 -0.00196 0.00049 -0.00030
O30 0.00155 0.00005 0.00070
O31 0.00095 -0.00102 -0.00226
O32 0.00148 -0.00379 -0.00672
O33 0.01135 -0.00206 0.00528
O34 -0.00224 -0.00114 -0.00147
O35 0.00319 -0.00098 -0.00485
O36 0.00442 -0.00060 -0.00420
O37 -0.00853 0.00167 0.00565
O38 0.00049 -0.00005 -0.00102
Na1 0.00101 0.00027 0.00256
Na2 0.00124 0.00003 0.00023
Na3 0.00672 -0.00324 -0.00528
Na4 0.00400 -0.00358 0.00120
Na5 -0.01513 0.00749 0.00295
Na6 -0.00055 0.00102 0.00242
Hg1 -0.00081 0.00108 0.00310
Hg2 -0.00893 0.00209 -0.00450
Hg3 -0.03369 0.00003 0.01633
Hg4 0.00116 0.00175 0.00417

N5 moved by 0.00000 0.01500 0.00000; energy -90413.027315
H1 -0.00396 -0.00639 0.00097
H2 0.00228 0.00101 -0.00302
N1 -0.00162 -0.00179 -0.00185
N2 0.00140 0.00043 -0.00314
N3 0.00806 0.00654 -0.00048
N4 0.00525 0.00990 0.00786
N5 0.04968 -0.98692 0.12261
N6 0.00622 0.00097 0.00783
N7 -0.00016 0.00162 -0.00203
N8 -0.00221 -0.01177 -0.00742
N9 -0.00219 0.00060 -0.00355
N10 -0.00128 0.00554 0.00040
N11 0.00265 0.00420 -0.00556
N12 -0.00084 0.00419 -0.00494
O1 -0.00210 0.00031 -0.00019
O2 -0.00024 -0.00263 0.00227
O3 0.00058 -0.00085 0.00098
O4 0.00297 0.00577 0.00675
O5 0.00174 -0.00106 0.00033
O6 0.00032 -0.00242 0.00639
O7 -0.02762 0.17737 0.00565
O8 -0.00070 -0.00426 0.00415
O9 -0.00053 -0.00032 0.00290
O10 0.00062 0.00095 0.00047
O11 -0.00298 -0.00734 -0.00168
O12 -0.00339 -0.00270 -0.00100
O13 -0.00098 -0.00213 0.00083
O14 -0.00207 -0.00427 -0.00423
O15 0.00068 0.00083 0.00061
O16 -0.00052 0.00014 0.00103
O17 -0.00065 0.00242 0.00293
O18 -0.00016 -0.00107 0.00059
O19 -0.00122 -0.00159 0.00098
O20 0.00016 -0.00009 0.00125
O21 -0.00053 -0.00087 0.00096
O22 -0.00193 0.00076 0.00278
O23 -0.00153 -0.00072 -0.00438
O24 -0.08741 0.38911 0.01373
O25 0.00313 -0.00247 0.00148
O26 0.06581 0.42901 -0.14450
O27 0.00056 -0.00146 0.00180
O28 -0.00235 -0.00211 -0.00130
O29 0.00118 0.00506 0.00067
O30 0.00077 -0.00019 0.00127
O31 -0.00046 -0.00276 0.00069
O32 -0.00050 0.00161 -0.00677
O33 0.00985 0.00771 0.00267
O34 -0.00261 -0.00132 0.00092
O35 0.00062 -0.00537 -0.00408
O36 0.00072 0.00073 0.00043
O37 -0.00420 -0.00188 0.00125
O38 -0.00031 0.00007 0.00168
Na1 0.00039 0.00130 -0.00009
Na2 0.00045 -0.00230 0.00108
Na3 0.00312 0.01729 -0.00918
Na4 -0.00318 0.01534 -0.00659
Na5 -0.00533 0.00028 0.00327
Na6 -0.00029 -0.00004 -0.00106
Hg1 -0.00006 0.00256 -0.00012
Hg2 -0.00210 0.00468 -0.00349
Hg3 -0.00263 -0.03972 0.00999
Hg4 0.00160 0.00055 -0.00182

N5 moved by 0.00000 -0.01500 0.00000; energy -90413.027305
H1 -0.00029 0.00822 0.00425
H2 0.00199 0.00084 -0.00222
N1 -0.00341 0.00225 0.00070
N2 0.00038 0.00165 -0.00131
N3 -0.00337 -0.00004 -0.00690
N4 -0.00666 -0.00768 -0.00369
N5 -0.08685 0.99392 -0.08274
N6 -0.00117 -0.00081 -0.00633
N7 -0.00025 -0.00027 0.00021
N8 0.00264 0.01332 0.00926
N9 -0.00248 -0.00317 -0.00372
N10 0.00312 -0.00644 -0.00592
N11 -0.00751 0.00209 0.01271
N12 -0.00147 -0.00518 0.01055
O1 -0.00032 -0.00134 0.00138
O2 0.00028 0.00020 0.00026
O3 0.00104 0.00111 -0.00016
O4 -0.00370 -0.00671 -0.00888
O5 -0.00236 0.00168 0.00079
O6 0.00209 0.00103 -0.00797
O7 0.02894 -0.17694 -0.00936
O8 0.00078 0.00523 -0.00632
O9 0.00018 -0.00100 0.00138
O10 0.00112 -0.00167 0.00052
O11 0.00276 0.00632 0.00086
O12 0.00293 0.00002 0.00435
O13 -0.00041 -0.00010 0.00110
O14 0.00142 0.00234 0.00285
O15 0.00027 -0.00003 -0.00208
O16 0.00061 -0.00091 -0.00021
O17 0.00060 -0.00487 -0.00549
O18 -0.00026 -0.00035 0.00014
O19 0.00034 0.00217 0.00229
O20 0.00022 0.00091 0.00106
O21 0.00147 0.00172 -0.00209
O22 0.00254 -0.00336 -0.00597
O23 0.00056 0.00154 0.00560
O24 0.11039 -0.43425 -0.02173
O25 -0.00216 0.00315 -0.00481
O26 -0.05182 -0.39108 0.11709
O27 0.00011 0.00061 0.00024
O28 0.00063 0.00148 0.00030
O29 -0.00076 -0.00651 -0.00134
O30 0.00094 0.00166 0.00210
O31 0.00187 0.00067 -0.00262
O32 0.00024 -0.00090 0.00843
O33 -0.00534 -0.00883 -0.00393
O34 -0.00153 0.00032 0.00084
O35 -0.00047 0.00397 0.00001
O36 0.00177 -0.00195 -0.00176
O37 0.00186 0.00044 0.00036
O38 0.00091 -0.00199 -0.00020
Na1 -0.00017 -0.00059 0.00070
Na2 -0.00044 0.00162 -0.00153
Na3 -0.00383 -0.01705 0.01053
Na4 0.00311 -0.01583 0.00671
Na5 0.00498 0.00033 -0.00382
Na6 0.00094 0.00064 0.00006
Hg1 0.00342 -0.00338 0.00108
Hg2 0.00351 -0.00063 0.00433
Hg3 -0.00084 0.03915 -0.01100
Hg4 -0.00309 0.00328 0.00108

N5 moved by -0.00037 0.00000 0.01500; energy -90413.029070
H1 -0.00130 0.00076 -0.00145
H2 0.00171 0.00074 -0.00193
N1 -0.00296 0.00179 0.00580
N2 0.00089 0.00063 0.00208
N3 0.00900 0.00096 -0.00981
N4 -0.00466 -0.00120 0.00600
N5 0.40927 0.09198 -0.75142
N6 0.00808 0.00712 0.00153
N7 -0.00034 0.00214 -0.00264
N8 0.00130 -0.00137 0.01124
N9 -0.00439 -0.00136 -0.00145
N10 -0.00119 0.00466 0.00455
N11 -0.00609 0.00328 0.01158
N12 -0.00903 -0.00091 0.00219
O1 -0.00190 -0.00482 -0.00121
O2 0.00079 -0.00172 0.00253
O3 0.00140 0.00069 -0.00046
O4 -0.00191 -0.00061 -0.00200
O5 0.00226 -0.00161 -0.00150
O6 0.00248 0.00076 -0.00621
O7 -0.25750 0.01345 0.33942
O8 0.00194 0.00053 -0.00100
O9 0.00061 -0.00110 -0.00050
O10 0.00163 0.00063 -0.00059
O11 0.00280 0.00081 -0.00008
O12 -0.00055 -0.00096 0.00486
O13 -0.00032 0.00278 0.00502
O14 0.00026 -0.00045 -0.00214
O15 0.00001 0.00018 -0.00263
O16 0.00013 0.00000 -0.00096
O17 0.00056 -0.00204 -0.00459
O18 -0.00005 -0.00091 0.00036
O19 -0.00186 -0.00152 -0.00199
O20 0.00137 0.00062 -0.00076
O21 0.00488 0.00136 -0.00084
O22 0.00163 -0.00282 -0.00638
O23 -0.00213 -0.00236 -0.00066
O24 -0.05513 0.02871 0.16484
O25 0.00391 -0.00051 0.00090
O26 -0.07655 -0.13487 0.22796
O27 0.00088 -0.00175 0.00129
O28 -0.00501 -0.00243 -0.00079
O29 -0.00120 0.00148 -0.00213
O30 0.00158 0.00012 0.00058
O31 0.00168 -0.00038 -0.00272
O32 0.00093 -0.00397 -0.00308
O33 0.00920 -0.00247 0.00579
O34 -0.00217 -0.00095 -0.00166
O35 0.00188 0.00069 -0.00426
O36 0.00433 -0.00060 -0.00388
O37 -0.00560 0.00022 0.00424
O38 0.00022 -0.00021 -0.00174
Na1 0.00055 -0.00024 0.00286
Na2 0.00126 0.00060 0.00131
Na3 0.00464 -0.00841 -0.00285
Na4 0.00325 -0.00666 0.00345
Na5 -0.01069 0.00687 0.00108
Na6 -0.00028 0.00101 0.00234
Hg1 0.00036 0.00014 0.00376
Hg2 -0.00688 0.00072 -0.00469
Hg3 -0.02799 0.00961 0.00808
Hg4 0.00001 0.00320 0.00532

N5 moved by 0.00037 0.00000 -0.01500; energy -90413.029037
H1 -0.00300 0.00107 0.00657
H2 0.00256 0.00111 -0.00333
N1 -0.00210 -0.00149 -0.00698
N2 0.00090 0.00146 -0.00653
N3 -0.00419 0.00533 0.00267
N4 0.00292 0.00330 -0.00131
N5 -0.38263 -0.10959 0.74453
N6 -0.00308 -0.00658 -0.00038
N7 -0.00007 -0.00077 0.00070
N8 -0.00084 0.00269 -0.00928
N9 -0.00031 -0.00120 -0.00580
N10 0.00324 -0.00574 -0.01019
N11 0.00129 0.00308 -0.00445
N12 0.00684 -0.00017 0.00347
O1 -0.00053 0.00350 0.00244
O2 -0.00075 -0.00072 0.00009
O3 0.00023 -0.00044 0.00126
O4 0.00119 -0.00025 -0.00006
O5 -0.00301 0.00230 0.00265
O6 -0.00006 -0.00219 0.00467
O7 0.22611 -0.01137 -0.32300
O8 -0.00188 0.00045 -0.00118
O9 -0.00095 -0.00022 0.00477
O10 0.00009 -0.00128 0.00156
O11 -0.00286 -0.00165 -0.00079
O12 -0.00007 -0.00165 -0.00168
O13 -0.00108 -0.00489 -0.00308
O14 -0.00089 -0.00148 0.00057
O15 0.00099 0.00067 0.00122
O16 -0.00007 -0.00079 0.00178
O17 -0.00059 -0.00039 0.00202
O18 -0.00038 -0.00049 0.00040
O19 0.00103 0.00224 0.00538
O20 -0.00097 0.00020 0.00306
O21 -0.00407 -0.00065 -0.00032
O22 -0.00104 0.00020 0.00318
O23 0.00120 0.00310 0.00211
O24 0.05458 -0.02925 -0.16496
O25 -0.00303 0.00124 -0.00429
O26 0.08277 0.15093 -0.23685
O27 -0.00020 0.00087 0.00078
O28 0.00326 0.00174 -0.00013
O29 0.00158 -0.00284 0.00143
O30 0.00013 0.00135 0.00277
O31 -0.00030 -0.00175 0.00076
O32 -0.00103 0.00492 0.00514
O33 -0.00491 0.00145 -0.00740
O34 -0.00197 -0.00005 0.00342
O35 -0.00148 -0.00201 -0.00013
O36 -0.00184 -0.00055 0.00260
O37 0.00323 -0.00160 -0.00264
O38 0.00036 -0.00171 0.00318
Na1 -0.00032 0.00092 -0.00227
Na2 -0.00128 -0.00131 -0.00172
Na3 -0.00528 0.00892 0.00375
Na4 -0.00325 0.00609 -0.00301
Na5 0.01022 -0.00615 -0.00169
Na6 0.00093 -0.00038 -0.00332
Hg1 0.00300 -0.00098 -0.00270
Hg2 0.00835 0.00323 0.00536
Hg3 0.02480 -0.01042 -0.00881
Hg4 -0.00149 0.00068 -0.00605

N7 moved by 0.01500 0.00000 -0.00001; energy -90413.031568
H1 -0.00255 0.00081 0.00283
H2 0.00777 0.00021 -0.01100
N1 -0.00316 -0.00033 -0.00051
N2 0.00038 0.00137 -0.00265
N3 0.00306 0.00303 -0.00366
N4 -0.00247 0.00021 0.00047
N5 0.00247 -0.00125 0.00350
N6 0.01214 0.00279 0.00643
N7 -0.42200 0.14118 0.08934
N8 -0.00034 -0.00334 0.00219
N9 -0.00372 0.00114 -0.00257
N10 0.00138 -0.00105 -0.00356
N11 -0.00223 0.00341 0.00337
N12 0.00018 0.00019 0.00175
O1 -0.00295 -0.00116 -0.00034
O2 0.11982 -0.00972 -0.02881
O3 0.00100 -0.00034 -0.00016
O4 -0.00026 0.00159 -0.00078
O5 -0.00059 0.00052 0.00083
O6 0.00108 -0.00080 -0.00058
O7 -0.00037 0.00049 -0.00117
O8 -0.00024 0.00003 -0.00036
O9 -0.00015 -0.00050 0.00220
O10 0.00157 -0.00105 -0.00016
O11 0.00109 -0.00030 0.00070
O12 -0.00043 -0.00059 0.00129
O13 -0.00082 -0.00090 0.00092
O14 -0.00002 -0.00022 0.00040
O15 0.00001 0.00010 -0.00086
O16 0.00030 -0.00070 0.00069
O17 0.00007 -0.00040 -0.00136
O18 0.15078 -0.07759 -0.06314
O19 -0.00036 0.00059 0.00202
O20 0.00056 -0.00015 0.00073
O21 -0.00019 0.00043 0.00014
O22 0.00019 -0.00125 -0.00151
O23 -0.00433 0.00051 -0.00229
O24 -0.00082 0.00022 -0.00036
O25 0.00035 0.00001 -0.00143
O26 -0.00086 0.00072 -0.00162
O27 0.13895 -0.05540 0.01140
O28 -0.00542 -0.00306 -0.00180
O29 0.00212 0.00163 -0.00129
O30 0.00194 -0.00077 0.00152
O31 0.00056 -0.00127 -0.00082
O32 -0.00012 0.00079 0.00165
O33 0.00175 -0.00103 -0.00072
O34 -0.00479 -0.00193 0.00396
O35 0.00118 -0.00092 -0.00132
O36 0.00284 0.00128 -0.00208
O37 -0.00128 -0.00068 0.00080
O38 0.00044 -0.00112 0.00114
Na1 0.00081 -0.00007 0.00008
Na2 -0.00006 -0.00045 -0.00048
Na3 0.00051 0.00033 0.00097
Na4 -0.00006 -0.00038 -0.00002
Na5 0.00169 -0.00451 -0.00348
Na6 0.00129 -0.00143 0.00043
Hg1 0.00161 -0.00032 -0.00188
Hg2 0.00265 0.00714 0.00305
Hg3 -0.00192 -0.00037 -0.00145
Hg4 -0.00005 0.00467 -0.00053

N7 moved by -0.01500 0.00000 0.00001; energy -90413.031576
H1 -0.00169 0.00104 0.00240
H2 -0.00331 0.00166 0.00580
N1 -0.00186 0.00071 -0.00070
N2 0.00143 0.00071 -0.00186
N3 0.00179 0.00327 -0.00350
N4 0.00082 0.00196 0.00402
N5 0.00222 -0.00134 0.00376
N6 -0.00715 -0.00260 -0.00509
N7 0.42127 -0.14199 -0.09126
N8 0.00078 0.00474 -0.00030
N9 -0.00103 -0.00371 -0.00463
N10 0.00068 -0.00002 -0.00208
N11 -0.00265 0.00290 0.00385
N12 -0.00228 -0.00127 0.00393
O1 0.00051 0.00009 0.00155
O2 -0.12043 0.00753 0.03089
O3 0.00065 0.00061 0.00098
O4 -0.00041 -0.00250 -0.00126
O5 -0.00013 0.00015 0.00031
O6 0.00135 -0.00059 -0.00106
O7 -0.00001 0.00034 -0.00114
O8 0.00026 0.00094 -0.00178
O9 -0.00022 -0.00081 0.00212
O10 0.00019 0.00038 0.00110
O11 -0.00125 -0.00052 -0.00160
O12 -0.00010 -0.00204 0.00188
O13 -0.00058 -0.00119 0.00103
O14 -0.00060 -0.00173 -0.00189
O15 0.00096 0.00071 -0.00056
O16 -0.00025 -0.00007 0.00015
O17 -0.00011 -0.00203 -0.00121
O18 -0.14889 0.07762 0.06481
O19 -0.00047 0.00013 0.00139
O20 -0.00014 0.00097 0.00155
O21 0.00093 0.00025 -0.00130
O22 0.00042 -0.00137 -0.00171
O23 0.00335 0.00036 0.00369
O24 -0.00082 0.00005 -0.00045
O25 0.00048 0.00072 -0.00199
O26 -0.00086 0.00077 -0.00174
O27 -0.13966 0.05546 -0.00994
O28 0.00372 0.00243 0.00082
O29 -0.00174 -0.00306 0.00056
O30 -0.00021 0.00222 0.00183
O31 0.00085 -0.00083 -0.00114
O32 0.00010 0.00017 0.00047
O33 0.00237 0.00006 -0.00108
O34 0.00057 0.00095 -0.00221
O35 -0.00085 -0.00042 -0.00295
O36 -0.00033 -0.00244 0.00083
O37 -0.00113 -0.00072 0.00081
O38 0.00014 -0.00080 0.00034
Na1 -0.00061 0.00079 0.00052
Na2 0.00005 -0.00025 0.00006
Na3 -0.00118 0.00032 0.00000
Na4 0.00007 -0.00031 0.00044
Na5 -0.00202 0.00514 0.00286
Na6 -0.00067 0.00200 -0.00138
Hg1 0.00177 -0.00051 0.00290
Hg2 -0.00127 -0.00366 -0.00214
Hg3 -0.00141 -0.00048 0.00051
Hg4 -0.00141 -0.00087 -0.00019

N7 moved by 0.00000 0.01500 0.00000; energy -90413.025906
H1 -0.00188 0.00342 0.00456
H2 -0.01942 -0.01440 0.02837
N1 -0.00769 0.01733 0.00711
N2 0.00293 0.00021 -0.00584
N3 0.00314 0.00285 -0.00390
N4 0.00086 0.00234 0.00087
N5 0.00096 -0.00033 0.00503
N6 -0.00738 -0.00895 -0.00106
N7 0.14268 -1.17352 -0.04104
N8 0.00423 0.02181 -0.00133
N9 -0.00275 -0.01379 -0.00159
N10 -0.00023 0.00056 -0.00175
N11 -0.00251 0.00075 0.00111
N12 -0.00024 -0.00090 0.00246
O1 0.00534 0.00286 -0.00109
O2 -0.00574 0.19375 -0.02512
O3 0.00297 0.00619 0.00449
O4 0.00068 -0.01430 -0.00314
O5 0.00042 -0.00035 0.00023
O6 0.00111 -0.00026 -0.00024
O7 0.00098 -0.00022 -0.00224
O8 0.00000 0.00054 -0.00147
O9 -0.00160 -0.00131 0.00509
O10 0.00406 -0.00898 0.00130
O11 -0.00132 -0.00125 -0.00187
O12 0.00091 -0.00084 0.00070
O13 -0.00086 -0.00138 0.00148
O14 -0.00059 -0.00137 -0.00091
O15 0.00105 -0.00239 -0.00349
O16 -0.00094 0.00097 0.00070
O17 -0.00043 -0.00620 -0.00211
O18 -0.07594 0.45600 0.20037
O19 -0.00026 -0.00006 0.00134
O20 0.00141 0.00316 -0.00045
O21 -0.00009 0.00079 -0.00030
O22 0.00038 -0.00091 0.00046
O23 0.00633 0.00278 0.00044
O24 -0.00002 -0.00095 -0.00091
O25 -0.00003 0.00119 -0.00188
O26 -0.00060 0.00049 -0.00221
O27 -0.05102 0.49951 -0.11889
O28 0.00349 0.00664 0.00231
O29 -0.00524 -0.01109 0.00439
O30 -0.00219 0.00695 0.00241
O31 0.00142 0.00050 -0.00066
O32 0.00024 -0.00030 0.00004
O33 0.00317 -0.00459 -0.00112
O34 0.01410 0.01436 -0.01583
O35 0.00003 -0.00103 -0.00132
O36 0.00101 -0.01280 -0.00293
O37 -0.00138 -0.00067 0.00058
O38 0.00015 -0.00116 0.00248
Na1 -0.00252 0.00118 0.00106
Na2 -0.00004 0.00023 -0.00011
Na3 -0.00093 0.00004 0.00000
Na4 0.00004 -0.00072 0.00044
Na5 -0.00831 0.00906 0.01650
Na6 -0.00804 0.01022 -0.01109
Hg1 0.00294 -0.00106 0.00387
Hg2 0.00153 0.02228 -0.03425
Hg3 -0.00164 -0.00013 0.00018
Hg4 0.00328 -0.00273 -0.01027

N7 moved by 0.00000 -0.01500 0.00000; energy -90413.025739
H1 -0.00239 -0.00160 0.00063
H2 0.02380 0.01636 -0.03376
N1 0.00301 -0.01710 -0.00828
N2 -0.00120 0.00191 0.00142
N3 0.00174 0.00338 -0.00320
N4 -0.00261 -0.00022 0.00376
N5 0.00376 -0.00224 0.00220
N6 0.01238 0.00941 0.00214
N7 -0.14149 1.20432 -0.01354
N8 -0.00386 -0.02053 0.00332
N9 -0.00184 0.01131 -0.00563
N10 0.00230 -0.00162 -0.00388
N11 -0.00236 0.00558 0.00613
N12 -0.00185 -0.00018 0.00321
O1 -0.00782 -0.00411 0.00242
O2 0.00579 -0.19644 0.02590
O3 -0.00137 -0.00601 -0.00376
O4 -0.00131 0.01343 0.00110
O5 -0.00116 0.00104 0.00091
O6 0.00132 -0.00113 -0.00141
O7 -0.00139 0.00104 -0.00005
O8 0.00003 0.00043 -0.00067
O9 0.00128 -0.00002 -0.00085
O10 -0.00252 0.00847 -0.00036
O11 0.00121 0.00047 0.00096
O12 -0.00145 -0.00173 0.00243
O13 -0.00056 -0.00068 0.00045
O14 -0.00002 -0.00059 -0.00062
O15 -0.00015 0.00324 0.00204
O16 0.00104 -0.00179 0.00013
O17 0.00040 0.00373 -0.00050
O18 0.06358 -0.42074 -0.16864
O19 -0.00057 0.00078 0.00206
O20 -0.00105 -0.00235 0.00277
O21 0.00083 -0.00012 -0.00086
O22 0.00024 -0.00172 -0.00370
O23 -0.00726 -0.00206 0.00106
O24 -0.00162 0.00123 0.00011
O25 0.00085 -0.00047 -0.00155
O26 -0.00112 0.00098 -0.00114
O27 0.06154 -0.56644 0.14526
O28 -0.00523 -0.00729 -0.00320
O29 0.00575 0.00979 -0.00520
O30 0.00389 -0.00548 0.00093
O31 -0.00002 -0.00261 -0.00131
O32 -0.00026 0.00125 0.00208
O33 0.00093 0.00382 -0.00063
O34 -0.01842 -0.01538 0.01783
O35 0.00031 -0.00027 -0.00305
O36 0.00136 0.01171 0.00177
O37 -0.00103 -0.00071 0.00099
O38 0.00044 -0.00076 -0.00105
Na1 0.00275 -0.00051 -0.00049
Na2 0.00004 -0.00093 -0.00029
Na3 0.00027 0.00054 0.00098
Na4 -0.00003 0.00004 0.00000
Na5 0.00837 -0.00850 -0.01747
Na6 0.00890 -0.00974 0.01026
Hg1 0.00038 0.00023 -0.00283
Hg2 -0.00005 -0.01830 0.03433
Hg3 -0.00171 -0.00072 -0.00114
Hg4 -0.00478 0.00663 0.00948

N7 moved by -0.00037 0.00000 0.01500; energy -90413.027440
H1 0.00061 -0.00044 -0.00239
H2 -0.01284 0.00440 0.02130
N1 0.00465 -0.00821 -0.00696
N2 0.00318 -0.00105 0.00690
N3 0.00226 -0.00572 0.01033
N4 0.00648 0.00622 0.01556
N5 0.00360 -0.00241 0.00202
N6 -0.00343 0.00516 -0.01667
N7 0.10026 -0.02986 -0.96317
N8 0.00144 0.00308 -0.00206
N9 -0.00268 0.00707 0.00658
N10 -0.00148 0.00304 0.00308
N11 -0.00438 0.00279 0.00914
N12 -0.00401 -0.00658 0.01333
O1 -0.00197 -0.00548 0.00803
O2 -0.02765 -0.00012 0.35721
O3 -0.00180 -0.00257 -0.00476
O4 0.00090 -0.00146 0.00143
O5 0.00135 -0.00090 -0.00143
O6 0.00264 0.00008 -0.00409
O7 -0.00051 0.00092 0.00082
O8 0.00121 0.00381 -0.00753
O9 0.00107 -0.00062 -0.00278
O10 -0.00187 0.00537 0.00341
O11 -0.00650 -0.00177 -0.00813
O12 0.00692 0.00422 -0.00988
O13 -0.00117 0.00248 -0.00208
O14 -0.00270 -0.00597 -0.01065
O15 0.00157 0.00407 0.00400
O16 -0.00155 0.00140 -0.00229
O17 0.00055 -0.00083 0.00108
O18 -0.06797 0.19950 0.36021
O19 -0.00094 -0.00124 -0.00099
O20 0.00051 -0.00054 -0.00405
O21 0.00257 0.00031 -0.00415
O22 0.00142 -0.00175 -0.00512
O23 0.00835 -0.00371 0.01121
O24 -0.00132 0.00121 0.00008
O25 -0.00083 0.00172 -0.00714
O26 -0.00158 0.00068 -0.00201
O27 0.00433 -0.12414 0.22398
O28 0.00468 0.00242 0.00529
O29 -0.00021 -0.00139 0.00307
O30 0.00243 -0.00304 -0.00197
O31 0.00155 -0.00025 -0.00308
O32 0.00100 -0.00151 -0.00354
O33 0.00406 0.00176 0.00102
O34 0.00659 0.00192 -0.01380
O35 -0.00188 0.00041 -0.00968
O36 0.00376 0.00598 0.01237
O37 0.00071 -0.00032 -0.00715
O38 -0.00112 0.00095 -0.00558
Na1 -0.00258 0.00242 0.00047
Na2 0.00056 -0.00056 0.00318
Na3 -0.00114 -0.00082 -0.00344
Na4 -0.00006 0.00155 0.00284
Na5 -0.00458 0.01146 -0.00707
Na6 0.00487 -0.00668 0.00357
Hg1 0.00002 0.00045 0.01751
Hg2 -0.01764 -0.05897 0.00494
Hg3 -0.00003 -0.00162 0.00700
Hg4 -0.00961 -0.00628 0.00268

N7 moved by 0.00037 0.00000 -0.01500; energy -90413.027265
H1 -0.00489 0.00229 0.00765
H2 0.01676 -0.00247 -0.02628
N1 -0.00971 0.00860 0.00561
N2 -0.00138 0.00313 -0.01141
N3 0.00260 0.01206 -0.01750
N4 -0.00821 -0.00408 -0.01106
N5 0.00107 -0.00019 0.00528
N6 0.00837 -0.00488 0.01796
N7 -0.10069 0.00468 1.00186
N8 -0.00106 -0.00173 0.00375
N9 -0.00182 -0.00949 -0.01387
N10 0.00353 -0.00410 -0.00871
N11 -0.00049 0.00346 -0.00198
N12 0.00191 0.00553 -0.00773
O1 -0.00044 0.00433 -0.00676
O2 0.03419 0.00652 -0.41170
O3 0.00332 0.00273 0.00550
O4 -0.00160 0.00062 -0.00341
O5 -0.00205 0.00156 0.00258
O6 -0.00023 -0.00146 0.00248
O7 0.00014 -0.00009 -0.00316
O8 -0.00118 -0.00287 0.00541
O9 -0.00142 -0.00069 0.00709
O10 0.00363 -0.00601 -0.00243
O11 0.00641 0.00095 0.00726
O12 -0.00749 -0.00684 0.01305
O13 -0.00022 -0.00459 0.00402
O14 0.00210 0.00404 0.00915
O15 -0.00058 -0.00328 -0.00534
O16 0.00161 -0.00217 0.00313
O17 -0.00057 -0.00159 -0.00353
O18 0.06073 -0.17742 -0.34441
O19 0.00013 0.00195 0.00441
O20 -0.00018 0.00134 0.00642
O21 -0.00183 0.00041 0.00303
O22 -0.00082 -0.00085 0.00194
O23 -0.00937 0.00456 -0.00991
O24 -0.00032 -0.00094 -0.00091
O25 0.00166 -0.00097 0.00376
O26 -0.00013 0.00083 -0.00137
O27 -0.00329 0.11682 -0.22050
O28 -0.00639 -0.00305 -0.00620
O29 0.00060 -0.00004 -0.00379
O30 -0.00075 0.00452 0.00534
O31 -0.00013 -0.00181 0.00113
O32 -0.00100 0.00245 0.00564
O33 -0.00007 -0.00234 -0.00302
O34 -0.01061 -0.00284 0.01557
O35 0.00225 -0.00176 0.00540
O36 -0.00121 -0.00717 -0.01364
O37 -0.00311 -0.00110 0.00873
O38 0.00171 -0.00287 0.00705
Na1 0.00281 -0.00170 0.00004
Na2 -0.00056 -0.00013 -0.00360
Na3 0.00048 0.00145 0.00448
Na4 0.00007 -0.00225 -0.00241
Na5 0.00453 -0.01106 0.00655
Na6 -0.00415 0.00723 -0.00465
Hg1 0.00331 -0.00128 -0.01644
Hg2 0.01930 0.06331 -0.00413
Hg3 -0.00331 0.00076 -0.00787
Hg4 0.00805 0.00998 -0.00361

N10 moved by 0.01500 0.00000 -0.00001; energy -90413.025947
H1 -0.00219 0.00062 0.00148
H2 0.00466 0.00036 -0.00429
N1 0.00183 0.00102 0.00298
N2 0.01099 0.00909 0.00122
N3 0.00970 -0.00147 -0.01268
N4 0.00121 0.00150 0.01437
N5 0.00559 -0.00350 0.00146
N6 0.00097 -0.00083 -0.00021
N7 0.00015 -0.00059 -0.00346
N8 0.00145 -0.00011 -0.00208
N9 0.00779 -0.00168 -0.01136
N10 -1.17940 0.03245 -0.10160
N11 -0.00128 -0.00468 -0.00194
N12 -0.00518 -0.00538 0.01115
O1 -0.00023 -0.00008 0.00121
O2 -0.00035 -0.00150 0.00304
O3 -0.00283 -0.00172 0.00249
O4 0.00024 0.00060 -0.00014
O5 0.55995 -0.08148 -0.06993
O6 -0.00055 0.00072 0.00044
O7 -0.00274 0.00120 0.00062
O8 -0.00010 0.00583 -0.00699
O9 -0.00216 -0.00440 -0.00287
O10 -0.00206 0.00069 -0.00039
O11 -0.00090 -0.00209 -0.00579
O12 -0.00237 -0.00255 0.00737
O13 -0.00455 0.00185 0.00215
O14 0.00358 0.00171 -0.01283
O15 -0.00168 0.00023 -0.00392
O16 -0.00169 0.00048 -0.00123
O17 0.00221 -0.00040 0.00015
O18 -0.00132 -0.00006 0.00205
O19 0.40986 0.10517 0.18210
O20 -0.00792 -0.00061 0.00550
O21 0.00336 0.00316 -0.00160
O22 -0.00072 0.00679 -0.00192
O23 0.00020 0.00063 0.00152
O24 -0.00487 0.00060 0.00438
O25 -0.00083 0.00252 -0.00531
O26 -0.00373 0.00224 0.00117
O27 -0.00005 -0.00015 0.00171
O28 0.00088 -0.00038 0.00048
O29 -0.00056 -0.00058 0.00058
O30 -0.00704 0.00252 0.00374
O31 0.00434 0.00130 0.00081
O32 0.20232 -0.03163 -0.01726
O33 0.00363 -0.00019 -0.00173
O34 0.00573 0.00837 0.01297
O35 0.00224 -0.00071 -0.00843
O36 0.00031 -0.00175 -0.00191
O37 -0.00700 0.00026 0.00763
O38 0.00171 -0.00303 -0.00503
Na1 -0.00625 0.00434 0.00866
Na2 0.02453 -0.00567 -0.00280
Na3 -0.00133 0.00153 0.00018
Na4 -0.00006 -0.00044 -0.00106
Na5 0.00043 -0.00072 -0.00026
Na6 0.00259 -0.00045 -0.00062
Hg1 0.01198 -0.04443 -0.00180
Hg2 0.00336 0.00437 0.00034
Hg3 -0.02668 0.00430 0.00811
Hg4 -0.00920 -0.00311 -0.00064

N10 moved by -0.01500 0.00000 0.00001; energy -90413.026095
H1 -0.00205 0.00122 0.00374
H2 -0.00039 0.00148 -0.00102
N1 -0.00681 -0.00073 -0.00427
N2 -0.00934 -0.00668 -0.00579
N3 -0.00492 0.00779 0.00566
N4 -0.00301 0.00055 -0.00993
N5 -0.00080 0.00091 0.00575
N6 0.00395 0.00115 0.00138
N7 -0.00055 0.00194 0.00155
N8 -0.00102 0.00149 0.00380
N9 -0.01245 -0.00104 0.00402
N10 1.14559 -0.00167 0.13412
N11 -0.00355 0.01106 0.00913
N12 0.00305 0.00431 -0.00547
O1 -0.00220 -0.00108 0.00008
O2 0.00039 -0.00093 -0.00045
O3 0.00449 0.00203 -0.00168
O4 -0.00091 -0.00146 -0.00186
O5 -0.49017 0.06437 0.05884
O6 0.00294 -0.00218 -0.00207
O7 0.00228 -0.00037 -0.00289
O8 0.00020 -0.00494 0.00486
O9 0.00189 0.00298 0.00703
O10 0.00376 -0.00135 0.00136
O11 0.00085 0.00128 0.00493
O12 0.00179 -0.00003 -0.00427
O13 0.00317 -0.00396 -0.00025
O14 -0.00425 -0.00359 0.01148
O15 0.00265 0.00060 0.00253
O16 0.00190 -0.00125 0.00208
O17 -0.00224 -0.00204 -0.00264
O18 0.00090 -0.00133 -0.00129
O19 -0.44356 -0.12062 -0.20652
O20 0.00829 0.00146 -0.00315
O21 -0.00258 -0.00244 0.00044
O22 0.00128 -0.00948 -0.00128
O23 -0.00114 0.00019 -0.00006
O24 0.00316 -0.00033 -0.00511
O25 0.00169 -0.00180 0.00192
O26 0.00196 -0.00074 -0.00445
O27 0.00072 -0.00071 0.00034
O28 -0.00257 -0.00026 -0.00141
O29 0.00096 -0.00085 -0.00127
O30 0.00885 -0.00089 -0.00035
O31 -0.00296 -0.00343 -0.00277
O32 -0.20351 0.03446 0.02126
O33 0.00058 -0.00081 0.00010
O34 -0.00996 -0.00932 -0.01136
O35 -0.00191 -0.00060 0.00419
O36 0.00211 0.00062 0.00067
O37 0.00465 -0.00164 -0.00616
O38 -0.00101 0.00093 0.00646
Na1 0.00643 -0.00370 -0.00834
Na2 -0.02498 0.00514 0.00246
Na3 0.00068 -0.00090 0.00081
Na4 0.00009 -0.00028 0.00151
Na5 -0.00066 0.00140 -0.00032
Na6 -0.00191 0.00108 -0.00043
Hg1 -0.00861 0.04363 0.00299
Hg2 -0.00190 -0.00046 0.00042
Hg3 0.02301 -0.00508 -0.00885
Hg4 0.00766 0.00698 -0.00021

N10 moved by 0.00000 0.01500 0.00000; energy -90413.030054
H1 -0.00299 0.00156 0.00466
H2 0.00153 0.00064 -0.00173
N1 0.00111 0.00167 0.00409
N2 0.00654 -0.00212 -0.01284
N3 0.00267 0.00009 -0.00277
N4 -0.00774 -0.00408 -0.00701
N5 -0.00483 0.00463 0.00865
N6 0.00460 0.00054 0.00282
N7 -0.00072 0.00176 0.00263
N8 -0.00052 0.00033 0.00697
N9 -0.00082 0.00343 -0.00322
N10 0.02237 -0.62555 -0.31390
N11 0.00123 0.01147 -0.00345
N12 0.00379 0.00251 -0.00130
O1 -0.00176 -0.00051 -0.00031
O2 0.00006 -0.00104 -0.00087
O3 0.00009 -0.00286 0.00110
O4 -0.00015 -0.00041 -0.00273
O5 -0.08583 0.17299 0.04491
O6 -0.00110 -0.00435 0.00426
O7 0.00481 -0.00105 -0.00474
O8 -0.00081 -0.00157 0.00256
O9 -0.00270 0.00309 0.01044
O10 -0.00137 0.00058 -0.00144
O11 0.00364 0.00621 0.00160
O12 -0.00088 -0.00072 0.00124
O13 -0.00124 0.00113 0.00144
O14 0.00193 0.00154 0.00435
O15 -0.00181 0.00005 -0.00428
O16 -0.00342 -0.00270 0.00347
O17 0.00027 -0.00035 -0.00532
O18 0.00040 -0.00156 -0.00152
O19 0.10112 0.19791 0.10586
O20 -0.00097 -0.00062 0.00116
O21 -0.00312 -0.00230 -0.00011
O22 -0.00021 -0.00070 0.00076
O23 -0.00141 0.00039 -0.00090
O24 0.00381 -0.00298 -0.00755
O25 -0.00001 -0.00066 -0.00071
O26 0.00181 -0.00064 -0.00391
O27 0.00055 -0.00046 -0.00001
O28 -0.00195 -0.00109 -0.00164
O29 0.00107 0.00080 -0.00395
O30 -0.00070 -0.00152 0.00123
O31 -0.00088 -0.00408 0.00060
O32 -0.05326 0.22764 0.14454
O33 0.00025 -0.00066 -0.00315
O34 -0.00087 -0.00557 -0.00011
O35 0.00011 -0.00041 0.00101
O36 0.00064 -0.00182 -0.00308
O37 0.00053 0.00173 0.00198
O38 -0.00275 -0.00069 0.00803
Na1 0.00195 0.00383 0.01102
Na2 -0.00179 -0.00613 -0.00687
Na3 -0.00044 -0.00078 0.00226
Na4 -0.00012 0.00143 -0.00101
Na5 -0.00044 0.00124 0.00109
Na6 0.00052 0.00044 -0.00055
Hg1 -0.00983 0.01452 -0.00363
Hg2 0.00187 -0.00082 0.00322
Hg3 0.02703 0.01182 0.01870
Hg4 0.00115 0.00483 -0.00199

N10 moved by 0.00000 -0.01500 0.00000; energy -90413.030132
H1 -0.00127 0.00028 0.00059
H2 0.00277 0.00125 -0.00354
N1 -0.00604 -0.00134 -0.00527
N2 -0.00450 0.00409 0.00835
N3 0.00215 0.00627 -0.00438
N4 0.00622 0.00637 0.01178
N5 0.00959 -0.00734 -0.00140
N6 0.00032 -0.00023 -0.00163
N7 0.00031 -0.00041 -0.00450
N8 0.00093 0.00104 -0.00512
N9 -0.00388 -0.00593 -0.00403
N10 -0.01129 0.61204 0.29626
N11 -0.00612 -0.00513 0.01053
N12 -0.00590 -0.00363 0.00703
O1 -0.00066 -0.00064 0.00160
O2 -0.00002 -0.00139 0.00344
O3 0.00152 0.00308 -0.00028
O4 -0.00052 -0.00045 0.00070
O5 0.08733 -0.17079 -0.04504
O6 0.00356 0.00289 -0.00581
O7 -0.00524 0.00191 0.00244
O8 0.00084 0.00256 -0.00475
O9 0.00231 -0.00435 -0.00612
O10 0.00304 -0.00122 0.00237
O11 -0.00383 -0.00716 -0.00247
O12 0.00028 -0.00191 0.00196
O13 -0.00014 -0.00325 0.00051
O14 -0.00263 -0.00357 -0.00599
O15 0.00274 0.00077 0.00281
O16 0.00335 0.00202 -0.00261
O17 -0.00031 -0.00204 0.00275
O18 -0.00083 0.00014 0.00227
O19 -0.10782 -0.19666 -0.10854
O20 0.00138 0.00142 0.00117
O21 0.00387 0.00301 -0.00104
O22 0.00082 -0.00189 -0.00391
O23 0.00048 0.00043 0.00236
O24 -0.00551 0.00328 0.00687
O25 0.00083 0.00140 -0.00274
O26 -0.00355 0.00219 0.00056
O27 0.00012 -0.00040 0.00205
O28 0.00027 0.00044 0.00073
O29 -0.00065 -0.00219 0.00320
O30 0.00240 0.00294 0.00212
O31 0.00230 0.00204 -0.00254
O32 0.04780 -0.21615 -0.12317
O33 0.00394 -0.00033 0.00146
O34 -0.00330 0.00463 0.00200
O35 0.00021 -0.00093 -0.00539
O36 0.00178 0.00064 0.00180
O37 -0.00291 -0.00315 -0.00040
O38 0.00335 -0.00115 -0.00667
Na1 -0.00173 -0.00303 -0.01054
Na2 0.00169 0.00537 0.00644
Na3 -0.00024 0.00142 -0.00125
Na4 0.00012 -0.00213 0.00148
Na5 0.00022 -0.00057 -0.00165
Na6 0.00014 0.00016 -0.00048
Hg1 0.01343 -0.01549 0.00458
Hg2 -0.00035 0.00472 -0.00242
Hg3 -0.03056 -0.01286 -0.01961
Hg4 -0.00265 -0.00108 0.00111

N10 moved by -0.00037 0.00000 0.01500; energy -90413.028613
H1 -0.00358 0.00174 0.00560
H2 0.00118 0.00026 -0.00125
N1 0.00218 0.00192 0.00568
N2 -0.00051 -0.00105 -0.01640
N3 0.00195 -0.00040 -0.00079
N4 -0.00841 -0.00738 0.00192
N5 -0.00602 0.00207 0.01083
N6 0.00555 -0.00002 0.00443
N7 -0.00095 0.00177 0.00502
N8 -0.00090 0.00108 0.01145
N9 0.00137 0.00650 -0.00396
N10 -0.07540 -0.31289 -0.81858
N11 0.00529 0.00890 -0.01179
N12 0.00736 0.00377 -0.00316
O1 -0.00210 0.00001 -0.00115
O2 0.00007 -0.00064 -0.00243
O3 -0.00048 -0.00438 0.00184
O4 -0.00010 -0.00129 -0.00408
O5 -0.06400 0.04042 0.17972
O6 -0.00174 -0.00632 0.00932
O7 0.00551 -0.00068 -0.00616
O8 -0.00162 -0.00285 0.00470
O9 -0.00236 0.00245 0.01187
O10 -0.00187 0.00077 -0.00205
O11 0.00250 0.00646 0.00007
O12 -0.00095 -0.00047 0.00046
O13 -0.00104 0.00083 0.00113
O14 -0.00023 -0.00005 0.00590
O15 -0.00250 -0.00009 -0.00484
O16 -0.00330 -0.00471 0.00563
O17 0.00050 -0.00044 -0.00773
O18 0.00071 -0.00189 -0.00252
O19 0.17053 0.10730 0.29966
O20 -0.00264 -0.00130 0.00095
O21 -0.00540 -0.00339 0.00018
O22 -0.00126 0.00160 0.00331
O23 -0.00198 0.00061 -0.00199
O24 0.00411 -0.00260 -0.00589
O25 -0.00064 -0.00100 -0.00037
O26 0.00306 0.00030 -0.00570
O27 0.00062 0.00001 -0.00077
O28 -0.00238 -0.00124 -0.00239
O29 0.00168 0.00173 -0.00644
O30 -0.00132 -0.00240 0.00041
O31 -0.00120 -0.00382 0.00200
O32 -0.05841 0.14742 0.29722
O33 0.00093 -0.00085 -0.00357
O34 -0.00081 -0.00696 -0.00123
O35 0.00153 0.00013 -0.00066
O36 0.00039 -0.00221 -0.00399
O37 0.00093 0.00237 0.00265
O38 -0.00288 -0.00335 0.01205
Na1 0.00359 0.00597 0.01682
Na2 0.00042 -0.00719 -0.01046
Na3 -0.00061 -0.00072 0.00355
Na4 -0.00105 0.00110 -0.00135
Na5 -0.00043 0.00143 0.00173
Na6 0.00087 0.00066 -0.00031
Hg1 -0.00180 0.01293 -0.00813
Hg2 0.00244 -0.00096 0.00564
Hg3 0.03447 0.01776 0.02948
Hg4 0.00115 0.00333 -0.00106

N10 moved by 0.00037 0.00000 -0.01500; energy -90413.028788
H1 -0.00066 0.00011 -0.00035
H2 0.00308 0.00157 -0.00401
N1 -0.00717 -0.00164 -0.00695
N2 0.00229 0.00323 0.01202
N3 0.00281 0.00675 -0.00629
N4 0.00664 0.00938 0.00256
N5 0.01066 -0.00436 -0.00360
N6 -0.00062 0.00033 -0.00323
N7 0.00054 -0.00042 -0.00687
N8 0.00133 0.00028 -0.00970
N9 -0.00608 -0.00900 -0.00325
N10 0.10371 0.29853 0.79548
N11 -0.01014 -0.00249 0.01903
N12 -0.00945 -0.00479 0.00876
O1 -0.00032 -0.00116 0.00242
O2 -0.00003 -0.00178 0.00498
O3 0.00213 0.00462 -0.00104
O4 -0.00058 0.00043 0.00206
O5 0.06445 -0.04107 -0.17764
O6 0.00416 0.00487 -0.01094
O7 -0.00586 0.00145 0.00385
O8 0.00165 0.00377 -0.00680
O9 0.00200 -0.00385 -0.00763
O10 0.00359 -0.00143 0.00300
O11 -0.00256 -0.00722 -0.00090
O12 0.00036 -0.00215 0.00271
O13 -0.00033 -0.00294 0.00082
O14 -0.00042 -0.00189 -0.00725
O15 0.00349 0.00092 0.00345
O16 0.00335 0.00391 -0.00479
O17 -0.00055 -0.00204 0.00523
O18 -0.00113 0.00048 0.00326
O19 -0.19042 -0.11762 -0.30622
O20 0.00306 0.00212 0.00131
O21 0.00615 0.00410 -0.00131
O22 0.00186 -0.00427 -0.00657
O23 0.00104 0.00020 0.00344
O24 -0.00573 0.00271 0.00498
O25 0.00151 0.00170 -0.00300
O26 -0.00483 0.00112 0.00244
O27 0.00005 -0.00086 0.00280
O28 0.00069 0.00060 0.00146
O29 -0.00127 -0.00317 0.00575
O30 0.00308 0.00384 0.00289
O31 0.00260 0.00168 -0.00396
O32 0.05003 -0.12142 -0.26875
O33 0.00322 -0.00016 0.00192
O34 -0.00340 0.00601 0.00285
O35 -0.00121 -0.00144 -0.00356
O36 0.00204 0.00107 0.00274
O37 -0.00323 -0.00373 -0.00109
O38 0.00353 0.00149 -0.01065
Na1 -0.00344 -0.00548 -0.01653
Na2 -0.00063 0.00650 0.01000
Na3 -0.00006 0.00132 -0.00254
Na4 0.00106 -0.00181 0.00176
Na5 0.00020 -0.00073 -0.00231
Na6 -0.00021 -0.00002 -0.00067
Hg1 0.00510 -0.01339 0.00921
Hg2 -0.00094 0.00482 -0.00487
Hg3 -0.03751 -0.01813 -0.03024
Hg4 -0.00267 0.00058 0.00033

O1 moved by 0.01500 0.00000 -0.00001; energy -90413.033237
H1 -0.00297 0.00103 0.00373
H2 0.00082 0.00107 -0.00134
N1 0.00051 -0.00344 -0.00085
N2 -0.00063 0.00194 -0.00234
N3 0.00277 0.00361 -0.00451
N4 -0.00158 0.00066 0.00182
N5 0.00400 -0.00218 0.00301
N6 0.19121 0.07162 -0.00881
N7 -0.00194 0.00720 -0.00167
N8 0.00181 0.00087 0.00346
N9 -0.00552 -0.00077 -0.00065
N10 0.00201 -0.00109 -0.00370
N11 -0.00257 0.00394 0.00388
N12 -0.00194 0.00004 0.00197
O1 -0.19845 -0.12540 0.00273
O2 0.00026 -0.00246 0.00222
O3 0.00208 0.00000 -0.00052
O4 -0.00116 -0.00138 -0.00264
O5 -0.00098 0.00087 0.00094
O6 0.00152 -0.00085 -0.00065
O7 -0.00138 0.00069 -0.00030
O8 0.00003 0.00024 -0.00067
O9 0.00066 -0.00074 0.00173
O10 0.00087 0.00368 -0.00012
O11 0.00022 -0.00032 -0.00022
O12 -0.00022 -0.00185 0.00246
O13 -0.00054 -0.00154 0.00129
O14 -0.00025 -0.00077 -0.00033
O15 -0.00026 0.00118 -0.00088
O16 0.00090 -0.00120 0.00113
O17 0.00196 -0.00715 -0.00356
O18 0.00098 -0.00309 -0.00126
O19 -0.00062 0.00051 0.00207
O20 0.00178 -0.00200 -0.00225
O21 0.00085 0.00038 -0.00048
O22 -0.00223 -0.00152 -0.00269
O23 -0.03742 -0.04924 0.05029
O24 -0.00171 0.00111 -0.00037
O25 0.00101 0.00013 -0.00095
O26 -0.00133 0.00095 -0.00126
O27 0.00411 -0.00414 0.00232
O28 0.00789 0.10116 -0.03749
O29 0.00557 -0.00347 -0.00254
O30 0.00246 -0.00043 0.00054
O31 0.00015 -0.00148 -0.00093
O32 -0.00024 0.00088 0.00168
O33 0.00279 -0.00053 -0.00133
O34 0.00235 0.00266 0.00509
O35 0.00024 -0.00062 -0.00197
O36 -0.00037 0.00119 0.00047
O37 -0.00144 -0.00075 0.00118
O38 0.00066 -0.00124 0.00103
Na1 0.00175 -0.00058 -0.00200
Na2 0.00010 -0.00022 -0.00021
Na3 0.00173 0.00041 0.00324
Na4 0.00022 -0.00039 -0.00045
Na5 -0.00308 -0.00083 -0.00411
Na6 0.01054 0.00203 -0.00720
Hg1 0.00006 -0.00050 -0.00179
Hg2 -0.00031 0.00243 0.00020
Hg3 -0.00169 -0.00064 -0.00084
Hg4 0.01397 0.01039 0.00540

O1 moved by -0.01500 0.00000 0.00001; energy -90413.033271
H1 -0.00130 0.00082 0.00154
H2 0.00345 0.00078 -0.00390
N1 -0.00540 0.00383 -0.00021
N2 0.00243 0.00015 -0.00221
N3 0.00211 0.00272 -0.00272
N4 -0.00017 0.00146 0.00264
N5 0.00065 -0.00041 0.00430
N6 -0.18725 -0.07250 0.01154
N7 0.00153 -0.00596 -0.00005
N8 -0.00137 0.00051 -0.00158
N9 0.00090 -0.00183 -0.00667
N10 0.00004 0.00001 -0.00197
N11 -0.00227 0.00233 0.00325
N12 -0.00014 -0.00109 0.00366
O1 0.19640 0.12386 -0.00403
O2 -0.00020 0.00006 0.00026
O3 -0.00047 0.00026 0.00136
O4 0.00046 0.00048 0.00057
O5 0.00026 -0.00019 0.00022
O6 0.00087 -0.00054 -0.00095
O7 0.00101 0.00015 -0.00205
O8 -0.00001 0.00070 -0.00144
O9 -0.00103 -0.00058 0.00260
O10 0.00079 -0.00437 0.00103
O11 -0.00030 -0.00048 -0.00062
O12 -0.00038 -0.00079 0.00078
O13 -0.00086 -0.00058 0.00068
O14 -0.00034 -0.00114 -0.00112
O15 0.00112 -0.00043 -0.00062
O16 -0.00084 0.00042 -0.00029
O17 -0.00197 0.00461 0.00094
O18 -0.00141 0.00170 0.00199
O19 -0.00020 0.00022 0.00136
O20 -0.00142 0.00287 0.00463
O21 -0.00012 0.00030 -0.00067
O22 0.00286 -0.00108 -0.00045
O23 0.03728 0.04959 -0.04888
O24 0.00009 -0.00086 -0.00045
O25 -0.00017 0.00059 -0.00244
O26 -0.00037 0.00056 -0.00210
O27 -0.00355 0.00337 -0.00034
O28 -0.01006 -0.09942 0.03604
O29 -0.00497 0.00190 0.00174
O30 -0.00078 0.00193 0.00284
O31 0.00127 -0.00059 -0.00101
O32 0.00023 0.00009 0.00046
O33 0.00134 -0.00045 -0.00047
O34 -0.00644 -0.00359 -0.00328
O35 0.00009 -0.00071 -0.00230
O36 0.00280 -0.00242 -0.00182
O37 -0.00098 -0.00064 0.00047
O38 -0.00007 -0.00068 0.00046
Na1 -0.00153 0.00130 0.00259
Na2 -0.00010 -0.00047 -0.00022
Na3 -0.00237 0.00032 -0.00225
Na4 -0.00021 -0.00031 0.00084
Na5 0.00284 0.00148 0.00360
Na6 -0.01044 -0.00169 0.00687
Hg1 0.00330 -0.00033 0.00273
Hg2 0.00182 0.00144 0.00061
Hg3 -0.00167 -0.00020 -0.00014
Hg4 -0.01478 -0.00643 -0.00532

O1 moved by 0.00000 0.01500 0.00000; energy -90413.030756
H1 -0.00107 0.00082 0.00111
H2 0.00182 0.00089 -0.00423
N1 -0.00310 -0.00959 -0.00911
N2 0.00066 0.00099 -0.00002
N3 0.00169 0.00065 -0.00027
N4 -0.00302 0.00011 0.00703
N5 0.00754 -0.00045 -0.00039
N6 0.06620 0.38970 -0.17591
N7 -0.00086 0.00420 -0.00589
N8 -0.00160 -0.01160 -0.00575
N9 -0.00242 0.00005 -0.00357
N10 0.00152 -0.00047 -0.00222
N11 -0.00272 0.00869 0.00938
N12 0.00016 -0.00178 0.00451
O1 -0.13160 -0.53646 0.30493
O2 -0.00122 -0.00134 0.00418
O3 0.00118 -0.00101 0.00019
O4 0.00261 0.00721 0.00304
O5 -0.00068 0.00070 0.00039
O6 0.00262 -0.00142 -0.00381
O7 -0.00208 0.00074 0.00452
O8 -0.00001 0.00097 -0.00211
O9 0.00047 -0.00068 0.00074
O10 0.00080 0.00425 0.00138
O11 0.00132 0.00092 -0.00132
O12 -0.00084 0.00052 -0.00096
O13 -0.00110 0.00086 0.00009
O14 -0.00021 -0.00149 -0.00336
O15 0.00437 0.00656 0.00162
O16 -0.00001 -0.00090 0.00007
O17 -0.00421 0.00656 0.00386
O18 0.00088 -0.00136 0.00117
O19 -0.00071 0.00044 0.00130
O20 -0.00028 0.00057 0.00180
O21 -0.00028 0.00012 -0.00089
O22 0.00026 -0.00303 -0.00912
O23 -0.02911 0.03044 -0.08753
O24 -0.00208 0.00149 0.00021
O25 -0.00059 0.00057 -0.00317
O26 -0.00204 -0.00144 -0.00109
O27 0.00054 -0.00271 0.00259
O28 0.08481 0.10298 -0.03985
O29 -0.00514 0.00650 0.00007
O30 0.00102 0.00024 0.00128
O31 0.00002 -0.00313 -0.00225
O32 -0.00008 0.00056 0.00074
O33 0.00135 -0.00013 0.00022
O34 -0.00232 -0.00068 0.00317
O35 0.00215 0.00024 -0.00578
O36 -0.00059 0.00526 0.00446
O37 -0.00077 -0.00043 -0.00050
O38 0.00016 -0.00049 -0.00062
Na1 0.00056 -0.00392 -0.00349
Na2 -0.00018 -0.00115 0.00061
Na3 -0.00014 -0.00829 0.00364
Na4 -0.00011 0.00055 0.00279
Na5 -0.00016 0.00452 -0.00288
Na6 0.00161 0.00065 -0.00228
Hg1 0.00134 -0.00012 0.00161
Hg2 0.00081 -0.00137 -0.00067
Hg3 -0.00140 -0.00064 0.00004
Hg4 0.01425 0.00558 0.00633

O1 moved by 0.00000 -0.01500 0.00000; energy -90413.030964
H1 -0.00320 0.00104 0.00414
H2 0.00245 0.00096 -0.00108
N1 -0.00195 0.00981 0.00779
N2 0.00112 0.00110 -0.00445
N3 0.00316 0.00563 -0.00688
N4 0.00122 0.00198 -0.00243
N5 -0.00289 -0.00210 0.00767
N6 -0.05323 -0.35448 0.14928
N7 0.00040 -0.00278 0.00396
N8 0.00213 0.01290 0.00749
N9 -0.00236 -0.00262 -0.00362
N10 0.00053 -0.00059 -0.00341
N11 -0.00216 -0.00237 -0.00212
N12 -0.00221 0.00068 0.00118
O1 0.11778 0.49724 -0.27161
O2 0.00126 -0.00109 -0.00157
O3 0.00047 0.00128 0.00061
O4 -0.00328 -0.00802 -0.00502
O5 -0.00004 -0.00003 0.00076
O6 -0.00020 0.00003 0.00216
O7 0.00170 0.00005 -0.00689
O8 0.00003 0.00000 -0.00005
O9 -0.00082 -0.00063 0.00355
O10 0.00090 -0.00491 -0.00043
O11 -0.00137 -0.00170 0.00046
O12 0.00023 -0.00313 0.00415
O13 -0.00031 -0.00294 0.00185
O14 -0.00038 -0.00045 0.00183
O15 -0.00339 -0.00575 -0.00300
O16 0.00008 0.00011 0.00076
O17 0.00421 -0.00898 -0.00633
O18 -0.00127 -0.00006 -0.00041
O19 -0.00011 0.00029 0.00211
O20 0.00071 0.00024 0.00046
O21 0.00100 0.00056 -0.00026
O22 0.00037 0.00043 0.00589
O23 0.02789 -0.02960 0.08688
O24 0.00047 -0.00125 -0.00103
O25 0.00140 0.00017 -0.00028
O26 0.00035 0.00292 -0.00229
O27 0.00016 0.00182 -0.00053
O28 -0.08299 -0.10009 0.03678
O29 0.00559 -0.00791 -0.00078
O30 0.00073 0.00121 0.00204
O31 0.00139 0.00104 0.00028
O32 0.00007 0.00039 0.00136
O33 0.00278 -0.00085 -0.00200
O34 -0.00186 -0.00038 -0.00138
O35 -0.00177 -0.00155 0.00142
O36 0.00301 -0.00637 -0.00569
O37 -0.00164 -0.00096 0.00210
O38 0.00043 -0.00142 0.00207
Na1 -0.00031 0.00459 0.00400
Na2 0.00017 0.00045 -0.00102
Na3 -0.00049 0.00884 -0.00260
Na4 0.00012 -0.00124 -0.00232
Na5 -0.00007 -0.00381 0.00226
Na6 -0.00106 0.00000 0.00138
Hg1 0.00200 -0.00071 -0.00057
Hg2 0.00070 0.00520 0.00145
Hg3 -0.00197 -0.00020 -0.00099
Hg4 -0.01566 -0.00190 -0.00710

O1 moved by -0.00037 0.00000 0.01500; energy -90413.032300
H1 -0.00255 0.00099 0.00363
H2 0.00180 0.00112 0.00027
N1 -0.00005 0.00626 0.00799
N2 0.00024 0.00172 -0.00560
N3 0.00383 0.00552 -0.00823
N4 -0.00019 0.00118 -0.00271
N5 0.00530 -0.00206 0.00189
N6 0.00015 -0.13865 0.25557
N7 -0.00110 -0.00120 0.00644
N8 -0.00128 0.00304 0.01393
N9 0.00130 -0.00239 -0.00688
N10 0.00157 -0.00148 -0.00459
N11 -0.00178 -0.00319 -0.00453
N12 -0.00229 0.00189 -0.00056
O1 0.00677 0.27982 -0.32356
O2 0.00231 -0.00091 -0.00276
O3 -0.00005 0.00067 0.00121
O4 -0.00135 -0.00455 -0.00537
O5 -0.00076 0.00069 0.00106
O6 -0.00064 0.00004 0.00339
O7 -0.00187 0.00203 0.00174
O8 -0.00010 -0.00071 0.00135
O9 -0.00073 -0.00090 0.00386
O10 0.00117 -0.00217 -0.00153
O11 -0.00056 -0.00096 0.00067
O12 0.00018 -0.00338 0.00516
O13 -0.00033 -0.00282 0.00233
O14 -0.00011 -0.00021 0.00214
O15 -0.00257 -0.00395 -0.00398
O16 0.00033 -0.00055 0.00143
O17 0.00380 -0.00985 -0.00915
O18 -0.00025 -0.00106 -0.00188
O19 -0.00008 0.00073 0.00255
O20 -0.00301 0.00453 0.00458
O21 0.00090 0.00019 0.00006
O22 -0.00055 -0.00072 0.00902
O23 0.03053 -0.10816 0.08586
O24 -0.00250 0.00118 0.00017
O25 0.00197 -0.00040 0.00077
O26 -0.00173 0.00080 -0.00035
O27 0.00004 0.00133 -0.00132
O28 -0.02777 -0.03299 -0.04195
O29 -0.00024 0.00043 -0.00340
O30 -0.00056 0.00253 0.00369
O31 0.00123 0.00066 0.00065
O32 -0.00018 0.00092 0.00265
O33 0.00246 -0.00053 -0.00126
O34 0.00207 0.00321 0.00097
O35 -0.00136 -0.00114 0.00105
O36 0.00239 -0.00570 -0.00520
O37 -0.00210 -0.00076 0.00300
O38 0.00065 -0.00168 0.00284
Na1 0.00016 0.00188 0.00364
Na2 0.00012 0.00050 -0.00147
Na3 0.00218 0.00648 -0.00141
Na4 0.00015 -0.00100 -0.00298
Na5 -0.00440 -0.00318 -0.00090
Na6 -0.00859 -0.00154 0.00708
Hg1 0.00178 -0.00074 -0.00339
Hg2 -0.00057 0.00384 0.00079
Hg3 -0.00105 -0.00041 -0.00305
Hg4 -0.00212 0.00577 0.00461

O1 moved by 0.00037 0.00000 -0.01500; energy -90413.032228
H1 -0.00172 0.00086 0.00163
H2 0.00247 0.00074 -0.00548
N1 -0.00479 -0.00599 -0.00910
N2 0.00154 0.00038 0.00107
N3 0.00103 0.00078 0.00103
N4 -0.00157 0.00093 0.00717
N5 -0.00059 -0.00053 0.00536
N6 0.00726 0.15666 -0.26422
N7 0.00070 0.00263 -0.00834
N8 0.00169 -0.00165 -0.01189
N9 -0.00593 -0.00018 -0.00042
N10 0.00049 0.00040 -0.00108
N11 -0.00308 0.00947 0.01166
N12 0.00025 -0.00295 0.00620
O1 -0.00946 -0.30202 0.33515
O2 -0.00229 -0.00153 0.00534
O3 0.00167 -0.00042 -0.00039
O4 0.00065 0.00362 0.00327
O5 0.00003 -0.00001 0.00009
O6 0.00304 -0.00143 -0.00498
O7 0.00148 -0.00123 -0.00408
O8 0.00011 0.00167 -0.00346
O9 0.00038 -0.00042 0.00045
O10 0.00050 0.00161 0.00243
O11 0.00048 0.00017 -0.00151
O12 -0.00079 0.00076 -0.00195
O13 -0.00108 0.00074 -0.00037
O14 -0.00049 -0.00170 -0.00358
O15 0.00346 0.00471 0.00252
O16 -0.00027 -0.00024 -0.00060
O17 -0.00376 0.00725 0.00647
O18 -0.00017 -0.00037 0.00261
O19 -0.00074 0.00000 0.00088
O20 0.00332 -0.00362 -0.00221
O21 -0.00019 0.00048 -0.00120
O22 0.00109 -0.00199 -0.01203
O23 -0.03289 0.11343 -0.08672
O24 0.00086 -0.00091 -0.00097
O25 -0.00115 0.00112 -0.00418
O26 0.00001 0.00068 -0.00300
O27 0.00069 -0.00224 0.00337
O28 0.02560 0.03148 0.04210
O29 0.00067 -0.00184 0.00263
O30 0.00225 -0.00104 -0.00030
O31 0.00017 -0.00275 -0.00258
O32 0.00016 0.00005 -0.00050
O33 0.00166 -0.00046 -0.00052
O34 -0.00607 -0.00408 0.00086
O35 0.00170 -0.00019 -0.00532
O36 0.00003 0.00454 0.00390
O37 -0.00032 -0.00062 -0.00137
O38 -0.00006 -0.00024 -0.00135
Na1 0.00006 -0.00117 -0.00303
Na2 -0.00012 -0.00119 0.00104
Na3 -0.00290 -0.00583 0.00237
Na4 -0.00015 0.00031 0.00339
Na5 0.00414 0.00388 0.00026
Na6 0.00858 0.00191 -0.00770
Hg1 0.00158 -0.00010 0.00433
Hg2 0.00212 0.00000 -0.00002
Hg3 -0.00229 -0.00043 0.00204
Hg4 0.00095 -0.00183 -0.00516

O2 moved by 0.01500 0.00000 -0.00001; energy -90413.034206
H1 -0.00246 0.00089 0.00294
H2 -0.00054 0.00006 -0.00167
N1 0.00033 -0.00377 -0.00287
N2 0.00080 0.00106 -0.00195
N3 0.00362 -0.00047 -0.00028
N4 0.00130 0.00221 -0.00004
N5 0.00141 -0.00154 0.00438
N6 -0.00017 0.00069 -0.00571
N7 0.12028 -0.00502 -0.03038
N8 0.00030 0.00109 0.00147
N9 -0.00193 -0.00063 -0.00305
N10 0.00065 -0.00049 -0.00277
N11 -0.00248 0.00289 0.00360
N12 0.00117 -0.00084 0.00343
O1 -0.00099 -0.00185 0.00298
O2 -0.07091 0.01923 0.06590
O3 0.00040 -0.00037 -0.00015
O4 -0.00013 -0.00074 -0.00109
O5 -0.00014 0.00028 0.00054
O6 0.00121 -0.00063 -0.00085
O7 0.00038 0.00037 -0.00166
O8 -0.00041 0.00059 -0.00143
O9 -0.00011 -0.00067 0.00202
O10 -0.00012 0.00135 0.00082
O11 -0.00139 -0.00082 -0.00095
O12 0.00242 0.00134 -0.00354
O13 -0.00120 0.00017 0.00044
O14 -0.00065 -0.00094 0.00016
O15 0.00057 0.00170 0.00119
O16 0.00003 -0.00033 0.00036
O17 0.00017 -0.00154 -0.00187
O18 -0.03230 -0.01084 -0.03964
O19 -0.00027 0.00039 0.00172
O20 -0.00005 0.00032 0.00072
O21 -0.00061 0.00021 -0.00007
O22 0.00029 -0.00125 -0.00151
O23 0.00856 -0.00327 0.00486
O24 -0.00034 0.00014 -0.00054
O25 -0.00042 0.00030 -0.00298
O26 -0.00042 0.00105 -0.00196
O27 -0.03606 0.00059 0.00347
O28 0.00173 0.00122 0.00135
O29 0.00018 -0.00097 -0.00057
O30 0.00081 0.00063 0.00154
O31 0.00080 -0.00087 -0.00101
O32 0.00007 0.00044 0.00097
O33 0.00214 -0.00599 0.00130
O34 -0.00076 0.00017 0.00109
O35 0.00088 -0.00176 0.00056
O36 0.00317 0.00370 0.00322
O37 -0.00082 -0.00021 -0.00124
O38 0.00021 -0.00094 0.00066
Na1 -0.00021 0.00044 0.00001
Na2 0.00008 -0.00040 0.00011
Na3 -0.00189 0.00022 0.00058
Na4 -0.00032 -0.00007 0.00045
Na5 0.00200 0.00072 -0.00020
Na6 0.00106 -0.00072 -0.00040
Hg1 0.00147 -0.00050 0.00087
Hg2 0.00298 0.00277 -0.00110
Hg3 -0.00197 -0.00058 -0.00129
Hg4 -0.00143 0.00188 -0.00093

O2 moved by -0.01500 0.00000 0.00001; energy -90413.034215
H1 -0.00180 0.00098 0.00229
H2 0.00473 0.00177 -0.00347
N1 -0.00521 0.00403 0.00162
N2 0.00098 0.00104 -0.00251
N3 0.00124 0.00676 -0.00687
N4 -0.00309 -0.00009 0.00464
N5 0.00326 -0.00103 0.00289
N6 0.00512 -0.00032 0.00676
N7 -0.12002 0.00647 0.02558
N8 0.00012 0.00026 0.00035
N9 -0.00271 -0.00189 -0.00422
N10 0.00139 -0.00057 -0.00286
N11 -0.00239 0.00340 0.00361
N12 -0.00327 -0.00025 0.00227
O1 -0.00145 0.00063 -0.00163
O2 0.06888 -0.02142 -0.05924
O3 0.00120 0.00060 0.00094
O4 -0.00053 -0.00011 -0.00093
O5 -0.00057 0.00039 0.00061
O6 0.00121 -0.00076 -0.00078
O7 -0.00076 0.00045 -0.00066
O8 0.00043 0.00039 -0.00073
O9 -0.00024 -0.00065 0.00226
O10 0.00178 -0.00195 0.00012
O11 0.00130 0.00005 0.00009
O12 -0.00296 -0.00390 0.00666
O13 -0.00020 -0.00225 0.00150
O14 0.00006 -0.00100 -0.00169
O15 0.00037 -0.00086 -0.00260
O16 0.00004 -0.00045 0.00047
O17 -0.00020 -0.00088 -0.00067
O18 0.03266 0.00936 0.03997
O19 -0.00055 0.00033 0.00169
O20 0.00041 0.00050 0.00161
O21 0.00136 0.00046 -0.00111
O22 0.00033 -0.00137 -0.00171
O23 -0.00910 0.00393 -0.00332
O24 -0.00128 0.00012 -0.00028
O25 0.00124 0.00043 -0.00045
O26 -0.00129 0.00043 -0.00141
O27 0.03675 -0.00085 -0.00218
O28 -0.00339 -0.00183 -0.00221
O29 0.00024 -0.00043 -0.00015
O30 0.00089 0.00084 0.00182
O31 0.00062 -0.00122 -0.00096
O32 -0.00008 0.00051 0.00114
O33 0.00189 0.00509 -0.00308
O34 -0.00330 -0.00113 0.00060
O35 -0.00055 0.00046 -0.00496
O36 -0.00076 -0.00473 -0.00444
O37 -0.00159 -0.00119 0.00283
O38 0.00037 -0.00097 0.00078
Na1 0.00042 0.00026 0.00055
Na2 -0.00008 -0.00030 -0.00052
Na3 0.00123 0.00039 0.00042
Na4 0.00033 -0.00062 -0.00001
Na5 -0.00220 -0.00009 -0.00041
Na6 -0.00034 0.00130 -0.00058
Hg1 0.00188 -0.00034 0.00020
Hg2 -0.00125 0.00018 0.00188
Hg3 -0.00139 -0.00026 0.00036
Hg4 -0.00016 0.00194 0.00013

O2 moved by 0.00000 0.01500 0.00000; energy -90413.032517
H1 -0.00119 -0.00192 0.00185
H2 0.00456 0.00321 -0.00511
N1 0.00275 -0.00925 -0.00479
N2 0.00081 0.00091 0.00004
N3 0.00377 -0.00265 0.00156
N4 0.00360 0.00414 0.00107
N5 0.00294 -0.00271 0.00315
N6 0.00342 0.00099 0.00081
N7 -0.00876 0.19601 -0.00460
N8 -0.00061 -0.00430 0.00052
N9 -0.00230 0.00237 -0.00279
N10 0.00073 -0.00035 -0.00225
N11 -0.00258 0.00365 0.00476
N12 -0.00187 0.00032 0.00202
O1 -0.00247 -0.00071 0.00093
O2 0.02011 -0.29526 0.06506
O3 -0.00015 -0.00172 -0.00103
O4 -0.00075 0.00263 0.00030
O5 -0.00015 0.00028 0.00032
O6 0.00136 -0.00067 -0.00133
O7 -0.00068 0.00097 -0.00063
O8 0.00015 -0.00030 -0.00089
O9 0.00032 -0.00046 0.00063
O10 -0.00037 0.00419 0.00099
O11 -0.00402 -0.00269 -0.00430
O12 0.00484 0.00031 -0.00539
O13 -0.00154 0.00071 0.00062
O14 -0.00171 -0.00239 -0.00200
O15 0.00050 0.00314 0.00239
O16 0.00000 -0.00031 -0.00001
O17 0.00031 0.00021 -0.00058
O18 -0.01315 -0.03149 0.08179
O19 -0.00039 0.00028 0.00148
O20 -0.00010 -0.00025 0.00072
O21 0.00075 0.00051 -0.00023
O22 0.00041 -0.00141 -0.00247
O23 -0.00271 0.00035 0.00049
O24 -0.00125 0.00114 -0.00015
O25 0.00055 0.00035 -0.00056
O26 -0.00086 0.00128 -0.00168
O27 0.00123 0.04830 -0.13169
O28 -0.00117 -0.00142 -0.00113
O29 0.00086 0.00115 -0.00077
O30 0.00157 -0.00115 0.00102
O31 0.00067 -0.00126 -0.00134
O32 0.00015 0.00047 0.00064
O33 0.01026 -0.00613 -0.00017
O34 -0.00394 -0.00281 0.00151
O35 -0.00082 -0.00155 -0.00180
O36 0.00720 0.00725 0.00817
O37 -0.00089 0.00028 -0.00197
O38 0.00012 -0.00053 -0.00070
Na1 -0.00024 0.00090 0.00016
Na2 0.00015 -0.00064 0.00035
Na3 -0.00096 0.00086 -0.00011
Na4 0.00006 0.00045 0.00044
Na5 0.00213 -0.00175 -0.00386
Na6 0.00357 -0.00289 0.00223
Hg1 0.00079 0.00023 0.00236
Hg2 -0.02100 0.09129 -0.00632
Hg3 -0.00144 -0.00169 0.00029
Hg4 -0.00252 0.00157 0.00202

O2 moved by 0.00000 -0.01500 0.00000; energy -90413.032578
H1 -0.00303 0.00373 0.00337
H2 -0.00038 -0.00141 0.00000
N1 -0.00764 0.00949 0.00351
N2 0.00098 0.00118 -0.00450
N3 0.00113 0.00887 -0.00864
N4 -0.00530 -0.00199 0.00358
N5 0.00174 0.00012 0.00412
N6 0.00150 -0.00067 0.00035
N7 0.00849 -0.19418 0.00202
N8 0.00103 0.00564 0.00131
N9 -0.00236 -0.00492 -0.00444
N10 0.00130 -0.00070 -0.00337
N11 -0.00230 0.00265 0.00246
N12 -0.00023 -0.00138 0.00366
O1 0.00005 -0.00046 0.00037
O2 -0.02059 0.28811 -0.06393
O3 0.00176 0.00196 0.00183
O4 0.00008 -0.00348 -0.00231
O5 -0.00055 0.00039 0.00082
O6 0.00107 -0.00071 -0.00031
O7 0.00030 -0.00014 -0.00168
O8 -0.00012 0.00126 -0.00126
O9 -0.00066 -0.00086 0.00364
O10 0.00207 -0.00476 -0.00001
O11 0.00388 0.00190 0.00335
O12 -0.00533 -0.00286 0.00844
O13 0.00011 -0.00277 0.00133
O14 0.00111 0.00042 0.00044
O15 0.00047 -0.00229 -0.00377
O16 0.00007 -0.00047 0.00085
O17 -0.00034 -0.00263 -0.00196
O18 0.01263 0.02934 -0.08092
O19 -0.00044 0.00044 0.00193
O20 0.00047 0.00107 0.00158
O21 0.00000 0.00017 -0.00093
O22 0.00021 -0.00121 -0.00075
O23 0.00177 0.00048 0.00098
O24 -0.00038 -0.00087 -0.00066
O25 0.00027 0.00039 -0.00285
O26 -0.00085 0.00020 -0.00169
O27 -0.00043 -0.04995 0.13709
O28 -0.00050 0.00078 0.00021
O29 -0.00044 -0.00255 0.00005
O30 0.00013 0.00263 0.00233
O31 0.00074 -0.00083 -0.00062
O32 -0.00016 0.00048 0.00146
O33 -0.00598 0.00511 -0.00172
O34 -0.00012 0.00188 0.00018
O35 0.00115 0.00024 -0.00256
O36 -0.00457 -0.00828 -0.00922
O37 -0.00152 -0.00167 0.00353
O38 0.00047 -0.00138 0.00214
Na1 0.00043 -0.00019 0.00040
Na2 -0.00016 -0.00006 -0.00076
Na3 0.00029 -0.00024 0.00109
Na4 -0.00005 -0.00114 0.00000
Na5 -0.00219 0.00210 0.00325
Na6 -0.00286 0.00346 -0.00320
Hg1 0.00256 -0.00107 -0.00127
Hg2 0.02219 -0.08141 0.00569
Hg3 -0.00190 0.00084 -0.00121
Hg4 0.00097 0.00222 -0.00280

O2 moved by -0.00037 0.00000 0.01500; energy -90413.029934
H1 -0.00397 0.00170 0.00575
H2 0.01203 0.00437 -0.01568
N1 -0.00742 0.00753 0.00421
N2 -0.00015 0.00211 -0.00895
N3 0.00102 0.01111 -0.01404
N4 -0.00762 -0.00381 -0.00505
N5 0.00137 -0.00027 0.00482
N6 0.00489 -0.00377 0.00921
N7 -0.03614 -0.02958 0.41187
N8 0.00013 0.00149 0.00322
N9 -0.00332 -0.00553 -0.00701
N10 0.00280 -0.00271 -0.00652
N11 -0.00117 0.00302 -0.00024
N12 0.00032 0.00351 -0.00369
O1 -0.00023 0.00236 -0.00349
O2 0.06809 0.06809 -0.65120
O3 0.00267 0.00230 0.00328
O4 -0.00057 -0.00142 -0.00288
O5 -0.00153 0.00108 0.00192
O6 0.00025 -0.00116 0.00140
O7 0.00019 -0.00002 -0.00255
O8 -0.00071 -0.00165 0.00283
O9 -0.00126 -0.00073 0.00604
O10 0.00312 -0.00423 -0.00099
O11 0.00647 0.00104 0.00639
O12 -0.00836 -0.00722 0.01270
O13 -0.00007 -0.00408 0.00297
O14 0.00174 0.00304 0.00585
O15 -0.00007 -0.00213 -0.00381
O16 0.00089 -0.00139 0.00228
O17 -0.00063 -0.00190 -0.00324
O18 -0.03564 0.05851 0.14085
O19 -0.00019 0.00129 0.00338
O20 0.00031 0.00104 0.00285
O21 -0.00085 0.00074 0.00174
O22 -0.00041 -0.00092 0.00094
O23 -0.00436 0.00273 -0.00481
O24 -0.00052 -0.00081 -0.00083
O25 0.00117 0.00002 0.00233
O26 -0.00047 0.00068 -0.00155
O27 0.00406 -0.10253 0.08909
O28 -0.00290 -0.00076 -0.00332
O29 -0.00003 -0.00131 -0.00214
O30 0.00065 0.00257 0.00378
O31 0.00012 -0.00135 0.00047
O32 -0.00067 0.00167 0.00394
O33 -0.00108 0.00003 -0.00601
O34 -0.00885 -0.00357 0.01122
O35 0.00264 -0.00127 0.00238
O36 -0.00112 -0.00586 -0.00869
O37 -0.00230 -0.00125 0.00694
O38 0.00125 -0.00224 0.00521
Na1 0.00192 -0.00078 0.00026
Na2 -0.00039 0.00003 -0.00251
Na3 0.00021 0.00089 0.00322
Na4 0.00008 -0.00184 -0.00142
Na5 -0.00024 -0.00135 0.00650
Na6 -0.00428 0.00471 -0.00409
Hg1 0.00251 -0.00114 -0.01071
Hg2 0.01441 0.00407 0.01252
Hg3 -0.00262 0.00075 -0.00472
Hg4 0.00483 0.00613 -0.00221

O2 moved by 0.00037 0.00000 -0.01500; energy -90413.030221
H1 -0.00033 0.00020 -0.00046
H2 -0.00751 -0.00238 0.01010
N1 0.00237 -0.00703 -0.00528
N2 0.00190 0.00001 0.00434
N3 0.00385 -0.00468 0.00671
N4 0.00575 0.00585 0.00950
N5 0.00330 -0.00230 0.00246
N6 0.00013 0.00398 -0.00778
N7 0.02943 0.02166 -0.35695
N8 0.00028 -0.00010 -0.00133
N9 -0.00138 0.00293 -0.00032
N10 -0.00070 0.00160 0.00081
N11 -0.00367 0.00329 0.00738
N12 -0.00236 -0.00456 0.00922
O1 -0.00218 -0.00345 0.00467
O2 -0.06028 -0.06026 0.58890
O3 -0.00103 -0.00203 -0.00244
O4 -0.00010 0.00054 0.00081
O5 0.00079 -0.00039 -0.00075
O6 0.00215 -0.00024 -0.00299
O7 -0.00057 0.00084 0.00022
O8 0.00071 0.00258 -0.00489
O9 0.00090 -0.00059 -0.00167
O10 -0.00141 0.00349 0.00187
O11 -0.00650 -0.00180 -0.00721
O12 0.00780 0.00459 -0.00945
O13 -0.00132 0.00195 -0.00101
O14 -0.00231 -0.00492 -0.00725
O15 0.00099 0.00288 0.00227
O16 -0.00080 0.00058 -0.00141
O17 0.00058 -0.00054 0.00065
O18 0.03369 -0.05799 -0.13445
O19 -0.00063 -0.00055 0.00007
O20 0.00008 -0.00021 -0.00050
O21 0.00156 -0.00007 -0.00288
O22 0.00100 -0.00170 -0.00412
O23 0.00324 -0.00183 0.00612
O24 -0.00111 0.00106 0.00001
O25 -0.00033 0.00068 -0.00573
O26 -0.00124 0.00080 -0.00180
O27 -0.00348 0.09834 -0.08386
O28 0.00117 0.00010 0.00233
O29 0.00044 -0.00012 0.00138
O30 0.00106 -0.00106 -0.00038
O31 0.00128 -0.00075 -0.00240
O32 0.00065 -0.00070 -0.00177
O33 0.00510 -0.00083 0.00428
O34 0.00454 0.00250 -0.00919
O35 -0.00229 -0.00004 -0.00666
O36 0.00347 0.00453 0.00723
O37 -0.00013 -0.00016 -0.00526
O38 -0.00064 0.00029 -0.00366
Na1 -0.00166 0.00145 0.00032
Na2 0.00037 -0.00072 0.00206
Na3 -0.00086 -0.00026 -0.00219
Na4 -0.00007 0.00113 0.00181
Na5 0.00007 0.00194 -0.00699
Na6 0.00487 -0.00402 0.00304
Hg1 0.00086 0.00028 0.01153
Hg2 -0.01251 0.00002 -0.01208
Hg3 -0.00074 -0.00158 0.00367
Hg4 -0.00623 -0.00221 0.00140

O3 moved by 0.01500 0.00000 -0.00001; energy -90413.032831
H1 -0.00224 0.00094 0.00272
H2 0.00176 0.00424 -0.00575
N1 0.00149 -0.00212 0.00211
N2 0.00414 0.00001 -0.00047
N3 0.00291 0.00298 -0.00405
N4 -0.00141 0.00099 0.00303
N5 0.00181 -0.00151 0.00421
N6 0.00226 -0.00025 0.00295
N7 -0.00004 0.00288 -0.00347
N8 0.00021 -0.00012 0.00043
N9 0.21730 0.10230 -0.05444
N10 -0.00261 -0.00124 -0.00420
N11 -0.00007 0.00341 0.00037
N12 -0.00500 -0.00514 0.00760
O1 0.00005 -0.00023 -0.00019
O2 -0.00038 -0.00217 0.00311
O3 -0.25515 -0.20744 0.11762
O4 0.00002 0.00022 -0.00077
O5 0.00146 0.00000 0.00055
O6 0.00023 -0.00073 -0.00020
O7 0.00010 0.00047 -0.00174
O8 -0.00165 0.00384 -0.00951
O9 0.00054 0.00325 0.00122
O10 -0.00169 0.00094 -0.00011
O11 0.00020 -0.00055 -0.00062
O12 -0.00063 -0.00155 0.00155
O13 -0.00091 -0.00078 0.00101
O14 -0.00047 -0.00110 -0.00053
O15 -0.00061 0.00181 -0.00319
O16 -0.00065 0.00324 0.00011
O17 0.00045 -0.00078 -0.00097
O18 -0.00070 -0.00222 0.00195
O19 0.00156 0.00105 0.00317
O20 0.07177 0.10511 -0.06778
O21 0.00192 0.00121 -0.00140
O22 0.00233 -0.00161 0.00062
O23 -0.00050 0.00057 0.00040
O24 -0.00063 0.00011 -0.00052
O25 -0.00033 0.00254 -0.00421
O26 -0.00061 0.00104 -0.00196
O27 0.00061 -0.00122 0.00439
O28 0.00017 -0.00100 -0.00069
O29 0.00029 -0.00039 -0.00038
O30 -0.05232 0.00317 0.00941
O31 0.00125 -0.00220 -0.00045
O32 0.00074 0.00121 0.00197
O33 0.00182 -0.00007 -0.00163
O34 0.01176 -0.00233 0.01081
O35 0.00047 -0.00052 -0.00266
O36 0.00031 0.00071 -0.00233
O37 -0.00127 -0.00063 0.00127
O38 -0.00068 -0.00036 -0.00073
Na1 -0.00619 -0.00147 0.00054
Na2 0.00000 -0.00166 -0.00140
Na3 -0.00084 0.00024 0.00138
Na4 0.00046 -0.00033 -0.00008
Na5 0.00030 0.00000 0.00047
Na6 0.00525 -0.00397 -0.00517
Hg1 0.00934 -0.00195 -0.00311
Hg2 0.00222 0.00265 0.00158
Hg3 -0.00266 -0.00134 0.00021
Hg4 -0.00729 -0.00211 -0.00204

O3 moved by -0.01500 0.00000 0.00001; energy -90413.032826
H1 -0.00203 0.00091 0.00253
H2 0.00248 -0.00245 0.00056
N1 -0.00643 0.00241 -0.00337
N2 -0.00242 0.00207 -0.00406
N3 0.00192 0.00332 -0.00308
N4 -0.00033 0.00112 0.00150
N5 0.00286 -0.00105 0.00307
N6 0.00271 0.00062 -0.00176
N7 -0.00039 -0.00145 0.00164
N8 0.00020 0.00148 0.00143
N9 -0.21831 -0.09461 0.04477
N10 0.00471 0.00019 -0.00141
N11 -0.00473 0.00286 0.00690
N12 0.00303 0.00417 -0.00205
O1 -0.00250 -0.00094 0.00148
O2 0.00042 -0.00026 -0.00057
O3 0.25301 0.19543 -0.11201
O4 -0.00069 -0.00108 -0.00127
O5 -0.00222 0.00069 0.00060
O6 0.00220 -0.00066 -0.00144
O7 -0.00047 0.00035 -0.00059
O8 0.00177 -0.00296 0.00761
O9 -0.00090 -0.00469 0.00311
O10 0.00338 -0.00158 0.00105
O11 -0.00028 -0.00025 -0.00023
O12 0.00003 -0.00106 0.00163
O13 -0.00050 -0.00132 0.00093
O14 -0.00009 -0.00083 -0.00102
O15 0.00155 -0.00098 0.00178
O16 0.00077 -0.00411 0.00074
O17 -0.00049 -0.00165 -0.00159
O18 0.00029 0.00081 -0.00127
O19 -0.00242 -0.00034 0.00023
O20 -0.07020 -0.10081 0.06758
O21 -0.00125 -0.00056 0.00026
O22 -0.00174 -0.00103 -0.00382
O23 -0.00045 0.00025 0.00105
O24 -0.00099 0.00014 -0.00030
O25 0.00117 -0.00187 0.00084
O26 -0.00110 0.00044 -0.00140
O27 0.00010 0.00033 -0.00235
O28 -0.00189 0.00033 -0.00026
O29 0.00013 -0.00102 -0.00036
O30 0.05372 -0.00323 -0.00626
O31 0.00016 0.00011 -0.00152
O32 -0.00077 -0.00027 0.00014
O33 0.00230 -0.00092 -0.00015
O34 -0.01638 0.00141 -0.00938
O35 -0.00012 -0.00080 -0.00166
O36 0.00211 -0.00184 0.00107
O37 -0.00114 -0.00077 0.00031
O38 0.00129 -0.00158 0.00222
Na1 0.00647 0.00215 0.00001
Na2 0.00002 0.00105 0.00104
Na3 0.00018 0.00038 -0.00037
Na4 -0.00047 -0.00037 0.00051
Na5 -0.00053 0.00069 -0.00105
Na6 -0.00470 0.00453 0.00416
Hg1 -0.00653 0.00135 0.00458
Hg2 -0.00070 0.00120 -0.00079
Hg3 -0.00068 0.00052 -0.00119
Hg4 0.00583 0.00606 0.00126

O3 moved by 0.00000 0.01500 0.00000; energy -90413.029958
H1 -0.00219 0.00093 0.00258
H2 0.00083 0.00361 -0.00332
N1 0.00149 -0.00261 0.00229
N2 0.00376 -0.00213 0.00439
N3 0.00431 0.00251 -0.00675
N4 -0.00048 0.00155 0.00283
N5 0.00193 -0.00228 0.00419
N6 0.00335 0.00259 0.00125
N7 -0.00068 0.00675 -0.00364
N8 0.00012 -0.00041 -0.00016
N9 0.12878 0.43307 -0.03386
N10 -0.00087 -0.00351 -0.00739
N11 0.00177 0.00582 0.00378
N12 -0.00155 -0.00375 0.00552
O1 -0.00133 -0.00172 0.00118
O2 -0.00047 -0.00305 0.00345
O3 -0.21482 -0.64603 0.03434
O4 0.00004 0.00062 -0.00056
O5 0.00058 0.00072 0.00143
O6 -0.00267 -0.00043 0.00029
O7 0.00009 0.00062 -0.00155
O8 0.00043 -0.00052 -0.00502
O9 0.00380 0.00724 -0.00185
O10 -0.00141 0.00161 0.00023
O11 -0.00029 -0.00072 -0.00039
O12 -0.00120 -0.00201 0.00290
O13 -0.00116 -0.00026 0.00155
O14 -0.00040 -0.00162 -0.00111
O15 -0.00065 0.00220 -0.00336
O16 -0.00048 0.00357 -0.00036
O17 -0.00002 -0.00021 -0.00035
O18 0.00038 -0.00309 0.00057
O19 0.00228 0.00235 0.00429
O20 0.07782 0.01488 -0.05143
O21 0.00161 0.00123 -0.00098
O22 -0.00295 -0.00086 -0.00360
O23 -0.00054 -0.00002 0.00095
O24 -0.00080 0.00053 -0.00031
O25 -0.00026 0.00125 -0.00230
O26 -0.00073 0.00137 -0.00216
O27 0.00173 -0.00355 0.00525
O28 -0.00113 -0.00205 -0.00124
O29 0.00031 -0.00038 -0.00031
O30 0.02022 0.16980 0.03852
O31 0.00042 -0.00208 -0.00034
O32 0.00014 0.00323 0.00400
O33 0.00177 0.00001 -0.00143
O34 0.00030 -0.00479 0.00114
O35 0.00017 -0.00079 -0.00237
O36 0.00022 0.00079 -0.00172
O37 -0.00142 -0.00019 0.00345
O38 -0.00107 0.00053 -0.00237
Na1 -0.00542 -0.00204 0.00203
Na2 -0.00219 -0.00832 -0.00422
Na3 -0.00082 0.00028 0.00101
Na4 0.00038 0.00054 0.00122
Na5 0.00019 -0.00002 -0.00008
Na6 -0.00207 0.00859 0.00531
Hg1 -0.00492 0.01806 0.00753
Hg2 0.00228 0.00253 0.00073
Hg3 -0.00309 -0.00210 0.00016
Hg4 -0.00340 0.00221 -0.00383

O3 moved by 0.00000 -0.01500 0.00000; energy -90413.030213
H1 -0.00208 0.00092 0.00268
H2 0.00339 -0.00171 -0.00200
N1 -0.00640 0.00293 -0.00345
N2 -0.00204 0.00416 -0.00881
N3 0.00059 0.00380 -0.00051
N4 -0.00129 0.00057 0.00168
N5 0.00274 -0.00031 0.00309
N6 0.00158 -0.00230 -0.00003
N7 0.00027 -0.00544 0.00169
N8 0.00029 0.00176 0.00201
N9 -0.10879 -0.39032 0.01873
N10 0.00288 0.00242 0.00170
N11 -0.00661 0.00036 0.00340
N12 -0.00062 0.00252 0.00024
O1 -0.00107 0.00057 0.00009
O2 0.00050 0.00063 -0.00086
O3 0.18892 0.59441 -0.02599
O4 -0.00071 -0.00148 -0.00147
O5 -0.00128 -0.00005 -0.00027
O6 0.00511 -0.00095 -0.00189
O7 -0.00046 0.00021 -0.00078
O8 -0.00039 0.00158 0.00263
O9 -0.00420 -0.00864 0.00617
O10 0.00308 -0.00225 0.00069
O11 0.00022 -0.00008 -0.00046
O12 0.00057 -0.00064 0.00034
O13 -0.00025 -0.00183 0.00043
O14 -0.00021 -0.00031 -0.00035
O15 0.00158 -0.00139 0.00189
O16 0.00048 -0.00439 0.00123
O17 -0.00001 -0.00221 -0.00222
O18 -0.00080 0.00169 0.00024
O19 -0.00307 -0.00161 -0.00085
O20 -0.07626 -0.01444 0.05310
O21 -0.00082 -0.00051 -0.00019
O22 0.00362 -0.00176 0.00043
O23 -0.00040 0.00084 0.00049
O24 -0.00083 -0.00026 -0.00051
O25 0.00106 -0.00045 -0.00119
O26 -0.00097 0.00012 -0.00120
O27 -0.00106 0.00272 -0.00319
O28 -0.00054 0.00141 0.00031
O29 0.00011 -0.00102 -0.00043
O30 -0.01690 -0.16034 -0.03361
O31 0.00101 0.00003 -0.00160
O32 -0.00016 -0.00225 -0.00184
O33 0.00235 -0.00098 -0.00037
O34 -0.00420 0.00380 0.00083
O35 0.00019 -0.00053 -0.00194
O36 0.00219 -0.00195 0.00043
O37 -0.00100 -0.00119 -0.00178
O38 0.00165 -0.00242 0.00383
Na1 0.00560 0.00274 -0.00145
Na2 0.00214 0.00751 0.00372
Na3 0.00014 0.00034 0.00000
Na4 -0.00035 -0.00123 -0.00079
Na5 -0.00041 0.00070 -0.00047
Na6 0.00314 -0.00884 -0.00720
Hg1 0.00794 -0.01875 -0.00630
Hg2 -0.00073 0.00134 0.00006
Hg3 -0.00028 0.00123 -0.00116
Hg4 0.00184 0.00155 0.00304

O3 moved by -0.00037 0.00000 0.01500; energy -90413.033555
H1 -0.00197 0.00082 0.00231
H2 -0.00006 0.00167 -0.00263
N1 -0.00349 0.00098 -0.00101
N2 0.00089 0.00055 -0.00240
N3 0.00246 0.00348 -0.00470
N4 -0.00052 0.00087 0.00093
N5 0.00296 -0.00071 0.00278
N6 0.00226 0.00062 -0.00149
N7 -0.00078 0.00472 -0.00597
N8 0.00025 0.00121 0.00143
N9 -0.05549 -0.02200 0.16174
N10 0.00321 0.00018 -0.00128
N11 -0.00466 0.00317 0.00823
N12 0.00385 0.00685 -0.00262
O1 -0.00219 -0.00079 0.00144
O2 -0.00051 -0.00261 0.00406
O3 0.12140 0.03586 -0.15484
O4 -0.00048 -0.00092 -0.00110
O5 -0.00149 0.00024 0.00033
O6 0.00418 -0.00082 -0.00270
O7 -0.00056 0.00035 -0.00043
O8 -0.00201 -0.00358 0.01179
O9 -0.00088 -0.00175 0.00197
O10 0.00170 -0.00049 0.00080
O11 -0.00011 -0.00014 0.00012
O12 -0.00037 -0.00140 0.00251
O13 -0.00079 -0.00125 0.00126
O14 0.00002 -0.00065 -0.00048
O15 0.00086 -0.00004 -0.00037
O16 -0.00034 -0.00124 -0.00006
O17 -0.00016 -0.00148 -0.00171
O18 0.00060 -0.00167 0.00125
O19 -0.00200 -0.00050 0.00031
O20 -0.07556 -0.07398 0.00695
O21 -0.00273 -0.00162 0.00065
O22 0.00041 -0.00137 -0.00347
O23 -0.00028 0.00034 0.00146
O24 -0.00093 0.00003 -0.00020
O25 0.00171 -0.00250 0.00146
O26 -0.00108 0.00023 -0.00114
O27 0.00267 -0.00212 0.00630
O28 -0.00106 -0.00001 -0.00007
O29 0.00016 -0.00080 -0.00030
O30 0.01553 0.05080 -0.03904
O31 0.00099 -0.00109 -0.00194
O32 -0.00041 -0.00037 0.00015
O33 0.00214 -0.00093 0.00030
O34 -0.00248 -0.00133 -0.00499
O35 -0.00010 -0.00078 -0.00133
O36 0.00127 -0.00123 -0.00001
O37 -0.00133 -0.00058 0.00124
O38 0.00023 -0.00110 0.00074
Na1 0.00311 0.00210 -0.00013
Na2 -0.00064 0.00027 -0.00022
Na3 -0.00014 0.00052 -0.00043
Na4 -0.00084 -0.00056 -0.00049
Na5 -0.00009 0.00012 -0.00180
Na6 -0.00397 0.00806 0.00971
Hg1 -0.00185 0.00334 0.00845
Hg2 0.00058 0.00289 -0.00174
Hg3 -0.00097 0.00075 -0.00142
Hg4 -0.00013 0.00143 0.00181

O3 moved by 0.00037 0.00000 -0.01500; energy -90413.033549
H1 -0.00229 0.00103 0.00294
H2 0.00436 0.00014 -0.00260
N1 -0.00149 -0.00065 -0.00024
N2 0.00084 0.00154 -0.00223
N3 0.00238 0.00283 -0.00245
N4 -0.00124 0.00124 0.00359
N5 0.00171 -0.00185 0.00449
N6 0.00267 -0.00030 0.00267
N7 0.00037 -0.00342 0.00418
N8 0.00016 0.00016 0.00041
N9 0.05023 0.01790 -0.16821
N10 -0.00114 -0.00122 -0.00432
N11 -0.00023 0.00315 -0.00094
N12 -0.00583 -0.00779 0.00825
O1 -0.00024 -0.00036 -0.00015
O2 0.00056 0.00021 -0.00154
O3 -0.12042 -0.03401 0.15469
O4 -0.00019 0.00006 -0.00093
O5 0.00076 0.00042 0.00081
O6 -0.00170 -0.00059 0.00106
O7 0.00018 0.00047 -0.00188
O8 0.00196 0.00449 -0.01350
O9 0.00050 0.00035 0.00236
O10 0.00001 -0.00017 0.00014
O11 0.00003 -0.00065 -0.00097
O12 -0.00022 -0.00121 0.00068
O13 -0.00062 -0.00085 0.00069
O14 -0.00060 -0.00128 -0.00103
O15 0.00009 0.00085 -0.00104
O16 0.00044 0.00042 0.00091
O17 0.00012 -0.00095 -0.00085
O18 -0.00104 0.00031 -0.00055
O19 0.00115 0.00121 0.00308
O20 0.07752 0.07594 -0.00380
O21 0.00339 0.00226 -0.00179
O22 0.00018 -0.00125 0.00022
O23 -0.00066 0.00048 -0.00001
O24 -0.00069 0.00023 -0.00062
O25 -0.00086 0.00316 -0.00483
O26 -0.00063 0.00124 -0.00222
O27 -0.00206 0.00126 -0.00441
O28 -0.00063 -0.00063 -0.00085
O29 0.00026 -0.00061 -0.00044
O30 -0.01399 -0.04992 0.04156
O31 0.00043 -0.00103 -0.00003
O32 0.00039 0.00130 0.00194
O33 0.00198 -0.00006 -0.00207
O34 -0.00173 0.00038 0.00672
O35 0.00045 -0.00053 -0.00299
O36 0.00116 0.00007 -0.00124
O37 -0.00108 -0.00081 0.00035
O38 0.00038 -0.00083 0.00078
Na1 -0.00281 -0.00139 0.00069
Na2 0.00066 -0.00089 -0.00015
Na3 -0.00053 0.00010 0.00142
Na4 0.00083 -0.00014 0.00091
Na5 -0.00014 0.00057 0.00122
Na6 0.00478 -0.00797 -0.01091
Hg1 0.00487 -0.00417 -0.00739
Hg2 0.00093 0.00095 0.00252
Hg3 -0.00236 -0.00156 0.00044
Hg4 -0.00134 0.00245 -0.00256

O4 moved by 0.01500 0.00000 -0.00001; energy -90413.034151
H1 -0.00310 0.00051 0.00515
H2 0.00238 0.00127 -0.00314
N1 -0.00896 0.00339 -0.00251
N2 0.00076 0.00113 -0.00160
N3 0.00220 0.00348 -0.00363
N4 0.00002 0.00156 0.00165
N5 0.00313 0.00202 0.00214
N6 0.00044 -0.00316 0.00205
N7 -0.00014 0.00173 0.00032
N8 0.13885 0.05461 0.00724
N9 -0.00308 -0.00150 -0.00312
N10 0.00160 -0.00035 -0.00256
N11 -0.00275 0.00241 0.00290
N12 -0.00142 -0.00076 0.00311
O1 -0.00200 0.00233 -0.00036
O2 0.00022 -0.00165 0.00106
O3 0.00116 0.00049 0.00028
O4 -0.07709 -0.09402 -0.00918
O5 -0.00065 0.00040 0.00056
O6 0.00117 -0.00062 -0.00031
O7 -0.00026 -0.00030 0.00004
O8 0.00008 0.00063 -0.00127
O9 -0.00022 -0.00080 0.00161
O10 0.00355 -0.00243 0.00182
O11 -0.00060 -0.00079 -0.00054
O12 0.00041 -0.00151 0.00168
O13 -0.00044 -0.00118 0.00089
O14 -0.00047 -0.00107 -0.00061
O15 0.00481 -0.00068 -0.00098
O16 0.00015 -0.00056 0.00037
O17 -0.03646 -0.00256 0.00119
O18 0.00228 -0.00364 -0.00002
O19 -0.00067 0.00022 0.00134
O20 0.00071 0.00062 0.00076
O21 0.00058 0.00055 -0.00073
O22 -0.00010 -0.00074 -0.00082
O23 -0.00009 0.00101 -0.00010
O24 -0.00055 -0.00126 0.00195
O25 0.00052 0.00044 -0.00180
O26 -0.00206 -0.00106 -0.00115
O27 0.00029 -0.00203 0.00113
O28 -0.00006 0.00258 0.00013
O29 -0.03245 0.04087 -0.00208
O30 0.00108 0.00069 0.00151
O31 0.00073 -0.00085 -0.00087
O32 -0.00002 0.00040 0.00102
O33 0.00293 0.00057 -0.00370
O34 -0.00247 -0.00128 0.00098
O35 -0.00034 -0.00064 -0.00161
O36 0.00500 -0.00077 -0.00086
O37 -0.00114 -0.00080 0.00069
O38 0.00038 -0.00086 0.00033
Na1 0.00340 0.00058 -0.00090
Na2 -0.00004 -0.00025 -0.00009
Na3 0.00219 -0.00012 0.00169
Na4 -0.00007 -0.00030 0.00009
Na5 -0.00078 0.00062 -0.00041
Na6 0.00029 0.00080 -0.00044
Hg1 0.00166 -0.00054 0.00058
Hg2 -0.00156 0.00266 0.00114
Hg3 -0.00056 -0.00044 0.00062
Hg4 -0.00238 0.00103 -0.00262

O4 moved by -0.01500 0.00000 0.00001; energy -90413.034149
H1 -0.00109 0.00128 0.00001
H2 0.00191 0.00060 -0.00214
N1 0.00410 -0.00311 0.00133
N2 0.00106 0.00094 -0.00288
N3 0.00266 0.00281 -0.00352
N4 -0.00179 0.00055 0.00290
N5 0.00148 -0.00465 0.00520
N6 0.00451 0.00357 -0.00091
N7 -0.00029 -0.00025 -0.00218
N8 -0.13981 -0.05736 -0.00702
N9 -0.00157 -0.00105 -0.00417
N10 0.00044 -0.00072 -0.00307
N11 -0.00211 0.00393 0.00435
N12 -0.00064 -0.00032 0.00256
O1 -0.00038 -0.00356 0.00168
O2 -0.00018 -0.00082 0.00153
O3 0.00045 -0.00025 0.00055
O4 0.07891 0.09874 0.00952
O5 -0.00006 0.00028 0.00058
O6 0.00125 -0.00077 -0.00134
O7 -0.00010 0.00115 -0.00242
O8 -0.00006 0.00033 -0.00087
O9 -0.00016 -0.00051 0.00268
O10 -0.00187 0.00184 -0.00092
O11 0.00052 0.00000 -0.00032
O12 -0.00102 -0.00111 0.00150
O13 -0.00097 -0.00091 0.00106
O14 -0.00013 -0.00086 -0.00089
O15 -0.00402 0.00152 -0.00040
O16 -0.00011 -0.00022 0.00045
O17 0.03635 -0.00079 -0.00449
O18 -0.00262 0.00210 0.00074
O19 -0.00015 0.00051 0.00207
O20 -0.00035 0.00019 0.00158
O21 0.00015 0.00013 -0.00042
O22 0.00075 -0.00190 -0.00243
O23 -0.00084 -0.00022 0.00159
O24 -0.00106 0.00153 -0.00279
O25 0.00030 0.00030 -0.00163
O26 0.00038 0.00259 -0.00224
O27 0.00037 0.00107 0.00093
O28 -0.00162 -0.00327 -0.00105
O29 0.03199 -0.04269 0.00135
O30 0.00063 0.00079 0.00185
O31 0.00067 -0.00126 -0.00110
O32 0.00001 0.00056 0.00109
O33 0.00115 -0.00146 0.00191
O34 -0.00165 0.00027 0.00082
O35 0.00071 -0.00068 -0.00273
O36 -0.00266 -0.00039 -0.00040
O37 -0.00127 -0.00059 0.00091
O38 0.00020 -0.00104 0.00111
Na1 -0.00322 0.00005 0.00157
Na2 0.00003 -0.00046 -0.00033
Na3 -0.00296 0.00062 -0.00087
Na4 0.00008 -0.00039 0.00035
Na5 0.00056 0.00006 -0.00015
Na6 0.00038 -0.00020 -0.00059
Hg1 0.00171 -0.00029 0.00042
Hg2 0.00311 0.00120 -0.00030
Hg3 -0.00280 -0.00040 -0.00155
Hg4 0.00074 0.00304 0.00192

O4 moved by 0.00000 0.01500 0.00000; energy -90413.029035
H1 -0.00915 0.00660 0.01321
H2 0.00183 -0.00090 -0.00045
N1 -0.00637 0.00512 0.00098
N2 -0.00108 0.00250 -0.00479
N3 0.00277 0.00459 -0.00607
N4 -0.00002 0.00131 -0.00171
N5 0.00330 0.00506 0.00346
N6 -0.00206 -0.00964 0.00486
N7 0.00186 -0.01327 -0.00192
N8 0.06067 0.56652 0.13552
N9 -0.00362 -0.00233 -0.00236
N10 0.00207 -0.00052 -0.00367
N11 -0.00266 0.00034 -0.00019
N12 -0.00131 -0.00057 0.00239
O1 -0.00214 0.00708 -0.00347
O2 -0.00029 0.00186 0.00027
O3 0.00147 0.00119 -0.00007
O4 -0.10266 -0.77217 -0.21592
O5 -0.00092 0.00009 0.00102
O6 0.00080 -0.00049 0.00121
O7 0.00002 -0.00098 -0.00080
O8 -0.00005 0.00063 -0.00083
O9 0.00071 -0.00053 0.00356
O10 0.00192 -0.00329 0.00110
O11 -0.00034 -0.00085 0.00025
O12 -0.00042 -0.00166 0.00351
O13 -0.00052 -0.00186 0.00160
O14 -0.00011 -0.00045 0.00160
O15 0.00278 -0.00103 -0.00244
O16 0.00199 -0.00050 0.00218
O17 -0.00061 0.04813 0.10030
O18 -0.00583 0.00735 0.00249
O19 -0.00062 0.00009 0.00173
O20 0.00111 0.00095 0.00003
O21 0.00051 0.00048 -0.00042
O22 -0.00169 0.00034 0.00143
O23 0.00016 0.00247 -0.00115
O24 -0.00001 -0.00305 0.00135
O25 0.00057 0.00034 -0.00143
O26 -0.00247 -0.00272 -0.00083
O27 0.00189 0.00896 -0.00073
O28 0.00213 0.00848 0.00039
O29 0.04051 0.15777 -0.02220
O30 0.00118 0.00093 0.00139
O31 0.00079 0.00018 -0.00009
O32 -0.00022 0.00041 0.00145
O33 0.00704 -0.00670 -0.00464
O34 -0.00231 0.00292 -0.00065
O35 -0.00097 -0.00023 0.00068
O36 0.00498 -0.00284 -0.00233
O37 -0.00155 -0.00079 0.00177
O38 0.00091 -0.00221 0.00267
Na1 -0.00029 0.00102 0.00424
Na2 -0.00002 0.00041 -0.00050
Na3 -0.00159 -0.00199 -0.00157
Na4 -0.00011 -0.00088 -0.00044
Na5 -0.00127 0.00030 -0.00002
Na6 0.00020 0.00047 0.00032
Hg1 0.00139 -0.00124 -0.00046
Hg2 0.00383 0.00343 -0.00518
Hg3 -0.00090 0.00035 -0.00180
Hg4 0.00474 -0.01491 -0.00783

O4 moved by 0.00000 -0.01500 0.00000; energy -90413.029412
H1 0.00477 -0.00455 -0.00774
H2 0.00244 0.00274 -0.00481
N1 0.00131 -0.00480 -0.00223
N2 0.00284 -0.00038 0.00025
N3 0.00211 0.00171 -0.00114
N4 -0.00176 0.00079 0.00620
N5 0.00138 -0.00742 0.00377
N6 0.00695 0.00986 -0.00366
N7 -0.00223 0.01448 0.00009
N8 -0.05075 -0.49940 -0.10937
N9 -0.00106 -0.00026 -0.00491
N10 0.00001 -0.00056 -0.00200
N11 -0.00220 0.00595 0.00734
N12 -0.00076 -0.00050 0.00326
O1 -0.00028 -0.00816 0.00474
O2 0.00034 -0.00425 0.00225
O3 0.00017 -0.00092 0.00088
O4 0.09078 0.69846 0.18719
O5 0.00019 0.00059 0.00014
O6 0.00161 -0.00091 -0.00282
O7 -0.00038 0.00177 -0.00150
O8 0.00007 0.00033 -0.00129
O9 -0.00106 -0.00078 0.00077
O10 -0.00021 0.00261 -0.00014
O11 0.00027 0.00006 -0.00110
O12 -0.00020 -0.00095 -0.00029
O13 -0.00089 -0.00024 0.00036
O14 -0.00049 -0.00147 -0.00307
O15 -0.00175 0.00184 0.00099
O16 -0.00189 -0.00029 -0.00132
O17 0.00075 -0.05011 -0.10058
O18 0.00546 -0.00873 -0.00169
O19 -0.00020 0.00064 0.00170
O20 -0.00072 -0.00012 0.00229
O21 0.00022 0.00019 -0.00073
O22 0.00227 -0.00295 -0.00461
O23 -0.00109 -0.00164 0.00258
O24 -0.00156 0.00322 -0.00206
O25 0.00025 0.00039 -0.00199
O26 0.00071 0.00411 -0.00250
O27 -0.00121 -0.00973 0.00275
O28 -0.00379 -0.00917 -0.00128
O29 -0.03822 -0.15209 0.02134
O30 0.00053 0.00056 0.00197
O31 0.00061 -0.00227 -0.00185
O32 0.00020 0.00055 0.00069
O33 -0.00284 0.00561 0.00276
O34 -0.00181 -0.00387 0.00245
O35 0.00132 -0.00109 -0.00498
O36 -0.00253 0.00169 0.00106
O37 -0.00087 -0.00060 -0.00014
O38 -0.00031 0.00027 -0.00117
Na1 0.00033 -0.00046 -0.00331
Na2 0.00002 -0.00111 0.00007
Na3 0.00064 0.00240 0.00229
Na4 0.00011 0.00019 0.00086
Na5 0.00101 0.00041 -0.00053
Na6 0.00045 0.00017 -0.00132
Hg1 0.00196 0.00039 0.00142
Hg2 -0.00231 0.00037 0.00592
Hg3 -0.00243 -0.00118 0.00080
Hg4 -0.00623 0.01863 0.00697

O4 moved by -0.00037 0.00000 0.01500; energy -90413.032642
H1 -0.00091 0.00319 0.00258
H2 0.00097 0.00059 -0.00102
N1 -0.00167 0.00271 0.00374
N2 -0.00263 0.00347 -0.00521
N3 0.00308 0.00335 -0.00584
N4 -0.00129 0.00046 -0.00152
N5 0.00059 0.00638 0.00265
N6 0.00038 -0.00467 0.00384
N7 0.00002 -0.00142 0.00145
N8 0.00788 0.13344 0.22330
N9 -0.00259 -0.00207 -0.00340
N10 0.00188 -0.00224 -0.00586
N11 -0.00243 0.00009 -0.00128
N12 -0.00033 0.00050 0.00105
O1 -0.00282 0.00335 -0.00372
O2 -0.00006 0.00008 -0.00055
O3 0.00105 0.00057 0.00033
O4 -0.00782 -0.20303 -0.27889
O5 -0.00102 0.00048 0.00151
O6 0.00059 -0.00060 0.00200
O7 0.00062 -0.00059 -0.00106
O8 -0.00032 -0.00004 0.00034
O9 0.00073 -0.00079 0.00363
O10 0.00000 -0.00084 -0.00057
O11 0.00028 0.00000 0.00044
O12 -0.00065 -0.00141 0.00313
O13 -0.00087 -0.00102 0.00173
O14 0.00014 -0.00027 0.00170
O15 -0.00108 0.00014 -0.00290
O16 0.00302 -0.00128 0.00332
O17 0.00378 0.13548 0.08647
O18 -0.00030 -0.00015 -0.00085
O19 0.00000 0.00094 0.00327
O20 0.00006 0.00068 0.00065
O21 -0.00012 0.00002 0.00003
O22 -0.00260 0.00055 0.00253
O23 -0.00087 0.00189 -0.00132
O24 0.00251 -0.00401 0.00490
O25 0.00060 -0.00012 -0.00090
O26 -0.00207 -0.00271 -0.00022
O27 0.00043 0.00132 -0.00046
O28 0.00014 0.00282 -0.00117
O29 -0.00708 -0.05341 -0.04939
O30 0.00100 0.00100 0.00189
O31 0.00073 0.00004 0.00004
O32 -0.00032 0.00140 0.00315
O33 0.00146 -0.00271 0.00079
O34 -0.00248 0.00035 0.00078
O35 -0.00053 -0.00049 -0.00003
O36 0.00243 -0.00211 -0.00292
O37 -0.00167 -0.00049 0.00197
O38 0.00135 -0.00266 0.00350
Na1 -0.00294 -0.00214 0.01110
Na2 -0.00001 0.00030 -0.00102
Na3 0.00133 -0.00047 0.00239
Na4 -0.00023 -0.00049 -0.00092
Na5 0.00011 0.00099 0.00000
Na6 0.00055 0.00038 0.00066
Hg1 0.00111 -0.00110 -0.00244
Hg2 0.00336 0.00006 -0.00120
Hg3 -0.00060 0.00007 -0.00549
Hg4 0.00615 -0.01372 -0.00071

O4 moved by 0.00037 0.00000 -0.01500; energy -90413.032689
H1 -0.00326 -0.00145 0.00250
H2 0.00331 0.00125 -0.00422
N1 -0.00328 -0.00247 -0.00502
N2 0.00436 -0.00133 0.00072
N3 0.00179 0.00294 -0.00134
N4 -0.00048 0.00164 0.00602
N5 0.00410 -0.00909 0.00459
N6 0.00458 0.00503 -0.00262
N7 -0.00046 0.00288 -0.00332
N8 -0.00682 -0.12674 -0.22138
N9 -0.00209 -0.00052 -0.00387
N10 0.00019 0.00119 0.00024
N11 -0.00243 0.00620 0.00845
N12 -0.00173 -0.00156 0.00459
O1 0.00035 -0.00456 0.00496
O2 0.00010 -0.00254 0.00313
O3 0.00058 -0.00031 0.00048
O4 0.00730 0.19415 0.27347
O5 0.00029 0.00020 -0.00037
O6 0.00182 -0.00079 -0.00361
O7 -0.00102 0.00143 -0.00124
O8 0.00033 0.00099 -0.00246
O9 -0.00107 -0.00054 0.00067
O10 0.00168 0.00022 0.00151
O11 -0.00035 -0.00079 -0.00128
O12 0.00004 -0.00121 0.00007
O13 -0.00054 -0.00107 0.00023
O14 -0.00073 -0.00165 -0.00317
O15 0.00207 0.00069 0.00148
O16 -0.00290 0.00046 -0.00244
O17 -0.00372 -0.13330 -0.08648
O18 -0.00007 -0.00130 0.00158
O19 -0.00083 -0.00021 0.00014
O20 0.00032 0.00015 0.00167
O21 0.00084 0.00066 -0.00118
O22 0.00316 -0.00318 -0.00570
O23 -0.00008 -0.00107 0.00276
O24 -0.00422 0.00435 -0.00586
O25 0.00022 0.00085 -0.00253
O26 0.00040 0.00426 -0.00315
O27 0.00023 -0.00224 0.00250
O28 -0.00186 -0.00352 0.00022
O29 0.00724 0.05069 0.04909
O30 0.00071 0.00049 0.00147
O31 0.00067 -0.00212 -0.00199
O32 0.00030 -0.00046 -0.00103
O33 0.00262 0.00184 -0.00252
O34 -0.00165 -0.00123 0.00102
O35 0.00088 -0.00082 -0.00428
O36 -0.00003 0.00100 0.00169
O37 -0.00074 -0.00090 -0.00035
O38 -0.00074 0.00073 -0.00201
Na1 0.00278 0.00246 -0.01001
Na2 0.00000 -0.00100 0.00060
Na3 -0.00221 0.00090 -0.00146
Na4 0.00024 -0.00021 0.00135
Na5 -0.00031 -0.00029 -0.00058
Na6 0.00013 0.00025 -0.00166
Hg1 0.00223 0.00025 0.00340
Hg2 -0.00188 0.00378 0.00202
Hg3 -0.00276 -0.00091 0.00450
Hg4 -0.00759 0.01750 0.00000

O5 moved by 0.01500 0.00000 -0.00001; energy -90413.029267
H1 -0.00214 0.00113 0.00335
H2 0.00071 0.00115 -0.00150
N1 -0.00478 -0.00035 -0.00235
N2 0.00295 0.00107 -0.00174
N3 -0.00148 0.00464 0.00143
N4 -0.00292 -0.00067 -0.00477
N5 -0.00079 0.00076 0.00618
N6 0.00360 0.00084 0.00127
N7 -0.00044 0.00146 0.00075
N8 -0.00034 0.00114 0.00307
N9 -0.00744 -0.00026 0.00070
N10 0.49083 -0.07876 -0.04832
N11 -0.00070 0.00785 0.00259
N12 0.00194 0.00296 -0.00288
O1 -0.00183 -0.00090 0.00023
O2 0.00023 -0.00102 0.00013
O3 0.00264 0.00104 -0.00066
O4 -0.00063 -0.00098 -0.00167
O5 -0.71621 0.11761 0.08707
O6 0.00201 -0.00340 0.00134
O7 0.00201 -0.00016 -0.00255
O8 0.00011 -0.00374 0.00339
O9 0.00117 0.00252 0.00503
O10 0.00234 -0.00083 0.00082
O11 0.00053 0.00102 0.00305
O12 0.00067 -0.00048 -0.00159
O13 0.00125 -0.00187 0.00037
O14 -0.00219 -0.00141 0.00655
O15 0.00156 0.00055 0.00102
O16 -0.00062 -0.00106 0.00124
O17 -0.00099 -0.00159 -0.00248
O18 0.00047 -0.00110 -0.00070
O19 0.15845 0.00507 0.03627
O20 0.00467 0.00074 -0.00151
O21 -0.00142 -0.00133 0.00019
O22 0.00012 -0.00472 -0.00043
O23 -0.00098 0.00028 0.00010
O24 0.00076 -0.00108 -0.00342
O25 0.00129 -0.00122 0.00084
O26 0.00007 0.00020 -0.00333
O27 0.00055 -0.00058 0.00055
O28 -0.00196 -0.00045 -0.00117
O29 0.00062 -0.00061 -0.00128
O30 0.00811 -0.00099 -0.00001
O31 -0.00194 -0.00287 -0.00151
O32 0.05029 -0.06513 -0.07906
O33 0.00138 -0.00069 -0.00091
O34 -0.00729 -0.00560 -0.00731
O35 -0.00102 -0.00068 0.00179
O36 0.00169 0.00006 -0.00009
O37 0.00237 -0.00057 -0.00277
O38 0.00326 0.00791 0.00294
Na1 0.00350 -0.00214 -0.00516
Na2 -0.01072 0.00202 0.00105
Na3 0.00023 -0.00054 0.00088
Na4 -0.00010 0.00022 0.00081
Na5 -0.00050 0.00107 -0.00021
Na6 -0.00092 0.00079 -0.00042
Hg1 -0.00009 0.01665 0.00285
Hg2 -0.00066 0.00036 0.00065
Hg3 0.01486 0.00173 0.00170
Hg4 0.00383 0.00499 -0.00041

O5 moved by -0.01500 0.00000 0.00001; energy -90413.028886
H1 -0.00212 0.00072 0.00190
H2 0.00359 0.00070 -0.00377
N1 -0.00011 0.00066 0.00118
N2 -0.00097 0.00119 -0.00274
N3 0.00638 0.00165 -0.00868
N4 0.00125 0.00283 0.00947
N5 0.00549 -0.00334 0.00107
N6 0.00132 -0.00054 -0.00007
N7 0.00003 -0.00011 -0.00263
N8 0.00077 0.00020 -0.00130
N9 0.00283 -0.00225 -0.00800
N10 -0.55924 0.09530 0.05525
N11 -0.00418 -0.00159 0.00460
N12 -0.00398 -0.00402 0.00853
O1 -0.00058 -0.00026 0.00105
O2 -0.00020 -0.00141 0.00244
O3 -0.00104 -0.00082 0.00149
O4 -0.00004 0.00014 -0.00034
O5 0.79378 -0.13706 -0.09918
O6 0.00040 0.00202 -0.00297
O7 -0.00240 0.00099 0.00024
O8 -0.00007 0.00465 -0.00547
O9 -0.00149 -0.00379 -0.00079
O10 -0.00069 0.00020 0.00010
O11 -0.00066 -0.00186 -0.00392
O12 -0.00129 -0.00215 0.00483
O13 -0.00268 -0.00021 0.00159
O14 0.00154 -0.00041 -0.00821
O15 -0.00063 0.00027 -0.00250
O16 0.00061 0.00030 -0.00041
O17 0.00098 -0.00084 -0.00002
O18 -0.00090 -0.00031 0.00145
O19 -0.16650 -0.00403 -0.03407
O20 -0.00434 0.00007 0.00384
O21 0.00213 0.00202 -0.00134
O22 0.00050 0.00215 -0.00279
O23 0.00005 0.00054 0.00135
O24 -0.00241 0.00135 0.00263
O25 -0.00048 0.00195 -0.00426
O26 -0.00178 0.00129 -0.00001
O27 0.00012 -0.00028 0.00149
O28 0.00029 -0.00020 0.00025
O29 -0.00022 -0.00081 0.00058
O30 -0.00634 0.00247 0.00333
O31 0.00338 0.00079 -0.00043
O32 -0.05135 0.06782 0.08310
O33 0.00276 -0.00029 -0.00085
O34 0.00315 0.00475 0.00912
O35 0.00139 -0.00066 -0.00617
O36 0.00072 -0.00123 -0.00120
O37 -0.00481 -0.00082 0.00443
O38 -0.00255 -0.00964 -0.00148
Na1 -0.00342 0.00285 0.00576
Na2 0.01084 -0.00277 -0.00153
Na3 -0.00090 0.00117 0.00013
Na4 0.00009 -0.00093 -0.00039
Na5 0.00029 -0.00039 -0.00036
Na6 0.00161 -0.00018 -0.00059
Hg1 0.00369 -0.01760 -0.00185
Hg2 0.00221 0.00351 0.00014
Hg3 -0.01835 -0.00259 -0.00264
Hg4 -0.00543 -0.00114 -0.00039

O5 moved by 0.00000 0.01500 0.00000; energy -90413.033436
H1 -0.00205 0.00075 0.00226
H2 0.00374 0.00212 -0.00277
N1 -0.00264 0.00042 -0.00063
N2 0.00561 0.00491 0.00369
N3 0.00377 0.00368 -0.00626
N4 0.00409 0.00495 0.00965
N5 0.00461 -0.00265 0.00175
N6 0.00129 -0.00066 0.00005
N7 -0.00003 -0.00001 -0.00214
N8 0.00011 0.00114 0.00098
N9 -0.00134 -0.00258 -0.00460
N10 -0.07123 0.17060 0.03631
N11 -0.00409 0.00045 0.00627
N12 -0.00381 -0.00317 0.00648
O1 -0.00068 -0.00022 0.00099
O2 -0.00004 -0.00126 0.00201
O3 0.00047 0.00052 0.00031
O4 -0.00028 -0.00068 -0.00088
O5 0.12607 -0.17293 -0.08605
O6 0.00199 0.00100 -0.00278
O7 -0.00168 0.00075 -0.00016
O8 0.00032 0.00362 -0.00327
O9 -0.00030 -0.00063 0.00122
O10 0.00100 -0.00043 0.00052
O11 -0.00221 -0.00238 -0.00316
O12 -0.00059 -0.00209 0.00347
O13 -0.00121 -0.00147 0.00132
O14 0.00192 0.00124 -0.01164
O15 0.00058 0.00036 -0.00071
O16 0.00085 0.00272 -0.00042
O17 0.00010 -0.00105 -0.00169
O18 -0.00091 -0.00050 0.00136
O19 0.01992 -0.04393 0.00007
O20 -0.00053 0.00071 0.00174
O21 0.00202 0.00208 -0.00082
O22 0.00094 -0.00108 -0.00252
O23 0.00010 0.00052 0.00129
O24 -0.00169 0.00099 0.00150
O25 0.00006 0.00136 -0.00336
O26 -0.00157 0.00104 -0.00067
O27 0.00013 -0.00029 0.00133
O28 0.00020 0.00000 0.00033
O29 0.00025 -0.00057 -0.00029
O30 -0.00109 0.00105 0.00252
O31 0.00188 0.00039 -0.00136
O32 -0.08036 0.01002 0.05581
O33 0.00243 -0.00076 -0.00044
O34 0.00101 0.00763 0.01111
O35 0.00056 -0.00124 -0.00620
O36 0.00117 -0.00079 -0.00049
O37 -0.00304 -0.00140 0.00225
O38 0.00501 0.00673 -0.00253
Na1 -0.00066 0.00151 0.00020
Na2 0.00238 -0.00003 0.00138
Na3 -0.00070 0.00103 0.00025
Na4 -0.00031 -0.00097 0.00016
Na5 0.00003 -0.00018 -0.00051
Na6 0.00019 -0.00023 -0.00011
Hg1 -0.00151 0.01166 -0.00537
Hg2 0.00143 0.00334 0.00013
Hg3 -0.00901 -0.00198 -0.00756
Hg4 -0.00268 -0.00310 0.00071

O5 moved by 0.00000 -0.01500 0.00000; energy -90413.033409
H1 -0.00222 0.00110 0.00300
H2 0.00050 -0.00029 -0.00250
N1 -0.00233 -0.00012 -0.00060
N2 -0.00372 -0.00251 -0.00827
N3 0.00106 0.00264 -0.00087
N4 -0.00599 -0.00294 -0.00529
N5 0.00004 0.00009 0.00555
N6 0.00366 0.00098 0.00116
N7 -0.00039 0.00138 0.00031
N8 0.00029 0.00023 0.00088
N9 -0.00337 0.00001 -0.00264
N10 0.07369 -0.17323 -0.04161
N11 -0.00075 0.00593 0.00093
N12 0.00178 0.00213 -0.00087
O1 -0.00174 -0.00094 0.00027
O2 0.00008 -0.00116 0.00054
O3 0.00116 -0.00026 0.00051
O4 -0.00040 -0.00019 -0.00116
O5 -0.12763 0.17695 0.08524
O6 0.00044 -0.00243 0.00118
O7 0.00133 0.00007 -0.00218
O8 -0.00030 -0.00273 0.00117
O9 -0.00004 -0.00065 0.00314
O10 0.00071 -0.00023 0.00042
O11 0.00219 0.00165 0.00236
O12 -0.00001 -0.00052 -0.00031
O13 -0.00018 -0.00063 0.00062
O14 -0.00262 -0.00326 0.01053
O15 0.00037 0.00046 -0.00071
O16 -0.00070 -0.00336 0.00131
O17 -0.00015 -0.00138 -0.00088
O18 0.00050 -0.00092 -0.00064
O19 -0.01952 0.04481 0.00333
O20 0.00094 0.00012 0.00056
O21 -0.00132 -0.00142 -0.00033
O22 -0.00033 -0.00160 -0.00067
O23 -0.00105 0.00030 0.00015
O24 0.00008 -0.00074 -0.00234
O25 0.00078 -0.00064 -0.00003
O26 -0.00013 0.00044 -0.00271
O27 0.00055 -0.00057 0.00070
O28 -0.00191 -0.00065 -0.00127
O29 0.00018 -0.00084 -0.00046
O30 0.00286 0.00043 0.00082
O31 -0.00051 -0.00252 -0.00060
O32 0.07887 -0.00984 -0.05248
O33 0.00169 -0.00023 -0.00134
O34 -0.00521 -0.00879 -0.00965
O35 -0.00021 -0.00007 0.00198
O36 0.00125 -0.00035 -0.00077
O37 0.00066 0.00000 -0.00068
O38 -0.00427 -0.00858 0.00409
Na1 0.00093 -0.00086 0.00029
Na2 -0.00251 -0.00064 -0.00178
Na3 0.00004 -0.00042 0.00075
Na4 0.00032 0.00028 0.00028
Na5 -0.00026 0.00088 -0.00005
Na6 0.00047 0.00086 -0.00090
Hg1 0.00531 -0.01395 0.00666
Hg2 0.00008 0.00049 0.00066
Hg3 0.00577 0.00123 0.00671
Hg4 0.00122 0.00701 -0.00151

O5 moved by -0.00037 0.00000 0.01500; energy -90413.033547
H1 -0.00170 0.00075 0.00175
H2 0.00233 0.00032 -0.00333
N1 -0.00289 -0.00029 -0.00166
N2 0.00251 0.00142 0.00477
N3 0.00239 0.00409 -0.00391
N4 0.00117 0.00249 0.00125
N5 0.00440 -0.00155 0.00157
N6 0.00158 0.00025 -0.00051
N7 0.00006 0.00032 -0.00295
N8 0.00093 0.00040 -0.00268
N9 -0.00240 -0.00283 -0.00399
N10 -0.07531 0.04671 0.17493
N11 -0.00470 0.00138 0.00695
N12 -0.00209 -0.00106 0.00365
O1 -0.00084 -0.00075 0.00114
O2 -0.00002 -0.00146 0.00263
O3 0.00076 0.00096 0.00019
O4 -0.00034 0.00002 -0.00007
O5 0.11111 -0.08933 -0.15608
O6 0.00138 0.00107 -0.00347
O7 -0.00157 0.00059 0.00004
O8 0.00054 0.00062 -0.00191
O9 0.00000 -0.00299 -0.00207
O10 0.00101 -0.00040 0.00097
O11 -0.00019 -0.00301 0.00216
O12 -0.00019 -0.00142 0.00178
O13 -0.00074 -0.00153 0.00091
O14 -0.00148 -0.00384 0.00108
O15 0.00089 0.00049 -0.00017
O16 -0.00100 -0.00031 -0.00083
O17 0.00051 -0.00154 0.00105
O18 -0.00051 -0.00028 0.00125
O19 0.05774 -0.00618 -0.03689
O20 0.00020 0.00069 0.00148
O21 0.00116 0.00061 -0.00080
O22 0.00060 -0.00107 -0.00306
O23 -0.00005 0.00035 0.00152
O24 -0.00167 0.00055 0.00085
O25 0.00055 0.00060 -0.00175
O26 -0.00158 0.00056 -0.00052
O27 0.00018 -0.00058 0.00162
O28 -0.00033 -0.00018 0.00013
O29 -0.00045 -0.00142 0.00149
O30 0.00090 0.00180 0.00199
O31 0.00182 -0.00019 -0.00150
O32 -0.08926 0.05369 0.01871
O33 0.00216 -0.00034 -0.00008
O34 -0.00106 0.00511 0.00163
O35 -0.00086 -0.00065 -0.00119
O36 0.00129 -0.00027 -0.00001
O37 -0.00140 -0.00119 0.00033
O38 0.00290 0.00262 -0.00307
Na1 -0.00226 -0.00059 -0.00229
Na2 0.00187 0.00131 0.00146
Na3 -0.00023 0.00046 -0.00038
Na4 0.00042 -0.00064 0.00035
Na5 0.00000 0.00008 -0.00085
Na6 0.00062 0.00026 -0.00053
Hg1 0.00209 -0.00447 0.00306
Hg2 0.00033 0.00244 -0.00129
Hg3 -0.00848 -0.00415 -0.00473
Hg4 -0.00280 0.00155 -0.00010

O5 moved by 0.00037 0.00000 -0.01500; energy -90413.033525
H1 -0.00257 0.00110 0.00351
H2 0.00192 0.00154 -0.00192
N1 -0.00207 0.00059 0.00043
N2 -0.00081 0.00064 -0.00947
N3 0.00245 0.00222 -0.00322
N4 -0.00298 -0.00041 0.00320
N5 0.00024 -0.00099 0.00573
N6 0.00337 0.00007 0.00173
N7 -0.00047 0.00104 0.00112
N8 -0.00053 0.00098 0.00456
N9 -0.00231 0.00027 -0.00325
N10 0.07832 -0.04745 -0.18185
N11 -0.00016 0.00496 0.00024
N12 0.00009 0.00003 0.00194
O1 -0.00159 -0.00040 0.00013
O2 0.00006 -0.00095 -0.00008
O3 0.00089 -0.00070 0.00061
O4 -0.00033 -0.00089 -0.00197
O5 -0.11135 0.08815 0.15816
O6 0.00104 -0.00247 0.00186
O7 0.00122 0.00023 -0.00238
O8 -0.00051 0.00029 -0.00017
O9 -0.00033 0.00173 0.00643
O10 0.00069 -0.00025 -0.00004
O11 0.00015 0.00219 -0.00292
O12 -0.00041 -0.00119 0.00138
O13 -0.00066 -0.00057 0.00104
O14 0.00083 0.00184 -0.00243
O15 0.00006 0.00033 -0.00126
O16 0.00110 -0.00051 0.00170
O17 -0.00057 -0.00087 -0.00366
O18 0.00010 -0.00114 -0.00053
O19 -0.05785 0.00668 0.04096
O20 0.00022 0.00013 0.00082
O21 -0.00047 0.00004 -0.00034
O22 0.00001 -0.00158 -0.00013
O23 -0.00090 0.00047 -0.00008
O24 0.00006 -0.00031 -0.00170
O25 0.00028 0.00011 -0.00164
O26 -0.00012 0.00091 -0.00285
O27 0.00050 -0.00028 0.00040
O28 -0.00137 -0.00047 -0.00107
O29 0.00089 0.00002 -0.00225
O30 0.00089 -0.00034 0.00134
O31 -0.00043 -0.00192 -0.00046
O32 0.08709 -0.05124 -0.01695
O33 0.00196 -0.00065 -0.00171
O34 -0.00313 -0.00624 0.00005
O35 0.00120 -0.00066 -0.00307
O36 0.00113 -0.00087 -0.00125
O37 -0.00098 -0.00020 0.00126
O38 -0.00232 -0.00461 0.00462
Na1 0.00256 0.00127 0.00282
Na2 -0.00198 -0.00198 -0.00187
Na3 -0.00043 0.00015 0.00140
Na4 -0.00042 -0.00005 0.00008
Na5 -0.00022 0.00061 0.00029
Na6 0.00004 0.00036 -0.00048
Hg1 0.00123 0.00413 -0.00214
Hg2 0.00118 0.00139 0.00209
Hg3 0.00521 0.00341 0.00392
Hg4 0.00132 0.00233 -0.00070

O6 moved by 0.01500 0.00000 -0.00001; energy -90413.032376
H1 -0.00248 0.00106 0.00308
H2 0.00189 0.00090 -0.00216
N1 -0.00131 0.00040 0.00076
N2 -0.00760 0.00634 -0.00858
N3 0.00342 0.00122 -0.00285
N4 -0.00232 0.00048 0.00055
N5 0.00222 -0.00218 0.00491
N6 0.00293 -0.00195 0.00254
N7 -0.00034 0.00058 0.00051
N8 0.00013 0.00085 0.00282
N9 0.00492 0.00170 -0.00789
N10 -0.00071 -0.00288 -0.00583
N11 0.28172 0.10442 -0.19571
N12 -0.00687 -0.00221 0.00475
O1 -0.00088 0.00083 -0.00119
O2 0.00002 -0.00107 0.00033
O3 -0.00018 -0.00372 0.00331
O4 -0.00038 -0.00082 -0.00163
O5 0.00044 0.00112 0.00077
O6 -0.31681 -0.17680 0.32103
O7 -0.00016 0.00047 -0.00169
O8 0.00467 -0.00250 -0.00375
O9 0.00147 -0.00094 0.00296
O10 0.00022 -0.00017 0.00000
O11 0.00140 0.00033 0.00006
O12 -0.00051 -0.00079 0.00059
O13 -0.00079 0.00045 0.00049
O14 0.00062 -0.00051 0.00057
O15 -0.00042 -0.00006 -0.00161
O16 0.00426 -0.00466 0.00193
O17 0.00036 -0.00152 -0.00234
O18 0.00014 -0.00087 -0.00039
O19 0.00100 0.00127 0.00364
O20 -0.00517 0.00060 0.00289
O21 0.00393 0.00218 -0.00070
O22 -0.01745 -0.01199 -0.06376
O23 -0.00128 0.00110 -0.00065
O24 -0.00088 0.00034 -0.00054
O25 0.00339 -0.00154 -0.00329
O26 -0.00086 0.00105 -0.00186
O27 0.00040 -0.00009 0.00055
O28 -0.00089 0.00009 -0.00096
O29 0.00045 -0.00055 -0.00123
O30 0.00014 0.00067 0.00284
O31 0.03673 0.08355 -0.06270
O32 0.00233 -0.00063 0.00279
O33 0.00220 -0.00003 -0.00210
O34 0.00024 0.00000 0.00045
O35 0.00020 -0.00054 -0.00158
O36 0.00098 -0.00101 -0.00153
O37 -0.00170 -0.00021 0.00081
O38 0.01162 0.00164 0.00413
Na1 0.00015 -0.00035 0.00090
Na2 0.00204 -0.00120 -0.00092
Na3 -0.00020 0.00008 0.00113
Na4 0.00447 0.00422 0.00204
Na5 -0.00002 0.00041 0.00083
Na6 0.00319 0.00058 -0.00090
Hg1 -0.00386 0.00032 -0.00236
Hg2 0.00062 0.00146 0.00162
Hg3 -0.00361 -0.00189 0.00060
Hg4 -0.00724 0.00300 0.00350

O6 moved by -0.01500 0.00000 0.00001; energy -90413.032377
H1 -0.00179 0.00079 0.00217
H2 0.00239 0.00095 -0.00310
N1 -0.00363 -0.00009 -0.00197
N2 0.00941 -0.00433 0.00401
N3 0.00144 0.00510 -0.00435
N4 0.00056 0.00163 0.00395
N5 0.00244 -0.00040 0.00237
N6 0.00201 0.00228 -0.00134
N7 -0.00007 0.00078 -0.00236
N8 0.00028 0.00050 -0.00101
N9 -0.00963 -0.00436 0.00059
N10 0.00279 0.00178 0.00017
N11 -0.27765 -0.08969 0.18465
N12 0.00479 0.00124 0.00088
O1 -0.00153 -0.00199 0.00247
O2 0.00002 -0.00136 0.00222
O3 0.00179 0.00406 -0.00253
O4 -0.00029 -0.00002 -0.00039
O5 -0.00117 -0.00044 0.00038
O6 0.31177 0.16472 -0.30223
O7 -0.00021 0.00036 -0.00064
O8 -0.00473 0.00352 0.00171
O9 -0.00188 -0.00038 0.00139
O10 0.00146 -0.00048 0.00093
O11 -0.00147 -0.00112 -0.00090
O12 -0.00010 -0.00184 0.00262
O13 -0.00063 -0.00256 0.00146
O14 -0.00122 -0.00142 -0.00205
O15 0.00136 0.00088 0.00016
O16 -0.00425 0.00392 -0.00108
O17 -0.00041 -0.00089 -0.00018
O18 -0.00056 -0.00054 0.00112
O19 -0.00183 -0.00052 -0.00022
O20 0.00555 0.00023 -0.00058
O21 -0.00324 -0.00153 -0.00045
O22 0.01691 0.00938 0.06028
O23 0.00034 -0.00029 0.00211
O24 -0.00075 -0.00008 -0.00028
O25 -0.00257 0.00227 -0.00010
O26 -0.00084 0.00043 -0.00150
O27 0.00027 -0.00077 0.00148
O28 -0.00079 -0.00074 0.00002
O29 -0.00003 -0.00086 0.00050
O30 0.00157 0.00085 0.00055
O31 -0.03532 -0.08333 0.05876
O32 -0.00228 0.00150 -0.00064
O33 0.00192 -0.00096 0.00032
O34 -0.00438 -0.00100 0.00133
O35 0.00015 -0.00078 -0.00272
O36 0.00144 -0.00014 0.00026
O37 -0.00071 -0.00119 0.00082
O38 -0.01125 -0.00366 -0.00262
Na1 0.00006 0.00103 -0.00033
Na2 -0.00202 0.00043 0.00050
Na3 -0.00047 0.00054 -0.00012
Na4 -0.00450 -0.00491 -0.00160
Na5 -0.00020 0.00028 -0.00140
Na6 -0.00253 0.00005 -0.00008
Hg1 0.00724 -0.00116 0.00333
Hg2 0.00091 0.00239 -0.00083
Hg3 0.00026 0.00105 -0.00158
Hg4 0.00578 0.00091 -0.00435

O6 moved by 0.00000 0.01500 0.00000; energy -90413.032758
H1 -0.00211 0.00098 0.00272
H2 0.00176 0.00103 -0.00237
N1 -0.00261 -0.00014 -0.00089
N2 -0.00361 0.00393 -0.00388
N3 0.00359 0.00076 -0.00327
N4 -0.00280 -0.00019 -0.00027
N5 0.00146 -0.00299 0.00507
N6 0.00331 0.00129 0.00079
N7 -0.00032 0.00112 -0.00017
N8 0.00019 0.00069 0.00050
N9 -0.00002 -0.00244 -0.00448
N10 0.00249 -0.00414 -0.00834
N11 0.09484 0.22205 -0.08850
N12 -0.00197 0.00190 -0.00024
O1 -0.00138 -0.00132 0.00138
O2 0.00008 -0.00120 0.00083
O3 0.00078 0.00039 0.00028
O4 -0.00026 -0.00021 -0.00091
O5 -0.00305 0.00205 0.00226
O6 -0.17238 -0.26291 0.12333
O7 0.00049 0.00054 -0.00156
O8 -0.00261 0.00109 0.00142
O9 0.00157 -0.00128 0.00211
O10 0.00087 -0.00029 0.00050
O11 0.00137 0.00095 0.00020
O12 -0.00050 -0.00059 0.00111
O13 -0.00099 0.00058 0.00053
O14 0.00064 0.00007 0.00103
O15 0.00058 0.00055 -0.00055
O16 0.00284 -0.00313 0.00062
O17 -0.00052 -0.00023 -0.00073
O18 0.00015 -0.00087 -0.00032
O19 0.00000 0.00207 0.00305
O20 -0.00143 0.00101 0.00109
O21 0.00023 -0.00037 -0.00008
O22 -0.02667 -0.04540 0.04255
O23 -0.00058 0.00007 0.00074
O24 -0.00088 0.00062 -0.00052
O25 0.00163 -0.00108 -0.00081
O26 -0.00124 0.00147 -0.00350
O27 0.00044 -0.00053 0.00081
O28 -0.00140 -0.00071 -0.00076
O29 0.00017 -0.00084 -0.00044
O30 0.00060 0.00169 0.00221
O31 0.10360 0.05692 -0.08529
O32 -0.00564 0.00659 0.00254
O33 0.00196 -0.00038 -0.00112
O34 -0.00013 -0.00013 -0.00077
O35 0.00025 -0.00052 -0.00098
O36 0.00127 -0.00030 -0.00055
O37 -0.00169 0.00052 0.00104
O38 0.00479 -0.00130 0.00191
Na1 0.00017 -0.00071 0.00076
Na2 0.00150 0.00880 0.00271
Na3 -0.00020 -0.00001 0.00053
Na4 0.00326 0.00890 0.00367
Na5 -0.00029 0.00060 -0.00015
Na6 0.00000 0.00088 -0.00095
Hg1 -0.00214 -0.00249 -0.00035
Hg2 0.00047 0.00132 0.00049
Hg3 -0.00046 -0.00020 0.00060
Hg4 0.00052 0.00548 0.00330

O6 moved by 0.00000 -0.01500 0.00000; energy -90413.032779
H1 -0.00215 0.00087 0.00252
H2 0.00251 0.00083 -0.00289
N1 -0.00236 0.00044 -0.00036
N2 0.00544 -0.00190 -0.00054
N3 0.00127 0.00556 -0.00393
N4 0.00104 0.00230 0.00478
N5 0.00322 0.00046 0.00217
N6 0.00163 -0.00093 0.00038
N7 -0.00010 0.00025 -0.00170
N8 0.00022 0.00066 0.00128
N9 -0.00470 -0.00012 -0.00277
N10 -0.00041 0.00311 0.00279
N11 -0.09661 -0.21617 0.09220
N12 -0.00006 -0.00299 0.00591
O1 -0.00106 0.00013 -0.00008
O2 -0.00004 -0.00123 0.00174
O3 0.00085 -0.00013 0.00051
O4 -0.00041 -0.00063 -0.00111
O5 0.00236 -0.00138 -0.00115
O6 0.16889 0.26137 -0.12009
O7 -0.00088 0.00028 -0.00076
O8 0.00258 -0.00011 -0.00354
O9 -0.00191 -0.00003 0.00216
O10 0.00083 -0.00036 0.00044
O11 -0.00145 -0.00175 -0.00105
O12 -0.00011 -0.00203 0.00211
O13 -0.00042 -0.00269 0.00142
O14 -0.00125 -0.00200 -0.00251
O15 0.00038 0.00029 -0.00087
O16 -0.00280 0.00236 0.00021
O17 0.00046 -0.00218 -0.00179
O18 -0.00056 -0.00054 0.00105
O19 -0.00086 -0.00135 0.00032
O20 0.00184 -0.00020 0.00122
O21 0.00048 0.00103 -0.00107
O22 0.02659 0.04310 -0.04471
O23 -0.00036 0.00074 0.00073
O24 -0.00074 -0.00037 -0.00029
O25 -0.00081 0.00184 -0.00264
O26 -0.00046 0.00001 0.00016
O27 0.00023 -0.00034 0.00123
O28 -0.00030 0.00005 -0.00017
O29 0.00025 -0.00057 -0.00027
O30 0.00112 -0.00023 0.00114
O31 -0.09866 -0.05788 0.08081
O32 0.00579 -0.00579 -0.00039
O33 0.00216 -0.00061 -0.00064
O34 -0.00397 -0.00083 0.00253
O35 0.00009 -0.00080 -0.00332
O36 0.00115 -0.00083 -0.00070
O37 -0.00072 -0.00193 0.00058
O38 -0.00425 -0.00061 -0.00048
Na1 0.00006 0.00139 -0.00019
Na2 -0.00188 -0.01071 -0.00345
Na3 -0.00046 0.00063 0.00047
Na4 -0.00310 -0.00924 -0.00278
Na5 0.00006 0.00009 -0.00044
Na6 0.00060 -0.00026 -0.00009
Hg1 0.00547 0.00163 0.00134
Hg2 0.00105 0.00254 0.00027
Hg3 -0.00291 -0.00063 -0.00160
Hg4 -0.00191 -0.00154 -0.00412

O6 moved by -0.00037 0.00000 0.01500; energy -90413.030594
H1 -0.00156 0.00063 0.00119
H2 0.00283 0.00070 -0.00362
N1 -0.00472 -0.00103 -0.00414
N2 0.00644 -0.00380 0.00708
N3 0.00156 0.00617 -0.00557
N4 -0.00033 0.00095 0.00337
N5 0.00656 0.00592 -0.00172
N6 0.00158 0.00462 -0.00384
N7 0.00003 0.00125 -0.00424
N8 0.00020 0.00087 -0.00700
N9 -0.00728 -0.00177 -0.00023
N10 0.00236 0.00453 0.00738
N11 -0.18769 -0.08273 0.40797
N12 0.00598 -0.00167 0.00482
O1 -0.00107 -0.00357 0.00483
O2 -0.00002 -0.00172 0.00349
O3 0.00146 0.00128 -0.00150
O4 0.00017 0.00157 0.00179
O5 0.00176 -0.00165 -0.00203
O6 0.30387 0.11742 -0.53759
O7 -0.00296 -0.00030 0.00155
O8 -0.00303 0.00289 -0.00175
O9 0.00061 -0.00008 -0.00087
O10 0.00190 -0.00056 0.00174
O11 -0.00064 -0.00078 -0.00057
O12 -0.00032 -0.00210 0.00379
O13 -0.00131 -0.00341 0.00180
O14 -0.00054 -0.00107 -0.00214
O15 0.00219 0.00138 0.00136
O16 -0.00500 0.00268 -0.00218
O17 -0.00203 0.00150 0.00474
O18 -0.00070 -0.00039 0.00172
O19 -0.00306 -0.00122 -0.00259
O20 0.00373 -0.00044 0.00002
O21 -0.00331 -0.00117 -0.00113
O22 -0.07820 0.01117 0.13763
O23 0.00107 -0.00100 0.00391
O24 -0.00033 -0.00250 0.00004
O25 -0.00518 0.00350 -0.00031
O26 -0.00032 -0.00399 0.00485
O27 0.00022 -0.00139 0.00218
O28 -0.00068 -0.00125 0.00057
O29 -0.00041 -0.00171 0.00253
O30 0.00165 -0.00005 0.00029
O31 -0.04396 -0.05592 -0.01660
O32 0.00294 -0.00562 -0.00364
O33 0.00207 -0.00094 0.00137
O34 -0.00530 -0.00252 0.00086
O35 0.00049 -0.00047 -0.00262
O36 0.00157 0.00073 0.00157
O37 -0.00120 -0.00094 0.00104
O38 -0.00536 0.00010 -0.00582
Na1 -0.00011 0.00048 0.00031
Na2 0.00137 0.00602 0.00604
Na3 -0.00052 0.00080 -0.00137
Na4 0.00009 0.00002 0.00397
Na5 0.00015 -0.00005 -0.00235
Na6 -0.00370 0.00073 -0.00218
Hg1 0.00596 0.00027 0.00576
Hg2 0.00107 0.00272 -0.00277
Hg3 -0.00385 0.00129 -0.00105
Hg4 0.01279 0.00561 -0.01010

O6 moved by 0.00037 0.00000 -0.01500; energy -90413.030423
H1 -0.00273 0.00122 0.00408
H2 0.00143 0.00115 -0.00164
N1 -0.00020 0.00135 0.00295
N2 -0.00486 0.00598 -0.01157
N3 0.00329 0.00012 -0.00157
N4 -0.00145 0.00115 0.00116
N5 -0.00188 -0.00848 0.00902
N6 0.00335 -0.00439 0.00510
N7 -0.00045 0.00009 0.00240
N8 0.00022 0.00047 0.00898
N9 0.00268 -0.00072 -0.00709
N10 -0.00025 -0.00565 -0.01310
N11 0.21177 0.10514 -0.43481
N12 -0.00810 0.00063 0.00083
O1 -0.00136 0.00247 -0.00364
O2 0.00005 -0.00070 -0.00094
O3 0.00017 -0.00109 0.00236
O4 -0.00086 -0.00248 -0.00388
O5 -0.00251 0.00234 0.00320
O6 -0.33484 -0.13486 0.57432
O7 0.00257 0.00112 -0.00389
O8 0.00305 -0.00194 -0.00038
O9 -0.00089 -0.00125 0.00514
O10 -0.00022 -0.00009 -0.00082
O11 0.00058 -0.00001 -0.00029
O12 -0.00028 -0.00051 -0.00061
O13 -0.00010 0.00131 0.00014
O14 -0.00006 -0.00085 0.00066
O15 -0.00126 -0.00057 -0.00281
O16 0.00516 -0.00351 0.00307
O17 0.00205 -0.00402 -0.00742
O18 0.00028 -0.00102 -0.00098
O19 0.00223 0.00196 0.00603
O20 -0.00339 0.00125 0.00234
O21 0.00405 0.00185 -0.00002
O22 0.08314 -0.01428 -0.14698
O23 -0.00203 0.00185 -0.00251
O24 -0.00129 0.00274 -0.00088
O25 0.00598 -0.00278 -0.00306
O26 -0.00136 0.00546 -0.00817
O27 0.00045 0.00054 -0.00015
O28 -0.00099 0.00063 -0.00150
O29 0.00084 0.00033 -0.00331
O30 0.00005 0.00152 0.00308
O31 0.04548 0.05389 0.01595
O32 -0.00305 0.00666 0.00576
O33 0.00207 -0.00004 -0.00318
O34 0.00121 0.00159 0.00097
O35 -0.00013 -0.00085 -0.00171
O36 0.00084 -0.00190 -0.00286
O37 -0.00121 -0.00045 0.00055
O38 0.00607 -0.00204 0.00728
Na1 0.00035 0.00023 0.00023
Na2 -0.00140 -0.00681 -0.00640
Na3 -0.00015 -0.00019 0.00240
Na4 0.00012 -0.00012 -0.00311
Na5 -0.00036 0.00074 0.00180
Na6 0.00442 -0.00012 0.00113
Hg1 -0.00265 -0.00112 -0.00480
Hg2 0.00045 0.00113 0.00359
Hg3 0.00048 -0.00212 0.00012
Hg4 -0.01459 -0.00192 0.00942

O7 moved by 0.01500 0.00000 -0.00001; energy -90413.030624
H1 -0.00279 0.00020 0.00118
H2 0.00172 0.00081 -0.00213
N1 0.00064 0.00083 0.00433
N2 0.00033 0.00110 -0.00026
N3 0.01051 -0.00403 -0.00795
N4 -0.00255 0.00159 0.00551
N5 0.43012 -0.03108 -0.24502
N6 0.00672 0.00297 0.00212
N7 -0.00039 0.00187 -0.00126
N8 0.00056 -0.00059 0.00134
N9 -0.00333 -0.00126 -0.00248
N10 -0.00148 0.00451 0.00282
N11 -0.00389 0.00338 0.00743
N12 -0.00914 0.00065 -0.00023
O1 -0.00240 -0.00247 -0.00107
O2 0.00059 -0.00170 0.00168
O3 0.00110 0.00040 0.00004
O4 -0.00042 -0.00022 -0.00021
O5 0.00186 -0.00117 -0.00077
O6 0.00123 -0.00001 -0.00359
O7 -0.55333 0.06907 0.40503
O8 0.00176 -0.00082 0.00101
O9 0.00038 -0.00095 0.00082
O10 0.00113 0.00219 -0.00199
O11 0.00157 -0.00141 -0.00017
O12 -0.00089 -0.00002 0.00243
O13 0.00005 0.00588 0.00532
O14 0.00004 -0.00069 -0.00183
O15 -0.00107 -0.00025 -0.00215
O16 0.00058 -0.00027 -0.00015
O17 -0.00024 -0.00093 -0.00120
O18 0.00010 -0.00112 -0.00001
O19 -0.00177 -0.00171 -0.00104
O20 0.00067 0.00053 0.00006
O21 0.00486 0.00107 -0.00047
O22 0.00080 -0.00203 -0.00381
O23 -0.00227 -0.00152 -0.00089
O24 0.07077 -0.07808 -0.07661
O25 0.00564 -0.00218 0.00216
O26 0.04156 0.05249 -0.08580
O27 0.00087 -0.00135 0.00090
O28 -0.00385 -0.00190 -0.00095
O29 0.00018 -0.00004 -0.00069
O30 0.00126 0.00038 0.00115
O31 0.00083 -0.00098 -0.00180
O32 0.00084 -0.00267 -0.00518
O33 0.00869 -0.00056 0.00403
O34 -0.00201 -0.00084 -0.00061
O35 0.00157 -0.00061 -0.00379
O36 0.00283 -0.00009 -0.00377
O37 -0.00657 0.00094 0.00425
O38 0.00046 -0.00060 -0.00010
Na1 0.00072 0.00025 0.00166
Na2 0.00088 0.00005 -0.00007
Na3 0.00399 0.00048 -0.00287
Na4 0.00332 -0.00351 0.00101
Na5 0.01043 -0.00747 -0.00204
Na6 0.00000 0.00085 0.00142
Hg1 -0.00020 0.00058 0.00210
Hg2 -0.00626 0.00051 -0.00257
Hg3 -0.01729 -0.00024 0.00346
Hg4 -0.00001 0.00185 0.00226

O7 moved by -0.01500 0.00000 0.00001; energy -90413.030791
H1 -0.00146 0.00164 0.00406
H2 0.00255 0.00103 -0.00312
N1 -0.00560 -0.00050 -0.00549
N2 0.00144 0.00100 -0.00421
N3 -0.00566 0.01034 0.00068
N4 0.00078 0.00052 -0.00100
N5 -0.39316 0.02559 0.21911
N6 -0.00175 -0.00264 -0.00086
N7 -0.00002 -0.00051 -0.00061
N8 -0.00014 0.00188 0.00063
N9 -0.00135 -0.00131 -0.00478
N10 0.00354 -0.00554 -0.00843
N11 -0.00100 0.00293 -0.00018
N12 0.00707 -0.00170 0.00588
O1 -0.00001 0.00132 0.00234
O2 -0.00055 -0.00072 0.00088
O3 0.00053 -0.00014 0.00077
O4 -0.00026 -0.00063 -0.00185
O5 -0.00256 0.00183 0.00191
O6 0.00119 -0.00138 0.00193
O7 0.52056 -0.06485 -0.36942
O8 -0.00174 0.00178 -0.00315
O9 -0.00073 -0.00037 0.00347
O10 0.00054 -0.00285 0.00294
O11 -0.00164 0.00060 -0.00067
O12 0.00028 -0.00261 0.00081
O13 -0.00147 -0.00801 -0.00339
O14 -0.00063 -0.00123 0.00035
O15 0.00201 0.00107 0.00069
O16 -0.00051 -0.00052 0.00098
O17 0.00022 -0.00150 -0.00142
O18 -0.00052 -0.00028 0.00075
O19 0.00094 0.00242 0.00444
O20 -0.00029 0.00029 0.00225
O21 -0.00415 -0.00040 -0.00067
O22 -0.00018 -0.00060 0.00057
O23 0.00131 0.00231 0.00229
O24 -0.07119 0.07609 0.07306
O25 -0.00483 0.00293 -0.00558
O26 -0.04308 -0.05005 0.08017
O27 -0.00020 0.00048 0.00114
O28 0.00215 0.00125 0.00001
O29 0.00023 -0.00132 -0.00010
O30 0.00046 0.00110 0.00220
O31 0.00058 -0.00112 -0.00016
O32 -0.00086 0.00363 0.00727
O33 -0.00459 -0.00041 -0.00580
O34 -0.00212 -0.00014 0.00238
O35 -0.00122 -0.00071 -0.00051
O36 -0.00037 -0.00107 0.00249
O37 0.00415 -0.00233 -0.00261
O38 0.00013 -0.00131 0.00156
Na1 -0.00050 0.00043 -0.00108
Na2 -0.00088 -0.00075 -0.00034
Na3 -0.00462 0.00004 0.00384
Na4 -0.00330 0.00279 -0.00059
Na5 -0.01190 0.00916 0.00182
Na6 0.00066 -0.00022 -0.00241
Hg1 0.00355 -0.00141 -0.00109
Hg2 0.00780 0.00334 0.00331
Hg3 0.01387 -0.00065 -0.00447
Hg4 -0.00152 0.00202 -0.00300

O7 moved by 0.00000 0.01500 0.00000; energy -90413.033265
H1 -0.00205 0.00193 0.00333
H2 0.00208 0.00090 -0.00257
N1 -0.00360 0.00490 0.00088
N2 0.00068 0.00126 -0.00231
N3 0.00222 0.00196 -0.00538
N4 -0.00244 -0.00107 0.00043
N5 -0.03067 0.17617 0.01653
N6 -0.00200 -0.00018 -0.00364
N7 -0.00013 0.00004 -0.00040
N8 0.00076 0.00345 0.00188
N9 -0.00221 -0.00178 -0.00385
N10 0.00180 -0.00202 -0.00389
N11 -0.00293 0.00299 0.00455
N12 0.00002 -0.00155 0.00456
O1 -0.00093 -0.00020 0.00228
O2 -0.00002 -0.00066 0.00084
O3 0.00087 0.00033 0.00035
O4 -0.00106 -0.00181 -0.00205
O5 -0.00093 0.00068 0.00075
O6 0.00126 -0.00057 -0.00150
O7 0.06716 -0.19646 -0.01784
O8 -0.00014 0.00180 -0.00262
O9 -0.00011 -0.00072 0.00212
O10 0.00140 -0.00173 0.00110
O11 0.00055 0.00146 -0.00013
O12 0.00057 -0.00067 0.00239
O13 -0.00003 0.00014 0.00242
O14 0.00014 -0.00023 0.00031
O15 -0.00010 -0.00032 -0.00152
O16 0.00023 -0.00060 0.00038
O17 0.00007 -0.00188 -0.00191
O18 -0.00013 -0.00048 0.00033
O19 -0.00023 0.00093 0.00204
O20 0.00007 0.00058 0.00129
O21 0.00002 0.00064 -0.00086
O22 0.00053 -0.00157 -0.00190
O23 0.00054 0.00410 0.00549
O24 -0.10270 0.01493 0.07139
O25 -0.00124 0.00133 -0.00313
O26 0.07428 -0.01159 -0.07143
O27 0.00012 0.00011 0.00074
O28 0.00164 0.00073 0.00015
O29 0.00063 -0.00181 -0.00015
O30 0.00081 0.00107 0.00188
O31 0.00079 -0.00083 -0.00113
O32 0.00029 0.00039 0.00314
O33 0.00008 -0.00206 -0.00253
O34 -0.00184 -0.00020 0.00123
O35 -0.00004 0.00044 -0.00153
O36 0.00364 -0.00043 -0.00466
O37 -0.00137 -0.00010 0.00163
O38 0.00055 -0.00126 0.00062
Na1 0.00019 -0.00004 0.00018
Na2 -0.00013 0.00002 -0.00054
Na3 0.00045 -0.00526 0.00267
Na4 0.00053 -0.00273 0.00144
Na5 -0.00888 0.00705 0.00105
Na6 0.00062 0.00055 -0.00066
Hg1 0.00223 -0.00116 0.00030
Hg2 0.00056 0.00105 0.00157
Hg3 -0.00082 0.00774 -0.00316
Hg4 -0.00162 0.00233 -0.00097

O7 moved by 0.00000 -0.01500 0.00000; energy -90413.033254
H1 -0.00220 -0.00008 0.00194
H2 0.00219 0.00095 -0.00269
N1 -0.00145 -0.00445 -0.00208
N2 0.00111 0.00084 -0.00222
N3 0.00258 0.00438 -0.00177
N4 0.00074 0.00319 0.00402
N5 0.03230 -0.17815 -0.00668
N6 0.00687 0.00048 0.00486
N7 -0.00028 0.00130 -0.00143
N8 -0.00035 -0.00206 -0.00004
N9 -0.00245 -0.00079 -0.00344
N10 0.00024 0.00094 -0.00179
N11 -0.00191 0.00330 0.00258
N12 -0.00205 0.00048 0.00109
O1 -0.00147 -0.00090 -0.00099
O2 0.00005 -0.00176 0.00171
O3 0.00075 -0.00008 0.00047
O4 0.00038 0.00094 0.00000
O5 0.00021 0.00000 0.00041
O6 0.00115 -0.00083 -0.00008
O7 -0.06661 0.19705 0.01471
O8 0.00015 -0.00084 0.00049
O9 -0.00025 -0.00059 0.00221
O10 0.00028 0.00099 -0.00008
O11 -0.00066 -0.00229 -0.00072
O12 -0.00117 -0.00197 0.00079
O13 -0.00138 -0.00227 -0.00051
O14 -0.00075 -0.00170 -0.00177
O15 0.00107 0.00113 0.00008
O16 -0.00015 -0.00019 0.00047
O17 -0.00011 -0.00055 -0.00066
O18 -0.00029 -0.00093 0.00040
O19 -0.00059 -0.00021 0.00139
O20 0.00030 0.00024 0.00105
O21 0.00069 0.00005 -0.00028
O22 0.00006 -0.00104 -0.00127
O23 -0.00148 -0.00316 -0.00396
O24 0.10313 -0.01442 -0.07352
O25 0.00204 -0.00058 -0.00032
O26 -0.07540 0.01235 0.06739
O27 0.00055 -0.00096 0.00129
O28 -0.00328 -0.00135 -0.00108
O29 -0.00021 0.00038 -0.00057
O30 0.00089 0.00042 0.00150
O31 0.00062 -0.00127 -0.00081
O32 -0.00034 0.00056 -0.00104
O33 0.00402 0.00106 0.00078
O34 -0.00228 -0.00079 0.00057
O35 0.00035 -0.00176 -0.00274
O36 -0.00123 -0.00076 0.00338
O37 -0.00100 -0.00131 -0.00005
O38 0.00005 -0.00067 0.00088
Na1 0.00003 0.00073 0.00038
Na2 0.00011 -0.00072 0.00010
Na3 -0.00116 0.00587 -0.00162
Na4 -0.00056 0.00209 -0.00104
Na5 0.00829 -0.00641 -0.00150
Na6 0.00006 0.00006 -0.00037
Hg1 0.00114 0.00032 0.00065
Hg2 0.00100 0.00284 -0.00074
Hg3 -0.00243 -0.00860 0.00214
Hg4 0.00008 0.00152 0.00016

O7 moved by -0.00037 0.00000 0.01500; energy -90413.031760
H1 -0.00229 0.00190 0.00601
H2 0.00240 0.00106 -0.00305
N1 -0.00272 -0.00199 -0.00399
N2 0.00090 0.00137 -0.00565
N3 -0.00007 0.00336 -0.00059
N4 -0.00029 0.00072 0.00023
N5 -0.22712 0.00615 0.32549
N6 -0.00248 -0.00651 0.00121
N7 -0.00021 -0.00045 0.00107
N8 -0.00020 0.00232 -0.00437
N9 -0.00048 -0.00138 -0.00554
N10 0.00285 -0.00426 -0.00793
N11 -0.00105 0.00230 -0.00095
N12 0.00345 -0.00055 0.00282
O1 -0.00031 0.00521 0.00363
O2 -0.00050 -0.00068 -0.00013
O3 0.00023 -0.00026 0.00113
O4 0.00091 -0.00008 -0.00090
O5 -0.00182 0.00139 0.00179
O6 0.00067 -0.00112 0.00197
O7 0.38346 -0.01701 -0.38310
O8 -0.00103 0.00012 -0.00006
O9 -0.00084 -0.00037 0.00420
O10 0.00006 -0.00175 0.00164
O11 -0.00089 0.00044 -0.00055
O12 0.00040 -0.00109 -0.00031
O13 -0.00018 -0.00073 0.00097
O14 -0.00039 -0.00124 0.00009
O15 0.00047 0.00054 -0.00033
O16 0.00005 -0.00060 0.00151
O17 -0.00046 -0.00078 0.00040
O18 -0.00029 -0.00065 0.00007
O19 0.00064 0.00183 0.00429
O20 -0.00092 0.00029 0.00274
O21 -0.00240 -0.00026 -0.00031
O22 -0.00033 -0.00035 0.00132
O23 0.00033 0.00342 0.00167
O24 -0.06962 0.05398 0.00560
O25 -0.00057 0.00017 -0.00253
O26 -0.08861 -0.04899 0.04817
O27 -0.00008 0.00072 0.00050
O28 0.00303 0.00175 -0.00054
O29 0.00265 -0.00262 0.00143
O30 0.00021 0.00134 0.00272
O31 0.00055 -0.00088 0.00015
O32 -0.00017 0.00319 0.00560
O33 -0.00371 0.00037 -0.00692
O34 -0.00178 -0.00004 0.00285
O35 -0.00048 -0.00080 -0.00142
O36 -0.00228 -0.00128 0.00277
O37 0.00065 -0.00066 -0.00039
O38 0.00048 -0.00156 0.00259
Na1 -0.00031 0.00072 -0.00165
Na2 -0.00050 -0.00047 -0.00110
Na3 -0.00343 0.00274 0.00518
Na4 -0.00210 0.00251 -0.00116
Na5 -0.00046 0.00167 0.00163
Na6 0.00107 -0.00026 -0.00270
Hg1 0.00241 -0.00078 -0.00254
Hg2 0.00581 0.00142 0.00561
Hg3 0.00973 -0.00361 -0.00569
Hg4 -0.00203 0.00110 -0.00466

O7 moved by 0.00037 0.00000 -0.01500; energy -90413.031700
H1 -0.00201 -0.00004 -0.00076
H2 0.00187 0.00079 -0.00221
N1 -0.00222 0.00221 0.00287
N2 0.00087 0.00074 0.00114
N3 0.00496 0.00285 -0.00661
N4 -0.00149 0.00138 0.00430
N5 0.26030 -0.01033 -0.33687
N6 0.00745 0.00681 0.00008
N7 -0.00020 0.00181 -0.00292
N8 0.00064 -0.00096 0.00614
N9 -0.00418 -0.00120 -0.00175
N10 -0.00078 0.00317 0.00227
N11 -0.00380 0.00400 0.00813
N12 -0.00559 -0.00050 0.00280
O1 -0.00212 -0.00629 -0.00231
O2 0.00054 -0.00175 0.00268
O3 0.00139 0.00052 -0.00031
O4 -0.00156 -0.00078 -0.00110
O5 0.00108 -0.00071 -0.00063
O6 0.00173 -0.00028 -0.00358
O7 -0.41643 0.01885 0.39881
O8 0.00107 0.00083 -0.00206
O9 0.00048 -0.00095 0.00011
O10 0.00161 0.00112 -0.00069
O11 0.00083 -0.00123 -0.00030
O12 -0.00100 -0.00151 0.00350
O13 -0.00125 -0.00134 0.00096
O14 -0.00021 -0.00068 -0.00158
O15 0.00045 0.00028 -0.00112
O16 0.00003 -0.00020 -0.00066
O17 0.00041 -0.00163 -0.00292
O18 -0.00013 -0.00076 0.00066
O19 -0.00146 -0.00109 -0.00086
O20 0.00129 0.00054 -0.00041
O21 0.00318 0.00096 -0.00084
O22 0.00093 -0.00227 -0.00451
O23 -0.00129 -0.00262 -0.00029
O24 0.06914 -0.05432 -0.00549
O25 0.00142 0.00055 -0.00087
O26 0.08993 0.05170 -0.05210
O27 0.00076 -0.00158 0.00153
O28 -0.00472 -0.00240 -0.00040
O29 -0.00220 0.00119 -0.00211
O30 0.00150 0.00015 0.00065
O31 0.00086 -0.00122 -0.00210
O32 0.00014 -0.00222 -0.00345
O33 0.00787 -0.00137 0.00511
O34 -0.00234 -0.00094 -0.00105
O35 0.00083 -0.00051 -0.00290
O36 0.00466 0.00009 -0.00401
O37 -0.00308 -0.00071 0.00202
O38 0.00012 -0.00037 -0.00110
Na1 0.00053 -0.00003 0.00221
Na2 0.00050 -0.00023 0.00066
Na3 0.00280 -0.00215 -0.00414
Na4 0.00214 -0.00322 0.00158
Na5 0.00014 -0.00097 -0.00225
Na6 -0.00040 0.00088 0.00169
Hg1 0.00093 -0.00006 0.00352
Hg2 -0.00432 0.00245 -0.00480
Hg3 -0.01313 0.00285 0.00478
Hg4 0.00052 0.00273 0.00386

O8 moved by 0.01500 0.00000 -0.00001; energy -90413.032635
H1 -0.00264 0.00085 0.00311
H2 0.00182 0.00054 -0.00237
N1 -0.00200 -0.00006 -0.00025
N2 0.00358 0.00042 -0.00227
N3 0.00572 -0.00002 -0.00609
N4 0.00394 0.00560 0.00728
N5 0.00041 -0.00205 0.00549
N6 0.00202 0.00005 0.00049
N7 -0.00046 0.00067 0.00028
N8 0.00009 0.00042 0.00193
N9 -0.00388 -0.00091 -0.00265
N10 0.00087 -0.00137 -0.00447
N11 -0.00558 0.00155 0.00865
N12 0.20208 0.04964 -0.04614
O1 -0.00119 -0.00059 0.00052
O2 -0.00040 -0.00108 0.00055
O3 -0.00092 0.00054 -0.00168
O4 -0.00026 -0.00048 -0.00134
O5 -0.00026 0.00064 0.00110
O6 0.00596 -0.00334 -0.00376
O7 0.00155 0.00027 -0.00217
O8 -0.27957 -0.06598 0.04158
O9 -0.00112 -0.00041 0.00339
O10 0.00042 -0.00028 0.00016
O11 -0.00080 -0.00300 -0.00178
O12 -0.00021 -0.00026 0.00262
O13 -0.00283 0.00036 0.00105
O14 0.00373 -0.00576 -0.00812
O15 0.00024 0.00043 -0.00099
O16 -0.00076 0.00274 0.00132
O17 0.00006 -0.00137 -0.00194
O18 0.00011 -0.00078 -0.00021
O19 0.00011 0.00090 0.00254
O20 0.00107 0.00010 0.00102
O21 0.05053 0.07869 -0.08612
O22 0.00054 -0.00181 -0.00405
O23 -0.00031 0.00048 0.00089
O24 -0.00006 -0.00001 -0.00079
O25 -0.02789 -0.04947 0.06653
O26 0.00090 0.00158 -0.00216
O27 0.00032 -0.00022 0.00070
O28 -0.00058 -0.00015 -0.00070
O29 0.00048 -0.00053 -0.00092
O30 0.00082 0.00108 0.00034
O31 0.00214 0.00017 -0.00114
O32 0.00009 0.00141 0.00220
O33 0.00036 0.00163 -0.00347
O34 -0.00528 -0.00278 -0.00651
O35 0.00016 -0.00111 -0.00487
O36 0.00097 -0.00050 -0.00082
O37 0.00112 0.00508 0.00390
O38 -0.00106 -0.00132 0.00137
Na1 0.00013 0.00000 0.00037
Na2 -0.00006 -0.00041 0.00016
Na3 -0.00106 0.00030 0.00070
Na4 -0.00565 -0.00051 -0.00127
Na5 0.00111 0.00068 -0.00110
Na6 0.00063 0.00052 -0.00027
Hg1 0.05144 -0.00687 0.04124
Hg2 0.00300 0.00068 0.00032
Hg3 -0.00251 -0.00782 -0.00134
Hg4 -0.00116 0.00328 -0.00006

O8 moved by -0.01500 0.00000 0.00001; energy -90413.032621
H1 -0.00163 0.00100 0.00215
H2 0.00245 0.00131 -0.00290
N1 -0.00293 0.00037 -0.00094
N2 -0.00177 0.00166 -0.00224
N3 -0.00081 0.00629 -0.00115
N4 -0.00572 -0.00349 -0.00278
N5 0.00430 -0.00056 0.00177
N6 0.00293 0.00025 0.00074
N7 0.00005 0.00069 -0.00210
N8 0.00032 0.00093 -0.00008
N9 -0.00090 -0.00164 -0.00455
N10 0.00115 0.00029 -0.00118
N11 0.00069 0.00473 -0.00140
N12 -0.20371 -0.05140 0.05228
O1 -0.00123 -0.00055 0.00074
O2 0.00044 -0.00135 0.00199
O3 0.00250 -0.00028 0.00239
O4 -0.00041 -0.00037 -0.00069
O5 -0.00043 0.00002 0.00005
O6 -0.00344 0.00185 0.00209
O7 -0.00195 0.00056 -0.00015
O8 0.28229 0.06935 -0.04484
O9 0.00075 -0.00091 0.00092
O10 0.00126 -0.00036 0.00077
O11 0.00070 0.00226 0.00095
O12 -0.00039 -0.00235 0.00059
O13 0.00140 -0.00244 0.00091
O14 -0.00437 0.00386 0.00671
O15 0.00070 0.00039 -0.00046
O16 0.00083 -0.00354 -0.00047
O17 -0.00009 -0.00105 -0.00063
O18 -0.00053 -0.00063 0.00093
O19 -0.00092 -0.00017 0.00088
O20 -0.00062 0.00072 0.00129
O21 -0.05113 -0.08061 0.08782
O22 0.00007 -0.00082 0.00081
O23 -0.00064 0.00035 0.00054
O24 -0.00158 0.00029 -0.00002
O25 0.02817 0.05023 -0.06998
O26 -0.00264 -0.00009 -0.00120
O27 0.00035 -0.00063 0.00133
O28 -0.00111 -0.00050 -0.00023
O29 -0.00006 -0.00088 0.00018
O30 0.00087 0.00043 0.00291
O31 -0.00073 -0.00225 -0.00081
O32 -0.00010 -0.00045 -0.00007
O33 0.00378 -0.00262 0.00171
O34 0.00123 0.00183 0.00833
O35 0.00018 -0.00022 0.00060
O36 0.00144 -0.00065 -0.00046
O37 -0.00349 -0.00635 -0.00222
O38 0.00165 -0.00060 0.00009
Na1 0.00008 0.00068 0.00020
Na2 0.00005 -0.00031 -0.00059
Na3 0.00039 0.00032 0.00031
Na4 0.00581 -0.00018 0.00172
Na5 -0.00135 -0.00002 0.00062
Na6 0.00004 0.00011 -0.00073
Hg1 -0.04953 0.00676 -0.04255
Hg2 -0.00146 0.00317 0.00046
Hg3 -0.00084 0.00702 0.00036
Hg4 -0.00038 0.00056 -0.00071

O8 moved by 0.00000 0.01500 0.00000; energy -90413.032727
H1 -0.00246 0.00084 0.00325
H2 0.00229 0.00064 -0.00122
N1 -0.00106 -0.00033 0.00069
N2 -0.00135 0.00206 -0.00621
N3 0.00816 -0.00138 -0.00938
N4 0.00017 0.00518 -0.00643
N5 0.00408 -0.00604 0.00373
N6 0.00430 -0.00049 0.00304
N7 -0.00066 0.00074 0.00240
N8 -0.00010 -0.00010 0.00290
N9 -0.00661 -0.00005 0.00072
N10 0.00645 -0.00262 -0.00602
N11 -0.00044 0.00619 0.00123
N12 0.02960 0.21629 -0.12230
O1 -0.00144 -0.00009 -0.00056
O2 0.00012 -0.00200 -0.00083
O3 0.00421 -0.00093 -0.00356
O4 -0.00019 -0.00028 -0.00153
O5 -0.00457 0.00354 0.00063
O6 -0.00178 -0.00011 0.00153
O7 -0.00149 0.00173 -0.00155
O8 -0.06515 -0.26664 0.26777
O9 -0.00039 -0.00067 0.00339
O10 0.00006 0.00026 -0.00030
O11 -0.00624 0.00400 0.00396
O12 -0.00022 -0.00071 0.00364
O13 -0.00280 0.00096 0.00173
O14 -0.00427 0.00114 0.00626
O15 -0.00008 0.00052 -0.00170
O16 0.00085 -0.00235 0.00143
O17 0.00001 -0.00121 -0.00246
O18 0.00017 -0.00162 -0.00164
O19 -0.00116 0.00102 0.00228
O20 0.00334 0.00033 -0.00147
O21 0.06640 0.01066 -0.05088
O22 0.00000 -0.00143 -0.00055
O23 -0.00167 0.00051 -0.00102
O24 -0.00155 0.00287 0.00041
O25 -0.02833 0.03030 -0.09552
O26 -0.00091 0.00288 -0.00231
O27 0.00042 -0.00050 0.00009
O28 -0.00197 -0.00086 -0.00139
O29 0.00055 -0.00012 -0.00144
O30 0.00469 0.00075 -0.00265
O31 0.00002 -0.00297 -0.00073
O32 -0.00094 0.00259 0.00410
O33 0.00156 0.00352 -0.00226
O34 -0.00242 -0.00104 0.00430
O35 -0.00145 -0.00420 0.00472
O36 0.00081 -0.00049 -0.00108
O37 -0.00010 0.00552 0.00698
O38 0.00096 -0.00051 0.00366
Na1 -0.00029 -0.00007 0.00117
Na2 -0.00029 -0.00190 -0.00047
Na3 -0.00026 0.00001 0.00003
Na4 0.00131 0.00382 -0.00243
Na5 0.00022 -0.00158 0.00533
Na6 0.00020 0.00098 0.00044
Hg1 0.00331 0.00088 -0.00765
Hg2 0.00231 0.00014 -0.00159
Hg3 -0.00363 -0.01051 -0.00362
Hg4 -0.00025 0.00298 0.00091

O8 moved by 0.00000 -0.01500 0.00000; energy -90413.032667
H1 -0.00182 0.00102 0.00200
H2 0.00198 0.00120 -0.00403
N1 -0.00387 0.00063 -0.00190
N2 0.00307 0.00006 0.00165
N3 -0.00325 0.00776 0.00232
N4 -0.00186 -0.00298 0.01099
N5 0.00058 0.00346 0.00356
N6 0.00064 0.00081 -0.00185
N7 0.00025 0.00062 -0.00426
N8 0.00052 0.00146 -0.00105
N9 0.00191 -0.00257 -0.00797
N10 -0.00433 0.00153 0.00034
N11 -0.00441 0.00009 0.00593
N12 -0.03654 -0.22758 0.14461
O1 -0.00098 -0.00107 0.00184
O2 -0.00008 -0.00043 0.00340
O3 -0.00258 0.00118 0.00436
O4 -0.00048 -0.00058 -0.00050
O5 0.00381 -0.00281 0.00052
O6 0.00424 -0.00131 -0.00315
O7 0.00112 -0.00091 -0.00078
O8 0.07009 0.27668 -0.29024
O9 0.00004 -0.00065 0.00094
O10 0.00162 -0.00090 0.00122
O11 0.00601 -0.00472 -0.00474
O12 -0.00035 -0.00186 -0.00047
O13 0.00139 -0.00307 0.00021
O14 0.00366 -0.00310 -0.00776
O15 0.00102 0.00030 0.00025
O16 -0.00077 0.00154 -0.00057
O17 -0.00005 -0.00121 -0.00010
O18 -0.00058 0.00021 0.00238
O19 0.00032 -0.00029 0.00115
O20 -0.00295 0.00050 0.00379
O21 -0.06650 -0.00919 0.05081
O22 0.00060 -0.00119 -0.00264
O23 0.00073 0.00030 0.00247
O24 -0.00007 -0.00261 -0.00122
O25 0.02956 -0.02937 0.09457
O26 -0.00079 -0.00139 -0.00106
O27 0.00026 -0.00035 0.00195
O28 0.00028 0.00021 0.00046
O29 -0.00012 -0.00128 0.00070
O30 -0.00295 0.00078 0.00599
O31 0.00139 0.00088 -0.00121
O32 0.00091 -0.00161 -0.00195
O33 0.00256 -0.00447 0.00044
O34 -0.00175 0.00000 -0.00256
O35 0.00178 0.00286 -0.00902
O36 0.00160 -0.00066 -0.00019
O37 -0.00224 -0.00686 -0.00536
O38 -0.00036 -0.00143 -0.00214
Na1 0.00052 0.00076 -0.00061
Na2 0.00029 0.00120 0.00004
Na3 -0.00041 0.00061 0.00098
Na4 -0.00125 -0.00453 0.00288
Na5 -0.00044 0.00229 -0.00587
Na6 0.00047 -0.00035 -0.00146
Hg1 0.00032 -0.00180 0.00864
Hg2 -0.00078 0.00367 0.00237
Hg3 0.00024 0.00961 0.00264
Hg4 -0.00127 0.00090 -0.00171

O8 moved by -0.00037 0.00000 0.01500; energy -90413.031408
H1 -0.00120 0.00041 0.00135
H2 0.00256 0.00144 -0.00524
N1 -0.00496 0.00017 -0.00365
N2 0.00903 -0.00482 0.00258
N3 -0.00091 0.00485 0.00345
N4 0.00626 0.00226 0.01494
N5 -0.00013 0.00399 0.00363
N6 -0.00069 0.00139 -0.00391
N7 0.00051 0.00027 -0.00740
N8 0.00079 0.00171 -0.00368
N9 0.00544 0.00633 -0.00760
N10 -0.00488 0.00315 0.00282
N11 -0.00201 0.00125 0.00237
N12 -0.02941 -0.14720 0.29969
O1 -0.00082 -0.00161 0.00306
O2 -0.00032 -0.00102 0.00514
O3 -0.00764 -0.00372 0.01279
O4 -0.00054 -0.00019 0.00039
O5 0.00404 -0.00188 -0.00020
O6 -0.00166 0.00187 -0.00146
O7 0.00186 -0.00115 -0.00009
O8 0.05493 0.29508 -0.44603
O9 -0.00144 -0.00019 0.00026
O10 0.00221 -0.00099 0.00208
O11 -0.00300 -0.00275 -0.00272
O12 0.00113 0.00055 -0.00001
O13 -0.00008 -0.00282 -0.00061
O14 0.00425 -0.00510 -0.01362
O15 0.00169 0.00051 0.00144
O16 -0.00273 0.00770 -0.00024
O17 -0.00011 -0.00079 0.00159
O18 -0.00090 0.00065 0.00375
O19 -0.00005 -0.00102 -0.00010
O20 -0.00605 -0.00167 0.00552
O21 -0.08256 -0.05639 0.01712
O22 0.00051 -0.00075 -0.00090
O23 0.00155 0.00008 0.00382
O24 0.00009 -0.00280 -0.00128
O25 0.03956 -0.09633 0.09957
O26 -0.00094 -0.00148 -0.00102
O27 0.00030 -0.00081 0.00311
O28 0.00096 0.00044 0.00130
O29 -0.00058 -0.00164 0.00197
O30 -0.00369 -0.00172 0.00554
O31 0.00092 0.00004 -0.00146
O32 0.00112 -0.00257 -0.00367
O33 0.00239 -0.00570 0.00325
O34 0.00005 -0.00224 -0.00156
O35 0.00029 0.00109 -0.00929
O36 0.00183 -0.00027 0.00096
O37 0.00044 -0.00235 -0.00395
O38 0.00035 0.00161 -0.00532
Na1 0.00061 0.00150 -0.00109
Na2 0.00076 0.00061 0.00154
Na3 -0.00062 0.00080 -0.00013
Na4 -0.00289 -0.00335 0.00570
Na5 -0.00006 0.00155 -0.00836
Na6 0.00061 -0.00107 -0.00276
Hg1 0.01564 -0.00162 0.02609
Hg2 -0.00058 0.00489 -0.00042
Hg3 0.00056 0.01237 0.00488
Hg4 -0.00179 -0.00047 -0.00395

O8 moved by 0.00037 0.00000 -0.01500; energy -90413.031576
H1 -0.00307 0.00144 0.00391
H2 0.00169 0.00041 0.00000
N1 0.00002 0.00015 0.00244
N2 -0.00731 0.00691 -0.00708
N3 0.00572 0.00158 -0.01061
N4 -0.00805 -0.00015 -0.01043
N5 0.00476 -0.00651 0.00367
N6 0.00562 -0.00108 0.00510
N7 -0.00092 0.00108 0.00557
N8 -0.00038 -0.00035 0.00552
N9 -0.01012 -0.00884 0.00029
N10 0.00697 -0.00420 -0.00847
N11 -0.00281 0.00506 0.00473
N12 0.01920 0.12333 -0.26783
O1 -0.00160 0.00045 -0.00178
O2 0.00036 -0.00139 -0.00259
O3 0.00939 0.00395 -0.01218
O4 -0.00013 -0.00066 -0.00242
O5 -0.00480 0.00257 0.00135
O6 0.00402 -0.00322 -0.00010
O7 -0.00221 0.00196 -0.00224
O8 -0.04521 -0.26656 0.41685
O9 0.00111 -0.00112 0.00402
O10 -0.00052 0.00034 -0.00115
O11 0.00295 0.00196 0.00186
O12 -0.00172 -0.00319 0.00324
O13 -0.00129 0.00067 0.00256
O14 -0.00490 0.00320 0.01216
O15 -0.00075 0.00030 -0.00288
O16 0.00281 -0.00856 0.00106
O17 0.00007 -0.00163 -0.00414
O18 0.00049 -0.00206 -0.00302
O19 -0.00079 0.00174 0.00351
O20 0.00643 0.00249 -0.00323
O21 0.08203 0.05577 -0.01882
O22 0.00010 -0.00186 -0.00226
O23 -0.00249 0.00074 -0.00237
O24 -0.00170 0.00303 0.00045
O25 -0.03751 0.09282 -0.10018
O26 -0.00077 0.00295 -0.00234
O27 0.00037 -0.00004 -0.00108
O28 -0.00264 -0.00108 -0.00223
O29 0.00100 0.00023 -0.00270
O30 0.00548 0.00322 -0.00224
O31 0.00047 -0.00213 -0.00048
O32 -0.00115 0.00352 0.00580
O33 0.00174 0.00471 -0.00500
O34 -0.00428 0.00128 0.00324
O35 0.00008 -0.00243 0.00497
O36 0.00059 -0.00089 -0.00223
O37 -0.00287 0.00085 0.00552
O38 0.00027 -0.00355 0.00677
Na1 -0.00038 -0.00081 0.00165
Na2 -0.00078 -0.00131 -0.00197
Na3 -0.00004 -0.00018 0.00115
Na4 0.00299 0.00260 -0.00519
Na5 -0.00014 -0.00086 0.00776
Na6 0.00006 0.00168 0.00175
Hg1 -0.01389 0.00142 -0.02618
Hg2 0.00210 -0.00101 0.00125
Hg3 -0.00388 -0.01306 -0.00587
Hg4 0.00029 0.00435 0.00316

O9 moved by 0.01500 0.00000 -0.00001; energy -90413.032438
H1 -0.00197 0.00093 0.00279
H2 0.00354 0.00108 -0.00320
N1 -0.00286 0.00312 0.00198
N2 0.26248 -0.06689 -0.17471
N3 0.00295 0.00272 -0.00382
N4 0.00014 0.00180 0.00418
N5 0.00157 -0.00164 0.00441
N6 0.00191 -0.00090 0.00110
N7 -0.00017 -0.00076 0.00033
N8 0.00122 0.00081 -0.00112
N9 -0.00532 -0.00183 -0.00203
N10 -0.00101 -0.00307 -0.00509
N11 -0.00776 -0.00421 0.00100
N12 0.00108 -0.00046 0.00422
O1 -0.00036 0.00008 0.00010
O2 0.00009 -0.00072 0.00019
O3 0.00152 0.00414 -0.00028
O4 -0.00037 0.00046 -0.00012
O5 0.00097 0.00021 0.00079
O6 0.00290 0.00106 0.00000
O7 0.00037 0.00048 -0.00181
O8 -0.00092 0.00026 -0.00233
O9 -0.30493 0.11847 0.28139
O10 0.00162 -0.00134 -0.00130
O11 -0.00054 -0.00091 -0.00085
O12 -0.00037 -0.00128 0.00130
O13 -0.00103 -0.00074 0.00094
O14 -0.00039 -0.00186 -0.00220
O15 0.00079 -0.00032 -0.00261
O16 0.07955 -0.07379 -0.08549
O17 0.00069 -0.00022 0.00119
O18 -0.00077 -0.00047 0.00041
O19 0.00094 0.00090 0.00264
O20 0.00159 0.00061 0.00054
O21 -0.00087 -0.00008 -0.00163
O22 0.00634 0.00114 0.00045
O23 -0.00030 0.00052 0.00049
O24 -0.00051 0.00013 -0.00068
O25 -0.00049 0.00093 -0.00226
O26 -0.00048 0.00114 -0.00213
O27 -0.00019 0.00071 0.00030
O28 -0.00022 0.00002 -0.00024
O29 -0.00014 -0.00101 0.00022
O30 0.00089 0.00164 0.00242
O31 0.00390 0.00254 0.00004
O32 0.00000 0.00211 0.00120
O33 0.00165 -0.00023 -0.00117
O34 -0.00266 -0.00281 0.00294
O35 0.00024 -0.00063 -0.00311
O36 0.00128 -0.00255 -0.00217
O37 -0.00119 -0.00077 0.00113
O38 -0.04705 0.00198 -0.00363
Na1 -0.00100 0.00058 0.00007
Na2 -0.00246 0.00255 -0.00520
Na3 -0.00075 0.00037 0.00102
Na4 -0.00013 -0.00030 0.00007
Na5 -0.00015 0.00015 0.00076
Na6 0.00647 0.00634 -0.00722
Hg1 0.00529 0.00702 -0.00135
Hg2 0.00159 0.00195 0.00219
Hg3 -0.00128 -0.00233 0.00209
Hg4 -0.00495 0.00323 -0.00717

O9 moved by -0.01500 0.00000 0.00001; energy -90413.032415
H1 -0.00231 0.00093 0.00247
H2 0.00073 0.00078 -0.00205
N1 -0.00212 -0.00276 -0.00316
N2 -0.26535 0.07378 0.18441
N3 0.00195 0.00353 -0.00338
N4 -0.00196 0.00028 0.00031
N5 0.00309 -0.00092 0.00288
N6 0.00303 0.00119 0.00011
N7 -0.00025 0.00213 -0.00216
N8 -0.00081 0.00052 0.00295
N9 0.00062 -0.00074 -0.00525
N10 0.00303 0.00196 -0.00062
N11 0.00285 0.01047 0.00618
N12 -0.00307 -0.00055 0.00137
O1 -0.00205 -0.00122 0.00117
O2 -0.00005 -0.00170 0.00236
O3 0.00008 -0.00386 0.00107
O4 -0.00031 -0.00131 -0.00192
O5 -0.00168 0.00047 0.00039
O6 -0.00044 -0.00243 -0.00159
O7 -0.00073 0.00034 -0.00052
O8 0.00095 0.00069 0.00027
O9 0.31031 -0.12787 -0.29265
O10 0.00008 0.00067 0.00218
O11 0.00049 0.00015 0.00001
O12 -0.00024 -0.00132 0.00190
O13 -0.00041 -0.00132 0.00100
O14 -0.00019 -0.00004 0.00075
O15 0.00016 0.00113 0.00116
O16 -0.08158 0.07599 0.08985
O17 -0.00074 -0.00220 -0.00377
O18 0.00035 -0.00094 0.00032
O19 -0.00173 -0.00015 0.00082
O20 -0.00120 0.00022 0.00178
O21 0.00155 0.00070 0.00048
O22 -0.00564 -0.00374 -0.00365
O23 -0.00065 0.00030 0.00095
O24 -0.00110 0.00012 -0.00014
O25 0.00132 -0.00022 -0.00114
O26 -0.00122 0.00034 -0.00124
O27 0.00086 -0.00157 0.00173
O28 -0.00147 -0.00067 -0.00069
O29 0.00057 -0.00040 -0.00096
O30 0.00083 -0.00015 0.00095
O31 -0.00250 -0.00461 -0.00199
O32 0.00002 -0.00112 0.00099
O33 0.00248 -0.00074 -0.00068
O34 -0.00147 0.00182 -0.00120
O35 0.00012 -0.00068 -0.00119
O36 0.00113 0.00137 0.00088
O37 -0.00124 -0.00061 0.00051
O38 0.04837 -0.00393 0.00341
Na1 0.00121 0.00011 0.00049
Na2 0.00255 -0.00328 0.00481
Na3 0.00008 0.00025 -0.00001
Na4 0.00014 -0.00041 0.00034
Na5 -0.00006 0.00055 -0.00132
Na6 -0.00541 -0.00531 0.00558
Hg1 -0.00196 -0.00800 0.00233
Hg2 -0.00005 0.00188 -0.00137
Hg3 -0.00227 0.00147 -0.00293
Hg4 0.00333 0.00068 0.00641

O9 moved by 0.00000 0.01500 0.00000; energy -90413.033676
H1 -0.00207 0.00090 0.00244
H2 0.00173 0.00050 -0.00224
N1 -0.00173 -0.00121 -0.00144
N2 -0.07610 0.16967 0.07977
N3 0.00248 0.00304 -0.00329
N4 -0.00131 0.00076 0.00159
N5 0.00276 -0.00095 0.00322
N6 0.00265 0.00005 0.00083
N7 -0.00005 0.00003 -0.00087
N8 0.00046 0.00030 -0.00014
N9 -0.00266 -0.00593 -0.00498
N10 -0.00261 0.00314 0.00020
N11 -0.00084 0.00452 0.00274
N12 -0.00094 -0.00025 0.00204
O1 -0.00129 -0.00059 0.00039
O2 0.00001 -0.00100 0.00120
O3 0.00483 0.00818 -0.00056
O4 -0.00048 -0.00030 -0.00114
O5 0.00274 0.00032 -0.00166
O6 0.00093 -0.00132 -0.00022
O7 -0.00048 0.00034 -0.00089
O8 0.00025 0.00046 -0.00058
O9 0.12346 -0.14003 -0.10848
O10 0.00004 0.00006 0.00125
O11 0.00026 -0.00022 -0.00026
O12 -0.00030 -0.00118 0.00152
O13 -0.00063 -0.00102 0.00091
O14 -0.00016 -0.00060 -0.00024
O15 0.00026 0.00053 -0.00021
O16 -0.07021 0.00258 0.05485
O17 0.00109 -0.00210 -0.00065
O18 -0.00007 -0.00044 0.00032
O19 0.00008 0.00032 0.00097
O20 0.00015 0.00151 0.00130
O21 0.00035 -0.00027 -0.00058
O22 -0.00017 -0.00159 -0.00140
O23 -0.00064 0.00050 0.00060
O24 -0.00095 -0.00001 -0.00029
O25 0.00081 0.00016 -0.00123
O26 -0.00100 0.00048 -0.00141
O27 0.00031 0.00001 0.00085
O28 -0.00098 -0.00027 -0.00059
O29 0.00000 -0.00101 -0.00001
O30 -0.00054 0.00583 0.00336
O31 -0.00065 -0.00164 -0.00119
O32 0.00044 -0.00301 -0.00064
O33 0.00197 -0.00049 -0.00083
O34 -0.00164 0.00123 0.00040
O35 0.00016 -0.00063 -0.00183
O36 0.00116 0.00031 -0.00018
O37 -0.00134 -0.00055 0.00063
O38 0.01061 -0.04350 -0.02080
Na1 0.00019 -0.00015 0.00034
Na2 0.00335 -0.00012 0.00217
Na3 -0.00022 0.00018 0.00033
Na4 0.00020 -0.00055 -0.00007
Na5 -0.00005 0.00051 -0.00045
Na6 0.00743 0.00530 -0.00673
Hg1 0.00039 -0.00490 -0.00021
Hg2 0.00042 0.00168 -0.00015
Hg3 -0.00243 0.00010 -0.00163
Hg4 0.00051 0.00237 0.00388

O9 moved by 0.00000 -0.01500 0.00000; energy -90413.033683
H1 -0.00221 0.00096 0.00283
H2 0.00255 0.00135 -0.00302
N1 -0.00323 0.00157 0.00027
N2 0.07758 -0.16957 -0.08458
N3 0.00240 0.00322 -0.00391
N4 -0.00048 0.00133 0.00293
N5 0.00189 -0.00163 0.00408
N6 0.00229 0.00024 0.00039
N7 -0.00036 0.00132 -0.00095
N8 -0.00005 0.00105 0.00202
N9 -0.00202 0.00341 -0.00226
N10 0.00477 -0.00431 -0.00593
N11 -0.00404 0.00174 0.00439
N12 -0.00105 -0.00078 0.00361
O1 -0.00113 -0.00055 0.00087
O2 0.00003 -0.00141 0.00134
O3 -0.00312 -0.00770 0.00135
O4 -0.00019 -0.00056 -0.00089
O5 -0.00357 0.00031 0.00290
O6 0.00148 -0.00007 -0.00137
O7 0.00011 0.00048 -0.00145
O8 -0.00025 0.00048 -0.00153
O9 -0.12264 0.14134 0.11337
O10 0.00166 -0.00072 -0.00036
O11 -0.00032 -0.00056 -0.00059
O12 -0.00031 -0.00143 0.00167
O13 -0.00080 -0.00104 0.00104
O14 -0.00042 -0.00132 -0.00123
O15 0.00068 0.00028 -0.00126
O16 0.06890 -0.00426 -0.05306
O17 -0.00113 -0.00031 -0.00193
O18 -0.00035 -0.00098 0.00041
O19 -0.00092 0.00043 0.00246
O20 0.00025 -0.00069 0.00101
O21 0.00033 0.00091 -0.00058
O22 0.00080 -0.00101 -0.00176
O23 -0.00031 0.00033 0.00083
O24 -0.00067 0.00026 -0.00053
O25 0.00000 0.00056 -0.00218
O26 -0.00070 0.00101 -0.00196
O27 0.00036 -0.00086 0.00118
O28 -0.00071 -0.00037 -0.00034
O29 0.00043 -0.00038 -0.00074
O30 0.00227 -0.00437 0.00001
O31 0.00207 -0.00044 -0.00075
O32 -0.00044 0.00405 0.00285
O33 0.00216 -0.00048 -0.00101
O34 -0.00249 -0.00224 0.00140
O35 0.00020 -0.00068 -0.00248
O36 0.00125 -0.00149 -0.00112
O37 -0.00109 -0.00083 0.00101
O38 -0.00963 0.04176 0.02110
Na1 0.00002 0.00084 0.00023
Na2 -0.00334 -0.00061 -0.00262
Na3 -0.00046 0.00044 0.00069
Na4 -0.00019 -0.00014 0.00049
Na5 -0.00018 0.00018 -0.00010
Na6 -0.00664 -0.00478 0.00562
Hg1 0.00300 0.00411 0.00113
Hg2 0.00113 0.00215 0.00098
Hg3 -0.00109 -0.00099 0.00075
Hg4 -0.00208 0.00149 -0.00471

O9 moved by -0.00037 0.00000 0.01500; energy -90413.029399
H1 -0.00029 0.00015 0.00121
H2 0.00085 0.00082 -0.00244
N1 -0.00207 -0.00532 -0.00595
N2 -0.20773 0.08979 0.52402
N3 0.00042 0.00814 -0.00471
N4 0.00138 0.00179 0.00083
N5 0.00456 -0.00051 0.00102
N6 0.00197 0.00229 -0.00203
N7 -0.00017 0.00368 -0.00592
N8 0.00098 -0.00018 -0.00657
N9 0.00045 0.00079 -0.00570
N10 -0.00394 0.00789 0.00696
N11 -0.00115 0.00760 0.01091
N12 -0.00746 -0.00377 0.00413
O1 -0.00166 -0.00200 0.00236
O2 -0.00010 -0.00273 0.00517
O3 -0.00016 -0.00401 0.00022
O4 -0.00087 0.00094 0.00043
O5 0.00256 -0.00062 -0.00366
O6 0.00192 -0.00078 -0.00383
O7 -0.00152 0.00036 0.00087
O8 0.00128 0.00173 -0.00293
O9 0.31102 -0.12318 -0.71624
O10 -0.00041 0.00120 0.00382
O11 -0.00112 -0.00188 0.00014
O12 -0.00024 -0.00301 0.00399
O13 0.00150 -0.00410 0.00208
O14 -0.00066 -0.00070 -0.00042
O15 0.00024 0.00193 0.00300
O16 -0.06749 0.04583 -0.00450
O17 0.00270 -0.00163 0.00325
O18 0.00017 -0.00093 0.00146
O19 -0.00141 -0.00193 -0.00217
O20 -0.00151 -0.00020 0.00190
O21 0.00442 0.00449 0.00049
O22 -0.00325 -0.00342 -0.00658
O23 -0.00001 0.00003 0.00235
O24 -0.00132 0.00035 0.00041
O25 0.00130 0.00098 -0.00158
O26 -0.00204 -0.00014 -0.00039
O27 0.00091 -0.00329 0.00318
O28 -0.00103 -0.00082 -0.00003
O29 -0.00077 -0.00175 0.00235
O30 0.00073 -0.00077 -0.00020
O31 -0.00048 -0.00283 -0.00298
O32 -0.00279 -0.00648 -0.00624
O33 0.00175 -0.00189 0.00633
O34 -0.00142 0.00071 -0.00189
O35 -0.00079 -0.00099 -0.00074
O36 0.00137 0.00308 0.00260
O37 -0.00063 -0.00188 0.00034
O38 -0.03371 -0.00613 0.19114
Na1 0.00064 -0.00019 0.00114
Na2 0.00087 -0.00087 0.00798
Na3 -0.00007 0.00025 -0.00148
Na4 -0.00021 -0.00034 0.00050
Na5 -0.00024 0.00011 -0.00301
Na6 -0.00494 -0.00459 0.00432
Hg1 -0.00111 -0.00453 0.00654
Hg2 -0.00076 0.00410 -0.00515
Hg3 0.01452 0.00456 -0.01527
Hg4 -0.00300 0.00485 0.00520

O9 moved by 0.00037 0.00000 -0.01500; energy -90413.029626
H1 -0.00396 0.00169 0.00405
H2 0.00343 0.00103 -0.00283
N1 -0.00286 0.00560 0.00471
N2 0.17764 -0.07189 -0.47801
N3 0.00440 -0.00176 -0.00244
N4 -0.00307 0.00036 0.00372
N5 0.00013 -0.00205 0.00624
N6 0.00296 -0.00197 0.00321
N7 -0.00024 -0.00234 0.00401
N8 -0.00058 0.00155 0.00838
N9 -0.00502 -0.00332 -0.00163
N10 0.00585 -0.00881 -0.01243
N11 -0.00364 -0.00122 -0.00369
N12 0.00526 0.00262 0.00162
O1 -0.00075 0.00084 -0.00106
O2 0.00014 0.00030 -0.00259
O3 0.00176 0.00420 0.00063
O4 0.00020 -0.00181 -0.00246
O5 -0.00318 0.00130 0.00470
O6 0.00043 -0.00065 0.00218
O7 0.00115 0.00046 -0.00319
O8 -0.00124 -0.00073 0.00071
O9 -0.27840 0.10533 0.66291
O10 0.00208 -0.00184 -0.00285
O11 0.00100 0.00103 -0.00099
O12 -0.00036 0.00037 -0.00079
O13 -0.00286 0.00195 -0.00013
O14 0.00005 -0.00124 -0.00111
O15 0.00072 -0.00112 -0.00443
O16 0.06716 -0.04636 0.00435
O17 -0.00278 -0.00083 -0.00581
O18 -0.00060 -0.00047 -0.00070
O19 0.00057 0.00261 0.00553
O20 0.00183 0.00101 0.00047
O21 -0.00361 -0.00370 -0.00164
O22 0.00378 0.00076 0.00337
O23 -0.00092 0.00079 -0.00089
O24 -0.00030 -0.00008 -0.00124
O25 -0.00048 -0.00022 -0.00187
O26 0.00031 0.00161 -0.00296
O27 -0.00023 0.00243 -0.00113
O28 -0.00065 0.00017 -0.00089
O29 0.00118 0.00034 -0.00306
O30 0.00096 0.00227 0.00358
O31 0.00187 0.00069 0.00102
O32 0.00269 0.00733 0.00816
O33 0.00238 0.00087 -0.00795
O34 -0.00270 -0.00165 0.00371
O35 0.00112 -0.00034 -0.00357
O36 0.00105 -0.00421 -0.00385
O37 -0.00176 0.00046 0.00123
O38 0.03228 0.00416 -0.18080
Na1 -0.00040 0.00089 -0.00059
Na2 -0.00068 0.00003 -0.00818
Na3 -0.00059 0.00038 0.00247
Na4 0.00021 -0.00035 -0.00005
Na5 0.00001 0.00058 0.00242
Na6 0.00644 0.00578 -0.00600
Hg1 0.00443 0.00371 -0.00549
Hg2 0.00225 -0.00020 0.00590
Hg3 -0.01742 -0.00533 0.01402
Hg4 0.00153 -0.00103 -0.00605

O10 moved by 0.01500 0.00000 -0.00001; energy -90413.031200
H1 -0.00414 0.00171 0.00220
H2 0.00165 0.00059 -0.00178
N1 0.36321 -0.17232 0.07909
N2 -0.00155 0.00209 -0.00140
N3 0.00318 0.00099 -0.00314
N4 -0.00280 -0.00006 0.00180
N5 0.00152 -0.00154 0.00436
N6 0.00284 0.00198 0.00032
N7 0.00048 0.00402 -0.00368
N8 -0.00439 -0.00373 0.00638
N9 0.00351 0.00024 -0.00764
N10 -0.00190 -0.00276 -0.00564
N11 -0.00168 0.00225 0.00127
N12 0.00069 0.00058 0.00133
O1 -0.00118 -0.00065 0.00097
O2 -0.00094 -0.00247 0.00353
O3 -0.00173 -0.00214 0.00119
O4 0.00236 0.00065 -0.00179
O5 0.00116 0.00048 0.00078
O6 0.00059 -0.00068 0.00024
O7 0.00009 0.00098 -0.00191
O8 -0.00041 -0.00030 0.00029
O9 0.00060 -0.00147 0.00091
O10 -0.47741 0.31180 -0.14845
O11 0.00130 0.00073 0.00022
O12 -0.00107 -0.00101 0.00011
O13 -0.00153 0.00002 0.00105
O14 0.00027 -0.00055 0.00003
O15 0.09425 -0.05213 0.08888
O16 0.00112 -0.00108 0.00048
O17 0.00255 -0.00087 -0.00327
O18 -0.00056 -0.00209 0.00030
O19 0.00176 0.00125 0.00428
O20 -0.00281 -0.00207 0.00497
O21 -0.00076 -0.00071 -0.00008
O22 0.00063 -0.00031 -0.00008
O23 -0.00033 -0.00086 0.00026
O24 0.00020 0.00044 -0.00059
O25 0.00018 -0.00007 -0.00111
O26 -0.00025 0.00083 -0.00177
O27 0.00114 -0.00341 0.00206
O28 -0.00029 -0.00134 -0.00099
O29 0.00271 0.00207 -0.00347
O30 -0.00094 0.00106 0.00314
O31 0.00109 -0.00030 -0.00025
O32 0.00026 0.00162 0.00288
O33 0.00609 -0.00317 0.00912
O34 -0.00144 -0.00069 0.00054
O35 0.00080 -0.00052 -0.00232
O36 0.00989 -0.08521 -0.02717
O37 -0.00126 -0.00015 0.00097
O38 0.00055 -0.00097 0.00028
Na1 -0.00591 0.00385 -0.00126
Na2 0.00066 -0.00065 -0.00193
Na3 -0.00375 0.00093 0.00368
Na4 -0.00006 -0.00028 -0.00009
Na5 0.00203 0.00362 -0.00336
Na6 0.00708 0.00222 0.00404
Hg1 0.00223 0.00016 -0.00061
Hg2 0.00781 -0.00256 -0.00357
Hg3 -0.00352 -0.00055 -0.00441
Hg4 -0.00380 0.00255 -0.00017

O10 moved by -0.01500 0.00000 0.00001; energy -90413.031325
H1 -0.00013 0.00013 0.00305
H2 0.00263 0.00126 -0.00348
N1 -0.33986 0.14637 -0.07001
N2 0.00331 0.00003 -0.00308
N3 0.00169 0.00531 -0.00406
N4 0.00103 0.00216 0.00270
N5 0.00324 -0.00104 0.00285
N6 0.00212 -0.00161 0.00086
N7 -0.00090 -0.00255 0.00180
N8 0.00474 0.00499 -0.00445
N9 -0.00815 -0.00275 0.00035
N10 0.00392 0.00165 -0.00004
N11 -0.00319 0.00405 0.00591
N12 -0.00276 -0.00164 0.00432
O1 -0.00127 -0.00054 0.00030
O2 0.00096 -0.00003 -0.00095
O3 0.00334 0.00235 -0.00038
O4 -0.00306 -0.00148 -0.00025
O5 -0.00186 0.00019 0.00038
O6 0.00182 -0.00071 -0.00185
O7 -0.00050 -0.00014 -0.00037
O8 0.00043 0.00126 -0.00241
O9 -0.00094 0.00015 0.00337
O10 0.44888 -0.28228 0.13573
O11 -0.00136 -0.00152 -0.00105
O12 0.00047 -0.00162 0.00310
O13 0.00012 -0.00211 0.00091
O14 -0.00086 -0.00137 -0.00150
O15 -0.09057 0.05046 -0.08687
O16 -0.00104 0.00029 0.00037
O17 -0.00258 -0.00154 0.00068
O18 0.00012 0.00060 0.00043
O19 -0.00256 -0.00051 -0.00083
O20 0.00318 0.00285 -0.00263
O21 0.00149 0.00140 -0.00107
O22 -0.00003 -0.00231 -0.00312
O23 -0.00061 0.00166 0.00119
O24 -0.00186 -0.00016 -0.00021
O25 0.00065 0.00080 -0.00230
O26 -0.00149 0.00063 -0.00156
O27 -0.00043 0.00250 0.00001
O28 -0.00142 0.00067 0.00006
O29 -0.00229 -0.00343 0.00270
O30 0.00264 0.00040 0.00023
O31 0.00032 -0.00179 -0.00170
O32 -0.00027 -0.00064 -0.00073
O33 -0.00200 0.00228 -0.01104
O34 -0.00269 -0.00031 0.00125
O35 -0.00045 -0.00080 -0.00198
O36 -0.00806 0.08257 0.02574
O37 -0.00116 -0.00124 0.00066
O38 0.00005 -0.00095 0.00118
Na1 0.00610 -0.00313 0.00186
Na2 -0.00066 -0.00006 0.00148
Na3 0.00309 -0.00032 -0.00268
Na4 0.00007 -0.00041 0.00051
Na5 -0.00233 -0.00290 0.00276
Na6 -0.00640 -0.00152 -0.00494
Hg1 0.00114 -0.00099 0.00159
Hg2 -0.00628 0.00642 0.00444
Hg3 0.00018 -0.00029 0.00343
Hg4 0.00229 0.00130 -0.00060

O10 moved by 0.00000 0.01500 0.00000; energy -90413.031958
H1 -0.00075 0.00060 0.00424
H2 0.00217 0.00088 -0.00269
N1 -0.15818 0.29168 -0.02201
N2 0.00246 0.00018 -0.00395
N3 0.00245 0.00583 -0.00597
N4 -0.00046 0.00115 0.00165
N5 0.00067 0.00002 0.00457
N6 0.00110 -0.00767 0.00485
N7 -0.00092 -0.00807 0.00474
N8 0.00296 0.00769 -0.00177
N9 -0.00551 -0.00310 -0.00163
N10 0.00206 0.00037 -0.00169
N11 -0.00269 0.00293 0.00384
N12 -0.00096 -0.00130 0.00375
O1 0.00285 0.00403 -0.00115
O2 0.00166 0.00327 -0.00254
O3 0.00208 0.00207 0.00028
O4 -0.00246 -0.00339 -0.00160
O5 -0.00088 0.00024 0.00049
O6 0.00136 -0.00066 -0.00104
O7 0.00233 -0.00094 -0.00256
O8 0.00004 0.00106 -0.00173
O9 -0.00119 -0.00027 0.00366
O10 0.28553 -0.36743 0.02212
O11 -0.00008 -0.00092 -0.00015
O12 -0.00002 -0.00204 0.00416
O13 -0.00028 -0.00228 0.00136
O14 -0.00040 -0.00078 -0.00043
O15 -0.03131 -0.03741 -0.02658
O16 -0.00072 0.00016 0.00057
O17 -0.00155 -0.00232 -0.00088
O18 -0.00005 0.00356 0.00099
O19 -0.00120 -0.00003 0.00076
O20 0.00176 0.00146 -0.00087
O21 0.00048 0.00065 -0.00072
O22 0.00044 -0.00161 -0.00164
O23 -0.00111 0.00337 -0.00018
O24 -0.00014 -0.00160 -0.00071
O25 0.00017 0.00077 -0.00242
O26 -0.00021 0.00096 -0.00238
O27 -0.00263 0.00846 -0.00222
O28 0.00017 0.00367 -0.00053
O29 -0.00167 -0.00358 0.00184
O30 0.00167 0.00102 0.00115
O31 0.00062 -0.00105 -0.00114
O32 -0.00018 -0.00006 0.00029
O33 0.00144 -0.00484 -0.00523
O34 -0.00209 -0.00005 0.00095
O35 -0.00016 -0.00061 -0.00167
O36 -0.09672 0.09921 0.02860
O37 -0.00162 -0.00107 0.00173
O38 0.00020 -0.00108 0.00179
Na1 0.00321 -0.00151 0.00269
Na2 -0.00028 0.00000 0.00023
Na3 0.00392 -0.00081 -0.00346
Na4 0.00005 -0.00079 0.00024
Na5 0.00059 -0.00211 0.00270
Na6 -0.00012 0.00266 -0.00138
Hg1 0.00162 -0.00089 0.00061
Hg2 -0.00807 0.01063 -0.00162
Hg3 -0.00138 -0.00016 0.00043
Hg4 -0.00010 0.00186 -0.00072

O10 moved by 0.00000 -0.01500 0.00000; energy -90413.031891
H1 -0.00352 0.00127 0.00105
H2 0.00209 0.00097 -0.00256
N1 0.17346 -0.30474 0.02544
N2 -0.00069 0.00192 -0.00057
N3 0.00242 0.00045 -0.00120
N4 -0.00134 0.00094 0.00288
N5 0.00397 -0.00260 0.00274
N6 0.00382 0.00796 -0.00366
N7 0.00051 0.00937 -0.00662
N8 -0.00253 -0.00624 0.00356
N9 0.00084 0.00049 -0.00565
N10 0.00002 -0.00143 -0.00394
N11 -0.00218 0.00337 0.00335
N12 -0.00107 0.00022 0.00191
O1 -0.00520 -0.00514 0.00244
O2 -0.00163 -0.00568 0.00510
O3 -0.00045 -0.00179 0.00054
O4 0.00181 0.00251 -0.00043
O5 0.00015 0.00044 0.00066
O6 0.00105 -0.00073 -0.00058
O7 -0.00270 0.00178 0.00020
O8 -0.00003 -0.00010 -0.00040
O9 0.00083 -0.00105 0.00066
O10 -0.30818 0.38205 -0.02410
O11 0.00002 0.00014 -0.00069
O12 -0.00060 -0.00057 -0.00098
O13 -0.00114 0.00020 0.00059
O14 -0.00019 -0.00115 -0.00105
O15 0.03141 0.03941 0.02466
O16 0.00080 -0.00095 0.00028
O17 0.00150 -0.00011 -0.00166
O18 -0.00036 -0.00494 -0.00024
O19 0.00036 0.00076 0.00264
O20 -0.00138 -0.00061 0.00320
O21 0.00023 0.00001 -0.00043
O22 0.00017 -0.00102 -0.00156
O23 0.00018 -0.00256 0.00163
O24 -0.00146 0.00186 -0.00012
O25 0.00064 -0.00004 -0.00101
O26 -0.00148 0.00053 -0.00099
O27 0.00323 -0.00919 0.00427
O28 -0.00183 -0.00431 -0.00039
O29 0.00205 0.00214 -0.00255
O30 0.00003 0.00049 0.00221
O31 0.00079 -0.00104 -0.00081
O32 0.00016 0.00101 0.00182
O33 0.00276 0.00377 0.00354
O34 -0.00203 -0.00092 0.00085
O35 0.00053 -0.00071 -0.00265
O36 0.10389 -0.10387 -0.03100
O37 -0.00079 -0.00032 -0.00012
O38 0.00039 -0.00085 -0.00029
Na1 -0.00296 0.00215 -0.00215
Na2 0.00027 -0.00070 -0.00064
Na3 -0.00462 0.00143 0.00449
Na4 -0.00005 0.00009 0.00019
Na5 -0.00077 0.00304 -0.00353
Na6 0.00095 -0.00169 0.00078
Hg1 0.00174 0.00004 0.00037
Hg2 0.00954 -0.00706 0.00205
Hg3 -0.00200 -0.00068 -0.00144
Hg4 -0.00143 0.00199 -0.00010

O10 moved by -0.00037 0.00000 0.01500; energy -90413.033388
H1 -0.00307 0.00124 0.00490
H2 0.00186 0.00098 -0.00204
N1 0.05466 -0.00943 0.18596
N2 0.00196 0.00072 -0.00676
N3 0.00323 0.00282 -0.00516
N4 -0.00245 0.00003 0.00083
N5 0.00351 -0.00129 0.00258
N6 0.00408 -0.00129 0.00366
N7 -0.00085 0.00139 0.00206
N8 -0.00096 -0.00192 0.00645
N9 -0.00209 -0.00053 -0.00384
N10 0.00023 -0.00237 -0.00529
N11 -0.00179 0.00178 0.00087
N12 -0.00014 0.00061 0.00098
O1 -0.00178 0.00033 -0.00137
O2 0.00040 -0.00067 -0.00021
O3 0.00031 -0.00003 0.00070
O4 0.00095 0.00015 -0.00200
O5 -0.00004 0.00038 0.00108
O6 0.00076 -0.00066 0.00042
O7 -0.00262 0.00098 -0.00007
O8 -0.00028 -0.00025 0.00050
O9 -0.00194 0.00017 0.00547
O10 -0.13071 0.01496 -0.18320
O11 0.00106 0.00037 0.00050
O12 -0.00069 -0.00153 0.00228
O13 -0.00106 -0.00067 0.00150
O14 0.00018 -0.00042 0.00052
O15 0.10918 -0.04670 0.02003
O16 -0.00074 0.00028 0.00136
O17 0.00169 -0.00055 -0.00399
O18 0.00023 -0.00208 -0.00115
O19 0.00070 0.00096 0.00349
O20 -0.00020 -0.00013 0.00097
O21 -0.00031 -0.00042 -0.00001
O22 0.00060 -0.00025 0.00020
O23 -0.00193 0.00102 -0.00090
O24 -0.00105 0.00088 -0.00002
O25 0.00058 -0.00018 -0.00080
O26 -0.00122 -0.00004 -0.00060
O27 0.00090 -0.00117 0.00030
O28 -0.00138 -0.00022 -0.00121
O29 0.00082 0.00094 -0.00300
O30 0.00071 0.00032 0.00216
O31 0.00092 -0.00011 -0.00026
O32 -0.00025 0.00137 0.00277
O33 0.00855 -0.00415 0.00761
O34 -0.00185 -0.00061 0.00068
O35 0.00039 -0.00054 -0.00171
O36 -0.03602 0.03999 -0.04246
O37 -0.00170 -0.00042 0.00183
O38 0.00031 -0.00173 0.00391
Na1 -0.00165 0.00345 0.00005
Na2 -0.00001 -0.00004 -0.00197
Na3 0.00009 0.00058 0.00120
Na4 -0.00003 -0.00044 -0.00047
Na5 -0.00103 0.00045 0.00130
Na6 0.00327 0.00086 0.00594
Hg1 0.00188 -0.00037 -0.00121
Hg2 -0.00101 0.00316 -0.00005
Hg3 -0.00219 -0.00035 -0.00544
Hg4 -0.00093 0.00042 0.00014

O10 moved by 0.00037 0.00000 -0.01500; energy -90413.033372
H1 -0.00121 0.00061 0.00034
H2 0.00241 0.00087 -0.00322
N1 -0.05979 0.01030 -0.18802
N2 -0.00017 0.00138 0.00227
N3 0.00163 0.00352 -0.00206
N4 0.00070 0.00209 0.00370
N5 0.00116 -0.00126 0.00471
N6 0.00085 0.00156 -0.00244
N7 0.00044 -0.00011 -0.00388
N8 0.00143 0.00337 -0.00470
N9 -0.00264 -0.00205 -0.00339
N10 0.00184 0.00132 -0.00034
N11 -0.00308 0.00452 0.00634
N12 -0.00194 -0.00170 0.00470
O1 -0.00063 -0.00148 0.00264
O2 -0.00035 -0.00173 0.00274
O3 0.00134 0.00031 0.00011
O4 -0.00165 -0.00104 -0.00003
O5 -0.00068 0.00029 0.00007
O6 0.00166 -0.00073 -0.00206
O7 0.00232 -0.00017 -0.00231
O8 0.00030 0.00123 -0.00265
O9 0.00158 -0.00148 -0.00117
O10 0.13039 -0.01654 0.18461
O11 -0.00114 -0.00117 -0.00135
O12 0.00009 -0.00110 0.00096
O13 -0.00034 -0.00145 0.00045
O14 -0.00077 -0.00151 -0.00200
O15 -0.10557 0.04684 -0.02172
O16 0.00081 -0.00107 -0.00051
O17 -0.00174 -0.00187 0.00146
O18 -0.00065 0.00071 0.00190
O19 -0.00154 -0.00024 -0.00009
O20 0.00061 0.00098 0.00131
O21 0.00105 0.00112 -0.00115
O22 0.00000 -0.00238 -0.00343
O23 0.00098 -0.00016 0.00235
O24 -0.00057 -0.00065 -0.00080
O25 0.00025 0.00091 -0.00263
O26 -0.00048 0.00153 -0.00278
O27 -0.00024 0.00036 0.00172
O28 -0.00031 -0.00041 0.00028
O29 -0.00046 -0.00240 0.00231
O30 0.00101 0.00116 0.00118
O31 0.00049 -0.00198 -0.00170
O32 0.00023 -0.00042 -0.00066
O33 -0.00461 0.00330 -0.00961
O34 -0.00227 -0.00037 0.00110
O35 -0.00004 -0.00078 -0.00259
O36 0.03796 -0.04070 0.04209
O37 -0.00072 -0.00098 -0.00021
O38 0.00028 -0.00019 -0.00244
Na1 0.00195 -0.00279 0.00055
Na2 0.00000 -0.00065 0.00156
Na3 -0.00069 0.00003 -0.00026
Na4 0.00004 -0.00026 0.00090
Na5 0.00083 0.00045 -0.00200
Na6 -0.00246 0.00012 -0.00665
Hg1 0.00147 -0.00047 0.00220
Hg2 0.00238 0.00052 0.00070
Hg3 -0.00116 -0.00048 0.00452
Hg4 -0.00057 0.00342 -0.00093

O11 moved by 0.01500 0.00000 -0.00001; energy -90413.030894
H1 0.00025 0.00123 0.00084
H2 0.00339 0.00130 -0.00324
N1 -0.00443 0.00027 -0.00225
N2 0.00474 -0.00104 0.00098
N3 -0.00355 0.00785 0.00473
N4 0.34943 0.14774 0.00201
N5 0.00011 -0.00408 0.00640
N6 0.00136 -0.00205 0.00209
N7 0.00096 -0.00059 -0.00734
N8 0.00049 0.00167 -0.00065
N9 -0.00278 -0.00072 -0.00356
N10 0.00015 0.00318 -0.00036
N11 -0.00510 -0.00245 0.00321
N12 -0.00279 0.00281 -0.00056
O1 -0.00095 0.00076 0.00012
O2 -0.00132 -0.00517 0.00772
O3 0.00105 -0.00012 0.00034
O4 -0.00090 -0.00074 -0.00072
O5 0.00024 -0.00185 0.00044
O6 0.00264 0.00070 -0.00138
O7 0.00143 0.00100 -0.00199
O8 -0.00071 -0.00571 -0.00404
O9 -0.00069 -0.00037 0.00108
O10 0.00217 -0.00037 0.00159
O11 -0.50534 -0.27946 -0.00829
O12 0.00799 -0.00019 -0.00105
O13 0.00707 -0.00363 0.00014
O14 0.06062 0.07504 0.07343
O15 0.00149 0.00063 0.00043
O16 -0.00207 0.00135 -0.00022
O17 -0.00002 -0.00118 -0.00044
O18 -0.00109 0.00003 0.00274
O19 -0.00164 -0.00131 0.00046
O20 0.00073 0.00022 0.00118
O21 -0.00025 -0.00043 -0.00163
O22 0.00039 0.00092 0.00003
O23 0.00056 0.00075 -0.00044
O24 -0.00150 0.00057 -0.00082
O25 0.00082 0.00114 -0.00129
O26 -0.00045 0.00295 -0.00265
O27 0.00047 -0.00236 0.00397
O28 0.00023 0.00043 -0.00121
O29 -0.00088 -0.00111 0.00095
O30 0.00079 0.00028 0.00134
O31 0.00351 0.00238 0.00097
O32 -0.00080 -0.00033 -0.00169
O33 -0.00120 0.00890 0.00203
O34 -0.00309 -0.00024 0.00394
O35 0.07973 0.06752 -0.06661
O36 0.00207 -0.00053 -0.00033
O37 0.00304 -0.00350 -0.00416
O38 -0.00034 0.00061 -0.00238
Na1 -0.00017 0.00085 0.00007
Na2 -0.00087 -0.00088 0.00048
Na3 -0.00486 0.00385 0.00473
Na4 -0.00804 -0.00326 -0.00072
Na5 -0.00168 -0.00008 -0.00067
Na6 -0.00036 0.00012 -0.00098
Hg1 0.01583 -0.00028 -0.00394
Hg2 -0.00116 0.00057 -0.00528
Hg3 0.00512 -0.01423 0.00353
Hg4 0.00021 0.00065 -0.00110

O11 moved by -0.01500 0.00000 0.00001; energy -90413.030688
H1 -0.00453 0.00064 0.00444
H2 0.00087 0.00054 -0.00202
N1 -0.00049 0.00004 0.00107
N2 -0.00300 0.00316 -0.00551
N3 0.00861 -0.00166 -0.01188
N4 -0.38991 -0.17466 0.00265
N5 0.00454 0.00165 0.00085
N6 0.00360 0.00239 -0.00091
N7 -0.00138 0.00195 0.00553
N8 -0.00007 -0.00031 0.00251
N9 -0.00188 -0.00185 -0.00373
N10 0.00189 -0.00429 -0.00538
N11 0.00026 0.00881 0.00399
N12 0.00081 -0.00395 0.00616
O1 -0.00147 -0.00193 0.00116
O2 0.00137 0.00273 -0.00517
O3 0.00057 0.00038 0.00047
O4 0.00023 -0.00012 -0.00132
O5 -0.00095 0.00255 0.00075
O6 -0.00024 -0.00211 -0.00023
O7 -0.00178 -0.00021 -0.00035
O8 0.00081 0.00656 0.00194
O9 0.00034 -0.00095 0.00323
O10 -0.00049 -0.00028 -0.00068
O11 0.54672 0.31315 0.00737
O12 -0.00847 -0.00242 0.00422
O13 -0.00843 0.00162 0.00179
O14 -0.06252 -0.07961 -0.07695
O15 -0.00056 0.00019 -0.00189
O16 0.00216 -0.00217 0.00107
O17 -0.00002 -0.00125 -0.00213
O18 0.00068 -0.00144 -0.00201
O19 0.00085 0.00206 0.00299
O20 -0.00036 0.00060 0.00114
O21 0.00098 0.00111 0.00050
O22 0.00022 -0.00356 -0.00324
O23 -0.00151 0.00007 0.00190
O24 -0.00009 -0.00039 0.00000
O25 0.00001 -0.00041 -0.00211
O26 -0.00127 -0.00153 -0.00070
O27 0.00020 0.00152 -0.00195
O28 -0.00193 -0.00109 0.00029
O29 0.00131 -0.00029 -0.00170
O30 0.00092 0.00121 0.00202
O31 -0.00213 -0.00450 -0.00294
O32 0.00079 0.00129 0.00388
O33 0.00530 -0.00989 -0.00381
O34 -0.00103 -0.00075 -0.00220
O35 -0.08141 -0.07166 0.06414
O36 0.00032 -0.00062 -0.00097
O37 -0.00546 0.00213 0.00579
O38 0.00095 -0.00255 0.00388
Na1 0.00039 -0.00017 0.00049
Na2 0.00086 0.00018 -0.00092
Na3 0.00423 -0.00328 -0.00375
Na4 0.00810 0.00257 0.00116
Na5 0.00147 0.00078 0.00010
Na6 0.00103 0.00050 -0.00002
Hg1 -0.01262 -0.00059 0.00496
Hg2 0.00277 0.00333 0.00623
Hg3 -0.00838 0.01359 -0.00455
Hg4 -0.00174 0.00322 0.00031

O11 moved by 0.00000 0.01500 0.00000; energy -90413.032768
H1 0.00084 0.00075 0.00100
H2 0.00284 0.00123 -0.00283
N1 -0.00402 0.00111 -0.00134
N2 0.00500 -0.00136 0.00137
N3 -0.00251 0.01041 0.00029
N4 0.13614 0.22320 0.00688
N5 0.00238 -0.00817 0.00488
N6 0.00195 -0.00182 0.00202
N7 -0.00010 -0.00018 -0.00226
N8 0.00052 0.00206 -0.00087
N9 -0.00198 -0.00076 -0.00403
N10 -0.00071 0.00621 0.00403
N11 -0.00431 -0.00127 0.00300
N12 -0.00186 -0.00293 0.00711
O1 -0.00113 0.00074 0.00007
O2 -0.00041 -0.00350 0.00268
O3 0.00066 -0.00019 0.00066
O4 -0.00073 -0.00089 -0.00063
O5 0.00111 -0.00170 -0.00200
O6 0.00193 0.00066 -0.00118
O7 -0.00120 0.00230 -0.00035
O8 -0.00261 0.00482 -0.00348
O9 -0.00071 -0.00049 0.00067
O10 0.00197 -0.00086 0.00127
O11 -0.28609 -0.26095 -0.01610
O12 0.00318 -0.00284 0.00069
O13 0.00518 -0.00522 0.00032
O14 0.07438 0.01889 0.05436
O15 0.00119 0.00035 -0.00010
O16 -0.00173 0.00178 -0.00018
O17 -0.00007 -0.00113 -0.00029
O18 -0.00055 -0.00066 0.00099
O19 -0.00249 -0.00311 -0.00113
O20 0.00006 0.00021 0.00136
O21 0.00101 0.00333 -0.00066
O22 0.00037 0.00058 -0.00019
O23 0.00001 0.00092 -0.00031
O24 -0.00454 0.00416 0.00036
O25 0.00002 0.00148 -0.00366
O26 -0.00085 0.00296 -0.00238
O27 0.00051 -0.00053 0.00188
O28 -0.00015 0.00023 -0.00113
O29 -0.00091 -0.00120 0.00121
O30 0.00061 0.00042 0.00182
O31 0.00244 0.00175 0.00027
O32 -0.00322 -0.00148 -0.00726
O33 0.00261 0.00791 0.00747
O34 -0.00258 -0.00038 0.00291
O35 0.07449 0.00323 -0.04617
O36 0.00202 -0.00108 -0.00046
O37 0.00308 -0.00345 -0.00219
O38 -0.00001 0.00151 -0.00281
Na1 -0.00001 0.00103 0.00045
Na2 -0.00004 -0.00029 -0.00007
Na3 -0.00289 0.00368 0.00407
Na4 -0.00440 -0.00409 -0.00022
Na5 -0.00121 -0.00110 -0.00030
Na6 -0.00009 -0.00012 -0.00072
Hg1 0.01011 0.00000 -0.00703
Hg2 -0.00110 0.00524 -0.00096
Hg3 -0.00124 -0.00171 0.00003
Hg4 -0.00013 0.00032 -0.00082

O11 moved by 0.00000 -0.01500 0.00000; energy -90413.032755
H1 -0.00508 0.00108 0.00425
H2 0.00143 0.00062 -0.00242
N1 -0.00092 -0.00078 0.00014
N2 -0.00318 0.00344 -0.00584
N3 0.00736 -0.00411 -0.00742
N4 -0.15452 -0.22865 -0.00273
N5 0.00230 0.00548 0.00242
N6 0.00299 0.00211 -0.00080
N7 -0.00031 0.00153 0.00047
N8 -0.00011 -0.00070 0.00270
N9 -0.00268 -0.00181 -0.00325
N10 0.00265 -0.00715 -0.00956
N11 -0.00058 0.00752 0.00419
N12 -0.00012 0.00180 -0.00149
O1 -0.00129 -0.00188 0.00120
O2 0.00045 0.00110 -0.00014
O3 0.00096 0.00045 0.00016
O4 0.00006 0.00003 -0.00140
O5 -0.00176 0.00233 0.00313
O6 0.00049 -0.00204 -0.00044
O7 0.00081 -0.00145 -0.00197
O8 0.00266 -0.00390 0.00134
O9 0.00035 -0.00083 0.00361
O10 -0.00028 0.00020 -0.00033
O11 0.30568 0.26523 0.01622
O12 -0.00379 0.00021 0.00249
O13 -0.00654 0.00315 0.00162
O14 -0.07666 -0.02010 -0.05677
O15 -0.00025 0.00047 -0.00134
O16 0.00179 -0.00255 0.00102
O17 0.00004 -0.00129 -0.00226
O18 0.00014 -0.00076 -0.00027
O19 0.00166 0.00379 0.00451
O20 0.00031 0.00061 0.00097
O21 -0.00036 -0.00275 -0.00049
O22 0.00024 -0.00318 -0.00301
O23 -0.00095 -0.00010 0.00174
O24 0.00280 -0.00380 -0.00112
O25 0.00079 -0.00074 0.00024
O26 -0.00083 -0.00143 -0.00101
O27 0.00016 -0.00032 0.00014
O28 -0.00153 -0.00088 0.00019
O29 0.00132 -0.00021 -0.00193
O30 0.00109 0.00106 0.00155
O31 -0.00101 -0.00382 -0.00221
O32 0.00307 0.00241 0.00916
O33 0.00163 -0.00870 -0.00893
O34 -0.00154 -0.00061 -0.00113
O35 -0.07521 -0.00361 0.04237
O36 0.00039 -0.00008 -0.00082
O37 -0.00549 0.00204 0.00379
O38 0.00062 -0.00338 0.00423
Na1 0.00023 -0.00033 0.00012
Na2 0.00004 -0.00041 -0.00035
Na3 0.00221 -0.00304 -0.00305
Na4 0.00436 0.00338 0.00063
Na5 0.00098 0.00177 -0.00027
Na6 0.00075 0.00073 -0.00029
Hg1 -0.00673 -0.00087 0.00793
Hg2 0.00258 -0.00138 0.00161
Hg3 -0.00225 0.00158 -0.00113
Hg4 -0.00139 0.00351 0.00004

O11 moved by -0.00037 0.00000 0.01500; energy -90413.033136
H1 -0.00139 0.00121 0.00128
H2 0.00299 0.00125 -0.00370
N1 -0.00400 -0.00061 -0.00284
N2 0.00206 0.00071 -0.00284
N3 0.00181 0.00153 0.00133
N4 -0.01384 -0.00220 0.19286
N5 0.00218 -0.00251 0.00394
N6 0.00199 0.00147 -0.00128
N7 0.00092 -0.00072 -0.00848
N8 0.00047 0.00038 -0.00175
N9 -0.00142 -0.00192 -0.00499
N10 -0.00431 0.00144 -0.00250
N11 -0.00377 0.00012 0.00296
N12 -0.00264 -0.00366 0.00809
O1 -0.00101 -0.00149 0.00174
O2 -0.00047 -0.00500 0.00797
O3 0.00061 0.00016 0.00095
O4 -0.00043 0.00025 -0.00016
O5 0.00310 -0.00236 0.00315
O6 0.00166 -0.00010 -0.00093
O7 0.00003 0.00070 -0.00126
O8 -0.00134 0.00496 -0.00334
O9 -0.00060 -0.00050 0.00272
O10 0.00145 -0.00006 0.00138
O11 0.00487 -0.00909 -0.21284
O12 0.00030 -0.00014 -0.00173
O13 -0.00059 -0.00107 0.00008
O14 0.08797 0.06425 0.00392
O15 0.00121 0.00063 0.00058
O16 -0.00057 0.00017 0.00064
O17 -0.00007 -0.00078 0.00055
O18 -0.00092 0.00032 0.00260
O19 0.00132 0.00062 0.00225
O20 -0.00039 0.00046 0.00223
O21 0.00119 0.00123 -0.00180
O22 0.00031 -0.00012 -0.00014
O23 -0.00008 -0.00007 0.00187
O24 -0.00112 0.00092 -0.00089
O25 -0.00062 0.00147 -0.00417
O26 -0.00091 0.00122 -0.00256
O27 0.00029 -0.00214 0.00384
O28 -0.00080 -0.00048 0.00049
O29 -0.00020 -0.00101 0.00077
O30 0.00022 0.00123 0.00240
O31 0.00215 0.00095 0.00027
O32 0.00089 -0.00051 0.00047
O33 -0.00007 0.00735 -0.00295
O34 -0.00230 -0.00008 0.00334
O35 -0.09015 -0.05675 -0.00737
O36 0.00190 -0.00024 0.00038
O37 0.00022 -0.00087 -0.00170
O38 0.00008 -0.00097 0.00073
Na1 0.00006 0.00046 -0.00101
Na2 -0.00033 -0.00038 0.00000
Na3 0.00094 -0.00105 -0.00092
Na4 -0.00088 -0.00049 0.00360
Na5 -0.00079 0.00036 0.00013
Na6 0.00016 0.00032 -0.00165
Hg1 0.00655 -0.00355 -0.00601
Hg2 0.00724 0.00475 0.01917
Hg3 -0.00033 -0.00111 0.00404
Hg4 -0.00083 0.00116 -0.00293

O11 moved by 0.00037 0.00000 -0.01500; energy -90413.033152
H1 -0.00284 0.00063 0.00396
H2 0.00129 0.00060 -0.00156
N1 -0.00096 0.00094 0.00163
N2 -0.00023 0.00136 -0.00163
N3 0.00291 0.00498 -0.00842
N4 0.01434 0.00576 -0.18848
N5 0.00246 -0.00011 0.00337
N6 0.00293 -0.00119 0.00249
N7 -0.00131 0.00204 0.00654
N8 -0.00005 0.00100 0.00358
N9 -0.00325 -0.00065 -0.00229
N10 0.00636 -0.00245 -0.00309
N11 -0.00113 0.00612 0.00424
N12 0.00058 0.00258 -0.00241
O1 -0.00140 0.00036 -0.00047
O2 0.00050 0.00246 -0.00529
O3 0.00101 0.00009 -0.00013
O4 -0.00024 -0.00112 -0.00187
O5 -0.00384 0.00305 -0.00210
O6 0.00077 -0.00127 -0.00070
O7 -0.00040 0.00014 -0.00106
O8 0.00135 -0.00403 0.00117
O9 0.00024 -0.00081 0.00156
O10 0.00024 -0.00060 -0.00045
O11 -0.00508 0.00870 0.21131
O12 -0.00086 -0.00248 0.00495
O13 -0.00064 -0.00110 0.00187
O14 -0.09005 -0.06727 -0.00489
O15 -0.00026 0.00019 -0.00202
O16 0.00062 -0.00094 0.00020
O17 0.00004 -0.00164 -0.00310
O18 0.00049 -0.00171 -0.00184
O19 -0.00219 0.00006 0.00113
O20 0.00077 0.00036 0.00009
O21 -0.00048 -0.00053 0.00064
O22 0.00031 -0.00247 -0.00305
O23 -0.00085 0.00089 -0.00043
O24 -0.00053 -0.00064 0.00008
O25 0.00143 -0.00073 0.00073
O26 -0.00079 0.00028 -0.00081
O27 0.00038 0.00127 -0.00177
O28 -0.00086 -0.00016 -0.00143
O29 0.00061 -0.00040 -0.00149
O30 0.00148 0.00025 0.00096
O31 -0.00071 -0.00299 -0.00221
O32 -0.00094 0.00145 0.00159
O33 0.00420 -0.00820 0.00124
O34 -0.00183 -0.00090 -0.00152
O35 0.08906 0.05455 0.00256
O36 0.00052 -0.00092 -0.00166
O37 -0.00257 -0.00060 0.00323
O38 0.00051 -0.00092 0.00070
Na1 0.00016 0.00023 0.00158
Na2 0.00032 -0.00032 -0.00041
Na3 -0.00166 0.00171 0.00198
Na4 0.00080 -0.00025 -0.00318
Na5 0.00055 0.00032 -0.00070
Na6 0.00051 0.00029 0.00064
Hg1 -0.00303 0.00266 0.00680
Hg2 -0.00513 -0.00049 -0.01755
Hg3 -0.00290 -0.00006 -0.00495
Hg4 -0.00069 0.00267 0.00214

O12 moved by 0.01500 0.00000 -0.00001; energy -90413.033715
H1 -0.00307 0.00010 0.00405
H2 0.00168 0.00078 -0.00188
N1 -0.00187 0.00035 0.00069
N2 0.00083 0.00123 -0.00237
N3 0.16146 -0.02410 -0.02642
N4 -0.00987 -0.00531 0.00714
N5 0.00380 -0.00447 0.00344
N6 0.00158 0.00070 -0.00075
N7 -0.00035 0.00185 0.00622
N8 0.00009 0.00060 0.00202
N9 -0.00307 0.00093 -0.00235
N10 -0.00102 -0.00112 -0.00354
N11 -0.00204 0.00397 0.00402
N12 -0.00203 -0.00003 0.00124
O1 -0.00113 -0.00112 0.00114
O2 0.00267 0.00380 -0.00666
O3 0.00048 -0.00076 0.00033
O4 0.00038 -0.00053 -0.00134
O5 0.00060 0.00006 0.00071
O6 0.00099 -0.00089 -0.00082
O7 -0.00078 0.00129 -0.00048
O8 0.00010 0.00053 0.00035
O9 -0.00024 -0.00065 0.00223
O10 0.00007 -0.00002 0.00006
O11 0.00810 0.00309 0.00032
O12 -0.13550 0.04348 0.06746
O13 -0.03665 -0.04205 0.03880
O14 0.00226 0.00042 -0.00035
O15 0.00021 0.00021 -0.00158
O16 0.00014 -0.00048 0.00044
O17 -0.00004 -0.00131 -0.00197
O18 0.00030 -0.00145 -0.00157
O19 0.00084 0.00112 0.00171
O20 0.00067 0.00018 0.00055
O21 0.00017 -0.00029 -0.00029
O22 0.00030 -0.00153 -0.00207
O23 -0.00041 -0.00033 0.00239
O24 0.00125 0.00345 -0.00024
O25 0.00104 0.00049 -0.00011
O26 -0.00059 0.00217 -0.00230
O27 -0.00009 0.00154 -0.00185
O28 -0.00050 -0.00046 -0.00015
O29 0.00066 -0.00047 -0.00096
O30 0.00066 -0.00056 0.00021
O31 0.00071 -0.00174 -0.00118
O32 0.00022 0.00077 0.00128
O33 0.00658 -0.00363 -0.00152
O34 -0.00173 -0.00050 0.00014
O35 0.00622 -0.00019 -0.00555
O36 -0.00134 -0.00051 -0.00149
O37 -0.01893 0.02588 -0.08073
O38 0.00026 -0.00076 0.00098
Na1 -0.00004 0.00018 0.00065
Na2 0.00052 -0.00281 0.00011
Na3 0.00530 0.00179 0.00305
Na4 0.00008 0.00375 0.00165
Na5 0.00103 0.00012 -0.00028
Na6 0.00071 0.00031 -0.00001
Hg1 0.00158 0.00029 0.00043
Hg2 0.01201 -0.00888 -0.00030
Hg3 -0.00390 -0.00058 -0.00275
Hg4 -0.00140 0.00215 0.00009

O12 moved by -0.01500 0.00000 0.00001; energy -90413.033719
H1 -0.00119 0.00178 0.00119
H2 0.00260 0.00107 -0.00339
N1 -0.00308 -0.00010 -0.00194
N2 0.00092 0.00089 -0.00221
N3 -0.15689 0.02869 0.02186
N4 0.00816 0.00751 -0.00250
N5 0.00090 0.00185 0.00386
N6 0.00334 -0.00037 0.00190
N7 -0.00004 -0.00051 -0.00820
N8 0.00032 0.00074 -0.00022
N9 -0.00157 -0.00354 -0.00498
N10 0.00314 0.00004 -0.00213
N11 -0.00281 0.00233 0.00312
N12 -0.00003 -0.00105 0.00441
O1 -0.00129 -0.00006 0.00017
O2 -0.00271 -0.00639 0.00938
O3 0.00114 0.00102 0.00050
O4 -0.00105 -0.00031 -0.00068
O5 -0.00136 0.00064 0.00044
O6 0.00141 -0.00051 -0.00077
O7 0.00039 -0.00046 -0.00185
O8 -0.00009 0.00040 -0.00251
O9 -0.00011 -0.00067 0.00211
O10 0.00161 -0.00061 0.00087
O11 -0.00836 -0.00388 -0.00124
O12 0.13585 -0.04485 -0.06750
O13 0.03612 0.03986 -0.03648
O14 -0.00291 -0.00239 -0.00123
O15 0.00075 0.00063 0.00018
O16 -0.00003 -0.00035 0.00043
O17 0.00000 -0.00111 -0.00056
O18 -0.00073 0.00006 0.00235
O19 -0.00169 -0.00040 0.00172
O20 -0.00031 0.00065 0.00180
O21 0.00056 0.00097 -0.00087
O22 0.00030 -0.00108 -0.00110
O23 -0.00050 0.00114 -0.00094
O24 -0.00282 -0.00311 -0.00058
O25 -0.00021 0.00023 -0.00334
O26 -0.00111 -0.00065 -0.00109
O27 0.00076 -0.00242 0.00393
O28 -0.00117 -0.00019 -0.00076
O29 -0.00024 -0.00095 0.00023
O30 0.00105 0.00207 0.00319
O31 0.00068 -0.00036 -0.00077
O32 -0.00026 0.00018 0.00086
O33 -0.00254 0.00276 -0.00027
O34 -0.00239 -0.00048 0.00167
O35 -0.00576 -0.00116 0.00119
O36 0.00376 -0.00061 0.00028
O37 0.01545 -0.02741 0.08155
O38 0.00036 -0.00120 0.00055
Na1 0.00026 0.00051 -0.00010
Na2 -0.00052 0.00216 -0.00065
Na3 -0.00561 -0.00107 -0.00160
Na4 -0.00003 -0.00449 -0.00121
Na5 -0.00126 0.00060 -0.00027
Na6 -0.00004 0.00030 -0.00102
Hg1 0.00176 -0.00114 0.00056
Hg2 -0.01123 0.01333 0.00171
Hg3 0.00049 -0.00024 0.00185
Hg4 -0.00013 0.00171 -0.00092

O12 moved by 0.00000 0.01500 0.00000; energy -90413.032215
H1 -0.00192 0.00083 0.00207
H2 0.00176 0.00083 -0.00190
N1 -0.00257 0.00186 0.00046
N2 0.00292 -0.00012 0.00144
N3 -0.01281 0.26546 -0.14230
N4 -0.00087 0.00015 -0.00171
N5 0.00034 -0.00261 0.00393
N6 0.00509 -0.00109 0.00401
N7 0.00050 0.00112 0.00466
N8 0.00015 0.00109 0.00138
N9 -0.00345 0.00076 -0.00216
N10 -0.00020 0.00006 -0.00201
N11 -0.00325 0.00283 0.00483
N12 -0.00911 0.00002 -0.00032
O1 -0.00174 0.00124 -0.00144
O2 0.00262 0.00041 -0.00457
O3 0.00057 -0.00055 0.00031
O4 -0.00054 -0.00079 -0.00112
O5 0.00046 -0.00045 0.00048
O6 0.00174 0.00002 -0.00160
O7 0.00110 0.00105 -0.00092
O8 0.00104 0.00104 0.00082
O9 -0.00015 -0.00053 0.00044
O10 0.00115 -0.00107 0.00025
O11 0.00111 -0.00190 0.00077
O12 0.04492 -0.33660 0.25118
O13 -0.03343 0.09594 -0.10228
O14 0.00056 -0.00054 0.00143
O15 0.00008 -0.00015 -0.00188
O16 -0.00221 0.00149 -0.00082
O17 -0.00008 -0.00132 -0.00168
O18 0.00020 -0.00188 -0.00169
O19 -0.00007 0.00036 0.00136
O20 0.00090 0.00015 0.00022
O21 0.00376 0.00060 -0.00073
O22 0.00053 -0.00122 -0.00243
O23 -0.00276 0.00251 -0.00329
O24 -0.00052 0.00057 -0.00034
O25 0.00541 0.00521 0.00330
O26 -0.00078 0.00159 -0.00173
O27 -0.00024 0.00122 -0.00087
O28 -0.00184 -0.00061 -0.00155
O29 0.00004 -0.00067 -0.00020
O30 0.00089 -0.00075 0.00035
O31 0.00136 -0.00057 -0.00116
O32 0.00048 0.00035 0.00052
O33 0.00038 0.00092 0.00013
O34 -0.00193 -0.00046 -0.00011
O35 -0.00225 -0.00095 -0.00013
O36 0.00143 -0.00233 -0.00132
O37 0.00935 -0.04536 -0.01112
O38 -0.00138 0.00096 -0.00241
Na1 0.00008 0.00053 0.00106
Na2 -0.00163 -0.00141 0.00488
Na3 0.00322 0.00222 0.00311
Na4 0.00328 -0.00284 -0.00455
Na5 -0.00017 -0.00171 -0.00060
Na6 0.00021 0.00002 0.00050
Hg1 0.00145 0.00054 -0.00065
Hg2 -0.01461 0.01570 0.00814
Hg3 0.00178 -0.00248 -0.00186
Hg4 -0.00037 0.00135 0.00147

O12 moved by 0.00000 -0.01500 0.00000; energy -90413.032311
H1 -0.00236 0.00100 0.00321
H2 0.00250 0.00102 -0.00335
N1 -0.00239 -0.00146 -0.00162
N2 -0.00113 0.00223 -0.00590
N3 0.01814 -0.24998 0.11930
N4 -0.00093 0.00192 0.00627
N5 0.00432 0.00010 0.00333
N6 -0.00017 0.00140 -0.00283
N7 -0.00095 0.00023 -0.00644
N8 0.00026 0.00027 0.00049
N9 -0.00123 -0.00335 -0.00512
N10 0.00231 -0.00112 -0.00363
N11 -0.00164 0.00346 0.00239
N12 0.00716 -0.00117 0.00595
O1 -0.00068 -0.00241 0.00273
O2 -0.00261 -0.00275 0.00711
O3 0.00106 0.00082 0.00050
O4 -0.00013 -0.00008 -0.00092
O5 -0.00121 0.00113 0.00067
O6 0.00069 -0.00141 -0.00004
O7 -0.00148 -0.00024 -0.00140
O8 -0.00105 -0.00011 -0.00298
O9 -0.00019 -0.00079 0.00383
O10 0.00054 0.00040 0.00067
O11 -0.00113 0.00114 -0.00162
O12 -0.04360 0.32263 -0.22872
O13 0.03043 -0.09443 0.09960
O14 -0.00115 -0.00136 -0.00291
O15 0.00084 0.00094 0.00040
O16 0.00226 -0.00226 0.00164
O17 0.00004 -0.00111 -0.00090
O18 -0.00061 0.00048 0.00243
O19 -0.00078 0.00035 0.00206
O20 -0.00052 0.00068 0.00210
O21 -0.00311 0.00008 -0.00039
O22 0.00008 -0.00140 -0.00079
O23 0.00184 -0.00177 0.00482
O24 -0.00110 -0.00033 -0.00048
O25 -0.00470 -0.00462 -0.00679
O26 -0.00093 -0.00013 -0.00161
O27 0.00092 -0.00207 0.00289
O28 0.00016 -0.00003 0.00063
O29 0.00038 -0.00073 -0.00055
O30 0.00083 0.00224 0.00302
O31 0.00006 -0.00151 -0.00080
O32 -0.00051 0.00059 0.00161
O33 0.00382 -0.00196 -0.00191
O34 -0.00218 -0.00052 0.00189
O35 0.00263 -0.00037 -0.00419
O36 0.00099 0.00113 -0.00006
O37 -0.01200 0.04315 0.01377
O38 0.00195 -0.00286 0.00385
Na1 0.00015 0.00016 -0.00049
Na2 0.00158 0.00075 -0.00528
Na3 -0.00396 -0.00169 -0.00216
Na4 -0.00325 0.00206 0.00494
Na5 -0.00004 0.00240 0.00002
Na6 0.00046 0.00060 -0.00149
Hg1 0.00193 -0.00140 0.00165
Hg2 0.01563 -0.01203 -0.00701
Hg3 -0.00506 0.00165 0.00082
Hg4 -0.00116 0.00250 -0.00224

O12 moved by -0.00037 0.00000 0.01500; energy -90413.031068
H1 -0.00202 0.00160 0.00152
H2 0.00313 0.00129 -0.00449
N1 -0.00101 -0.01076 -0.00665
N2 -0.00062 0.00242 -0.00700
N3 -0.03242 -0.09804 0.31766
N4 0.00291 0.00417 0.01167
N5 0.00134 -0.00387 0.00691
N6 -0.00107 0.00192 -0.00416
N7 -0.00051 -0.00023 -0.01260
N8 0.00031 -0.00140 -0.00262
N9 0.00117 -0.00568 -0.00836
N10 0.00684 -0.00088 -0.00379
N11 -0.00132 0.00149 -0.00079
N12 -0.00141 -0.00289 0.00777
O1 -0.00037 -0.00311 0.00418
O2 -0.00520 -0.00834 0.01250
O3 0.00078 0.00141 0.00133
O4 -0.00026 0.00147 0.00051
O5 -0.00357 0.00222 0.00070
O6 0.00019 -0.00119 0.00137
O7 0.00065 0.00119 -0.00308
O8 0.00104 0.00254 -0.00269
O9 -0.00048 -0.00073 0.00454
O10 -0.00064 0.00225 0.00110
O11 -0.00288 -0.00140 -0.00384
O12 0.06689 0.22364 -0.48290
O13 0.02606 -0.08071 0.00355
O14 -0.00400 -0.00209 -0.00608
O15 0.00259 0.00377 0.00415
O16 0.00167 -0.00180 0.00193
O17 0.00009 -0.00035 0.00127
O18 -0.00116 0.00087 0.00406
O19 -0.00315 -0.00128 0.00265
O20 -0.00201 0.00073 0.00404
O21 0.00157 0.00128 -0.00202
O22 -0.00018 -0.00049 0.00173
O23 0.00308 -0.00314 0.00643
O24 0.00134 0.00204 -0.00221
O25 -0.00024 0.00029 -0.00495
O26 -0.00012 0.00295 -0.00424
O27 0.00116 -0.00351 0.00524
O28 0.00066 -0.00028 0.00137
O29 0.00009 -0.00067 0.00033
O30 0.00051 0.00399 0.00551
O31 -0.00033 -0.00029 0.00019
O32 -0.00243 -0.00056 0.00168
O33 -0.00125 0.00212 -0.00309
O34 -0.00229 -0.00027 0.00394
O35 0.00202 -0.00084 -0.00695
O36 0.00018 0.00696 0.01001
O37 -0.06122 -0.04370 0.14050
O38 0.00182 -0.00260 0.00362
Na1 -0.00008 0.00065 -0.00242
Na2 -0.00105 0.00445 -0.00790
Na3 0.00119 0.00125 0.00357
Na4 0.00107 -0.00447 0.00499
Na5 -0.00045 0.00177 0.00154
Na6 0.00035 -0.00001 -0.00317
Hg1 0.00080 -0.00173 -0.00095
Hg2 0.00693 0.00383 0.00227
Hg3 -0.00373 0.00114 0.00578
Hg4 -0.00093 0.00164 -0.00520

O12 moved by 0.00037 0.00000 -0.01500; energy -90413.030829
H1 -0.00225 0.00028 0.00372
H2 0.00114 0.00056 -0.00077
N1 -0.00391 0.01099 0.00544
N2 0.00241 -0.00033 0.00246
N3 0.04119 0.12898 -0.35850
N4 -0.00466 -0.00208 -0.00738
N5 0.00329 0.00133 0.00041
N6 0.00607 -0.00164 0.00546
N7 0.00008 0.00155 0.01069
N8 0.00011 0.00277 0.00448
N9 -0.00585 0.00317 0.00110
N10 -0.00489 -0.00019 -0.00187
N11 -0.00353 0.00482 0.00796
N12 -0.00081 0.00180 -0.00216
O1 -0.00205 0.00198 -0.00294
O2 0.00511 0.00573 -0.00980
O3 0.00083 -0.00118 -0.00051
O4 -0.00041 -0.00234 -0.00256
O5 0.00291 -0.00157 0.00046
O6 0.00221 -0.00020 -0.00298
O7 -0.00099 -0.00036 0.00073
O8 -0.00099 -0.00156 0.00058
O9 0.00011 -0.00058 -0.00022
O10 0.00231 -0.00287 -0.00017
O11 0.00280 0.00057 0.00301
O12 -0.07448 -0.25452 0.52403
O13 -0.02763 0.07949 -0.00058
O14 0.00343 0.00017 0.00468
O15 -0.00163 -0.00291 -0.00557
O16 -0.00159 0.00101 -0.00107
O17 -0.00012 -0.00208 -0.00384
O18 0.00073 -0.00226 -0.00331
O19 0.00238 0.00203 0.00078
O20 0.00239 0.00009 -0.00172
O21 -0.00079 -0.00060 0.00087
O22 0.00079 -0.00213 -0.00493
O23 -0.00403 0.00389 -0.00496
O24 -0.00300 -0.00183 0.00139
O25 0.00115 0.00050 0.00159
O26 -0.00159 -0.00147 0.00087
O27 -0.00047 0.00263 -0.00317
O28 -0.00237 -0.00037 -0.00232
O29 0.00032 -0.00074 -0.00107
O30 0.00118 -0.00253 -0.00217
O31 0.00174 -0.00181 -0.00213
O32 0.00244 0.00155 0.00045
O33 0.00526 -0.00305 0.00131
O34 -0.00184 -0.00073 -0.00216
O35 -0.00178 -0.00047 0.00273
O36 0.00228 -0.00804 -0.01103
O37 0.06189 0.04488 -0.14504
O38 -0.00121 0.00068 -0.00212
Na1 0.00029 0.00004 0.00300
Na2 0.00109 -0.00521 0.00748
Na3 -0.00129 -0.00051 -0.00211
Na4 -0.00098 0.00368 -0.00474
Na5 0.00021 -0.00110 -0.00209
Na6 0.00031 0.00062 0.00217
Hg1 0.00255 0.00093 0.00188
Hg2 -0.00567 0.00036 -0.00140
Hg3 0.00037 -0.00200 -0.00676
Hg4 -0.00059 0.00221 0.00442

O13 moved by 0.01500 0.00000 -0.00001; energy -90413.032741
H1 -0.00341 -0.00028 0.00344
H2 0.00215 0.00089 -0.00252
N1 -0.00136 -0.00101 -0.00039
N2 -0.00127 0.00108 -0.00644
N3 0.25218 -0.18534 -0.01953
N4 -0.00773 -0.00275 -0.00019
N5 0.00266 -0.00155 0.00407
N6 0.00179 0.00041 -0.00021
N7 -0.00033 0.00052 -0.00140
N8 0.00006 -0.00003 0.00175
N9 -0.00258 -0.00012 -0.00265
N10 -0.00281 -0.00109 -0.00328
N11 -0.00219 0.00487 0.00489
N12 0.00262 0.00105 0.00101
O1 -0.00105 -0.00096 0.00100
O2 -0.00048 -0.00203 0.00189
O3 0.00061 -0.00033 0.00032
O4 -0.00007 -0.00025 -0.00118
O5 0.00160 -0.00017 0.00059
O6 0.00113 -0.00099 -0.00141
O7 0.00059 0.00109 -0.00061
O8 -0.00211 -0.00162 -0.00051
O9 -0.00049 -0.00058 0.00431
O10 0.00002 0.00010 0.00009
O11 0.00759 0.00538 -0.00020
O12 -0.03715 -0.03289 0.02739
O13 -0.26552 0.32724 0.03277
O14 0.00319 0.00036 0.00198
O15 0.00021 0.00068 -0.00091
O16 0.00285 -0.00212 0.00192
O17 0.00007 -0.00117 -0.00186
O18 -0.00021 -0.00034 0.00030
O19 0.00152 0.00151 0.00224
O20 0.00032 0.00032 0.00101
O21 -0.00230 -0.00086 0.00048
O22 0.00032 -0.00196 -0.00264
O23 -0.00014 0.00027 0.00127
O24 -0.00026 0.00041 -0.00012
O25 -0.00078 -0.00100 -0.00232
O26 -0.00044 0.00044 -0.00176
O27 0.00037 -0.00052 0.00105
O28 -0.00047 -0.00024 -0.00025
O29 0.00094 -0.00045 -0.00140
O30 0.00053 0.00024 0.00062
O31 0.00113 -0.00227 -0.00147
O32 0.00142 0.00116 0.00133
O33 0.00831 -0.00290 -0.00558
O34 -0.00200 -0.00069 0.00076
O35 0.00333 0.00069 -0.00323
O36 0.00066 0.00010 -0.00013
O37 0.03478 -0.10328 -0.04370
O38 0.00325 -0.00555 0.00862
Na1 -0.00009 0.00015 0.00054
Na2 0.00429 -0.00237 -0.00066
Na3 -0.00168 0.00000 -0.00060
Na4 -0.00207 0.00408 -0.00091
Na5 0.00055 0.00140 -0.00004
Na6 0.00070 0.00061 -0.00050
Hg1 0.00220 -0.00072 0.00040
Hg2 0.00394 -0.00183 0.00428
Hg3 -0.00724 0.00272 -0.00134
Hg4 -0.00163 0.00253 -0.00042

O13 moved by -0.01500 0.00000 0.00001; energy -90413.032777
H1 -0.00086 0.00217 0.00180
H2 0.00212 0.00096 -0.00273
N1 -0.00360 0.00135 -0.00082
N2 0.00305 0.00105 0.00191
N3 -0.24294 0.17697 0.01226
N4 0.00603 0.00488 0.00467
N5 0.00201 -0.00098 0.00328
N6 0.00318 -0.00011 0.00145
N7 -0.00008 0.00083 -0.00044
N8 0.00035 0.00140 0.00008
N9 -0.00209 -0.00245 -0.00462
N10 0.00491 0.00002 -0.00237
N11 -0.00266 0.00144 0.00229
N12 -0.00470 -0.00212 0.00463
O1 -0.00137 -0.00018 0.00025
O2 0.00052 -0.00038 0.00067
O3 0.00102 0.00059 0.00050
O4 -0.00060 -0.00062 -0.00086
O5 -0.00234 0.00086 0.00056
O6 0.00129 -0.00041 -0.00020
O7 -0.00092 -0.00026 -0.00172
O8 0.00213 0.00257 -0.00162
O9 0.00014 -0.00074 -0.00003
O10 0.00167 -0.00076 0.00085
O11 -0.00792 -0.00635 -0.00063
O12 0.03562 0.03085 -0.02452
O13 0.26125 -0.31247 -0.02909
O14 -0.00385 -0.00230 -0.00349
O15 0.00074 0.00013 -0.00054
O16 -0.00279 0.00133 -0.00108
O17 -0.00011 -0.00125 -0.00070
O18 -0.00021 -0.00107 0.00043
O19 -0.00236 -0.00078 0.00118
O20 0.00006 0.00050 0.00131
O21 0.00303 0.00154 -0.00163
O22 0.00029 -0.00066 -0.00056
O23 -0.00082 0.00056 0.00014
O24 -0.00136 -0.00019 -0.00070
O25 0.00162 0.00176 -0.00108
O26 -0.00127 0.00104 -0.00161
O27 0.00031 -0.00034 0.00099
O28 -0.00123 -0.00041 -0.00069
O29 -0.00053 -0.00096 0.00068
O30 0.00118 0.00125 0.00274
O31 0.00027 0.00017 -0.00049
O32 -0.00145 -0.00021 0.00080
O33 -0.00434 0.00204 0.00394
O34 -0.00212 -0.00029 0.00102
O35 -0.00306 -0.00203 -0.00103
O36 0.00177 -0.00127 -0.00116
O37 -0.03729 0.09902 0.04401
O38 -0.00263 0.00370 -0.00723
Na1 0.00032 0.00054 0.00003
Na2 -0.00429 0.00168 0.00015
Na3 0.00107 0.00064 0.00166
Na4 0.00210 -0.00483 0.00130
Na5 -0.00078 -0.00073 -0.00054
Na6 -0.00004 0.00001 -0.00050
Hg1 0.00116 -0.00011 0.00059
Hg2 -0.00249 0.00570 -0.00352
Hg3 0.00381 -0.00356 0.00037
Hg4 0.00011 0.00132 -0.00036

O13 moved by 0.00000 0.01500 0.00000; energy -90413.029992
H1 -0.00206 0.00086 0.00233
H2 0.00187 0.00093 -0.00225
N1 -0.00372 0.00341 0.00014
N2 0.00333 -0.00013 0.00314
N3 -0.17214 0.45794 -0.02638
N4 0.00603 0.00485 0.00304
N5 -0.00464 -0.00228 0.00731
N6 0.00453 -0.00140 0.00363
N7 -0.00006 0.00032 0.00260
N8 0.00042 0.00223 0.00016
N9 -0.00231 -0.00300 -0.00433
N10 0.00390 0.00166 -0.00087
N11 -0.00556 0.00036 0.00594
N12 -0.00342 -0.00359 0.00551
O1 -0.00169 0.00131 -0.00114
O2 0.00121 0.00051 -0.00169
O3 0.00108 0.00092 0.00022
O4 -0.00047 -0.00124 -0.00100
O5 -0.00118 -0.00009 0.00007
O6 0.00270 0.00094 -0.00313
O7 0.00676 0.00161 -0.00068
O8 0.00142 0.00250 -0.00277
O9 0.00011 -0.00065 -0.00086
O10 0.00190 -0.00155 0.00088
O11 -0.00262 -0.00455 -0.00047
O12 -0.04020 0.09215 -0.07801
O13 0.30103 -0.62241 0.04919
O14 -0.00417 -0.00040 -0.00177
O15 0.00042 -0.00043 -0.00145
O16 -0.00339 0.00238 -0.00162
O17 -0.00020 -0.00143 -0.00098
O18 -0.00001 -0.00115 -0.00068
O19 -0.00232 -0.00133 0.00064
O20 0.00011 0.00063 0.00100
O21 0.00219 0.00179 -0.00139
O22 0.00099 -0.00084 -0.00234
O23 -0.00197 0.00165 -0.00170
O24 0.00034 -0.00092 -0.00035
O25 0.00073 0.00378 -0.00134
O26 -0.00027 0.00153 -0.00285
O27 0.00013 0.00079 -0.00006
O28 -0.00158 -0.00033 -0.00141
O29 -0.00042 -0.00114 0.00095
O30 0.00130 0.00135 0.00283
O31 0.00192 0.00181 -0.00110
O32 -0.00121 -0.00144 -0.00006
O33 -0.00212 -0.00077 0.00476
O34 -0.00191 -0.00006 0.00059
O35 -0.00336 -0.00124 -0.00050
O36 0.00165 -0.00265 -0.00232
O37 -0.08333 0.05622 0.05312
O38 -0.00422 0.00346 -0.00840
Na1 0.00035 0.00067 0.00045
Na2 -0.00297 0.00435 0.00448
Na3 0.00325 0.00330 0.00380
Na4 0.00209 -0.00874 -0.00061
Na5 0.00012 -0.00274 -0.00210
Na6 0.00006 -0.00019 0.00015
Hg1 0.00180 -0.00104 -0.00036
Hg2 -0.00568 0.01330 -0.00108
Hg3 0.00560 -0.00256 0.00013
Hg4 -0.00014 0.00081 0.00099

O13 moved by 0.00000 -0.01500 0.00000; energy -90413.029745
H1 -0.00223 0.00098 0.00297
H2 0.00240 0.00092 -0.00301
N1 -0.00121 -0.00315 -0.00136
N2 -0.00159 0.00229 -0.00775
N3 0.20955 -0.50289 0.02235
N4 -0.00793 -0.00285 0.00145
N5 0.00941 -0.00025 -0.00001
N6 0.00038 0.00173 -0.00247
N7 -0.00035 0.00102 -0.00449
N8 -0.00001 -0.00088 0.00169
N9 -0.00235 0.00043 -0.00296
N10 -0.00189 -0.00273 -0.00477
N11 0.00072 0.00597 0.00123
N12 0.00133 0.00252 0.00015
O1 -0.00072 -0.00249 0.00245
O2 -0.00120 -0.00298 0.00428
O3 0.00054 -0.00066 0.00060
O4 -0.00020 0.00038 -0.00104
O5 0.00049 0.00075 0.00108
O6 -0.00030 -0.00234 0.00152
O7 -0.00714 -0.00079 -0.00163
O8 -0.00140 -0.00152 0.00065
O9 -0.00047 -0.00067 0.00517
O10 -0.00023 0.00092 0.00005
O11 0.00263 0.00382 -0.00038
O12 0.04183 -0.09821 0.08430
O13 -0.33987 0.67595 -0.05232
O14 0.00363 -0.00151 0.00032
O15 0.00053 0.00126 0.00002
O16 0.00348 -0.00318 0.00248
O17 0.00016 -0.00099 -0.00157
O18 -0.00041 -0.00024 0.00142
O19 0.00151 0.00207 0.00279
O20 0.00025 0.00019 0.00134
O21 -0.00147 -0.00111 0.00025
O22 -0.00039 -0.00178 -0.00086
O23 0.00105 -0.00085 0.00318
O24 -0.00197 0.00119 -0.00047
O25 0.00009 -0.00307 -0.00209
O26 -0.00144 -0.00005 -0.00051
O27 0.00055 -0.00166 0.00211
O28 -0.00009 -0.00032 0.00050
O29 0.00084 -0.00026 -0.00169
O30 0.00040 0.00014 0.00054
O31 -0.00052 -0.00392 -0.00085
O32 0.00121 0.00241 0.00217
O33 0.00623 -0.00022 -0.00649
O34 -0.00221 -0.00093 0.00120
O35 0.00378 -0.00004 -0.00385
O36 0.00076 0.00152 0.00108
O37 0.08350 -0.05857 -0.05263
O38 0.00479 -0.00537 0.00980
Na1 -0.00013 0.00002 0.00011
Na2 0.00303 -0.00504 -0.00506
Na3 -0.00397 -0.00272 -0.00283
Na4 -0.00210 0.00810 0.00105
Na5 -0.00033 0.00344 0.00155
Na6 0.00062 0.00081 -0.00117
Hg1 0.00154 0.00019 0.00132
Hg2 0.00722 -0.00954 0.00205
Hg3 -0.00894 0.00171 -0.00113
Hg4 -0.00139 0.00304 -0.00179

O13 moved by -0.00037 0.00000 0.01500; energy -90413.033376
H1 -0.00216 0.00202 0.00090
H2 0.00250 0.00105 -0.00333
N1 -0.00305 -0.00182 -0.00294
N2 -0.00013 0.00122 -0.00611
N3 -0.01616 -0.02016 0.18423
N4 0.00092 0.00264 0.00590
N5 -0.00101 -0.00140 0.00761
N6 0.00095 0.00080 -0.00141
N7 -0.00026 0.00120 -0.00394
N8 0.00037 0.00037 -0.00121
N9 -0.00105 -0.00298 -0.00538
N10 0.00235 -0.00005 -0.00262
N11 -0.00195 0.00259 0.00198
N12 0.00067 -0.00218 0.00593
O1 -0.00091 -0.00144 0.00198
O2 -0.00049 -0.00153 0.00322
O3 0.00086 0.00070 0.00069
O4 -0.00043 0.00019 -0.00026
O5 -0.00103 0.00070 0.00049
O6 0.00073 -0.00112 0.00002
O7 0.00419 0.00188 -0.00105
O8 0.00015 0.00132 -0.00269
O9 -0.00020 -0.00072 0.00318
O10 0.00094 0.00004 0.00100
O11 -0.00107 -0.00122 -0.00135
O12 0.03851 -0.10238 0.00361
O13 0.03684 0.04141 -0.18136
O14 -0.00252 -0.00117 -0.00302
O15 0.00117 0.00101 0.00080
O16 0.00191 -0.00158 0.00167
O17 -0.00004 -0.00085 0.00017
O18 -0.00044 -0.00055 0.00176
O19 -0.00124 -0.00011 0.00176
O20 -0.00064 0.00058 0.00227
O21 -0.00011 0.00076 -0.00114
O22 0.00010 -0.00111 -0.00042
O23 0.00061 -0.00006 0.00224
O24 -0.00030 -0.00052 -0.00136
O25 -0.00110 0.00036 -0.00386
O26 -0.00020 0.00160 -0.00337
O27 0.00045 -0.00130 0.00203
O28 -0.00013 -0.00016 0.00027
O29 -0.00001 -0.00096 0.00053
O30 0.00064 0.00207 0.00283
O31 0.00021 -0.00087 -0.00053
O32 -0.00023 0.00021 0.00056
O33 -0.00217 0.00239 -0.00009
O34 -0.00216 -0.00047 0.00207
O35 0.00109 -0.00048 -0.00410
O36 0.00127 0.00066 0.00095
O37 -0.06236 0.08444 -0.01548
O38 0.00451 -0.00622 0.00778
Na1 0.00014 0.00046 -0.00071
Na2 0.00074 0.00160 -0.00261
Na3 -0.00225 0.00000 -0.00040
Na4 -0.00092 -0.00152 0.00309
Na5 -0.00004 0.00033 -0.00023
Na6 0.00040 0.00028 -0.00162
Hg1 0.00157 -0.00123 0.00027
Hg2 0.00587 -0.00130 -0.00005
Hg3 -0.00302 0.00080 0.00340
Hg4 -0.00087 0.00179 -0.00253

O13 moved by 0.00037 0.00000 -0.01500; energy -90413.033345
H1 -0.00210 -0.00017 0.00435
H2 0.00177 0.00080 -0.00192
N1 -0.00190 0.00217 0.00174
N2 0.00200 0.00084 0.00168
N3 0.01913 0.02961 -0.19154
N4 -0.00260 -0.00050 -0.00135
N5 0.00566 -0.00115 -0.00031
N6 0.00401 -0.00050 0.00265
N7 -0.00015 0.00016 0.00213
N8 0.00004 0.00099 0.00304
N9 -0.00362 0.00038 -0.00191
N10 -0.00025 -0.00101 -0.00301
N11 -0.00294 0.00367 0.00521
N12 -0.00273 0.00103 -0.00020
O1 -0.00151 0.00030 -0.00072
O2 0.00054 -0.00086 -0.00070
O3 0.00076 -0.00044 0.00012
O4 -0.00025 -0.00105 -0.00177
O5 0.00029 -0.00002 0.00065
O6 0.00169 -0.00025 -0.00165
O7 -0.00448 -0.00102 -0.00124
O8 -0.00010 -0.00031 0.00051
O9 -0.00015 -0.00059 0.00108
O10 0.00076 -0.00070 -0.00007
O11 0.00096 0.00037 0.00049
O12 -0.03854 0.09781 -0.00110
O13 -0.03780 -0.04419 0.18347
O14 0.00188 -0.00075 0.00152
O15 -0.00023 -0.00020 -0.00225
O16 -0.00187 0.00081 -0.00083
O17 0.00001 -0.00157 -0.00273
O18 0.00002 -0.00087 -0.00103
O19 0.00039 0.00081 0.00165
O20 0.00101 0.00025 0.00005
O21 0.00084 -0.00006 -0.00002
O22 0.00051 -0.00151 -0.00278
O23 -0.00157 0.00089 -0.00082
O24 -0.00133 0.00076 0.00054
O25 0.00190 0.00043 0.00044
O26 -0.00151 -0.00012 0.00000
O27 0.00022 0.00045 -0.00001
O28 -0.00156 -0.00049 -0.00120
O29 0.00043 -0.00045 -0.00125
O30 0.00107 -0.00058 0.00056
O31 0.00121 -0.00119 -0.00142
O32 0.00018 0.00072 0.00156
O33 0.00622 -0.00329 -0.00161
O34 -0.00196 -0.00051 -0.00029
O35 -0.00078 -0.00085 -0.00020
O36 0.00116 -0.00184 -0.00225
O37 0.06083 -0.08655 0.01788
O38 -0.00409 0.00450 -0.00646
Na1 0.00009 0.00023 0.00128
Na2 -0.00064 -0.00225 0.00179
Na3 0.00163 0.00064 0.00145
Na4 0.00095 0.00072 -0.00265
Na5 -0.00018 0.00034 -0.00034
Na6 0.00026 0.00033 0.00062
Hg1 0.00180 0.00039 0.00071
Hg2 -0.00459 0.00508 0.00112
Hg3 -0.00013 -0.00168 -0.00440
Hg4 -0.00065 0.00205 0.00175

O14 moved by 0.01500 0.00000 -0.00001; energy -90413.032671
H1 -0.00116 0.00098 0.00184
H2 0.00207 0.00082 -0.00323
N1 -0.00342 0.00010 -0.00157
N2 0.00204 0.00044 -0.00112
N3 -0.00277 0.00626 0.00601
N4 0.20894 0.06860 0.10615
N5 0.00167 -0.00303 0.00421
N6 0.00214 0.00006 0.00039
N7 0.00009 0.00038 -0.00331
N8 0.00036 0.00083 -0.00048
N9 -0.00251 -0.00067 -0.00371
N10 0.00485 0.00173 -0.00263
N11 -0.00386 -0.00060 0.00314
N12 0.00037 0.00252 -0.00035
O1 -0.00116 -0.00048 0.00082
O2 -0.00034 -0.00264 0.00331
O3 0.00061 0.00004 0.00072
O4 -0.00051 -0.00025 -0.00059
O5 -0.00220 0.00258 -0.00061
O6 0.00212 0.00024 -0.00103
O7 0.00015 0.00086 -0.00124
O8 0.00409 -0.00351 0.00364
O9 -0.00028 -0.00053 0.00179
O10 0.00141 -0.00043 0.00095
O11 0.06222 0.07654 0.09164
O12 0.00229 -0.00047 -0.00202
O13 0.00281 -0.00492 -0.00112
O14 -0.27511 -0.12927 -0.13859
O15 0.00096 0.00051 -0.00003
O16 -0.00061 -0.00007 0.00020
O17 -0.00010 -0.00104 -0.00034
O18 -0.00044 -0.00046 0.00124
O19 -0.00272 -0.00149 0.00028
O20 0.00035 0.00016 0.00135
O21 0.00329 -0.00438 0.00214
O22 0.00027 0.00034 -0.00010
O23 -0.00018 0.00034 0.00077
O24 -0.00180 0.00149 -0.00051
O25 0.00149 -0.00060 -0.00008
O26 -0.00095 0.00192 -0.00239
O27 0.00043 -0.00104 0.00207
O28 -0.00059 -0.00022 -0.00045
O29 -0.00026 -0.00093 0.00043
O30 0.00075 0.00046 0.00163
O31 0.00362 0.00344 0.00337
O32 -0.00135 -0.00018 0.00106
O33 0.00132 0.00277 0.00001
O34 -0.00015 -0.00086 0.00222
O35 -0.04744 -0.01098 -0.03698
O36 0.00157 -0.00044 -0.00028
O37 0.01005 -0.00515 -0.00461
O38 0.00010 -0.00055 -0.00034
Na1 0.00011 0.00053 -0.00028
Na2 -0.00061 -0.00024 -0.00037
Na3 -0.00037 0.00095 0.00077
Na4 0.00741 0.00310 -0.00272
Na5 -0.00074 0.00018 -0.00055
Na6 0.00002 0.00021 -0.00100
Hg1 0.02359 -0.00222 -0.02500
Hg2 -0.00319 0.00097 -0.00577
Hg3 0.00126 -0.00420 0.00281
Hg4 0.00001 0.00154 -0.00158

O14 moved by -0.01500 0.00000 0.00001; energy -90413.032687
H1 -0.00309 0.00088 0.00340
H2 0.00221 0.00103 -0.00203
N1 -0.00152 0.00022 0.00037
N2 -0.00024 0.00165 -0.00338
N3 0.00765 0.00003 -0.01332
N4 -0.21039 -0.06405 -0.09645
N5 0.00299 0.00045 0.00309
N6 0.00277 0.00022 0.00082
N7 -0.00050 0.00096 0.00145
N8 0.00006 0.00054 0.00233
N9 -0.00214 -0.00189 -0.00357
N10 -0.00298 -0.00282 -0.00300
N11 -0.00104 0.00692 0.00407
N12 -0.00235 -0.00359 0.00600
O1 -0.00125 -0.00065 0.00044
O2 0.00037 0.00018 -0.00072
O3 0.00099 0.00022 0.00010
O4 -0.00017 -0.00062 -0.00145
O5 0.00154 -0.00197 0.00179
O6 0.00029 -0.00164 -0.00059
O7 -0.00052 -0.00003 -0.00108
O8 -0.00402 0.00443 -0.00572
O9 -0.00008 -0.00079 0.00251
O10 0.00028 -0.00022 -0.00002
O11 -0.06094 -0.07448 -0.08949
O12 -0.00288 -0.00218 0.00527
O13 -0.00422 0.00288 0.00310
O14 0.27320 0.12334 0.13088
O15 -0.00002 0.00031 -0.00141
O16 0.00068 -0.00070 0.00065
O17 0.00006 -0.00139 -0.00223
O18 0.00002 -0.00094 -0.00050
O19 0.00194 0.00226 0.00313
O20 0.00002 0.00066 0.00097
O21 -0.00252 0.00491 -0.00322
O22 0.00036 -0.00298 -0.00313
O23 -0.00075 0.00049 0.00067
O24 0.00017 -0.00123 -0.00031
O25 -0.00068 0.00132 -0.00333
O26 -0.00075 -0.00044 -0.00097
O27 0.00024 0.00018 -0.00002
O28 -0.00108 -0.00041 -0.00049
O29 0.00067 -0.00048 -0.00116
O30 0.00096 0.00102 0.00173
O31 -0.00226 -0.00555 -0.00537
O32 0.00135 0.00114 0.00104
O33 0.00278 -0.00368 -0.00178
O34 -0.00392 -0.00012 -0.00036
O35 0.04799 0.00928 0.03151
O36 0.00084 -0.00071 -0.00100
O37 -0.01282 0.00390 0.00626
O38 0.00049 -0.00136 0.00180
Na1 0.00011 0.00017 0.00085
Na2 0.00061 -0.00046 -0.00005
Na3 -0.00036 -0.00029 0.00027
Na4 -0.00828 -0.00441 0.00347
Na5 0.00052 0.00051 -0.00002
Na6 0.00065 0.00041 0.00000
Hg1 -0.01957 0.00113 0.02467
Hg2 0.00470 0.00289 0.00646
Hg3 -0.00460 0.00331 -0.00375
Hg4 -0.00156 0.00229 0.00081

O14 moved by 0.00000 0.01500 0.00000; energy -90413.033521
H1 -0.00152 0.00095 0.00187
H2 0.00380 0.00146 -0.00315
N1 -0.00327 -0.00048 -0.00196
N2 0.00414 -0.00082 -0.00140
N3 0.00051 0.00310 -0.00151
N4 0.05223 0.16790 0.09389
N5 0.00229 -0.00457 0.00416
N6 0.00227 0.00089 -0.00036
N7 0.00055 0.00028 -0.00589
N8 0.00036 0.00049 -0.00097
N9 -0.00143 -0.00026 -0.00437
N10 0.00369 0.00207 -0.00188
N11 -0.00375 -0.00141 0.00243
N12 0.00090 -0.00033 0.00531
O1 -0.00102 -0.00109 0.00138
O2 0.00005 -0.00262 0.00525
O3 0.00068 -0.00052 0.00072
O4 -0.00045 0.00007 -0.00033
O5 -0.00085 0.00262 -0.00232
O6 0.00166 0.00033 -0.00091
O7 0.00009 0.00114 -0.00144
O8 -0.00480 0.00262 -0.00534
O9 -0.00108 -0.00030 0.00239
O10 0.00125 -0.00014 0.00102
O11 0.07816 0.01883 0.06798
O12 0.00111 -0.00091 0.00052
O13 0.00062 -0.00048 0.00081
O14 -0.12802 -0.16052 -0.15363
O15 0.00099 0.00065 0.00016
O16 -0.00154 0.00204 0.00041
O17 -0.00003 -0.00079 -0.00002
O18 -0.00101 -0.00012 0.00229
O19 -0.00082 -0.00066 0.00169
O20 -0.00017 0.00012 0.00175
O21 -0.00827 0.00789 -0.00435
O22 0.00009 0.00060 0.00003
O23 -0.00009 0.00011 0.00127
O24 -0.00142 0.00158 -0.00029
O25 -0.00276 0.00155 -0.00492
O26 -0.00089 0.00247 -0.00274
O27 0.00025 -0.00167 0.00271
O28 -0.00083 -0.00043 0.00030
O29 -0.00013 -0.00082 0.00042
O30 0.00066 0.00045 0.00166
O31 0.00531 0.00336 0.00446
O32 0.00036 0.00097 -0.00152
O33 0.00102 0.00341 -0.00089
O34 -0.00331 -0.00041 0.00597
O35 -0.00279 -0.04350 0.00234
O36 0.00148 -0.00011 0.00008
O37 -0.00391 -0.00104 -0.00030
O38 -0.00011 0.00020 -0.00054
Na1 -0.00013 0.00088 -0.00016
Na2 0.00011 -0.00098 0.00036
Na3 0.00015 -0.00027 -0.00057
Na4 0.00516 0.00467 -0.00063
Na5 -0.00059 0.00010 0.00033
Na6 0.00015 0.00020 -0.00129
Hg1 0.00928 0.00068 -0.00271
Hg2 -0.00224 -0.00103 -0.00678
Hg3 -0.00111 -0.00864 0.00162
Hg4 -0.00107 0.00025 -0.00241

O14 moved by 0.00000 -0.01500 0.00000; energy -90413.033542
H1 -0.00275 0.00090 0.00338
H2 0.00046 0.00039 -0.00210
N1 -0.00166 0.00080 0.00077
N2 -0.00239 0.00293 -0.00311
N3 0.00438 0.00319 -0.00576
N4 -0.05250 -0.16638 -0.08615
N5 0.00237 0.00204 0.00313
N6 0.00266 -0.00060 0.00158
N7 -0.00096 0.00106 0.00407
N8 0.00005 0.00088 0.00283
N9 -0.00324 -0.00233 -0.00291
N10 -0.00160 -0.00305 -0.00384
N11 -0.00114 0.00767 0.00479
N12 -0.00305 -0.00080 0.00037
O1 -0.00139 -0.00005 -0.00012
O2 -0.00002 0.00019 -0.00270
O3 0.00094 0.00079 0.00010
O4 -0.00023 -0.00095 -0.00171
O5 0.00014 -0.00188 0.00339
O6 0.00076 -0.00173 -0.00071
O7 -0.00045 -0.00033 -0.00089
O8 0.00482 -0.00162 0.00320
O9 0.00074 -0.00102 0.00190
O10 0.00043 -0.00051 -0.00009
O11 -0.07653 -0.02016 -0.06739
O12 -0.00169 -0.00173 0.00271
O13 -0.00204 -0.00159 0.00116
O14 0.12467 0.16028 0.14850
O15 -0.00006 0.00017 -0.00162
O16 0.00163 -0.00286 0.00044
O17 0.00000 -0.00164 -0.00256
O18 0.00059 -0.00129 -0.00156
O19 0.00000 0.00139 0.00174
O20 0.00054 0.00071 0.00057
O21 0.00929 -0.00742 0.00331
O22 0.00052 -0.00322 -0.00325
O23 -0.00085 0.00072 0.00016
O24 -0.00019 -0.00137 -0.00053
O25 0.00365 -0.00081 0.00153
O26 -0.00082 -0.00102 -0.00061
O27 0.00042 0.00082 -0.00068
O28 -0.00085 -0.00020 -0.00124
O29 0.00055 -0.00058 -0.00117
O30 0.00104 0.00104 0.00171
O31 -0.00393 -0.00546 -0.00649
O32 -0.00036 0.00005 0.00362
O33 0.00309 -0.00438 -0.00089
O34 -0.00084 -0.00056 -0.00424
O35 0.00311 0.04176 -0.00779
O36 0.00093 -0.00104 -0.00137
O37 0.00140 -0.00035 0.00197
O38 0.00070 -0.00213 0.00203
Na1 0.00036 -0.00019 0.00074
Na2 -0.00011 0.00028 -0.00079
Na3 -0.00088 0.00091 0.00162
Na4 -0.00547 -0.00542 0.00112
Na5 0.00036 0.00059 -0.00091
Na6 0.00052 0.00042 0.00029
Hg1 -0.00618 -0.00157 0.00390
Hg2 0.00380 0.00486 0.00752
Hg3 -0.00226 0.00783 -0.00264
Hg4 -0.00045 0.00361 0.00165

O14 moved by -0.00037 0.00000 0.01500; energy -90413.029998
H1 -0.00143 0.00083 0.00151
H2 0.00581 0.00233 -0.00394
N1 -0.00424 -0.00168 -0.00417
N2 0.00678 -0.00154 -0.00077
N3 -0.00156 0.00278 0.00733
N4 0.07368 0.09116 0.43483
N5 0.00410 -0.00480 0.00232
N6 0.00242 0.00411 -0.00366
N7 0.00093 0.00055 -0.01073
N8 0.00059 -0.00111 -0.00534
N9 -0.00054 -0.00222 -0.00607
N10 -0.01115 0.00458 0.00335
N11 -0.00596 -0.00478 0.00375
N12 -0.00668 -0.00787 0.01400
O1 -0.00082 -0.00319 0.00351
O2 0.00096 -0.00238 0.00779
O3 0.00102 -0.00024 0.00071
O4 -0.00019 0.00191 0.00142
O5 0.00702 -0.01068 0.00251
O6 0.00250 0.00105 -0.00215
O7 -0.00128 0.00145 -0.00036
O8 -0.00741 0.00750 -0.01412
O9 -0.00164 -0.00017 0.00247
O10 0.00159 -0.00001 0.00173
O11 0.07387 0.05350 0.00313
O12 0.00007 0.00085 -0.00373
O13 0.00197 -0.00203 -0.00119
O14 -0.13966 -0.15900 -0.64342
O15 0.00167 0.00092 0.00161
O16 -0.00306 0.00308 0.00037
O17 -0.00008 0.00020 0.00314
O18 -0.00185 0.00054 0.00442
O19 0.00023 -0.00183 0.00086
O20 -0.00066 0.00054 0.00300
O21 0.00237 0.00382 -0.00441
O22 0.00052 0.00179 0.00126
O23 0.00012 -0.00075 0.00343
O24 -0.00227 0.00322 -0.00046
O25 -0.00170 0.00379 -0.00769
O26 -0.00121 0.00263 -0.00325
O27 -0.00005 -0.00234 0.00373
O28 -0.00132 -0.00138 0.00270
O29 -0.00029 -0.00095 0.00194
O30 0.00014 0.00166 0.00252
O31 0.00848 0.00789 0.00615
O32 0.00064 -0.00239 -0.00491
O33 0.00195 0.00267 -0.00003
O34 -0.00398 0.00203 0.01372
O35 -0.00187 0.02125 0.18902
O36 0.00148 0.00077 0.00145
O37 0.00201 -0.00183 -0.00558
O38 -0.00076 0.00031 -0.00145
Na1 -0.00050 0.00102 -0.00248
Na2 -0.00076 -0.00066 0.00072
Na3 0.00609 -0.00326 -0.00521
Na4 -0.00306 -0.00161 0.00845
Na5 -0.00047 0.00011 0.00034
Na6 0.00025 0.00019 -0.00258
Hg1 0.00546 -0.00122 0.00355
Hg2 -0.00575 -0.00153 -0.00699
Hg3 0.00003 -0.00753 0.00789
Hg4 -0.00252 -0.00203 -0.00595

O14 moved by 0.00037 0.00000 -0.01500; energy -90413.030281
H1 -0.00286 0.00102 0.00377
H2 -0.00156 -0.00048 -0.00136
N1 -0.00070 0.00199 0.00296
N2 -0.00507 0.00366 -0.00377
N3 0.00631 0.00357 -0.01427
N4 -0.05588 -0.07123 -0.38427
N5 0.00056 0.00219 0.00497
N6 0.00258 -0.00373 0.00485
N7 -0.00134 0.00083 0.00887
N8 -0.00019 0.00243 0.00718
N9 -0.00408 -0.00030 -0.00125
N10 0.01336 -0.00563 -0.00918
N11 0.00107 0.01100 0.00337
N12 0.00486 0.00696 -0.00854
O1 -0.00161 0.00200 -0.00222
O2 -0.00091 -0.00002 -0.00525
O3 0.00052 0.00051 0.00016
O4 -0.00048 -0.00275 -0.00344
O5 -0.00784 0.01160 -0.00141
O6 -0.00008 -0.00244 0.00058
O7 0.00091 -0.00062 -0.00198
O8 0.00762 -0.00671 0.01224
O9 0.00130 -0.00115 0.00184
O10 0.00009 -0.00063 -0.00080
O11 -0.07340 -0.05387 -0.00492
O12 -0.00067 -0.00345 0.00683
O13 -0.00333 -0.00014 0.00310
O14 0.11759 0.13762 0.58922
O15 -0.00073 -0.00010 -0.00305
O16 0.00317 -0.00394 0.00048
O17 0.00004 -0.00262 -0.00569
O18 0.00144 -0.00194 -0.00368
O19 -0.00109 0.00260 0.00253
O20 0.00101 0.00027 -0.00065
O21 -0.00190 -0.00303 0.00330
O22 0.00009 -0.00439 -0.00442
O23 -0.00109 0.00155 -0.00198
O24 0.00063 -0.00292 -0.00036
O25 0.00246 -0.00310 0.00429
O26 -0.00049 -0.00109 -0.00015
O27 0.00072 0.00147 -0.00171
O28 -0.00041 0.00070 -0.00362
O29 0.00072 -0.00045 -0.00269
O30 0.00154 -0.00020 0.00086
O31 -0.00723 -0.01007 -0.00827
O32 -0.00070 0.00338 0.00713
O33 0.00220 -0.00368 -0.00178
O34 -0.00018 -0.00306 -0.01219
O35 0.00267 -0.02116 -0.18443
O36 0.00093 -0.00192 -0.00273
O37 -0.00418 0.00034 0.00709
O38 0.00137 -0.00224 0.00297
Na1 0.00073 -0.00034 0.00303
Na2 0.00075 -0.00003 -0.00116
Na3 -0.00665 0.00382 0.00618
Na4 0.00295 0.00082 -0.00802
Na5 0.00025 0.00059 -0.00088
Na6 0.00042 0.00043 0.00155
Hg1 -0.00111 0.00016 -0.00334
Hg2 0.00721 0.00534 0.00784
Hg3 -0.00338 0.00667 -0.00887
Hg4 0.00103 0.00592 0.00512

O15 moved by 0.01500 0.00000 -0.00001; energy -90413.031810
H1 -0.00415 0.00133 0.00365
H2 0.00141 0.00083 -0.00166
N1 0.31232 0.02548 0.20242
N2 -0.00054 0.00185 -0.00274
N3 0.00335 0.00400 -0.00634
N4 -0.00236 0.00013 0.00094
N5 0.00268 -0.00108 0.00317
N6 0.00454 -0.00231 0.00587
N7 -0.00067 0.00125 0.00014
N8 -0.00357 -0.00618 0.00962
N9 -0.00011 -0.00025 -0.00525
N10 -0.00114 -0.00282 -0.00588
N11 -0.00107 0.00167 0.00059
N12 -0.00037 0.00040 0.00134
O1 -0.00191 0.00330 -0.00239
O2 0.00013 -0.00118 0.00075
O3 -0.00027 -0.00098 0.00077
O4 0.00414 0.00188 -0.00248
O5 0.00074 0.00044 0.00102
O6 0.00032 -0.00059 0.00089
O7 -0.00172 -0.00017 -0.00120
O8 -0.00022 -0.00006 0.00015
O9 0.00015 -0.00087 0.00190
O10 0.09190 -0.03106 0.10779
O11 0.00098 0.00032 0.00034
O12 -0.00057 -0.00169 0.00372
O13 -0.00097 -0.00111 0.00167
O14 0.00019 -0.00044 0.00047
O15 -0.38816 -0.01598 -0.33986
O16 0.00109 -0.00088 0.00083
O17 0.00891 0.00106 -0.00483
O18 0.00069 -0.00140 -0.00076
O19 0.00152 0.00112 0.00444
O20 -0.00160 -0.00060 0.00192
O21 -0.00015 -0.00023 -0.00017
O22 0.00034 0.00099 0.00195
O23 -0.00263 0.00175 -0.00206
O24 -0.00084 0.00020 -0.00023
O25 0.00054 -0.00004 -0.00091
O26 -0.00095 0.00024 -0.00087
O27 0.00070 -0.00104 0.00063
O28 -0.00071 0.00032 -0.00192
O29 0.00121 0.00294 -0.00448
O30 0.00021 0.00059 0.00227
O31 0.00105 0.00046 0.00013
O32 0.00016 0.00168 0.00309
O33 0.00526 -0.00162 0.00329
O34 -0.00123 -0.00073 0.00089
O35 0.00035 -0.00049 -0.00170
O36 -0.03554 0.02812 0.03048
O37 -0.00201 -0.00059 0.00234
O38 0.00058 -0.00134 0.00133
Na1 0.00388 -0.00294 0.00040
Na2 0.00070 -0.00012 -0.00208
Na3 0.00201 0.00008 0.00133
Na4 0.00008 -0.00067 -0.00044
Na5 0.00136 0.00419 -0.00311
Na6 0.00739 -0.00376 0.00117
Hg1 0.00158 -0.00011 -0.00109
Hg2 -0.00335 -0.00248 -0.00635
Hg3 -0.00281 -0.00033 -0.00381
Hg4 -0.00281 -0.00043 -0.00111

O15 moved by -0.01500 0.00000 0.00001; energy -90413.031725
H1 -0.00011 0.00052 0.00162
H2 0.00285 0.00102 -0.00359
N1 -0.33064 -0.03027 -0.22645
N2 0.00230 0.00026 -0.00171
N3 0.00151 0.00234 -0.00087
N4 0.00059 0.00198 0.00358
N5 0.00198 -0.00149 0.00413
N6 0.00040 0.00262 -0.00466
N7 0.00027 0.00005 -0.00197
N8 0.00410 0.00742 -0.00790
N9 -0.00455 -0.00233 -0.00202
N10 0.00318 0.00173 0.00022
N11 -0.00380 0.00465 0.00663
N12 -0.00170 -0.00148 0.00433
O1 -0.00052 -0.00445 0.00368
O2 -0.00007 -0.00121 0.00180
O3 0.00189 0.00124 0.00005
O4 -0.00469 -0.00265 0.00045
O5 -0.00145 0.00023 0.00013
O6 0.00209 -0.00080 -0.00251
O7 0.00137 0.00099 -0.00115
O8 0.00024 0.00103 -0.00229
O9 -0.00048 -0.00045 0.00237
O10 -0.09295 0.03168 -0.11160
O11 -0.00106 -0.00112 -0.00118
O12 -0.00004 -0.00094 -0.00048
O13 -0.00044 -0.00100 0.00028
O14 -0.00079 -0.00149 -0.00195
O15 0.40333 0.02036 0.36509
O16 -0.00099 0.00008 0.00001
O17 -0.00874 -0.00343 0.00233
O18 -0.00109 0.00002 0.00151
O19 -0.00232 -0.00039 -0.00100
O20 0.00197 0.00142 0.00040
O21 0.00088 0.00091 -0.00098
O22 0.00025 -0.00361 -0.00517
O23 0.00168 -0.00092 0.00350
O24 -0.00078 0.00005 -0.00060
O25 0.00028 0.00077 -0.00252
O26 -0.00074 0.00125 -0.00250
O27 -0.00004 0.00022 0.00140
O28 -0.00098 -0.00098 0.00099
O29 -0.00082 -0.00433 0.00376
O30 0.00149 0.00090 0.00109
O31 0.00037 -0.00256 -0.00208
O32 -0.00017 -0.00072 -0.00096
O33 -0.00115 0.00065 -0.00514
O34 -0.00289 -0.00025 0.00090
O35 0.00000 -0.00082 -0.00261
O36 0.03917 -0.02881 -0.03101
O37 -0.00040 -0.00081 -0.00071
O38 0.00002 -0.00058 0.00011
Na1 -0.00330 0.00311 0.00032
Na2 -0.00069 -0.00058 0.00166
Na3 -0.00265 0.00055 -0.00032
Na4 -0.00007 -0.00003 0.00087
Na5 -0.00159 -0.00355 0.00257
Na6 -0.00676 0.00456 -0.00216
Hg1 0.00177 -0.00072 0.00208
Hg2 0.00476 0.00642 0.00710
Hg3 -0.00056 -0.00051 0.00286
Hg4 0.00129 0.00427 0.00031

O15 moved by 0.00000 0.01500 0.00000; energy -90413.033217
H1 -0.00226 0.00083 0.00375
H2 0.00181 0.00088 -0.00226
N1 0.02683 0.18662 0.07624
N2 0.00135 0.00073 -0.00439
N3 0.00261 0.00566 -0.00638
N4 -0.00112 0.00083 0.00152
N5 0.00251 -0.00086 0.00339
N6 0.00281 -0.00476 0.00546
N7 -0.00051 -0.00215 0.00272
N8 0.00012 0.00312 0.00513
N9 -0.00575 -0.00240 -0.00099
N10 0.00082 -0.00091 -0.00336
N11 -0.00155 0.00109 0.00135
N12 -0.00125 -0.00056 0.00261
O1 -0.00040 0.00567 -0.00373
O2 0.00129 0.00148 -0.00118
O3 0.00220 0.00191 0.00000
O4 -0.00145 -0.00189 -0.00133
O5 -0.00021 0.00029 0.00066
O6 0.00073 -0.00057 0.00016
O7 -0.00085 -0.00031 -0.00105
O8 0.00003 0.00058 -0.00095
O9 -0.00090 -0.00053 0.00366
O10 -0.05035 -0.03911 -0.04732
O11 0.00019 -0.00045 -0.00019
O12 -0.00051 -0.00186 0.00493
O13 -0.00043 -0.00189 0.00159
O14 -0.00020 -0.00072 -0.00022
O15 -0.01792 -0.20300 -0.13758
O16 -0.00030 0.00012 0.00090
O17 0.00363 -0.00129 -0.00351
O18 0.00029 -0.00014 -0.00033
O19 -0.00020 0.00026 0.00222
O20 0.00209 0.00398 -0.00179
O21 0.00049 0.00045 -0.00051
O22 0.00106 0.00086 0.00196
O23 -0.00182 0.00228 -0.00146
O24 -0.00097 -0.00030 -0.00034
O25 0.00051 0.00038 -0.00155
O26 -0.00103 0.00040 -0.00127
O27 -0.00028 0.00162 -0.00047
O28 0.00043 0.00267 -0.00103
O29 -0.00024 -0.00099 -0.00119
O30 0.00156 0.00073 0.00096
O31 0.00085 0.00021 -0.00049
O32 -0.00007 0.00059 0.00141
O33 0.00300 -0.00108 -0.00193
O34 -0.00173 0.00007 0.00084
O35 0.00007 -0.00057 -0.00177
O36 0.05020 0.02945 0.10997
O37 -0.00190 -0.00103 0.00222
O38 0.00037 -0.00127 0.00189
Na1 -0.00452 0.00852 -0.00026
Na2 0.00007 0.00029 -0.00088
Na3 0.00265 -0.00040 -0.00061
Na4 0.00012 -0.00077 -0.00012
Na5 0.00009 0.00004 0.00056
Na6 -0.00200 0.00475 -0.00104
Hg1 0.00126 -0.00069 0.00015
Hg2 -0.00768 0.00325 -0.00248
Hg3 -0.00165 -0.00020 -0.00120
Hg4 -0.00197 0.00012 -0.00109

O15 moved by 0.00000 -0.01500 0.00000; energy -90413.033212
H1 -0.00203 0.00103 0.00149
H2 0.00245 0.00097 -0.00298
N1 -0.03071 -0.18471 -0.07657
N2 0.00042 0.00137 -0.00014
N3 0.00226 0.00064 -0.00082
N4 -0.00066 0.00127 0.00297
N5 0.00216 -0.00171 0.00388
N6 0.00215 0.00504 -0.00419
N7 0.00010 0.00348 -0.00462
N8 0.00027 -0.00172 -0.00314
N9 0.00107 -0.00015 -0.00628
N10 0.00119 -0.00020 -0.00234
N11 -0.00333 0.00520 0.00582
N12 -0.00080 -0.00051 0.00303
O1 -0.00200 -0.00664 0.00489
O2 -0.00127 -0.00395 0.00377
O3 -0.00059 -0.00167 0.00082
O4 0.00075 0.00099 -0.00072
O5 -0.00048 0.00039 0.00049
O6 0.00168 -0.00082 -0.00177
O7 0.00047 0.00113 -0.00128
O8 -0.00002 0.00037 -0.00116
O9 0.00054 -0.00078 0.00065
O10 0.05223 0.03770 0.04877
O11 -0.00025 -0.00033 -0.00064
O12 -0.00009 -0.00077 -0.00174
O13 -0.00098 -0.00020 0.00036
O14 -0.00039 -0.00120 -0.00124
O15 0.01840 0.20240 0.13733
O16 0.00037 -0.00090 -0.00004
O17 -0.00357 -0.00115 0.00087
O18 -0.00069 -0.00125 0.00108
O19 -0.00059 0.00047 0.00125
O20 -0.00173 -0.00328 0.00416
O21 0.00023 0.00022 -0.00063
O22 -0.00042 -0.00343 -0.00512
O23 0.00085 -0.00143 0.00288
O24 -0.00065 0.00055 -0.00047
O25 0.00031 0.00034 -0.00186
O26 -0.00068 0.00107 -0.00208
O27 0.00095 -0.00249 0.00252
O28 -0.00209 -0.00327 0.00009
O29 0.00067 -0.00040 0.00041
O30 0.00015 0.00074 0.00241
O31 0.00057 -0.00229 -0.00145
O32 0.00006 0.00038 0.00074
O33 0.00112 0.00013 0.00018
O34 -0.00239 -0.00105 0.00093
O35 0.00028 -0.00074 -0.00253
O36 -0.04873 -0.03060 -0.11407
O37 -0.00051 -0.00036 -0.00059
O38 0.00022 -0.00066 -0.00041
Na1 0.00515 -0.00809 0.00100
Na2 -0.00006 -0.00099 0.00041
Na3 -0.00329 0.00101 0.00159
Na4 -0.00012 0.00007 0.00054
Na5 -0.00029 0.00071 -0.00118
Na6 0.00227 -0.00340 0.00022
Hg1 0.00210 -0.00014 0.00082
Hg2 0.00924 0.00057 0.00320
Hg3 -0.00171 -0.00063 0.00018
Hg4 0.00042 0.00371 0.00031

O15 moved by -0.00037 0.00000 0.01500; energy -90413.030958
H1 -0.00336 0.00114 0.00338
H2 0.00125 0.00071 -0.00070
N1 0.19146 0.07180 0.39809
N2 0.00157 0.00085 -0.00760
N3 0.00377 0.00572 -0.00932
N4 -0.00231 -0.00005 -0.00095
N5 0.00368 0.00004 0.00175
N6 0.00471 -0.00388 0.00626
N7 -0.00035 -0.00206 0.00369
N8 -0.00264 0.00120 0.01120
N9 0.00044 0.00369 -0.00490
N10 -0.00212 -0.00401 -0.00696
N11 -0.00033 0.00088 -0.00098
N12 -0.00026 0.00107 0.00018
O1 -0.00132 0.00161 -0.00252
O2 0.00190 0.00184 -0.00169
O3 -0.00164 -0.00247 0.00067
O4 -0.00076 -0.00223 -0.00318
O5 0.00137 0.00033 0.00115
O6 0.00034 -0.00054 0.00120
O7 -0.00158 -0.00037 -0.00077
O8 -0.00025 -0.00048 0.00106
O9 -0.00208 -0.00012 0.00584
O10 0.08551 -0.02509 0.02103
O11 0.00110 0.00021 0.00089
O12 -0.00117 -0.00244 0.00636
O13 -0.00088 -0.00177 0.00247
O14 0.00038 -0.00008 0.00157
O15 -0.32549 -0.13004 -0.50560
O16 -0.00117 0.00064 0.00153
O17 0.00385 -0.00103 -0.00657
O18 0.00188 0.00042 -0.00145
O19 0.00262 0.00148 0.00560
O20 -0.00134 -0.00430 0.00207
O21 -0.00025 -0.00021 0.00020
O22 0.00200 0.00271 0.00405
O23 -0.00318 0.00253 -0.00187
O24 -0.00114 -0.00010 0.00032
O25 0.00083 -0.00027 -0.00028
O26 -0.00123 -0.00029 -0.00037
O27 -0.00051 0.00143 -0.00102
O28 -0.00131 0.00056 -0.00206
O29 0.00153 0.00102 -0.00385
O30 -0.00016 -0.00200 0.00345
O31 0.00126 0.00135 0.00053
O32 0.00016 0.00219 0.00411
O33 0.00482 -0.00227 0.00281
O34 -0.00146 -0.00074 -0.00077
O35 -0.00006 -0.00055 -0.00055
O36 0.05053 0.08434 0.08489
O37 -0.00256 -0.00071 0.00393
O38 0.00034 -0.00151 0.00343
Na1 -0.00252 0.00185 0.00296
Na2 0.00021 -0.00001 -0.00519
Na3 0.00335 -0.00075 -0.00119
Na4 0.00002 -0.00091 -0.00113
Na5 0.00092 0.00244 -0.00253
Na6 0.00314 -0.00277 0.00378
Hg1 0.00274 0.00006 -0.00163
Hg2 -0.00917 -0.00063 -0.01141
Hg3 -0.00236 -0.00013 -0.00571
Hg4 -0.00272 0.00072 0.00230

O15 moved by 0.00037 0.00000 -0.01500; energy -90413.030815
H1 -0.00090 0.00071 0.00188
H2 0.00303 0.00114 -0.00457
N1 -0.22659 -0.08191 -0.43150
N2 0.00021 0.00125 0.00308
N3 0.00109 0.00054 0.00218
N4 0.00054 0.00216 0.00547
N5 0.00103 -0.00263 0.00551
N6 0.00019 0.00425 -0.00514
N7 -0.00008 0.00350 -0.00558
N8 0.00314 0.00025 -0.00933
N9 -0.00514 -0.00623 -0.00235
N10 0.00422 0.00296 0.00134
N11 -0.00455 0.00545 0.00825
N12 -0.00180 -0.00214 0.00548
O1 -0.00109 -0.00281 0.00384
O2 -0.00189 -0.00432 0.00428
O3 0.00327 0.00272 0.00014
O4 0.00004 0.00132 0.00115
O5 -0.00210 0.00034 0.00000
O6 0.00208 -0.00086 -0.00284
O7 0.00119 0.00120 -0.00151
O8 0.00027 0.00144 -0.00319
O9 0.00170 -0.00118 -0.00151
O10 -0.08562 0.02461 -0.01963
O11 -0.00118 -0.00100 -0.00173
O12 0.00057 -0.00017 -0.00321
O13 -0.00053 -0.00031 -0.00053
O14 -0.00098 -0.00184 -0.00306
O15 0.36071 0.14432 0.53807
O16 0.00122 -0.00143 -0.00068
O17 -0.00388 -0.00141 0.00398
O18 -0.00233 -0.00187 0.00220
O19 -0.00346 -0.00077 -0.00219
O20 0.00175 0.00511 0.00023
O21 0.00097 0.00089 -0.00135
O22 -0.00133 -0.00529 -0.00724
O23 0.00227 -0.00174 0.00335
O24 -0.00050 0.00037 -0.00113
O25 -0.00001 0.00100 -0.00315
O26 -0.00050 0.00177 -0.00299
O27 0.00121 -0.00234 0.00308
O28 -0.00038 -0.00122 0.00115
O29 -0.00112 -0.00243 0.00311
O30 0.00186 0.00346 -0.00008
O31 0.00014 -0.00345 -0.00250
O32 -0.00018 -0.00124 -0.00199
O33 -0.00070 0.00130 -0.00459
O34 -0.00268 -0.00025 0.00256
O35 0.00041 -0.00077 -0.00376
O36 -0.05056 -0.08866 -0.08860
O37 0.00016 -0.00068 -0.00234
O38 0.00025 -0.00042 -0.00195
Na1 0.00285 -0.00124 -0.00238
Na2 -0.00024 -0.00070 0.00477
Na3 -0.00406 0.00135 0.00218
Na4 -0.00001 0.00022 0.00156
Na5 -0.00116 -0.00174 0.00197
Na6 -0.00254 0.00350 -0.00479
Hg1 0.00062 -0.00090 0.00261
Hg2 0.01082 0.00444 0.01232
Hg3 -0.00098 -0.00071 0.00473
Hg4 0.00122 0.00314 -0.00308

O18 moved by 0.01500 0.00000 -0.00001; energy -90413.033970
H1 -0.00160 0.00123 0.00234
H2 0.00108 0.00122 0.00755
N1 -0.00187 -0.00357 -0.00490
N2 0.00270 0.00017 -0.00233
N3 0.00238 0.00243 -0.00250
N4 0.00051 0.00183 0.00414
N5 0.00205 -0.00124 0.00379
N6 0.00010 -0.00192 -0.00023
N7 0.14856 -0.06826 -0.06105
N8 0.00212 0.00613 0.00057
N9 -0.00010 -0.00225 -0.00498
N10 -0.00007 0.00007 -0.00195
N11 -0.00289 0.00243 0.00380
N12 -0.00179 -0.00138 0.00426
O1 -0.00003 0.00049 0.00062
O2 -0.03289 -0.01402 -0.03403
O3 0.00031 0.00070 0.00121
O4 0.00208 -0.00601 -0.00107
O5 0.00032 -0.00036 0.00029
O6 0.00155 -0.00034 -0.00128
O7 0.00011 0.00049 -0.00124
O8 0.00032 0.00085 -0.00173
O9 -0.00074 -0.00052 0.00253
O10 0.00048 -0.00015 0.00088
O11 -0.00091 -0.00074 -0.00114
O12 0.00021 -0.00091 0.00069
O13 -0.00071 -0.00085 0.00075
O14 -0.00053 -0.00175 -0.00238
O15 0.00135 0.00090 0.00142
O16 -0.00105 0.00071 0.00000
O17 -0.00004 -0.00186 -0.00152
O18 -0.10108 0.11856 0.10982
O19 -0.00017 0.00009 0.00147
O20 0.00017 -0.00001 0.00362
O21 0.00078 0.00030 -0.00123
O22 0.00075 -0.00114 -0.00171
O23 0.00049 0.00087 0.00204
O24 -0.00073 0.00002 -0.00045
O25 0.00037 0.00060 -0.00232
O26 -0.00084 0.00079 -0.00186
O27 -0.03227 -0.03954 -0.00683
O28 0.00159 0.00149 0.00021
O29 -0.00189 -0.00361 0.00145
O30 -0.00010 0.00098 0.00147
O31 0.00144 -0.00043 -0.00118
O32 0.00026 0.00015 0.00029
O33 0.00193 -0.00113 -0.00126
O34 0.00719 0.00602 -0.01777
O35 -0.00017 -0.00045 -0.00314
O36 0.00656 0.00489 -0.00100
O37 -0.00097 -0.00065 0.00020
O38 -0.00017 -0.00063 0.00023
Na1 -0.00196 0.00134 0.00055
Na2 -0.00008 -0.00054 -0.00015
Na3 -0.00117 0.00064 0.00007
Na4 -0.00009 -0.00023 0.00046
Na5 -0.00205 0.00101 0.00058
Na6 -0.00071 0.00090 -0.00149
Hg1 0.00403 0.00020 0.00453
Hg2 0.00174 -0.00125 0.00137
Hg3 -0.00138 -0.00036 0.00064
Hg4 -0.00248 -0.00238 -0.00117

O18 moved by -0.01500 0.00000 0.00001; energy -90413.033957
H1 -0.00268 0.00062 0.00293
H2 0.00326 0.00064 -0.01297
N1 -0.00298 0.00381 0.00363
N2 -0.00094 0.00194 -0.00220
N3 0.00249 0.00389 -0.00474
N4 -0.00233 0.00026 0.00034
N5 0.00263 -0.00133 0.00348
N6 0.00492 0.00229 0.00154
N7 -0.15115 0.07093 0.06041
N8 -0.00174 -0.00484 0.00129
N9 -0.00450 -0.00030 -0.00231
N10 0.00215 -0.00116 -0.00373
N11 -0.00197 0.00388 0.00338
N12 -0.00027 0.00034 0.00134
O1 -0.00242 -0.00166 0.00064
O2 0.03206 0.01183 0.03700
O3 0.00130 -0.00047 -0.00040
O4 -0.00281 0.00528 -0.00097
O5 -0.00106 0.00105 0.00087
O6 0.00086 -0.00105 -0.00033
O7 -0.00050 0.00033 -0.00109
O8 -0.00031 0.00009 -0.00036
O9 0.00039 -0.00080 0.00179
O10 0.00116 -0.00046 0.00002
O11 0.00086 -0.00005 0.00031
O12 -0.00083 -0.00173 0.00255
O13 -0.00070 -0.00125 0.00121
O14 -0.00006 -0.00015 0.00093
O15 -0.00042 -0.00008 -0.00284
O16 0.00114 -0.00153 0.00086
O17 0.00001 -0.00056 -0.00105
O18 0.10451 -0.12211 -0.11115
O19 -0.00065 0.00065 0.00196
O20 0.00022 0.00082 -0.00122
O21 -0.00006 0.00037 0.00009
O22 -0.00015 -0.00148 -0.00150
O23 -0.00154 -0.00005 -0.00066
O24 -0.00090 0.00023 -0.00036
O25 0.00046 0.00012 -0.00107
O26 -0.00087 0.00070 -0.00150
O27 0.03218 0.03917 0.00904
O28 -0.00341 -0.00222 -0.00118
O29 0.00235 0.00224 -0.00223
O30 0.00181 0.00050 0.00189
O31 -0.00004 -0.00168 -0.00077
O32 -0.00028 0.00082 0.00185
O33 0.00220 0.00015 -0.00052
O34 -0.01154 -0.00715 0.02005
O35 0.00054 -0.00087 -0.00116
O36 -0.00398 -0.00585 -0.00035
O37 -0.00145 -0.00074 0.00145
O38 0.00077 -0.00130 0.00126
Na1 0.00219 -0.00066 0.00001
Na2 0.00007 -0.00016 -0.00029
Na3 0.00052 -0.00003 0.00096
Na4 0.00010 -0.00048 -0.00005
Na5 0.00188 -0.00038 -0.00119
Na6 0.00141 -0.00030 0.00053
Hg1 -0.00069 -0.00105 -0.00362
Hg2 -0.00017 0.00521 -0.00056
Hg3 -0.00199 -0.00048 -0.00165
Hg4 0.00097 0.00629 0.00039

O18 moved by 0.00000 0.01500 0.00000; energy -90413.030475
H1 -0.00263 0.00014 0.00246
H2 0.01097 0.01503 -0.01503
N1 0.00012 -0.00659 -0.00425
N2 0.00020 0.00145 -0.00244
N3 0.00204 0.00461 -0.00529
N4 -0.00176 0.00055 0.00043
N5 0.00268 -0.00165 0.00345
N6 0.00676 0.00306 0.00373
N7 -0.07218 0.42110 0.17049
N8 -0.00215 -0.00973 0.00149
N9 -0.00113 0.00454 -0.00574
N10 0.00165 -0.00138 -0.00398
N11 -0.00217 0.00374 0.00344
N12 -0.00117 0.00094 0.00039
O1 -0.00358 -0.00121 0.00024
O2 -0.01011 -0.03111 0.05939
O3 -0.00073 -0.00227 -0.00063
O4 -0.00324 0.00762 -0.00050
O5 -0.00074 0.00054 0.00099
O6 0.00104 -0.00086 -0.00050
O7 -0.00060 0.00064 -0.00113
O8 -0.00006 -0.00043 0.00027
O9 0.00005 -0.00039 0.00194
O10 -0.00047 0.00391 -0.00095
O11 0.00070 -0.00035 0.00060
O12 -0.00106 -0.00248 0.00314
O13 -0.00033 -0.00150 0.00114
O14 -0.00006 -0.00038 0.00049
O15 -0.00022 0.00096 0.00043
O16 0.00044 -0.00088 0.00073
O17 0.00025 0.00064 -0.00065
O18 0.11348 -0.56055 -0.27214
O19 -0.00033 0.00066 0.00225
O20 -0.00045 -0.00069 0.00304
O21 0.00027 0.00048 0.00014
O22 0.00007 -0.00127 -0.00164
O23 -0.00407 0.00012 -0.00109
O24 -0.00112 0.00045 -0.00032
O25 0.00097 -0.00003 -0.00016
O26 -0.00087 0.00095 -0.00154
O27 -0.04031 0.15092 0.05065
O28 -0.00356 -0.00315 -0.00219
O29 0.00312 0.00412 -0.00293
O30 0.00203 -0.00159 0.00228
O31 0.00045 -0.00147 -0.00073
O32 -0.00018 0.00106 0.00198
O33 0.00126 0.00179 -0.00159
O34 -0.00590 -0.00856 0.00417
O35 0.00048 -0.00098 -0.00111
O36 0.00396 0.00663 -0.00171
O37 -0.00136 -0.00083 0.00182
O38 0.00051 -0.00108 0.00099
Na1 0.00149 0.00004 -0.00035
Na2 -0.00009 -0.00059 -0.00080
Na3 -0.00004 0.00071 0.00143
Na4 0.00009 -0.00046 -0.00024
Na5 0.00305 -0.00326 -0.00497
Na6 0.00365 -0.00238 0.00397
Hg1 0.00191 0.00011 -0.00247
Hg2 0.00250 0.00820 0.00829
Hg3 -0.00184 -0.00062 -0.00122
Hg4 -0.00167 0.00304 0.00204

O18 moved by 0.00000 -0.01500 0.00000; energy -90413.030288
H1 -0.00163 0.00172 0.00280
H2 -0.00730 -0.01302 0.01049
N1 -0.00509 0.00697 0.00296
N2 0.00162 0.00062 -0.00208
N3 0.00282 0.00170 -0.00187
N4 0.00002 0.00157 0.00411
N5 0.00198 -0.00093 0.00385
N6 -0.00190 -0.00286 -0.00254
N7 0.08335 -0.45562 -0.20325
N8 0.00254 0.01114 0.00027
N9 -0.00351 -0.00702 -0.00148
N10 0.00038 0.00032 -0.00165
N11 -0.00271 0.00252 0.00374
N12 -0.00090 -0.00204 0.00529
O1 0.00121 0.00010 0.00103
O2 0.01003 0.02973 -0.05661
O3 0.00230 0.00250 0.00143
O4 0.00250 -0.00846 -0.00152
O5 0.00004 0.00012 0.00015
O6 0.00138 -0.00052 -0.00112
O7 0.00024 0.00019 -0.00122
O8 0.00009 0.00140 -0.00242
O9 -0.00042 -0.00092 0.00239
O10 0.00222 -0.00459 0.00191
O11 -0.00079 -0.00046 -0.00146
O12 0.00045 -0.00013 0.00005
O13 -0.00107 -0.00060 0.00080
O14 -0.00054 -0.00156 -0.00200
O15 0.00120 -0.00015 -0.00182
O16 -0.00039 0.00011 0.00011
O17 -0.00028 -0.00307 -0.00185
O18 -0.12747 0.60066 0.30605
O19 -0.00049 0.00006 0.00117
O20 0.00083 0.00150 -0.00074
O21 0.00046 0.00022 -0.00130
O22 0.00055 -0.00133 -0.00155
O23 0.00319 0.00072 0.00254
O24 -0.00050 -0.00020 -0.00050
O25 -0.00016 0.00078 -0.00328
O26 -0.00084 0.00054 -0.00184
O27 0.04325 -0.15895 -0.05149
O28 0.00194 0.00257 0.00128
O29 -0.00273 -0.00556 0.00222
O30 -0.00032 0.00305 0.00109
O31 0.00097 -0.00059 -0.00122
O32 0.00017 -0.00011 0.00012
O33 0.00284 -0.00272 -0.00029
O34 0.00215 0.00770 -0.00280
O35 -0.00013 -0.00035 -0.00321
O36 -0.00141 -0.00778 0.00043
O37 -0.00104 -0.00056 -0.00021
O38 0.00007 -0.00084 0.00048
Na1 -0.00126 0.00069 0.00089
Na2 0.00009 -0.00011 0.00038
Na3 -0.00064 -0.00007 -0.00042
Na4 -0.00008 -0.00024 0.00068
Na5 -0.00330 0.00393 0.00449
Na6 -0.00303 0.00300 -0.00509
Hg1 0.00147 -0.00093 0.00357
Hg2 -0.00102 -0.00425 -0.00735
Hg3 -0.00151 -0.00022 0.00030
Hg4 0.00012 0.00064 -0.00290

O18 moved by -0.00037 0.00000 0.01500; energy -90413.031388
H1 -0.00324 0.00088 0.00393
H2 0.01582 -0.00004 -0.01647
N1 -0.00271 0.00036 0.00156
N2 -0.00135 0.00249 -0.00494
N3 0.00297 0.00557 -0.00893
N4 -0.00425 -0.00097 -0.00311
N5 0.00250 -0.00106 0.00360
N6 0.00683 0.00070 0.00640
N7 -0.06456 0.17495 0.34385
N8 -0.00076 -0.00424 0.00438
N9 -0.00245 -0.00229 -0.00535
N10 0.00274 -0.00245 -0.00570
N11 -0.00129 0.00476 0.00221
N12 -0.00009 0.00306 -0.00327
O1 -0.00287 0.00018 -0.00165
O2 -0.03798 0.07830 0.13580
O3 0.00247 0.00028 0.00134
O4 -0.00077 0.00179 -0.00226
O5 -0.00146 0.00136 0.00144
O6 0.00044 -0.00139 0.00053
O7 -0.00058 0.00037 -0.00146
O8 -0.00057 -0.00153 0.00233
O9 -0.00011 -0.00071 0.00321
O10 0.00078 0.00030 -0.00108
O11 0.00236 0.00024 0.00187
O12 -0.00227 -0.00338 0.00526
O13 -0.00077 -0.00210 0.00237
O14 0.00058 0.00098 0.00339
O15 -0.00070 -0.00031 -0.00267
O16 0.00140 -0.00201 0.00160
O17 -0.00023 -0.00079 -0.00307
O18 0.10888 -0.27918 -0.44073
O19 -0.00033 0.00128 0.00288
O20 -0.00010 0.00021 0.00287
O21 -0.00058 0.00024 0.00128
O22 -0.00030 -0.00150 -0.00093
O23 -0.00462 0.00120 -0.00288
O24 -0.00082 0.00008 -0.00033
O25 0.00134 -0.00044 0.00170
O26 -0.00072 0.00070 -0.00131
O27 -0.00079 0.02308 -0.04755
O28 -0.00398 -0.00256 -0.00321
O29 0.00211 0.00195 -0.00300
O30 0.00148 0.00028 0.00244
O31 -0.00036 -0.00240 -0.00011
O32 -0.00056 0.00156 0.00341
O33 0.00205 -0.00075 -0.00011
O34 -0.02349 -0.01100 0.02509
O35 0.00077 -0.00103 0.00060
O36 -0.00110 -0.00118 -0.00369
O37 -0.00208 -0.00061 0.00372
O38 0.00111 -0.00177 0.00308
Na1 0.00180 -0.00109 0.00076
Na2 -0.00018 -0.00040 -0.00153
Na3 0.00005 0.00059 0.00176
Na4 0.00019 -0.00088 -0.00103
Na5 0.00285 -0.00429 -0.00063
Na6 0.00106 0.00019 0.00185
Hg1 0.00060 -0.00085 -0.00944
Hg2 0.00574 0.01675 0.00156
Hg3 -0.00250 -0.00038 -0.00420
Hg4 0.00261 0.00893 0.00249

O18 moved by 0.00037 0.00000 -0.01500; energy -90413.031278
H1 -0.00104 0.00096 0.00131
H2 -0.01117 0.00174 0.01089
N1 -0.00218 0.00002 -0.00264
N2 0.00309 -0.00037 0.00045
N3 0.00191 0.00072 0.00174
N4 0.00248 0.00306 0.00760
N5 0.00219 -0.00150 0.00365
N6 -0.00188 -0.00039 -0.00522
N7 0.07061 -0.19682 -0.36062
N8 0.00118 0.00559 -0.00243
N9 -0.00221 -0.00033 -0.00186
N10 -0.00065 0.00136 0.00003
N11 -0.00357 0.00158 0.00500
N12 -0.00197 -0.00414 0.00894
O1 0.00043 -0.00134 0.00292
O2 0.03994 -0.08507 -0.13930
O3 -0.00078 -0.00003 -0.00050
O4 0.00012 -0.00266 0.00018
O5 0.00072 -0.00067 -0.00029
O6 0.00197 -0.00001 -0.00215
O7 0.00019 0.00045 -0.00085
O8 0.00059 0.00250 -0.00445
O9 -0.00023 -0.00061 0.00107
O10 0.00089 -0.00093 0.00199
O11 -0.00244 -0.00103 -0.00271
O12 0.00167 0.00077 -0.00206
O13 -0.00064 0.00001 -0.00042
O14 -0.00117 -0.00290 -0.00484
O15 0.00161 0.00112 0.00115
O16 -0.00130 0.00119 -0.00075
O17 0.00019 -0.00164 0.00044
O18 -0.11695 0.30423 0.46118
O19 -0.00050 -0.00054 0.00054
O20 0.00049 0.00061 -0.00054
O21 0.00130 0.00042 -0.00244
O22 0.00091 -0.00114 -0.00230
O23 0.00367 -0.00038 0.00434
O24 -0.00080 0.00018 -0.00047
O25 -0.00052 0.00116 -0.00513
O26 -0.00099 0.00077 -0.00204
O27 0.00109 -0.02236 0.05062
O28 0.00231 0.00192 0.00228
O29 -0.00166 -0.00334 0.00223
O30 0.00024 0.00119 0.00092
O31 0.00175 0.00028 -0.00185
O32 0.00054 -0.00060 -0.00127
O33 0.00209 -0.00024 -0.00163
O34 0.01843 0.00970 -0.02245
O35 -0.00043 -0.00029 -0.00489
O36 0.00344 -0.00006 0.00243
O37 -0.00034 -0.00078 -0.00210
O38 -0.00051 -0.00016 -0.00161
Na1 -0.00155 0.00176 -0.00017
Na2 0.00018 -0.00030 0.00111
Na3 -0.00072 0.00003 -0.00078
Na4 -0.00018 0.00019 0.00144
Na5 -0.00305 0.00501 -0.00004
Na6 -0.00035 0.00041 -0.00277
Hg1 0.00273 -0.00001 0.01035
Hg2 -0.00414 -0.01287 -0.00127
Hg3 -0.00085 -0.00045 0.00318
Hg4 -0.00411 -0.00497 -0.00318

O19 moved by 0.01500 0.00000 -0.00001; energy -90413.030339
H1 -0.00184 0.00076 0.00215
H2 0.00147 0.00104 -0.00231
N1 -0.00576 -0.00084 -0.00401
N2 0.00015 -0.00216 0.00171
N3 -0.00112 0.00657 0.00005
N4 0.00190 0.00362 0.00139
N5 0.00426 -0.00206 0.00225
N6 0.00225 0.00054 -0.00013
N7 -0.00015 0.00083 -0.00145
N8 0.00014 0.00111 -0.00033
N9 -0.00738 -0.00392 -0.00030
N10 0.44347 0.11238 0.20219
N11 -0.00438 0.00440 0.00943
N12 -0.00227 -0.00010 0.00169
O1 -0.00142 -0.00088 0.00096
O2 0.00016 -0.00119 0.00151
O3 0.00280 0.00279 -0.00112
O4 -0.00060 -0.00064 -0.00061
O5 0.16587 0.02074 0.06420
O6 0.00263 -0.00026 -0.00342
O7 -0.00153 0.00059 -0.00015
O8 0.00053 -0.00028 -0.00067
O9 0.00115 -0.00014 0.00121
O10 0.00300 -0.00110 0.00163
O11 -0.00129 -0.00247 0.00131
O12 0.00096 -0.00095 -0.00112
O13 0.00124 -0.00296 0.00022
O14 -0.00265 -0.00138 -0.00013
O15 0.00239 0.00061 0.00235
O16 0.00042 0.00000 -0.00059
O17 -0.00085 -0.00136 -0.00053
O18 0.00003 -0.00062 0.00046
O19 -0.59205 -0.16069 -0.29014
O20 0.00541 0.00203 0.00027
O21 0.00123 0.00069 -0.00041
O22 0.00094 -0.00636 -0.00229
O23 -0.00034 0.00031 0.00115
O24 -0.00155 0.00079 0.00085
O25 0.00124 -0.00002 -0.00082
O26 -0.00152 0.00077 -0.00100
O27 0.00045 -0.00059 0.00121
O28 -0.00108 -0.00009 -0.00030
O29 0.00016 -0.00128 0.00057
O30 0.00530 0.00133 0.00171
O31 -0.00049 -0.00137 -0.00250
O32 -0.02872 0.02915 0.03849
O33 0.00250 -0.00068 0.00007
O34 -0.00382 -0.00302 -0.00238
O35 -0.00073 -0.00106 -0.00128
O36 0.00180 0.00042 0.00094
O37 0.00175 -0.00193 -0.00466
O38 0.00136 0.00227 -0.00130
Na1 0.00228 -0.00199 -0.00593
Na2 0.00653 -0.00367 -0.00327
Na3 0.00018 0.00037 -0.00010
Na4 0.00026 -0.00099 0.00132
Na5 -0.00018 0.00035 -0.00088
Na6 -0.00071 0.00051 -0.00070
Hg1 -0.00031 0.01075 0.00233
Hg2 -0.00095 0.00221 -0.00076
Hg3 -0.00477 -0.00412 -0.00759
Hg4 0.00230 0.00328 -0.00040

O19 moved by -0.01500 0.00000 0.00001; energy -90413.030532
H1 -0.00242 0.00109 0.00310
H2 0.00280 0.00081 -0.00294
N1 0.00083 0.00116 0.00280
N2 0.00166 0.00419 -0.00621
N3 0.00598 -0.00026 -0.00726
N4 -0.00365 -0.00149 0.00308
N5 0.00039 -0.00049 0.00503
N6 0.00267 -0.00023 0.00133
N7 -0.00026 0.00052 -0.00041
N8 0.00027 0.00024 0.00214
N9 0.00271 0.00136 -0.00699
N10 -0.40995 -0.09702 -0.18009
N11 -0.00051 0.00190 -0.00222
N12 0.00024 -0.00095 0.00391
O1 -0.00099 -0.00028 0.00031
O2 -0.00012 -0.00124 0.00106
O3 -0.00118 -0.00255 0.00194
O4 -0.00008 -0.00022 -0.00142
O5 -0.15912 -0.01873 -0.05951
O6 -0.00020 -0.00112 0.00179
O7 0.00118 0.00023 -0.00218
O8 -0.00051 0.00120 -0.00142
O9 -0.00152 -0.00114 0.00313
O10 -0.00132 0.00046 -0.00071
O11 0.00120 0.00168 -0.00213
O12 -0.00157 -0.00167 0.00435
O13 -0.00264 0.00087 0.00175
O14 0.00201 -0.00056 -0.00133
O15 -0.00145 0.00022 -0.00382
O16 -0.00039 -0.00077 0.00143
O17 0.00080 -0.00108 -0.00199
O18 -0.00045 -0.00079 0.00028
O19 0.55495 0.14326 0.26219
O20 -0.00506 -0.00125 0.00201
O21 -0.00053 -0.00003 -0.00073
O22 -0.00031 0.00375 -0.00093
O23 -0.00060 0.00051 0.00030
O24 -0.00005 -0.00053 -0.00169
O25 -0.00042 0.00074 -0.00258
O26 -0.00017 0.00071 -0.00237
O27 0.00022 -0.00027 0.00083
O28 -0.00060 -0.00055 -0.00062
O29 0.00025 -0.00014 -0.00128
O30 -0.00357 0.00014 0.00164
O31 0.00191 -0.00072 0.00055
O32 0.02736 -0.02863 -0.03709
O33 0.00161 -0.00030 -0.00183
O34 -0.00037 0.00206 0.00411
O35 0.00107 -0.00026 -0.00301
O36 0.00062 -0.00158 -0.00222
O37 -0.00419 0.00052 0.00635
O38 -0.00080 -0.00415 0.00280
Na1 -0.00221 0.00271 0.00660
Na2 -0.00774 0.00361 0.00343
Na3 -0.00085 0.00025 0.00110
Na4 -0.00026 0.00030 -0.00089
Na5 -0.00004 0.00034 0.00031
Na6 0.00137 0.00011 -0.00029
Hg1 0.00373 -0.01136 -0.00127
Hg2 0.00249 0.00164 0.00154
Hg3 0.00158 0.00329 0.00661
Hg4 -0.00382 0.00058 -0.00037

O19 moved by 0.00000 0.01500 0.00000; energy -90413.033298
H1 -0.00183 0.00067 0.00188
H2 0.00198 0.00176 -0.00305
N1 -0.00391 0.00008 -0.00218
N2 0.00234 -0.00048 0.00124
N3 0.00046 0.00592 -0.00173
N4 0.00286 0.00416 0.00475
N5 0.00509 -0.00317 0.00182
N6 0.00153 -0.00011 -0.00034
N7 0.00003 0.00026 -0.00251
N8 0.00057 0.00150 -0.00041
N9 -0.00473 -0.00408 -0.00282
N10 0.11591 0.19633 0.11428
N11 -0.00529 -0.00131 0.00375
N12 -0.00319 -0.00157 0.00413
O1 -0.00107 -0.00050 0.00101
O2 0.00005 -0.00129 0.00221
O3 0.00150 0.00210 -0.00043
O4 -0.00048 -0.00070 -0.00044
O5 0.00361 -0.04418 -0.00598
O6 0.00209 0.00100 -0.00236
O7 -0.00226 0.00099 0.00025
O8 0.00055 0.00114 -0.00244
O9 0.00035 -0.00072 -0.00011
O10 0.00172 -0.00072 0.00109
O11 -0.00171 -0.00384 -0.00019
O12 0.00045 -0.00131 -0.00003
O13 0.00044 -0.00273 0.00055
O14 -0.00215 -0.00199 -0.00299
O15 0.00122 0.00030 0.00041
O16 -0.00075 0.00070 -0.00069
O17 0.00005 -0.00123 -0.00095
O18 -0.00049 -0.00040 0.00127
O19 -0.15426 -0.19173 -0.21022
O20 0.00273 0.00136 0.00142
O21 0.00195 0.00134 -0.00078
O22 0.00015 0.00368 -0.00152
O23 -0.00006 0.00043 0.00137
O24 -0.00302 0.00098 0.00238
O25 0.00079 0.00069 -0.00189
O26 -0.00222 0.00133 -0.00039
O27 0.00027 -0.00045 0.00150
O28 -0.00041 0.00008 0.00009
O29 -0.00003 -0.00111 0.00042
O30 0.00292 0.00179 0.00215
O31 0.00209 0.00235 -0.00090
O32 0.05043 0.03022 0.09811
O33 0.00309 -0.00046 -0.00002
O34 -0.00437 0.00197 0.00170
O35 -0.00040 -0.00086 -0.00276
O36 0.00144 -0.00038 0.00013
O37 0.00069 -0.00215 -0.00229
O38 0.00126 0.00020 -0.00269
Na1 -0.00089 0.00241 0.00418
Na2 -0.00786 0.00565 0.00424
Na3 -0.00009 0.00079 -0.00010
Na4 0.00018 -0.00132 0.00118
Na5 -0.00004 -0.00006 -0.00082
Na6 0.00022 -0.00007 -0.00056
Hg1 0.00390 -0.00119 0.00398
Hg2 -0.00026 0.00317 -0.00058
Hg3 -0.01184 -0.00517 -0.00574
Hg4 -0.00126 -0.00004 -0.00055

O19 moved by 0.00000 -0.01500 0.00000; energy -90413.033280
H1 -0.00244 0.00118 0.00338
H2 0.00230 0.00007 -0.00222
N1 -0.00101 0.00023 0.00099
N2 -0.00056 0.00261 -0.00576
N3 0.00441 0.00037 -0.00544
N4 -0.00465 -0.00210 -0.00026
N5 -0.00041 0.00059 0.00546
N6 0.00341 0.00042 0.00154
N7 -0.00044 0.00109 0.00065
N8 -0.00015 -0.00015 0.00224
N9 0.00006 0.00154 -0.00446
N10 -0.10942 -0.19828 -0.11603
N11 0.00046 0.00764 0.00341
N12 0.00112 0.00049 0.00154
O1 -0.00135 -0.00065 0.00027
O2 -0.00001 -0.00113 0.00036
O3 0.00012 -0.00186 0.00125
O4 -0.00019 -0.00015 -0.00159
O5 -0.00549 0.04455 0.00667
O6 0.00030 -0.00243 0.00077
O7 0.00188 -0.00016 -0.00257
O8 -0.00053 -0.00017 0.00029
O9 -0.00070 -0.00061 0.00441
O10 -0.00005 0.00008 -0.00016
O11 0.00166 0.00306 -0.00067
O12 -0.00106 -0.00131 0.00324
O13 -0.00185 0.00066 0.00140
O14 0.00161 0.00006 0.00154
O15 -0.00029 0.00051 -0.00188
O16 0.00080 -0.00151 0.00155
O17 -0.00008 -0.00119 -0.00162
O18 0.00007 -0.00100 -0.00054
O19 0.14931 0.19382 0.20778
O20 -0.00237 -0.00055 0.00092
O21 -0.00122 -0.00066 -0.00037
O22 0.00041 -0.00615 -0.00172
O23 -0.00088 0.00039 0.00008
O24 0.00138 -0.00072 -0.00317
O25 0.00003 0.00004 -0.00154
O26 0.00051 0.00016 -0.00297
O27 0.00041 -0.00041 0.00053
O28 -0.00128 -0.00073 -0.00102
O29 0.00045 -0.00030 -0.00116
O30 -0.00126 -0.00031 0.00121
O31 -0.00068 -0.00449 -0.00105
O32 -0.04935 -0.02946 -0.09351
O33 0.00105 -0.00052 -0.00174
O34 0.00032 -0.00298 0.00008
O35 0.00075 -0.00046 -0.00153
O36 0.00098 -0.00078 -0.00140
O37 -0.00311 0.00078 0.00391
O38 -0.00065 -0.00216 0.00416
Na1 0.00109 -0.00160 -0.00369
Na2 0.00771 -0.00641 -0.00463
Na3 -0.00058 -0.00017 0.00110
Na4 -0.00017 0.00064 -0.00076
Na5 -0.00018 0.00075 0.00025
Na6 0.00045 0.00069 -0.00045
Hg1 -0.00058 0.00027 -0.00301
Hg2 0.00179 0.00069 0.00137
Hg3 0.00841 0.00430 0.00484
Hg4 -0.00027 0.00390 -0.00025

O19 moved by -0.00037 0.00000 0.01500; energy -90413.031873
H1 -0.00137 0.00050 0.00104
H2 0.00203 0.00111 -0.00312
N1 -0.00638 -0.00154 -0.00534
N2 0.00247 -0.00049 0.00505
N3 0.00215 0.00440 -0.00389
N4 0.00243 0.00347 0.00305
N5 0.00623 -0.00191 0.00007
N6 0.00079 0.00032 -0.00142
N7 0.00010 0.00031 -0.00359
N8 0.00049 0.00083 -0.00447
N9 -0.00629 -0.00436 -0.00124
N10 0.19385 0.10865 0.30486
N11 -0.00480 0.00342 0.01255
N12 -0.00465 -0.00157 0.00410
O1 -0.00085 -0.00097 0.00147
O2 0.00003 -0.00143 0.00293
O3 0.00223 0.00263 -0.00090
O4 -0.00069 -0.00041 0.00053
O5 0.03018 -0.00182 -0.03951
O6 0.00310 0.00065 -0.00501
O7 -0.00290 0.00073 0.00133
O8 0.00083 0.00108 -0.00288
O9 0.00070 -0.00143 -0.00167
O10 0.00334 -0.00125 0.00229
O11 -0.00128 -0.00318 0.00005
O12 -0.00034 -0.00166 0.00258
O13 -0.00021 -0.00209 0.00105
O14 -0.00167 -0.00097 -0.00165
O15 0.00314 0.00089 0.00315
O16 0.00045 0.00155 -0.00199
O17 -0.00125 -0.00233 0.00268
O18 -0.00046 -0.00016 0.00154
O19 -0.27218 -0.21100 -0.39153
O20 0.00391 0.00177 0.00045
O21 0.00291 0.00201 -0.00058
O22 0.00189 -0.00624 -0.00479
O23 0.00034 0.00026 0.00217
O24 -0.00334 0.00066 0.00265
O25 0.00127 0.00055 -0.00160
O26 -0.00326 0.00085 0.00085
O27 0.00025 -0.00070 0.00182
O28 -0.00024 0.00038 0.00046
O29 -0.00041 -0.00225 0.00300
O30 0.00367 0.00172 0.00127
O31 0.00011 -0.00142 -0.00310
O32 0.07028 0.09672 0.10311
O33 0.00282 -0.00060 0.00072
O34 -0.00433 0.00203 -0.00044
O35 -0.00036 -0.00112 -0.00206
O36 0.00194 0.00084 0.00181
O37 -0.00289 -0.00160 0.00229
O38 0.00192 0.00217 -0.00518
Na1 -0.00318 0.00482 0.01770
Na2 -0.00887 0.00449 0.00699
Na3 -0.00014 0.00068 -0.00118
Na4 0.00031 -0.00077 0.00110
Na5 -0.00002 -0.00003 -0.00150
Na6 -0.00050 0.00042 -0.00049
Hg1 0.00189 0.00081 0.00514
Hg2 -0.00029 0.00310 -0.00263
Hg3 -0.01484 -0.00392 -0.01030
Hg4 -0.00003 0.00242 0.00024

O19 moved by 0.00037 0.00000 -0.01500; energy -90413.031864
H1 -0.00290 0.00134 0.00421
H2 0.00225 0.00075 -0.00214
N1 0.00144 0.00186 0.00413
N2 -0.00070 0.00265 -0.00954
N3 0.00267 0.00191 -0.00320
N4 -0.00415 -0.00134 0.00155
N5 -0.00153 -0.00064 0.00718
N6 0.00415 -0.00001 0.00263
N7 -0.00051 0.00104 0.00175
N8 -0.00007 0.00054 0.00634
N9 0.00166 0.00180 -0.00606
N10 -0.17341 -0.10072 -0.30120
N11 -0.00005 0.00291 -0.00537
N12 0.00252 0.00047 0.00160
O1 -0.00157 -0.00018 -0.00020
O2 0.00000 -0.00099 -0.00037
O3 -0.00061 -0.00238 0.00172
O4 0.00002 -0.00045 -0.00257
O5 -0.03209 0.00241 0.03965
O6 -0.00069 -0.00206 0.00340
O7 0.00251 0.00009 -0.00364
O8 -0.00080 -0.00009 0.00071
O9 -0.00105 0.00009 0.00594
O10 -0.00166 0.00060 -0.00136
O11 0.00119 0.00235 -0.00093
O12 -0.00026 -0.00094 0.00057
O13 -0.00118 -0.00003 0.00088
O14 0.00106 -0.00094 0.00012
O15 -0.00221 -0.00007 -0.00462
O16 -0.00035 -0.00232 0.00283
O17 0.00124 -0.00006 -0.00529
O18 0.00004 -0.00125 -0.00080
O19 0.25160 0.19966 0.38595
O20 -0.00357 -0.00095 0.00188
O21 -0.00214 -0.00129 -0.00058
O22 -0.00130 0.00360 0.00163
O23 -0.00128 0.00056 -0.00072
O24 0.00167 -0.00042 -0.00345
O25 -0.00044 0.00018 -0.00183
O26 0.00151 0.00064 -0.00418
O27 0.00042 -0.00015 0.00021
O28 -0.00144 -0.00102 -0.00139
O29 0.00083 0.00085 -0.00376
O30 -0.00200 -0.00023 0.00212
O31 0.00129 -0.00068 0.00115
O32 -0.06768 -0.09193 -0.09815
O33 0.00133 -0.00039 -0.00250
O34 0.00023 -0.00302 0.00226
O35 0.00072 -0.00020 -0.00228
O36 0.00048 -0.00201 -0.00309
O37 0.00045 0.00018 -0.00065
O38 -0.00128 -0.00412 0.00662
Na1 0.00364 -0.00483 -0.01909
Na2 0.00871 -0.00513 -0.00750
Na3 -0.00052 -0.00006 0.00220
Na4 -0.00030 0.00005 -0.00067
Na5 -0.00020 0.00071 0.00094
Na6 0.00117 0.00019 -0.00052
Hg1 0.00150 -0.00179 -0.00418
Hg2 0.00180 0.00078 0.00344
Hg3 0.01130 0.00315 0.00927
Hg4 -0.00150 0.00139 -0.00104

O26 moved by 0.01500 0.00000 -0.00001; energy -90413.033236
H1 -0.00205 0.00211 0.00068
H2 0.00202 0.00086 -0.00247
N1 -0.00256 0.00095 0.00212
N2 0.00092 0.00084 -0.00026
N3 0.00314 0.00228 -0.00520
N4 -0.00104 0.00063 0.00291
N5 0.20351 0.05501 -0.06951
N6 0.00513 0.00187 0.00116
N7 -0.00021 0.00094 -0.00165
N8 0.00129 0.00376 0.00255
N9 -0.00303 -0.00120 -0.00293
N10 -0.00185 0.00216 0.00108
N11 -0.00173 0.00384 0.00410
N12 -0.00903 0.00101 0.00044
O1 -0.00169 -0.00176 -0.00026
O2 0.00046 -0.00121 0.00167
O3 0.00106 0.00025 0.00018
O4 -0.00156 -0.00204 -0.00231
O5 0.00057 -0.00039 -0.00014
O6 0.00119 -0.00108 -0.00031
O7 0.04203 0.07431 -0.08806
O8 0.00179 0.00043 -0.00111
O9 0.00020 -0.00081 0.00098
O10 0.00147 0.00031 0.00011
O11 0.00038 -0.00040 -0.00047
O12 -0.00003 -0.00124 0.00235
O13 -0.00028 -0.00045 0.00165
O14 -0.00039 -0.00098 -0.00108
O15 0.00036 0.00023 -0.00109
O16 -0.00003 -0.00015 -0.00021
O17 -0.00006 -0.00194 -0.00149
O18 -0.00019 -0.00072 0.00050
O19 -0.00109 -0.00101 -0.00072
O20 0.00059 0.00045 0.00052
O21 0.00765 0.00236 -0.00040
O22 0.00011 -0.00134 -0.00195
O23 -0.00112 -0.00030 -0.00033
O24 -0.05396 -0.01774 0.01283
O25 0.00485 -0.00172 0.00124
O26 -0.19888 -0.10962 0.14277
O27 0.00056 -0.00076 0.00117
O28 -0.00265 -0.00114 -0.00066
O29 -0.00074 -0.00190 0.00025
O30 0.00111 0.00050 0.00132
O31 0.00038 -0.00150 -0.00121
O32 -0.00006 -0.00339 -0.00358
O33 0.00687 -0.00503 0.00533
O34 -0.00219 -0.00072 0.00014
O35 0.00018 0.00078 -0.00224
O36 0.00284 -0.00073 -0.00201
O37 -0.00192 -0.00043 0.00160
O38 0.00019 -0.00078 0.00004
Na1 0.00037 0.00023 0.00123
Na2 0.00021 -0.00036 -0.00028
Na3 0.00049 -0.00275 -0.00002
Na4 0.00326 -0.00245 0.00145
Na5 -0.00521 0.00273 0.00016
Na6 -0.00006 0.00059 0.00040
Hg1 0.00119 -0.00008 0.00151
Hg2 -0.00258 0.00311 -0.00127
Hg3 -0.00019 0.00352 -0.00222
Hg4 0.00002 0.00212 0.00099

O26 moved by -0.01500 0.00000 0.00001; energy -90413.033259
H1 -0.00221 -0.00022 0.00455
H2 0.00225 0.00099 -0.00278
N1 -0.00239 -0.00062 -0.00329
N2 0.00084 0.00127 -0.00423
N3 0.00171 0.00401 -0.00202
N4 -0.00071 0.00145 0.00149
N5 -0.19940 -0.06210 0.08005
N6 -0.00015 -0.00157 0.00011
N7 -0.00020 0.00042 -0.00020
N8 -0.00086 -0.00232 -0.00068
N9 -0.00165 -0.00138 -0.00434
N10 0.00384 -0.00320 -0.00667
N11 -0.00315 0.00246 0.00313
N12 0.00685 -0.00208 0.00522
O1 -0.00073 0.00063 0.00151
O2 -0.00041 -0.00120 0.00088
O3 0.00056 0.00001 0.00063
O4 0.00087 0.00114 0.00023
O5 -0.00128 0.00105 0.00128
O6 0.00121 -0.00030 -0.00135
O7 -0.04261 -0.07545 0.08848
O8 -0.00175 0.00055 -0.00104
O9 -0.00054 -0.00051 0.00331
O10 0.00023 -0.00096 0.00082
O11 -0.00044 -0.00038 -0.00037
O12 -0.00055 -0.00138 0.00087
O13 -0.00111 -0.00162 0.00031
O14 -0.00020 -0.00092 -0.00036
O15 0.00058 0.00059 -0.00036
O16 0.00010 -0.00064 0.00105
O17 0.00002 -0.00050 -0.00108
O18 -0.00023 -0.00069 0.00023
O19 0.00026 0.00171 0.00410
O20 -0.00021 0.00038 0.00180
O21 -0.00679 -0.00159 -0.00077
O22 0.00050 -0.00128 -0.00127
O23 0.00016 0.00111 0.00173
O24 0.05207 0.01933 -0.01412
O25 -0.00402 0.00246 -0.00465
O26 0.19768 0.11637 -0.15142
O27 0.00011 -0.00010 0.00087
O28 0.00094 0.00050 -0.00028
O29 0.00116 0.00046 -0.00095
O30 0.00060 0.00099 0.00204
O31 0.00103 -0.00059 -0.00076
O32 -0.00001 0.00425 0.00560
O33 -0.00260 0.00390 -0.00692
O34 -0.00193 -0.00026 0.00164
O35 0.00012 -0.00204 -0.00201
O36 -0.00040 -0.00044 0.00072
O37 -0.00049 -0.00096 0.00003
O38 0.00041 -0.00116 0.00145
Na1 -0.00015 0.00046 -0.00065
Na2 -0.00021 -0.00033 -0.00015
Na3 -0.00118 0.00330 0.00109
Na4 -0.00315 0.00177 -0.00110
Na5 0.00493 -0.00203 -0.00072
Na6 0.00072 0.00003 -0.00139
Hg1 0.00217 -0.00077 -0.00053
Hg2 0.00408 0.00080 0.00207
Hg3 -0.00276 -0.00445 0.00093
Hg4 -0.00155 0.00172 -0.00175

O26 moved by 0.00000 0.01500 0.00000; energy -90413.030489
H1 -0.00228 0.00378 0.00242
H2 0.00194 0.00084 -0.00229
N1 -0.00217 0.00120 0.00246
N2 0.00043 0.00140 -0.00112
N3 0.00171 0.00230 -0.00647
N4 -0.00337 -0.00282 -0.00120
N5 0.07044 0.39070 -0.12575
N6 0.00177 0.00228 -0.00338
N7 -0.00023 0.00044 -0.00101
N8 0.00170 0.00684 0.00472
N9 -0.00302 -0.00221 -0.00305
N10 0.00255 -0.00198 -0.00325
N11 -0.00522 0.00333 0.00995
N12 -0.00270 -0.00277 0.00590
O1 -0.00101 -0.00277 0.00071
O2 0.00033 -0.00067 0.00123
O3 0.00111 0.00075 -0.00009
O4 -0.00215 -0.00382 -0.00452
O5 -0.00093 0.00065 0.00040
O6 0.00151 0.00002 -0.00552
O7 0.05102 -0.01105 -0.05014
O8 0.00084 0.00262 -0.00326
O9 0.00022 -0.00093 0.00130
O10 0.00094 -0.00010 -0.00032
O11 0.00222 0.00181 0.00009
O12 0.00109 -0.00044 0.00383
O13 -0.00101 -0.00023 0.00183
O14 0.00089 0.00079 0.00113
O15 -0.00004 0.00008 -0.00177
O16 0.00051 -0.00073 -0.00005
O17 0.00009 -0.00309 -0.00308
O18 -0.00016 -0.00050 0.00034
O19 -0.00037 0.00096 0.00184
O20 0.00054 0.00073 0.00058
O21 0.00207 0.00063 -0.00161
O22 0.00162 -0.00281 -0.00483
O23 -0.00032 0.00040 0.00348
O24 -0.00405 0.16124 -0.04939
O25 -0.00020 0.00141 -0.00270
O26 -0.10584 -0.55987 0.22616
O27 0.00039 -0.00025 0.00077
O28 -0.00117 -0.00006 -0.00005
O29 -0.00002 -0.00300 0.00007
O30 0.00110 0.00102 0.00154
O31 0.00120 -0.00045 -0.00229
O32 -0.00034 0.00050 0.00357
O33 0.00128 -0.00342 -0.00117
O34 -0.00182 -0.00019 0.00030
O35 -0.00068 0.00443 -0.00069
O36 0.00238 -0.00106 -0.00239
O37 -0.00113 0.00027 0.00160
O38 0.00058 -0.00126 -0.00017
Na1 0.00025 -0.00027 0.00101
Na2 0.00002 0.00061 -0.00036
Na3 -0.00160 -0.00709 0.00398
Na4 -0.00149 -0.00102 -0.00066
Na5 -0.00231 0.00373 -0.00109
Na6 0.00045 0.00082 0.00055
Hg1 0.00202 -0.00175 0.00181
Hg2 -0.00037 -0.00004 0.00021
Hg3 -0.00763 0.01739 -0.00154
Hg4 -0.00155 0.00267 0.00143

O26 moved by 0.00000 -0.01500 0.00000; energy -90413.030253
H1 -0.00200 -0.00197 0.00288
H2 0.00233 0.00101 -0.00297
N1 -0.00276 -0.00090 -0.00366
N2 0.00133 0.00072 -0.00342
N3 0.00322 0.00391 -0.00068
N4 0.00152 0.00492 0.00582
N5 -0.08231 -0.42942 0.15709
N6 0.00314 -0.00194 0.00456
N7 -0.00018 0.00092 -0.00086
N8 -0.00130 -0.00558 -0.00291
N9 -0.00165 -0.00036 -0.00424
N10 -0.00043 0.00086 -0.00249
N11 0.00038 0.00300 -0.00278
N12 0.00071 0.00171 -0.00027
O1 -0.00140 0.00159 0.00058
O2 -0.00029 -0.00176 0.00134
O3 0.00051 -0.00049 0.00091
O4 0.00150 0.00301 0.00254
O5 0.00017 0.00005 0.00077
O6 0.00089 -0.00144 0.00392
O7 -0.05145 0.01289 0.04804
O8 -0.00083 -0.00166 0.00114
O9 -0.00058 -0.00039 0.00303
O10 0.00073 -0.00054 0.00124
O11 -0.00225 -0.00258 -0.00095
O12 -0.00173 -0.00216 -0.00066
O13 -0.00041 -0.00181 0.00012
O14 -0.00148 -0.00271 -0.00265
O15 0.00097 0.00074 0.00032
O16 -0.00043 -0.00008 0.00091
O17 -0.00013 0.00069 0.00054
O18 -0.00025 -0.00091 0.00040
O19 -0.00044 -0.00020 0.00163
O20 -0.00017 0.00009 0.00175
O21 -0.00138 0.00002 0.00045
O22 -0.00101 0.00018 0.00163
O23 -0.00063 0.00041 -0.00199
O24 0.00241 -0.16891 0.05159
O25 0.00100 -0.00069 -0.00072
O26 0.12053 0.60414 -0.25624
O27 0.00028 -0.00061 0.00127
O28 -0.00051 -0.00059 -0.00087
O29 0.00046 0.00164 -0.00083
O30 0.00061 0.00046 0.00183
O31 0.00019 -0.00166 0.00033
O32 0.00030 0.00054 -0.00136
O33 0.00281 0.00254 -0.00069
O34 -0.00230 -0.00079 0.00150
O35 0.00110 -0.00577 -0.00369
O36 0.00003 -0.00008 0.00112
O37 -0.00131 -0.00165 0.00002
O38 0.00002 -0.00067 0.00167
Na1 -0.00003 0.00095 -0.00046
Na2 -0.00004 -0.00132 -0.00007
Na3 0.00099 0.00773 -0.00303
Na4 0.00120 0.00081 0.00069
Na5 0.00209 -0.00302 0.00053
Na6 0.00022 -0.00020 -0.00157
Hg1 0.00133 0.00090 -0.00082
Hg2 0.00188 0.00384 0.00057
Hg3 0.00478 -0.01858 0.00041
Hg4 0.00002 0.00118 -0.00224

O26 moved by -0.00037 0.00000 0.01500; energy -90413.032804
H1 -0.00333 0.00088 0.00257
H2 0.00243 0.00102 -0.00319
N1 -0.00354 -0.00083 -0.00445
N2 0.00123 0.00102 -0.00428
N3 0.00097 0.00377 0.00014
N4 -0.00003 0.00277 0.00546
N5 -0.08331 -0.13943 0.23861
N6 0.00018 -0.00099 -0.00154
N7 -0.00015 0.00014 -0.00122
N8 0.00002 -0.00012 -0.00274
N9 -0.00134 -0.00088 -0.00472
N10 0.00388 -0.00283 -0.00690
N11 0.00161 0.00408 -0.00344
N12 0.00118 -0.00012 0.00168
O1 -0.00078 0.00005 0.00198
O2 -0.00026 -0.00121 0.00139
O3 0.00053 -0.00036 0.00095
O4 0.00023 0.00043 0.00047
O5 -0.00203 0.00136 0.00171
O6 0.00102 -0.00250 0.00563
O7 -0.08555 -0.07203 0.04939
O8 -0.00051 -0.00014 -0.00042
O9 -0.00063 -0.00038 0.00345
O10 0.00072 -0.00104 0.00156
O11 -0.00102 -0.00108 -0.00131
O12 -0.00091 -0.00138 -0.00096
O13 -0.00079 -0.00224 -0.00073
O14 -0.00100 -0.00202 -0.00228
O15 0.00129 0.00082 0.00061
O16 -0.00030 -0.00053 0.00114
O17 -0.00015 -0.00055 0.00078
O18 -0.00039 -0.00055 0.00072
O19 0.00028 0.00168 0.00428
O20 -0.00034 0.00022 0.00220
O21 -0.00145 -0.00055 -0.00029
O22 -0.00117 0.00002 0.00219
O23 0.00013 0.00115 0.00252
O24 0.00830 -0.03496 -0.04136
O25 0.00036 -0.00006 -0.00219
O26 0.15549 0.25120 -0.25281
O27 0.00016 -0.00013 0.00122
O28 0.00065 0.00023 0.00006
O29 0.00002 -0.00127 0.00037
O30 0.00049 0.00089 0.00211
O31 -0.00034 -0.00217 0.00014
O32 -0.00128 0.00483 0.00497
O33 0.00094 0.00102 -0.00395
O34 -0.00216 -0.00040 0.00228
O35 0.00089 -0.00235 -0.00400
O36 0.00003 -0.00019 0.00136
O37 -0.00004 -0.00124 -0.00057
O38 0.00025 -0.00094 0.00158
Na1 -0.00009 0.00057 -0.00117
Na2 -0.00068 -0.00131 -0.00048
Na3 -0.00129 0.00382 -0.00038
Na4 0.00074 0.00087 0.00196
Na5 0.00400 -0.00293 0.00001
Na6 0.00046 -0.00001 -0.00216
Hg1 0.00199 -0.00027 -0.00064
Hg2 0.00344 0.00300 0.00182
Hg3 0.00163 -0.00740 0.00475
Hg4 -0.00068 0.00156 -0.00386

O26 moved by 0.00037 0.00000 -0.01500; energy -90413.032877
H1 -0.00092 0.00098 0.00268
H2 0.00184 0.00083 -0.00206
N1 -0.00141 0.00115 0.00325
N2 0.00054 0.00108 -0.00020
N3 0.00387 0.00257 -0.00738
N4 -0.00173 -0.00069 -0.00104
N5 0.08189 0.12427 -0.22610
N6 0.00477 0.00129 0.00277
N7 -0.00027 0.00122 -0.00062
N8 0.00039 0.00151 0.00466
N9 -0.00333 -0.00170 -0.00255
N10 -0.00188 0.00178 0.00129
N11 -0.00652 0.00221 0.01068
N12 -0.00329 -0.00094 0.00395
O1 -0.00164 -0.00120 -0.00073
O2 0.00030 -0.00122 0.00117
O3 0.00110 0.00061 -0.00013
O4 -0.00092 -0.00131 -0.00255
O5 0.00134 -0.00071 -0.00057
O6 0.00137 0.00114 -0.00735
O7 0.08241 0.07045 -0.05114
O8 0.00054 0.00111 -0.00172
O9 0.00028 -0.00094 0.00084
O10 0.00097 0.00038 -0.00062
O11 0.00095 0.00029 0.00048
O12 0.00032 -0.00125 0.00421
O13 -0.00062 0.00012 0.00268
O14 0.00041 0.00011 0.00084
O15 -0.00034 0.00000 -0.00207
O16 0.00038 -0.00025 -0.00031
O17 0.00013 -0.00189 -0.00338
O18 -0.00003 -0.00086 0.00001
O19 -0.00112 -0.00097 -0.00091
O20 0.00072 0.00060 0.00012
O21 0.00224 0.00125 -0.00085
O22 0.00180 -0.00265 -0.00543
O23 -0.00108 -0.00033 -0.00109
O24 -0.00993 0.03619 0.03952
O25 0.00050 0.00077 -0.00119
O26 -0.14824 -0.23588 0.24495
O27 0.00051 -0.00073 0.00082
O28 -0.00234 -0.00087 -0.00100
O29 0.00039 -0.00014 -0.00111
O30 0.00122 0.00059 0.00125
O31 0.00176 0.00010 -0.00209
O32 0.00129 -0.00399 -0.00298
O33 0.00318 -0.00204 0.00220
O34 -0.00196 -0.00059 -0.00051
O35 -0.00057 0.00107 -0.00025
O36 0.00240 -0.00097 -0.00264
O37 -0.00236 -0.00016 0.00220
O38 0.00035 -0.00098 -0.00011
Na1 0.00031 0.00012 0.00176
Na2 0.00069 0.00062 0.00006
Na3 0.00059 -0.00325 0.00143
Na4 -0.00083 -0.00134 -0.00165
Na5 -0.00424 0.00360 -0.00057
Na6 0.00020 0.00063 0.00117
Hg1 0.00137 -0.00056 0.00163
Hg2 -0.00189 0.00087 -0.00103
Hg3 -0.00498 0.00668 -0.00577
Hg4 -0.00085 0.00229 0.00312

O33 moved by 0.01500 0.00000 -0.00001; energy -90413.031401
H1 0.36977 -0.08783 -0.25487
H2 0.00247 0.00095 -0.00286
N1 -0.00696 0.00000 -0.00399
N2 0.00232 0.00037 -0.00113
N3 -0.00001 0.00558 -0.00175
N4 0.00050 0.00207 0.00013
N5 -0.00693 0.00625 0.01044
N6 0.00150 0.00110 -0.00057
N7 -0.00052 0.00180 0.00113
N8 -0.00248 -0.01575 0.00946
N9 -0.00215 -0.00074 -0.00373
N10 0.00252 -0.00236 -0.00392
N11 -0.00226 0.00357 0.00373
N12 0.00686 -0.00175 0.00432
O1 -0.00048 -0.00130 0.00106
O2 0.00010 0.00692 -0.00181
O3 0.00057 -0.00017 0.00048
O4 0.00056 0.00455 -0.00155
O5 -0.00104 0.00071 0.00065
O6 0.00134 -0.00079 -0.00081
O7 0.00645 -0.00155 -0.00676
O8 -0.00171 -0.00002 -0.00078
O9 -0.00059 -0.00075 0.00186
O10 0.00489 -0.00099 0.00718
O11 -0.00324 0.00016 -0.00263
O12 0.00428 -0.00304 -0.00158
O13 0.00567 -0.00526 -0.00313
O14 -0.00101 -0.00199 -0.00088
O15 0.00369 0.00136 0.00213
O16 -0.00097 0.00011 0.00017
O17 0.00126 0.00073 -0.00796
O18 -0.00035 -0.00149 0.00034
O19 0.00003 0.00137 0.00246
O20 0.00024 0.00019 0.00145
O21 -0.00488 -0.00281 0.00033
O22 0.00064 -0.00144 -0.00182
O23 0.00037 0.00008 0.00136
O24 0.01312 -0.00213 -0.00049
O25 -0.00133 0.00273 -0.00405
O26 0.00386 -0.00001 -0.00271
O27 -0.00007 -0.00018 0.00059
O28 -0.00021 -0.00029 -0.00024
O29 0.00966 0.00338 -0.02118
O30 0.00072 0.00050 0.00158
O31 0.00077 -0.00120 -0.00108
O32 -0.00329 0.00077 0.00308
O33 -0.44305 0.12486 0.23958
O34 -0.00228 -0.00064 0.00068
O35 -0.00040 -0.00108 -0.00155
O36 0.00563 -0.00033 0.00357
O37 0.00112 -0.00263 -0.00241
O38 0.00216 0.00023 -0.00103
Na1 -0.00092 0.00011 0.00025
Na2 -0.00040 -0.00079 0.00042
Na3 -0.00220 -0.00071 0.00057
Na4 -0.00077 0.00105 0.00000
Na5 0.00657 0.00535 0.00326
Na6 0.00020 -0.00037 -0.00105
Hg1 0.00212 -0.00031 0.00075
Hg2 0.01142 -0.03823 0.01220
Hg3 0.01864 -0.00191 0.02173
Hg4 -0.00149 0.00402 0.00136

O33 moved by -0.01500 0.00000 0.00001; energy -90413.031231
H1 -0.39533 0.10001 0.28861
H2 0.00180 0.00090 -0.00240
N1 0.00200 0.00027 0.00273
N2 -0.00067 0.00179 -0.00350
N3 0.00487 0.00072 -0.00540
N4 -0.00243 -0.00001 0.00443
N5 0.01166 -0.00893 -0.00322
N6 0.00342 -0.00078 0.00175
N7 0.00010 -0.00045 -0.00299
N8 0.00288 0.01680 -0.00763
N9 -0.00250 -0.00182 -0.00356
N10 -0.00054 0.00132 -0.00170
N11 -0.00261 0.00272 0.00346
N12 -0.00882 0.00067 0.00135
O1 -0.00193 0.00014 0.00022
O2 -0.00015 -0.00932 0.00437
O3 0.00105 0.00041 0.00034
O4 -0.00123 -0.00534 -0.00043
O5 0.00035 -0.00004 0.00049
O6 0.00107 -0.00060 -0.00082
O7 -0.00682 0.00239 0.00450
O8 0.00171 0.00098 -0.00135
O9 0.00024 -0.00056 0.00252
O10 -0.00320 0.00032 -0.00617
O11 0.00326 -0.00082 0.00179
O12 -0.00483 0.00041 0.00471
O13 -0.00697 0.00309 0.00495
O14 0.00045 0.00008 -0.00059
O15 -0.00272 -0.00052 -0.00354
O16 0.00108 -0.00093 0.00069
O17 -0.00129 -0.00310 0.00538
O18 -0.00008 0.00008 0.00040
O19 -0.00085 -0.00066 0.00094
O20 0.00013 0.00063 0.00089
O21 0.00555 0.00341 -0.00148
O22 -0.00002 -0.00118 -0.00139
O23 -0.00130 0.00074 0.00010
O24 -0.01502 0.00238 -0.00044
O25 0.00212 -0.00197 0.00060
O26 -0.00560 0.00152 -0.00070
O27 0.00075 -0.00067 0.00145
O28 -0.00146 -0.00035 -0.00068
O29 -0.00907 -0.00466 0.02030
O30 0.00098 0.00098 0.00179
O31 0.00064 -0.00090 -0.00088
O32 0.00322 0.00009 -0.00110
O33 0.46859 -0.13664 -0.26933
O34 -0.00184 -0.00035 0.00111
O35 0.00080 -0.00023 -0.00280
O36 -0.00317 -0.00079 -0.00478
O37 -0.00350 0.00121 0.00399
O38 -0.00161 -0.00224 0.00270
Na1 0.00113 0.00058 0.00031
Na2 0.00041 0.00008 -0.00084
Na3 0.00153 0.00135 0.00044
Na4 0.00078 -0.00175 0.00044
Na5 -0.00645 -0.00422 -0.00356
Na6 0.00047 0.00099 0.00003
Hg1 0.00124 -0.00052 0.00022
Hg2 -0.01023 0.04206 -0.01137
Hg3 -0.02199 0.00138 -0.02318
Hg4 -0.00005 -0.00015 -0.00215

O33 moved by 0.00000 0.01500 0.00000; energy -90413.033298
H1 -0.10550 0.05633 0.06965
H2 0.00185 0.00086 -0.00222
N1 -0.00087 0.00193 0.00296
N2 0.00198 0.00038 -0.00008
N3 0.00362 0.00412 -0.00709
N4 -0.01206 -0.00669 0.00436
N5 0.00391 0.00703 0.00172
N6 0.00212 -0.00048 0.00037
N7 -0.00074 -0.00355 0.00107
N8 0.00163 0.01541 -0.00137
N9 -0.00298 -0.00210 -0.00320
N10 0.00133 -0.00070 -0.00315
N11 -0.00302 0.00258 0.00429
N12 -0.00988 -0.00564 0.00910
O1 -0.00124 -0.00022 0.00060
O2 -0.00544 -0.00682 0.00162
O3 0.00124 0.00062 -0.00002
O4 0.00068 -0.00655 -0.00327
O5 -0.00055 0.00007 0.00073
O6 0.00167 -0.00058 -0.00125
O7 -0.00025 -0.00116 -0.00030
O8 0.00214 0.00448 -0.00622
O9 0.00008 -0.00067 0.00078
O10 -0.00189 -0.00460 -0.00332
O11 0.00932 0.00787 0.00750
O12 -0.00345 0.00011 0.00409
O13 -0.00313 -0.00134 0.00373
O14 0.00293 0.00293 0.00251
O15 -0.00066 -0.00019 -0.00253
O16 -0.00022 -0.00029 0.00000
O17 -0.00066 -0.00354 0.00170
O18 -0.00085 0.00154 0.00011
O19 -0.00060 0.00040 0.00159
O20 0.00054 0.00070 0.00072
O21 0.00552 0.00858 -0.00620
O22 0.00031 -0.00128 -0.00184
O23 -0.00023 0.00096 0.00098
O24 0.00111 -0.00417 0.00048
O25 0.00297 0.00283 -0.00418
O26 -0.00531 -0.00225 -0.00027
O27 0.00110 0.00296 0.00027
O28 -0.00065 0.00011 -0.00034
O29 -0.00629 -0.00880 0.00969
O30 0.00108 0.00104 0.00159
O31 0.00091 -0.00061 -0.00099
O32 0.00226 -0.00007 0.00286
O33 0.12863 -0.18896 -0.05461
O34 -0.00192 -0.00010 0.00094
O35 0.00249 0.00108 -0.00328
O36 -0.00189 -0.00073 -0.00433
O37 -0.00170 -0.00036 0.00284
O38 0.00068 -0.00089 -0.00179
Na1 0.00060 0.00024 0.00047
Na2 -0.00024 0.00018 -0.00058
Na3 -0.00015 0.00042 0.00088
Na4 -0.00062 -0.00190 0.00037
Na5 0.00184 0.00570 0.00034
Na6 0.00027 0.00076 -0.00016
Hg1 0.00369 -0.00230 0.00049
Hg2 -0.01367 0.11632 -0.03818
Hg3 -0.00129 0.00801 0.01022
Hg4 -0.00050 0.00101 -0.00085

O33 moved by 0.00000 -0.01500 0.00000; energy -90413.033245
H1 0.10507 -0.05967 -0.06688
H2 0.00243 0.00099 -0.00304
N1 -0.00407 -0.00167 -0.00422
N2 -0.00023 0.00174 -0.00443
N3 0.00123 0.00221 -0.00009
N4 0.01030 0.00879 0.00017
N5 0.00072 -0.00951 0.00557
N6 0.00282 0.00082 0.00081
N7 0.00035 0.00487 -0.00301
N8 -0.00126 -0.01432 0.00332
N9 -0.00169 -0.00046 -0.00408
N10 0.00071 -0.00036 -0.00248
N11 -0.00184 0.00373 0.00291
N12 0.00780 0.00456 -0.00344
O1 -0.00117 -0.00095 0.00068
O2 0.00564 0.00442 0.00103
O3 0.00039 -0.00037 0.00084
O4 -0.00134 0.00576 0.00124
O5 -0.00016 0.00060 0.00042
O6 0.00074 -0.00082 -0.00037
O7 -0.00010 0.00196 -0.00204
O8 -0.00211 -0.00351 0.00409
O9 -0.00043 -0.00066 0.00353
O10 0.00356 0.00402 0.00427
O11 -0.00947 -0.00874 -0.00851
O12 0.00294 -0.00278 -0.00092
O13 0.00181 -0.00080 -0.00183
O14 -0.00353 -0.00486 -0.00401
O15 0.00161 0.00102 0.00109
O16 0.00030 -0.00051 0.00084
O17 0.00064 0.00115 -0.00434
O18 0.00043 -0.00296 0.00066
O19 -0.00022 0.00033 0.00181
O20 -0.00016 0.00012 0.00160
O21 -0.00481 -0.00784 0.00490
O22 0.00030 -0.00134 -0.00138
O23 -0.00071 -0.00015 0.00048
O24 -0.00263 0.00443 -0.00132
O25 -0.00212 -0.00211 0.00075
O26 0.00362 0.00370 -0.00311
O27 -0.00045 -0.00383 0.00180
O28 -0.00103 -0.00076 -0.00059
O29 0.00687 0.00746 -0.01069
O30 0.00062 0.00044 0.00177
O31 0.00050 -0.00148 -0.00096
O32 -0.00235 0.00097 -0.00079
O33 -0.13248 0.20136 0.05217
O34 -0.00221 -0.00089 0.00085
O35 -0.00214 -0.00240 -0.00104
O36 0.00436 -0.00043 0.00312
O37 -0.00070 -0.00106 -0.00125
O38 -0.00006 -0.00104 0.00328
Na1 -0.00038 0.00044 0.00010
Na2 0.00023 -0.00089 0.00017
Na3 -0.00052 0.00019 0.00012
Na4 0.00062 0.00121 0.00006
Na5 -0.00164 -0.00468 -0.00067
Na6 0.00039 -0.00014 -0.00085
Hg1 -0.00033 0.00146 0.00050
Hg2 0.01806 -0.12087 0.04195
Hg3 -0.00169 -0.00875 -0.01067
Hg4 -0.00103 0.00288 0.00009

O33 moved by -0.00037 0.00000 0.01500; energy -90413.031704
H1 -0.30060 0.06816 0.27158
H2 0.00287 0.00125 -0.00383
N1 -0.01074 0.00740 -0.00107
N2 -0.00705 0.00541 -0.01318
N3 0.00288 -0.00266 0.00000
N4 -0.00806 -0.00101 0.00331
N5 -0.00358 0.00186 0.00989
N6 0.00350 -0.00076 0.00254
N7 -0.00002 0.00040 0.00101
N8 0.00334 0.01779 -0.01389
N9 0.00001 -0.00135 -0.00612
N10 0.00009 -0.00279 -0.00558
N11 -0.00135 0.00203 -0.00074
N12 0.01088 0.00054 0.00107
O1 -0.00165 0.00055 0.00025
O2 0.00218 -0.00077 -0.00371
O3 0.00008 -0.00039 0.00157
O4 -0.00316 -0.00424 0.00058
O5 -0.00037 0.00079 0.00139
O6 0.00000 -0.00093 0.00143
O7 0.00454 -0.00120 -0.00690
O8 -0.00253 -0.00085 0.00296
O9 -0.00041 -0.00057 0.00925
O10 0.01092 -0.00475 0.00922
O11 0.00298 0.00772 -0.00235
O12 -0.00109 -0.00024 -0.00048
O13 -0.00553 0.00461 0.00170
O14 0.00062 -0.00092 0.00015
O15 0.00463 -0.00068 0.00301
O16 0.00310 -0.00241 0.00293
O17 0.00021 -0.00190 0.00907
O18 -0.00059 -0.00132 0.00113
O19 0.00053 0.00120 0.00333
O20 -0.00130 0.00009 0.00306
O21 -0.00767 -0.00986 -0.00001
O22 -0.00047 -0.00030 0.00143
O23 -0.00049 0.00047 -0.00095
O24 0.00890 0.00001 -0.00595
O25 -0.00277 -0.00050 -0.00308
O26 0.00509 0.00052 -0.00456
O27 0.00043 0.00112 0.00092
O28 -0.00121 -0.00037 -0.00069
O29 -0.01894 -0.00419 0.02338
O30 0.00011 0.00135 0.00306
O31 0.00058 -0.00074 0.00020
O32 -0.00726 -0.00289 -0.00152
O33 0.28009 -0.06010 -0.39669
O34 -0.00227 -0.00053 0.00357
O35 0.00225 -0.00014 -0.00490
O36 0.00526 -0.00287 -0.00063
O37 -0.00170 0.00098 0.00084
O38 0.00159 -0.00604 0.01363
Na1 0.00022 0.00168 -0.00189
Na2 0.00059 -0.00062 -0.00159
Na3 -0.00039 0.00046 0.00395
Na4 0.00002 -0.00017 -0.00002
Na5 -0.00119 0.00089 0.00537
Na6 0.00037 -0.00056 -0.00307
Hg1 0.00119 0.00030 -0.00408
Hg2 -0.00341 -0.01617 0.02475
Hg3 0.03568 0.00972 0.07199
Hg4 0.00008 -0.00145 -0.00608

O33 moved by 0.00037 0.00000 -0.01500; energy -90413.031742
H1 0.27354 -0.06040 -0.25926
H2 0.00140 0.00060 -0.00143
N1 0.00576 -0.00697 -0.00004
N2 0.00898 -0.00337 0.00879
N3 0.00197 0.00912 -0.00733
N4 0.00631 0.00306 0.00123
N5 0.00830 -0.00436 -0.00267
N6 0.00144 0.00108 -0.00135
N7 -0.00039 0.00094 -0.00292
N8 -0.00295 -0.01667 0.01575
N9 -0.00469 -0.00123 -0.00115
N10 0.00199 0.00172 -0.00010
N11 -0.00352 0.00427 0.00795
N12 -0.01305 -0.00163 0.00462
O1 -0.00076 -0.00171 0.00102
O2 -0.00219 -0.00191 0.00631
O3 0.00155 0.00065 -0.00076
O4 0.00249 0.00342 -0.00261
O5 -0.00036 -0.00010 -0.00024
O6 0.00242 -0.00046 -0.00306
O7 -0.00496 0.00201 0.00461
O8 0.00256 0.00183 -0.00515
O9 0.00005 -0.00075 -0.00503
O10 -0.00905 0.00398 -0.00816
O11 -0.00302 -0.00865 0.00159
O12 0.00038 -0.00237 0.00381
O13 0.00429 -0.00684 0.00022
O14 -0.00121 -0.00098 -0.00164
O15 -0.00365 0.00147 -0.00446
O16 -0.00308 0.00165 -0.00210
O17 -0.00022 -0.00048 -0.01168
O18 0.00015 -0.00006 -0.00038
O19 -0.00135 -0.00048 0.00010
O20 0.00169 0.00074 -0.00075
O21 0.00849 0.01073 -0.00114
O22 0.00108 -0.00232 -0.00465
O23 -0.00045 0.00035 0.00240
O24 -0.01059 0.00020 0.00525
O25 0.00363 0.00124 -0.00033
O26 -0.00691 0.00096 0.00125
O27 0.00025 -0.00197 0.00113
O28 -0.00047 -0.00027 -0.00024
O29 0.01930 0.00297 -0.02424
O30 0.00160 0.00014 0.00030
O31 0.00084 -0.00135 -0.00216
O32 0.00742 0.00399 0.00375
O33 -0.25028 0.05337 0.39367
O34 -0.00185 -0.00045 -0.00180
O35 -0.00191 -0.00117 0.00062
O36 -0.00288 0.00169 -0.00074
O37 -0.00071 -0.00242 0.00081
O38 -0.00092 0.00423 -0.01244
Na1 0.00000 -0.00100 0.00247
Na2 -0.00061 -0.00007 0.00117
Na3 -0.00028 0.00016 -0.00294
Na4 -0.00001 -0.00054 0.00044
Na5 0.00096 -0.00016 -0.00596
Na6 0.00029 0.00118 0.00207
Hg1 0.00218 -0.00116 0.00507
Hg2 0.00483 0.02015 -0.02436
Hg3 -0.04224 -0.01090 -0.07850
Hg4 -0.00160 0.00532 0.00533

Na1 moved by 0.01500 0.00000 -0.00001; energy -90413.034413
H1 -0.00135 0.00078 0.00159
H2 0.00722 -0.00284 -0.00194
N1 0.00951 -0.00425 0.00821
N2 0.00320 0.00014 -0.00257
N3 0.00273 0.00270 -0.00375
N4 -0.00025 0.00137 0.00256
N5 0.00144 -0.00100 0.00406
N6 0.00071 0.00140 0.00121
N7 0.00051 -0.00200 -0.00364
N8 0.00205 0.00901 -0.00359
N9 0.01250 0.00377 -0.01374
N10 -0.00539 0.00128 0.00048
N11 -0.00231 0.00372 0.00364
N12 -0.00048 -0.00021 0.00253
O1 0.00042 -0.00015 0.00073
O2 -0.00029 -0.00154 0.00308
O3 -0.00551 -0.00537 0.00323
O4 0.00301 -0.00068 -0.00387
O5 0.00313 -0.00046 -0.00176
O6 0.00125 -0.00064 -0.00104
O7 0.00042 0.00049 -0.00157
O8 0.00003 0.00008 -0.00057
O9 -0.00128 -0.00058 0.00264
O10 -0.00517 0.00275 -0.00149
O11 -0.00031 -0.00052 -0.00048
O12 -0.00045 -0.00134 0.00141
O13 -0.00091 -0.00081 0.00099
O14 -0.00030 -0.00121 -0.00135
O15 0.00388 -0.00423 -0.00339
O16 -0.00153 0.00069 -0.00028
O17 0.00211 -0.00334 -0.00139
O18 -0.00229 0.00070 0.00201
O19 0.00188 -0.00065 -0.00170
O20 0.01079 0.00864 0.00131
O21 -0.00004 0.00019 -0.00048
O22 0.00145 -0.00124 -0.00190
O23 0.00099 0.00022 0.00179
O24 -0.00040 -0.00017 -0.00037
O25 0.00034 0.00029 -0.00162
O26 -0.00059 0.00088 -0.00188
O27 -0.00034 0.00073 0.00121
O28 0.00132 -0.00102 -0.00135
O29 -0.00175 -0.00387 0.00253
O30 -0.00420 0.00295 0.00567
O31 0.00137 -0.00127 -0.00089
O32 0.00123 0.00017 0.00115
O33 0.00104 -0.00001 -0.00080
O34 0.00465 -0.00245 0.00010
O35 0.00013 -0.00072 -0.00228
O36 -0.00175 -0.00055 -0.00497
O37 -0.00112 -0.00052 0.00107
O38 -0.00033 -0.00049 0.00035
Na1 -0.04286 0.00011 0.00599
Na2 0.00015 -0.00142 -0.00172
Na3 -0.00212 0.00041 0.00126
Na4 -0.00019 -0.00028 0.00006
Na5 0.00011 -0.00021 0.00007
Na6 0.00085 0.00009 -0.00048
Hg1 0.00585 -0.00046 0.00372
Hg2 0.00371 0.00276 0.00172
Hg3 -0.00163 -0.00027 -0.00016
Hg4 -0.00485 0.00050 0.00061

Na1 moved by -0.01500 0.00000 0.00001; energy -90413.034404
H1 -0.00293 0.00107 0.00367
H2 -0.00288 0.00459 -0.00329
N1 -0.01452 0.00470 -0.00943
N2 -0.00144 0.00197 -0.00192
N3 0.00213 0.00361 -0.00345
N4 -0.00153 0.00073 0.00196
N5 0.00323 -0.00157 0.00322
N6 0.00433 -0.00103 0.00002
N7 -0.00091 0.00327 0.00172
N8 -0.00167 -0.00769 0.00542
N9 -0.01728 -0.00655 0.00644
N10 0.00729 -0.00239 -0.00622
N11 -0.00255 0.00259 0.00354
N12 -0.00157 -0.00087 0.00313
O1 -0.00286 -0.00103 0.00056
O2 0.00033 -0.00087 -0.00048
O3 0.00714 0.00565 -0.00238
O4 -0.00361 -0.00006 0.00169
O5 -0.00379 0.00113 0.00288
O6 0.00116 -0.00075 -0.00058
O7 -0.00079 0.00033 -0.00076
O8 -0.00002 0.00089 -0.00156
O9 0.00093 -0.00075 0.00165
O10 0.00685 -0.00341 0.00240
O11 0.00025 -0.00028 -0.00036
O12 -0.00016 -0.00128 0.00179
O13 -0.00050 -0.00128 0.00096
O14 -0.00029 -0.00071 -0.00012
O15 -0.00330 0.00544 0.00180
O16 0.00162 -0.00149 0.00113
O17 -0.00210 0.00098 -0.00118
O18 0.00185 -0.00206 -0.00124
O19 -0.00260 0.00134 0.00502
O20 -0.01155 -0.00855 0.00138
O21 0.00076 0.00049 -0.00068
O22 -0.00084 -0.00138 -0.00130
O23 -0.00197 0.00060 -0.00037
O24 -0.00122 0.00043 -0.00045
O25 0.00048 0.00043 -0.00180
O26 -0.00111 0.00060 -0.00148
O27 0.00100 -0.00155 0.00083
O28 -0.00304 0.00034 0.00041
O29 0.00217 0.00249 -0.00328
O30 0.00593 -0.00144 -0.00233
O31 0.00004 -0.00082 -0.00106
O32 -0.00123 0.00082 0.00101
O33 0.00309 -0.00098 -0.00098
O34 -0.00837 0.00103 0.00193
O35 0.00022 -0.00059 -0.00203
O36 0.00417 -0.00064 0.00372
O37 -0.00130 -0.00087 0.00055
O38 0.00093 -0.00144 0.00111
Na1 0.04421 0.00141 -0.00558
Na2 -0.00015 0.00073 0.00132
Na3 0.00147 0.00021 -0.00023
Na4 0.00020 -0.00042 0.00036
Na5 -0.00033 0.00090 -0.00064
Na6 -0.00018 0.00053 -0.00053
Hg1 -0.00251 -0.00039 -0.00273
Hg2 -0.00220 0.00110 -0.00095
Hg3 -0.00174 -0.00057 -0.00082
Hg4 0.00330 0.00335 -0.00141

Na1 moved by 0.00000 0.01500 0.00000; energy -90413.034434
H1 -0.00145 0.00083 0.00156
H2 0.00028 0.00076 -0.00202
N1 -0.01022 -0.00287 -0.01048
N2 -0.00021 0.00196 -0.00184
N3 0.00273 0.00285 -0.00406
N4 -0.00195 0.00036 0.00171
N5 0.00242 -0.00035 0.00306
N6 0.01221 0.00925 0.00399
N7 -0.00064 0.00154 0.00113
N8 0.00507 0.00943 -0.01034
N9 0.00471 -0.00132 -0.01000
N10 0.00503 0.00286 0.00297
N11 -0.00075 0.00742 0.00532
N12 0.00003 0.00037 0.00177
O1 -0.00215 -0.00484 0.00215
O2 0.00011 -0.00067 0.00017
O3 -0.00101 -0.00228 0.00212
O4 -0.00004 0.00036 -0.00335
O5 -0.00284 0.00152 -0.00041
O6 0.00053 -0.00174 -0.00071
O7 -0.00028 0.00003 -0.00079
O8 -0.00033 0.00007 0.00008
O9 0.00006 -0.00115 0.00162
O10 0.00432 -0.00215 0.00367
O11 0.00047 0.00028 -0.00030
O12 -0.00047 -0.00113 0.00191
O13 -0.00090 -0.00072 0.00109
O14 -0.00011 -0.00043 -0.00005
O15 -0.00279 0.00890 0.00065
O16 0.00046 -0.00183 0.00042
O17 -0.00036 -0.00298 0.00037
O18 0.00079 -0.00104 -0.00104
O19 -0.00275 0.00234 0.00651
O20 0.00825 0.00710 0.00012
O21 -0.00037 -0.00019 -0.00033
O22 0.00055 -0.00337 -0.00305
O23 -0.00434 0.00007 -0.00146
O24 -0.00047 -0.00023 -0.00017
O25 0.00041 -0.00004 -0.00133
O26 -0.00097 0.00013 -0.00146
O27 0.00005 -0.00049 0.00037
O28 -0.00410 -0.00301 -0.00065
O29 -0.00049 -0.00429 0.00429
O30 -0.00152 0.00412 0.00488
O31 -0.00036 -0.00413 -0.00101
O32 -0.00035 -0.00144 -0.00012
O33 0.00183 -0.00059 0.00044
O34 -0.00663 0.00451 0.00035
O35 0.00038 -0.00050 -0.00191
O36 0.00236 0.00360 0.00292
O37 -0.00128 -0.00044 0.00120
O38 0.00046 -0.00121 0.00098
Na1 -0.00042 -0.04048 0.00398
Na2 -0.00085 -0.00063 0.00039
Na3 -0.00032 -0.00184 0.00040
Na4 -0.00011 -0.00029 0.00001
Na5 0.00044 0.00146 -0.00045
Na6 0.00052 0.00277 -0.00002
Hg1 0.00176 -0.00143 -0.00377
Hg2 0.00015 0.00019 -0.00102
Hg3 -0.00109 0.00009 -0.00086
Hg4 -0.00342 0.01493 0.00040

Na1 moved by 0.00000 -0.01500 0.00000; energy -90413.034423
H1 -0.00281 0.00102 0.00369
H2 0.00400 0.00111 -0.00324
N1 0.00530 0.00317 0.00928
N2 0.00199 0.00014 -0.00266
N3 0.00213 0.00345 -0.00314
N4 0.00018 0.00174 0.00280
N5 0.00226 -0.00223 0.00422
N6 -0.00727 -0.00895 -0.00288
N7 0.00022 -0.00015 -0.00298
N8 -0.00458 -0.00813 0.01194
N9 -0.00936 -0.00127 0.00268
N10 -0.00302 -0.00400 -0.00867
N11 -0.00413 -0.00113 0.00191
N12 -0.00209 -0.00144 0.00388
O1 -0.00027 0.00367 -0.00085
O2 -0.00007 -0.00176 0.00239
O3 0.00261 0.00251 -0.00128
O4 -0.00056 -0.00111 0.00124
O5 0.00215 -0.00085 0.00158
O6 0.00190 0.00035 -0.00093
O7 -0.00010 0.00080 -0.00153
O8 0.00035 0.00089 -0.00220
O9 -0.00041 -0.00016 0.00269
O10 -0.00266 0.00151 -0.00275
O11 -0.00055 -0.00108 -0.00055
O12 -0.00014 -0.00150 0.00130
O13 -0.00051 -0.00137 0.00087
O14 -0.00048 -0.00150 -0.00142
O15 0.00327 -0.00772 -0.00229
O16 -0.00040 0.00103 0.00043
O17 0.00044 0.00087 -0.00289
O18 -0.00121 -0.00039 0.00177
O19 0.00195 -0.00167 -0.00301
O20 -0.00837 -0.00637 0.00236
O21 0.00109 0.00087 -0.00082
O22 0.00007 0.00074 -0.00018
O23 0.00341 0.00074 0.00292
O24 -0.00116 0.00049 -0.00064
O25 0.00041 0.00077 -0.00208
O26 -0.00074 0.00136 -0.00191
O27 0.00062 -0.00038 0.00166
O28 0.00241 0.00215 -0.00049
O29 0.00090 0.00290 -0.00499
O30 0.00323 -0.00264 -0.00153
O31 0.00177 0.00205 -0.00096
O32 0.00035 0.00244 0.00230
O33 0.00229 -0.00039 -0.00223
O34 0.00294 -0.00587 0.00164
O35 -0.00003 -0.00082 -0.00239
O36 0.00004 -0.00472 -0.00419
O37 -0.00114 -0.00095 0.00042
O38 0.00013 -0.00071 0.00049
Na1 0.00086 0.04130 -0.00317
Na2 0.00085 -0.00008 -0.00081
Na3 -0.00035 0.00246 0.00063
Na4 0.00011 -0.00040 0.00042
Na5 -0.00067 -0.00078 -0.00012
Na6 0.00013 -0.00215 -0.00099
Hg1 0.00161 0.00060 0.00474
Hg2 0.00138 0.00366 0.00181
Hg3 -0.00228 -0.00094 -0.00012
Hg4 0.00196 -0.01114 -0.00116

Na1 moved by -0.00037 0.00000 0.01500; energy -90413.034353
H1 -0.00300 0.00110 0.00387
H2 0.00180 0.00195 -0.00508
N1 0.00245 -0.00627 -0.00145
N2 0.00146 0.00136 -0.00337
N3 0.00115 0.00237 0.00023
N4 -0.00095 0.00134 0.00676
N5 0.00009 -0.00168 0.00614
N6 0.01197 0.00850 0.00247
N7 -0.00044 0.00152 -0.00064
N8 -0.00300 -0.01648 -0.00582
N9 -0.00581 -0.00497 -0.00213
N10 0.00963 0.01025 0.01409
N11 -0.00372 0.00066 0.00245
N12 -0.00101 -0.00191 0.00486
O1 -0.00353 -0.00432 0.00390
O2 -0.00025 -0.00132 0.00120
O3 0.00121 0.00199 -0.00005
O4 -0.00148 0.00352 0.00929
O5 -0.00593 0.00030 -0.00207
O6 0.00183 -0.00022 -0.00075
O7 0.00117 0.00031 -0.00305
O8 0.00009 0.00138 -0.00244
O9 -0.00036 -0.00061 0.00300
O10 -0.00059 0.00202 0.00021
O11 -0.00025 -0.00023 -0.00172
O12 0.00007 -0.00053 -0.00109
O13 -0.00044 -0.00089 -0.00001
O14 -0.00086 -0.00140 -0.00349
O15 0.00042 -0.00011 0.00200
O16 -0.00031 -0.00041 0.00085
O17 0.00004 0.00239 0.00545
O18 0.00011 -0.00136 0.00079
O19 -0.00676 0.00466 0.02099
O20 -0.00200 -0.00105 0.00304
O21 0.00044 0.00057 -0.00114
O22 0.00027 -0.00100 0.00023
O23 -0.00335 -0.00045 -0.00163
O24 -0.00006 -0.00006 -0.00190
O25 -0.00019 0.00090 -0.00295
O26 0.00008 0.00147 -0.00312
O27 0.00022 -0.00070 0.00129
O28 -0.00395 -0.00353 0.00103
O29 0.00114 0.00411 -0.00073
O30 0.00141 0.00152 0.00191
O31 0.00093 0.00079 -0.00091
O32 -0.00088 -0.00510 -0.00702
O33 0.00206 -0.00032 -0.00308
O34 0.00122 -0.00099 0.00668
O35 0.00122 -0.00048 -0.00484
O36 -0.00255 0.00196 -0.00123
O37 -0.00009 -0.00084 -0.00125
O38 0.00005 -0.00160 0.00136
Na1 0.00682 0.00347 -0.05124
Na2 -0.00144 0.00050 0.00091
Na3 0.00016 0.00024 0.00658
Na4 -0.00002 -0.00038 0.00143
Na5 0.00024 0.00052 0.00091
Na6 0.00075 -0.00024 -0.00270
Hg1 0.00334 -0.00344 0.00226
Hg2 0.00145 0.00197 0.00388
Hg3 -0.00003 0.00070 0.00409
Hg4 -0.00202 -0.00140 -0.00722

Na1 moved by 0.00037 0.00000 -0.01500; energy -90413.034351
H1 -0.00127 0.00075 0.00139
H2 0.00244 -0.00007 -0.00016
N1 -0.00736 0.00668 0.00038
N2 0.00032 0.00075 -0.00116
N3 0.00371 0.00394 -0.00741
N4 -0.00081 0.00077 -0.00224
N5 0.00458 -0.00088 0.00114
N6 -0.00703 -0.00825 -0.00127
N7 0.00003 -0.00017 -0.00119
N8 0.00344 0.01788 0.00774
N9 0.00119 0.00237 -0.00524
N10 -0.00768 -0.01122 -0.01952
N11 -0.00115 0.00563 0.00472
N12 -0.00104 0.00084 0.00079
O1 0.00113 0.00320 -0.00265
O2 0.00028 -0.00110 0.00135
O3 0.00037 -0.00176 0.00090
O4 0.00115 -0.00403 -0.01190
O5 0.00516 0.00036 0.00319
O6 0.00060 -0.00117 -0.00087
O7 -0.00154 0.00051 0.00072
O8 -0.00007 -0.00042 0.00032
O9 0.00000 -0.00071 0.00131
O10 0.00224 -0.00267 0.00069
O11 0.00017 -0.00056 0.00087
O12 -0.00068 -0.00209 0.00429
O13 -0.00096 -0.00121 0.00196
O14 0.00027 -0.00052 0.00201
O15 0.00051 0.00091 -0.00347
O16 0.00039 -0.00039 0.00001
O17 -0.00007 -0.00483 -0.00805
O18 -0.00053 -0.00006 -0.00007
O19 0.00586 -0.00328 -0.01566
O20 0.00239 0.00191 -0.00074
O21 0.00028 0.00011 -0.00001
O22 0.00034 -0.00162 -0.00341
O23 0.00240 0.00128 0.00307
O24 -0.00156 0.00031 0.00108
O25 0.00101 -0.00017 -0.00047
O26 -0.00179 0.00001 -0.00024
O27 0.00045 -0.00015 0.00073
O28 0.00227 0.00266 -0.00216
O29 -0.00072 -0.00551 -0.00003
O30 0.00028 0.00001 0.00150
O31 0.00048 -0.00287 -0.00103
O32 0.00090 0.00608 0.00914
O33 0.00206 -0.00067 0.00129
O34 -0.00528 -0.00008 -0.00487
O35 -0.00087 -0.00084 0.00054
O36 0.00501 -0.00317 -0.00009
O37 -0.00232 -0.00055 0.00286
O38 0.00055 -0.00033 0.00013
Na1 -0.00686 -0.00368 0.05058
Na2 0.00141 -0.00119 -0.00133
Na3 -0.00085 0.00037 -0.00567
Na4 0.00003 -0.00032 -0.00100
Na5 -0.00047 0.00017 -0.00147
Na6 -0.00008 0.00086 0.00170
Hg1 0.00005 0.00256 -0.00131
Hg2 0.00008 0.00188 -0.00308
Hg3 -0.00331 -0.00153 -0.00506
Hg4 0.00051 0.00528 0.00643

Na2 moved by 0.01500 0.00000 -0.00001; energy -90413.034391
H1 -0.00192 0.00090 0.00274
H2 0.00236 0.00093 -0.00252
N1 -0.00342 0.00027 -0.00077
N2 0.01683 -0.00973 -0.00081
N3 -0.00423 0.00995 -0.00166
N4 0.00000 0.00151 0.00342
N5 0.00109 -0.00084 0.00489
N6 0.00254 0.00042 0.00067
N7 -0.00026 0.00063 -0.00037
N8 0.00014 0.00064 0.00085
N9 -0.00632 0.00189 -0.00047
N10 0.02589 -0.00235 -0.00177
N11 -0.00006 0.01144 0.00462
N12 -0.00109 -0.00042 0.00178
O1 -0.00111 -0.00075 0.00076
O2 0.00010 -0.00106 0.00091
O3 0.00080 -0.00205 -0.00024
O4 -0.00037 -0.00045 -0.00102
O5 -0.01112 0.00280 0.00225
O6 0.00323 0.00100 0.00061
O7 0.00070 0.00029 -0.00164
O8 -0.00005 0.00019 -0.00030
O9 -0.00272 0.00269 0.00285
O10 0.00150 -0.00060 0.00047
O11 -0.00090 -0.00043 -0.00077
O12 0.00021 -0.00293 0.00057
O13 0.00356 -0.00405 0.00180
O14 -0.00090 -0.00085 -0.00151
O15 0.00116 0.00047 -0.00049
O16 -0.00803 0.00398 -0.00062
O17 -0.00034 -0.00126 -0.00121
O18 -0.00028 -0.00079 0.00019
O19 0.00726 -0.00768 -0.00712
O20 0.00350 -0.00013 -0.00088
O21 0.00026 0.00065 -0.00016
O22 0.00039 -0.00458 -0.00060
O23 -0.00039 0.00029 0.00074
O24 -0.00034 -0.00024 -0.00123
O25 0.00067 0.00019 -0.00140
O26 -0.00064 0.00077 -0.00236
O27 0.00026 -0.00031 0.00078
O28 -0.00090 -0.00037 -0.00050
O29 0.00012 -0.00079 -0.00018
O30 0.00406 0.00203 0.00250
O31 -0.00137 -0.00313 -0.00197
O32 -0.00570 -0.00078 -0.00200
O33 0.00166 -0.00073 -0.00030
O34 -0.00283 0.00013 0.00089
O35 0.00005 -0.00085 -0.00237
O36 0.00142 -0.00046 -0.00048
O37 0.00326 -0.00388 0.00092
O38 0.00772 -0.00600 -0.00194
Na1 0.00026 -0.00051 -0.00115
Na2 -0.04595 0.01034 0.00556
Na3 -0.00045 0.00016 0.00066
Na4 -0.00041 -0.00006 0.00072
Na5 -0.00031 0.00046 -0.00031
Na6 -0.00111 0.00004 0.00022
Hg1 0.00482 -0.00173 -0.00010
Hg2 0.00088 0.00187 0.00039
Hg3 0.00518 0.00180 -0.00113
Hg4 0.00165 0.00208 -0.00040

Na2 moved by -0.01500 0.00000 0.00001; energy -90413.034392
H1 -0.00235 0.00095 0.00251
H2 0.00191 0.00092 -0.00273
N1 -0.00150 0.00004 -0.00042
N2 -0.01522 0.01199 -0.00371
N3 0.00914 -0.00359 -0.00567
N4 -0.00178 0.00059 0.00112
N5 0.00356 -0.00173 0.00241
N6 0.00239 -0.00011 0.00053
N7 -0.00015 0.00072 -0.00149
N8 0.00027 0.00071 0.00099
N9 0.00160 -0.00440 -0.00678
N10 -0.02361 0.00112 -0.00404
N11 -0.00489 -0.00513 0.00265
N12 -0.00094 -0.00066 0.00389
O1 -0.00131 -0.00040 0.00051
O2 -0.00006 -0.00137 0.00166
O3 0.00082 0.00227 0.00106
O4 -0.00030 -0.00041 -0.00101
O5 0.01043 -0.00209 -0.00107
O6 -0.00083 -0.00237 -0.00225
O7 -0.00106 0.00053 -0.00069
O8 0.00006 0.00078 -0.00184
O9 0.00229 -0.00399 0.00143
O10 0.00018 -0.00004 0.00045
O11 0.00083 -0.00035 -0.00008
O12 -0.00083 0.00029 0.00268
O13 -0.00501 0.00195 0.00020
O14 0.00031 -0.00107 0.00002
O15 -0.00023 0.00035 -0.00098
O16 0.00811 -0.00477 0.00146
O17 0.00031 -0.00116 -0.00135
O18 -0.00014 -0.00062 0.00055
O19 -0.00701 0.00791 0.01013
O20 -0.00312 0.00096 0.00320
O21 0.00044 0.00002 -0.00099
O22 0.00028 0.00196 -0.00266
O23 -0.00054 0.00053 0.00071
O24 -0.00127 0.00049 0.00041
O25 0.00015 0.00054 -0.00202
O26 -0.00105 0.00071 -0.00101
O27 0.00041 -0.00054 0.00125
O28 -0.00078 -0.00027 -0.00043
O29 0.00030 -0.00062 -0.00055
O30 -0.00234 -0.00066 0.00078
O31 0.00281 0.00107 0.00000
O32 0.00577 0.00177 0.00416
O33 0.00246 -0.00026 -0.00149
O34 -0.00129 -0.00111 0.00090
O35 0.00031 -0.00046 -0.00195
O36 0.00099 -0.00069 -0.00079
O37 -0.00571 0.00248 0.00074
O38 -0.00797 0.00464 0.00370
Na1 -0.00005 0.00119 0.00170
Na2 0.04566 -0.01116 -0.00565
Na3 -0.00023 0.00045 0.00034
Na4 0.00041 -0.00063 -0.00031
Na5 0.00008 0.00023 -0.00025
Na6 0.00179 0.00057 -0.00122
Hg1 -0.00145 0.00086 0.00107
Hg2 0.00067 0.00198 0.00039
Hg3 -0.00851 -0.00261 0.00021
Hg4 -0.00320 0.00178 -0.00039

Na2 moved by 0.00000 0.01500 0.00000; energy -90413.034384
H1 -0.00205 0.00099 0.00233
H2 0.00267 0.00083 -0.00271
N1 -0.00235 -0.00098 -0.00122
N2 -0.00874 0.00599 -0.00247
N3 0.00993 0.00015 -0.01847
N4 -0.00063 0.00136 0.00240
N5 0.00197 -0.00325 0.00459
N6 0.00242 0.00139 -0.00012
N7 -0.00031 0.00126 -0.00116
N8 0.00024 0.00030 -0.00099
N9 -0.00558 0.01425 0.00263
N10 -0.00443 -0.00628 -0.00981
N11 0.00960 0.01983 -0.00371
N12 -0.00096 0.00124 0.00139
O1 -0.00108 -0.00138 0.00149
O2 -0.00004 -0.00150 0.00166
O3 -0.00053 -0.00780 0.00096
O4 -0.00023 0.00033 -0.00036
O5 0.00206 0.00064 0.00228
O6 0.00056 0.00965 0.00572
O7 0.00022 0.00078 -0.00127
O8 -0.00004 -0.00107 -0.00012
O9 0.00272 -0.00039 0.00176
O10 0.00054 0.00003 0.00076
O11 -0.00057 -0.00034 -0.00047
O12 -0.00278 -0.00240 0.00638
O13 -0.00271 0.00362 0.00286
O14 -0.00019 -0.00159 -0.00106
O15 0.00070 0.00105 -0.00038
O16 0.00294 -0.00412 0.00061
O17 -0.00029 -0.00041 0.00020
O18 -0.00040 -0.00094 0.00032
O19 -0.00395 0.00639 0.00641
O20 0.00333 -0.00200 -0.00162
O21 -0.00021 -0.00028 -0.00030
O22 -0.00382 -0.00374 0.00238
O23 -0.00015 -0.00001 0.00130
O24 -0.00083 0.00102 -0.00020
O25 0.00106 -0.00061 -0.00129
O26 -0.00087 0.00171 -0.00265
O27 0.00029 -0.00097 0.00116
O28 -0.00091 -0.00076 -0.00038
O29 0.00008 -0.00082 0.00017
O30 0.00288 -0.00037 0.00048
O31 -0.00374 -0.00947 0.00003
O32 0.00017 0.00466 0.00405
O33 0.00162 0.00004 -0.00118
O34 -0.00346 -0.00205 0.00067
O35 0.00012 -0.00087 -0.00216
O36 0.00125 0.00031 0.00002
O37 -0.00570 0.00815 0.00087
O38 -0.00357 0.00413 0.00189
Na1 -0.00096 0.00008 0.00110
Na2 0.01064 -0.04654 0.00024
Na3 -0.00077 0.00020 -0.00003
Na4 -0.00028 0.00200 0.00129
Na5 -0.00018 0.00040 -0.00026
Na6 -0.00035 0.00200 -0.00299
Hg1 0.00498 0.00326 0.00026
Hg2 0.00208 0.00128 -0.00092
Hg3 -0.00300 -0.00202 0.00145
Hg4 0.00157 0.00366 -0.00381

Na2 moved by 0.00000 -0.01500 0.00000; energy -90413.034398
H1 -0.00222 0.00086 0.00292
H2 0.00160 0.00102 -0.00254
N1 -0.00258 0.00130 0.00003
N2 0.01048 -0.00393 -0.00203
N3 -0.00509 0.00626 0.01127
N4 -0.00113 0.00075 0.00213
N5 0.00270 0.00067 0.00269
N6 0.00252 -0.00107 0.00132
N7 -0.00011 0.00009 -0.00071
N8 0.00017 0.00106 0.00282
N9 0.00085 -0.01692 -0.00997
N10 0.00638 0.00522 0.00415
N11 -0.01436 -0.01333 0.01090
N12 -0.00112 -0.00232 0.00430
O1 -0.00134 0.00022 -0.00021
O2 0.00007 -0.00092 0.00091
O3 0.00217 0.00804 -0.00014
O4 -0.00044 -0.00119 -0.00167
O5 -0.00274 0.00003 -0.00113
O6 0.00219 -0.00985 -0.00709
O7 -0.00059 0.00004 -0.00105
O8 0.00006 0.00204 -0.00203
O9 -0.00311 -0.00087 0.00251
O10 0.00114 -0.00067 0.00017
O11 0.00049 -0.00047 -0.00038
O12 0.00218 -0.00024 -0.00315
O13 0.00133 -0.00576 -0.00089
O14 -0.00041 -0.00034 -0.00042
O15 0.00024 -0.00023 -0.00108
O16 -0.00290 0.00335 0.00022
O17 0.00025 -0.00201 -0.00276
O18 -0.00002 -0.00047 0.00042
O19 0.00331 -0.00566 -0.00303
O20 -0.00297 0.00283 0.00396
O21 0.00095 0.00097 -0.00086
O22 0.00442 0.00117 -0.00557
O23 -0.00079 0.00083 0.00015
O24 -0.00079 -0.00075 -0.00061
O25 -0.00023 0.00134 -0.00214
O26 -0.00084 -0.00022 -0.00072
O27 0.00038 0.00011 0.00088
O28 -0.00078 0.00012 -0.00055
O29 0.00033 -0.00059 -0.00090
O30 -0.00134 0.00145 0.00259
O31 0.00516 0.00736 -0.00199
O32 -0.00016 -0.00369 -0.00192
O33 0.00250 -0.00103 -0.00060
O34 -0.00066 0.00106 0.00111
O35 0.00023 -0.00045 -0.00215
O36 0.00117 -0.00147 -0.00130
O37 0.00344 -0.00999 0.00123
O38 0.00392 -0.00596 -0.00035
Na1 0.00119 0.00063 -0.00053
Na2 -0.01082 0.04516 -0.00105
Na3 0.00010 0.00042 0.00104
Na4 0.00029 -0.00270 -0.00085
Na5 -0.00005 0.00029 -0.00031
Na6 0.00101 -0.00140 0.00196
Hg1 -0.00165 -0.00410 0.00073
Hg2 -0.00055 0.00258 0.00169
Hg3 -0.00036 0.00116 -0.00245
Hg4 -0.00308 0.00018 0.00301

Na2 moved by -0.00037 0.00000 0.01500; energy -90413.034546
H1 -0.00239 0.00097 0.00345
H2 0.00230 0.00095 -0.00214
N1 0.00171 0.00296 0.00567
N2 0.00568 -0.00054 -0.01916
N3 0.00416 -0.01323 0.01403
N4 -0.00137 0.00045 0.00132
N5 0.00193 0.00002 0.00512
N6 0.00344 -0.00075 0.00268
N7 -0.00047 0.00077 0.00245
N8 -0.00002 0.00046 0.00355
N9 -0.00327 0.00528 -0.00049
N10 -0.00227 -0.00716 -0.01317
N11 0.00044 -0.00208 -0.00857
N12 -0.00232 0.00072 0.00125
O1 -0.00121 0.00025 -0.00062
O2 0.00033 -0.00066 -0.00099
O3 -0.00040 -0.00379 0.00036
O4 -0.00022 -0.00072 -0.00182
O5 0.00122 0.00185 0.00224
O6 0.00046 0.00234 0.00532
O7 -0.00008 0.00009 -0.00203
O8 0.00039 0.00023 0.00069
O9 -0.00515 0.00168 0.01005
O10 -0.00086 0.00011 -0.00133
O11 0.00069 -0.00025 -0.00019
O12 0.00004 0.00382 -0.00605
O13 -0.00128 0.00381 -0.00107
O14 -0.00044 -0.00039 0.00022
O15 -0.00141 -0.00024 -0.00572
O16 -0.00070 -0.00008 0.00381
O17 0.00022 -0.00144 -0.00290
O18 -0.00014 -0.00130 -0.00095
O19 -0.00384 0.00497 0.00911
O20 0.00092 -0.00081 -0.00015
O21 0.00096 0.00039 -0.00043
O22 0.00175 0.00353 0.00323
O23 -0.00113 0.00074 -0.00064
O24 -0.00112 -0.00087 -0.00110
O25 0.00152 -0.00060 -0.00080
O26 -0.00093 0.00059 -0.00193
O27 0.00021 0.00022 -0.00012
O28 -0.00114 -0.00035 -0.00116
O29 0.00047 -0.00024 -0.00160
O30 0.00203 0.00129 0.00345
O31 -0.00033 -0.00016 0.00188
O32 -0.00135 0.00317 0.00657
O33 0.00270 -0.00086 -0.00227
O34 -0.00226 -0.00066 0.00065
O35 0.00004 -0.00037 -0.00187
O36 0.00057 -0.00312 -0.00383
O37 0.00055 -0.00402 0.00457
O38 -0.00301 0.00006 0.00893
Na1 -0.00140 0.00096 0.00140
Na2 0.00670 0.00043 -0.02490
Na3 0.00013 0.00021 0.00236
Na4 0.00053 -0.00142 -0.00042
Na5 -0.00026 0.00055 0.00093
Na6 0.00070 -0.00160 0.00176
Hg1 0.00285 0.00003 -0.00298
Hg2 -0.00102 0.00183 0.00530
Hg3 -0.00240 0.00029 -0.00153
Hg4 -0.00141 0.00170 0.00058

Na2 moved by 0.00037 0.00000 -0.01500; energy -90413.034556
H1 -0.00188 0.00088 0.00181
H2 0.00196 0.00089 -0.00311
N1 -0.00671 -0.00268 -0.00695
N2 -0.00380 0.00257 0.01475
N3 0.00079 0.01924 -0.02107
N4 -0.00040 0.00165 0.00317
N5 0.00276 -0.00258 0.00217
N6 0.00150 0.00106 -0.00147
N7 0.00006 0.00058 -0.00429
N8 0.00044 0.00090 -0.00169
N9 -0.00148 -0.00786 -0.00675
N10 0.00420 0.00607 0.00747
N11 -0.00539 0.00829 0.01588
N12 0.00024 -0.00177 0.00437
O1 -0.00121 -0.00140 0.00189
O2 -0.00029 -0.00176 0.00354
O3 0.00204 0.00403 0.00046
O4 -0.00046 -0.00015 -0.00022
O5 -0.00190 -0.00118 -0.00108
O6 0.00198 -0.00372 -0.00702
O7 -0.00030 0.00073 -0.00029
O8 -0.00037 0.00073 -0.00280
O9 0.00473 -0.00295 -0.00584
O10 0.00258 -0.00077 0.00228
O11 -0.00076 -0.00054 -0.00065
O12 -0.00068 -0.00642 0.00926
O13 -0.00026 -0.00586 0.00339
O14 -0.00015 -0.00153 -0.00168
O15 0.00237 0.00106 0.00435
O16 0.00076 -0.00070 -0.00298
O17 -0.00025 -0.00099 0.00032
O18 -0.00028 -0.00011 0.00168
O19 0.00319 -0.00428 -0.00564
O20 -0.00051 0.00164 0.00245
O21 -0.00023 0.00029 -0.00071
O22 -0.00111 -0.00611 -0.00652
O23 0.00018 0.00008 0.00208
O24 -0.00051 0.00112 0.00028
O25 -0.00068 0.00132 -0.00261
O26 -0.00078 0.00088 -0.00143
O27 0.00046 -0.00107 0.00215
O28 -0.00055 -0.00030 0.00023
O29 -0.00004 -0.00117 0.00086
O30 -0.00037 0.00002 -0.00018
O31 0.00177 -0.00192 -0.00385
O32 0.00136 -0.00221 -0.00439
O33 0.00143 -0.00013 0.00049
O34 -0.00186 -0.00032 0.00112
O35 0.00031 -0.00094 -0.00242
O36 0.00186 0.00200 0.00258
O37 -0.00287 0.00227 -0.00260
O38 0.00355 -0.00195 -0.00752
Na1 0.00165 -0.00029 -0.00083
Na2 -0.00670 -0.00034 0.02374
Na3 -0.00079 0.00040 -0.00135
Na4 -0.00052 0.00072 0.00083
Na5 0.00003 0.00014 -0.00149
Na6 -0.00004 0.00226 -0.00277
Hg1 0.00051 -0.00085 0.00395
Hg2 0.00252 0.00202 -0.00452
Hg3 -0.00096 -0.00113 0.00050
Hg4 -0.00012 0.00215 -0.00133

Na3 moved by 0.01500 0.00000 -0.00001; energy -90413.034392
H1 -0.00120 0.00142 0.00187
H2 0.00250 0.00091 -0.00259
N1 0.00008 -0.01050 -0.00797
N2 0.00174 0.00063 -0.00238
N3 0.00101 -0.00357 0.00800
N4 0.00650 0.00322 -0.01051
N5 -0.00468 0.00215 0.00844
N6 -0.00862 0.00003 -0.00829
N7 0.00064 0.00006 -0.00168
N8 0.00121 0.00913 0.00546
N9 -0.00144 -0.00067 -0.00423
N10 0.00002 -0.00064 -0.00313
N11 -0.00259 0.00284 0.00371
N12 0.00122 -0.00072 0.00342
O1 0.00084 -0.00042 0.00324
O2 -0.00154 -0.00183 0.00175
O3 0.00030 -0.00035 0.00059
O4 0.00232 -0.00144 0.00092
O5 0.00021 -0.00003 0.00069
O6 0.00135 -0.00057 -0.00099
O7 0.00410 0.00123 -0.00419
O8 -0.00072 0.00055 -0.00137
O9 -0.00059 -0.00054 0.00241
O10 -0.00258 0.00396 0.00076
O11 -0.00457 -0.00293 0.00077
O12 0.00492 0.00225 0.00272
O13 -0.00208 0.00257 -0.00099
O14 -0.00029 -0.00044 0.00563
O15 0.00279 0.00337 0.00303
O16 -0.00066 0.00002 0.00023
O17 0.00067 -0.00443 -0.00585
O18 -0.00106 -0.00040 0.00072
O19 0.00011 0.00061 0.00191
O20 -0.00014 0.00013 0.00189
O21 -0.00090 0.00047 -0.00031
O22 0.00068 -0.00119 -0.00157
O23 0.00657 0.00245 0.00376
O24 0.00413 0.00276 -0.00468
O25 -0.00063 0.00048 -0.00257
O26 -0.00002 -0.00054 -0.00260
O27 0.00029 -0.00029 0.00121
O28 0.00589 0.00018 0.00258
O29 -0.00084 -0.00405 0.00031
O30 0.00046 0.00063 0.00180
O31 0.00108 -0.00077 -0.00090
O32 0.00029 0.00061 0.00134
O33 0.00021 -0.00032 -0.00099
O34 -0.00219 -0.00043 0.00093
O35 0.00632 -0.00786 -0.00800
O36 0.01134 -0.00173 -0.00858
O37 0.00164 -0.00039 -0.00317
O38 -0.00002 -0.00078 0.00065
Na1 -0.00169 0.00036 0.00073
Na2 -0.00011 -0.00078 0.00024
Na3 -0.04518 0.00115 0.01591
Na4 -0.00144 0.00033 0.00056
Na5 0.00041 0.00015 0.00015
Na6 0.00051 -0.00033 -0.00103
Hg1 0.00342 -0.00073 -0.00062
Hg2 0.01247 0.00159 0.00173
Hg3 -0.00067 0.00045 -0.00117
Hg4 -0.00178 0.00299 0.00026

Na3 moved by -0.01500 0.00000 0.00001; energy -90413.034398
H1 -0.00307 0.00044 0.00339
H2 0.00176 0.00094 -0.00265
N1 -0.00509 0.01078 0.00681
N2 0.00003 0.00148 -0.00214
N3 0.00384 0.00983 -0.01522
N4 -0.00830 -0.00123 0.01501
N5 0.00937 -0.00481 -0.00114
N6 0.01360 0.00042 0.00941
N7 -0.00105 0.00125 -0.00010
N8 -0.00076 -0.00780 -0.00360
N9 -0.00322 -0.00190 -0.00306
N10 0.00203 -0.00043 -0.00252
N11 -0.00228 0.00345 0.00348
N12 -0.00327 -0.00035 0.00223
O1 -0.00326 -0.00077 -0.00194
O2 0.00157 -0.00058 0.00077
O3 0.00132 0.00061 0.00023
O4 -0.00283 0.00079 -0.00275
O5 -0.00092 0.00071 0.00046
O6 0.00107 -0.00083 -0.00063
O7 -0.00450 -0.00039 0.00185
O8 0.00073 0.00041 -0.00076
O9 0.00024 -0.00078 0.00190
O10 0.00427 -0.00458 0.00015
O11 0.00453 0.00217 -0.00161
O12 -0.00599 -0.00493 -0.00003
O13 0.00067 -0.00465 0.00296
O14 -0.00030 -0.00147 -0.00712
O15 -0.00187 -0.00257 -0.00450
O16 0.00074 -0.00082 0.00062
O17 -0.00072 0.00200 0.00328
O18 0.00064 -0.00100 0.00000
O19 -0.00093 0.00012 0.00151
O20 0.00051 0.00069 0.00043
O21 0.00162 0.00020 -0.00083
O22 -0.00007 -0.00143 -0.00163
O23 -0.00758 -0.00181 -0.00225
O24 -0.00582 -0.00246 0.00384
O25 0.00145 0.00025 -0.00085
O26 -0.00168 0.00206 -0.00077
O27 0.00038 -0.00054 0.00080
O28 -0.00759 -0.00089 -0.00347
O29 0.00127 0.00264 -0.00105
O30 0.00124 0.00085 0.00156
O31 0.00033 -0.00133 -0.00106
O32 -0.00030 0.00035 0.00078
O33 0.00393 -0.00069 -0.00078
O34 -0.00192 -0.00055 0.00085
O35 -0.00556 0.00623 0.00309
O36 -0.00963 0.00096 0.00809
O37 -0.00407 -0.00100 0.00482
O38 0.00061 -0.00115 0.00083
Na1 0.00190 0.00033 -0.00019
Na2 0.00011 0.00008 -0.00067
Na3 0.04539 -0.00050 -0.01474
Na4 0.00146 -0.00103 -0.00012
Na5 -0.00062 0.00054 -0.00071
Na6 0.00017 0.00095 0.00003
Hg1 -0.00007 -0.00011 0.00160
Hg2 -0.01100 0.00230 -0.00097
Hg3 -0.00271 -0.00128 0.00017
Hg4 0.00023 0.00087 -0.00106

Na3 moved by 0.00000 0.01500 0.00000; energy -90413.034389
H1 -0.00112 0.00153 0.00252
H2 0.00201 0.00081 -0.00276
N1 -0.00584 0.00485 0.00328
N2 0.00042 0.00134 -0.00235
N3 0.00166 -0.00031 -0.00398
N4 -0.00505 -0.00114 0.00838
N5 0.00595 0.01593 -0.00507
N6 0.00323 0.01970 -0.01573
N7 -0.00020 0.00044 -0.00206
N8 0.00195 0.01063 0.00796
N9 -0.00162 -0.00162 -0.00432
N10 0.00224 -0.00164 -0.00382
N11 -0.00184 0.00374 0.00304
N12 -0.00027 -0.00039 0.00250
O1 -0.00117 -0.00914 0.00679
O2 -0.00007 -0.00067 0.00185
O3 0.00074 0.00009 0.00061
O4 -0.00065 -0.00257 -0.00166
O5 -0.00122 0.00106 0.00071
O6 0.00098 -0.00102 -0.00032
O7 0.00001 -0.00518 0.00133
O8 0.00000 0.00018 -0.00057
O9 -0.00011 -0.00079 0.00209
O10 0.00145 -0.00141 0.00076
O11 0.00353 0.00297 -0.00172
O12 0.00114 0.00067 0.00252
O13 -0.00103 0.00199 0.00064
O14 0.00032 -0.00155 -0.00427
O15 0.00025 -0.00028 -0.00176
O16 0.00023 -0.00082 0.00041
O17 0.00099 -0.00437 -0.00563
O18 0.00012 -0.00032 0.00065
O19 -0.00035 0.00085 0.00208
O20 -0.00035 0.00065 0.00172
O21 -0.00013 -0.00021 -0.00054
O22 0.00030 -0.00160 -0.00129
O23 0.00351 0.00413 0.00403
O24 0.00358 0.00924 -0.00867
O25 0.00022 -0.00002 -0.00182
O26 -0.00390 -0.00665 0.00180
O27 -0.00016 -0.00028 0.00094
O28 -0.00267 0.00170 -0.00074
O29 -0.00039 -0.00338 -0.00028
O30 0.00057 0.00125 0.00200
O31 0.00041 -0.00155 -0.00096
O32 -0.00021 0.00115 0.00244
O33 0.00102 -0.00037 -0.00077
O34 -0.00138 -0.00004 0.00178
O35 -0.00553 0.00439 0.00277
O36 -0.00066 -0.00027 0.00105
O37 -0.00147 -0.00013 0.00036
O38 0.00040 -0.00107 0.00086
Na1 0.00021 -0.00180 0.00021
Na2 -0.00015 -0.00046 -0.00031
Na3 0.00026 -0.04637 0.00718
Na4 0.00027 0.00136 0.00213
Na5 0.00010 0.00280 0.00027
Na6 0.00097 0.00144 -0.00086
Hg1 0.00106 -0.00035 0.00067
Hg2 -0.00034 -0.00162 -0.00081
Hg3 0.00101 -0.00056 -0.00289
Hg4 -0.00321 0.00509 -0.00242

Na3 moved by 0.00000 -0.01500 0.00000; energy -90413.034379
H1 -0.00314 0.00032 0.00274
H2 0.00226 0.00104 -0.00250
N1 0.00087 -0.00464 -0.00451
N2 0.00135 0.00076 -0.00216
N3 0.00322 0.00651 -0.00313
N4 0.00326 0.00320 -0.00380
N5 -0.00107 -0.01840 0.01209
N6 0.00172 -0.01958 0.01716
N7 -0.00021 0.00094 0.00020
N8 -0.00149 -0.00932 -0.00604
N9 -0.00304 -0.00094 -0.00296
N10 -0.00018 0.00056 -0.00184
N11 -0.00302 0.00256 0.00415
N12 -0.00180 -0.00067 0.00314
O1 -0.00127 0.00799 -0.00552
O2 0.00010 -0.00177 0.00071
O3 0.00088 0.00016 0.00020
O4 0.00009 0.00182 -0.00027
O5 0.00049 -0.00038 0.00044
O6 0.00144 -0.00037 -0.00130
O7 -0.00043 0.00595 -0.00357
O8 0.00002 0.00077 -0.00155
O9 -0.00024 -0.00053 0.00222
O10 0.00020 0.00082 0.00017
O11 -0.00360 -0.00375 0.00087
O12 -0.00172 -0.00324 0.00069
O13 -0.00039 -0.00403 0.00131
O14 -0.00092 -0.00037 0.00277
O15 0.00072 0.00113 0.00035
O16 -0.00015 0.00003 0.00043
O17 -0.00102 0.00197 0.00307
O18 -0.00054 -0.00110 0.00008
O19 -0.00047 -0.00012 0.00134
O20 0.00072 0.00017 0.00060
O21 0.00085 0.00088 -0.00061
O22 0.00031 -0.00102 -0.00192
O23 -0.00482 -0.00402 -0.00244
O24 -0.00492 -0.00819 0.00716
O25 0.00061 0.00075 -0.00159
O26 0.00214 0.00817 -0.00512
O27 0.00084 -0.00058 0.00109
O28 0.00107 -0.00264 0.00010
O29 0.00080 0.00201 -0.00048
O30 0.00113 0.00024 0.00137
O31 0.00100 -0.00055 -0.00100
O32 0.00020 -0.00018 -0.00030
O33 0.00309 -0.00060 -0.00102
O34 -0.00274 -0.00094 0.00000
O35 0.00610 -0.00569 -0.00731
O36 0.00305 -0.00092 -0.00230
O37 -0.00094 -0.00126 0.00123
O38 0.00019 -0.00085 0.00061
Na1 0.00001 0.00249 0.00033
Na2 0.00014 -0.00024 -0.00011
Na3 -0.00138 0.04724 -0.00602
Na4 -0.00026 -0.00204 -0.00174
Na5 -0.00034 -0.00211 -0.00083
Na6 -0.00031 -0.00082 -0.00014
Hg1 0.00229 -0.00048 0.00031
Hg2 0.00190 0.00545 0.00159
Hg3 -0.00435 -0.00029 0.00190
Hg4 0.00170 -0.00124 0.00164

Na3 moved by -0.00037 0.00000 0.01500; energy -90413.034300
H1 -0.00132 0.00054 0.00044
H2 0.00210 0.00071 -0.00228
N1 -0.00747 0.00755 0.00344
N2 0.00127 0.00052 0.00114
N3 0.00549 -0.00267 0.00535
N4 -0.00867 -0.00074 0.01665
N5 0.00829 -0.01123 0.00037
N6 -0.00700 -0.01301 0.00023
N7 0.00026 0.00020 -0.00486
N8 0.00110 0.01115 0.00495
N9 -0.00528 -0.00074 -0.00086
N10 0.00074 0.00122 0.00022
N11 -0.00312 0.00471 0.00714
N12 -0.00118 -0.00050 0.00299
O1 0.00148 0.00253 -0.00124
O2 0.00014 -0.00180 0.00398
O3 0.00170 0.00064 -0.00050
O4 0.00098 -0.00224 0.00097
O5 0.00000 0.00010 -0.00031
O6 0.00183 -0.00067 -0.00267
O7 -0.00364 0.00254 0.00347
O8 0.00022 0.00001 -0.00169
O9 0.00035 -0.00084 0.00019
O10 0.00411 -0.00439 0.00127
O11 0.00431 0.00322 -0.00180
O12 0.00171 0.00122 0.00431
O13 -0.00180 0.00219 0.00007
O14 -0.00005 -0.00207 -0.00660
O15 0.00126 -0.00077 -0.00247
O16 -0.00043 -0.00019 -0.00073
O17 0.00005 -0.00385 -0.00473
O18 -0.00064 0.00022 0.00162
O19 -0.00103 -0.00024 -0.00001
O20 0.00211 0.00057 -0.00101
O21 0.00048 -0.00006 -0.00061
O22 0.00080 -0.00230 -0.00426
O23 0.00104 0.00100 0.00498
O24 -0.00550 -0.00589 0.00974
O25 0.00023 0.00042 -0.00168
O26 -0.00142 0.00429 -0.00258
O27 0.00041 -0.00125 0.00218
O28 0.00356 0.00057 0.00605
O29 -0.00077 -0.00516 0.00190
O30 0.00176 -0.00032 0.00003
O31 0.00069 -0.00171 -0.00209
O32 0.00021 -0.00048 -0.00120
O33 0.00218 -0.00012 0.00256
O34 -0.00260 -0.00083 -0.00169
O35 -0.00605 0.00550 0.00273
O36 -0.00633 0.00140 0.00695
O37 -0.00165 -0.00028 -0.00078
O38 -0.00020 -0.00017 -0.00134
Na1 0.00092 0.00023 0.00647
Na2 0.00016 -0.00087 0.00163
Na3 0.01596 0.00683 -0.05809
Na4 0.00076 0.00209 0.00248
Na5 -0.00010 -0.00014 -0.00249
Na6 -0.00020 0.00068 0.00082
Hg1 0.00043 0.00024 0.00520
Hg2 0.00064 0.00142 -0.00818
Hg3 -0.00323 -0.00177 0.00036
Hg4 -0.00002 0.00283 0.00384

Na3 moved by 0.00037 0.00000 -0.01500; energy -90413.034283
H1 -0.00295 0.00130 0.00481
H2 0.00217 0.00114 -0.00298
N1 0.00240 -0.00728 -0.00470
N2 0.00051 0.00159 -0.00565
N3 -0.00079 0.00898 -0.01251
N4 0.00700 0.00277 -0.01217
N5 -0.00362 0.00864 0.00692
N6 0.01188 0.01328 0.00087
N7 -0.00067 0.00115 0.00299
N8 -0.00066 -0.00978 -0.00309
N9 0.00060 -0.00183 -0.00641
N10 0.00132 -0.00229 -0.00587
N11 -0.00175 0.00159 0.00004
N12 -0.00088 -0.00057 0.00267
O1 -0.00390 -0.00371 0.00253
O2 -0.00010 -0.00063 -0.00141
O3 -0.00007 -0.00038 0.00131
O4 -0.00145 0.00157 -0.00285
O5 -0.00072 0.00058 0.00146
O6 0.00059 -0.00072 0.00105
O7 0.00328 -0.00171 -0.00583
O8 -0.00020 0.00096 -0.00044
O9 -0.00070 -0.00048 0.00412
O10 -0.00242 0.00377 -0.00033
O11 -0.00439 -0.00401 0.00095
O12 -0.00267 -0.00388 -0.00141
O13 0.00040 -0.00427 0.00187
O14 -0.00055 0.00015 0.00509
O15 -0.00027 0.00158 0.00105
O16 0.00050 -0.00060 0.00157
O17 -0.00009 0.00143 0.00218
O18 0.00022 -0.00162 -0.00087
O19 0.00020 0.00097 0.00342
O20 -0.00173 0.00026 0.00332
O21 0.00025 0.00074 -0.00055
O22 -0.00019 -0.00031 0.00106
O23 -0.00195 -0.00017 -0.00352
O24 0.00406 0.00673 -0.01086
O25 0.00059 0.00031 -0.00175
O26 -0.00027 -0.00278 -0.00079
O27 0.00026 0.00039 -0.00014
O28 -0.00510 -0.00157 -0.00661
O29 0.00119 0.00373 -0.00263
O30 -0.00005 0.00180 0.00333
O31 0.00072 -0.00038 0.00014
O32 -0.00023 0.00143 0.00332
O33 0.00195 -0.00086 -0.00434
O34 -0.00152 -0.00014 0.00348
O35 0.00703 -0.00720 -0.00754
O36 0.00823 -0.00233 -0.00789
O37 -0.00069 -0.00112 0.00236
O38 0.00079 -0.00175 0.00281
Na1 -0.00067 0.00046 -0.00580
Na2 -0.00017 0.00018 -0.00206
Na3 -0.01686 -0.00629 0.05943
Na4 -0.00076 -0.00282 -0.00207
Na5 -0.00012 0.00083 0.00193
Na6 0.00087 -0.00006 -0.00183
Hg1 0.00293 -0.00108 -0.00422
Hg2 0.00090 0.00242 0.00898
Hg3 -0.00014 0.00093 -0.00132
Hg4 -0.00152 0.00102 -0.00464

Hg1 moved by 0.01500 0.00000 -0.00001; energy -90413.033981
H1 -0.00240 0.00097 0.00277
H2 -0.00550 -0.00017 -0.00619
N1 -0.00335 0.00062 -0.00189
N2 -0.00963 0.00165 -0.00179
N3 0.00186 0.00425 -0.00131
N4 -0.02790 -0.01500 -0.03387
N5 0.00480 -0.00302 0.00238
N6 0.00458 0.00110 0.00052
N7 -0.00028 0.00196 -0.00259
N8 -0.00005 0.00065 0.00255
N9 0.03012 -0.00037 -0.02955
N10 0.01153 -0.01209 -0.00602
N11 0.00586 0.01619 0.00214
N12 -0.02578 -0.02926 0.03813
O1 -0.00284 -0.00091 0.00070
O2 -0.00019 -0.00210 0.00211
O3 0.00907 -0.00643 -0.00306
O4 -0.00036 -0.00072 -0.00158
O5 -0.00233 -0.00296 0.00096
O6 -0.00432 -0.00447 0.00334
O7 -0.00205 0.00096 -0.00047
O8 0.05144 0.00149 0.01620
O9 0.00349 -0.00197 -0.00057
O10 0.00139 -0.00039 0.00069
O11 0.01413 0.00799 0.00469
O12 -0.00039 -0.00154 0.00071
O13 -0.00017 -0.00093 0.00087
O14 0.02102 0.00679 0.00342
O15 0.00038 -0.00001 0.00034
O16 0.00684 -0.00095 0.00186
O17 -0.00031 -0.00145 -0.00223
O18 0.00216 -0.00048 -0.00064
O19 -0.00250 0.00256 0.00182
O20 -0.01544 -0.00039 0.01227
O21 0.01693 0.00772 -0.00700
O22 -0.00189 -0.00469 -0.00368
O23 -0.00159 0.00038 0.00000
O24 -0.00180 0.00153 0.00026
O25 -0.00274 0.01043 -0.01478
O26 -0.00135 0.00108 -0.00138
O27 0.00146 -0.00120 0.00213
O28 -0.00270 -0.00063 -0.00102
O29 0.00051 -0.00054 -0.00119
O30 0.00237 0.00711 0.00486
O31 -0.00486 -0.00825 -0.00256
O32 -0.00088 0.00243 0.00329
O33 0.00250 0.00151 -0.00137
O34 0.01846 -0.00075 0.03986
O35 0.00066 0.00000 0.01379
O36 0.00120 -0.00087 -0.00001
O37 -0.00314 -0.00193 -0.00143
O38 0.00325 -0.00155 0.00252
Na1 0.00431 0.00043 0.00202
Na2 0.00314 0.00298 0.00104
Na3 0.00141 -0.00030 -0.00070
Na4 0.00682 0.00096 -0.00032
Na5 -0.00006 -0.00025 0.00135
Na6 0.00135 -0.00239 -0.00204
Hg1 -0.10281 0.02102 -0.04291
Hg2 -0.00172 0.00116 -0.00186
Hg3 -0.00522 -0.00664 -0.00163
Hg4 0.00351 0.00974 0.00602

Hg1 moved by -0.01500 0.00000 0.00001; energy -90413.033949
H1 -0.00187 0.00088 0.00248
H2 0.00974 0.00201 0.00100
N1 -0.00161 -0.00030 0.00066
N2 0.01117 0.00057 -0.00268
N3 0.00296 0.00207 -0.00581
N4 0.02645 0.01724 0.03864
N5 -0.00013 0.00046 0.00490
N6 0.00037 -0.00077 0.00067
N7 -0.00013 -0.00060 0.00072
N8 0.00046 0.00071 -0.00070
N9 -0.03413 -0.00217 0.02170
N10 -0.00907 0.01116 0.00036
N11 -0.01084 -0.01017 0.00503
N12 0.02388 0.02831 -0.03264
O1 0.00040 -0.00025 0.00058
O2 0.00022 -0.00032 0.00046
O3 -0.00680 0.00643 0.00328
O4 -0.00031 -0.00014 -0.00046
O5 0.00146 0.00384 0.00020
O6 0.00678 0.00314 -0.00500
O7 0.00169 -0.00014 -0.00186
O8 -0.04952 -0.00148 -0.01582
O9 -0.00376 0.00064 0.00480
O10 0.00030 -0.00026 0.00025
O11 -0.01433 -0.00886 -0.00559
O12 -0.00020 -0.00107 0.00247
O13 -0.00122 -0.00118 0.00107
O14 -0.02217 -0.00868 -0.00421
O15 0.00057 0.00083 -0.00177
O16 -0.00666 0.00006 -0.00104
O17 0.00027 -0.00098 -0.00034
O18 -0.00256 -0.00092 0.00137
O19 0.00154 -0.00191 0.00153
O20 0.01571 0.00122 -0.00984
O21 -0.01629 -0.00706 0.00588
O22 0.00249 0.00215 0.00054
O23 0.00065 0.00044 0.00144
O24 0.00018 -0.00128 -0.00108
O25 0.00361 -0.00982 0.01152
O26 -0.00036 0.00040 -0.00198
O27 -0.00078 0.00034 -0.00009
O28 0.00100 -0.00001 0.00009
O29 -0.00009 -0.00087 0.00045
O30 -0.00019 -0.00530 -0.00180
O31 0.00619 0.00628 0.00061
O32 0.00078 -0.00144 -0.00111
O33 0.00162 -0.00251 -0.00040
O34 -0.02218 -0.00036 -0.03893
O35 -0.00034 -0.00134 -0.01819
O36 0.00122 -0.00029 -0.00125
O37 0.00074 0.00052 0.00299
O38 -0.00261 -0.00040 -0.00102
Na1 -0.00405 0.00028 -0.00148
Na2 -0.00314 -0.00365 -0.00145
Na3 -0.00208 0.00093 0.00171
Na4 -0.00687 -0.00168 0.00079
Na5 -0.00017 0.00094 -0.00194
Na6 -0.00069 0.00297 0.00101
Hg1 0.10249 -0.02123 0.04283
Hg2 0.00324 0.00270 0.00264
Hg3 0.00188 0.00584 0.00061
Hg4 -0.00493 -0.00587 -0.00686

Hg1 moved by 0.00000 0.01500 0.00000; energy -90413.034287
H1 -0.00215 0.00094 0.00291
H2 -0.00183 -0.00103 -0.00465
N1 -0.00327 0.00064 -0.00108
N2 -0.02655 0.02570 -0.00498
N3 0.00161 0.00263 -0.00015
N4 -0.00274 0.00030 0.01203
N5 0.00083 0.00169 0.00418
N6 0.00250 -0.00041 0.00097
N7 -0.00011 0.00006 -0.00004
N8 0.00015 0.00097 0.00207
N9 -0.00191 -0.04086 -0.01363
N10 -0.04339 0.01460 0.00931
N11 -0.00083 0.00919 0.00564
N12 -0.00547 0.01197 -0.01538
O1 -0.00131 -0.00029 0.00031
O2 -0.00007 -0.00056 0.00056
O3 -0.00076 0.01859 0.00408
O4 -0.00046 -0.00124 -0.00169
O5 0.01670 0.01393 -0.00340
O6 0.00194 -0.00277 -0.00009
O7 0.00082 -0.00033 -0.00150
O8 -0.00684 0.00174 -0.00262
O9 0.00726 -0.00514 -0.00176
O10 0.00142 -0.00079 0.00053
O11 0.00017 0.00011 -0.00352
O12 0.00042 -0.00032 0.00027
O13 -0.00102 -0.00165 0.00014
O14 -0.00191 0.00021 -0.00145
O15 0.00078 0.00014 -0.00022
O16 0.01377 -0.00242 0.00125
O17 0.00014 -0.00248 -0.00241
O18 0.00044 -0.00019 -0.00006
O19 0.01075 -0.00036 0.00331
O20 -0.00002 0.00862 0.00440
O21 -0.00191 -0.00135 0.00319
O22 0.00046 -0.00340 -0.00317
O23 -0.00057 0.00062 0.00043
O24 0.00013 -0.00154 -0.00155
O25 0.00412 -0.00443 0.00203
O26 -0.00050 -0.00058 -0.00154
O27 0.00036 0.00033 0.00052
O28 -0.00074 -0.00008 -0.00054
O29 0.00015 -0.00091 -0.00039
O30 -0.00307 0.01883 0.00861
O31 -0.00243 -0.00320 -0.00229
O32 0.00747 -0.00963 -0.01153
O33 0.00216 -0.00237 -0.00016
O34 -0.00044 0.00772 -0.00935
O35 0.00209 -0.00011 -0.00699
O36 0.00143 -0.00078 -0.00063
O37 0.00026 -0.00047 -0.00087
O38 0.00402 -0.00917 0.00789
Na1 0.00009 -0.00070 -0.00274
Na2 -0.00128 0.00333 0.00021
Na3 -0.00064 0.00036 0.00115
Na4 -0.00221 -0.00193 -0.00054
Na5 -0.00026 0.00087 -0.00141
Na6 -0.00052 0.00019 0.00080
Hg1 0.02302 -0.05936 0.01236
Hg2 0.00097 0.00241 0.00207
Hg3 0.00456 0.00924 0.00106
Hg4 0.00424 0.00493 0.01004

Hg1 moved by 0.00000 -0.01500 0.00000; energy -90413.034302
H1 -0.00212 0.00092 0.00234
H2 0.00604 0.00277 -0.00053
N1 -0.00168 -0.00036 -0.00017
N2 0.02882 -0.02411 0.00049
N3 0.00327 0.00360 -0.00700
N4 0.00071 0.00160 -0.00779
N5 0.00380 -0.00425 0.00313
N6 0.00248 0.00077 0.00022
N7 -0.00031 0.00134 -0.00178
N8 0.00027 0.00038 -0.00030
N9 -0.00291 0.03801 0.00638
N10 0.04464 -0.01541 -0.01486
N11 -0.00404 -0.00286 0.00156
N12 0.00392 -0.01271 0.02075
O1 -0.00113 -0.00089 0.00096
O2 0.00010 -0.00186 0.00198
O3 0.00252 -0.01822 -0.00334
O4 -0.00021 0.00040 -0.00033
O5 -0.01754 -0.01167 0.00437
O6 0.00046 0.00135 -0.00152
O7 -0.00117 0.00114 -0.00084
O8 0.00678 -0.00094 0.00075
O9 -0.00775 0.00388 0.00612
O10 0.00027 0.00014 0.00041
O11 -0.00014 -0.00076 0.00270
O12 -0.00102 -0.00226 0.00290
O13 -0.00041 -0.00041 0.00178
O14 0.00145 -0.00203 0.00002
O15 0.00017 0.00069 -0.00120
O16 -0.01407 0.00087 -0.00049
O17 -0.00018 0.00006 -0.00009
O18 -0.00081 -0.00122 0.00074
O19 -0.01137 0.00110 0.00016
O20 0.00039 -0.00773 -0.00205
O21 0.00241 0.00186 -0.00428
O22 0.00013 0.00074 -0.00003
O23 -0.00039 0.00019 0.00101
O24 -0.00174 0.00179 0.00071
O25 -0.00329 0.00504 -0.00523
O26 -0.00119 0.00206 -0.00184
O27 0.00032 -0.00120 0.00151
O28 -0.00099 -0.00059 -0.00042
O29 0.00027 -0.00051 -0.00032
O30 0.00490 -0.01715 -0.00527
O31 0.00385 0.00107 0.00035
O32 -0.00736 0.01050 0.01355
O33 0.00196 0.00139 -0.00163
O34 -0.00372 -0.00903 0.01119
O35 -0.00171 -0.00121 0.00281
O36 0.00099 -0.00035 -0.00062
O37 -0.00267 -0.00090 0.00247
O38 -0.00350 0.00731 -0.00650
Na1 0.00016 0.00133 0.00326
Na2 0.00130 -0.00403 -0.00061
Na3 -0.00002 0.00024 -0.00015
Na4 0.00220 0.00125 0.00098
Na5 0.00004 -0.00016 0.00083
Na6 0.00121 0.00046 -0.00185
Hg1 -0.01925 0.05807 -0.01125
Hg2 0.00054 0.00140 -0.00129
Hg3 -0.00791 -0.01004 -0.00183
Hg4 -0.00577 -0.00081 -0.01103

Hg1 moved by -0.00037 0.00000 0.01500; energy -90413.033372
H1 -0.00363 0.00132 0.00521
H2 0.00372 -0.00305 0.01581
N1 -0.00037 0.00102 0.00300
N2 -0.00403 0.00621 -0.01412
N3 0.00271 0.00469 -0.00209
N4 0.00483 0.01196 0.04060
N5 -0.00033 -0.00184 0.00684
N6 0.00834 -0.00058 0.00780
N7 -0.00258 0.00397 0.01602
N8 -0.00076 0.00003 0.00831
N9 -0.02010 -0.01177 0.00502
N10 -0.00146 -0.00439 -0.01152
N11 0.00056 0.00241 -0.00502
N12 0.00833 -0.01906 0.03214
O1 -0.00344 0.00053 -0.00330
O2 0.00035 0.00063 -0.00985
O3 -0.00295 0.00710 0.00821
O4 -0.00025 -0.00137 -0.00393
O5 0.00196 -0.00558 0.00326
O6 -0.00151 -0.00145 0.00432
O7 0.00146 0.00022 -0.00417
O8 0.04166 -0.00810 0.02616
O9 -0.00208 -0.00130 0.00817
O10 -0.00028 -0.00020 -0.00128
O11 -0.00481 -0.00807 -0.00705
O12 -0.00038 -0.00247 0.00022
O13 -0.00081 -0.00189 0.00076
O14 -0.02629 -0.00429 0.00241
O15 -0.00111 0.00008 -0.00292
O16 0.00395 -0.00100 0.00499
O17 -0.00083 -0.00197 -0.00549
O18 0.00379 -0.00372 -0.00937
O19 0.00141 0.00381 0.00639
O20 0.00455 0.00309 -0.00427
O21 0.00207 0.00730 -0.00466
O22 -0.00194 0.00011 0.00466
O23 -0.00379 0.00110 -0.00457
O24 -0.00009 -0.00057 -0.00134
O25 -0.00665 0.00540 -0.01134
O26 0.00018 0.00205 -0.00280
O27 0.00139 0.00090 -0.00398
O28 -0.00472 -0.00125 -0.00553
O29 0.00134 0.00005 -0.00402
O30 -0.00065 0.00157 0.00682
O31 -0.00001 -0.00151 0.00293
O32 -0.00087 0.00359 0.00643
O33 0.00232 -0.00054 -0.00545
O34 0.01853 -0.01090 0.07271
O35 0.00269 0.00052 -0.01713
O36 0.00086 -0.00109 -0.00321
O37 -0.00007 -0.00177 0.00031
O38 0.00353 -0.00308 0.00919
Na1 0.00322 -0.00391 0.00211
Na2 -0.00067 -0.00066 -0.00373
Na3 -0.00149 0.00051 0.00523
Na4 -0.00084 -0.00234 -0.00082
Na5 0.00023 0.00073 0.00427
Na6 -0.00036 0.00277 0.00037
Hg1 -0.03795 0.01127 -0.18245
Hg2 0.00280 0.00096 0.01073
Hg3 -0.00272 -0.00172 -0.00312
Hg4 0.01408 0.02557 0.00712

Hg1 moved by 0.00037 0.00000 -0.01500; energy -90413.033336
H1 -0.00064 0.00053 0.00006
H2 0.00020 0.00490 -0.02170
N1 -0.00454 -0.00070 -0.00417
N2 0.00562 -0.00402 0.00958
N3 0.00217 0.00163 -0.00514
N4 -0.00698 -0.00981 -0.03568
N5 0.00500 -0.00073 0.00045
N6 -0.00340 0.00087 -0.00657
N7 0.00218 -0.00267 -0.01789
N8 0.00118 0.00135 -0.00643
N9 0.01566 0.00926 -0.01229
N10 0.00384 0.00325 0.00578
N11 -0.00541 0.00394 0.01221
N12 -0.00987 0.01783 -0.02626
O1 0.00101 -0.00166 0.00454
O2 -0.00032 -0.00305 0.01241
O3 0.00512 -0.00704 -0.00760
O4 -0.00042 0.00049 0.00189
O5 -0.00283 0.00628 -0.00204
O6 0.00391 0.00004 -0.00591
O7 -0.00183 0.00060 0.00185
O8 -0.03964 0.00828 -0.02738
O9 0.00177 -0.00003 -0.00390
O10 0.00195 -0.00044 0.00220
O11 0.00479 0.00730 0.00623
O12 -0.00024 -0.00017 0.00301
O13 -0.00060 -0.00021 0.00120
O14 0.02443 0.00269 -0.00306
O15 0.00205 0.00073 0.00145
O16 -0.00380 0.00014 -0.00413
O17 0.00081 -0.00049 0.00290
O18 -0.00424 0.00233 0.01017
O19 -0.00229 -0.00308 -0.00301
O20 -0.00414 -0.00225 0.00654
O21 -0.00145 -0.00661 0.00357
O22 0.00254 -0.00274 -0.00787
O23 0.00283 -0.00028 0.00600
O24 -0.00154 0.00083 0.00052
O25 0.00740 -0.00468 0.00794
O26 -0.00188 -0.00056 -0.00056
O27 -0.00072 -0.00174 0.00601
O28 0.00303 0.00060 0.00459
O29 -0.00092 -0.00146 0.00326
O30 0.00256 -0.00007 -0.00345
O31 0.00142 -0.00061 -0.00490
O32 0.00078 -0.00258 -0.00418
O33 0.00180 -0.00044 0.00367
O34 -0.02551 0.00999 -0.07695
O35 -0.00230 -0.00183 0.01283
O36 0.00156 -0.00008 0.00192
O37 -0.00235 0.00037 0.00133
O38 -0.00289 0.00115 -0.00764
Na1 -0.00303 0.00461 -0.00154
Na2 0.00066 -0.00004 0.00329
Na3 0.00081 0.00011 -0.00421
Na4 0.00083 0.00163 0.00122
Na5 -0.00044 -0.00004 -0.00482
Na6 0.00103 -0.00216 -0.00136
Hg1 0.04297 -0.01130 0.18791
Hg2 -0.00125 0.00292 -0.00992
Hg3 -0.00066 0.00086 0.00206
Hg4 -0.01577 -0.02192 -0.00801

Hg2 moved by 0.01500 0.00000 -0.00001; energy -90413.034305
H1 0.00337 -0.01342 0.00214
H2 0.00286 0.00113 -0.00423
N1 -0.00598 0.03197 0.02443
N2 0.00048 0.00120 -0.00045
N3 0.01042 0.02041 -0.03856
N4 0.01266 0.00973 0.01168
N5 0.01204 -0.00403 -0.00377
N6 0.00624 0.00033 0.00386
N7 0.00175 0.00148 -0.01967
N8 0.00090 -0.00324 -0.00787
N9 -0.00428 -0.00365 -0.00294
N10 0.00366 0.00057 -0.00107
N11 -0.00209 0.00380 0.00351
N12 -0.00949 -0.00245 0.00455
O1 -0.00227 -0.00052 -0.00075
O2 0.00180 -0.02262 0.01489
O3 0.00228 0.00164 0.00027
O4 -0.00269 0.00259 0.00154
O5 -0.00180 0.00101 0.00012
O6 0.00106 -0.00099 -0.00050
O7 -0.00723 0.00017 0.00374
O8 0.00224 0.00204 -0.00236
O9 0.00064 -0.00101 0.00066
O10 0.00796 -0.00920 -0.00106
O11 -0.00202 -0.00230 0.00565
O12 0.01175 -0.01671 0.00790
O13 0.00255 -0.00755 0.00629
O14 -0.00426 -0.00398 -0.00729
O15 -0.00357 -0.00810 -0.01083
O16 0.00101 -0.00103 0.00037
O17 -0.00065 0.00051 0.00422
O18 0.00070 0.00110 0.00541
O19 -0.00213 -0.00066 0.00062
O20 0.00095 0.00126 -0.00009
O21 0.00501 0.00231 -0.00253
O22 -0.00033 -0.00170 -0.00179
O23 -0.00252 0.00162 -0.00131
O24 -0.00738 0.00271 0.00005
O25 0.00348 0.00086 -0.00091
O26 -0.00421 -0.00041 0.00092
O27 -0.00117 -0.00599 0.00796
O28 -0.00389 -0.00098 -0.00072
O29 -0.00154 0.00016 0.00297
O30 0.00164 0.00154 0.00179
O31 -0.00017 -0.00167 -0.00111
O32 -0.00040 -0.00003 0.00001
O33 0.01283 -0.01628 -0.00477
O34 -0.00280 -0.00076 0.00173
O35 -0.00399 -0.00196 -0.00447
O36 0.01597 -0.01561 -0.00151
O37 -0.00773 -0.00193 0.01438
O38 0.00108 -0.00065 -0.00103
Na1 0.00307 -0.00027 0.00105
Na2 0.00010 0.00097 -0.00199
Na3 0.01144 -0.00083 0.00068
Na4 0.00243 -0.00269 -0.00038
Na5 -0.00422 0.00303 -0.00165
Na6 -0.00068 0.00277 0.00021
Hg1 -0.00079 -0.00021 0.00244
Hg2 -0.05832 0.06065 -0.02379
Hg3 0.00259 -0.00540 0.01459
Hg4 0.00161 0.00130 -0.00128

Hg2 moved by -0.01500 0.00000 0.00001; energy -90413.034287
H1 -0.00761 0.01563 0.00303
H2 0.00145 0.00073 -0.00107
N1 0.00088 -0.03119 -0.02534
N2 0.00132 0.00089 -0.00405
N3 -0.00544 -0.01389 0.03091
N4 -0.01434 -0.00761 -0.00741
N5 -0.00733 0.00156 0.01099
N6 -0.00130 -0.00004 -0.00264
N7 -0.00216 -0.00012 0.01719
N8 -0.00045 0.00482 0.00977
N9 -0.00040 0.00105 -0.00435
N10 -0.00160 -0.00164 -0.00458
N11 -0.00277 0.00250 0.00368
N12 0.00736 0.00135 0.00114
O1 -0.00014 -0.00062 0.00200
O2 -0.00244 0.02055 -0.01213
O3 -0.00064 -0.00137 0.00055
O4 0.00197 -0.00356 -0.00360
O5 0.00107 -0.00034 0.00103
O6 0.00135 -0.00040 -0.00112
O7 0.00683 0.00062 -0.00604
O8 -0.00221 -0.00105 0.00021
O9 -0.00100 -0.00031 0.00364
O10 -0.00613 0.00841 0.00199
O11 0.00190 0.00138 -0.00660
O12 -0.01150 0.01355 -0.00525
O13 -0.00388 0.00536 -0.00433
O14 0.00363 0.00206 0.00586
O15 0.00454 0.00882 0.00936
O16 -0.00094 0.00024 0.00047
O17 0.00061 -0.00298 -0.00681
O18 -0.00121 -0.00242 -0.00453
O19 0.00130 0.00139 0.00279
O20 -0.00056 -0.00043 0.00242
O21 -0.00425 -0.00160 0.00137
O22 0.00094 -0.00092 -0.00142
O23 0.00158 -0.00078 0.00274
O24 0.00573 -0.00253 -0.00084
O25 -0.00264 -0.00013 -0.00252
O26 0.00245 0.00184 -0.00425
O27 0.00195 0.00500 -0.00571
O28 0.00220 0.00035 -0.00021
O29 0.00191 -0.00164 -0.00367
O30 0.00007 -0.00004 0.00158
O31 0.00157 -0.00042 -0.00084
O32 0.00038 0.00099 0.00212
O33 -0.00881 0.01534 0.00295
O34 -0.00135 -0.00023 0.00008
O35 0.00428 0.00063 0.00027
O36 -0.01278 0.01429 0.00085
O37 0.00529 0.00049 -0.01270
O38 -0.00049 -0.00126 0.00248
Na1 -0.00284 0.00095 -0.00047
Na2 -0.00011 -0.00166 0.00155
Na3 -0.01204 0.00141 0.00035
Na4 -0.00242 0.00197 0.00079
Na5 0.00393 -0.00234 0.00109
Na6 0.00133 -0.00213 -0.00123
Hg1 0.00416 -0.00064 -0.00148
Hg2 0.05875 -0.05699 0.02492
Hg3 -0.00585 0.00460 -0.01547
Hg4 -0.00312 0.00258 0.00050

Hg2 moved by 0.00000 0.01500 0.00000; energy -90413.032851
H1 -0.00903 0.01548 0.00633
H2 0.00539 0.00169 -0.00720
N1 0.01154 -0.01035 0.00538
N2 -0.00230 0.00294 -0.00597
N3 0.00651 -0.01724 0.01059
N4 0.00301 0.00507 0.00833
N5 0.00212 0.00136 0.00236
N6 0.00139 0.00367 -0.00333
N7 0.00513 0.02067 -0.06159
N8 -0.00259 -0.00411 0.00902
N9 -0.00252 -0.00264 -0.00490
N10 0.00344 -0.00331 -0.00565
N11 -0.00152 0.00464 0.00273
N12 0.00401 0.00245 0.00153
O1 -0.00072 -0.00386 0.00256
O2 0.00112 0.08188 0.00435
O3 0.00153 0.00071 0.00140
O4 0.00038 0.00116 -0.00284
O5 -0.00194 0.00177 0.00106
O6 0.00074 -0.00130 -0.00003
O7 -0.00161 -0.00048 -0.00171
O8 -0.00124 -0.00131 0.00188
O9 -0.00015 -0.00089 0.00431
O10 -0.00358 0.00869 0.00187
O11 -0.00149 0.00294 0.00210
O12 -0.01122 0.01263 0.00293
O13 -0.00444 0.01040 -0.00235
O14 -0.00129 -0.00394 -0.00422
O15 -0.00398 0.00176 -0.00334
O16 0.00132 -0.00199 0.00121
O17 0.00002 -0.00152 -0.00546
O18 -0.00343 0.00547 0.01505
O19 -0.00012 0.00161 0.00288
O20 0.00027 0.00081 0.00197
O21 -0.00271 -0.00472 -0.00025
O22 0.00009 -0.00189 -0.00132
O23 0.00186 -0.00138 0.00198
O24 0.00328 0.00046 0.00021
O25 -0.00093 -0.00161 -0.00224
O26 0.00030 -0.00120 -0.00058
O27 0.00136 -0.01722 0.01666
O28 -0.00147 -0.00039 0.00101
O29 0.00458 0.00052 -0.00727
O30 0.00065 0.00149 0.00204
O31 0.00010 -0.00216 -0.00086
O32 -0.00137 0.00151 0.00343
O33 -0.03988 0.12231 -0.02142
O34 -0.00414 -0.00143 0.00422
O35 -0.00112 -0.00024 -0.00511
O36 -0.00729 0.00326 -0.00470
O37 -0.00225 0.00282 -0.00302
O38 0.00068 -0.00264 0.00473
Na1 0.00094 -0.00138 0.00035
Na2 -0.00005 -0.00100 -0.00031
Na3 -0.00069 -0.00322 -0.00001
Na4 -0.00014 0.00140 0.00043
Na5 0.00135 0.01343 0.00311
Na6 -0.00073 0.00347 -0.00143
Hg1 0.00089 0.00009 -0.00050
Hg2 0.06160 -0.25361 0.05558
Hg3 -0.00954 0.00246 -0.02454
Hg4 -0.00012 0.00604 -0.00143

Hg2 moved by 0.00000 -0.01500 0.00000; energy -90413.032805
H1 0.00451 -0.01312 -0.00122
H2 -0.00112 0.00016 0.00195
N1 -0.01640 0.01049 -0.00665
N2 0.00408 -0.00084 0.00146
N3 -0.00169 0.02347 -0.01762
N4 -0.00462 -0.00282 -0.00391
N5 0.00257 -0.00394 0.00489
N6 0.00357 -0.00337 0.00459
N7 -0.00563 -0.01991 0.06044
N8 0.00295 0.00525 -0.00710
N9 -0.00216 0.00009 -0.00237
N10 -0.00138 0.00223 0.00000
N11 -0.00335 0.00167 0.00446
N12 -0.00608 -0.00347 0.00403
O1 -0.00171 0.00272 -0.00131
O2 -0.00147 -0.09082 0.00031
O3 0.00009 -0.00047 -0.00058
O4 -0.00108 -0.00191 0.00084
O5 0.00121 -0.00109 0.00009
O6 0.00167 -0.00009 -0.00159
O7 0.00122 0.00132 -0.00060
O8 0.00125 0.00223 -0.00397
O9 -0.00021 -0.00042 0.00001
O10 0.00539 -0.00900 -0.00056
O11 0.00127 -0.00368 -0.00306
O12 0.01097 -0.01510 0.00000
O13 0.00310 -0.01244 0.00420
O14 0.00064 0.00195 0.00270
O15 0.00492 -0.00091 0.00195
O16 -0.00124 0.00120 -0.00036
O17 -0.00004 -0.00087 0.00288
O18 0.00303 -0.00699 -0.01442
O19 -0.00070 -0.00088 0.00054
O20 0.00010 0.00001 0.00034
O21 0.00342 0.00539 -0.00088
O22 0.00052 -0.00073 -0.00189
O23 -0.00284 0.00221 -0.00056
O24 -0.00489 -0.00019 -0.00101
O25 0.00177 0.00232 -0.00113
O26 -0.00201 0.00269 -0.00277
O27 -0.00066 0.01632 -0.01462
O28 -0.00022 -0.00027 -0.00196
O29 -0.00408 -0.00188 0.00641
O30 0.00105 -0.00001 0.00132
O31 0.00131 0.00006 -0.00110
O32 0.00134 -0.00056 -0.00132
O33 0.04051 -0.11488 0.01696
O34 0.00001 0.00044 -0.00245
O35 0.00143 -0.00113 0.00084
O36 0.00953 -0.00422 0.00332
O37 -0.00016 -0.00421 0.00456
O38 -0.00008 0.00072 -0.00325
Na1 -0.00073 0.00208 0.00022
Na2 0.00005 0.00029 -0.00011
Na3 0.00002 0.00385 0.00101
Na4 0.00016 -0.00207 -0.00001
Na5 -0.00150 -0.01265 -0.00365
Na6 0.00140 -0.00287 0.00043
Hg1 0.00244 -0.00091 0.00150
Hg2 -0.05617 0.25505 -0.05425
Hg3 0.00609 -0.00328 0.02334
Hg4 -0.00140 -0.00219 0.00066

Hg2 moved by -0.00037 0.00000 0.01500; energy -90413.034035
H1 -0.00212 0.00635 -0.00487
H2 -0.00127 -0.00019 0.00169
N1 0.01483 0.01189 0.02488
N2 0.00132 0.00006 0.00689
N3 -0.01408 0.00612 0.01973
N4 0.02543 0.01941 0.00136
N5 0.00700 -0.00512 -0.00108
N6 0.00132 0.00021 -0.00158
N7 0.00243 -0.03404 0.00354
N8 0.00003 0.01074 0.00426
N9 -0.00684 0.00020 0.00192
N10 0.00092 0.00227 0.00239
N11 -0.00370 0.00595 0.00997
N12 -0.00107 0.00102 0.00213
O1 -0.00138 -0.00165 0.00108
O2 -0.00164 -0.00700 0.01351
O3 0.00197 0.00043 -0.00169
O4 0.00045 -0.00610 -0.00268
O5 -0.00007 0.00005 -0.00110
O6 0.00243 -0.00058 -0.00397
O7 -0.00295 0.00157 0.00386
O8 -0.00011 -0.00150 -0.00190
O9 0.00158 -0.00122 -0.00330
O10 -0.00338 -0.00189 0.00009
O11 -0.00591 -0.00179 0.01719
O12 -0.00150 0.00656 0.00319
O13 0.00317 -0.00240 0.00020
O14 -0.00629 -0.00799 -0.00813
O15 -0.00618 -0.00219 -0.01253
O16 -0.00069 0.00005 -0.00213
O17 -0.00054 -0.00368 -0.00322
O18 0.00068 0.00720 0.00193
O19 -0.00152 -0.00059 -0.00133
O20 0.00280 0.00096 -0.00300
O21 0.00026 -0.00079 -0.00025
O22 0.00082 -0.00316 -0.00639
O23 -0.00112 0.00108 0.00345
O24 -0.00232 0.00349 0.00172
O25 0.00032 0.00052 -0.00111
O26 -0.00245 0.00059 -0.00037
O27 -0.00191 0.00708 0.00063
O28 -0.00055 0.00001 0.00009
O29 -0.00055 -0.00322 0.00241
O30 0.00220 -0.00110 -0.00177
O31 0.00069 -0.00242 -0.00311
O32 0.00033 -0.00083 -0.00247
O33 0.01338 -0.03972 0.02423
O34 -0.00029 -0.00001 -0.00478
O35 -0.00646 -0.00489 0.00331
O36 0.00645 -0.00687 0.00463
O37 0.00288 -0.00435 -0.00917
O38 -0.00091 0.00106 -0.00480
Na1 0.00138 -0.00106 0.00377
Na2 0.00000 -0.00168 0.00473
Na3 0.00072 -0.00086 -0.00804
Na4 -0.00006 0.00310 0.00119
Na5 0.00096 -0.00050 -0.00706
Na6 0.00102 0.00230 0.00373
Hg1 -0.00050 0.00124 0.01069
Hg2 -0.02236 0.05565 -0.09430
Hg3 0.00464 -0.01074 0.00696
Hg4 -0.00170 0.00299 0.00476

Hg2 moved by 0.00037 0.00000 -0.01500; energy -90413.034022
H1 -0.00211 -0.00453 0.00997
H2 0.00555 0.00204 -0.00696
N1 -0.01922 -0.01164 -0.02577
N2 0.00046 0.00204 -0.01139
N3 0.01937 0.00002 -0.02720
N4 -0.02758 -0.01760 0.00321
N5 -0.00231 0.00256 0.00837
N6 0.00360 0.00012 0.00274
N7 -0.00267 0.03455 -0.00658
N8 0.00039 -0.00919 -0.00246
N9 0.00216 -0.00281 -0.00920
N10 0.00112 -0.00332 -0.00803
N11 -0.00118 0.00033 -0.00278
N12 -0.00105 -0.00218 0.00363
O1 -0.00103 0.00047 0.00021
O2 0.00143 0.00391 -0.01035
O3 -0.00033 -0.00016 0.00251
O4 -0.00111 0.00516 0.00064
O5 -0.00065 0.00062 0.00225
O6 -0.00002 -0.00081 0.00235
O7 0.00259 -0.00075 -0.00617
O8 0.00014 0.00253 -0.00029
O9 -0.00193 -0.00011 0.00759
O10 0.00497 0.00134 0.00096
O11 0.00547 0.00069 -0.01896
O12 0.00107 -0.00933 -0.00011
O13 -0.00447 0.00042 0.00144
O14 0.00575 0.00615 0.00669
O15 0.00707 0.00308 0.01104
O16 0.00077 -0.00084 0.00297
O17 0.00050 0.00123 0.00069
O18 -0.00120 -0.00834 -0.00071
O19 0.00069 0.00131 0.00474
O20 -0.00242 -0.00013 0.00532
O21 0.00050 0.00152 -0.00094
O22 -0.00022 0.00054 0.00319
O23 0.00020 -0.00026 -0.00199
O24 0.00065 -0.00326 -0.00255
O25 0.00050 0.00024 -0.00235
O26 0.00072 0.00090 -0.00301
O27 0.00256 -0.00800 0.00179
O28 -0.00113 -0.00065 -0.00100
O29 0.00092 0.00176 -0.00305
O30 -0.00050 0.00261 0.00515
O31 0.00072 0.00033 0.00116
O32 -0.00033 0.00177 0.00458
O33 -0.00967 0.03952 -0.02564
O34 -0.00384 -0.00097 0.00659
O35 0.00692 0.00363 -0.00772
O36 -0.00356 0.00583 -0.00547
O37 -0.00529 0.00302 0.01083
O38 0.00152 -0.00298 0.00625
Na1 -0.00115 0.00174 -0.00321
Na2 0.00000 0.00099 -0.00517
Na3 -0.00139 0.00148 0.00906
Na4 0.00006 -0.00383 -0.00076
Na5 -0.00126 0.00119 0.00647
Na6 -0.00036 -0.00164 -0.00474
Hg1 0.00387 -0.00211 -0.00975
Hg2 0.02356 -0.05110 0.09526
Hg3 -0.00803 0.01008 -0.00775
Hg4 0.00018 0.00087 -0.00557
```

The force constants are Φ(iα, jβ) = −ΔF(jβ)/Δu(iα), with the forces at rest taken off. In the first cell the force on H1 changes by -0.39744 eV/Å along its shift, so its spring that way is 0.39744/0.015 = 26.496 eV/Å² from this one sense. The two senses are averaged, and symmetry supplies the other atoms.

An exact Φ is symmetric, and each row sums to zero over the atoms, since moving the whole crystal costs nothing. The raw one is asymmetric by 0.0025 eV/Å² in root mean square and 0.038 at most, and its sums miss zero by up to 0.0025. Both faults were taken out. That repair, weighted by the masses and applied to a mode's eigenvector, measures the mode's noise, which is taken as no less than the root-mean-square asymmetry divided by the mode's mean mass, weighted by the squared displacements. For the lowest mode its size is 0.000249 eV/Å²/amu, which is worth 521.47 × √0.000249 = 8.2 cm⁻¹. A mode whose frequency is under its own noise can't be told from zero.

Each site's own block of Φ gives the springs that hold it when all other atoms stand still, and the frequencies at which it would rattle alone:

| Site | Atoms | Principal springs (eV/Å²) | Lone frequencies (cm⁻¹) |
| --- | --- | --- | --- |
| H1 | 2 | 2.50 3.96 42.03 | 821 1033 3367 |
| N1 | 2 | 26.65 69.92 78.89 | 719 1165 1238 |
| N2 | 2 | 26.23 67.60 78.55 | 714 1146 1235 |
| N3 | 2 | 26.67 68.41 79.88 | 720 1152 1245 |
| N5 | 2 | 26.45 67.63 78.90 | 717 1146 1238 |
| N7 | 2 | 25.58 65.95 81.21 | 705 1132 1256 |
| N10 | 2 | 25.70 66.27 80.80 | 706 1134 1252 |
| O1 | 2 | 4.92 14.95 49.71 | 289 504 919 |
| O2 | 2 | 3.97 18.92 42.46 | 260 567 849 |
| O3 | 2 | 4.06 16.40 47.96 | 263 528 903 |
| O4 | 2 | 4.11 13.68 54.86 | 264 482 966 |
| O5 | 2 | 5.22 13.77 53.33 | 298 484 952 |
| O6 | 2 | 4.22 15.22 55.55 | 268 509 972 |
| O7 | 2 | 3.86 13.17 57.31 | 256 473 987 |
| O8 | 2 | 3.82 17.97 43.76 | 255 553 862 |
| O9 | 2 | 4.74 12.55 58.11 | 284 462 994 |
| O10 | 2 | 4.20 14.39 49.77 | 267 495 920 |
| O11 | 2 | 4.67 14.16 47.93 | 282 491 903 |
| O12 | 2 | 4.76 14.89 44.84 | 284 503 873 |
| O13 | 2 | 4.01 13.51 55.42 | 261 479 971 |
| O14 | 2 | 4.78 17.02 48.49 | 285 538 908 |
| O15 | 2 | 4.03 14.97 56.29 | 262 504 978 |
| O18 | 2 | 4.42 14.59 56.44 | 274 498 979 |
| O19 | 2 | 4.05 15.69 57.73 | 262 516 991 |
| O26 | 2 | 3.81 13.96 50.60 | 254 487 927 |
| O33 | 2 | 7.91 13.86 47.56 | 367 485 899 |
| Na1 | 2 | 2.60 2.76 3.65 | 175 181 208 |
| Na2 | 2 | 1.49 2.44 3.80 | 133 170 212 |
| Na3 | 2 | 2.25 3.14 4.64 | 163 193 234 |
| Hg1 | 2 | 3.33 6.05 13.80 | 67 91 137 |
| Hg2 | 2 | 2.68 5.27 19.26 | 60 85 162 |

### The modes

Dividing Φ by the square roots of the two masses gives the dynamical matrix, whose eigenvalues are the squared frequencies. Three are the crystal's rigid translations, which leaves 183 optical modes. The matrix was first split by the point group's representations, so that each mode has a label however close two frequencies lie. By symmetry the optical modes are 92A + 91B, allowed in both Raman and infrared spectra.

For the highest mode the eigenvalue is 44.3727 eV/Å²/amu, and 521.47 × √44.3727 = 3473.7 cm⁻¹. These are transverse frequencies, without the field of a long polar wave. The number of atoms that take part is the inverse of the sum of the squares of their shares of the kinetic energy.

| Mode | cm⁻¹ | THz | Symmetry | Allowed in | Atoms taking part | Kinetic energy and motion |
| --- | --- | --- | --- | --- | --- | --- |
| 1 | 29.4 | 0.88 | B | Raman and infrared | 5.4 | Hg 80% |
| 2 | 33.2 | 1.00 | A | Raman and infrared | 6.8 | Hg 74%, O 19% |
| 3 | 34.6 | 1.04 | A | Raman and infrared | 5.1 | Hg 83% |
| 4 | 41.7 | 1.25 | B | Raman and infrared | 4.9 | Hg 71%, O 22% |
| 5 | 43.4 | 1.30 | A | Raman and infrared | 8.9 | Hg 59%, O 29% |
| 6 | 46.1 | 1.38 | B | Raman and infrared | 11.0 | Hg 48%, O 43% |
| 7 | 48.2 | 1.44 | A | Raman and infrared | 13.1 | Hg 49%, O 41% |
| 8 | 53.1 | 1.59 | A | Raman and infrared | 15.8 | O 45%, Na 26%, Hg 23% |
| 9 | 53.8 | 1.61 | B | Raman and infrared | 20.2 | O 53%, Hg 35% |
| 10 | 58.7 | 1.76 | A | Raman and infrared | 29.1 | O 61%, Hg 20% |
| 11 | 62.4 | 1.87 | B | Raman and infrared | 24.9 | O 57%, Hg 22% |
| 12 | 64.6 | 1.94 | A | Raman and infrared | 25.6 | O 51%, Hg 29% |
| 13 | 67.9 | 2.04 | B | Raman and infrared | 15.0 | O 41%, Na 32%, Hg 19% |
| 14 | 71.4 | 2.14 | A | Raman and infrared | 13.7 | Hg 51%, O 36% |
| 15 | 72.8 | 2.18 | B | Raman and infrared | 27.1 | O 72%; shifts NO₃ groups |
| 16 | 73.2 | 2.19 | A | Raman and infrared | 36.4 | O 66%; shifts NO₃ groups |
| 17 | 78.0 | 2.34 | A | Raman and infrared | 33.6 | O 64%; shifts NO₃ groups |
| 18 | 78.6 | 2.36 | B | Raman and infrared | 16.1 | Hg 47%, O 42% |
| 19 | 80.3 | 2.41 | B | Raman and infrared | 20.4 | O 53%, Hg 29% |
| 20 | 83.9 | 2.52 | A | Raman and infrared | 35.7 | O 69%; shifts NO₃ groups |
| 21 | 85.9 | 2.58 | B | Raman and infrared | 23.8 | O 60%, Hg 17% |
| 22 | 89.2 | 2.67 | A | Raman and infrared | 26.2 | O 67% |
| 23 | 91.4 | 2.74 | B | Raman and infrared | 40.8 | O 69%; shifts NO₃ groups |
| 24 | 94.8 | 2.84 | B | Raman and infrared | 33.3 | O 77% |
| 25 | 97.1 | 2.91 | B | Raman and infrared | 31.9 | O 64%, Hg 17% |
| 26 | 97.3 | 2.92 | A | Raman and infrared | 31.6 | O 68%; shifts NO₃ groups |
| 27 | 101.2 | 3.03 | A | Raman and infrared | 28.5 | O 68%, Na 18% |
| 28 | 101.4 | 3.04 | B | Raman and infrared | 37.4 | O 70%; shifts NO₃ groups |
| 29 | 103.0 | 3.09 | A | Raman and infrared | 31.7 | O 69%; shifts NO₃ groups |
| 30 | 103.1 | 3.09 | B | Raman and infrared | 18.8 | O 80%; shifts NO₃ groups |
| 31 | 105.0 | 3.15 | A | Raman and infrared | 30.9 | O 69%; shifts NO₃ groups |
| 32 | 108.8 | 3.26 | A | Raman and infrared | 28.0 | O 74%, Na 15% |
| 33 | 110.0 | 3.30 | B | Raman and infrared | 23.6 | O 73% |
| 34 | 112.2 | 3.36 | A | Raman and infrared | 11.6 | O 86%; turns NO₃ groups |
| 35 | 113.8 | 3.41 | B | Raman and infrared | 23.0 | O 82% |
| 36 | 115.5 | 3.46 | A | Raman and infrared | 36.9 | O 76%; shifts NO₃ groups |
| 37 | 118.5 | 3.55 | A | Raman and infrared | 30.0 | O 73%, Na 16% |
| 38 | 120.5 | 3.61 | B | Raman and infrared | 35.3 | O 70%, Na 16% |
| 39 | 121.9 | 3.65 | A | Raman and infrared | 19.7 | O 75% |
| 40 | 124.0 | 3.72 | B | Raman and infrared | 45.6 | O 68%, Na 17%; shifts NO₃ groups |
| 41 | 124.1 | 3.72 | A | Raman and infrared | 29.9 | O 66%, Na 21% |
| 42 | 127.0 | 3.81 | B | Raman and infrared | 27.6 | O 68%, Na 19% |
| 43 | 129.5 | 3.88 | A | Raman and infrared | 29.4 | O 65%, Na 21% |
| 44 | 129.8 | 3.89 | B | Raman and infrared | 21.2 | O 79% |
| 45 | 131.3 | 3.94 | B | Raman and infrared | 30.9 | O 73% |
| 46 | 132.6 | 3.97 | A | Raman and infrared | 25.8 | O 83%; turns NO₃ groups |
| 47 | 134.6 | 4.04 | B | Raman and infrared | 20.3 | O 85%; turns NO₃ groups |
| 48 | 135.0 | 4.05 | A | Raman and infrared | 28.7 | O 57%, Na 24% |
| 49 | 137.0 | 4.11 | B | Raman and infrared | 29.4 | O 76% |
| 50 | 140.8 | 4.22 | A | Raman and infrared | 29.7 | O 68%, Na 24% |
| 51 | 142.2 | 4.26 | A | Raman and infrared | 23.7 | O 81% |
| 52 | 142.6 | 4.27 | A | Raman and infrared | 20.9 | O 84%; turns NO₃ groups |
| 53 | 146.7 | 4.40 | B | Raman and infrared | 29.5 | O 79% |
| 54 | 146.8 | 4.40 | B | Raman and infrared | 25.1 | O 78% |
| 55 | 147.3 | 4.42 | A | Raman and infrared | 29.4 | O 80%; turns NO₃ groups |
| 56 | 149.7 | 4.49 | A | Raman and infrared | 26.1 | O 78% |
| 57 | 153.4 | 4.60 | A | Raman and infrared | 29.9 | O 78% |
| 58 | 154.1 | 4.62 | B | Raman and infrared | 24.1 | O 76%, Na 17%; turns NO₃ groups |
| 59 | 154.5 | 4.63 | B | Raman and infrared | 15.7 | O 64%, Na 28% |
| 60 | 158.4 | 4.75 | A | Raman and infrared | 38.0 | O 75% |
| 61 | 159.3 | 4.78 | B | Raman and infrared | 17.7 | O 73%, Na 21%; turns NO₃ groups |
| 62 | 161.5 | 4.84 | B | Raman and infrared | 28.1 | O 62%, Na 29% |
| 63 | 162.5 | 4.87 | A | Raman and infrared | 23.4 | O 62%, Na 29% |
| 64 | 166.1 | 4.98 | B | Raman and infrared | 25.1 | O 76%, Na 19%; turns NO₃ groups |
| 65 | 169.0 | 5.07 | B | Raman and infrared | 25.8 | O 80%; turns NO₃ groups |
| 66 | 169.4 | 5.08 | A | Raman and infrared | 26.7 | O 82% |
| 67 | 171.4 | 5.14 | B | Raman and infrared | 23.5 | O 71%, Na 21% |
| 68 | 172.3 | 5.16 | A | Raman and infrared | 13.7 | O 86%; turns NO₃ groups |
| 69 | 174.5 | 5.23 | A | Raman and infrared | 21.6 | O 64%, Na 31% |
| 70 | 175.6 | 5.27 | B | Raman and infrared | 23.7 | O 80%; turns NO₃ groups |
| 71 | 179.8 | 5.39 | B | Raman and infrared | 29.9 | O 80% |
| 72 | 185.1 | 5.55 | B | Raman and infrared | 16.5 | O 54%, Na 36% |
| 73 | 186.8 | 5.60 | A | Raman and infrared | 18.8 | O 68%, Na 23% |
| 74 | 187.6 | 5.62 | B | Raman and infrared | 14.6 | O 66%, Na 30% |
| 75 | 188.7 | 5.66 | A | Raman and infrared | 12.6 | O 58%, Na 37% |
| 76 | 190.5 | 5.71 | A | Raman and infrared | 29.2 | O 76%, Na 17%; turns NO₃ groups |
| 77 | 193.1 | 5.79 | B | Raman and infrared | 20.8 | O 53%, Na 40% |
| 78 | 196.7 | 5.90 | B | Raman and infrared | 18.6 | O 58%, Na 35% |
| 79 | 200.3 | 6.01 | A | Raman and infrared | 22.3 | O 67%, Na 30% |
| 80 | 203.1 | 6.09 | B | Raman and infrared | 27.7 | O 66%, Na 27% |
| 81 | 203.8 | 6.11 | A | Raman and infrared | 16.8 | O 54%, Na 39% |
| 82 | 208.0 | 6.23 | B | Raman and infrared | 24.9 | O 62%, Na 31% |
| 83 | 209.6 | 6.28 | A | Raman and infrared | 19.4 | O 51%, Na 44% |
| 84 | 214.4 | 6.43 | A | Raman and infrared | 23.3 | O 65%, Na 28% |
| 85 | 214.5 | 6.43 | B | Raman and infrared | 23.2 | O 79%; turns NO₃ groups |
| 86 | 218.7 | 6.56 | B | Raman and infrared | 21.1 | Na 47%, O 44% |
| 87 | 223.9 | 6.71 | A | Raman and infrared | 20.2 | O 49%, Na 44% |
| 88 | 229.9 | 6.89 | A | Raman and infrared | 14.2 | Na 52%, O 43% |
| 89 | 230.7 | 6.92 | B | Raman and infrared | 18.8 | O 51%, Na 42% |
| 90 | 231.5 | 6.94 | B | Raman and infrared | 12.4 | Na 61%, O 35% |
| 91 | 241.4 | 7.24 | A | Raman and infrared | 12.9 | O 71%, Na 20% |
| 92 | 247.2 | 7.41 | A | Raman and infrared | 28.3 | O 68%, Na 21% |
| 93 | 251.4 | 7.54 | B | Raman and infrared | 9.9 | O 82%; turns NO₃ groups, stretching Hg–O |
| 94 | 251.8 | 7.55 | A | Raman and infrared | 23.1 | O 75% |
| 95 | 262.5 | 7.87 | A | Raman and infrared | 7.3 | Na 53%, O 43% |
| 96 | 263.0 | 7.89 | B | Raman and infrared | 13.4 | O 56%, Na 32% |
| 97 | 267.0 | 8.01 | B | Raman and infrared | 15.2 | O 57%, Na 32% |
| 98 | 272.3 | 8.16 | B | Raman and infrared | 5.1 | O 80%; shifts OH groups |
| 99 | 272.4 | 8.17 | A | Raman and infrared | 7.4 | O 82% |
| 100 | 281.6 | 8.44 | B | Raman and infrared | 11.1 | O 72%, Na 17% |
| 101 | 291.1 | 8.73 | A | Raman and infrared | 18.4 | O 65%, Na 25% |
| 102 | 389.4 | 11.67 | B | Raman and infrared | 2.8 | O 89%; shifts OH groups, stretching Hg–O |
| 103 | 391.1 | 11.72 | A | Raman and infrared | 2.8 | O 89%; shifts OH groups, stretching Hg–O |
| 104 | 448.1 | 13.43 | B | Raman and infrared | 2.7 | O 89%; shifts OH groups, stretching Hg–O |
| 105 | 449.2 | 13.47 | A | Raman and infrared | 2.7 | O 88%; shifts OH groups, stretching Hg–O |
| 106 | 712.6 | 21.36 | A | Raman and infrared | 7.7 | O 94%; bends NO₃ groups |
| 107 | 712.8 | 21.37 | B | Raman and infrared | 7.7 | O 94%; bends NO₃ groups |
| 108 | 714.1 | 21.41 | B | Raman and infrared | 8.4 | O 93%; bends NO₃ groups |
| 109 | 714.4 | 21.42 | A | Raman and infrared | 8.0 | O 93%; bends NO₃ groups |
| 110 | 721.0 | 21.62 | B | Raman and infrared | 9.0 | O 92%; bends NO₃ groups |
| 111 | 721.3 | 21.62 | A | Raman and infrared | 7.2 | O 91%; bends NO₃ groups |
| 112 | 721.8 | 21.64 | B | Raman and infrared | 8.5 | O 94%; bends NO₃ groups |
| 113 | 721.9 | 21.64 | A | Raman and infrared | 6.8 | O 94%; bends NO₃ groups |
| 114 | 726.1 | 21.77 | B | Raman and infrared | 7.6 | O 93%; bends NO₃ groups |
| 115 | 726.2 | 21.77 | A | Raman and infrared | 6.7 | O 93%; bends NO₃ groups |
| 116 | 730.8 | 21.91 | B | Raman and infrared | 7.2 | O 94%; bends NO₃ groups |
| 117 | 731.1 | 21.92 | A | Raman and infrared | 6.6 | O 93%; bends NO₃ groups |
| 118 | 740.5 | 22.20 | B | Raman and infrared | 13.3 | O 94%; bends NO₃ groups |
| 119 | 740.8 | 22.21 | A | Raman and infrared | 6.7 | O 94%; bends NO₃ groups |
| 120 | 741.8 | 22.24 | B | Raman and infrared | 13.3 | O 94%; bends NO₃ groups |
| 121 | 742.6 | 22.26 | A | Raman and infrared | 6.8 | O 94%; bends NO₃ groups |
| 122 | 749.3 | 22.46 | B | Raman and infrared | 7.6 | O 94%; bends NO₃ groups |
| 123 | 749.5 | 22.47 | A | Raman and infrared | 6.7 | O 94%; bends NO₃ groups |
| 124 | 754.8 | 22.63 | B | Raman and infrared | 7.1 | O 93%; bends NO₃ groups |
| 125 | 754.9 | 22.63 | A | Raman and infrared | 7.3 | O 93%; bends NO₃ groups |
| 126 | 756.1 | 22.67 | A | Raman and infrared | 6.7 | O 92%; bends NO₃ groups |
| 127 | 756.5 | 22.68 | B | Raman and infrared | 6.3 | O 92%; bends NO₃ groups |
| 128 | 757.3 | 22.70 | A | Raman and infrared | 8.0 | O 94%; bends NO₃ groups |
| 129 | 757.5 | 22.71 | B | Raman and infrared | 8.0 | O 94%; bends NO₃ groups |
| 130 | 799.7 | 23.97 | B | Raman and infrared | 3.9 | N 73%, O 23%; bends NO₃ groups |
| 131 | 799.7 | 23.98 | A | Raman and infrared | 4.1 | N 77%, O 23%; bends NO₃ groups |
| 132 | 800.2 | 23.99 | A | Raman and infrared | 3.7 | N 74%, O 25%; bends NO₃ groups |
| 133 | 801.6 | 24.03 | B | Raman and infrared | 3.3 | N 77%, O 23%; bends NO₃ groups |
| 134 | 809.6 | 24.27 | B | Raman and infrared | 3.4 | N 76%, O 23%; bends NO₃ groups |
| 135 | 809.8 | 24.28 | A | Raman and infrared | 4.3 | N 77%, O 23%; bends NO₃ groups |
| 136 | 810.5 | 24.30 | B | Raman and infrared | 4.3 | N 75%, O 22%; bends NO₃ groups |
| 137 | 810.8 | 24.31 | A | Raman and infrared | 4.5 | N 75%, O 22%; bends NO₃ groups |
| 138 | 818.7 | 24.54 | A | Raman and infrared | 5.6 | N 76%, O 23%; bends NO₃ groups |
| 139 | 818.7 | 24.54 | B | Raman and infrared | 4.1 | N 76%, O 23%; bends NO₃ groups |
| 140 | 819.7 | 24.57 | A | Raman and infrared | 5.0 | N 76%, O 24%; bends NO₃ groups |
| 141 | 820.2 | 24.59 | B | Raman and infrared | 3.7 | N 76%, O 24%; bends NO₃ groups |
| 142 | 839.5 | 25.17 | B | Raman and infrared | 2.8 | H 85%; turns OH groups |
| 143 | 841.4 | 25.23 | A | Raman and infrared | 2.6 | H 88%; turns OH groups |
| 144 | 1046.8 | 31.38 | A | Raman and infrared | 5.3 | H 57%, O 39%; turns OH groups |
| 145 | 1048.7 | 31.44 | B | Raman and infrared | 5.9 | H 54%, O 42%; turns OH groups |
| 146 | 1069.6 | 32.07 | B | Raman and infrared | 8.6 | O 61%, H 36%; stretches N–O symmetrically |
| 147 | 1069.7 | 32.07 | A | Raman and infrared | 14.7 | O 79%, H 18%; stretches N–O symmetrically |
| 148 | 1071.0 | 32.11 | B | Raman and infrared | 6.8 | O 96%; stretches N–O symmetrically |
| 149 | 1071.4 | 32.12 | A | Raman and infrared | 7.0 | O 95%; stretches N–O symmetrically |
| 150 | 1072.4 | 32.15 | B | Raman and infrared | 6.9 | O 93%; stretches N–O symmetrically |
| 151 | 1072.5 | 32.15 | A | Raman and infrared | 15.2 | O 80%, H 17%; stretches N–O symmetrically |
| 152 | 1082.3 | 32.45 | B | Raman and infrared | 10.1 | O 99%; stretches N–O symmetrically |
| 153 | 1082.3 | 32.45 | A | Raman and infrared | 6.4 | O 99%; stretches N–O symmetrically |
| 154 | 1082.9 | 32.47 | B | Raman and infrared | 12.7 | O 99%; stretches N–O symmetrically |
| 155 | 1083.3 | 32.48 | A | Raman and infrared | 9.8 | O 99%; stretches N–O symmetrically |
| 156 | 1083.9 | 32.49 | B | Raman and infrared | 7.6 | O 99%; stretches N–O symmetrically |
| 157 | 1084.2 | 32.50 | A | Raman and infrared | 9.5 | O 99%; stretches N–O symmetrically |
| 158 | 1302.0 | 39.03 | A | Raman and infrared | 9.5 | N 70%, O 30%; stretches N–O out of phase |
| 159 | 1312.6 | 39.35 | B | Raman and infrared | 8.2 | N 67%, O 32%; stretches N–O out of phase |
| 160 | 1315.8 | 39.45 | A | Raman and infrared | 15.0 | N 70%, O 30%; stretches N–O out of phase |
| 161 | 1317.0 | 39.48 | B | Raman and infrared | 9.0 | N 70%, O 29%; stretches N–O out of phase |
| 162 | 1323.4 | 39.67 | A | Raman and infrared | 10.3 | N 68%, O 31%; stretches N–O out of phase |
| 163 | 1340.2 | 40.18 | B | Raman and infrared | 14.4 | N 69%, O 31%; stretches N–O out of phase |
| 164 | 1345.3 | 40.33 | A | Raman and infrared | 6.8 | N 71%, O 29%; stretches N–O out of phase |
| 165 | 1347.2 | 40.39 | B | Raman and infrared | 12.4 | N 69%, O 31%; stretches N–O out of phase |
| 166 | 1352.6 | 40.55 | A | Raman and infrared | 7.9 | N 70%, O 30%; stretches N–O out of phase |
| 167 | 1364.9 | 40.92 | B | Raman and infrared | 18.0 | N 70%, O 30%; stretches N–O out of phase |
| 168 | 1369.7 | 41.06 | A | Raman and infrared | 9.8 | N 69%, O 31%; stretches N–O out of phase |
| 169 | 1381.1 | 41.41 | B | Raman and infrared | 8.8 | N 70%, O 30%; stretches N–O out of phase |
| 170 | 1438.7 | 43.13 | A | Raman and infrared | 8.3 | N 70%, O 30%; stretches N–O out of phase |
| 171 | 1439.0 | 43.14 | B | Raman and infrared | 9.3 | N 70%, O 30%; stretches N–O out of phase |
| 172 | 1440.9 | 43.20 | A | Raman and infrared | 11.9 | N 70%, O 30%; stretches N–O out of phase |
| 173 | 1455.3 | 43.63 | A | Raman and infrared | 6.0 | N 69%, O 31%; stretches N–O out of phase |
| 174 | 1456.5 | 43.66 | B | Raman and infrared | 13.7 | N 70%, O 30%; stretches N–O out of phase |
| 175 | 1464.1 | 43.89 | A | Raman and infrared | 5.8 | N 70%, O 29%; stretches N–O out of phase |
| 176 | 1466.6 | 43.97 | B | Raman and infrared | 9.6 | N 70%, O 30%; stretches N–O out of phase |
| 177 | 1472.6 | 44.15 | B | Raman and infrared | 13.3 | N 70%, O 30%; stretches N–O out of phase |
| 178 | 1480.1 | 44.37 | A | Raman and infrared | 8.4 | N 70%, O 30%; stretches N–O out of phase |
| 179 | 1489.0 | 44.64 | A | Raman and infrared | 7.0 | N 70%, O 30%; stretches N–O out of phase |
| 180 | 1493.4 | 44.77 | B | Raman and infrared | 14.5 | N 70%, O 30%; stretches N–O out of phase |
| 181 | 1501.2 | 45.00 | B | Raman and infrared | 9.9 | N 70%, O 30%; stretches N–O out of phase |
| 182 | 3471.7 | 104.08 | A | Raman and infrared | 2.3 | H 94%; stretches O–H |
| 183 | 3473.7 | 104.14 | B | Raman and infrared | 2.3 | H 94%; stretches O–H |

The eigenvectors of the lowest and highest modes follow, weighted by mass and of unit length, with one partner of any degenerate set:

| Atom | 29 cm⁻¹ (B) | 33 cm⁻¹ (A) | 35 cm⁻¹ (A) | 3472 cm⁻¹ (A) | 3474 cm⁻¹ (B) |
| --- | --- | --- | --- | --- | --- |
| H1 | 0.003 0.011 -0.002 | 0.010 0.000 0.000 | 0.002 0.012 -0.006 | -0.524 0.149 0.416 | -0.524 0.149 0.415 |
| H2 | 0.003 -0.011 -0.002 | -0.010 0.000 0.000 | -0.002 0.012 0.006 | 0.524 0.149 -0.416 | -0.524 -0.149 0.415 |
| N1 | 0.006 -0.019 -0.019 | 0.011 -0.010 0.058 | -0.007 0.028 0.029 | 0.000 0.000 0.000 | 0.002 0.001 0.002 |
| N2 | -0.019 0.021 -0.047 | -0.024 -0.008 -0.072 | -0.006 0.007 -0.047 | 0.001 0.000 -0.002 | -0.003 0.001 -0.001 |
| N3 | -0.024 0.030 0.017 | 0.016 0.030 -0.038 | -0.042 0.040 0.010 | 0.000 -0.001 0.000 | 0.001 0.000 -0.001 |
| N4 | -0.019 -0.021 -0.047 | 0.024 -0.008 0.072 | 0.006 0.007 0.047 | -0.001 0.000 0.002 | -0.003 -0.001 -0.001 |
| N5 | 0.067 -0.006 -0.017 | 0.022 -0.022 -0.010 | 0.054 0.003 -0.028 | 0.000 0.000 0.001 | 0.000 0.000 0.001 |
| N6 | 0.006 0.019 -0.019 | -0.011 -0.010 -0.058 | 0.007 0.028 -0.029 | 0.000 0.000 0.000 | 0.002 -0.001 0.002 |
| N7 | 0.016 -0.030 -0.006 | 0.023 0.001 -0.008 | -0.002 0.003 0.023 | -0.003 0.013 0.010 | 0.003 -0.014 -0.007 |
| N8 | 0.016 0.030 -0.006 | -0.023 0.001 0.008 | 0.002 0.003 -0.023 | 0.003 0.013 -0.010 | 0.003 0.014 -0.007 |
| N9 | 0.067 0.006 -0.017 | -0.022 -0.022 0.010 | -0.054 0.003 0.028 | 0.000 0.000 -0.001 | 0.000 0.000 0.001 |
| N10 | 0.041 -0.013 -0.005 | 0.025 0.019 0.029 | 0.012 0.001 0.000 | -0.001 0.000 0.000 | 0.001 -0.001 -0.002 |
| N11 | -0.024 -0.030 0.017 | -0.016 0.030 0.038 | 0.042 0.040 -0.010 | 0.000 -0.001 0.000 | 0.001 0.000 -0.001 |
| N12 | 0.041 0.013 -0.005 | -0.025 0.019 -0.029 | -0.012 0.001 0.000 | 0.001 0.000 0.000 | 0.001 0.001 -0.002 |
| O1 | -0.011 0.026 -0.009 | -0.060 -0.025 -0.091 | 0.029 0.022 -0.040 | 0.000 0.000 0.000 | -0.001 0.001 -0.001 |
| O2 | -0.026 -0.009 -0.011 | 0.060 0.024 0.001 | -0.013 0.015 0.023 | 0.001 -0.001 -0.006 | -0.001 0.002 0.004 |
| O3 | 0.080 0.000 -0.029 | -0.073 -0.001 0.007 | -0.076 0.011 0.031 | -0.001 0.000 0.001 | 0.001 0.000 0.000 |
| O4 | 0.059 0.030 -0.030 | -0.011 -0.008 0.025 | -0.009 0.003 -0.012 | -0.001 -0.004 0.001 | -0.001 -0.005 -0.001 |
| O5 | 0.044 -0.002 -0.029 | 0.018 -0.028 0.049 | 0.009 -0.023 -0.003 | 0.000 0.000 0.000 | -0.001 0.001 0.000 |
| O6 | 0.027 -0.016 0.060 | -0.003 0.008 0.037 | 0.035 0.011 -0.028 | 0.000 0.000 0.000 | 0.000 0.000 0.001 |
| O7 | 0.068 -0.027 -0.017 | -0.006 -0.082 -0.032 | 0.055 -0.020 -0.027 | 0.000 0.000 -0.001 | 0.000 0.000 0.000 |
| O8 | 0.058 0.019 0.002 | -0.047 0.032 -0.028 | -0.033 -0.004 -0.006 | 0.000 0.000 0.000 | 0.000 0.000 0.001 |
| O9 | -0.057 0.030 -0.070 | -0.034 -0.038 -0.074 | -0.028 0.024 -0.066 | -0.001 0.000 0.001 | 0.000 0.000 0.000 |
| O10 | -0.001 -0.022 -0.009 | 0.020 -0.026 -0.004 | 0.004 0.045 0.031 | 0.000 0.000 0.000 | -0.001 0.000 -0.001 |
| O11 | -0.022 -0.021 -0.008 | 0.034 -0.024 0.088 | 0.019 -0.012 0.020 | 0.001 0.001 0.000 | 0.001 0.001 0.001 |
| O12 | -0.054 0.068 0.035 | 0.053 0.068 -0.009 | -0.063 0.075 0.027 | 0.000 0.000 0.000 | -0.001 0.000 0.001 |
| O13 | -0.044 0.019 -0.051 | -0.005 0.019 -0.067 | -0.031 0.049 -0.031 | 0.000 0.000 0.000 | 0.000 0.000 0.000 |
| O14 | 0.021 -0.021 -0.065 | 0.002 0.039 0.069 | -0.027 0.011 0.062 | 0.000 0.000 -0.001 | 0.001 0.001 0.002 |
| O15 | 0.027 -0.002 -0.039 | -0.042 0.012 0.097 | 0.003 0.028 0.025 | 0.000 0.000 0.000 | -0.001 0.000 -0.001 |
| O16 | -0.022 0.021 -0.008 | -0.034 -0.024 -0.088 | -0.019 -0.012 -0.020 | -0.001 0.001 0.000 | 0.001 -0.001 0.001 |
| O17 | -0.026 0.009 -0.011 | -0.060 0.024 -0.001 | 0.013 0.015 -0.023 | -0.001 -0.001 0.006 | -0.001 -0.002 0.004 |
| O18 | 0.014 -0.046 0.011 | 0.005 -0.013 0.004 | -0.002 0.000 0.030 | 0.003 -0.006 -0.007 | -0.002 0.006 0.006 |
| O19 | 0.035 -0.022 0.011 | 0.019 0.059 0.017 | 0.005 0.022 -0.005 | 0.000 0.000 0.000 | 0.000 0.000 0.001 |
| O20 | 0.068 0.027 -0.017 | 0.006 -0.082 0.032 | -0.055 -0.020 0.027 | 0.000 0.000 0.001 | 0.000 0.000 0.000 |
| O21 | 0.044 0.002 -0.029 | -0.018 -0.028 -0.049 | -0.009 -0.023 0.003 | 0.000 0.000 0.000 | -0.001 -0.001 0.000 |
| O22 | -0.054 -0.068 0.035 | -0.053 0.068 0.009 | 0.063 0.075 -0.027 | 0.000 0.000 0.000 | -0.001 0.000 0.001 |
| O23 | 0.027 0.002 -0.039 | 0.042 0.012 -0.097 | -0.003 0.028 -0.025 | 0.000 0.000 0.000 | -0.001 0.000 -0.001 |
| O24 | 0.080 0.000 -0.029 | 0.073 -0.001 -0.007 | 0.076 0.011 -0.031 | 0.001 0.000 -0.001 | 0.001 0.000 0.000 |
| O25 | 0.035 0.022 0.011 | -0.019 0.059 -0.017 | -0.005 0.022 0.005 | 0.000 0.000 0.000 | 0.000 0.000 0.001 |
| O26 | 0.062 0.003 -0.005 | -0.006 -0.002 0.019 | 0.039 0.010 -0.026 | 0.000 0.000 0.000 | 0.000 0.000 0.000 |
| O27 | 0.059 -0.030 -0.030 | 0.011 -0.008 -0.025 | 0.009 0.003 0.012 | 0.001 -0.004 -0.001 | -0.001 0.005 -0.001 |
| O28 | -0.001 0.022 -0.009 | -0.020 -0.026 0.004 | -0.004 0.045 -0.031 | 0.000 0.000 0.000 | -0.001 0.000 -0.001 |
| O29 | 0.014 0.046 0.011 | -0.005 -0.013 -0.004 | 0.002 0.000 -0.030 | -0.003 -0.006 0.007 | -0.002 -0.006 0.006 |
| O30 | 0.062 -0.003 -0.005 | 0.006 -0.002 -0.019 | -0.039 0.010 0.026 | 0.000 0.000 0.000 | 0.000 0.000 0.000 |
| O31 | -0.044 -0.019 -0.051 | 0.005 0.019 0.067 | 0.031 0.049 0.031 | 0.000 0.000 0.000 | 0.000 0.000 0.000 |
| O32 | 0.058 -0.019 0.002 | 0.047 0.032 0.028 | 0.033 -0.004 0.006 | 0.000 0.000 0.000 | 0.000 0.000 0.001 |
| O33 | 0.017 -0.002 0.014 | 0.055 0.023 0.012 | 0.024 0.003 0.013 | 0.131 -0.037 -0.106 | 0.131 -0.038 -0.105 |
| O34 | 0.017 0.002 0.014 | -0.055 0.023 -0.012 | -0.024 0.003 -0.013 | -0.131 -0.037 0.106 | 0.131 0.038 -0.105 |
| O35 | -0.057 -0.030 -0.070 | 0.034 -0.038 0.074 | 0.028 0.024 0.066 | 0.001 0.000 -0.001 | 0.000 0.000 0.000 |
| O36 | -0.011 -0.026 -0.009 | 0.060 -0.025 0.091 | -0.029 0.022 0.040 | 0.000 0.000 0.000 | -0.001 -0.001 -0.001 |
| O37 | 0.027 0.016 0.060 | 0.003 0.008 -0.037 | -0.035 0.011 0.028 | 0.000 0.000 0.000 | 0.000 0.000 0.001 |
| O38 | 0.021 0.021 -0.065 | -0.002 0.039 -0.069 | 0.027 0.011 -0.062 | 0.000 0.000 0.001 | 0.001 -0.001 0.002 |
| Na1 | 0.075 0.057 -0.012 | -0.058 0.018 0.025 | -0.069 -0.025 -0.007 | 0.000 0.001 -0.001 | 0.001 0.000 0.000 |
| Na2 | 0.044 -0.017 0.031 | -0.028 0.015 -0.072 | 0.022 0.009 0.016 | 0.000 0.000 0.000 | 0.000 0.000 0.000 |
| Na3 | -0.007 0.039 -0.033 | 0.046 0.051 0.016 | -0.081 0.069 -0.029 | 0.000 0.000 0.001 | 0.000 0.000 0.000 |
| Na4 | 0.044 0.017 0.031 | 0.028 0.015 0.072 | -0.022 0.009 -0.016 | 0.000 0.000 0.000 | 0.000 0.000 0.000 |
| Na5 | 0.075 -0.057 -0.012 | 0.058 0.018 -0.025 | 0.069 -0.025 0.007 | 0.000 0.001 0.001 | 0.001 0.000 0.000 |
| Na6 | -0.007 -0.039 -0.033 | -0.046 0.051 -0.016 | 0.081 0.069 0.029 | 0.000 0.000 -0.001 | 0.000 0.000 0.000 |
| Hg1 | 0.338 0.049 -0.092 | -0.324 -0.194 -0.030 | -0.336 -0.100 0.109 | 0.000 0.000 0.000 | 0.000 0.000 -0.001 |
| Hg2 | -0.482 -0.092 0.185 | 0.438 0.151 0.120 | -0.446 -0.017 0.286 | 0.000 -0.001 0.001 | 0.001 0.000 0.000 |
| Hg3 | 0.338 -0.049 -0.092 | 0.324 -0.194 0.030 | 0.336 -0.100 -0.109 | 0.000 0.000 0.000 | 0.000 0.000 -0.001 |
| Hg4 | -0.482 0.092 0.185 | -0.438 0.151 -0.120 | 0.446 -0.017 -0.286 | 0.000 -0.001 -0.001 | 0.001 0.000 0.000 |

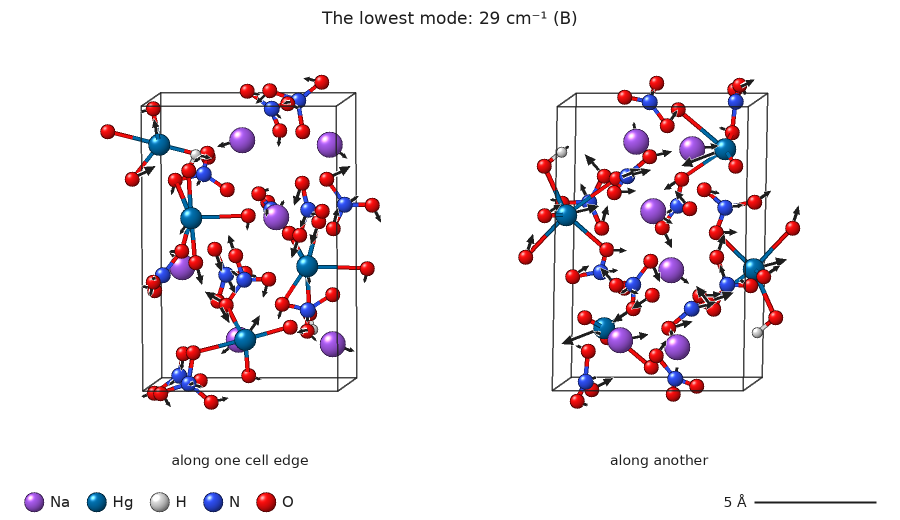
The lowest mode of polymorph F1 of Na3Hg2HN6O19, at 29 cm⁻¹ (B). Its kinetic energy and motion: Hg 80%. The arrows give the atoms' displacements, much enlarged and seen along two edges of the cell. Those under 15% of the largest are left out.

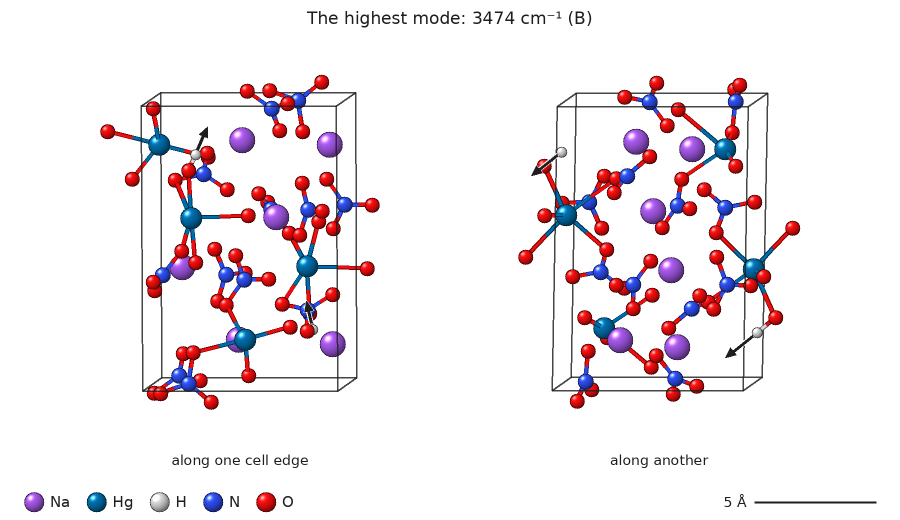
The highest mode of polymorph F1 of Na3Hg2HN6O19, at 3474 cm⁻¹ (B). Its kinetic energy and motion: H 94%; stretches O–H. The arrows give the atoms' displacements, much enlarged and seen along two edges of the cell. Those under 15% of the largest are left out.

### Convergence and error bars

To test the settings, a mode was frozen in, by 0.03 Å for the atom that moves most, in both senses. The table has its normal coordinate Q in Å √amu, and the returned forces projected on it, in eV/(Å √amu). The frequency is 521.47 times the root of (F₋ − F₊)/2Q.

| Mode | k-mesh | Cutoff (eV) | Q | F₊ | F₋ | cm⁻¹ |
| --- | --- | --- | --- | --- | --- | --- |
| 46 cm⁻¹ (B) | 3×3×2 | 500 | 0.41983 | -0.003340 | 0.003340 | 46.51 |
| 46 cm⁻¹ (B) | 5×4×3 | 500 | 0.41983 | -0.003340 | 0.003340 | 46.51 |
| 46 cm⁻¹ (B) | 3×3×2 | 650 | 0.41983 | -0.003354 | 0.003355 | 46.61 |
| 3474 cm⁻¹ (B) | 3×3×2 | 500 | 0.04394 | -1.963561 | 1.963561 | 3486.04 |
| 3474 cm⁻¹ (B) | 5×4×3 | 500 | 0.04394 | -1.963563 | 1.963562 | 3486.04 |
| 3474 cm⁻¹ (B) | 3×3×2 | 650 | 0.04394 | -1.958766 | 1.958765 | 3481.78 |

So the mode at 46 cm⁻¹ (B) moves by 0.00 for the finer mesh, 0.10 for the higher cutoff, 0.40 for freezing the mode in place of single atoms and 1.74 for the noise in the force constants, which add in quadrature to ±1.8 cm⁻¹.

So the mode at 3474 cm⁻¹ (B) moves by 0.00 for the finer mesh, 4.26 for the higher cutoff, 12.37 for freezing the mode in place of single atoms and 0.42 for the noise in the force constants, which add in quadrature to ±13.1 cm⁻¹.

A frozen mode moves its atoms further than the force constants' step does, so in a stiff bond the change from freezing it is largely that longer step's anharmonicity, and overstates the error.

The error bars are numerical, and rounded up. They leave out the functional's own error, which is usually the larger, and all effects of temperature.

### Against the learned potential

The search for structures calculated the same modes in its learned interatomic potential, which is neither PET-MAD nor PET-OMat, and returned the frequencies in the last column.

| Place | DFT (cm⁻¹) | Potential (cm⁻¹) |
| --- | --- | --- |
| 1 | 29 | 30 |
| 2 | 33 | 31 |
| 3 | 35 | 35 |
| 4 | 42 | 40 |
| 5 | 43 | 40 |
| 6 | 46 | 45 |
| 7 | 48 | 46 |
| 8 | 53 | 54 |
| 9 | 54 | 56 |
| 10 | 59 | 56 |
| 11 | 62 | 58 |
| 12 | 65 | 62 |
| 13 | 68 | 67 |
| 14 | 71 | 68 |
| 15 | 73 | 71 |
| 16 | 73 | 74 |
| 17 | 78 | 77 |
| 18 | 79 | 77 |
| 19 | 80 | 79 |
| 20 | 84 | 80 |
| 21 | 86 | 83 |
| 22 | 89 | 89 |
| 23 | 91 | 89 |
| 24 | 95 | 92 |
| 25 | 97 | 95 |
| 26 | 97 | 96 |
| 27 | 101 | 97 |
| 28 | 101 | 98 |
| 29 | 103 | 99 |
| 30 | 103 | 101 |
| 31 | 105 | 102 |
| 32 | 109 | 103 |
| 33 | 110 | 109 |
| 34 | 112 | 109 |
| 35 | 114 | 110 |
| 36 | 115 | 111 |
| 37 | 119 | 116 |
| 38 | 121 | 117 |
| 39 | 122 | 120 |
| 40 | 124 | 121 |
| 41 | 124 | 122 |
| 42 | 127 | 123 |
| 43 | 129 | 125 |
| 44 | 130 | 127 |
| 45 | 131 | 128 |
| 46 | 133 | 132 |
| 47 | 135 | 132 |
| 48 | 135 | 134 |
| 49 | 137 | 134 |
| 50 | 141 | 135 |
| 51 | 142 | 139 |
| 52 | 143 | 140 |
| 53 | 147 | 142 |
| 54 | 147 | 143 |
| 55 | 147 | 143 |
| 56 | 150 | 147 |
| 57 | 153 | 147 |
| 58 | 154 | 150 |
| 59 | 155 | 153 |
| 60 | 158 | 155 |
| 61 | 159 | 155 |
| 62 | 161 | 158 |
| 63 | 163 | 160 |
| 64 | 166 | 163 |
| 65 | 169 | 165 |
| 66 | 169 | 166 |
| 67 | 171 | 169 |
| 68 | 172 | 169 |
| 69 | 175 | 171 |
| 70 | 176 | 173 |
| 71 | 180 | 174 |
| 72 | 185 | 177 |
| 73 | 187 | 180 |
| 74 | 188 | 180 |
| 75 | 189 | 183 |
| 76 | 190 | 184 |
| 77 | 193 | 188 |
| 78 | 197 | 192 |
| 79 | 200 | 193 |
| 80 | 203 | 196 |
| 81 | 204 | 200 |
| 82 | 208 | 200 |
| 83 | 210 | 201 |
| 84 | 214 | 207 |
| 85 | 214 | 209 |
| 86 | 219 | 214 |
| 87 | 224 | 217 |
| 88 | 230 | 223 |
| 89 | 231 | 225 |
| 90 | 232 | 225 |
| 91 | 241 | 238 |
| 92 | 247 | 246 |
| 93 | 251 | 249 |
| 94 | 252 | 254 |
| 95 | 262 | 256 |
| 96 | 263 | 259 |
| 97 | 267 | 264 |
| 98 | 272 | 277 |
| 99 | 272 | 281 |
| 100 | 282 | 292 |
| 101 | 291 | 299 |
| 102 | 389 | 399 |
| 103 | 391 | 400 |
| 104 | 448 | 478 |
| 105 | 449 | 479 |
| 106 | 713 | 716 |
| 107 | 713 | 716 |
| 108 | 714 | 719 |
| 109 | 714 | 719 |
| 110 | 721 | 724 |
| 111 | 721 | 724 |
| 112 | 722 | 726 |
| 113 | 722 | 726 |
| 114 | 726 | 732 |
| 115 | 726 | 732 |
| 116 | 731 | 735 |
| 117 | 731 | 735 |
| 118 | 740 | 743 |
| 119 | 741 | 743 |
| 120 | 742 | 745 |
| 121 | 743 | 745 |
| 122 | 749 | 753 |
| 123 | 750 | 753 |
| 124 | 755 | 759 |
| 125 | 755 | 759 |
| 126 | 756 | 765 |
| 127 | 756 | 766 |
| 128 | 757 | 767 |
| 129 | 758 | 768 |
| 130 | 800 | 815 |
| 131 | 800 | 816 |
| 132 | 800 | 818 |
| 133 | 802 | 820 |
| 134 | 810 | 823 |
| 135 | 810 | 824 |
| 136 | 811 | 829 |
| 137 | 811 | 829 |
| 138 | 819 | 833 |
| 139 | 819 | 833 |
| 140 | 820 | 835 |
| 141 | 820 | 835 |
| 142 | 839 | 839 |
| 143 | 841 | 840 |
| 144 | 1047 | 1057 |
| 145 | 1049 | 1058 |
| 146 | 1070 | 1068 |
| 147 | 1070 | 1068 |
| 148 | 1071 | 1068 |
| 149 | 1071 | 1069 |
| 150 | 1072 | 1079 |
| 151 | 1073 | 1080 |
| 152 | 1082 | 1085 |
| 153 | 1082 | 1085 |
| 154 | 1083 | 1086 |
| 155 | 1083 | 1086 |
| 156 | 1084 | 1091 |
| 157 | 1084 | 1091 |
| 158 | 1302 | 1320 |
| 159 | 1313 | 1333 |
| 160 | 1316 | 1335 |
| 161 | 1317 | 1338 |
| 162 | 1323 | 1345 |
| 163 | 1340 | 1359 |
| 164 | 1345 | 1362 |
| 165 | 1347 | 1372 |
| 166 | 1353 | 1377 |
| 167 | 1365 | 1386 |
| 168 | 1370 | 1394 |
| 169 | 1381 | 1403 |
| 170 | 1439 | 1459 |
| 171 | 1439 | 1462 |
| 172 | 1441 | 1464 |
| 173 | 1455 | 1479 |
| 174 | 1456 | 1481 |
| 175 | 1464 | 1485 |
| 176 | 1467 | 1490 |
| 177 | 1473 | 1498 |
| 178 | 1480 | 1501 |
| 179 | 1489 | 1517 |
| 180 | 1493 | 1517 |
| 181 | 1501 | 1530 |
| 182 | 3472 | 3553 |
| 183 | 3474 | 3555 |

Paired in order of frequency, the learned potential's 183 optical modes differ from DFT's by 14 cm⁻¹ in root mean square, and by 82 at most. Above 100 cm⁻¹ the potential is 0.3% higher at the median. Its lowest is 30 cm⁻¹ and its highest 3555. Each method is on its own relaxed cell.

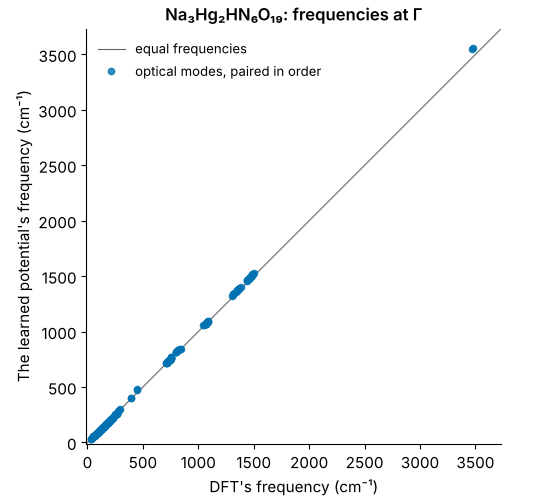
The optical frequencies at Γ of polymorph F1 of Na3Hg2HN6O19, in the learned potential against DFT, paired in order of frequency and not by symmetry. An imaginary frequency is drawn as negative.

```
Our DFT code, r²SCAN+rVV10, a relaxation of the cell and the atoms: 62 atoms (P2_1 at rest), 3×3×2 k-points, 500 eV, 24 s on one NVIDIA GB200 GPU
Our DFT code, r²SCAN+rVV10, the forces and stress at rest: 62 atoms (P2_1 at rest), 3×3×2 k-points, 500 eV, 4 s on one NVIDIA GB200 GPU
Our DFT code, r²SCAN+rVV10, the forces of a displaced cell: 62 atoms (P2_1 at rest), 3×3×2 k-points, 500 eV, 4 s (median of 186 runs) on one NVIDIA GB200 GPU
Our DFT code, r²SCAN+rVV10, the forces of a frozen mode: 62 atoms (P2_1 at rest), 3×3×2 k-points, 500 eV, 4 s (median of 4 runs) on one NVIDIA GB200 GPU
Our DFT code, r²SCAN+rVV10, the forces of a frozen mode: 62 atoms (P2_1 at rest), 5×4×3 k-points, 500 eV, 6 s (median of 4 runs) on one NVIDIA GB200 GPU
Our DFT code, r²SCAN+rVV10, the forces of a frozen mode: 62 atoms (P2_1 at rest), 3×3×2 k-points, 650 eV, 5 s (median of 4 runs) on one NVIDIA GB200 GPU
```

### Limits

Only Γ was calculated, so these modes say nothing of distortions that enlarge the cell. They are harmonic, at 0 K.

Further known sources of error: a numerical error that none of the above covers.

## Permittivity and Born charges: polymorph F1 of Na3Hg2HN6O19

The state of this polymorph that was run is F1-1.

### The electrons' response

A steady field polarises the electrons while the nuclei stay where they are. Density-functional perturbation theory gives that response, local fields included, here in r²SCAN in our DFT code, starting from a mesh of 3×3×2 k-points. The cell is the one that was relaxed for the vibrations, in r²SCAN+rVV10, and the axes are its Cartesian ones. The gap in this run is 3.03 eV.

It printed the following, with the sites numbered from 0 in the order H1, H2, N1, N2, N3, N4, N5, N6, N7, N8, N9, N10, N11, N12, O1, O2, O3, O4, O5, O6, O7, O8, O9, O10, O11, O12, O13, O14, O15, O16, O17, O18, O19, O20, O21, O22, O23, O24, O25, O26, O27, O28, O29, O30, O31, O32, O33, O34, O35, O36, O37, O38, Na1, Na2, Na3, Na4, Na5, Na6, Hg1, Hg2, Hg3, Hg4.

```
  ε∞ (high-frequency dielectric tensor):
        2.499730    -0.000000    -0.028773
       -0.000000     2.606898     0.000000
       -0.028773     0.000000     2.823705
  Born effective charges Z* (e; rows j = field, columns β = displacement):
    site 0:
         0.52378   -0.01156   -0.31011
        -0.18268    0.22680    0.27856
        -0.52052    0.19938    0.80766
    site 1:
         0.52378    0.01156   -0.31011
         0.18268    0.22680   -0.27856
        -0.52052   -0.19938    0.80766
    site 2:
         1.65792   -0.46055    0.93856
        -0.69191    2.02880    0.90599
         1.06138    0.83568    1.99290
    site 3:
         1.78001   -0.92406   -0.43271
        -1.55920    1.25310   -0.54710
         0.48014   -0.46822    2.68010
    site 4:
         1.18194   -0.75539   -1.08586
        -0.83416    1.95630   -0.12355
        -0.59104   -0.73096    2.31716
    site 5:
         1.78001    0.92406   -0.43271
         1.55920    1.25310    0.54710
         0.48014    0.46822    2.68010
    site 6:
         1.88484   -0.26965   -1.37635
        -0.36015    2.21259   -0.17070
        -1.27220   -0.38874    1.47335
    site 7:
         1.65792    0.46055    0.93856
         0.69191    2.02880   -0.90599
         1.06138   -0.83568    1.99290
    site 8:
         0.36097   -0.48477   -0.58959
        -0.26614    2.33224   -0.94233
        -0.31696    0.06585    3.24530
    site 9:
         0.36097    0.48477   -0.58959
         0.26614    2.33224    0.94233
        -0.31696   -0.06585    3.24530
    site 10:
         1.88484    0.26965   -1.37635
         0.36015    2.21259    0.17070
        -1.27220    0.38874    1.47335
    site 11:
         2.42542    0.25700    0.55649
        -1.11151    1.26766    1.37811
        -0.37483    1.27018    1.92854
    site 12:
         1.18194    0.75539   -1.08586
         0.83416    1.95630    0.12355
        -0.59104    0.73096    2.31716
    site 13:
         2.42542   -0.25700    0.55649
         1.11151    1.26766   -1.37811
        -0.37483   -1.27018    1.92854
    site 14:
        -0.79007   -0.05655   -0.21109
        -0.14436   -1.39460    0.74199
        -0.20372    0.66112   -1.22621
    site 15:
        -0.37869   -0.06054    0.33596
        -0.02625   -1.01654    0.79974
         0.10607    0.47675   -2.14004
    site 16:
        -1.04615   -0.43414    0.33147
        -0.47563   -1.38883    0.17483
         0.31424    0.10248   -0.64527
    site 17:
        -0.45254   -0.15620    0.07946
        -0.18170   -1.76289   -0.63203
         0.02373   -0.56191   -1.07243
    site 18:
        -1.50977    0.30123    0.06473
         0.79435   -1.00546   -0.21765
         0.33033   -0.26293   -0.55468
    site 19:
        -0.94764   -0.29760    0.74545
        -0.31731   -0.70902    0.33365
         0.48328    0.09683   -1.26200
    site 20:
        -1.44033    0.12500    0.88278
         0.15219   -0.61696   -0.14128
         0.81020   -0.04468   -1.09668
    site 21:
        -0.67665    0.15131   -0.15176
        -0.25732   -1.04915    1.06304
         0.22184    0.70092   -1.46508
    site 22:
        -0.88216    0.23928    0.60390
         0.30083   -0.51665    0.02663
         0.39115   -0.11562   -1.58090
    site 23:
        -1.17662    0.51167   -0.37736
         0.52960   -1.08390   -0.04285
        -0.50555    0.04915   -0.85761
    site 24:
        -1.29536   -0.62655   -0.15624
        -0.86516   -1.21712   -0.22039
        -0.36200   -0.20079   -0.82259
    site 25:
        -0.86823    0.02123    0.42992
         0.07056   -0.88522    0.33080
         0.33994    0.54846   -1.67385
    site 26:
        -0.87072    0.59545    0.12567
         0.55001   -1.29064    0.13103
         0.07883    0.25511   -0.67128
    site 27:
        -0.77122   -0.10796   -0.06736
        -0.28703   -0.79065   -0.72598
        -0.30092   -0.61921   -1.85138
    site 28:
        -0.99759   -0.11678   -0.66669
        -0.08878   -0.69301   -0.31486
        -0.72041   -0.30201   -1.33695
    site 29:
        -1.29536    0.62655   -0.15624
         0.86516   -1.21712    0.22039
        -0.36200    0.20079   -0.82259
    site 30:
        -0.37869    0.06054    0.33596
         0.02625   -1.01654   -0.79974
         0.10607   -0.47675   -2.14004
    site 31:
        -0.42807    0.25777    0.42680
         0.12070   -1.04282   -0.14600
         0.41527   -0.47701   -1.46588
    site 32:
        -1.27175   -0.39702   -0.70359
        -0.02846   -0.62542   -0.39680
        -0.40055   -0.48103   -1.06948
    site 33:
        -1.44033   -0.12500    0.88278
        -0.15219   -0.61696    0.14128
         0.81020    0.04468   -1.09668
    site 34:
        -1.50977   -0.30123    0.06473
        -0.79435   -1.00546    0.21765
         0.33033    0.26293   -0.55468
    site 35:
        -0.86823   -0.02123    0.42992
        -0.07056   -0.88522   -0.33080
         0.33994   -0.54846   -1.67385
    site 36:
        -0.99759    0.11678   -0.66669
         0.08878   -0.69301    0.31486
        -0.72041    0.30201   -1.33695
    site 37:
        -1.04615    0.43414    0.33147
         0.47563   -1.38883   -0.17483
         0.31424   -0.10248   -0.64527
    site 38:
        -1.27175    0.39702   -0.70359
         0.02846   -0.62542    0.39680
        -0.40055    0.48103   -1.06948
    site 39:
        -0.92952   -0.26177    0.48700
        -0.04634   -1.23093    0.37682
         0.44450    0.53277   -0.88087
    site 40:
        -0.45254    0.15620    0.07946
         0.18170   -1.76289    0.63203
         0.02373    0.56191   -1.07243
    site 41:
        -1.17662   -0.51167   -0.37736
        -0.52960   -1.08390    0.04285
        -0.50555   -0.04915   -0.85761
    site 42:
        -0.42807   -0.25777    0.42680
        -0.12070   -1.04282    0.14600
         0.41527    0.47701   -1.46588
    site 43:
        -0.92952    0.26177    0.48700
         0.04634   -1.23093   -0.37682
         0.44450   -0.53277   -0.88087
    site 44:
        -0.87072   -0.59545    0.12567
        -0.55001   -1.29064   -0.13103
         0.07883   -0.25511   -0.67128
    site 45:
        -0.67665   -0.15131   -0.15176
         0.25732   -1.04915   -1.06304
         0.22184   -0.70092   -1.46508
    site 46:
        -1.15577    0.22141   -0.28084
         0.31326   -1.23271    0.13967
         0.06537    0.13848   -1.70692
    site 47:
        -1.15577   -0.22141   -0.28084
        -0.31326   -1.23271   -0.13967
         0.06537   -0.13848   -1.70692
    site 48:
        -0.88216   -0.23928    0.60390
        -0.30083   -0.51665   -0.02663
         0.39115    0.11562   -1.58090
    site 49:
        -0.79007    0.05655   -0.21109
         0.14436   -1.39460   -0.74199
        -0.20372   -0.66112   -1.22621
    site 50:
        -0.94764    0.29760    0.74545
         0.31731   -0.70902   -0.33365
         0.48328   -0.09683   -1.26200
    site 51:
        -0.77122    0.10796   -0.06736
         0.28703   -0.79065    0.72598
        -0.30092    0.61921   -1.85138
    site 52:
         1.19276    0.08544    0.13059
         0.00129    1.27986   -0.12475
         0.00978   -0.17721    1.19012
    site 53:
         1.33424    0.05307    0.01281
         0.04129    1.22147   -0.05713
         0.07325   -0.17069    0.97273
    site 54:
         1.11887   -0.00555   -0.10410
         0.02383    1.20008   -0.01185
        -0.06789   -0.08381    1.24115
    site 55:
         1.33424   -0.05307    0.01281
        -0.04129    1.22147    0.05713
         0.07325    0.17069    0.97273
    site 56:
         1.19276   -0.08544    0.13059
        -0.00129    1.27986    0.12475
         0.00978    0.17721    1.19012
    site 57:
         1.11887    0.00555   -0.10410
        -0.02383    1.20008    0.01185
        -0.06789    0.08381    1.24115
    site 58:
         2.23626   -0.39479    0.06963
        -0.31524    2.24540    0.17356
        -0.17868    0.12370    2.88128
    site 59:
         2.19183   -0.15051    0.29242
         0.04990    2.32823    0.10932
         0.16596   -0.54687    2.64981
    site 60:
         2.23626    0.39479    0.06963
         0.31524    2.24540   -0.17356
        -0.17868   -0.12370    2.88128
    site 61:
         2.19183    0.15051    0.29242
        -0.04990    2.32823   -0.10932
         0.16596    0.54687    2.64981
  Z* charge neutrality: 3.338e-4 e pre-enforcement
```

The principal values of the electronic permittivity ε∞ are 2.497, 2.607 and 2.826, with a mean of 2.643. Their square roots, 1.580, 1.615 and 1.681, are the refractive indices well below the gap and above the vibrations.

### Born charges

A Born charge Z*(αβ) is the dipole along α that appears for each Å that the atom moves along β, which is also the force along β in a field along α. The charges have to sum to zero over the cell. Our DFT code's raw ones missed that by 0.00033 e, which it took off itself. The printed tensors come to the following in e, for one atom of each site:

| Site | Atoms | Mean | Principal values of the symmetric part |
| --- | --- | --- | --- |
| H1 | 2 | 0.519 | 0.13 0.26 1.17 |
| N1 | 2 | 1.893 | 0.24 2.44 3.00 |
| N2 | 2 | 1.904 | 0.19 2.43 3.10 |
| N3 | 2 | 1.818 | 0.26 2.44 2.76 |
| N5 | 2 | 1.857 | 0.25 2.30 3.02 |
| N7 | 2 | 1.980 | 0.20 2.29 3.45 |
| N10 | 2 | 1.874 | 0.16 2.43 3.03 |
| O1 | 2 | -1.137 | -2.02 -0.94 -0.46 |
| O2 | 2 | -1.178 | -2.45 -0.73 -0.35 |
| O3 | 2 | -1.027 | -1.78 -0.85 -0.45 |
| O4 | 2 | -1.096 | -2.12 -0.78 -0.39 |
| O5 | 2 | -1.023 | -1.92 -0.70 -0.45 |
| O6 | 2 | -0.973 | -1.85 -0.66 -0.41 |
| O7 | 2 | -1.051 | -2.15 -0.60 -0.40 |
| O8 | 2 | -1.064 | -2.17 -0.68 -0.35 |
| O9 | 2 | -0.993 | -1.86 -0.79 -0.33 |
| O10 | 2 | -1.039 | -1.78 -0.96 -0.38 |
| O11 | 2 | -1.112 | -2.09 -0.74 -0.51 |
| O12 | 2 | -1.142 | -1.97 -0.92 -0.53 |
| O13 | 2 | -0.944 | -1.70 -0.78 -0.35 |
| O14 | 2 | -1.138 | -2.22 -0.76 -0.43 |
| O15 | 2 | -1.009 | -1.96 -0.67 -0.40 |
| O18 | 2 | -0.979 | -1.79 -0.88 -0.27 |
| O19 | 2 | -0.989 | -1.89 -0.74 -0.34 |
| O26 | 2 | -1.014 | -1.75 -0.93 -0.37 |
| O33 | 2 | -1.365 | -1.80 -1.37 -0.92 |
| Na1 | 2 | 1.221 | 1.03 1.24 1.39 |
| Na2 | 2 | 1.176 | 0.92 1.26 1.35 |
| Na3 | 2 | 1.187 | 1.07 1.18 1.31 |
| Hg1 | 2 | 2.454 | 1.88 2.54 2.94 |
| Hg2 | 2 | 2.390 | 2.09 2.24 2.84 |

The mean Born charges are +0.52 on H (nominally +1), +1.89 on N (nominally +5), -1.07 on O (nominally -2), +1.19 on Na (nominally +1) and +2.42 on Hg (nominally +2). A Born charge differs from the ion's own charge because electrons shift along the bonds as their lengths change. The nominal charges are only those assumed for the formula, and needn't be the ions' own.

### The lattice's part

In a slow field the ions move too, along the modes that were calculated for the vibrations at Γ. A mode with the mass-weighted eigenvector e has the dipole p(α) = Σ Z*(αβ) e(β)/√m, summed over the atoms, and adds 4π(e²/4πε₀) p(α) p(β)/(V ω²) to the permittivity, where e²/4πε₀ = 14.400 eV Å.

For the mode that adds most, at 46 cm⁻¹ (B), |p|² is 0.04937 e²/amu, ω² is 0.00782 eV/Å²/amu and V is 750.47 Å³. So it adds 4π × 14.400 × 0.04937/(750.47 × 0.00782) = 1.523 to the trace, or 0.508 to the mean. All the real modes that carry a dipole follow.

| cm⁻¹ | Symmetry | Dipole p (e/√amu) | Δε xx | yy | zz | yz | xz | xy | Mean |
| --- | --- | --- | --- | --- | --- | --- | --- | --- | --- |
| 29.4 | B | -0.0334 0.0000 0.0509 | 0.084 | 0.000 | 0.197 | 0.000 | -0.129 | 0.000 | 0.094 |
| 33.2 | A | 0.0000 0.0202 0.0000 | 0.000 | 0.024 | 0.000 | 0.000 | 0.000 | 0.000 | 0.008 |
| 34.6 | A | 0.0000 -0.0417 0.0000 | 0.000 | 0.095 | 0.000 | 0.000 | 0.000 | 0.000 | 0.032 |
| 41.7 | B | 0.0301 0.0000 -0.0037 | 0.034 | 0.000 | 0.001 | 0.000 | -0.004 | 0.000 | 0.012 |
| 43.4 | A | 0.0000 -0.0859 0.0000 | 0.000 | 0.257 | 0.000 | 0.000 | 0.000 | 0.000 | 0.086 |
| 46.1 | B | -0.2149 0.0000 -0.0563 | 1.425 | 0.000 | 0.098 | 0.000 | 0.373 | 0.000 | 0.508 |
| 48.2 | A | 0.0000 -0.0107 0.0000 | 0.000 | 0.003 | 0.000 | 0.000 | 0.000 | 0.000 | 0.001 |
| 53.1 | A | 0.0000 -0.0035 0.0000 | 0.000 | 0.000 | 0.000 | 0.000 | 0.000 | 0.000 | 0.000 |
| 53.8 | B | 0.1782 0.0000 -0.0225 | 0.719 | 0.000 | 0.012 | 0.000 | -0.091 | 0.000 | 0.244 |
| 58.7 | A | 0.0000 0.1105 0.0000 | 0.000 | 0.232 | 0.000 | 0.000 | 0.000 | 0.000 | 0.077 |
| 62.4 | B | -0.1258 0.0000 0.0537 | 0.267 | 0.000 | 0.049 | 0.000 | -0.114 | 0.000 | 0.105 |
| 64.6 | A | 0.0000 -0.0310 0.0000 | 0.000 | 0.015 | 0.000 | 0.000 | 0.000 | 0.000 | 0.005 |
| 67.9 | B | -0.0209 0.0000 0.0304 | 0.006 | 0.000 | 0.013 | 0.000 | -0.009 | 0.000 | 0.006 |
| 71.4 | A | 0.0000 -0.1238 0.0000 | 0.000 | 0.197 | 0.000 | 0.000 | 0.000 | 0.000 | 0.066 |
| 72.8 | B | 0.0953 0.0000 -0.0133 | 0.112 | 0.000 | 0.002 | 0.000 | -0.016 | 0.000 | 0.038 |
| 73.2 | A | 0.0000 -0.1259 0.0000 | 0.000 | 0.194 | 0.000 | 0.000 | 0.000 | 0.000 | 0.065 |
| 78.0 | A | 0.0000 -0.1697 0.0000 | 0.000 | 0.311 | 0.000 | 0.000 | 0.000 | 0.000 | 0.104 |
| 78.6 | B | -0.1366 0.0000 0.1037 | 0.198 | 0.000 | 0.114 | 0.000 | -0.150 | 0.000 | 0.104 |
| 80.3 | B | 0.0037 0.0000 0.1736 | 0.000 | 0.000 | 0.307 | 0.000 | 0.007 | 0.000 | 0.102 |
| 83.9 | A | 0.0000 -0.1221 0.0000 | 0.000 | 0.139 | 0.000 | 0.000 | 0.000 | 0.000 | 0.046 |
| 85.9 | B | -0.2250 0.0000 -0.0641 | 0.450 | 0.000 | 0.036 | 0.000 | 0.128 | 0.000 | 0.162 |
| 89.2 | A | 0.0000 -0.0547 0.0000 | 0.000 | 0.025 | 0.000 | 0.000 | 0.000 | 0.000 | 0.008 |
| 91.4 | B | -0.0187 0.0000 -0.1330 | 0.003 | 0.000 | 0.139 | 0.000 | 0.020 | 0.000 | 0.047 |
| 94.8 | B | 0.0421 0.0000 -0.1379 | 0.013 | 0.000 | 0.139 | 0.000 | -0.042 | 0.000 | 0.051 |
| 97.1 | B | 0.0360 0.0000 -0.1568 | 0.009 | 0.000 | 0.171 | 0.000 | -0.039 | 0.000 | 0.060 |
| 97.3 | A | 0.0000 -0.1825 0.0000 | 0.000 | 0.231 | 0.000 | 0.000 | 0.000 | 0.000 | 0.077 |
| 101.2 | A | 0.0000 0.0025 0.0000 | 0.000 | 0.000 | 0.000 | 0.000 | 0.000 | 0.000 | 0.000 |
| 101.4 | B | 0.0132 0.0000 -0.2344 | 0.001 | 0.000 | 0.350 | 0.000 | -0.020 | 0.000 | 0.117 |
| 103.0 | A | 0.0000 -0.0126 0.0000 | 0.000 | 0.001 | 0.000 | 0.000 | 0.000 | 0.000 | 0.000 |
| 103.1 | B | -0.0736 0.0000 0.0187 | 0.033 | 0.000 | 0.002 | 0.000 | -0.008 | 0.000 | 0.012 |
| 105.0 | A | 0.0000 -0.0516 0.0000 | 0.000 | 0.016 | 0.000 | 0.000 | 0.000 | 0.000 | 0.005 |
| 108.8 | A | 0.0000 -0.0565 0.0000 | 0.000 | 0.018 | 0.000 | 0.000 | 0.000 | 0.000 | 0.006 |
| 110.0 | B | 0.0586 0.0000 -0.2091 | 0.019 | 0.000 | 0.237 | 0.000 | -0.066 | 0.000 | 0.085 |
| 112.2 | A | 0.0000 -0.0261 0.0000 | 0.000 | 0.004 | 0.000 | 0.000 | 0.000 | 0.000 | 0.001 |
| 113.8 | B | 0.0928 0.0000 0.0208 | 0.044 | 0.000 | 0.002 | 0.000 | 0.010 | 0.000 | 0.015 |
| 115.5 | A | 0.0000 0.2290 0.0000 | 0.000 | 0.258 | 0.000 | 0.000 | 0.000 | 0.000 | 0.086 |
| 118.5 | A | 0.0000 -0.0540 0.0000 | 0.000 | 0.014 | 0.000 | 0.000 | 0.000 | 0.000 | 0.005 |
| 120.5 | B | 0.1125 0.0000 -0.0893 | 0.057 | 0.000 | 0.036 | 0.000 | -0.045 | 0.000 | 0.031 |
| 121.9 | A | 0.0000 -0.0732 0.0000 | 0.000 | 0.024 | 0.000 | 0.000 | 0.000 | 0.000 | 0.008 |
| 124.0 | B | -0.0891 0.0000 -0.2550 | 0.034 | 0.000 | 0.277 | 0.000 | 0.097 | 0.000 | 0.104 |
| 124.1 | A | 0.0000 -0.1590 0.0000 | 0.000 | 0.108 | 0.000 | 0.000 | 0.000 | 0.000 | 0.036 |
| 127.0 | B | 0.1044 0.0000 0.1832 | 0.044 | 0.000 | 0.136 | 0.000 | 0.078 | 0.000 | 0.060 |
| 129.5 | A | 0.0000 -0.1408 0.0000 | 0.000 | 0.078 | 0.000 | 0.000 | 0.000 | 0.000 | 0.026 |
| 129.8 | B | 0.1006 0.0000 0.0421 | 0.039 | 0.000 | 0.007 | 0.000 | 0.016 | 0.000 | 0.015 |
| 131.3 | B | -0.0470 0.0000 0.0973 | 0.008 | 0.000 | 0.036 | 0.000 | -0.017 | 0.000 | 0.015 |
| 132.6 | A | 0.0000 -0.0406 0.0000 | 0.000 | 0.006 | 0.000 | 0.000 | 0.000 | 0.000 | 0.002 |
| 134.6 | B | -0.0149 0.0000 -0.1236 | 0.001 | 0.000 | 0.055 | 0.000 | 0.007 | 0.000 | 0.019 |
| 135.0 | A | 0.0000 -0.0830 0.0000 | 0.000 | 0.025 | 0.000 | 0.000 | 0.000 | 0.000 | 0.008 |
| 137.0 | B | 0.1427 0.0000 0.1180 | 0.071 | 0.000 | 0.049 | 0.000 | 0.059 | 0.000 | 0.040 |
| 140.8 | A | 0.0000 0.1859 0.0000 | 0.000 | 0.114 | 0.000 | 0.000 | 0.000 | 0.000 | 0.038 |
| 142.2 | A | 0.0000 -0.0333 0.0000 | 0.000 | 0.004 | 0.000 | 0.000 | 0.000 | 0.000 | 0.001 |
| 142.6 | A | 0.0000 -0.0106 0.0000 | 0.000 | 0.000 | 0.000 | 0.000 | 0.000 | 0.000 | 0.000 |
| 146.7 | B | -0.1345 0.0000 -0.0163 | 0.055 | 0.000 | 0.001 | 0.000 | 0.007 | 0.000 | 0.019 |
| 146.8 | B | 0.1092 0.0000 -0.3239 | 0.036 | 0.000 | 0.319 | 0.000 | -0.108 | 0.000 | 0.119 |
| 147.3 | A | 0.0000 0.0370 0.0000 | 0.000 | 0.004 | 0.000 | 0.000 | 0.000 | 0.000 | 0.001 |
| 149.7 | A | 0.0000 -0.1635 0.0000 | 0.000 | 0.078 | 0.000 | 0.000 | 0.000 | 0.000 | 0.026 |
| 153.4 | A | 0.0000 0.1215 0.0000 | 0.000 | 0.041 | 0.000 | 0.000 | 0.000 | 0.000 | 0.014 |
| 154.1 | B | 0.0790 0.0000 -0.1393 | 0.017 | 0.000 | 0.054 | 0.000 | -0.030 | 0.000 | 0.024 |
| 154.5 | B | -0.1644 0.0000 -0.1151 | 0.074 | 0.000 | 0.036 | 0.000 | 0.052 | 0.000 | 0.037 |
| 158.4 | A | 0.0000 0.1561 0.0000 | 0.000 | 0.064 | 0.000 | 0.000 | 0.000 | 0.000 | 0.021 |
| 159.3 | B | -0.1141 0.0000 -0.0960 | 0.034 | 0.000 | 0.024 | 0.000 | 0.028 | 0.000 | 0.019 |
| 161.5 | B | 0.0435 0.0000 -0.0997 | 0.005 | 0.000 | 0.025 | 0.000 | -0.011 | 0.000 | 0.010 |
| 162.5 | A | 0.0000 -0.1085 0.0000 | 0.000 | 0.029 | 0.000 | 0.000 | 0.000 | 0.000 | 0.010 |
| 166.1 | B | 0.1235 0.0000 -0.1703 | 0.036 | 0.000 | 0.069 | 0.000 | -0.050 | 0.000 | 0.035 |
| 169.0 | B | -0.1762 0.0000 0.1075 | 0.071 | 0.000 | 0.027 | 0.000 | -0.043 | 0.000 | 0.033 |
| 169.4 | A | 0.0000 0.0842 0.0000 | 0.000 | 0.016 | 0.000 | 0.000 | 0.000 | 0.000 | 0.005 |
| 171.4 | B | 0.1491 0.0000 -0.0730 | 0.050 | 0.000 | 0.012 | 0.000 | -0.024 | 0.000 | 0.020 |
| 172.3 | A | 0.0000 -0.0321 0.0000 | 0.000 | 0.002 | 0.000 | 0.000 | 0.000 | 0.000 | 0.001 |
| 174.5 | A | 0.0000 -0.0489 0.0000 | 0.000 | 0.005 | 0.000 | 0.000 | 0.000 | 0.000 | 0.002 |
| 175.6 | B | 0.0964 0.0000 0.0964 | 0.020 | 0.000 | 0.020 | 0.000 | 0.020 | 0.000 | 0.013 |
| 179.8 | B | -0.0115 0.0000 -0.1057 | 0.000 | 0.000 | 0.023 | 0.000 | 0.002 | 0.000 | 0.008 |
| 185.1 | B | 0.0255 0.0000 -0.0942 | 0.001 | 0.000 | 0.017 | 0.000 | -0.005 | 0.000 | 0.006 |
| 186.8 | A | 0.0000 -0.0919 0.0000 | 0.000 | 0.016 | 0.000 | 0.000 | 0.000 | 0.000 | 0.005 |
| 187.6 | B | 0.0478 0.0000 0.1516 | 0.004 | 0.000 | 0.043 | 0.000 | 0.013 | 0.000 | 0.016 |
| 188.7 | A | 0.0000 0.0943 0.0000 | 0.000 | 0.016 | 0.000 | 0.000 | 0.000 | 0.000 | 0.005 |
| 190.5 | A | 0.0000 0.0822 0.0000 | 0.000 | 0.012 | 0.000 | 0.000 | 0.000 | 0.000 | 0.004 |
| 193.1 | B | 0.1037 0.0000 0.0444 | 0.019 | 0.000 | 0.003 | 0.000 | 0.008 | 0.000 | 0.007 |
| 196.7 | B | -0.2075 0.0000 -0.1347 | 0.073 | 0.000 | 0.031 | 0.000 | 0.047 | 0.000 | 0.035 |
| 200.3 | A | 0.0000 -0.1308 0.0000 | 0.000 | 0.028 | 0.000 | 0.000 | 0.000 | 0.000 | 0.009 |
| 203.1 | B | 0.2377 0.0000 0.0037 | 0.090 | 0.000 | 0.000 | 0.000 | 0.001 | 0.000 | 0.030 |
| 203.8 | A | 0.0000 0.4063 0.0000 | 0.000 | 0.260 | 0.000 | 0.000 | 0.000 | 0.000 | 0.087 |
| 208.0 | B | 0.1024 0.0000 -0.1506 | 0.016 | 0.000 | 0.034 | 0.000 | -0.023 | 0.000 | 0.017 |
| 209.6 | A | 0.0000 -0.2588 0.0000 | 0.000 | 0.100 | 0.000 | 0.000 | 0.000 | 0.000 | 0.033 |
| 214.4 | A | 0.0000 0.0301 0.0000 | 0.000 | 0.001 | 0.000 | 0.000 | 0.000 | 0.000 | 0.000 |
| 214.5 | B | -0.0315 0.0000 -0.1620 | 0.001 | 0.000 | 0.037 | 0.000 | 0.007 | 0.000 | 0.013 |
| 218.7 | B | -0.4275 0.0000 -0.1381 | 0.251 | 0.000 | 0.026 | 0.000 | 0.081 | 0.000 | 0.092 |
| 223.9 | A | 0.0000 0.0033 0.0000 | 0.000 | 0.000 | 0.000 | 0.000 | 0.000 | 0.000 | 0.000 |
| 229.9 | A | 0.0000 -0.4445 0.0000 | 0.000 | 0.245 | 0.000 | 0.000 | 0.000 | 0.000 | 0.082 |
| 230.7 | B | 0.2302 0.0000 0.0402 | 0.065 | 0.000 | 0.002 | 0.000 | 0.011 | 0.000 | 0.022 |
| 231.5 | B | -0.0369 0.0000 -0.2331 | 0.002 | 0.000 | 0.066 | 0.000 | 0.011 | 0.000 | 0.023 |
| 241.4 | A | 0.0000 0.0766 0.0000 | 0.000 | 0.007 | 0.000 | 0.000 | 0.000 | 0.000 | 0.002 |
| 247.2 | A | 0.0000 0.0057 0.0000 | 0.000 | 0.000 | 0.000 | 0.000 | 0.000 | 0.000 | 0.000 |
| 251.4 | B | -0.0048 0.0000 -0.0105 | 0.000 | 0.000 | 0.000 | 0.000 | 0.000 | 0.000 | 0.000 |
| 251.8 | A | 0.0000 -0.1960 0.0000 | 0.000 | 0.040 | 0.000 | 0.000 | 0.000 | 0.000 | 0.013 |
| 262.5 | A | 0.0000 0.0896 0.0000 | 0.000 | 0.008 | 0.000 | 0.000 | 0.000 | 0.000 | 0.003 |
| 263.0 | B | -0.2357 0.0000 0.1784 | 0.053 | 0.000 | 0.030 | 0.000 | -0.040 | 0.000 | 0.028 |
| 267.0 | B | -0.2438 0.0000 0.2852 | 0.055 | 0.000 | 0.075 | 0.000 | -0.064 | 0.000 | 0.043 |
| 272.3 | B | -0.0493 0.0000 -0.2046 | 0.002 | 0.000 | 0.037 | 0.000 | 0.009 | 0.000 | 0.013 |
| 272.4 | A | 0.0000 0.0910 0.0000 | 0.000 | 0.007 | 0.000 | 0.000 | 0.000 | 0.000 | 0.002 |
| 281.6 | B | 0.0727 0.0000 -0.2716 | 0.004 | 0.000 | 0.061 | 0.000 | -0.016 | 0.000 | 0.022 |
| 291.1 | A | 0.0000 0.1024 0.0000 | 0.000 | 0.008 | 0.000 | 0.000 | 0.000 | 0.000 | 0.003 |
| 389.4 | B | 0.1899 0.0000 0.2589 | 0.016 | 0.000 | 0.029 | 0.000 | 0.021 | 0.000 | 0.015 |
| 391.1 | A | 0.0000 -0.1313 0.0000 | 0.000 | 0.007 | 0.000 | 0.000 | 0.000 | 0.000 | 0.002 |
| 448.1 | B | 0.2232 0.0000 0.3511 | 0.016 | 0.000 | 0.040 | 0.000 | 0.026 | 0.000 | 0.019 |
| 449.2 | A | 0.0000 0.4176 0.0000 | 0.000 | 0.057 | 0.000 | 0.000 | 0.000 | 0.000 | 0.019 |
| 712.6 | A | 0.0000 -0.0213 0.0000 | 0.000 | 0.000 | 0.000 | 0.000 | 0.000 | 0.000 | 0.000 |
| 712.8 | B | 0.0553 0.0000 -0.0259 | 0.000 | 0.000 | 0.000 | 0.000 | 0.000 | 0.000 | 0.000 |
| 714.1 | B | -0.0550 0.0000 -0.0326 | 0.000 | 0.000 | 0.000 | 0.000 | 0.000 | 0.000 | 0.000 |
| 714.4 | A | 0.0000 0.0063 0.0000 | 0.000 | 0.000 | 0.000 | 0.000 | 0.000 | 0.000 | 0.000 |
| 721.0 | B | -0.0622 0.0000 -0.0126 | 0.000 | 0.000 | 0.000 | 0.000 | 0.000 | 0.000 | 0.000 |
| 721.3 | A | 0.0000 -0.1103 0.0000 | 0.000 | 0.002 | 0.000 | 0.000 | 0.000 | 0.000 | 0.001 |
| 721.8 | B | 0.0179 0.0000 -0.0188 | 0.000 | 0.000 | 0.000 | 0.000 | 0.000 | 0.000 | 0.000 |
| 721.9 | A | 0.0000 -0.0144 0.0000 | 0.000 | 0.000 | 0.000 | 0.000 | 0.000 | 0.000 | 0.000 |
| 726.1 | B | -0.0341 0.0000 0.1228 | 0.000 | 0.000 | 0.002 | 0.000 | -0.001 | 0.000 | 0.001 |
| 726.2 | A | 0.0000 -0.0228 0.0000 | 0.000 | 0.000 | 0.000 | 0.000 | 0.000 | 0.000 | 0.000 |
| 730.8 | B | 0.0717 0.0000 0.0581 | 0.001 | 0.000 | 0.000 | 0.000 | 0.001 | 0.000 | 0.000 |
| 731.1 | A | 0.0000 0.0511 0.0000 | 0.000 | 0.000 | 0.000 | 0.000 | 0.000 | 0.000 | 0.000 |
| 740.5 | B | -0.0324 0.0000 0.0052 | 0.000 | 0.000 | 0.000 | 0.000 | 0.000 | 0.000 | 0.000 |
| 740.8 | A | 0.0000 0.0538 0.0000 | 0.000 | 0.000 | 0.000 | 0.000 | 0.000 | 0.000 | 0.000 |
| 741.8 | B | 0.0175 0.0000 -0.0608 | 0.000 | 0.000 | 0.000 | 0.000 | 0.000 | 0.000 | 0.000 |
| 742.6 | A | 0.0000 -0.0486 0.0000 | 0.000 | 0.000 | 0.000 | 0.000 | 0.000 | 0.000 | 0.000 |
| 749.3 | B | -0.0275 0.0000 0.0544 | 0.000 | 0.000 | 0.000 | 0.000 | 0.000 | 0.000 | 0.000 |
| 749.5 | A | 0.0000 -0.0133 0.0000 | 0.000 | 0.000 | 0.000 | 0.000 | 0.000 | 0.000 | 0.000 |
| 754.8 | B | -0.0807 0.0000 0.0636 | 0.001 | 0.000 | 0.000 | 0.000 | -0.001 | 0.000 | 0.000 |
| 754.9 | A | 0.0000 0.0012 0.0000 | 0.000 | 0.000 | 0.000 | 0.000 | 0.000 | 0.000 | 0.000 |
| 756.1 | A | 0.0000 0.1279 0.0000 | 0.000 | 0.002 | 0.000 | 0.000 | 0.000 | 0.000 | 0.001 |
| 756.5 | B | 0.0074 0.0000 -0.0376 | 0.000 | 0.000 | 0.000 | 0.000 | 0.000 | 0.000 | 0.000 |
| 757.3 | A | 0.0000 -0.0022 0.0000 | 0.000 | 0.000 | 0.000 | 0.000 | 0.000 | 0.000 | 0.000 |
| 757.5 | B | -0.0812 0.0000 0.0461 | 0.001 | 0.000 | 0.000 | 0.000 | 0.000 | 0.000 | 0.000 |
| 799.7 | B | 0.2387 0.0000 0.1268 | 0.006 | 0.000 | 0.002 | 0.000 | 0.003 | 0.000 | 0.002 |
| 799.7 | A | 0.0000 -0.1643 0.0000 | 0.000 | 0.003 | 0.000 | 0.000 | 0.000 | 0.000 | 0.001 |
| 800.2 | A | 0.0000 -0.0028 0.0000 | 0.000 | 0.000 | 0.000 | 0.000 | 0.000 | 0.000 | 0.000 |
| 801.6 | B | 0.0479 0.0000 -0.1597 | 0.000 | 0.000 | 0.003 | 0.000 | -0.001 | 0.000 | 0.001 |
| 809.6 | B | 0.1617 0.0000 0.0229 | 0.003 | 0.000 | 0.000 | 0.000 | 0.000 | 0.000 | 0.001 |
| 809.8 | A | 0.0000 0.0880 0.0000 | 0.000 | 0.001 | 0.000 | 0.000 | 0.000 | 0.000 | 0.000 |
| 810.5 | B | 0.1590 0.0000 0.2463 | 0.003 | 0.000 | 0.006 | 0.000 | 0.004 | 0.000 | 0.003 |
| 810.8 | A | 0.0000 0.1560 0.0000 | 0.000 | 0.002 | 0.000 | 0.000 | 0.000 | 0.000 | 0.001 |
| 818.7 | A | 0.0000 0.0613 0.0000 | 0.000 | 0.000 | 0.000 | 0.000 | 0.000 | 0.000 | 0.000 |
| 818.7 | B | -0.1010 0.0000 0.0230 | 0.001 | 0.000 | 0.000 | 0.000 | 0.000 | 0.000 | 0.000 |
| 819.7 | A | 0.0000 -0.1617 0.0000 | 0.000 | 0.003 | 0.000 | 0.000 | 0.000 | 0.000 | 0.001 |
| 820.2 | B | 0.1883 0.0000 -0.0596 | 0.003 | 0.000 | 0.000 | 0.000 | -0.001 | 0.000 | 0.001 |
| 839.5 | B | 0.1818 0.0000 0.2970 | 0.003 | 0.000 | 0.008 | 0.000 | 0.005 | 0.000 | 0.004 |
| 841.4 | A | 0.0000 -0.1615 0.0000 | 0.000 | 0.002 | 0.000 | 0.000 | 0.000 | 0.000 | 0.001 |
| 1046.8 | A | 0.0000 -0.0495 0.0000 | 0.000 | 0.000 | 0.000 | 0.000 | 0.000 | 0.000 | 0.000 |
| 1048.7 | B | 0.0413 0.0000 -0.7414 | 0.000 | 0.000 | 0.033 | 0.000 | -0.002 | 0.000 | 0.011 |
| 1069.6 | B | 0.0870 0.0000 -0.0061 | 0.000 | 0.000 | 0.000 | 0.000 | 0.000 | 0.000 | 0.000 |
| 1069.7 | A | 0.0000 -0.1663 0.0000 | 0.000 | 0.002 | 0.000 | 0.000 | 0.000 | 0.000 | 0.001 |
| 1071.0 | B | -0.0765 0.0000 0.2211 | 0.000 | 0.000 | 0.003 | 0.000 | -0.001 | 0.000 | 0.001 |
| 1071.4 | A | 0.0000 0.2801 0.0000 | 0.000 | 0.004 | 0.000 | 0.000 | 0.000 | 0.000 | 0.001 |
| 1072.4 | B | -0.0561 0.0000 -0.2081 | 0.000 | 0.000 | 0.002 | 0.000 | 0.001 | 0.000 | 0.001 |
| 1072.5 | A | 0.0000 -0.0842 0.0000 | 0.000 | 0.000 | 0.000 | 0.000 | 0.000 | 0.000 | 0.000 |
| 1082.3 | B | 0.0123 0.0000 0.2219 | 0.000 | 0.000 | 0.003 | 0.000 | 0.000 | 0.000 | 0.001 |
| 1082.3 | A | 0.0000 0.0702 0.0000 | 0.000 | 0.000 | 0.000 | 0.000 | 0.000 | 0.000 | 0.000 |
| 1082.9 | B | -0.0898 0.0000 -0.0080 | 0.000 | 0.000 | 0.000 | 0.000 | 0.000 | 0.000 | 0.000 |
| 1083.3 | A | 0.0000 -0.1005 0.0000 | 0.000 | 0.001 | 0.000 | 0.000 | 0.000 | 0.000 | 0.000 |
| 1083.9 | B | 0.1549 0.0000 -0.1072 | 0.001 | 0.000 | 0.001 | 0.000 | -0.001 | 0.000 | 0.001 |
| 1084.2 | A | 0.0000 0.0185 0.0000 | 0.000 | 0.000 | 0.000 | 0.000 | 0.000 | 0.000 | 0.000 |
| 1302.0 | A | 0.0000 0.4065 0.0000 | 0.000 | 0.006 | 0.000 | 0.000 | 0.000 | 0.000 | 0.002 |
| 1312.6 | B | 0.0427 0.0000 -2.1013 | 0.000 | 0.000 | 0.168 | 0.000 | -0.003 | 0.000 | 0.056 |
| 1315.8 | A | 0.0000 -1.1587 0.0000 | 0.000 | 0.051 | 0.000 | 0.000 | 0.000 | 0.000 | 0.017 |
| 1317.0 | B | 0.7252 0.0000 -0.2578 | 0.020 | 0.000 | 0.003 | 0.000 | -0.007 | 0.000 | 0.007 |
| 1323.4 | A | 0.0000 -1.5711 0.0000 | 0.000 | 0.092 | 0.000 | 0.000 | 0.000 | 0.000 | 0.031 |
| 1340.2 | B | 0.2248 0.0000 0.0182 | 0.002 | 0.000 | 0.000 | 0.000 | 0.000 | 0.000 | 0.001 |
| 1345.3 | A | 0.0000 -0.8139 0.0000 | 0.000 | 0.024 | 0.000 | 0.000 | 0.000 | 0.000 | 0.008 |
| 1347.2 | B | -0.2924 0.0000 0.9074 | 0.003 | 0.000 | 0.030 | 0.000 | -0.010 | 0.000 | 0.011 |
| 1352.6 | A | 0.0000 -0.1722 0.0000 | 0.000 | 0.001 | 0.000 | 0.000 | 0.000 | 0.000 | 0.000 |
| 1364.9 | B | -0.4940 0.0000 -0.4972 | 0.009 | 0.000 | 0.009 | 0.000 | 0.009 | 0.000 | 0.006 |
| 1369.7 | A | 0.0000 -0.6271 0.0000 | 0.000 | 0.014 | 0.000 | 0.000 | 0.000 | 0.000 | 0.005 |
| 1381.1 | B | -0.7800 0.0000 0.1031 | 0.021 | 0.000 | 0.000 | 0.000 | -0.003 | 0.000 | 0.007 |
| 1438.7 | A | 0.0000 0.2588 0.0000 | 0.000 | 0.002 | 0.000 | 0.000 | 0.000 | 0.000 | 0.001 |
| 1439.0 | B | 0.8484 0.0000 -1.5157 | 0.023 | 0.000 | 0.073 | 0.000 | -0.041 | 0.000 | 0.032 |
| 1440.9 | A | 0.0000 -0.9153 0.0000 | 0.000 | 0.026 | 0.000 | 0.000 | 0.000 | 0.000 | 0.009 |
| 1455.3 | A | 0.0000 0.0059 0.0000 | 0.000 | 0.000 | 0.000 | 0.000 | 0.000 | 0.000 | 0.000 |
| 1456.5 | B | -1.5408 0.0000 -0.5264 | 0.073 | 0.000 | 0.009 | 0.000 | 0.025 | 0.000 | 0.027 |
| 1464.1 | A | 0.0000 0.8140 0.0000 | 0.000 | 0.020 | 0.000 | 0.000 | 0.000 | 0.000 | 0.007 |
| 1466.6 | B | -0.5990 0.0000 0.6794 | 0.011 | 0.000 | 0.014 | 0.000 | -0.012 | 0.000 | 0.008 |
| 1472.6 | B | -0.7139 0.0000 -0.3801 | 0.015 | 0.000 | 0.004 | 0.000 | 0.008 | 0.000 | 0.007 |
| 1480.1 | A | 0.0000 -0.6320 0.0000 | 0.000 | 0.012 | 0.000 | 0.000 | 0.000 | 0.000 | 0.004 |
| 1489.0 | A | 0.0000 0.2427 0.0000 | 0.000 | 0.002 | 0.000 | 0.000 | 0.000 | 0.000 | 0.001 |
| 1493.4 | B | -0.4098 0.0000 0.5052 | 0.005 | 0.000 | 0.008 | 0.000 | -0.006 | 0.000 | 0.004 |
| 1501.2 | B | 0.1239 0.0000 -0.0413 | 0.000 | 0.000 | 0.000 | 0.000 | 0.000 | 0.000 | 0.000 |
| 3471.7 | A | 0.0000 0.5389 0.0000 | 0.000 | 0.002 | 0.000 | 0.000 | 0.000 | 0.000 | 0.001 |
| 3473.7 | B | -0.8597 0.0000 1.3353 | 0.004 | 0.000 | 0.010 | 0.000 | -0.006 | 0.000 | 0.005 |

With ε∞, the static permittivity is:

```
 7.450   0.000  -0.097
 0.000   6.326   0.000
-0.097   0.000   6.820
```

Its principal values are 6.33, 6.81 and 7.46, with a mean of 6.87, of which the lattice gives 61%. It is the value at fixed cell shape, harmonic and at 0 K.

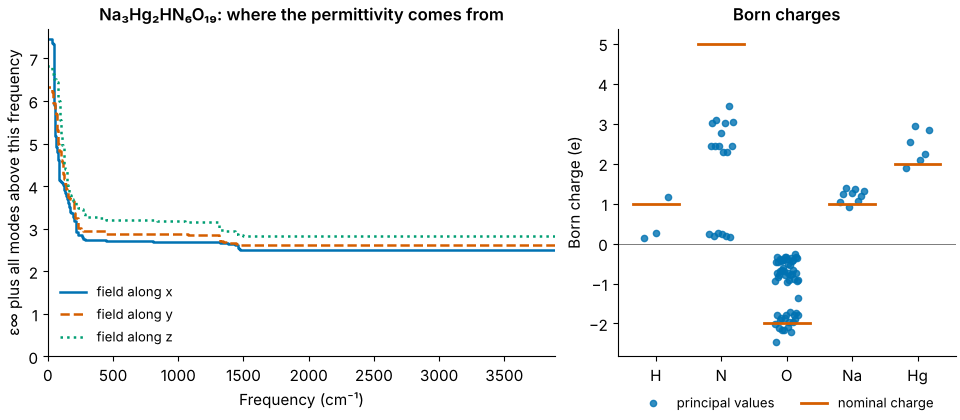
Left: the diagonal entries of the permittivity of polymorph F1 of Na3Hg2HN6O19, as ε∞ plus what each real polar mode adds, summed from the highest mode down, so that they reach the static values at zero frequency. Right: the three principal values of the Born charge of each site, by element.

### Longitudinal modes

A long longitudinal wave of polarisation carries its own field, which stiffens it. For a wave along the unit vector q, the dynamical matrix gains 4π(e²/4πε₀) (q·p)(q·p)′/(V q·ε∞·q) between any two polar modes. The table has the polar modes' frequencies in cm⁻¹, in order, without that field and for waves along each axis. A row needn't be one mode throughout, since the field mixes them.

| No field | q along x | q along y | q along z |
| --- | --- | --- | --- |
| 29.4 | 29.5 | 29.4 | 29.8 |
| 33.2 | 33.2 | 33.3 | 33.2 |
| 34.6 | 34.6 | 34.8 | 34.6 |
| 41.7 | 41.8 | 41.7 | 41.7 |
| 43.4 | 43.4 | 44.2 | 43.4 |
| 46.1 | 48.2 | 46.1 | 46.4 |
| 48.2 | 49.2 | 48.2 | 48.2 |
| 53.1 | 53.1 | 53.1 | 53.1 |
| 53.8 | 57.5 | 53.8 | 53.9 |
| 58.7 | 58.7 | 59.7 | 58.7 |
| 62.4 | 64.6 | 62.4 | 62.6 |
| 64.6 | 64.7 | 64.6 | 64.6 |
| 67.9 | 67.9 | 67.9 | 67.9 |
| 71.4 | 71.4 | 71.9 | 71.4 |
| 72.8 | 73.2 | 72.8 | 72.8 |
| 73.2 | 73.5 | 74.2 | 73.2 |
| 78.0 | 78.0 | 78.6 | 78.0 |
| 78.6 | 79.9 | 80.1 | 78.8 |
| 80.3 | 80.3 | 80.3 | 81.8 |
| 83.9 | 83.9 | 85.4 | 83.9 |
| 85.9 | 89.2 | 85.9 | 86.1 |
| 89.2 | 91.1 | 89.5 | 89.2 |
| 91.4 | 91.9 | 91.4 | 92.0 |
| 94.8 | 95.1 | 94.8 | 95.3 |
| 97.1 | 97.3 | 97.1 | 97.3 |
| 97.3 | 97.3 | 99.6 | 98.0 |
| 101.2 | 101.2 | 101.2 | 101.2 |
| 101.4 | 101.4 | 101.4 | 103.0 |
| 103.0 | 103.0 | 103.0 | 103.1 |
| 103.1 | 103.7 | 103.1 | 104.3 |
| 105.0 | 105.0 | 105.2 | 105.0 |
| 108.8 | 108.8 | 109.0 | 108.8 |
| 110.0 | 110.3 | 110.0 | 112.2 |
| 112.2 | 112.2 | 112.2 | 112.5 |
| 113.8 | 114.4 | 113.8 | 113.8 |
| 115.5 | 115.5 | 117.7 | 115.5 |
| 118.5 | 118.5 | 118.9 | 118.5 |
| 120.5 | 121.2 | 120.5 | 120.7 |
| 121.9 | 121.9 | 122.1 | 121.9 |
| 124.0 | 124.1 | 124.0 | 124.1 |
| 124.1 | 124.5 | 125.7 | 125.6 |
| 127.0 | 127.6 | 127.0 | 129.3 |
| 129.5 | 129.5 | 129.8 | 129.5 |
| 129.8 | 130.5 | 130.9 | 130.1 |
| 131.3 | 131.6 | 131.3 | 132.1 |
| 132.6 | 132.6 | 132.7 | 132.6 |
| 134.6 | 134.7 | 134.6 | 135.0 |
| 135.0 | 135.0 | 135.4 | 135.5 |
| 137.0 | 138.3 | 137.0 | 138.1 |
| 140.8 | 140.8 | 142.1 | 140.8 |
| 142.2 | 142.2 | 142.6 | 142.2 |
| 142.6 | 142.6 | 143.0 | 142.6 |
| 146.7 | 146.7 | 146.7 | 146.7 |
| 146.8 | 147.3 | 146.8 | 147.3 |
| 147.3 | 148.2 | 147.4 | 149.7 |
| 149.7 | 149.7 | 151.0 | 151.3 |
| 153.4 | 153.4 | 154.1 | 153.4 |
| 154.1 | 154.2 | 154.4 | 154.4 |
| 154.5 | 156.1 | 154.5 | 157.1 |
| 158.4 | 158.4 | 159.3 | 158.4 |
| 159.3 | 160.1 | 160.0 | 160.1 |
| 161.5 | 161.6 | 161.5 | 162.5 |
| 162.5 | 162.5 | 163.7 | 162.5 |
| 166.1 | 166.7 | 166.1 | 167.8 |
| 169.0 | 169.4 | 169.0 | 169.4 |
| 169.4 | 170.1 | 169.9 | 170.4 |
| 171.4 | 172.3 | 171.4 | 172.3 |
| 172.3 | 173.5 | 172.3 | 172.4 |
| 174.5 | 174.5 | 174.7 | 174.5 |
| 175.6 | 176.8 | 175.6 | 176.5 |
| 179.8 | 179.8 | 179.8 | 180.8 |
| 185.1 | 185.2 | 185.1 | 185.6 |
| 186.8 | 186.8 | 187.1 | 186.8 |
| 187.6 | 187.7 | 187.6 | 188.7 |
| 188.7 | 188.7 | 189.0 | 189.5 |
| 190.5 | 190.5 | 190.7 | 190.5 |
| 193.1 | 193.4 | 193.1 | 193.2 |
| 196.7 | 198.2 | 196.7 | 198.1 |
| 200.3 | 200.3 | 200.6 | 200.3 |
| 203.1 | 203.8 | 203.1 | 203.1 |
| 203.8 | 205.4 | 207.3 | 203.8 |
| 208.0 | 208.6 | 208.0 | 209.1 |
| 209.6 | 209.6 | 214.3 | 209.6 |
| 214.4 | 214.4 | 214.5 | 214.4 |
| 214.5 | 214.5 | 215.5 | 215.7 |
| 218.7 | 223.9 | 218.7 | 220.1 |
| 223.9 | 226.5 | 223.9 | 223.9 |
| 229.9 | 229.9 | 230.7 | 229.9 |
| 230.7 | 231.5 | 231.5 | 230.8 |
| 231.5 | 239.1 | 240.4 | 234.7 |
| 241.4 | 241.4 | 244.2 | 241.4 |
| 247.2 | 247.2 | 247.2 | 247.2 |
| 251.4 | 251.4 | 251.4 | 251.5 |
| 251.8 | 251.8 | 256.8 | 251.8 |
| 262.5 | 262.5 | 263.0 | 262.5 |
| 263.0 | 264.6 | 263.7 | 263.7 |
| 267.0 | 271.9 | 267.0 | 269.4 |
| 272.3 | 272.4 | 272.3 | 272.4 |
| 272.4 | 274.9 | 273.2 | 274.8 |
| 281.6 | 282.4 | 281.6 | 287.3 |
| 291.1 | 291.1 | 291.8 | 291.1 |
| 389.4 | 390.7 | 389.4 | 391.1 |
| 391.1 | 391.1 | 391.7 | 391.4 |
| 448.1 | 449.2 | 448.1 | 449.2 |
| 449.2 | 449.6 | 454.2 | 451.3 |
| 712.6 | 712.6 | 712.6 | 712.6 |
| 712.8 | 712.8 | 712.8 | 712.8 |
| 714.1 | 714.2 | 714.1 | 714.1 |
| 714.4 | 714.4 | 714.4 | 714.4 |
| 721.0 | 721.1 | 721.0 | 721.0 |
| 721.3 | 721.3 | 721.5 | 721.3 |
| 721.8 | 721.8 | 721.8 | 721.8 |
| 721.9 | 721.9 | 721.9 | 721.9 |
| 726.1 | 726.1 | 726.1 | 726.2 |
| 726.2 | 726.2 | 726.2 | 726.3 |
| 730.8 | 730.9 | 730.8 | 730.8 |
| 731.1 | 731.1 | 731.1 | 731.1 |
| 740.5 | 740.5 | 740.5 | 740.5 |
| 740.8 | 740.8 | 740.8 | 740.8 |
| 741.8 | 741.8 | 741.8 | 741.9 |
| 742.6 | 742.6 | 742.6 | 742.6 |
| 749.3 | 749.3 | 749.3 | 749.3 |
| 749.5 | 749.5 | 749.5 | 749.5 |
| 754.8 | 754.9 | 754.8 | 754.9 |
| 754.9 | 754.9 | 754.9 | 754.9 |
| 756.1 | 756.1 | 756.4 | 756.1 |
| 756.5 | 756.5 | 756.5 | 756.5 |
| 757.3 | 757.3 | 757.3 | 757.3 |
| 757.5 | 757.7 | 757.5 | 757.6 |
| 799.7 | 799.7 | 799.7 | 799.7 |
| 799.7 | 800.2 | 800.1 | 799.8 |
| 800.2 | 800.4 | 800.2 | 800.2 |
| 801.6 | 801.7 | 801.6 | 801.9 |
| 809.6 | 809.8 | 809.6 | 809.6 |
| 809.8 | 809.8 | 809.9 | 809.8 |
| 810.5 | 810.8 | 810.5 | 810.8 |
| 810.8 | 811.0 | 811.2 | 811.3 |
| 818.7 | 818.7 | 818.7 | 818.7 |
| 818.7 | 818.8 | 818.7 | 818.7 |
| 819.7 | 819.7 | 820.1 | 819.7 |
| 820.2 | 820.9 | 820.2 | 820.3 |
| 839.5 | 840.0 | 839.5 | 840.6 |
| 841.4 | 841.4 | 841.8 | 841.4 |
| 1046.8 | 1046.8 | 1046.8 | 1046.8 |
| 1048.7 | 1048.7 | 1048.7 | 1053.2 |
| 1069.6 | 1069.7 | 1069.6 | 1069.6 |
| 1069.7 | 1069.7 | 1069.9 | 1069.7 |
| 1071.0 | 1071.1 | 1071.0 | 1071.4 |
| 1071.4 | 1071.4 | 1072.1 | 1071.4 |
| 1072.4 | 1072.4 | 1072.4 | 1072.5 |
| 1072.5 | 1072.5 | 1072.7 | 1072.9 |
| 1082.3 | 1082.3 | 1082.3 | 1082.3 |
| 1082.3 | 1082.3 | 1082.4 | 1082.8 |
| 1082.9 | 1083.0 | 1082.9 | 1082.9 |
| 1083.3 | 1083.3 | 1083.4 | 1083.3 |
| 1083.9 | 1084.1 | 1083.9 | 1084.0 |
| 1084.2 | 1084.2 | 1084.2 | 1084.2 |
| 1302.0 | 1302.0 | 1302.5 | 1302.0 |
| 1312.6 | 1312.6 | 1312.6 | 1315.8 |
| 1315.8 | 1315.8 | 1317.0 | 1317.0 |
| 1317.0 | 1320.6 | 1318.0 | 1323.4 |
| 1323.4 | 1323.4 | 1338.3 | 1334.1 |
| 1340.2 | 1340.5 | 1340.2 | 1340.2 |
| 1345.3 | 1345.3 | 1347.2 | 1345.3 |
| 1347.2 | 1347.8 | 1352.2 | 1352.6 |
| 1352.6 | 1352.6 | 1358.6 | 1357.4 |
| 1364.9 | 1366.3 | 1364.9 | 1369.7 |
| 1369.7 | 1369.7 | 1378.9 | 1370.5 |
| 1381.1 | 1385.5 | 1381.1 | 1381.3 |
| 1438.7 | 1438.7 | 1438.9 | 1438.7 |
| 1439.0 | 1440.9 | 1439.0 | 1440.9 |
| 1440.9 | 1441.5 | 1448.1 | 1451.8 |
| 1455.3 | 1455.3 | 1455.3 | 1455.3 |
| 1456.5 | 1464.1 | 1456.5 | 1460.5 |
| 1464.1 | 1464.4 | 1466.6 | 1464.1 |
| 1466.6 | 1470.1 | 1471.1 | 1471.1 |
| 1472.6 | 1480.1 | 1472.6 | 1480.1 |
| 1480.1 | 1488.7 | 1486.8 | 1482.1 |
| 1489.0 | 1489.0 | 1493.4 | 1489.0 |
| 1493.4 | 1500.4 | 1493.4 | 1500.8 |
| 1501.2 | 1505.6 | 1501.2 | 1502.0 |
| 3471.7 | 3471.7 | 3472.7 | 3471.7 |
| 3473.7 | 3476.5 | 3473.7 | 3479.8 |

The Lyddane–Sachs–Teller relation checks the bookkeeping: the product of the squared frequencies with the field, over that without it, has to equal ε(0)/ε∞ along q. Along x the product is 2.980, and 7.450/2.500 = 2.980. Along y the product is 2.427, and 6.326/2.607 = 2.427. Along z the product is 2.415, and 6.820/2.824 = 2.415.

Over all directions the highest polar vibration reaches 3483 cm⁻¹, against 3474 without the field.

### Error bars

The response was calculated again on the same structure on a mesh of 4×4×3, to see how much rests on the k-points. That run printed:

```
  ε∞ (high-frequency dielectric tensor):
        2.499796    -0.000000    -0.028823
       -0.000000     2.606933     0.000000
       -0.028823     0.000000     2.823957
  Born effective charges Z* (e; rows j = field, columns β = displacement):
    site 0:
         0.52378   -0.01156   -0.31011
        -0.18268    0.22680    0.27856
        -0.52052    0.19938    0.80765
    site 1:
         0.52378    0.01156   -0.31011
         0.18268    0.22680   -0.27856
        -0.52052   -0.19938    0.80765
    site 2:
         1.65792   -0.46056    0.93856
        -0.69192    2.02880    0.90599
         1.06139    0.83567    1.99287
    site 3:
         1.77999   -0.92405   -0.43271
        -1.55921    1.25310   -0.54710
         0.48019   -0.46825    2.68011
    site 4:
         1.18193   -0.75540   -1.08586
        -0.83417    1.95631   -0.12354
        -0.59103   -0.73096    2.31716
    site 5:
         1.77999    0.92405   -0.43271
         1.55921    1.25310    0.54710
         0.48019    0.46825    2.68011
    site 6:
         1.88484   -0.26964   -1.37635
        -0.36015    2.21259   -0.17069
        -1.27220   -0.38875    1.47334
    site 7:
         1.65792    0.46056    0.93856
         0.69192    2.02880   -0.90599
         1.06139   -0.83567    1.99287
    site 8:
         0.36095   -0.48478   -0.58960
        -0.26614    2.33224   -0.94232
        -0.31694    0.06590    3.24531
    site 9:
         0.36095    0.48478   -0.58960
         0.26614    2.33224    0.94232
        -0.31694   -0.06590    3.24531
    site 10:
         1.88484    0.26964   -1.37635
         0.36015    2.21259    0.17069
        -1.27220    0.38875    1.47334
    site 11:
         2.42541    0.25701    0.55651
        -1.11151    1.26766    1.37810
        -0.37484    1.27018    1.92852
    site 12:
         1.18193    0.75540   -1.08586
         0.83417    1.95631    0.12354
        -0.59103    0.73096    2.31716
    site 13:
         2.42541   -0.25701    0.55651
         1.11151    1.26766   -1.37810
        -0.37484   -1.27018    1.92852
    site 14:
        -0.79007   -0.05656   -0.21108
        -0.14436   -1.39460    0.74199
        -0.20371    0.66112   -1.22621
    site 15:
        -0.37869   -0.06053    0.33598
        -0.02625   -1.01654    0.79973
         0.10608    0.47674   -2.14007
    site 16:
        -1.04614   -0.43413    0.33147
        -0.47563   -1.38883    0.17483
         0.31423    0.10248   -0.64526
    site 17:
        -0.45253   -0.15621    0.07946
        -0.18170   -1.76289   -0.63203
         0.02372   -0.56189   -1.07243
    site 18:
        -1.50977    0.30123    0.06473
         0.79435   -1.00546   -0.21765
         0.33033   -0.26293   -0.55467
    site 19:
        -0.94764   -0.29760    0.74545
        -0.31731   -0.70902    0.33366
         0.48328    0.09684   -1.26200
    site 20:
        -1.44033    0.12500    0.88279
         0.15219   -0.61696   -0.14129
         0.81020   -0.04468   -1.09668
    site 21:
        -0.67665    0.15132   -0.15178
        -0.25732   -1.04915    1.06304
         0.22185    0.70092   -1.46506
    site 22:
        -0.88215    0.23928    0.60391
         0.30083   -0.51665    0.02663
         0.39113   -0.11562   -1.58092
    site 23:
        -1.17662    0.51167   -0.37735
         0.52960   -1.08390   -0.04285
        -0.50555    0.04916   -0.85761
    site 24:
        -1.29535   -0.62655   -0.15624
        -0.86517   -1.21712   -0.22039
        -0.36203   -0.20081   -0.82260
    site 25:
        -0.86823    0.02123    0.42992
         0.07056   -0.88522    0.33080
         0.33994    0.54846   -1.67385
    site 26:
        -0.87071    0.59545    0.12566
         0.55001   -1.29064    0.13103
         0.07882    0.25510   -0.67127
    site 27:
        -0.77121   -0.10796   -0.06738
        -0.28703   -0.79065   -0.72598
        -0.30093   -0.61923   -1.85136
    site 28:
        -0.99759   -0.11678   -0.66669
        -0.08878   -0.69301   -0.31485
        -0.72042   -0.30201   -1.33695
    site 29:
        -1.29535    0.62655   -0.15624
         0.86517   -1.21712    0.22039
        -0.36203    0.20081   -0.82260
    site 30:
        -0.37869    0.06053    0.33598
         0.02625   -1.01654   -0.79973
         0.10608   -0.47674   -2.14007
    site 31:
        -0.42806    0.25778    0.42679
         0.12070   -1.04283   -0.14600
         0.41526   -0.47702   -1.46586
    site 32:
        -1.27175   -0.39702   -0.70359
        -0.02846   -0.62542   -0.39680
        -0.40054   -0.48102   -1.06947
    site 33:
        -1.44033   -0.12500    0.88279
        -0.15219   -0.61696    0.14129
         0.81020    0.04468   -1.09668
    site 34:
        -1.50977   -0.30123    0.06473
        -0.79435   -1.00546    0.21765
         0.33033    0.26293   -0.55467
    site 35:
        -0.86823   -0.02123    0.42992
        -0.07056   -0.88522   -0.33080
         0.33994   -0.54846   -1.67385
    site 36:
        -0.99759    0.11678   -0.66669
         0.08878   -0.69301    0.31485
        -0.72042    0.30201   -1.33695
    site 37:
        -1.04614    0.43413    0.33147
         0.47563   -1.38883   -0.17483
         0.31423   -0.10248   -0.64526
    site 38:
        -1.27175    0.39702   -0.70359
         0.02846   -0.62542    0.39680
        -0.40054    0.48102   -1.06947
    site 39:
        -0.92952   -0.26177    0.48700
        -0.04634   -1.23093    0.37682
         0.44450    0.53277   -0.88087
    site 40:
        -0.45253    0.15621    0.07946
         0.18170   -1.76289    0.63203
         0.02372    0.56189   -1.07243
    site 41:
        -1.17662   -0.51167   -0.37735
        -0.52960   -1.08390    0.04285
        -0.50555   -0.04916   -0.85761
    site 42:
        -0.42806   -0.25778    0.42679
        -0.12070   -1.04283    0.14600
         0.41526    0.47702   -1.46586
    site 43:
        -0.92952    0.26177    0.48700
         0.04634   -1.23093   -0.37682
         0.44450   -0.53277   -0.88087
    site 44:
        -0.87071   -0.59545    0.12566
        -0.55001   -1.29064   -0.13103
         0.07882   -0.25510   -0.67127
    site 45:
        -0.67665   -0.15132   -0.15178
         0.25732   -1.04915   -1.06304
         0.22185   -0.70092   -1.46506
    site 46:
        -1.15576    0.22141   -0.28084
         0.31325   -1.23271    0.13967
         0.06537    0.13849   -1.70691
    site 47:
        -1.15576   -0.22141   -0.28084
        -0.31325   -1.23271   -0.13967
         0.06537   -0.13849   -1.70691
    site 48:
        -0.88215   -0.23928    0.60391
        -0.30083   -0.51665   -0.02663
         0.39113    0.11562   -1.58092
    site 49:
        -0.79007    0.05656   -0.21108
         0.14436   -1.39460   -0.74199
        -0.20371   -0.66112   -1.22621
    site 50:
        -0.94764    0.29760    0.74545
         0.31731   -0.70902   -0.33366
         0.48328   -0.09684   -1.26200
    site 51:
        -0.77121    0.10796   -0.06738
         0.28703   -0.79065    0.72598
        -0.30093    0.61923   -1.85136
    site 52:
         1.19277    0.08545    0.13059
         0.00129    1.27986   -0.12475
         0.00978   -0.17721    1.19013
    site 53:
         1.33424    0.05307    0.01281
         0.04129    1.22147   -0.05713
         0.07324   -0.17069    0.97273
    site 54:
         1.11887   -0.00555   -0.10410
         0.02383    1.20008   -0.01185
        -0.06789   -0.08381    1.24115
    site 55:
         1.33424   -0.05307    0.01281
        -0.04129    1.22147    0.05713
         0.07324    0.17069    0.97273
    site 56:
         1.19277   -0.08545    0.13059
        -0.00129    1.27986    0.12475
         0.00978    0.17721    1.19013
    site 57:
         1.11887    0.00555   -0.10410
        -0.02383    1.20008    0.01185
        -0.06789    0.08381    1.24115
    site 58:
         2.23625   -0.39479    0.06964
        -0.31524    2.24540    0.17356
        -0.17868    0.12370    2.88127
    site 59:
         2.19183   -0.15051    0.29242
         0.04991    2.32823    0.10932
         0.16596   -0.54688    2.64980
    site 60:
         2.23625    0.39479    0.06964
         0.31524    2.24540   -0.17356
        -0.17868   -0.12370    2.88127
    site 61:
         2.19183    0.15051    0.29242
        -0.04991    2.32823   -0.10932
         0.16596    0.54688    2.64980
  Z* charge neutrality: 3.336e-4 e pre-enforcement
```

Its mean ε∞ is 2.6436, and its Born charges differ from the first run's by at most 0.001 e.

The response was calculated again on the same structure in HSE06, from a mesh of 2×2×2, to see how much rests on the functional. That run printed:

```
  ε∞ (high-frequency dielectric tensor):
        2.415842    -0.000000    -0.032700
       -0.000000     2.508736     0.000000
       -0.032700     0.000000     2.694582
  Born effective charges Z* (e; rows j = field, columns β = displacement):
    site 0:
         0.53351   -0.01870   -0.30513
        -0.16637    0.22905    0.24907
        -0.48123    0.19516    0.79283
    site 1:
         0.53351    0.01870   -0.30513
         0.16637    0.22905   -0.24907
        -0.48123   -0.19516    0.79283
    site 2:
         1.72279   -0.46098    0.93841
        -0.67818    2.09117    0.89657
         1.05498    0.82970    2.05359
    site 3:
         1.85874   -0.92914   -0.40591
        -1.48372    1.28889   -0.53129
         0.38409   -0.41965    2.75238
    site 4:
         1.25822   -0.77762   -1.06008
        -0.83816    2.01852   -0.10679
        -0.61154   -0.69581    2.35596
    site 5:
         1.85874    0.92914   -0.40591
         1.48372    1.28889    0.53129
         0.38409    0.41965    2.75238
    site 6:
         1.93498   -0.26011   -1.36942
        -0.35771    2.27284   -0.17226
        -1.27218   -0.38613    1.53520
    site 7:
         1.72279    0.46098    0.93841
         0.67818    2.09117   -0.89657
         1.05498   -0.82970    2.05359
    site 8:
         0.43473   -0.48808   -0.58082
        -0.27079    2.44208   -0.86825
        -0.31201    0.04282    3.21642
    site 9:
         0.43473    0.48808   -0.58082
         0.27079    2.44208    0.86825
        -0.31201   -0.04282    3.21642
    site 10:
         1.93498    0.26011   -1.36942
         0.35771    2.27284    0.17226
        -1.27218    0.38613    1.53520
    site 11:
         2.54221    0.22668    0.53157
        -1.00375    1.32085    1.34866
        -0.28972    1.24577    1.98189
    site 12:
         1.25822    0.77762   -1.06008
         0.83816    2.01852    0.10679
        -0.61154    0.69581    2.35596
    site 13:
         2.54221   -0.22668    0.53157
         1.00375    1.32085   -1.34866
        -0.28972   -1.24577    1.98189
    site 14:
        -0.80599   -0.05828   -0.20409
        -0.13354   -1.42614    0.75356
        -0.19556    0.66718   -1.25125
    site 15:
        -0.40132   -0.06046    0.32495
        -0.02542   -1.06666    0.79284
         0.10491    0.51119   -2.14139
    site 16:
        -1.07311   -0.43696    0.33165
        -0.48621   -1.41966    0.17757
         0.31620    0.10705   -0.66709
    site 17:
        -0.48154   -0.17277    0.07419
        -0.18028   -1.80008   -0.60388
         0.02464   -0.53914   -1.04139
    site 18:
        -1.58046    0.33764    0.08701
         0.77123   -1.03527   -0.22080
         0.30161   -0.25169   -0.57071
    site 19:
        -0.96447   -0.30481    0.74153
        -0.32500   -0.73152    0.34801
         0.49437    0.11009   -1.27387
    site 20:
        -1.45529    0.12028    0.88207
         0.14941   -0.62233   -0.13617
         0.81683   -0.04526   -1.11582
    site 21:
        -0.70570    0.15127   -0.16938
        -0.21656   -1.07222    1.04301
         0.17139    0.72620   -1.52860
    site 22:
        -0.90760    0.24031    0.60075
         0.27688   -0.53501    0.00823
         0.43154   -0.12756   -1.59038
    site 23:
        -1.20393    0.51675   -0.37433
         0.53425   -1.11246   -0.03296
        -0.49028    0.05033   -0.86935
    site 24:
        -1.34337   -0.65329   -0.17547
        -0.85422   -1.25426   -0.22358
        -0.33187   -0.18494   -0.84459
    site 25:
        -0.88490    0.02764    0.41758
         0.06286   -0.90014    0.33606
         0.35032    0.53845   -1.70885
    site 26:
        -0.90188    0.60769    0.12175
         0.55973   -1.32587    0.12355
         0.08055    0.24532   -0.68634
    site 27:
        -0.79540   -0.10297   -0.06209
        -0.25892   -0.78682   -0.72096
        -0.26628   -0.59781   -1.91595
    site 28:
        -1.01865   -0.11643   -0.67203
        -0.09449   -0.70696   -0.31190
        -0.72017   -0.29464   -1.35443
    site 29:
        -1.34337    0.65329   -0.17547
         0.85422   -1.25426    0.22358
        -0.33187    0.18494   -0.84459
    site 30:
        -0.40132    0.06046    0.32495
         0.02542   -1.06666   -0.79284
         0.10491   -0.51119   -2.14139
    site 31:
        -0.45311    0.25676    0.43039
         0.12830   -1.08936   -0.18268
         0.39817   -0.47049   -1.46030
    site 32:
        -1.31875   -0.38985   -0.69942
        -0.06225   -0.63280   -0.38714
        -0.42902   -0.45951   -1.07707
    site 33:
        -1.45529   -0.12028    0.88207
        -0.14941   -0.62233    0.13617
         0.81683    0.04526   -1.11582
    site 34:
        -1.58046   -0.33764    0.08701
        -0.77123   -1.03527    0.22080
         0.30161    0.25169   -0.57071
    site 35:
        -0.88490   -0.02764    0.41758
        -0.06286   -0.90014   -0.33606
         0.35032   -0.53845   -1.70885
    site 36:
        -1.01865    0.11643   -0.67203
         0.09449   -0.70696    0.31190
        -0.72017    0.29464   -1.35443
    site 37:
        -1.07311    0.43696    0.33165
         0.48621   -1.41966   -0.17757
         0.31620   -0.10705   -0.66709
    site 38:
        -1.31875    0.38985   -0.69942
         0.06225   -0.63280    0.38714
        -0.42902    0.45951   -1.07707
    site 39:
        -0.94816   -0.26480    0.48450
        -0.06234   -1.26976    0.39293
         0.44436    0.54110   -0.91102
    site 40:
        -0.48154    0.17277    0.07419
         0.18028   -1.80008    0.60388
         0.02464    0.53914   -1.04139
    site 41:
        -1.20393   -0.51675   -0.37433
        -0.53425   -1.11246    0.03296
        -0.49028   -0.05033   -0.86935
    site 42:
        -0.45311   -0.25676    0.43039
        -0.12830   -1.08936    0.18268
         0.39817    0.47049   -1.46030
    site 43:
        -0.94816    0.26480    0.48450
         0.06234   -1.26976   -0.39293
         0.44436   -0.54110   -0.91102
    site 44:
        -0.90188   -0.60769    0.12175
        -0.55973   -1.32587   -0.12355
         0.08055   -0.24532   -0.68634
    site 45:
        -0.70570   -0.15127   -0.16938
         0.21656   -1.07222   -1.04301
         0.17139   -0.72620   -1.52860
    site 46:
        -1.18349    0.21873   -0.28995
         0.29803   -1.24562    0.15048
         0.02378    0.14397   -1.72176
    site 47:
        -1.18349   -0.21873   -0.28995
        -0.29803   -1.24562   -0.15048
         0.02378   -0.14397   -1.72176
    site 48:
        -0.90760   -0.24031    0.60075
        -0.27688   -0.53501   -0.00823
         0.43154    0.12756   -1.59038
    site 49:
        -0.80599    0.05828   -0.20409
         0.13354   -1.42614   -0.75356
        -0.19556   -0.66718   -1.25125
    site 50:
        -0.96447    0.30481    0.74153
         0.32500   -0.73152   -0.34801
         0.49437   -0.11009   -1.27387
    site 51:
        -0.79540    0.10297   -0.06209
         0.25892   -0.78682    0.72096
        -0.26628    0.59781   -1.91595
    site 52:
         1.19704    0.08612    0.12766
        -0.00208    1.28242   -0.12261
         0.00110   -0.17562    1.19661
    site 53:
         1.32835    0.04727    0.00997
         0.03746    1.23222   -0.05822
         0.07494   -0.17048    0.98045
    site 54:
         1.11490   -0.00560   -0.10436
         0.01999    1.21475   -0.01750
        -0.07213   -0.08067    1.24994
    site 55:
         1.32835   -0.04727    0.00997
        -0.03746    1.23222    0.05822
         0.07494    0.17048    0.98045
    site 56:
         1.19704   -0.08612    0.12766
         0.00208    1.28242    0.12261
         0.00110    0.17562    1.19661
    site 57:
         1.11490    0.00560   -0.10436
        -0.01999    1.21475    0.01750
        -0.07213    0.08067    1.24994
    site 58:
         2.29324   -0.43535    0.07273
        -0.31413    2.27490    0.15793
        -0.16090    0.10590    2.95309
    site 59:
         2.20841   -0.14299    0.29577
         0.04976    2.36527    0.09664
         0.15911   -0.53775    2.66182
    site 60:
         2.29324    0.43535    0.07273
         0.31413    2.27490   -0.15793
        -0.16090   -0.10590    2.95309
    site 61:
         2.20841    0.14299    0.29577
        -0.04976    2.36527   -0.09664
         0.15911    0.53775    2.66182
  Z* charge neutrality: 2.619e-5 e pre-enforcement
```

Its mean ε∞ is 2.5397, and its Born charges differ from the first run's by at most 0.117 e.

The mean of ε∞ is 2.64 ± 0.01. None of the tests changes it in these digits. With the field's response in HSE06 instead it is 2.54, which the error bar leaves out.

The mean static permittivity is 6.87 ± 0.17. Worked out again, it changes by 0.169 with every frequency raised by 0.90%, as the tests moved the first frozen mode, with its noise added in quadrature. With the field's response in HSE06 instead it is 6.81, which the error bar leaves out.

The error bars are numerical, and rounded up. They leave out the functional's own error, which is usually the larger, and all effects of temperature.

```
Our DFT code, r²SCAN, ε∞ and the Born charges: 62 atoms (P2_1 at rest), 3×3×2 k-points, 500 eV, 44 s on one NVIDIA GB200 GPU
Our DFT code, HSE06, ε∞ and the Born charges: 62 atoms (P2_1 at rest), 2×2×2 k-points, 500 eV, 74 s on one NVIDIA GB200 GPU
Our DFT code, r²SCAN, ε∞ and the Born charges on the finer mesh: 62 atoms (P2_1 at rest), 4×4×3 k-points, 500 eV, 107 s on one NVIDIA GB200 GPU
```

### Limits

The static value is harmonic, at 0 K and fixed cell shape, and leaves out any conduction by ions or electrons.

## Infrared spectrum and reflectivity: polymorph F1 of Na3Hg2HN6O19

The state of this polymorph that was run is F1-1.

### The lines

A vibration absorbs infrared light if it moves charge. Its dipole p is the sum over the atoms of the Born charge times the mass-weighted eigenvector over the root of the mass. The modes are from r²SCAN+rVV10 and the Born charges from r²SCAN, both in our DFT code. A line's strength, averaged over directions, is 974.88 |p|² in km/mol of cells, with p in e/√amu. For the strongest, at 1313 cm⁻¹ (B), that is 974.88 × 4.41734 = 4306.4 km/mol, or 2153.2 for each of the cell's 2 formula units.

| cm⁻¹ | µm | Symmetry | Strength (km/mol per formula unit) | Share of all (%) | Share along x, y, z (%) | Kinetic energy and motion |
| --- | --- | --- | --- | --- | --- | --- |
| 29.4 | 340.2 | B (⊥ b) | 1.81 | 0.0 | 30 0 70 | Hg 80% |
| 33.2 | 301.0 | A (∥ b) | 0.199 | 0.0 | 0 100 0 | Hg 74%, O 19% |
| 34.6 | 289.0 | A (∥ b) | 0.847 | 0.0 | 0 100 0 | Hg 83% |
| 41.7 | 239.8 | B (⊥ b) | 0.449 | 0.0 | 98 0 2 | Hg 71%, O 22% |
| 43.4 | 230.5 | A (∥ b) | 3.60 | 0.0 | 0 100 0 | Hg 59%, O 29% |
| 46.1 | 216.9 | B (⊥ b) | 24.1 | 0.2 | 94 0 6 | Hg 48%, O 43% |
| 48.2 | 207.5 | A (∥ b) | 0.0554 | 0.0 | 0 100 0 | Hg 49%, O 41% |
| 53.1 | 188.5 | A (∥ b) | 0.0060 | 0.0 | 0 100 0 | O 45%, Na 26%, Hg 23% |
| 53.8 | 185.8 | B (⊥ b) | 15.7 | 0.1 | 98 0 2 | O 53%, Hg 35% |
| 58.7 | 170.2 | A (∥ b) | 5.95 | 0.0 | 0 100 0 | O 61%, Hg 20% |
| 62.4 | 160.3 | B (⊥ b) | 9.12 | 0.1 | 85 0 15 | O 57%, Hg 22% |
| 64.6 | 154.9 | A (∥ b) | 0.468 | 0.0 | 0 100 0 | O 51%, Hg 29% |
| 67.9 | 147.3 | B (⊥ b) | 0.664 | 0.0 | 32 0 68 | O 41%, Na 32%, Hg 19% |
| 71.4 | 140.1 | A (∥ b) | 7.46 | 0.1 | 0 100 0 | Hg 51%, O 36% |
| 72.8 | 137.4 | B (⊥ b) | 4.51 | 0.0 | 98 0 2 | O 72%; shifts NO₃ groups |
| 73.2 | 136.7 | A (∥ b) | 7.73 | 0.1 | 0 100 0 | O 66%; shifts NO₃ groups |
| 78.0 | 128.3 | A (∥ b) | 14.0 | 0.1 | 0 100 0 | O 64%; shifts NO₃ groups |
| 78.6 | 127.3 | B (⊥ b) | 14.3 | 0.1 | 63 0 37 | Hg 47%, O 42% |
| 80.3 | 124.6 | B (⊥ b) | 14.7 | 0.1 | 0 0 100 | O 53%, Hg 29% |
| 83.9 | 119.1 | A (∥ b) | 7.27 | 0.1 | 0 100 0 | O 69%; shifts NO₃ groups |
| 85.9 | 116.4 | B (⊥ b) | 26.7 | 0.2 | 92 0 8 | O 60%, Hg 17% |
| 89.2 | 112.1 | A (∥ b) | 1.46 | 0.0 | 0 100 0 | O 67% |
| 91.4 | 109.4 | B (⊥ b) | 8.80 | 0.1 | 2 0 98 | O 69%; shifts NO₃ groups |
| 94.8 | 105.5 | B (⊥ b) | 10.1 | 0.1 | 9 0 91 | O 77% |
| 97.1 | 103.0 | B (⊥ b) | 12.6 | 0.1 | 5 0 95 | O 64%, Hg 17% |
| 97.3 | 102.7 | A (∥ b) | 16.2 | 0.1 | 0 100 0 | O 68%; shifts NO₃ groups |
| 101.2 | 98.8 | A (∥ b) | 0.0031 | 0.0 | 0 100 0 | O 68%, Na 18% |
| 101.4 | 98.6 | B (⊥ b) | 26.9 | 0.2 | 0 0 100 | O 70%; shifts NO₃ groups |
| 103.0 | 97.1 | A (∥ b) | 0.0772 | 0.0 | 0 100 0 | O 69%; shifts NO₃ groups |
| 103.1 | 97.0 | B (⊥ b) | 2.81 | 0.0 | 94 0 6 | O 80%; shifts NO₃ groups |
| 105.0 | 95.2 | A (∥ b) | 1.30 | 0.0 | 0 100 0 | O 69%; shifts NO₃ groups |
| 108.8 | 91.9 | A (∥ b) | 1.56 | 0.0 | 0 100 0 | O 74%, Na 15% |
| 110.0 | 90.9 | B (⊥ b) | 23.0 | 0.2 | 7 0 93 | O 73% |
| 112.2 | 89.2 | A (∥ b) | 0.333 | 0.0 | 0 100 0 | O 86%; turns NO₃ groups |
| 113.8 | 87.9 | B (⊥ b) | 4.41 | 0.0 | 95 0 5 | O 82% |
| 115.5 | 86.6 | A (∥ b) | 25.6 | 0.2 | 0 100 0 | O 76%; shifts NO₃ groups |
| 118.5 | 84.4 | A (∥ b) | 1.42 | 0.0 | 0 100 0 | O 73%, Na 16% |
| 120.5 | 83.0 | B (⊥ b) | 10.1 | 0.1 | 61 0 39 | O 70%, Na 16% |
| 121.9 | 82.1 | A (∥ b) | 2.62 | 0.0 | 0 100 0 | O 75% |
| 124.0 | 80.6 | B (⊥ b) | 35.6 | 0.2 | 11 0 89 | O 68%, Na 17%; shifts NO₃ groups |
| 124.1 | 80.6 | A (∥ b) | 12.3 | 0.1 | 0 100 0 | O 66%, Na 21% |
| 127.0 | 78.7 | B (⊥ b) | 21.7 | 0.2 | 25 0 75 | O 68%, Na 19% |
| 129.5 | 77.2 | A (∥ b) | 9.67 | 0.1 | 0 100 0 | O 65%, Na 21% |
| 129.8 | 77.0 | B (⊥ b) | 5.80 | 0.0 | 85 0 15 | O 79% |
| 131.3 | 76.2 | B (⊥ b) | 5.69 | 0.0 | 19 0 81 | O 73% |
| 132.6 | 75.4 | A (∥ b) | 0.802 | 0.0 | 0 100 0 | O 83%; turns NO₃ groups |
| 134.6 | 74.3 | B (⊥ b) | 7.56 | 0.1 | 1 0 99 | O 85%; turns NO₃ groups |
| 135.0 | 74.1 | A (∥ b) | 3.36 | 0.0 | 0 100 0 | O 57%, Na 24% |
| 137.0 | 73.0 | B (⊥ b) | 16.7 | 0.1 | 59 0 41 | O 76% |
| 140.8 | 71.0 | A (∥ b) | 16.8 | 0.1 | 0 100 0 | O 68%, Na 24% |
| 142.2 | 70.3 | A (∥ b) | 0.541 | 0.0 | 0 100 0 | O 81% |
| 142.6 | 70.1 | A (∥ b) | 0.0550 | 0.0 | 0 100 0 | O 84%; turns NO₃ groups |
| 146.7 | 68.2 | B (⊥ b) | 8.95 | 0.1 | 99 0 1 | O 79% |
| 146.8 | 68.1 | B (⊥ b) | 57.0 | 0.4 | 10 0 90 | O 78% |
| 147.3 | 67.9 | A (∥ b) | 0.669 | 0.0 | 0 100 0 | O 80%; turns NO₃ groups |
| 149.7 | 66.8 | A (∥ b) | 13.0 | 0.1 | 0 100 0 | O 78% |
| 153.4 | 65.2 | A (∥ b) | 7.19 | 0.1 | 0 100 0 | O 78% |
| 154.1 | 64.9 | B (⊥ b) | 12.5 | 0.1 | 24 0 76 | O 76%, Na 17%; turns NO₃ groups |
| 154.5 | 64.7 | B (⊥ b) | 19.6 | 0.1 | 67 0 33 | O 64%, Na 28% |
| 158.4 | 63.1 | A (∥ b) | 11.9 | 0.1 | 0 100 0 | O 75% |
| 159.3 | 62.8 | B (⊥ b) | 10.8 | 0.1 | 59 0 41 | O 73%, Na 21%; turns NO₃ groups |
| 161.5 | 61.9 | B (⊥ b) | 5.77 | 0.0 | 16 0 84 | O 62%, Na 29% |
| 162.5 | 61.5 | A (∥ b) | 5.74 | 0.0 | 0 100 0 | O 62%, Na 29% |
| 166.1 | 60.2 | B (⊥ b) | 21.6 | 0.2 | 34 0 66 | O 76%, Na 19%; turns NO₃ groups |
| 169.0 | 59.2 | B (⊥ b) | 20.8 | 0.1 | 73 0 27 | O 80%; turns NO₃ groups |
| 169.4 | 59.0 | A (∥ b) | 3.46 | 0.0 | 0 100 0 | O 82% |
| 171.4 | 58.3 | B (⊥ b) | 13.4 | 0.1 | 81 0 19 | O 71%, Na 21% |
| 172.3 | 58.0 | A (∥ b) | 0.502 | 0.0 | 0 100 0 | O 86%; turns NO₃ groups |
| 174.5 | 57.3 | A (∥ b) | 1.17 | 0.0 | 0 100 0 | O 64%, Na 31% |
| 175.6 | 56.9 | B (⊥ b) | 9.06 | 0.1 | 50 0 50 | O 80%; turns NO₃ groups |
| 179.8 | 55.6 | B (⊥ b) | 5.51 | 0.0 | 1 0 99 | O 80% |
| 185.1 | 54.0 | B (⊥ b) | 4.64 | 0.0 | 7 0 93 | O 54%, Na 36% |
| 186.8 | 53.5 | A (∥ b) | 4.11 | 0.0 | 0 100 0 | O 68%, Na 23% |
| 187.6 | 53.3 | B (⊥ b) | 12.3 | 0.1 | 9 0 91 | O 66%, Na 30% |
| 188.7 | 53.0 | A (∥ b) | 4.33 | 0.0 | 0 100 0 | O 58%, Na 37% |
| 190.5 | 52.5 | A (∥ b) | 3.29 | 0.0 | 0 100 0 | O 76%, Na 17%; turns NO₃ groups |
| 193.1 | 51.8 | B (⊥ b) | 6.20 | 0.0 | 84 0 16 | O 53%, Na 40% |
| 196.7 | 50.8 | B (⊥ b) | 29.8 | 0.2 | 70 0 30 | O 58%, Na 35% |
| 200.3 | 49.9 | A (∥ b) | 8.33 | 0.1 | 0 100 0 | O 67%, Na 30% |
| 203.1 | 49.2 | B (⊥ b) | 27.6 | 0.2 | 100 0 0 | O 66%, Na 27% |
| 203.8 | 49.1 | A (∥ b) | 80.4 | 0.6 | 0 100 0 | O 54%, Na 39% |
| 208.0 | 48.1 | B (⊥ b) | 16.2 | 0.1 | 32 0 68 | O 62%, Na 31% |
| 209.6 | 47.7 | A (∥ b) | 32.6 | 0.2 | 0 100 0 | O 51%, Na 44% |
| 214.4 | 46.6 | A (∥ b) | 0.440 | 0.0 | 0 100 0 | O 65%, Na 28% |
| 214.5 | 46.6 | B (⊥ b) | 13.3 | 0.1 | 4 0 96 | O 79%; turns NO₃ groups |
| 218.7 | 45.7 | B (⊥ b) | 98.4 | 0.7 | 91 0 9 | Na 47%, O 44% |
| 223.9 | 44.7 | A (∥ b) | 0.0054 | 0.0 | 0 100 0 | O 49%, Na 44% |
| 229.9 | 43.5 | A (∥ b) | 96.3 | 0.7 | 0 100 0 | Na 52%, O 43% |
| 230.7 | 43.3 | B (⊥ b) | 26.6 | 0.2 | 97 0 3 | O 51%, Na 42% |
| 231.5 | 43.2 | B (⊥ b) | 27.1 | 0.2 | 2 0 98 | Na 61%, O 35% |
| 241.4 | 41.4 | A (∥ b) | 2.86 | 0.0 | 0 100 0 | O 71%, Na 20% |
| 247.2 | 40.4 | A (∥ b) | 0.0161 | 0.0 | 0 100 0 | O 68%, Na 21% |
| 251.4 | 39.8 | B (⊥ b) | 0.0649 | 0.0 | 17 0 83 | O 82%; turns NO₃ groups, stretching Hg–O |
| 251.8 | 39.7 | A (∥ b) | 18.7 | 0.1 | 0 100 0 | O 75% |
| 262.5 | 38.1 | A (∥ b) | 3.91 | 0.0 | 0 100 0 | Na 53%, O 43% |
| 263.0 | 38.0 | B (⊥ b) | 42.6 | 0.3 | 64 0 36 | O 56%, Na 32% |
| 267.0 | 37.4 | B (⊥ b) | 68.6 | 0.5 | 42 0 58 | O 57%, Na 32% |
| 272.3 | 36.7 | B (⊥ b) | 21.6 | 0.2 | 5 0 95 | O 80%; shifts OH groups |
| 272.4 | 36.7 | A (∥ b) | 4.03 | 0.0 | 0 100 0 | O 82% |
| 281.6 | 35.5 | B (⊥ b) | 38.5 | 0.3 | 7 0 93 | O 72%, Na 17% |
| 291.1 | 34.4 | A (∥ b) | 5.11 | 0.0 | 0 100 0 | O 65%, Na 25% |
| 389.4 | 25.7 | B (⊥ b) | 50.3 | 0.4 | 35 0 65 | O 89%; shifts OH groups, stretching Hg–O |
| 391.1 | 25.6 | A (∥ b) | 8.40 | 0.1 | 0 100 0 | O 89%; shifts OH groups, stretching Hg–O |
| 448.1 | 22.3 | B (⊥ b) | 84.4 | 0.6 | 29 0 71 | O 89%; shifts OH groups, stretching Hg–O |
| 449.2 | 22.3 | A (∥ b) | 85.0 | 0.6 | 0 100 0 | O 88%; shifts OH groups, stretching Hg–O |
| 712.6 | 14.0 | A (∥ b) | 0.222 | 0.0 | 0 100 0 | O 94%; bends NO₃ groups |
| 712.8 | 14.0 | B (⊥ b) | 1.82 | 0.0 | 82 0 18 | O 94%; bends NO₃ groups |
| 714.1 | 14.0 | B (⊥ b) | 1.99 | 0.0 | 74 0 26 | O 93%; bends NO₃ groups |
| 714.4 | 14.0 | A (∥ b) | 0.0191 | 0.0 | 0 100 0 | O 93%; bends NO₃ groups |
| 721.0 | 13.9 | B (⊥ b) | 1.96 | 0.0 | 96 0 4 | O 92%; bends NO₃ groups |
| 721.3 | 13.9 | A (∥ b) | 5.93 | 0.0 | 0 100 0 | O 91%; bends NO₃ groups |
| 721.8 | 13.9 | B (⊥ b) | 0.329 | 0.0 | 48 0 52 | O 94%; bends NO₃ groups |
| 721.9 | 13.9 | A (∥ b) | 0.102 | 0.0 | 0 100 0 | O 94%; bends NO₃ groups |
| 726.1 | 13.8 | B (⊥ b) | 7.92 | 0.1 | 7 0 93 | O 93%; bends NO₃ groups |
| 726.2 | 13.8 | A (∥ b) | 0.252 | 0.0 | 0 100 0 | O 93%; bends NO₃ groups |
| 730.8 | 13.7 | B (⊥ b) | 4.15 | 0.0 | 60 0 40 | O 94%; bends NO₃ groups |
| 731.1 | 13.7 | A (∥ b) | 1.27 | 0.0 | 0 100 0 | O 93%; bends NO₃ groups |
| 740.5 | 13.5 | B (⊥ b) | 0.523 | 0.0 | 98 0 2 | O 94%; bends NO₃ groups |
| 740.8 | 13.5 | A (∥ b) | 1.41 | 0.0 | 0 100 0 | O 94%; bends NO₃ groups |
| 741.8 | 13.5 | B (⊥ b) | 1.95 | 0.0 | 8 0 92 | O 94%; bends NO₃ groups |
| 742.6 | 13.5 | A (∥ b) | 1.15 | 0.0 | 0 100 0 | O 94%; bends NO₃ groups |
| 749.3 | 13.3 | B (⊥ b) | 1.81 | 0.0 | 20 0 80 | O 94%; bends NO₃ groups |
| 749.5 | 13.3 | A (∥ b) | 0.0862 | 0.0 | 0 100 0 | O 94%; bends NO₃ groups |
| 754.8 | 13.2 | B (⊥ b) | 5.15 | 0.0 | 62 0 38 | O 93%; bends NO₃ groups |
| 754.9 | 13.2 | A (∥ b) | 0.0007 | 0.0 | 0 100 0 | O 93%; bends NO₃ groups |
| 756.1 | 13.2 | A (∥ b) | 7.98 | 0.1 | 0 100 0 | O 92%; bends NO₃ groups |
| 756.5 | 13.2 | B (⊥ b) | 0.717 | 0.0 | 4 0 96 | O 92%; bends NO₃ groups |
| 757.3 | 13.2 | A (∥ b) | 0.0024 | 0.0 | 0 100 0 | O 94%; bends NO₃ groups |
| 757.5 | 13.2 | B (⊥ b) | 4.25 | 0.0 | 76 0 24 | O 94%; bends NO₃ groups |
| 799.7 | 12.5 | B (⊥ b) | 35.6 | 0.2 | 78 0 22 | N 73%, O 23%; bends NO₃ groups |
| 799.7 | 12.5 | A (∥ b) | 13.2 | 0.1 | 0 100 0 | N 77%, O 23%; bends NO₃ groups |
| 800.2 | 12.5 | A (∥ b) | 0.0038 | 0.0 | 0 100 0 | N 74%, O 25%; bends NO₃ groups |
| 801.6 | 12.5 | B (⊥ b) | 13.5 | 0.1 | 8 0 92 | N 77%, O 23%; bends NO₃ groups |
| 809.6 | 12.4 | B (⊥ b) | 13.0 | 0.1 | 98 0 2 | N 76%, O 23%; bends NO₃ groups |
| 809.8 | 12.3 | A (∥ b) | 3.77 | 0.0 | 0 100 0 | N 77%, O 23%; bends NO₃ groups |
| 810.5 | 12.3 | B (⊥ b) | 41.9 | 0.3 | 29 0 71 | N 75%, O 22%; bends NO₃ groups |
| 810.8 | 12.3 | A (∥ b) | 11.9 | 0.1 | 0 100 0 | N 75%, O 22%; bends NO₃ groups |
| 818.7 | 12.2 | A (∥ b) | 1.83 | 0.0 | 0 100 0 | N 76%, O 23%; bends NO₃ groups |
| 818.7 | 12.2 | B (⊥ b) | 5.23 | 0.0 | 95 0 5 | N 76%, O 23%; bends NO₃ groups |
| 819.7 | 12.2 | A (∥ b) | 12.8 | 0.1 | 0 100 0 | N 76%, O 24%; bends NO₃ groups |
| 820.2 | 12.2 | B (⊥ b) | 19.0 | 0.1 | 91 0 9 | N 76%, O 24%; bends NO₃ groups |
| 839.5 | 11.9 | B (⊥ b) | 59.1 | 0.4 | 27 0 73 | H 85%; turns OH groups |
| 841.4 | 11.9 | A (∥ b) | 12.7 | 0.1 | 0 100 0 | H 88%; turns OH groups |
| 1046.8 | 9.6 | A (∥ b) | 1.19 | 0.0 | 0 100 0 | H 57%, O 39%; turns OH groups |
| 1048.7 | 9.5 | B (⊥ b) | 269 | 1.9 | 0 0 100 | H 54%, O 42%; turns OH groups |
| 1069.6 | 9.3 | B (⊥ b) | 3.71 | 0.0 | 100 0 0 | O 61%, H 36%; stretches N–O symmetrically |
| 1069.7 | 9.3 | A (∥ b) | 13.5 | 0.1 | 0 100 0 | O 79%, H 18%; stretches N–O symmetrically |
| 1071.0 | 9.3 | B (⊥ b) | 26.7 | 0.2 | 11 0 89 | O 96%; stretches N–O symmetrically |
| 1071.4 | 9.3 | A (∥ b) | 38.2 | 0.3 | 0 100 0 | O 95%; stretches N–O symmetrically |
| 1072.4 | 9.3 | B (⊥ b) | 22.6 | 0.2 | 7 0 93 | O 93%; stretches N–O symmetrically |
| 1072.5 | 9.3 | A (∥ b) | 3.45 | 0.0 | 0 100 0 | O 80%, H 17%; stretches N–O symmetrically |
| 1082.3 | 9.2 | B (⊥ b) | 24.1 | 0.2 | 0 0 100 | O 99%; stretches N–O symmetrically |
| 1082.3 | 9.2 | A (∥ b) | 2.40 | 0.0 | 0 100 0 | O 99%; stretches N–O symmetrically |
| 1082.9 | 9.2 | B (⊥ b) | 3.97 | 0.0 | 99 0 1 | O 99%; stretches N–O symmetrically |
| 1083.3 | 9.2 | A (∥ b) | 4.93 | 0.0 | 0 100 0 | O 99%; stretches N–O symmetrically |
| 1083.9 | 9.2 | B (⊥ b) | 17.3 | 0.1 | 68 0 32 | O 99%; stretches N–O symmetrically |
| 1084.2 | 9.2 | A (∥ b) | 0.167 | 0.0 | 0 100 0 | O 99%; stretches N–O symmetrically |
| 1302.0 | 7.7 | A (∥ b) | 80.5 | 0.6 | 0 100 0 | N 70%, O 30%; stretches N–O out of phase |
| 1312.6 | 7.6 | B (⊥ b) | 2153 | 15.1 | 0 0 100 | N 67%, O 32%; stretches N–O out of phase |
| 1315.8 | 7.6 | A (∥ b) | 654 | 4.6 | 0 100 0 | N 70%, O 30%; stretches N–O out of phase |
| 1317.0 | 7.6 | B (⊥ b) | 289 | 2.0 | 89 0 11 | N 70%, O 29%; stretches N–O out of phase |
| 1323.4 | 7.6 | A (∥ b) | 1203 | 8.4 | 0 100 0 | N 68%, O 31%; stretches N–O out of phase |
| 1340.2 | 7.5 | B (⊥ b) | 24.8 | 0.2 | 99 0 1 | N 69%, O 31%; stretches N–O out of phase |
| 1345.3 | 7.4 | A (∥ b) | 323 | 2.3 | 0 100 0 | N 71%, O 29%; stretches N–O out of phase |
| 1347.2 | 7.4 | B (⊥ b) | 443 | 3.1 | 9 0 91 | N 69%, O 31%; stretches N–O out of phase |
| 1352.6 | 7.4 | A (∥ b) | 14.5 | 0.1 | 0 100 0 | N 70%, O 30%; stretches N–O out of phase |
| 1364.9 | 7.3 | B (⊥ b) | 239 | 1.7 | 50 0 50 | N 70%, O 30%; stretches N–O out of phase |
| 1369.7 | 7.3 | A (∥ b) | 192 | 1.3 | 0 100 0 | N 69%, O 31%; stretches N–O out of phase |
| 1381.1 | 7.2 | B (⊥ b) | 302 | 2.1 | 98 0 2 | N 70%, O 30%; stretches N–O out of phase |
| 1438.7 | 7.0 | A (∥ b) | 32.6 | 0.2 | 0 100 0 | N 70%, O 30%; stretches N–O out of phase |
| 1439.0 | 6.9 | B (⊥ b) | 1471 | 10.3 | 24 0 76 | N 70%, O 30%; stretches N–O out of phase |
| 1440.9 | 6.9 | A (∥ b) | 408 | 2.9 | 0 100 0 | N 70%, O 30%; stretches N–O out of phase |
| 1455.3 | 6.9 | A (∥ b) | 0.0170 | 0.0 | 0 100 0 | N 69%, O 31%; stretches N–O out of phase |
| 1456.5 | 6.9 | B (⊥ b) | 1292 | 9.0 | 90 0 10 | N 70%, O 30%; stretches N–O out of phase |
| 1464.1 | 6.8 | A (∥ b) | 323 | 2.3 | 0 100 0 | N 70%, O 29%; stretches N–O out of phase |
| 1466.6 | 6.8 | B (⊥ b) | 400 | 2.8 | 44 0 56 | N 70%, O 30%; stretches N–O out of phase |
| 1472.6 | 6.8 | B (⊥ b) | 319 | 2.2 | 78 0 22 | N 70%, O 30%; stretches N–O out of phase |
| 1480.1 | 6.8 | A (∥ b) | 195 | 1.4 | 0 100 0 | N 70%, O 30%; stretches N–O out of phase |
| 1489.0 | 6.7 | A (∥ b) | 28.7 | 0.2 | 0 100 0 | N 70%, O 30%; stretches N–O out of phase |
| 1493.4 | 6.7 | B (⊥ b) | 206 | 1.4 | 40 0 60 | N 70%, O 30%; stretches N–O out of phase |
| 1501.2 | 6.7 | B (⊥ b) | 8.32 | 0.1 | 90 0 10 | N 70%, O 30%; stretches N–O out of phase |
| 3471.7 | 2.9 | A (∥ b) | 142 | 1.0 | 0 100 0 | H 94%; stretches O–H |
| 3473.7 | 2.9 | B (⊥ b) | 1229 | 8.6 | 29 0 71 | H 94%; stretches O–H |

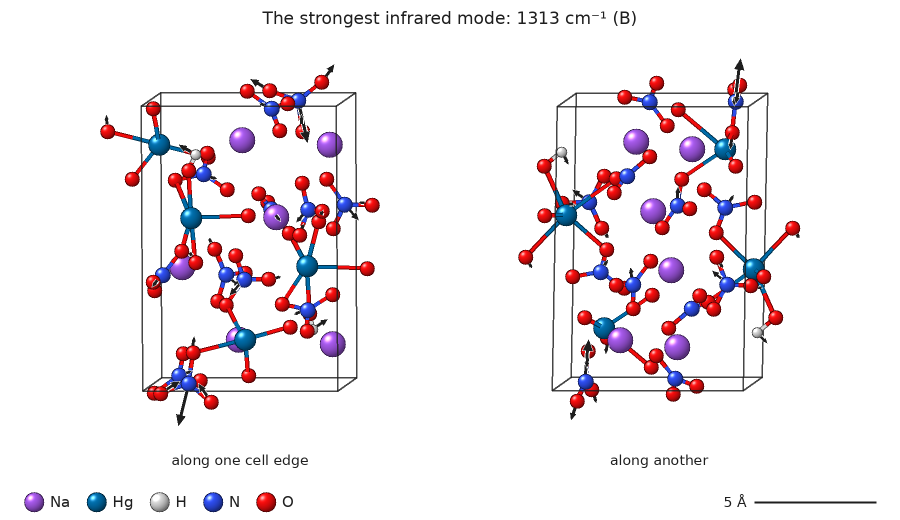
The strongest infrared mode of polymorph F1 of Na3Hg2HN6O19, at 1313 cm⁻¹ (B). Its kinetic energy and motion: N 67%, O 32%; stretches N–O out of phase. The arrows give the atoms' displacements, much enlarged and seen along two edges of the cell. Those under 15% of the largest are left out.

### The spectrum

A line's oscillator tensor is S(αβ) = 4π(e²/4πε₀) p(α) p(β)/V, with e²/4πε₀ = 14.400 eV Å and V = 750.47 Å³, times 521.47² to put it in cm⁻². With ε∞, from the permittivity's run, in the last row:

| cm⁻¹ | S xx | yy | zz | yz | xz | xy |
| --- | --- | --- | --- | --- | --- | --- |
| 29.4 | 73 | 0 | 170 | 0 | -111 | 0 |
| 33.2 | 0 | 27 | 0 | 0 | 0 | 0 |
| 34.6 | 0 | 114 | 0 | 0 | 0 | 0 |
| 41.7 | 60 | 0 | 1 | 0 | -7 | 0 |
| 43.4 | 0 | 484 | 0 | 0 | 0 | 0 |
| 46.1 | 3029 | 0 | 208 | 0 | 793 | 0 |
| 48.2 | 0 | 7 | 0 | 0 | 0 | 0 |
| 53.1 | 0 | 1 | 0 | 0 | 0 | 0 |
| 53.8 | 2083 | 0 | 33 | 0 | -264 | 0 |
| 58.7 | 0 | 800 | 0 | 0 | 0 | 0 |
| 62.4 | 1038 | 0 | 189 | 0 | -443 | 0 |
| 64.6 | 0 | 63 | 0 | 0 | 0 | 0 |
| 67.9 | 29 | 0 | 61 | 0 | -42 | 0 |
| 71.4 | 0 | 1004 | 0 | 0 | 0 | 0 |
| 72.8 | 595 | 0 | 12 | 0 | -83 | 0 |
| 73.2 | 0 | 1039 | 0 | 0 | 0 | 0 |
| 78.0 | 0 | 1889 | 0 | 0 | 0 | 0 |
| 78.6 | 1224 | 0 | 705 | 0 | -929 | 0 |
| 80.3 | 1 | 0 | 1975 | 0 | 42 | 0 |
| 83.9 | 0 | 977 | 0 | 0 | 0 | 0 |
| 85.9 | 3320 | 0 | 270 | 0 | 946 | 0 |
| 89.2 | 0 | 196 | 0 | 0 | 0 | 0 |
| 91.4 | 23 | 0 | 1160 | 0 | 163 | 0 |
| 94.8 | 116 | 0 | 1248 | 0 | -381 | 0 |
| 97.1 | 85 | 0 | 1613 | 0 | -370 | 0 |
| 97.3 | 0 | 2185 | 0 | 0 | 0 | 0 |
| 101.2 | 0 | 0 | 0 | 0 | 0 | 0 |
| 101.4 | 11 | 0 | 3601 | 0 | -203 | 0 |
| 103.0 | 0 | 10 | 0 | 0 | 0 | 0 |
| 103.1 | 355 | 0 | 23 | 0 | -90 | 0 |
| 105.0 | 0 | 175 | 0 | 0 | 0 | 0 |
| 108.8 | 0 | 209 | 0 | 0 | 0 | 0 |
| 110.0 | 225 | 0 | 2868 | 0 | -803 | 0 |
| 112.2 | 0 | 45 | 0 | 0 | 0 | 0 |
| 113.8 | 565 | 0 | 28 | 0 | 126 | 0 |
| 115.5 | 0 | 3439 | 0 | 0 | 0 | 0 |
| 118.5 | 0 | 191 | 0 | 0 | 0 | 0 |
| 120.5 | 830 | 0 | 522 | 0 | -658 | 0 |
| 121.9 | 0 | 352 | 0 | 0 | 0 | 0 |
| 124.0 | 521 | 0 | 4265 | 0 | 1491 | 0 |
| 124.1 | 0 | 1657 | 0 | 0 | 0 | 0 |
| 127.0 | 715 | 0 | 2200 | 0 | 1254 | 0 |
| 129.5 | 0 | 1301 | 0 | 0 | 0 | 0 |
| 129.8 | 664 | 0 | 116 | 0 | 278 | 0 |
| 131.3 | 145 | 0 | 621 | 0 | -300 | 0 |
| 132.6 | 0 | 108 | 0 | 0 | 0 | 0 |
| 134.6 | 15 | 0 | 1002 | 0 | 121 | 0 |
| 135.0 | 0 | 452 | 0 | 0 | 0 | 0 |
| 137.0 | 1335 | 0 | 912 | 0 | 1104 | 0 |
| 140.8 | 0 | 2266 | 0 | 0 | 0 | 0 |
| 142.2 | 0 | 73 | 0 | 0 | 0 | 0 |
| 142.6 | 0 | 7 | 0 | 0 | 0 | 0 |
| 146.7 | 1186 | 0 | 17 | 0 | 144 | 0 |
| 146.8 | 781 | 0 | 6881 | 0 | -2319 | 0 |
| 147.3 | 0 | 90 | 0 | 0 | 0 | 0 |
| 149.7 | 0 | 1753 | 0 | 0 | 0 | 0 |
| 153.4 | 0 | 968 | 0 | 0 | 0 | 0 |
| 154.1 | 409 | 0 | 1273 | 0 | -722 | 0 |
| 154.5 | 1771 | 0 | 869 | 0 | 1241 | 0 |
| 158.4 | 0 | 1597 | 0 | 0 | 0 | 0 |
| 159.3 | 853 | 0 | 604 | 0 | 718 | 0 |
| 161.5 | 124 | 0 | 652 | 0 | -285 | 0 |
| 162.5 | 0 | 772 | 0 | 0 | 0 | 0 |
| 166.1 | 999 | 0 | 1902 | 0 | -1379 | 0 |
| 169.0 | 2036 | 0 | 758 | 0 | -1243 | 0 |
| 169.4 | 0 | 465 | 0 | 0 | 0 | 0 |
| 171.4 | 1458 | 0 | 349 | 0 | -714 | 0 |
| 172.3 | 0 | 67 | 0 | 0 | 0 | 0 |
| 174.5 | 0 | 157 | 0 | 0 | 0 | 0 |
| 175.6 | 610 | 0 | 609 | 0 | 609 | 0 |
| 179.8 | 9 | 0 | 733 | 0 | 80 | 0 |
| 185.1 | 43 | 0 | 582 | 0 | -157 | 0 |
| 186.8 | 0 | 553 | 0 | 0 | 0 | 0 |
| 187.6 | 150 | 0 | 1506 | 0 | 475 | 0 |
| 188.7 | 0 | 583 | 0 | 0 | 0 | 0 |
| 190.5 | 0 | 443 | 0 | 0 | 0 | 0 |
| 193.1 | 705 | 0 | 130 | 0 | 302 | 0 |
| 196.7 | 2823 | 0 | 1189 | 0 | 1832 | 0 |
| 200.3 | 0 | 1121 | 0 | 0 | 0 | 0 |
| 203.1 | 3706 | 0 | 1 | 0 | 57 | 0 |
| 203.8 | 0 | 10821 | 0 | 0 | 0 | 0 |
| 208.0 | 688 | 0 | 1488 | 0 | -1012 | 0 |
| 209.6 | 0 | 4391 | 0 | 0 | 0 | 0 |
| 214.4 | 0 | 59 | 0 | 0 | 0 | 0 |
| 214.5 | 65 | 0 | 1720 | 0 | 334 | 0 |
| 218.7 | 11985 | 0 | 1250 | 0 | 3871 | 0 |
| 223.9 | 0 | 1 | 0 | 0 | 0 | 0 |
| 229.9 | 0 | 12953 | 0 | 0 | 0 | 0 |
| 230.7 | 3474 | 0 | 106 | 0 | 606 | 0 |
| 231.5 | 89 | 0 | 3562 | 0 | 564 | 0 |
| 241.4 | 0 | 385 | 0 | 0 | 0 | 0 |
| 247.2 | 0 | 2 | 0 | 0 | 0 | 0 |
| 251.4 | 1 | 0 | 7 | 0 | 3 | 0 |
| 251.8 | 0 | 2518 | 0 | 0 | 0 | 0 |
| 262.5 | 0 | 526 | 0 | 0 | 0 | 0 |
| 263.0 | 3642 | 0 | 2087 | 0 | -2757 | 0 |
| 267.0 | 3899 | 0 | 5332 | 0 | -4559 | 0 |
| 272.3 | 160 | 0 | 2746 | 0 | 662 | 0 |
| 272.4 | 0 | 543 | 0 | 0 | 0 | 0 |
| 281.6 | 347 | 0 | 4838 | 0 | -1296 | 0 |
| 291.1 | 0 | 687 | 0 | 0 | 0 | 0 |
| 389.4 | 2366 | 0 | 4394 | 0 | 3224 | 0 |
| 391.1 | 0 | 1130 | 0 | 0 | 0 | 0 |
| 448.1 | 3267 | 0 | 8084 | 0 | 5139 | 0 |
| 449.2 | 0 | 11436 | 0 | 0 | 0 | 0 |
| 712.6 | 0 | 30 | 0 | 0 | 0 | 0 |
| 712.8 | 201 | 0 | 44 | 0 | -94 | 0 |
| 714.1 | 199 | 0 | 70 | 0 | 118 | 0 |
| 714.4 | 0 | 3 | 0 | 0 | 0 | 0 |
| 721.0 | 254 | 0 | 10 | 0 | 51 | 0 |
| 721.3 | 0 | 798 | 0 | 0 | 0 | 0 |
| 721.8 | 21 | 0 | 23 | 0 | -22 | 0 |
| 721.9 | 0 | 14 | 0 | 0 | 0 | 0 |
| 726.1 | 76 | 0 | 989 | 0 | -275 | 0 |
| 726.2 | 0 | 34 | 0 | 0 | 0 | 0 |
| 730.8 | 337 | 0 | 221 | 0 | 273 | 0 |
| 731.1 | 0 | 171 | 0 | 0 | 0 | 0 |
| 740.5 | 69 | 0 | 2 | 0 | -11 | 0 |
| 740.8 | 0 | 190 | 0 | 0 | 0 | 0 |
| 741.8 | 20 | 0 | 243 | 0 | -70 | 0 |
| 742.6 | 0 | 155 | 0 | 0 | 0 | 0 |
| 749.3 | 50 | 0 | 194 | 0 | -98 | 0 |
| 749.5 | 0 | 12 | 0 | 0 | 0 | 0 |
| 754.8 | 427 | 0 | 265 | 0 | -337 | 0 |
| 754.9 | 0 | 0 | 0 | 0 | 0 | 0 |
| 756.1 | 0 | 1073 | 0 | 0 | 0 | 0 |
| 756.5 | 4 | 0 | 93 | 0 | -18 | 0 |
| 757.3 | 0 | 0 | 0 | 0 | 0 | 0 |
| 757.5 | 432 | 0 | 139 | 0 | -245 | 0 |
| 799.7 | 3735 | 0 | 1054 | 0 | 1984 | 0 |
| 799.7 | 0 | 1770 | 0 | 0 | 0 | 0 |
| 800.2 | 0 | 1 | 0 | 0 | 0 | 0 |
| 801.6 | 150 | 0 | 1672 | 0 | -501 | 0 |
| 809.6 | 1714 | 0 | 35 | 0 | 243 | 0 |
| 809.8 | 0 | 507 | 0 | 0 | 0 | 0 |
| 810.5 | 1658 | 0 | 3979 | 0 | 2568 | 0 |
| 810.8 | 0 | 1596 | 0 | 0 | 0 | 0 |
| 818.7 | 0 | 246 | 0 | 0 | 0 | 0 |
| 818.7 | 669 | 0 | 35 | 0 | -152 | 0 |
| 819.7 | 0 | 1715 | 0 | 0 | 0 | 0 |
| 820.2 | 2325 | 0 | 233 | 0 | -736 | 0 |
| 839.5 | 2167 | 0 | 5784 | 0 | 3540 | 0 |
| 841.4 | 0 | 1709 | 0 | 0 | 0 | 0 |
| 1046.8 | 0 | 161 | 0 | 0 | 0 | 0 |
| 1048.7 | 112 | 0 | 36039 | 0 | -2010 | 0 |
| 1069.6 | 497 | 0 | 2 | 0 | -35 | 0 |
| 1069.7 | 0 | 1813 | 0 | 0 | 0 | 0 |
| 1071.0 | 383 | 0 | 3206 | 0 | -1109 | 0 |
| 1071.4 | 0 | 5144 | 0 | 0 | 0 | 0 |
| 1072.4 | 207 | 0 | 2838 | 0 | 766 | 0 |
| 1072.5 | 0 | 464 | 0 | 0 | 0 | 0 |
| 1082.3 | 10 | 0 | 3228 | 0 | 179 | 0 |
| 1082.3 | 0 | 323 | 0 | 0 | 0 | 0 |
| 1082.9 | 529 | 0 | 4 | 0 | 47 | 0 |
| 1083.3 | 0 | 663 | 0 | 0 | 0 | 0 |
| 1083.9 | 1573 | 0 | 753 | 0 | -1088 | 0 |
| 1084.2 | 0 | 22 | 0 | 0 | 0 | 0 |
| 1302.0 | 0 | 10832 | 0 | 0 | 0 | 0 |
| 1312.6 | 119 | 0 | 289515 | 0 | -5879 | 0 |
| 1315.8 | 0 | 88025 | 0 | 0 | 0 | 0 |
| 1317.0 | 34487 | 0 | 4356 | 0 | -12257 | 0 |
| 1323.4 | 0 | 161850 | 0 | 0 | 0 | 0 |
| 1340.2 | 3314 | 0 | 22 | 0 | 268 | 0 |
| 1345.3 | 0 | 43436 | 0 | 0 | 0 | 0 |
| 1347.2 | 5604 | 0 | 53985 | 0 | -17394 | 0 |
| 1352.6 | 0 | 1944 | 0 | 0 | 0 | 0 |
| 1364.9 | 16000 | 0 | 16208 | 0 | 16104 | 0 |
| 1369.7 | 0 | 25783 | 0 | 0 | 0 | 0 |
| 1381.1 | 39894 | 0 | 697 | 0 | -5273 | 0 |
| 1438.7 | 0 | 4390 | 0 | 0 | 0 | 0 |
| 1439.0 | 47198 | 0 | 150621 | 0 | -84315 | 0 |
| 1440.9 | 0 | 54933 | 0 | 0 | 0 | 0 |
| 1455.3 | 0 | 2 | 0 | 0 | 0 | 0 |
| 1456.5 | 155656 | 0 | 18168 | 0 | 53179 | 0 |
| 1464.1 | 0 | 43447 | 0 | 0 | 0 | 0 |
| 1466.6 | 23525 | 0 | 30267 | 0 | -26684 | 0 |
| 1472.6 | 33420 | 0 | 9472 | 0 | 17792 | 0 |
| 1480.1 | 0 | 26193 | 0 | 0 | 0 | 0 |
| 1489.0 | 0 | 3863 | 0 | 0 | 0 | 0 |
| 1493.4 | 11009 | 0 | 16735 | 0 | -13573 | 0 |
| 1501.2 | 1007 | 0 | 112 | 0 | -336 | 0 |
| 3471.7 | 0 | 19040 | 0 | 0 | 0 | 0 |
| 3473.7 | 48460 | 0 | 116902 | 0 | -75267 | 0 |
| ε∞ | 2.500 | 2.607 | 2.824 | 0.000 | -0.029 | 0.000 |

Each line is a damped oscillator, which adds S/(ω₀² − ω² − iγω) to ε∞. A harmonic calculation gives no γ, so for drawing and tabulating the curves it is set to 3 cm⁻¹ plus 2% of ω₀, which is a setting and not a result. The peaks' heights rest on that, and their areas don't. With the complex index N = √ε, the reflectivity at normal incidence is |(N − 1)/(N + 1)|² and the absorption coefficient is 4πω Im N, with ω in cm⁻¹. Where a line is strong enough for its longitudinal frequency to lie well above it compared with the damping, the real part of the permittivity along its polarisation is negative over much of the range between the two, so light of that polarisation is strongly reflected there (a reststrahlen band), with a peak reflectivity that depends on the assumed damping. The permittivity has off-diagonal entries, which mix the polarisations, so these curves from its diagonal are approximate.

| cm⁻¹ | ε xx (real, imaginary) | ε yy (real, imaginary) | ε zz (real, imaginary) | Reflectivity along x, y, z (%) | Mean absorption (cm⁻¹) |
| --- | --- | --- | --- | --- | --- |
| 40 | 12.68, 2.09 | 7.68, 0.95 | 7.20, 0.24 | 31.9 22.3 20.9 | 85.3 |
| 80 | 3.94, 3.95 | 2.67, 4.30 | 8.41, 7.27 | 20.3 21.3 31.9 | 1060 |
| 120 | 4.40, 2.10 | 3.30, 3.21 | 7.29, 4.05 | 15.4 17.0 25.1 | 1015 |
| 160 | 2.97, 2.26 | 2.10, 2.40 | 1.25, 2.73 | 12.7 12.6 15.7 | 1534 |
| 200 | 3.67, 3.19 | 7.62, 4.95 | 2.12, 1.03 | 17.3 27.1 5.7 | 1652 |
| 240 | 0.35, 0.68 | -0.55, 1.38 | 2.01, 0.58 | 8.4 29.0 3.8 | 1675 |
| 280 | 0.75, 0.46 | 1.38, 0.21 | 1.65, 2.34 | 2.0 0.8 12.5 | 1322 |
| 320 | 1.81, 0.05 | 2.05, 0.05 | 2.22, 0.08 | 2.2 3.2 3.9 | 87.4 |
| 360 | 2.22, 0.04 | 2.44, 0.04 | 2.81, 0.07 | 3.9 4.8 6.4 | 71.7 |
| 400 | 2.10, 0.14 | 2.57, 0.12 | 2.50, 0.25 | 3.4 5.4 5.2 | 275 |
| 440 | 2.60, 0.23 | 3.49, 0.65 | 3.48, 0.56 | 5.6 9.6 9.5 | 730 |
| 480 | 2.31, 0.03 | 2.22, 0.09 | 2.63, 0.07 | 4.2 3.9 5.6 | 119 |
| 520 | 2.44, 0.01 | 2.51, 0.02 | 2.87, 0.02 | 4.8 5.1 6.6 | 38.5 |
| 560 | 2.51, 0.01 | 2.63, 0.01 | 2.98, 0.02 | 5.1 5.6 7.1 | 27.1 |
| 600 | 2.57, 0.01 | 2.71, 0.01 | 3.07, 0.01 | 5.4 5.9 7.5 | 25.3 |
| 640 | 2.62, 0.01 | 2.77, 0.01 | 3.14, 0.01 | 5.6 6.2 7.8 | 28.3 |
| 680 | 2.68, 0.01 | 2.83, 0.02 | 3.22, 0.02 | 5.8 6.5 8.1 | 41.8 |
| 720 | 2.72, 0.08 | 2.90, 0.09 | 3.32, 0.09 | 6.0 6.8 8.5 | 230 |
| 760 | 2.75, 0.09 | 2.87, 0.10 | 3.31, 0.08 | 6.1 6.7 8.5 | 258 |
| 800 | 2.85, 0.41 | 2.99, 0.22 | 3.49, 0.34 | 6.8 7.2 9.3 | 926 |
| 840 | 2.48, 0.21 | 2.81, 0.16 | 3.19, 0.40 | 5.1 6.4 8.2 | 792 |
| 880 | 2.60, 0.03 | 2.88, 0.03 | 3.26, 0.05 | 5.5 6.7 8.3 | 115 |
| 920 | 2.67, 0.02 | 2.96, 0.02 | 3.41, 0.04 | 5.8 7.0 8.9 | 85.9 |
| 960 | 2.73, 0.02 | 3.03, 0.02 | 3.56, 0.06 | 6.0 7.3 9.4 | 105 |
| 1000 | 2.78, 0.02 | 3.11, 0.03 | 3.81, 0.12 | 6.2 7.6 10.4 | 189 |
| 1040 | 2.84, 0.03 | 3.24, 0.07 | 4.30, 1.02 | 6.5 8.2 13.0 | 1197 |
| 1080 | 2.85, 0.12 | 3.09, 0.26 | 3.06, 0.53 | 6.6 7.7 7.8 | 1169 |
| 1120 | 2.88, 0.04 | 3.26, 0.07 | 3.44, 0.13 | 6.7 8.3 9.0 | 307 |
| 1160 | 2.97, 0.04 | 3.46, 0.08 | 3.77, 0.12 | 7.1 9.1 10.3 | 309 |
| 1200 | 3.09, 0.05 | 3.74, 0.13 | 4.16, 0.18 | 7.5 10.2 11.7 | 462 |
| 1240 | 3.26, 0.09 | 4.23, 0.27 | 4.83, 0.37 | 8.2 12.0 14.1 | 899 |
| 1280 | 3.58, 0.22 | 5.40, 0.95 | 6.44, 1.41 | 9.5 16.3 19.6 | 2873 |
| 1320 | 3.43, 1.10 | 3.73, 6.55 | 0.99, 6.51 | 10.2 28.5 32.2 | 18493 |
| 1360 | 3.62, 1.04 | 0.62, 1.92 | 0.96, 1.96 | 10.7 13.6 11.9 | 10767 |
| 1400 | 3.23, 0.94 | 1.66, 0.68 | 2.56, 0.93 | 9.2 3.0 6.8 | 4711 |
| 1440 | 4.22, 3.05 | 2.19, 1.82 | 2.08, 3.86 | 17.7 9.6 19.9 | 14160 |
| 1480 | -0.07, 2.24 | 0.93, 1.33 | 0.45, 1.38 | 21.8 7.5 11.4 | 14717 |
| 1520 | 0.84, 0.44 | 1.26, 0.27 | 1.03, 0.37 | 1.5 0.7 0.8 | 3377 |
| 1560 | 1.43, 0.16 | 1.64, 0.11 | 1.55, 0.15 | 0.9 1.6 1.3 | 1099 |
| 1600 | 1.71, 0.08 | 1.85, 0.06 | 1.83, 0.08 | 1.8 2.3 2.3 | 578 |
| 1640 | 1.87, 0.05 | 1.98, 0.04 | 2.00, 0.06 | 2.4 2.9 3.0 | 368 |
| 1680 | 1.98, 0.04 | 2.07, 0.03 | 2.12, 0.04 | 2.9 3.2 3.5 | 260 |
| 1720 | 2.06, 0.03 | 2.14, 0.02 | 2.22, 0.03 | 3.2 3.5 3.9 | 196 |
| 1760 | 2.12, 0.02 | 2.19, 0.02 | 2.29, 0.02 | 3.4 3.8 4.2 | 154 |
| 1800 | 2.16, 0.02 | 2.23, 0.01 | 2.34, 0.02 | 3.6 3.9 4.4 | 125 |
| 1840 | 2.20, 0.01 | 2.27, 0.01 | 2.39, 0.02 | 3.8 4.1 4.6 | 104 |
| 1880 | 2.23, 0.01 | 2.30, 0.01 | 2.43, 0.01 | 3.9 4.2 4.8 | 88.5 |
| 1920 | 2.25, 0.01 | 2.32, 0.01 | 2.46, 0.01 | 4.0 4.3 4.9 | 76.4 |
| 1960 | 2.28, 0.01 | 2.35, 0.01 | 2.49, 0.01 | 4.1 4.4 5.0 | 66.9 |
| 2000 | 2.29, 0.01 | 2.37, 0.01 | 2.52, 0.01 | 4.2 4.5 5.1 | 59.2 |
| 2040 | 2.31, 0.01 | 2.38, 0.01 | 2.54, 0.01 | 4.3 4.6 5.2 | 52.9 |
| 2080 | 2.32, 0.00 | 2.40, 0.01 | 2.56, 0.01 | 4.3 4.6 5.3 | 47.7 |
| 2120 | 2.33, 0.00 | 2.41, 0.00 | 2.58, 0.01 | 4.4 4.7 5.4 | 43.4 |
| 2160 | 2.35, 0.00 | 2.42, 0.00 | 2.59, 0.01 | 4.4 4.7 5.5 | 39.7 |
| 2200 | 2.36, 0.00 | 2.43, 0.00 | 2.61, 0.01 | 4.5 4.8 5.5 | 36.6 |
| 2240 | 2.36, 0.00 | 2.44, 0.00 | 2.62, 0.00 | 4.5 4.8 5.6 | 33.9 |
| 2280 | 2.37, 0.00 | 2.45, 0.00 | 2.63, 0.00 | 4.5 4.9 5.6 | 31.6 |
| 2320 | 2.38, 0.00 | 2.46, 0.00 | 2.64, 0.00 | 4.6 4.9 5.7 | 29.6 |
| 2360 | 2.39, 0.00 | 2.47, 0.00 | 2.65, 0.00 | 4.6 4.9 5.7 | 27.9 |
| 2400 | 2.39, 0.00 | 2.47, 0.00 | 2.66, 0.00 | 4.6 5.0 5.8 | 26.4 |
| 2440 | 2.40, 0.00 | 2.48, 0.00 | 2.67, 0.00 | 4.6 5.0 5.8 | 25.1 |
| 2480 | 2.40, 0.00 | 2.49, 0.00 | 2.68, 0.00 | 4.7 5.0 5.8 | 24.0 |
| 2520 | 2.41, 0.00 | 2.49, 0.00 | 2.69, 0.00 | 4.7 5.0 5.9 | 23.1 |
| 2560 | 2.41, 0.00 | 2.50, 0.00 | 2.70, 0.00 | 4.7 5.1 5.9 | 22.3 |
| 2600 | 2.42, 0.00 | 2.50, 0.00 | 2.70, 0.00 | 4.7 5.1 5.9 | 21.7 |
| 2640 | 2.42, 0.00 | 2.51, 0.00 | 2.71, 0.00 | 4.7 5.1 6.0 | 21.2 |
| 2680 | 2.43, 0.00 | 2.51, 0.00 | 2.72, 0.00 | 4.8 5.1 6.0 | 20.9 |
| 2720 | 2.43, 0.00 | 2.51, 0.00 | 2.72, 0.00 | 4.8 5.1 6.0 | 20.8 |
| 2760 | 2.43, 0.00 | 2.52, 0.00 | 2.73, 0.00 | 4.8 5.1 6.0 | 20.9 |
| 2800 | 2.44, 0.00 | 2.52, 0.00 | 2.73, 0.00 | 4.8 5.2 6.1 | 21.1 |
| 2840 | 2.44, 0.00 | 2.52, 0.00 | 2.74, 0.00 | 4.8 5.2 6.1 | 21.6 |
| 2880 | 2.44, 0.00 | 2.53, 0.00 | 2.74, 0.00 | 4.8 5.2 6.1 | 22.4 |
| 2920 | 2.45, 0.00 | 2.53, 0.00 | 2.75, 0.00 | 4.8 5.2 6.1 | 23.5 |
| 2960 | 2.45, 0.00 | 2.53, 0.00 | 2.76, 0.00 | 4.9 5.2 6.2 | 25.1 |
| 3000 | 2.45, 0.00 | 2.54, 0.00 | 2.76, 0.00 | 4.9 5.2 6.2 | 27.2 |
| 3040 | 2.46, 0.00 | 2.54, 0.00 | 2.77, 0.00 | 4.9 5.2 6.2 | 30.2 |
| 3080 | 2.46, 0.00 | 2.54, 0.00 | 2.78, 0.00 | 4.9 5.3 6.2 | 34.3 |
| 3120 | 2.46, 0.00 | 2.55, 0.00 | 2.78, 0.01 | 4.9 5.3 6.3 | 40.0 |
| 3160 | 2.47, 0.00 | 2.55, 0.00 | 2.79, 0.01 | 4.9 5.3 6.3 | 48.3 |
| 3200 | 2.47, 0.00 | 2.55, 0.00 | 2.80, 0.01 | 5.0 5.3 6.4 | 60.6 |
| 3240 | 2.48, 0.01 | 2.56, 0.00 | 2.81, 0.01 | 5.0 5.3 6.4 | 79.9 |
| 3280 | 2.49, 0.01 | 2.56, 0.00 | 2.83, 0.02 | 5.0 5.3 6.5 | 112 |
| 3320 | 2.49, 0.01 | 2.57, 0.00 | 2.85, 0.03 | 5.0 5.3 6.6 | 171 |
| 3360 | 2.51, 0.02 | 2.57, 0.01 | 2.89, 0.04 | 5.1 5.4 6.7 | 296 |
| 3400 | 2.53, 0.04 | 2.58, 0.02 | 2.94, 0.09 | 5.2 5.4 6.9 | 622 |
| 3440 | 2.55, 0.10 | 2.59, 0.04 | 2.99, 0.25 | 5.3 5.5 7.2 | 1712 |
| 3480 | 2.42, 0.19 | 2.54, 0.07 | 2.68, 0.45 | 4.8 5.2 6.2 | 3205 |
| 3520 | 2.36, 0.07 | 2.52, 0.03 | 2.53, 0.18 | 4.5 5.2 5.3 | 1293 |
| 3560 | 2.39, 0.03 | 2.53, 0.01 | 2.59, 0.07 | 4.6 5.2 5.5 | 517 |
| 3600 | 2.41, 0.01 | 2.54, 0.01 | 2.64, 0.04 | 4.7 5.2 5.7 | 267 |
| 3640 | 2.42, 0.01 | 2.54, 0.00 | 2.67, 0.02 | 4.7 5.3 5.8 | 163 |
| 3680 | 2.43, 0.01 | 2.55, 0.00 | 2.69, 0.01 | 4.8 5.3 5.9 | 110 |
| 3720 | 2.44, 0.00 | 2.55, 0.00 | 2.70, 0.01 | 4.8 5.3 5.9 | 80.4 |
| 3760 | 2.44, 0.00 | 2.55, 0.00 | 2.71, 0.01 | 4.8 5.3 6.0 | 61.7 |
| 3800 | 2.44, 0.00 | 2.56, 0.00 | 2.72, 0.01 | 4.8 5.3 6.0 | 49.3 |
| 3840 | 2.45, 0.00 | 2.56, 0.00 | 2.72, 0.00 | 4.8 5.3 6.0 | 40.5 |
| 3880 | 2.45, 0.00 | 2.56, 0.00 | 2.73, 0.00 | 4.9 5.3 6.1 | 34.1 |
| 3920 | 2.45, 0.00 | 2.56, 0.00 | 2.74, 0.00 | 4.9 5.3 6.1 | 29.3 |
| 3960 | 2.45, 0.00 | 2.56, 0.00 | 2.74, 0.00 | 4.9 5.3 6.1 | 25.6 |
| 4000 | 2.46, 0.00 | 2.56, 0.00 | 2.74, 0.00 | 4.9 5.3 6.1 | 22.6 |
| 4040 | 2.46, 0.00 | 2.56, 0.00 | 2.75, 0.00 | 4.9 5.3 6.1 | 20.2 |

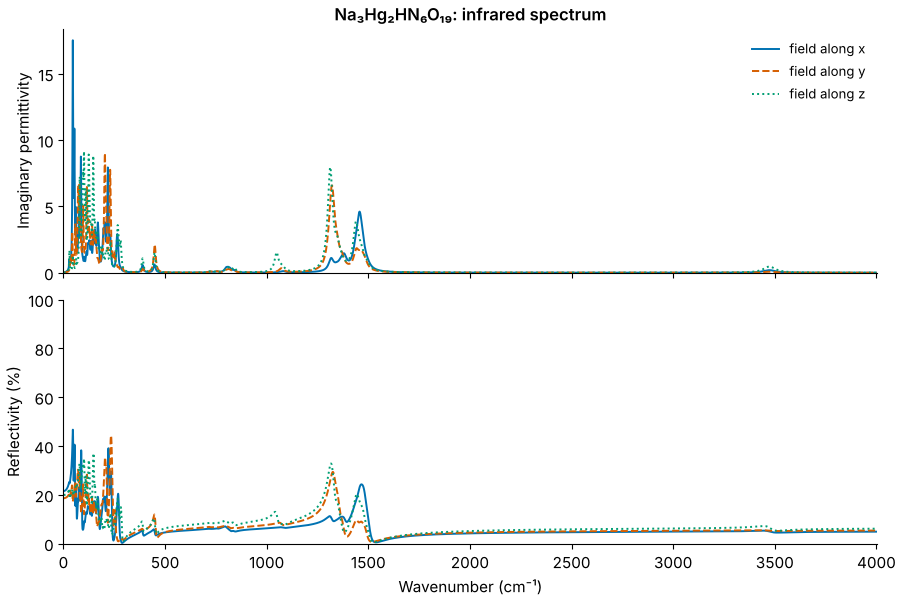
The imaginary permittivity (top) and the reflectivity at normal incidence (bottom) of polymorph F1 of Na3Hg2HN6O19, for light polarised along each Cartesian axis. Each line has an assumed width of 3 cm⁻¹ plus 2% of its frequency.

Without damping, the widest bands of negative permittivity are 1473–1488 cm⁻¹ along x; 1324–1338 cm⁻¹ along y; 1313–1334 cm⁻¹ along z.

### Error bars

The whole strength is 14298 ± 1 km/mol per formula unit. None of the tests changes it in these digits. With the field's response in HSE06 instead it is 14624 km/mol per formula unit, which the error bar leaves out.

The error bars are numerical, and rounded up. They leave out the functional's own error, which is usually the larger, and all effects of temperature.

### Limits

Widths are assumed. Overtones, combinations, free carriers and the shifts that a powder's grains cause are left out.

## Raman spectrum: polymorph F1 of Na3Hg2HN6O19

The state of this polymorph that was run is F1-1.

### The Raman tensors

A vibration scatters light if it changes the polarisability. The modes are from r²SCAN+rVV10. Third-order perturbation theory in r²SCAN, in our DFT code, gives how a shift of each atom changes the cell's polarisability. It bounds its own error by the change between its k-meshes and by a sum rule.

It returned these slopes of the polarisability in Å², for a shift of each atom along each axis, and 0.183 Å² as the bound on any one's error. They were then made to sum to zero over the atoms, and averaged over the symmetry.

| Atom | Shift | xx | yy | zz | yz | xz | xy |
| --- | --- | --- | --- | --- | --- | --- | --- |
| H1 | x | -1.9569 | -1.0028 | -5.9129 | -0.1875 | 1.0380 | 1.1928 |
| H1 | y | 0.4449 | 0.3735 | 2.0476 | 0.0224 | -0.5158 | -0.0138 |
| H1 | z | 2.0890 | 1.1499 | 4.1040 | 0.3645 | -1.4769 | -1.3967 |
| H2 | x | 1.9569 | 1.0028 | 5.9129 | -0.1875 | -1.0380 | 1.1928 |
| H2 | y | 0.4449 | 0.3735 | 2.0476 | -0.0224 | -0.5158 | 0.0138 |
| H2 | z | -2.0890 | -1.1499 | -4.1040 | 0.3645 | 1.4769 | -1.3967 |
| N1 | x | -0.6628 | 0.2253 | -1.4265 | -1.2725 | -0.7498 | -1.1657 |
| N1 | y | -0.4368 | 0.0719 | -1.1802 | 0.6651 | -0.5456 | 0.3861 |
| N1 | z | -0.9676 | 0.1828 | -2.2524 | -0.1842 | -0.9897 | -1.1396 |
| N2 | x | -1.4135 | 1.1068 | -5.4890 | 1.1925 | 3.8039 | -1.3173 |
| N2 | y | -0.2865 | -1.5229 | 2.7195 | -0.5097 | -2.1018 | 0.1587 |
| N2 | z | 0.1314 | -0.3893 | -0.4455 | 2.9357 | -1.0132 | 0.9764 |
| N3 | x | -0.8813 | 0.3811 | -2.0092 | -0.8990 | 1.6892 | -0.0589 |
| N3 | y | 0.6342 | -0.7748 | 3.4509 | 0.9241 | -2.5626 | 1.3690 |
| N3 | z | 1.4932 | 0.9320 | 0.2249 | 0.9152 | 0.2010 | 0.2510 |
| N4 | x | 1.4135 | -1.1068 | 5.4890 | 1.1925 | -3.8039 | -1.3173 |
| N4 | y | -0.2865 | -1.5229 | 2.7195 | 0.5097 | -2.1018 | -0.1587 |
| N4 | z | -0.1314 | 0.3893 | 0.4455 | 2.9357 | 1.0132 | 0.9764 |
| N5 | x | 1.8726 | -0.8322 | 2.1580 | -0.0899 | -0.3271 | 0.0175 |
| N5 | y | -1.0483 | 0.5558 | -0.1688 | 1.4912 | 0.4674 | -0.9507 |
| N5 | z | -1.8395 | 0.2732 | -1.4157 | -0.3794 | 0.2208 | -0.2036 |
| N6 | x | 0.6628 | -0.2253 | 1.4265 | -1.2725 | 0.7498 | -1.1657 |
| N6 | y | -0.4368 | 0.0719 | -1.1802 | -0.6651 | -0.5456 | -0.3861 |
| N6 | z | 0.9676 | -0.1828 | 2.2524 | -0.1842 | 0.9897 | -1.1396 |
| N7 | x | -0.6585 | -0.9970 | 0.0549 | 1.0036 | 0.2923 | -0.3207 |
| N7 | y | 0.3425 | 2.9926 | -0.0095 | -4.1900 | 0.3143 | -0.0777 |
| N7 | z | -1.6056 | 0.8863 | -0.3384 | -2.8514 | 0.0810 | -0.4896 |
| N8 | x | 0.6585 | 0.9970 | -0.0549 | 1.0036 | -0.2923 | -0.3207 |
| N8 | y | 0.3425 | 2.9926 | -0.0095 | 4.1900 | 0.3143 | 0.0777 |
| N8 | z | 1.6056 | -0.8863 | 0.3384 | -2.8514 | -0.0810 | -0.4896 |
| N9 | x | -1.8726 | 0.8322 | -2.1580 | -0.0899 | 0.3271 | 0.0175 |
| N9 | y | -1.0483 | 0.5558 | -0.1688 | -1.4912 | 0.4674 | 0.9507 |
| N9 | z | 1.8395 | -0.2732 | 1.4157 | -0.3794 | -0.2208 | -0.2036 |
| N10 | x | 2.3141 | -4.5947 | 5.1248 | 1.2777 | 3.2957 | 3.7167 |
| N10 | y | 0.4744 | -0.3905 | 0.1369 | -0.5159 | -0.8108 | 0.3787 |
| N10 | z | 0.0693 | -0.2782 | -0.8810 | -1.3638 | -0.1647 | 0.2062 |
| N11 | x | 0.8813 | -0.3811 | 2.0092 | -0.8990 | -1.6892 | -0.0589 |
| N11 | y | 0.6342 | -0.7748 | 3.4509 | -0.9241 | -2.5626 | -1.3690 |
| N11 | z | -1.4932 | -0.9320 | -0.2249 | 0.9152 | -0.2010 | 0.2510 |
| N12 | x | -2.3141 | 4.5947 | -5.1248 | 1.2777 | -3.2957 | 3.7167 |
| N12 | y | 0.4744 | -0.3905 | 0.1369 | 0.5159 | -0.8108 | -0.3787 |
| N12 | z | -0.0693 | 0.2782 | 0.8810 | -1.3638 | 0.1647 | 0.2062 |
| O1 | x | -1.5528 | -0.8309 | -1.4844 | -0.2708 | 0.6339 | -1.0014 |
| O1 | y | -1.7943 | -3.7860 | -1.3161 | 0.5497 | -1.0230 | -0.1924 |
| O1 | z | 0.5912 | -0.1826 | 0.6431 | -1.4930 | 0.3159 | 0.5725 |
| O2 | x | 0.4702 | 0.4034 | -0.9713 | -0.4965 | -1.0669 | -0.2787 |
| O2 | y | -1.8769 | -2.7436 | -3.8747 | 0.3614 | -0.7923 | 0.0172 |
| O2 | z | 0.3213 | -2.2363 | -4.2335 | 1.0561 | 0.4282 | 0.5336 |
| O3 | x | -0.3300 | -0.3582 | 1.0072 | -0.4826 | 0.9069 | -1.2309 |
| O3 | y | -1.7136 | -3.4656 | -1.6260 | 1.0205 | 0.5985 | -0.6755 |
| O3 | z | -0.2234 | 0.7616 | -0.3847 | -0.9767 | -1.1360 | -0.0682 |
| O4 | x | -0.8256 | 0.0360 | -0.6577 | -0.0030 | -1.1710 | -2.0964 |
| O4 | y | -2.2669 | -7.2915 | -4.0227 | -2.7581 | 0.6843 | 0.2056 |
| O4 | z | -1.2697 | 0.1388 | -2.4880 | -0.5050 | 0.2907 | 0.3579 |
| O5 | x | 2.3394 | 7.0397 | -0.2397 | 0.7842 | -1.6568 | -2.9720 |
| O5 | y | 0.2747 | -3.0590 | 1.9741 | -0.3989 | 0.2486 | 2.6789 |
| O5 | z | -0.7855 | -0.9924 | -1.5589 | -0.0848 | 1.0329 | 0.0996 |
| O6 | x | -4.6292 | -0.8832 | -1.8264 | 0.1227 | 2.2851 | -0.5195 |
| O6 | y | -0.7974 | -1.6902 | -2.3534 | 1.2415 | 0.7925 | -0.5243 |
| O6 | z | 2.5125 | 2.4315 | 4.0851 | -1.0411 | -1.0366 | 0.0774 |
| O7 | x | -5.0652 | -1.3301 | -1.9268 | 0.4095 | 1.0733 | -0.2058 |
| O7 | y | 0.1141 | 0.3477 | 0.6701 | 0.5158 | -0.0648 | -0.8217 |
| O7 | z | 1.8122 | 1.3786 | 4.8460 | 0.6658 | -1.7481 | 0.0122 |
| O8 | x | 3.5437 | 1.0275 | 3.9954 | -0.2361 | -0.3677 | -0.2473 |
| O8 | y | 0.3686 | 2.0197 | 0.1082 | -0.6998 | 0.9294 | 0.9891 |
| O8 | z | -0.4313 | 0.2819 | -1.5140 | 1.6778 | 0.1666 | -0.9400 |
| O9 | x | 3.6320 | 1.0085 | 3.1616 | -0.5904 | -2.3906 | -0.0119 |
| O9 | y | -0.5733 | -1.0874 | -2.4221 | -1.1658 | 0.4107 | 0.8100 |
| O9 | z | -2.8958 | -2.2976 | -5.4625 | -0.6731 | 0.8597 | 0.3904 |
| O10 | x | -3.0880 | -1.6606 | -1.5847 | -0.5739 | -0.7554 | 1.2770 |
| O10 | y | 1.4073 | 3.7044 | 1.9605 | -0.6835 | 0.6773 | -1.3105 |
| O10 | z | 0.4361 | -0.1846 | -0.4921 | 0.4178 | -0.9562 | -0.0744 |
| O11 | x | 2.7417 | 1.9364 | 0.6470 | 0.9355 | 2.3441 | 1.3500 |
| O11 | y | -0.1309 | 4.8962 | -0.9750 | 0.1395 | 1.0655 | 1.5782 |
| O11 | z | 0.0880 | -1.5331 | -0.0190 | 0.4473 | 0.9446 | 0.1332 |
| O12 | x | 0.6842 | 0.4115 | 1.4126 | -0.0101 | 1.0091 | -0.6869 |
| O12 | y | -1.9049 | -2.7253 | -3.0117 | 1.0086 | 0.9018 | -0.0310 |
| O12 | z | 0.9786 | 0.2419 | 3.1311 | -0.6188 | -0.8952 | -0.7765 |
| O13 | x | -2.1717 | -0.6234 | -0.1132 | 0.8053 | -0.7454 | 1.9114 |
| O13 | y | 2.4791 | 4.4584 | 1.1615 | -1.4647 | 0.5562 | -1.8584 |
| O13 | z | -1.0993 | -0.5117 | -0.5486 | 0.8306 | -0.6483 | 0.5469 |
| O14 | x | -3.6422 | -2.0387 | -3.7490 | -0.7704 | -0.4027 | 0.3568 |
| O14 | y | 0.1286 | -1.4507 | -0.6647 | -1.4472 | 1.1262 | -0.9528 |
| O14 | z | -1.7012 | -1.5916 | -3.0619 | -2.5094 | 0.6021 | -1.4941 |
| O15 | x | 3.8518 | 1.7325 | 1.9022 | 1.2237 | 1.9283 | 1.2659 |
| O15 | y | 1.3018 | 1.3436 | 0.6285 | 1.4005 | 0.5492 | 0.9930 |
| O15 | z | 2.0069 | 1.9037 | 5.9496 | 0.6789 | 1.5780 | 0.2325 |
| O16 | x | -2.7417 | -1.9364 | -0.6470 | 0.9355 | -2.3441 | 1.3500 |
| O16 | y | -0.1309 | 4.8962 | -0.9750 | -0.1395 | 1.0655 | -1.5782 |
| O16 | z | -0.0880 | 1.5331 | 0.0190 | 0.4473 | -0.9446 | 0.1332 |
| O17 | x | -0.4702 | -0.4034 | 0.9713 | -0.4965 | 1.0669 | -0.2787 |
| O17 | y | -1.8769 | -2.7436 | -3.8747 | -0.3614 | -0.7923 | -0.0172 |
| O17 | z | -0.3213 | 2.2363 | 4.2335 | 1.0561 | -0.4282 | 0.5336 |
| O18 | x | -0.9266 | -0.1856 | -1.8035 | 0.0357 | 1.3125 | 0.7096 |
| O18 | y | 0.9661 | 2.9215 | 3.0505 | 0.9116 | -0.8060 | -0.0009 |
| O18 | z | 1.3939 | 1.1523 | 5.8123 | 1.0405 | -0.9575 | 0.3241 |
| O19 | x | -6.0612 | -1.5261 | -4.0878 | -1.2423 | -1.9750 | -1.3227 |
| O19 | y | -1.8544 | -1.8838 | -0.9593 | -1.2066 | 0.4668 | -1.3253 |
| O19 | z | -2.3202 | -0.8209 | -3.7639 | -0.2146 | -1.3518 | 0.3635 |
| O20 | x | 5.0652 | 1.3301 | 1.9268 | 0.4095 | -1.0733 | -0.2058 |
| O20 | y | 0.1141 | 0.3477 | 0.6701 | -0.5158 | -0.0648 | 0.8217 |
| O20 | z | -1.8122 | -1.3786 | -4.8460 | 0.6658 | 1.7481 | 0.0122 |
| O21 | x | -2.3394 | -7.0397 | 0.2397 | 0.7842 | 1.6568 | -2.9720 |
| O21 | y | 0.2747 | -3.0590 | 1.9741 | 0.3989 | 0.2486 | -2.6789 |
| O21 | z | 0.7855 | 0.9924 | 1.5589 | -0.0848 | -1.0329 | 0.0996 |
| O22 | x | -0.6842 | -0.4115 | -1.4126 | -0.0101 | -1.0091 | -0.6869 |
| O22 | y | -1.9049 | -2.7253 | -3.0117 | -1.0086 | 0.9018 | 0.0310 |
| O22 | z | -0.9786 | -0.2419 | -3.1311 | -0.6188 | 0.8952 | -0.7765 |
| O23 | x | -3.8518 | -1.7325 | -1.9022 | 1.2237 | -1.9283 | 1.2659 |
| O23 | y | 1.3018 | 1.3436 | 0.6285 | -1.4005 | 0.5492 | -0.9930 |
| O23 | z | -2.0069 | -1.9037 | -5.9496 | 0.6789 | -1.5780 | 0.2325 |
| O24 | x | 0.3300 | 0.3582 | -1.0072 | -0.4826 | -0.9069 | -1.2309 |
| O24 | y | -1.7136 | -3.4656 | -1.6260 | -1.0205 | 0.5985 | 0.6755 |
| O24 | z | 0.2234 | -0.7616 | 0.3847 | -0.9767 | 1.1360 | -0.0682 |
| O25 | x | 6.0612 | 1.5261 | 4.0878 | -1.2423 | 1.9750 | -1.3227 |
| O25 | y | -1.8544 | -1.8838 | -0.9593 | 1.2066 | 0.4668 | 1.3253 |
| O25 | z | 2.3202 | 0.8209 | 3.7639 | -0.2146 | 1.3518 | 0.3635 |
| O26 | x | 0.5770 | 0.0874 | -1.4079 | 0.3411 | -1.3522 | 0.4112 |
| O26 | y | 2.3125 | 4.0218 | 1.8889 | -1.0800 | -0.7847 | 0.1389 |
| O26 | z | -0.7053 | -0.9312 | -1.5496 | 1.2672 | 1.0006 | 0.6061 |
| O27 | x | 0.8256 | -0.0360 | 0.6577 | -0.0030 | 1.1710 | -2.0964 |
| O27 | y | -2.2669 | -7.2915 | -4.0227 | 2.7581 | 0.6843 | -0.2056 |
| O27 | z | 1.2697 | -0.1388 | 2.4880 | -0.5050 | -0.2907 | 0.3579 |
| O28 | x | 3.0880 | 1.6606 | 1.5847 | -0.5739 | 0.7554 | 1.2770 |
| O28 | y | 1.4073 | 3.7044 | 1.9605 | 0.6835 | 0.6773 | 1.3105 |
| O28 | z | -0.4361 | 0.1846 | 0.4921 | 0.4178 | 0.9562 | -0.0744 |
| O29 | x | 0.9266 | 0.1856 | 1.8035 | 0.0357 | -1.3125 | 0.7096 |
| O29 | y | 0.9661 | 2.9215 | 3.0505 | -0.9116 | -0.8060 | 0.0009 |
| O29 | z | -1.3939 | -1.1523 | -5.8123 | 1.0405 | 0.9575 | 0.3241 |
| O30 | x | -0.5770 | -0.0874 | 1.4079 | 0.3411 | 1.3522 | 0.4112 |
| O30 | y | 2.3125 | 4.0218 | 1.8889 | 1.0800 | -0.7847 | -0.1389 |
| O30 | z | 0.7053 | 0.9312 | 1.5496 | 1.2672 | -1.0006 | 0.6061 |
| O31 | x | 2.1717 | 0.6234 | 0.1132 | 0.8053 | 0.7454 | 1.9114 |
| O31 | y | 2.4791 | 4.4584 | 1.1615 | 1.4647 | 0.5562 | 1.8584 |
| O31 | z | 1.0993 | 0.5117 | 0.5486 | 0.8306 | 0.6483 | 0.5469 |
| O32 | x | -3.5437 | -1.0275 | -3.9954 | -0.2361 | 0.3677 | -0.2473 |
| O32 | y | 0.3686 | 2.0197 | 0.1082 | 0.6998 | 0.9294 | -0.9891 |
| O32 | z | 0.4313 | -0.2819 | 1.5140 | 1.6778 | -0.1666 | -0.9400 |
| O33 | x | 2.6140 | 1.7124 | 4.8996 | -0.1981 | -0.8992 | -0.4850 |
| O33 | y | 1.4404 | 4.1596 | 2.8001 | -0.1937 | 1.6782 | -0.2277 |
| O33 | z | -0.1749 | 0.0559 | -0.4481 | 0.2281 | -0.0244 | 1.5536 |
| O34 | x | -2.6140 | -1.7124 | -4.8996 | -0.1981 | 0.8992 | -0.4850 |
| O34 | y | 1.4404 | 4.1596 | 2.8001 | 0.1937 | 1.6782 | 0.2277 |
| O34 | z | 0.1749 | -0.0559 | 0.4481 | 0.2281 | 0.0244 | 1.5536 |
| O35 | x | -3.6320 | -1.0085 | -3.1616 | -0.5904 | 2.3906 | -0.0119 |
| O35 | y | -0.5733 | -1.0874 | -2.4221 | 1.1658 | 0.4107 | -0.8100 |
| O35 | z | 2.8958 | 2.2976 | 5.4625 | -0.6731 | -0.8597 | 0.3904 |
| O36 | x | 1.5528 | 0.8309 | 1.4844 | -0.2708 | -0.6339 | -1.0014 |
| O36 | y | -1.7943 | -3.7860 | -1.3161 | -0.5497 | -1.0230 | 0.1924 |
| O36 | z | -0.5912 | 0.1826 | -0.6431 | -1.4930 | -0.3159 | 0.5725 |
| O37 | x | 4.6292 | 0.8832 | 1.8264 | 0.1227 | -2.2851 | -0.5195 |
| O37 | y | -0.7974 | -1.6902 | -2.3534 | -1.2415 | 0.7925 | 0.5243 |
| O37 | z | -2.5125 | -2.4315 | -4.0851 | -1.0411 | 1.0366 | 0.0774 |
| O38 | x | 3.6422 | 2.0387 | 3.7490 | -0.7704 | 0.4027 | 0.3568 |
| O38 | y | 0.1286 | -1.4507 | -0.6647 | 1.4472 | 1.1262 | 0.9528 |
| O38 | z | 1.7012 | 1.5916 | 3.0619 | -2.5094 | -0.6021 | -1.4941 |
| Na1 | x | 0.5289 | -0.3857 | 0.1537 | -0.3357 | -0.2989 | 0.0519 |
| Na1 | y | 0.1393 | -0.3282 | -0.0937 | -0.5428 | 0.1023 | 0.2180 |
| Na1 | z | -0.1131 | -0.1315 | 0.2765 | -0.0110 | 0.0208 | -0.2009 |
| Na2 | x | -0.2577 | -0.2916 | 0.0178 | -0.6744 | -0.3826 | -0.1902 |
| Na2 | y | 0.1761 | -0.0600 | -0.5560 | 0.2608 | 0.0956 | -0.1401 |
| Na2 | z | -0.2057 | -0.3599 | -0.1427 | -0.0874 | -0.0200 | 0.3101 |
| Na3 | x | 0.3798 | -0.0616 | 0.4645 | -0.1267 | 0.1484 | -0.0506 |
| Na3 | y | -0.0910 | -0.3756 | 0.4129 | -0.3915 | 0.4833 | 0.2208 |
| Na3 | z | 0.0402 | -0.0153 | -0.0557 | -0.2152 | -0.7729 | -0.2163 |
| Na4 | x | 0.2577 | 0.2916 | -0.0178 | -0.6744 | 0.3826 | -0.1902 |
| Na4 | y | 0.1761 | -0.0600 | -0.5560 | -0.2608 | 0.0956 | 0.1401 |
| Na4 | z | 0.2057 | 0.3599 | 0.1427 | -0.0874 | 0.0200 | 0.3101 |
| Na5 | x | -0.5289 | 0.3857 | -0.1537 | -0.3357 | 0.2989 | 0.0519 |
| Na5 | y | 0.1393 | -0.3282 | -0.0937 | 0.5428 | 0.1023 | -0.2180 |
| Na5 | z | 0.1131 | 0.1315 | -0.2765 | -0.0110 | -0.0208 | -0.2009 |
| Na6 | x | -0.3798 | 0.0616 | -0.4645 | -0.1267 | -0.1484 | -0.0506 |
| Na6 | y | -0.0910 | -0.3756 | 0.4129 | 0.3915 | 0.4833 | -0.2208 |
| Na6 | z | -0.0402 | 0.0153 | 0.0557 | -0.2152 | 0.7729 | -0.2163 |
| Hg1 | x | -0.3735 | -2.4707 | -0.2170 | -0.1085 | 0.4279 | 0.9800 |
| Hg1 | y | 1.1229 | 1.4982 | 0.3238 | -0.5863 | -0.8413 | -1.8620 |
| Hg1 | z | -0.8485 | 0.1873 | 1.4840 | 1.5940 | -0.0382 | -0.1614 |
| Hg2 | x | 0.0924 | -1.5652 | 0.0785 | 0.4367 | 0.0924 | 0.9211 |
| Hg2 | y | 0.6477 | -0.7301 | -0.0999 | 0.5268 | -1.2994 | 0.7589 |
| Hg2 | z | -0.1203 | 1.6617 | 0.4339 | -0.9106 | 0.9474 | -0.3859 |
| Hg3 | x | 0.3735 | 2.4707 | 0.2170 | -0.1085 | -0.4279 | 0.9800 |
| Hg3 | y | 1.1229 | 1.4982 | 0.3238 | 0.5863 | -0.8413 | 1.8620 |
| Hg3 | z | 0.8485 | -0.1873 | -1.4840 | 1.5940 | 0.0382 | -0.1614 |
| Hg4 | x | -0.0924 | 1.5652 | -0.0785 | 0.4367 | -0.0924 | 0.9211 |
| Hg4 | y | 0.6477 | -0.7301 | -0.0999 | -0.5268 | -1.2994 | -0.7589 |
| Hg4 | z | 0.1203 | -1.6617 | -0.4339 | -0.9106 | -0.9474 | -0.3859 |

Summing over the atoms with a mode's eigenvector, over the roots of the masses, gives its Raman tensor, in Å²/√amu. A degenerate mode has one for each partner.

| cm⁻¹ | Symmetry | xx | yy | zz | yz | xz | xy |
| --- | --- | --- | --- | --- | --- | --- | --- |
| 29.4 | B | 0.000 | 0.000 | 0.000 | -0.083 | 0.000 | -0.087 |
| 33.2 | A | -0.017 | -0.060 | 0.065 | 0.000 | 0.173 | 0.000 |
| 34.6 | A | -0.146 | 0.217 | 0.010 | 0.000 | 0.075 | 0.000 |
| 41.7 | B | 0.000 | 0.000 | 0.000 | -0.008 | 0.000 | 0.039 |
| 43.4 | A | 0.031 | -0.165 | 0.052 | 0.000 | 0.142 | 0.000 |
| 46.1 | B | 0.000 | 0.000 | 0.000 | 0.175 | 0.000 | -0.028 |
| 48.2 | A | -0.192 | -0.066 | 0.043 | 0.000 | -0.029 | 0.000 |
| 53.1 | A | 0.204 | -0.265 | 0.003 | 0.000 | -0.071 | 0.000 |
| 53.8 | B | 0.000 | 0.000 | 0.000 | 0.071 | 0.000 | 0.156 |
| 58.7 | A | -0.055 | 0.067 | 0.016 | 0.000 | 0.062 | 0.000 |
| 62.4 | B | 0.000 | 0.000 | 0.000 | -0.048 | 0.000 | -0.012 |
| 64.6 | A | 0.247 | -0.069 | -0.301 | 0.000 | -0.043 | 0.000 |
| 67.9 | B | 0.000 | 0.000 | 0.000 | 0.002 | 0.000 | -0.168 |
| 71.4 | A | -0.106 | -0.151 | -0.180 | 0.000 | 0.161 | 0.000 |
| 72.8 | B | 0.000 | 0.000 | 0.000 | 0.144 | 0.000 | 0.297 |
| 73.2 | A | 0.312 | -0.152 | 0.218 | 0.000 | 0.436 | 0.000 |
| 78.0 | A | 0.152 | -0.295 | -0.267 | 0.000 | 0.224 | 0.000 |
| 78.6 | B | 0.000 | 0.000 | 0.000 | 0.029 | 0.000 | -0.101 |
| 80.3 | B | 0.000 | 0.000 | 0.000 | -0.071 | 0.000 | 0.071 |
| 83.9 | A | 0.091 | -0.182 | 0.105 | 0.000 | -0.255 | 0.000 |
| 85.9 | B | 0.000 | 0.000 | 0.000 | 0.080 | 0.000 | -0.311 |
| 89.2 | A | -0.130 | -0.305 | -0.126 | 0.000 | 0.019 | 0.000 |
| 91.4 | B | 0.000 | 0.000 | 0.000 | 0.053 | 0.000 | -0.129 |
| 94.8 | B | 0.000 | 0.000 | 0.000 | -0.270 | 0.000 | 0.204 |
| 97.1 | B | 0.000 | 0.000 | 0.000 | -0.109 | 0.000 | 0.062 |
| 97.3 | A | -0.157 | -0.112 | 0.395 | 0.000 | 0.069 | 0.000 |
| 101.2 | A | -0.109 | 0.526 | -0.016 | 0.000 | -0.147 | 0.000 |
| 101.4 | B | 0.000 | 0.000 | 0.000 | -0.054 | 0.000 | 0.238 |
| 103.0 | A | -0.330 | -0.125 | 0.335 | 0.000 | -0.130 | 0.000 |
| 103.1 | B | 0.000 | 0.000 | 0.000 | -0.147 | 0.000 | 0.248 |
| 105.0 | A | -0.179 | 0.409 | 0.052 | 0.000 | 0.022 | 0.000 |
| 108.8 | A | -0.021 | -0.153 | 0.006 | 0.000 | -0.188 | 0.000 |
| 110.0 | B | 0.000 | 0.000 | 0.000 | -0.012 | 0.000 | -0.035 |
| 112.2 | A | -0.156 | 0.158 | 0.121 | 0.000 | -0.023 | 0.000 |
| 113.8 | B | 0.000 | 0.000 | 0.000 | 0.111 | 0.000 | 0.196 |
| 115.5 | A | 0.634 | -0.378 | 0.115 | 0.000 | -0.253 | 0.000 |
| 118.5 | A | 0.200 | 0.231 | -0.487 | 0.000 | -0.178 | 0.000 |
| 120.5 | B | 0.000 | 0.000 | 0.000 | 0.284 | 0.000 | 0.181 |
| 121.9 | A | 0.111 | 0.073 | -0.385 | 0.000 | 0.067 | 0.000 |
| 124.0 | B | 0.000 | 0.000 | 0.000 | -0.252 | 0.000 | 0.191 |
| 124.1 | A | -0.104 | -0.301 | -0.545 | 0.000 | -0.051 | 0.000 |
| 127.0 | B | 0.000 | 0.000 | 0.000 | -0.121 | 0.000 | 0.116 |
| 129.5 | A | -0.319 | 0.413 | 0.055 | 0.000 | -0.308 | 0.000 |
| 129.8 | B | 0.000 | 0.000 | 0.000 | 0.311 | 0.000 | -0.016 |
| 131.3 | B | 0.000 | 0.000 | 0.000 | -0.049 | 0.000 | 0.112 |
| 132.6 | A | 0.039 | 0.166 | -0.135 | 0.000 | 0.068 | 0.000 |
| 134.6 | B | 0.000 | 0.000 | 0.000 | -0.267 | 0.000 | -0.302 |
| 135.0 | A | -0.122 | -0.421 | 0.079 | 0.000 | 0.131 | 0.000 |
| 137.0 | B | 0.000 | 0.000 | 0.000 | -0.037 | 0.000 | -0.016 |
| 140.8 | A | 0.419 | 0.806 | -0.794 | 0.000 | -0.175 | 0.000 |
| 142.2 | A | -0.012 | 0.001 | -0.039 | 0.000 | 0.358 | 0.000 |
| 142.6 | A | -0.096 | 0.468 | 0.084 | 0.000 | -0.388 | 0.000 |
| 146.7 | B | 0.000 | 0.000 | 0.000 | -0.338 | 0.000 | -0.061 |
| 146.8 | B | 0.000 | 0.000 | 0.000 | -0.292 | 0.000 | -0.128 |
| 147.3 | A | 0.318 | -0.421 | 0.116 | 0.000 | 0.119 | 0.000 |
| 149.7 | A | 0.238 | -0.128 | 0.205 | 0.000 | -0.101 | 0.000 |
| 153.4 | A | -0.328 | 0.049 | 0.594 | 0.000 | -0.306 | 0.000 |
| 154.1 | B | 0.000 | 0.000 | 0.000 | -0.218 | 0.000 | -0.034 |
| 154.5 | B | 0.000 | 0.000 | 0.000 | -0.074 | 0.000 | 0.396 |
| 158.4 | A | 0.472 | -0.416 | -0.499 | 0.000 | -0.196 | 0.000 |
| 159.3 | B | 0.000 | 0.000 | 0.000 | -0.013 | 0.000 | -0.124 |
| 161.5 | B | 0.000 | 0.000 | 0.000 | 0.158 | 0.000 | 0.164 |
| 162.5 | A | 0.076 | 0.125 | 0.361 | 0.000 | 0.343 | 0.000 |
| 166.1 | B | 0.000 | 0.000 | 0.000 | -0.092 | 0.000 | 0.342 |
| 169.0 | B | 0.000 | 0.000 | 0.000 | 0.253 | 0.000 | 0.454 |
| 169.4 | A | 0.599 | -0.362 | 0.133 | 0.000 | -0.155 | 0.000 |
| 171.4 | B | 0.000 | 0.000 | 0.000 | -0.093 | 0.000 | -0.303 |
| 172.3 | A | 0.140 | 0.229 | -0.474 | 0.000 | -0.308 | 0.000 |
| 174.5 | A | 0.351 | 0.260 | -0.627 | 0.000 | -0.165 | 0.000 |
| 175.6 | B | 0.000 | 0.000 | 0.000 | -0.335 | 0.000 | -0.178 |
| 179.8 | B | 0.000 | 0.000 | 0.000 | 0.468 | 0.000 | 0.212 |
| 185.1 | B | 0.000 | 0.000 | 0.000 | 0.015 | 0.000 | -0.172 |
| 186.8 | A | 0.130 | 0.378 | 0.313 | 0.000 | 0.041 | 0.000 |
| 187.6 | B | 0.000 | 0.000 | 0.000 | -0.192 | 0.000 | 0.045 |
| 188.7 | A | -0.317 | 0.090 | -0.085 | 0.000 | 0.303 | 0.000 |
| 190.5 | A | 0.550 | -0.773 | -0.216 | 0.000 | -0.348 | 0.000 |
| 193.1 | B | 0.000 | 0.000 | 0.000 | 0.163 | 0.000 | 0.196 |
| 196.7 | B | 0.000 | 0.000 | 0.000 | 0.103 | 0.000 | -0.330 |
| 200.3 | A | -0.034 | -0.146 | -0.709 | 0.000 | -0.090 | 0.000 |
| 203.1 | B | 0.000 | 0.000 | 0.000 | 0.109 | 0.000 | -0.438 |
| 203.8 | A | -0.005 | 0.569 | 0.160 | 0.000 | 0.059 | 0.000 |
| 208.0 | B | 0.000 | 0.000 | 0.000 | 0.051 | 0.000 | -0.358 |
| 209.6 | A | 0.276 | -0.137 | 0.351 | 0.000 | 0.189 | 0.000 |
| 214.4 | A | 0.183 | -0.427 | 0.479 | 0.000 | -0.130 | 0.000 |
| 214.5 | B | 0.000 | 0.000 | 0.000 | 0.254 | 0.000 | 0.152 |
| 218.7 | B | 0.000 | 0.000 | 0.000 | 0.206 | 0.000 | -0.425 |
| 223.9 | A | -0.638 | 0.512 | -0.594 | 0.000 | -0.065 | 0.000 |
| 229.9 | A | 0.281 | 0.226 | 0.443 | 0.000 | -0.215 | 0.000 |
| 230.7 | B | 0.000 | 0.000 | 0.000 | -0.283 | 0.000 | -0.176 |
| 231.5 | B | 0.000 | 0.000 | 0.000 | -0.087 | 0.000 | 0.344 |
| 241.4 | A | -0.745 | -0.237 | 0.041 | 0.000 | -0.142 | 0.000 |
| 247.2 | A | -0.198 | -0.174 | -0.666 | 0.000 | 0.159 | 0.000 |
| 251.4 | B | 0.000 | 0.000 | 0.000 | -0.102 | 0.000 | 0.258 |
| 251.8 | A | -0.634 | -0.427 | -0.848 | 0.000 | -0.326 | 0.000 |
| 262.5 | A | 0.529 | 0.277 | 1.072 | 0.000 | -0.248 | 0.000 |
| 263.0 | B | 0.000 | 0.000 | 0.000 | -0.081 | 0.000 | 0.018 |
| 267.0 | B | 0.000 | 0.000 | 0.000 | -0.042 | 0.000 | -0.255 |
| 272.3 | B | 0.000 | 0.000 | 0.000 | -0.229 | 0.000 | 0.178 |
| 272.4 | A | -0.101 | -0.866 | -0.102 | 0.000 | -0.338 | 0.000 |
| 281.6 | B | 0.000 | 0.000 | 0.000 | -0.118 | 0.000 | -0.151 |
| 291.1 | A | 1.039 | 0.744 | 1.247 | 0.000 | 0.318 | 0.000 |
| 389.4 | B | 0.000 | 0.000 | 0.000 | -0.110 | 0.000 | 0.039 |
| 391.1 | A | 0.843 | 0.956 | 1.786 | 0.000 | -0.183 | 0.000 |
| 448.1 | B | 0.000 | 0.000 | 0.000 | -0.105 | 0.000 | -0.164 |
| 449.2 | A | -0.084 | -1.008 | -0.648 | 0.000 | -0.555 | 0.000 |
| 712.6 | A | 0.054 | 0.384 | 0.026 | 0.000 | 0.099 | 0.000 |
| 712.8 | B | 0.000 | 0.000 | 0.000 | 0.125 | 0.000 | -0.248 |
| 714.1 | B | 0.000 | 0.000 | 0.000 | 0.179 | 0.000 | -0.120 |
| 714.4 | A | 0.323 | 0.301 | 0.355 | 0.000 | -0.360 | 0.000 |
| 721.0 | B | 0.000 | 0.000 | 0.000 | -0.278 | 0.000 | -0.234 |
| 721.3 | A | -0.132 | -1.062 | 0.517 | 0.000 | 0.036 | 0.000 |
| 721.8 | B | 0.000 | 0.000 | 0.000 | 0.112 | 0.000 | -0.337 |
| 721.9 | A | 0.391 | -0.131 | -0.156 | 0.000 | 0.338 | 0.000 |
| 726.1 | B | 0.000 | 0.000 | 0.000 | -0.387 | 0.000 | -0.067 |
| 726.2 | A | -0.202 | -0.588 | -0.291 | 0.000 | -0.408 | 0.000 |
| 730.8 | B | 0.000 | 0.000 | 0.000 | 0.515 | 0.000 | 0.508 |
| 731.1 | A | -0.354 | -0.690 | 0.025 | 0.000 | 0.211 | 0.000 |
| 740.5 | B | 0.000 | 0.000 | 0.000 | 0.174 | 0.000 | -0.239 |
| 740.8 | A | 0.231 | 0.408 | -0.157 | 0.000 | -0.130 | 0.000 |
| 741.8 | B | 0.000 | 0.000 | 0.000 | 0.009 | 0.000 | 0.080 |
| 742.6 | A | -0.191 | 0.386 | 0.118 | 0.000 | -0.177 | 0.000 |
| 749.3 | B | 0.000 | 0.000 | 0.000 | -0.258 | 0.000 | 0.018 |
| 749.5 | A | 0.331 | 0.273 | 0.040 | 0.000 | 0.207 | 0.000 |
| 754.8 | B | 0.000 | 0.000 | 0.000 | 0.115 | 0.000 | -0.134 |
| 754.9 | A | 0.157 | -0.462 | -0.395 | 0.000 | -0.366 | 0.000 |
| 756.1 | A | 0.716 | 0.953 | 1.468 | 0.000 | -0.001 | 0.000 |
| 756.5 | B | 0.000 | 0.000 | 0.000 | -0.107 | 0.000 | -0.098 |
| 757.3 | A | 0.945 | 0.702 | 0.335 | 0.000 | 0.059 | 0.000 |
| 757.5 | B | 0.000 | 0.000 | 0.000 | 0.086 | 0.000 | -0.022 |
| 799.7 | B | 0.000 | 0.000 | 0.000 | -0.148 | 0.000 | 0.038 |
| 799.7 | A | -0.017 | 0.231 | -0.074 | 0.000 | 0.127 | 0.000 |
| 800.2 | A | -0.206 | 0.133 | 0.427 | 0.000 | 0.073 | 0.000 |
| 801.6 | B | 0.000 | 0.000 | 0.000 | 0.329 | 0.000 | 0.115 |
| 809.6 | B | 0.000 | 0.000 | 0.000 | 0.194 | 0.000 | -0.232 |
| 809.8 | A | -0.563 | -0.512 | -0.269 | 0.000 | 0.137 | 0.000 |
| 810.5 | B | 0.000 | 0.000 | 0.000 | 0.000 | 0.000 | -0.047 |
| 810.8 | A | -0.101 | -0.050 | 0.077 | 0.000 | 0.001 | 0.000 |
| 818.7 | A | -0.081 | 0.068 | -0.062 | 0.000 | 0.138 | 0.000 |
| 818.7 | B | 0.000 | 0.000 | 0.000 | -0.145 | 0.000 | -0.256 |
| 819.7 | A | 0.139 | -0.025 | -0.088 | 0.000 | -0.018 | 0.000 |
| 820.2 | B | 0.000 | 0.000 | 0.000 | -0.120 | 0.000 | 0.085 |
| 839.5 | B | 0.000 | 0.000 | 0.000 | 0.001 | 0.000 | -0.003 |
| 841.4 | A | -0.107 | 0.155 | 0.004 | 0.000 | 0.701 | 0.000 |
| 1046.8 | A | -0.291 | 1.019 | 2.104 | 0.000 | -0.110 | 0.000 |
| 1048.7 | B | 0.000 | 0.000 | 0.000 | 0.379 | 0.000 | 0.589 |
| 1069.6 | B | 0.000 | 0.000 | 0.000 | 0.423 | 0.000 | -0.372 |
| 1069.7 | A | -0.770 | 0.199 | -0.415 | 0.000 | 0.129 | 0.000 |
| 1071.0 | B | 0.000 | 0.000 | 0.000 | 0.370 | 0.000 | 0.672 |
| 1071.4 | A | -1.268 | -1.390 | -0.785 | 0.000 | -0.390 | 0.000 |
| 1072.4 | B | 0.000 | 0.000 | 0.000 | 1.042 | 0.000 | -0.741 |
| 1072.5 | A | 1.636 | 2.307 | 2.423 | 0.000 | -0.928 | 0.000 |
| 1082.3 | B | 0.000 | 0.000 | 0.000 | 0.853 | 0.000 | 0.140 |
| 1082.3 | A | 1.677 | 1.769 | 1.802 | 0.000 | 0.789 | 0.000 |
| 1082.9 | B | 0.000 | 0.000 | 0.000 | 0.359 | 0.000 | 1.063 |
| 1083.3 | A | 1.285 | 1.362 | 1.692 | 0.000 | 0.567 | 0.000 |
| 1083.9 | B | 0.000 | 0.000 | 0.000 | -0.128 | 0.000 | -0.021 |
| 1084.2 | A | 2.812 | 3.128 | 2.566 | 0.000 | -0.708 | 0.000 |
| 1302.0 | A | 0.448 | 1.971 | -1.734 | 0.000 | 0.405 | 0.000 |
| 1312.6 | B | 0.000 | 0.000 | 0.000 | 0.348 | 0.000 | 0.530 |
| 1315.8 | A | 0.315 | -0.122 | -0.153 | 0.000 | 0.946 | 0.000 |
| 1317.0 | B | 0.000 | 0.000 | 0.000 | 1.249 | 0.000 | 0.226 |
| 1323.4 | A | -0.630 | -0.513 | -1.865 | 0.000 | 1.114 | 0.000 |
| 1340.2 | B | 0.000 | 0.000 | 0.000 | -0.038 | 0.000 | -0.488 |
| 1345.3 | A | -0.069 | -0.001 | 0.232 | 0.000 | -0.037 | 0.000 |
| 1347.2 | B | 0.000 | 0.000 | 0.000 | 0.405 | 0.000 | -0.844 |
| 1352.6 | A | 0.058 | 0.202 | -0.408 | 0.000 | -0.828 | 0.000 |
| 1364.9 | B | 0.000 | 0.000 | 0.000 | -0.029 | 0.000 | 0.057 |
| 1369.7 | A | 1.652 | 0.868 | 1.422 | 0.000 | -0.134 | 0.000 |
| 1381.1 | B | 0.000 | 0.000 | 0.000 | 0.078 | 0.000 | 0.639 |
| 1438.7 | A | -0.915 | 0.108 | -1.837 | 0.000 | 0.427 | 0.000 |
| 1439.0 | B | 0.000 | 0.000 | 0.000 | -0.233 | 0.000 | -0.067 |
| 1440.9 | A | -0.746 | -0.351 | -0.754 | 0.000 | 1.387 | 0.000 |
| 1455.3 | A | -0.243 | 0.136 | 0.287 | 0.000 | -1.639 | 0.000 |
| 1456.5 | B | 0.000 | 0.000 | 0.000 | -0.473 | 0.000 | -0.761 |
| 1464.1 | A | -0.222 | 1.830 | -0.695 | 0.000 | 0.178 | 0.000 |
| 1466.6 | B | 0.000 | 0.000 | 0.000 | 0.605 | 0.000 | -0.599 |
| 1472.6 | B | 0.000 | 0.000 | 0.000 | 0.803 | 0.000 | -0.055 |
| 1480.1 | A | -0.202 | 0.050 | -1.326 | 0.000 | 0.988 | 0.000 |
| 1489.0 | A | 2.154 | -1.437 | 3.379 | 0.000 | 0.618 | 0.000 |
| 1493.4 | B | 0.000 | 0.000 | 0.000 | -0.351 | 0.000 | 1.210 |
| 1501.2 | B | 0.000 | 0.000 | 0.000 | -2.303 | 0.000 | -1.013 |
| 3471.7 | A | 4.041 | 2.183 | 10.445 | 0.000 | -2.536 | 0.000 |
| 3473.7 | B | 0.000 | 0.000 | 0.000 | 0.535 | 0.000 | -2.512 |

### The lines of a powder

A powder sees only a tensor's mean a and its anisotropy γ, summed in squares over any partners. The activity, here for each primitive cell, is 45a² + 7γ², and the depolarisation ratio is 3γ²/(45a² + 4γ²), which is 0.75 unless the mode keeps the whole symmetry. For the strongest line, at 1084 cm⁻¹ (A), a² = 8.0396 and γ² = 1.7431 Å⁴/amu, so 45a² + 7γ² = 373.99. A line's area is the activity times (ν₀ − ν)⁴ (n + 1)/ν, where ν₀ is the laser's 18,797 cm⁻¹ and n is the mode's occupation, here 0.006 at 300 K. These modes include polar ones. Light that is sent straight back makes a wave along its own path, whose field mixes those modes and moves some of their scattering to other frequencies. So the waves were found for 300 directions, and each one's scattering was shared among the modes that it is made of, with a weight of 1/(1 + (Δ/15 cm⁻¹)⁴) for its distance Δ from each. That usually lowers a polar line's activity, and mixing can raise it. The depolarisation ratios are those of the plain tensors. For this line the activity that is seen becomes 352.89. As the share of the light that is sent straight back, this line's is 25.1 × 10⁻⁹ per cm and steradian.

| cm⁻¹ | Symmetry | a² | γ² | Activity (Å⁴/amu) | Activity seen | Depolarisation | Area (strongest = 100) | Kinetic energy and motion |
| --- | --- | --- | --- | --- | --- | --- | --- | --- |
| 29.4 | B | 0 | 0.0431 | 0.302 | 0.296 | 0.75 | 29.5 | Hg 80% |
| 33.2 | A | 0 | 0.102 | 0.716 | 0.753 | 0.75 | 59.2 | Hg 74%, O 19% |
| 34.6 | A | 0.0007 | 0.116 | 0.847 | 0.816 | 0.70 | 59.3 | Hg 83% |
| 41.7 | B | 0 | 0.0047 | 0.0329 | 0.0339 | 0.75 | 1.7 | Hg 71%, O 22% |
| 43.4 | A | 0.0007 | 0.104 | 0.759 | 0.740 | 0.69 | 34.9 | Hg 59%, O 29% |
| 46.1 | B | 0 | 0.0947 | 0.663 | 0.632 | 0.75 | 26.5 | Hg 48%, O 43% |
| 48.2 | A | 0.0051 | 0.0440 | 0.538 | 0.566 | 0.32 | 21.8 | Hg 49%, O 41% |
| 53.1 | A | 0.0004 | 0.181 | 1.28 | 1.29 | 0.73 | 41.3 | O 45%, Na 26%, Hg 23% |
| 53.8 | B | 0 | 0.0883 | 0.618 | 0.524 | 0.75 | 16.4 | O 53%, Hg 35% |
| 58.7 | A | 0.0001 | 0.0229 | 0.164 | 0.251 | 0.72 | 6.7 | O 61%, Hg 20% |
| 62.4 | B | 0 | 0.0075 | 0.0522 | 0.0962 | 0.75 | 2.3 | O 57%, Hg 22% |
| 64.6 | A | 0.0017 | 0.233 | 1.71 | 1.66 | 0.69 | 36.8 | O 51%, Hg 29% |
| 67.9 | B | 0 | 0.0852 | 0.596 | 0.609 | 0.75 | 12.3 | O 41%, Na 32%, Hg 19% |
| 71.4 | A | 0.0212 | 0.0817 | 1.53 | 1.63 | 0.19 | 30.1 | Hg 51%, O 36% |
| 72.8 | B | 0 | 0.326 | 2.28 | 2.60 | 0.75 | 46.3 | O 72%; shifts NO₃ groups |
| 73.2 | A | 0.0159 | 0.749 | 5.96 | 4.47 | 0.61 | 78.8 | O 66%; shifts NO₃ groups |
| 78.0 | A | 0.0187 | 0.339 | 3.21 | 2.90 | 0.46 | 45.5 | O 64%; shifts NO₃ groups |
| 78.6 | B | 0 | 0.0329 | 0.230 | 0.966 | 0.75 | 14.9 | Hg 47%, O 42% |
| 80.3 | B | 0 | 0.0303 | 0.212 | 1.07 | 0.75 | 15.8 | O 53%, Hg 29% |
| 83.9 | A | 0 | 0.274 | 1.92 | 1.77 | 0.75 | 24.2 | O 69%; shifts NO₃ groups |
| 85.9 | B | 0 | 0.308 | 2.16 | 2.53 | 0.75 | 33.2 | O 60%, Hg 17% |
| 89.2 | A | 0.0350 | 0.0325 | 1.80 | 1.86 | 0.06 | 22.7 | O 67% |
| 91.4 | B | 0 | 0.0580 | 0.406 | 1.36 | 0.75 | 15.9 | O 69%; shifts NO₃ groups |
| 94.8 | B | 0 | 0.343 | 2.40 | 1.61 | 0.75 | 17.6 | O 77% |
| 97.1 | B | 0 | 0.0476 | 0.333 | 0.596 | 0.75 | 6.3 | O 64%, Hg 17% |
| 97.3 | A | 0.0018 | 0.297 | 2.16 | 1.42 | 0.70 | 14.9 | O 68%; shifts NO₃ groups |
| 101.2 | A | 0.0179 | 0.417 | 3.72 | 3.74 | 0.51 | 36.4 | O 68%, Na 18% |
| 101.4 | B | 0 | 0.179 | 1.25 | 1.21 | 0.75 | 11.8 | O 70%; shifts NO₃ groups |
| 103.0 | A | 0.0016 | 0.399 | 2.86 | 2.70 | 0.72 | 25.5 | O 69%; shifts NO₃ groups |
| 103.1 | B | 0 | 0.249 | 1.74 | 1.76 | 0.75 | 16.6 | O 80%; shifts NO₃ groups |
| 105.0 | A | 0.0089 | 0.264 | 2.25 | 2.14 | 0.54 | 19.5 | O 69%; shifts NO₃ groups |
| 108.8 | A | 0.0032 | 0.128 | 1.04 | 1.11 | 0.59 | 9.5 | O 74%, Na 15% |
| 110.0 | B | 0 | 0.0040 | 0.0283 | 0.418 | 0.75 | 3.5 | O 73% |
| 112.2 | A | 0.0017 | 0.0901 | 0.707 | 0.648 | 0.62 | 5.3 | O 86%; turns NO₃ groups |
| 113.8 | B | 0 | 0.152 | 1.06 | 1.09 | 0.75 | 8.6 | O 82% |
| 115.5 | A | 0.0153 | 0.961 | 7.42 | 6.36 | 0.64 | 49.0 | O 76%; shifts NO₃ groups |
| 118.5 | A | 0.0003 | 0.588 | 4.13 | 3.46 | 0.75 | 25.4 | O 73%, Na 16% |
| 120.5 | B | 0 | 0.341 | 2.39 | 2.11 | 0.75 | 15.1 | O 70%, Na 16% |
| 121.9 | A | 0.0045 | 0.242 | 1.89 | 2.10 | 0.62 | 14.7 | O 75% |
| 124.0 | B | 0 | 0.300 | 2.10 | 3.12 | 0.75 | 21.2 | O 68%, Na 17%; shifts NO₃ groups |
| 124.1 | A | 0.100 | 0.154 | 5.59 | 5.09 | 0.09 | 34.5 | O 66%, Na 21% |
| 127.0 | B | 0 | 0.0842 | 0.589 | 1.62 | 0.75 | 10.6 | O 68%, Na 19% |
| 129.5 | A | 0.0024 | 0.686 | 4.91 | 4.09 | 0.72 | 25.8 | O 65%, Na 21% |
| 129.8 | B | 0 | 0.291 | 2.04 | 2.30 | 0.75 | 14.4 | O 79% |
| 131.3 | B | 0 | 0.0447 | 0.313 | 1.02 | 0.75 | 6.3 | O 73% |
| 132.6 | A | 0.0005 | 0.0822 | 0.599 | 0.831 | 0.70 | 5.0 | O 83%; turns NO₃ groups |
| 134.6 | B | 0 | 0.487 | 3.41 | 2.61 | 0.75 | 15.4 | O 85%; turns NO₃ groups |
| 135.0 | A | 0.0239 | 0.241 | 2.77 | 2.66 | 0.35 | 15.6 | O 57%, Na 24% |
| 137.0 | B | 0 | 0.0049 | 0.0342 | 0.865 | 0.75 | 4.9 | O 76% |
| 140.8 | A | 0.0206 | 2.18 | 16.2 | 12.6 | 0.68 | 68.3 | O 68%, Na 24% |
| 142.2 | A | 0.0003 | 0.386 | 2.71 | 3.80 | 0.74 | 20.3 | O 81% |
| 142.6 | A | 0.0231 | 0.701 | 5.94 | 6.07 | 0.55 | 32.3 | O 84%; turns NO₃ groups |
| 146.7 | B | 0 | 0.354 | 2.48 | 2.67 | 0.75 | 13.5 | O 79% |
| 146.8 | B | 0 | 0.305 | 2.14 | 2.13 | 0.75 | 10.8 | O 78% |
| 147.3 | A | 0 | 0.480 | 3.36 | 3.36 | 0.75 | 16.9 | O 80%; turns NO₃ groups |
| 149.7 | A | 0.0110 | 0.153 | 1.57 | 2.14 | 0.41 | 10.5 | O 78% |
| 153.4 | A | 0.0110 | 0.927 | 6.98 | 5.81 | 0.66 | 27.3 | O 78% |
| 154.1 | B | 0 | 0.146 | 1.02 | 2.21 | 0.75 | 10.3 | O 76%, Na 17%; turns NO₃ groups |
| 154.5 | B | 0 | 0.487 | 3.41 | 3.08 | 0.75 | 14.3 | O 64%, Na 28% |
| 158.4 | A | 0.0218 | 0.984 | 7.87 | 5.33 | 0.60 | 23.7 | O 75% |
| 159.3 | B | 0 | 0.0470 | 0.329 | 2.18 | 0.75 | 9.6 | O 73%, Na 21%; turns NO₃ groups |
| 161.5 | B | 0 | 0.155 | 1.08 | 1.45 | 0.75 | 6.2 | O 62%, Na 29% |
| 162.5 | A | 0.0350 | 0.423 | 4.54 | 5.35 | 0.39 | 22.7 | O 62%, Na 29% |
| 166.1 | B | 0 | 0.376 | 2.63 | 4.50 | 0.75 | 18.4 | O 76%, Na 19%; turns NO₃ groups |
| 169.0 | B | 0 | 0.810 | 5.67 | 3.89 | 0.75 | 15.5 | O 80%; turns NO₃ groups |
| 169.4 | A | 0.0152 | 0.764 | 6.03 | 6.13 | 0.61 | 24.3 | O 82% |
| 171.4 | B | 0 | 0.302 | 2.12 | 3.54 | 0.75 | 13.7 | O 71%, Na 21% |
| 172.3 | A | 0.0012 | 0.723 | 5.12 | 4.71 | 0.74 | 18.2 | O 86%; turns NO₃ groups |
| 174.5 | A | 0 | 0.956 | 6.70 | 5.94 | 0.75 | 22.4 | O 64%, Na 31% |
| 175.6 | B | 0 | 0.432 | 3.02 | 2.75 | 0.75 | 10.3 | O 80%; turns NO₃ groups |
| 179.8 | B | 0 | 0.791 | 5.53 | 4.92 | 0.75 | 17.7 | O 80% |
| 185.1 | B | 0 | 0.0897 | 0.628 | 0.633 | 0.75 | 2.2 | O 54%, Na 36% |
| 186.8 | A | 0.0747 | 0.0547 | 3.74 | 3.73 | 0.05 | 12.6 | O 68%, Na 23% |
| 187.6 | B | 0 | 0.117 | 0.819 | 1.16 | 0.75 | 3.9 | O 66%, Na 30% |
| 188.7 | A | 0.0108 | 0.401 | 3.29 | 3.41 | 0.57 | 11.3 | O 58%, Na 37% |
| 190.5 | A | 0.0214 | 1.69 | 12.8 | 12.3 | 0.66 | 40.0 | O 76%, Na 17%; turns NO₃ groups |
| 193.1 | B | 0 | 0.195 | 1.36 | 1.44 | 0.75 | 4.6 | O 53%, Na 40% |
| 196.7 | B | 0 | 0.359 | 2.51 | 2.92 | 0.75 | 9.0 | O 58%, Na 35% |
| 200.3 | A | 0.0877 | 0.417 | 6.86 | 6.08 | 0.22 | 18.3 | O 67%, Na 30% |
| 203.1 | B | 0 | 0.612 | 4.28 | 3.80 | 0.75 | 11.1 | O 66%, Na 27% |
| 203.8 | A | 0.0583 | 0.273 | 4.53 | 4.44 | 0.22 | 13.0 | O 54%, Na 39% |
| 208.0 | B | 0 | 0.391 | 2.74 | 3.67 | 0.75 | 10.4 | O 62%, Na 31% |
| 209.6 | A | 0.0266 | 0.315 | 3.40 | 3.76 | 0.38 | 10.5 | O 51%, Na 44% |
| 214.4 | A | 0.0062 | 0.690 | 5.11 | 4.77 | 0.68 | 12.8 | O 65%, Na 28% |
| 214.5 | B | 0 | 0.263 | 1.84 | 2.30 | 0.75 | 6.2 | O 79%; turns NO₃ groups |
| 218.7 | B | 0 | 0.670 | 4.69 | 3.67 | 0.75 | 9.5 | Na 47%, O 44% |
| 223.9 | A | 0.0576 | 1.29 | 11.6 | 11.6 | 0.50 | 29.0 | O 49%, Na 44% |
| 229.9 | A | 0.100 | 0.176 | 5.74 | 4.53 | 0.10 | 10.9 | Na 52%, O 43% |
| 230.7 | B | 0 | 0.333 | 2.33 | 2.97 | 0.75 | 7.1 | O 51%, Na 42% |
| 231.5 | B | 0 | 0.378 | 2.65 | 2.39 | 0.75 | 5.7 | Na 61%, O 35% |
| 241.4 | A | 0.0983 | 0.538 | 8.19 | 9.36 | 0.25 | 20.8 | O 71%, Na 20% |
| 247.2 | A | 0.120 | 0.306 | 7.52 | 7.85 | 0.14 | 16.8 | O 68%, Na 21% |
| 251.4 | B | 0 | 0.231 | 1.62 | 1.60 | 0.75 | 3.3 | O 82%; turns NO₃ groups, stretching Hg–O |
| 251.8 | A | 0.405 | 0.451 | 21.4 | 16.3 | 0.07 | 33.9 | O 75% |
| 262.5 | A | 0.392 | 0.680 | 22.4 | 18.8 | 0.10 | 36.6 | Na 53%, O 43% |
| 263.0 | B | 0 | 0.0208 | 0.145 | 3.98 | 0.75 | 7.7 | O 56%, Na 32% |
| 267.0 | B | 0 | 0.200 | 1.40 | 1.95 | 0.75 | 3.7 | O 57%, Na 32% |
| 272.3 | B | 0 | 0.252 | 1.76 | 3.15 | 0.75 | 5.8 | O 80%; shifts OH groups |
| 272.4 | A | 0.127 | 0.928 | 12.2 | 9.85 | 0.30 | 18.1 | O 82% |
| 281.6 | B | 0 | 0.110 | 0.771 | 1.49 | 0.75 | 2.6 | O 72%, Na 17% |
| 291.1 | A | 1.02 | 0.495 | 49.3 | 48.6 | 0.03 | 80.8 | O 65%, Na 25% |
| 389.4 | B | 0 | 0.0408 | 0.286 | 11.9 | 0.75 | 12.8 | O 89%; shifts OH groups, stretching Hg–O |
| 391.1 | A | 1.43 | 0.895 | 70.6 | 58.3 | 0.04 | 62.8 | O 89%; shifts OH groups, stretching Hg–O |
| 448.1 | B | 0 | 0.114 | 0.796 | 6.63 | 0.75 | 5.9 | O 89%; shifts OH groups, stretching Hg–O |
| 449.2 | A | 0.336 | 1.57 | 26.2 | 20.5 | 0.22 | 18.1 | O 88%; shifts OH groups, stretching Hg–O |
| 712.6 | A | 0.0239 | 0.148 | 2.11 | 2.16 | 0.27 | 1.0 | O 94%; bends NO₃ groups |
| 712.8 | B | 0 | 0.231 | 1.62 | 1.58 | 0.75 | 0.8 | O 94%; bends NO₃ groups |
| 714.1 | B | 0 | 0.139 | 0.976 | 0.975 | 0.75 | 0.5 | O 93%; bends NO₃ groups |
| 714.4 | A | 0.107 | 0.391 | 7.54 | 7.52 | 0.18 | 3.6 | O 93%; bends NO₃ groups |
| 721.0 | B | 0 | 0.397 | 2.78 | 3.19 | 0.75 | 1.5 | O 92%; bends NO₃ groups |
| 721.3 | A | 0.0509 | 1.89 | 15.5 | 15.1 | 0.58 | 7.2 | O 91%; bends NO₃ groups |
| 721.8 | B | 0 | 0.379 | 2.65 | 2.75 | 0.75 | 1.3 | O 94%; bends NO₃ groups |
| 721.9 | A | 0.0012 | 0.628 | 4.45 | 4.42 | 0.73 | 2.1 | O 94%; bends NO₃ groups |
| 726.1 | B | 0 | 0.462 | 3.24 | 3.76 | 0.75 | 1.8 | O 93%; bends NO₃ groups |
| 726.2 | A | 0.130 | 0.621 | 10.2 | 9.69 | 0.22 | 4.6 | O 93%; bends NO₃ groups |
| 730.8 | B | 0 | 1.57 | 11.0 | 10.6 | 0.75 | 5.0 | O 94%; bends NO₃ groups |
| 731.1 | A | 0.115 | 0.518 | 8.82 | 9.19 | 0.21 | 4.3 | O 93%; bends NO₃ groups |
| 740.5 | B | 0 | 0.262 | 1.83 | 1.88 | 0.75 | 0.9 | O 94%; bends NO₃ groups |
| 740.8 | A | 0.0259 | 0.301 | 3.27 | 3.21 | 0.38 | 1.5 | O 94%; bends NO₃ groups |
| 741.8 | B | 0 | 0.0197 | 0.138 | 0.129 | 0.75 | 0.1 | O 94%; bends NO₃ groups |
| 742.6 | A | 0.0108 | 0.344 | 2.89 | 2.93 | 0.55 | 1.3 | O 94%; bends NO₃ groups |
| 749.3 | B | 0 | 0.200 | 1.40 | 1.38 | 0.75 | 0.6 | O 94%; bends NO₃ groups |
| 749.5 | A | 0.0461 | 0.199 | 3.47 | 3.48 | 0.21 | 1.6 | O 94%; bends NO₃ groups |
| 754.8 | B | 0 | 0.0938 | 0.657 | 1.04 | 0.75 | 0.5 | O 93%; bends NO₃ groups |
| 754.9 | A | 0.0545 | 0.748 | 7.69 | 7.58 | 0.41 | 3.4 | O 93%; bends NO₃ groups |
| 756.1 | A | 1.09 | 0.444 | 52.3 | 51.4 | 0.03 | 23.0 | O 92%; bends NO₃ groups |
| 756.5 | B | 0 | 0.0633 | 0.443 | 0.874 | 0.75 | 0.4 | O 92%; bends NO₃ groups |
| 757.3 | A | 0.437 | 0.293 | 21.7 | 21.6 | 0.04 | 9.6 | O 94%; bends NO₃ groups |
| 757.5 | B | 0 | 0.0237 | 0.166 | 0.250 | 0.75 | 0.1 | O 94%; bends NO₃ groups |
| 799.7 | B | 0 | 0.0698 | 0.489 | 0.681 | 0.75 | 0.3 | N 73%, O 23%; bends NO₃ groups |
| 799.7 | A | 0.0022 | 0.127 | 0.988 | 0.948 | 0.63 | 0.4 | N 77%, O 23%; bends NO₃ groups |
| 800.2 | A | 0.0140 | 0.317 | 2.85 | 2.81 | 0.50 | 1.2 | N 74%, O 25%; bends NO₃ groups |
| 801.6 | B | 0 | 0.364 | 2.55 | 2.43 | 0.75 | 1.0 | N 77%, O 23%; bends NO₃ groups |
| 809.6 | B | 0 | 0.275 | 1.92 | 2.89 | 0.75 | 1.2 | N 76%, O 23%; bends NO₃ groups |
| 809.8 | A | 0.201 | 0.130 | 9.94 | 8.55 | 0.04 | 3.5 | N 77%, O 23%; bends NO₃ groups |
| 810.5 | B | 0 | 0.0067 | 0.0468 | 0.307 | 0.75 | 0.1 | N 75%, O 22%; bends NO₃ groups |
| 810.8 | A | 0.0006 | 0.0252 | 0.204 | 0.282 | 0.59 | 0.1 | N 75%, O 22%; bends NO₃ groups |
| 818.7 | A | 0.0006 | 0.0768 | 0.565 | 0.843 | 0.69 | 0.3 | N 76%, O 23%; bends NO₃ groups |
| 818.7 | B | 0 | 0.260 | 1.82 | 1.52 | 0.75 | 0.6 | N 76%, O 23%; bends NO₃ groups |
| 819.7 | A | 0.0001 | 0.0421 | 0.298 | 0.326 | 0.73 | 0.1 | N 76%, O 24%; bends NO₃ groups |
| 820.2 | B | 0 | 0.0649 | 0.454 | 0.514 | 0.75 | 0.2 | N 76%, O 24%; bends NO₃ groups |
| 839.5 | B | 0 | 0 | 0.0003 | 0.651 | 0.75 | 0.3 | H 85%; turns OH groups |
| 841.4 | A | 0.0003 | 1.53 | 10.7 | 9.86 | 0.75 | 3.8 | H 88%; turns OH groups |
| 1046.8 | A | 0.891 | 4.35 | 70.6 | 70.9 | 0.23 | 21.0 | H 57%, O 39%; turns OH groups |
| 1048.7 | B | 0 | 1.47 | 10.3 | 11.2 | 0.75 | 3.3 | H 54%, O 42%; turns OH groups |
| 1069.6 | B | 0 | 0.950 | 6.65 | 6.83 | 0.75 | 2.0 | O 61%, H 36%; stretches N–O symmetrically |
| 1069.7 | A | 0.108 | 0.771 | 10.3 | 15.5 | 0.29 | 4.5 | O 79%, H 18%; stretches N–O symmetrically |
| 1071.0 | B | 0 | 1.77 | 12.4 | 20.1 | 0.75 | 5.8 | O 96%; stretches N–O symmetrically |
| 1071.4 | A | 1.32 | 0.763 | 64.6 | 47.3 | 0.04 | 13.6 | O 95%; stretches N–O symmetrically |
| 1072.4 | B | 0 | 4.90 | 34.3 | 69.8 | 0.75 | 20.1 | O 93%; stretches N–O symmetrically |
| 1072.5 | A | 4.50 | 3.13 | 225 | 193 | 0.04 | 55.3 | O 80%, H 17%; stretches N–O symmetrically |
| 1082.3 | B | 0 | 2.24 | 15.7 | 36.6 | 0.75 | 10.4 | O 99%; stretches N–O symmetrically |
| 1082.3 | A | 3.06 | 1.88 | 151 | 131 | 0.04 | 37.1 | O 99%; stretches N–O symmetrically |
| 1082.9 | B | 0 | 3.78 | 26.4 | 30.0 | 0.75 | 8.5 | O 99%; stretches N–O symmetrically |
| 1083.3 | A | 2.09 | 1.11 | 102 | 97.9 | 0.03 | 27.8 | O 99%; stretches N–O symmetrically |
| 1083.9 | B | 0 | 0.0501 | 0.351 | 20.9 | 0.75 | 5.9 | O 99%; stretches N–O symmetrically |
| 1084.2 | A | 8.04 | 1.74 | 374 | 353 | 0.01 | 100.0 | O 99%; stretches N–O symmetrically |
| 1302.0 | A | 0.0521 | 10.9 | 78.6 | 82.3 | 0.71 | 18.4 | N 70%, O 30%; stretches N–O out of phase |
| 1312.6 | B | 0 | 1.21 | 8.44 | 13.8 | 0.75 | 3.1 | N 67%, O 32%; stretches N–O out of phase |
| 1315.8 | A | 0.0002 | 2.89 | 20.2 | 17.6 | 0.75 | 3.9 | N 70%, O 30%; stretches N–O out of phase |
| 1317.0 | B | 0 | 4.83 | 33.8 | 24.2 | 0.75 | 5.3 | N 70%, O 29%; stretches N–O out of phase |
| 1323.4 | A | 1.00 | 5.40 | 83.0 | 44.4 | 0.24 | 9.7 | N 68%, O 31%; stretches N–O out of phase |
| 1340.2 | B | 0 | 0.719 | 5.03 | 6.64 | 0.75 | 1.4 | N 69%, O 31%; stretches N–O out of phase |
| 1345.3 | A | 0.0029 | 0.0785 | 0.681 | 15.9 | 0.53 | 3.4 | N 71%, O 29%; stretches N–O out of phase |
| 1347.2 | B | 0 | 2.63 | 18.4 | 16.1 | 0.75 | 3.5 | N 69%, O 31%; stretches N–O out of phase |
| 1352.6 | A | 0.0024 | 2.36 | 16.6 | 16.5 | 0.74 | 3.5 | N 70%, O 30%; stretches N–O out of phase |
| 1364.9 | B | 0 | 0.0122 | 0.0854 | 14.8 | 0.75 | 3.1 | N 70%, O 30%; stretches N–O out of phase |
| 1369.7 | A | 1.73 | 0.540 | 81.5 | 54.0 | 0.02 | 11.3 | N 69%, O 31%; stretches N–O out of phase |
| 1381.1 | B | 0 | 1.24 | 8.70 | 9.00 | 0.75 | 1.9 | N 70%, O 30%; stretches N–O out of phase |
| 1438.7 | A | 0.777 | 3.39 | 58.6 | 56.9 | 0.21 | 11.2 | N 70%, O 30%; stretches N–O out of phase |
| 1439.0 | B | 0 | 0.176 | 1.23 | 19.5 | 0.75 | 3.8 | N 70%, O 30%; stretches N–O out of phase |
| 1440.9 | A | 0.381 | 5.93 | 58.6 | 37.0 | 0.44 | 7.2 | N 70%, O 30%; stretches N–O out of phase |
| 1455.3 | A | 0.0036 | 8.28 | 58.1 | 58.0 | 0.75 | 11.2 | N 69%, O 31%; stretches N–O out of phase |
| 1456.5 | B | 0 | 2.41 | 16.8 | 17.2 | 0.75 | 3.3 | N 70%, O 30%; stretches N–O out of phase |
| 1464.1 | A | 0.0924 | 5.50 | 42.6 | 42.8 | 0.63 | 8.2 | N 70%, O 29%; stretches N–O out of phase |
| 1466.6 | B | 0 | 2.17 | 15.2 | 19.7 | 0.75 | 3.8 | N 70%, O 30%; stretches N–O out of phase |
| 1472.6 | B | 0 | 1.94 | 13.6 | 17.7 | 0.75 | 3.4 | N 70%, O 30%; stretches N–O out of phase |
| 1480.1 | A | 0.242 | 4.54 | 42.7 | 44.5 | 0.47 | 8.4 | N 70%, O 30%; stretches N–O out of phase |
| 1489.0 | A | 1.86 | 19.9 | 223 | 154 | 0.37 | 28.8 | N 70%, O 30%; stretches N–O out of phase |
| 1493.4 | B | 0 | 4.76 | 33.3 | 72.0 | 0.75 | 13.4 | N 70%, O 30%; stretches N–O out of phase |
| 1501.2 | B | 0 | 19.0 | 133 | 108 | 0.75 | 20.0 | N 70%, O 30%; stretches N–O out of phase |
| 3471.7 | A | 30.9 | 75.7 | 1919 | 1815 | 0.13 | 89.5 | H 94%; stretches O–H |
| 3473.7 | B | 0 | 19.8 | 139 | 240 | 0.75 | 11.8 | H 94%; stretches O–H |

The Raman tensors are static ones, which hold for a laser well below the crystal's electronic transitions. On its k-mesh, r²SCAN+rVV10 gives a gap of 3.01 eV and a smallest direct gap of 3.03 eV. The r²SCAN run for the field gives a gap of 3.03 eV on its own mesh. HSE06 gives 4.42 eV, on the mesh of its run in a field. The laser's 2.33 eV is 0.68 eV below the smallest calculated gap, where the approach to resonance can already strengthen some lines more than others.

These gaps are only a guide to where absorption starts, since semilocal functionals tend to make gaps too small, a k-mesh can miss the band edges, and excitons are left out. The modes' frequencies and symmetries don't depend on the laser, but the strengths are those of scattering far from resonance, and a spectrum measured with this laser may have different ones.

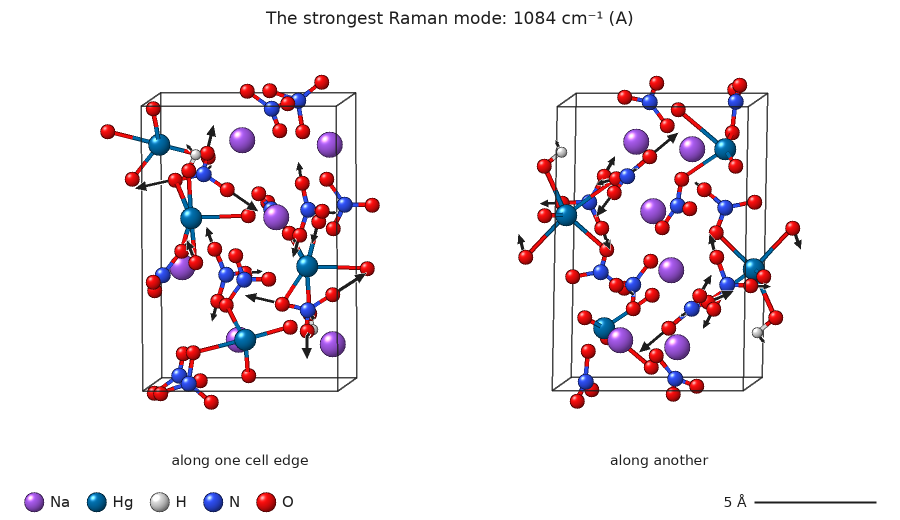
The strongest Raman mode of polymorph F1 of Na3Hg2HN6O19, at 1084 cm⁻¹ (A). Its kinetic energy and motion: O 99%; stretches N–O symmetrically. The arrows give the atoms' displacements, much enlarged and seen along two edges of the cell. Those under 15% of the largest are left out.

With each line a Lorentzian of 6 cm⁻¹, an assumed width, the spectrum's peaks are as follows, in % of the tallest.

| cm⁻¹ | Height |
| --- | --- |
| 34 | 71.3 |
| 46 | 45.0 |
| 53 | 45.8 |
| 73 | 99.7 |
| 85 | 52.3 |
| 102 | 64.8 |
| 116 | 55.6 |
| 124 | 61.5 |
| 130 | 52.4 |
| 135 | 48.0 |
| 142 | 78.8 |
| 154 | 48.6 |
| 158 | 43.1 |
| 170 | 50.1 |
| 190 | 39.3 |
| 203 | 26.8 |
| 208 | 21.5 |
| 214 | 20.0 |
| 224 | 23.2 |
| 230 | 19.0 |
| 242 | 18.1 |
| 252 | 27.4 |
| 262 | 28.9 |
| 272 | 18.0 |
| 291 | 45.0 |
| 391 | 39.5 |
| 449 | 12.9 |
| 714 | 4.5 |
| 722 | 8.6 |
| 726 | 7.3 |
| 730 | 7.2 |
| 742 | 3.5 |
| 756 | 19.5 |
| 801 | 1.9 |
| 810 | 3.0 |
| 818 | 1.1 |
| 841 | 2.3 |
| 1047 | 14.1 |
| 1072 | 59.0 |
| 1084 | 100.0 |
| 1302 | 10.5 |
| 1316 | 6.8 |
| 1323 | 6.6 |
| 1346 | 4.3 |
| 1352 | 3.2 |
| 1370 | 6.9 |
| 1381 | 1.7 |
| 1439 | 11.5 |
| 1456 | 9.0 |
| 1464 | 7.5 |
| 1472 | 4.5 |
| 1480 | 7.4 |
| 1489 | 19.4 |
| 1501 | 12.9 |
| 3472 | 52.8 |

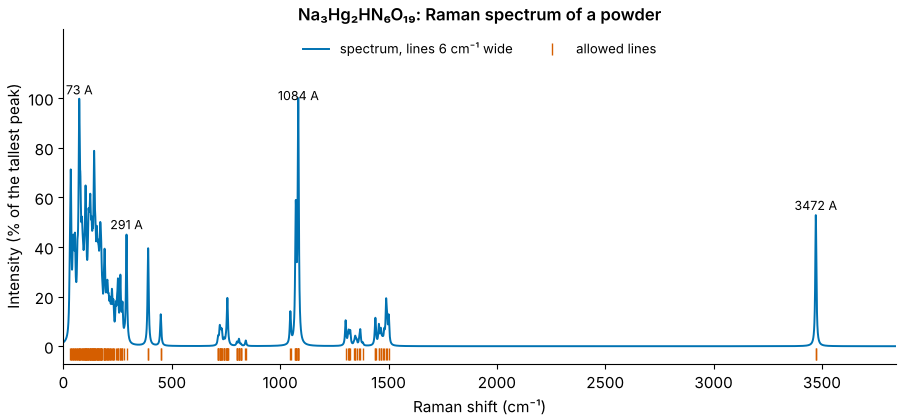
The Stokes Raman spectrum of a powder of polymorph F1 of Na3Hg2HN6O19, for a laser at 532 nm and 300 K, with resonance left out, with an assumed width of 6 cm⁻¹. The ticks mark every real line that symmetry allows.

### Error bars

The program's bound of 0.183 Å² is 3% of the largest slope, 7.29 Å². An area goes as a slope's square, so the strongest lines' areas are within about 6%, and weak lines' less well.

The error bars are numerical, and rounded up. They leave out the functional's own error, which is usually the larger, and all effects of temperature.

```
Our DFT code, r²SCAN, the Raman tensors by third-order perturbation theory: 62 atoms (P2_1 at rest), 2×2×2 k-points, 500 eV, 160 s on one NVIDIA GB200 GPU
```

### Limits

The polarisability is the static one. Widths are assumed, and overtones and longitudinal lines are left out.

## The vibrations under pressure: polymorph F1 of Na3Hg2HN6O19

The state of this polymorph that was run is F1-1.

The modes are from r²SCAN+rVV10, in our DFT code.

Pressure shortens bonds and usually raises their frequencies, and a mode that falls instead may point to a coming distortion. The elastic constants and the atoms' shifts under strain, from strained cells, gave the cell and the atoms for a small pressure of each sign. Each of those cells then had its force constants calculated as the relaxed one had, by displacements of 0.015 Å in r²SCAN+rVV10, in our DFT code.

### The squeezed cell

Its vectors, as rows in Å, are:

```
 7.8715   0.0000  -0.0110
 0.0000   8.0458   0.0000
-0.2982   0.0000  11.7085
```

It returned this stress in GPa, positive in tension:

```
-0.3165   0.0000  -0.0069
 0.0000  -0.3086   0.0000
-0.0069   0.0000  -0.3184
```

So its pressure is +0.3153 GPa from the relaxed cell's -0.0008, at a volume -1.20% from it. The largest force left on an atom is 19.9 meV/Å. Its displaced cells returned these forces in eV/Å, with the shifts in Å:

```
at rest
H1 -0.00199 0.00096 0.00227
H2 0.00199 0.00096 -0.00227
N1 -0.00252 0.00035 -0.00081
N2 0.00188 0.00080 -0.00236
N3 0.00098 0.00658 -0.00625
N4 -0.00188 0.00080 0.00236
N5 0.00186 -0.00325 0.00516
N6 0.00252 0.00035 0.00081
N7 -0.00050 0.00147 -0.00030
N8 0.00050 0.00147 0.00030
N9 -0.00186 -0.00325 -0.00516
N10 0.00005 -0.00113 -0.00364
N11 -0.00098 0.00658 0.00625
N12 -0.00005 -0.00113 0.00364
O1 -0.00086 0.00105 0.00043
O2 -0.00026 -0.00116 0.00418
O3 0.00761 0.01271 -0.00291
O4 0.00004 0.00234 -0.00002
O5 -0.00394 0.00092 0.00104
O6 0.00919 0.00465 -0.01034
O7 0.00930 -0.00301 -0.00975
O8 -0.00136 -0.00170 0.00083
O9 -0.00117 -0.00019 0.00473
O10 0.00286 -0.00132 0.00124
O11 -0.00131 -0.00118 -0.00094
O12 -0.00028 0.00693 -0.00550
O13 0.00766 -0.01826 0.00201
O14 0.00029 -0.00026 0.00176
O15 -0.00095 0.00035 -0.00186
O16 0.00131 -0.00118 0.00094
O17 0.00026 -0.00116 -0.00418
O18 0.00062 -0.00439 -0.00302
O19 0.00296 0.00247 0.00460
O20 -0.00930 -0.00301 0.00975
O21 0.00394 0.00092 -0.00104
O22 0.00028 0.00693 0.00550
O23 0.00095 0.00035 0.00186
O24 -0.00761 0.01271 0.00291
O25 -0.00296 0.00247 -0.00460
O26 -0.00208 -0.00643 0.00174
O27 -0.00004 0.00234 0.00002
O28 -0.00286 -0.00132 -0.00124
O29 -0.00062 -0.00439 0.00302
O30 0.00208 -0.00643 -0.00174
O31 -0.00766 -0.01826 -0.00201
O32 0.00136 -0.00170 -0.00083
O33 0.00119 -0.00120 -0.00145
O34 -0.00119 -0.00120 0.00145
O35 0.00117 -0.00019 -0.00473
O36 0.00086 0.00105 -0.00043
O37 -0.00919 0.00465 0.01034
O38 -0.00029 -0.00026 -0.00176
Na1 -0.00042 0.00072 -0.00016
Na2 -0.00025 -0.00043 -0.00141
Na3 -0.00079 0.00035 0.00047
Na4 0.00025 -0.00043 0.00141
Na5 0.00042 0.00072 0.00016
Na6 0.00079 0.00035 -0.00047
Hg1 0.00225 -0.00070 0.00065
Hg2 0.00082 0.00198 0.00060
Hg3 -0.00225 -0.00070 -0.00065
Hg4 -0.00082 0.00198 -0.00060

H1 moved by 0.01500 0.00000 -0.00002
H1 -0.40055 0.11108 0.28646
H2 0.00163 0.00098 -0.00200
N1 0.00054 -0.00088 0.00042
N2 -0.00067 0.00215 -0.00548
N3 0.00140 0.00620 -0.00694
N4 -0.00600 -0.00087 0.00330
N5 0.00709 -0.00475 0.00615
N6 0.00361 -0.00098 0.00237
N7 -0.00090 0.00173 0.00242
N8 0.00589 0.02330 -0.01446
N9 -0.00138 -0.00338 -0.00558
N10 -0.00001 -0.00200 -0.00511
N11 -0.00094 0.00593 0.00504
N12 0.00252 -0.00052 0.00275
O1 -0.00170 0.00212 -0.00001
O2 -0.00060 -0.00028 0.00236
O3 0.00751 0.01265 -0.00275
O4 -0.00091 -0.00471 0.00106
O5 -0.00395 0.00100 0.00148
O6 0.00886 0.00468 -0.00977
O7 0.00867 -0.00299 -0.00998
O8 -0.00188 -0.00202 0.00177
O9 -0.00098 -0.00010 0.00657
O10 0.00085 0.00007 0.00024
O11 0.00109 0.00184 -0.00012
O12 -0.00121 0.00715 -0.00542
O13 0.00635 -0.01820 0.00194
O14 0.00127 0.00035 0.00250
O15 -0.00299 0.00021 -0.00312
O16 0.00256 -0.00187 0.00183
O17 -0.00232 -0.00373 0.00554
O18 0.00115 -0.00489 -0.00410
O19 0.00325 0.00278 0.00536
O20 -0.00972 -0.00296 0.01001
O21 0.00247 -0.00074 -0.00088
O22 -0.00017 0.00729 0.00648
O23 0.00022 0.00067 0.00094
O24 -0.00783 0.01391 0.00075
O25 -0.00364 0.00264 -0.00474
O26 -0.00207 -0.00668 0.00057
O27 0.00021 0.00264 -0.00115
O28 -0.00337 -0.00136 -0.00153
O29 -0.00148 -0.01361 0.01629
O30 0.00196 -0.00623 -0.00144
O31 -0.00764 -0.01800 -0.00165
O32 0.00104 -0.00186 -0.00041
O33 0.39534 -0.11270 -0.29290
O34 -0.00086 -0.00092 0.00220
O35 0.00258 0.00022 -0.00600
O36 -0.00046 0.00137 -0.00079
O37 -0.00941 0.00501 0.01104
O38 -0.00039 -0.00192 0.00194
Na1 0.00037 0.00141 -0.00100
Na2 -0.00004 -0.00035 -0.00166
Na3 0.00015 0.00136 0.00132
Na4 0.00048 -0.00097 0.00160
Na5 0.00565 0.00269 -0.00001
Na6 0.00116 0.00047 -0.00050
Hg1 0.00199 -0.00072 -0.00087
Hg2 0.00618 -0.00473 0.00076
Hg3 -0.00983 0.00327 0.00093
Hg4 -0.00012 -0.00128 -0.00404

H1 moved by -0.01500 0.00000 0.00002
H1 0.37481 -0.09863 -0.25236
H2 0.00235 0.00093 -0.00254
N1 -0.00558 0.00151 -0.00210
N2 0.00444 -0.00058 0.00081
N3 0.00054 0.00700 -0.00555
N4 0.00231 0.00249 0.00142
N5 -0.00349 -0.00170 0.00408
N6 0.00141 0.00171 -0.00078
N7 -0.00009 0.00125 -0.00312
N8 -0.00503 -0.02107 0.01528
N9 -0.00235 -0.00310 -0.00471
N10 0.00012 -0.00024 -0.00214
N11 -0.00103 0.00725 0.00750
N12 -0.00267 -0.00176 0.00456
O1 0.00000 -0.00006 0.00089
O2 0.00008 -0.00205 0.00606
O3 0.00773 0.01277 -0.00308
O4 0.00098 0.00959 -0.00107
O5 -0.00393 0.00083 0.00058
O6 0.00954 0.00462 -0.01093
O7 0.00995 -0.00303 -0.00950
O8 -0.00083 -0.00137 -0.00013
O9 -0.00135 -0.00029 0.00286
O10 0.00486 -0.00267 0.00227
O11 -0.00374 -0.00421 -0.00178
O12 0.00068 0.00668 -0.00560
O13 0.00902 -0.01837 0.00203
O14 -0.00070 -0.00089 0.00100
O15 0.00109 0.00050 -0.00059
O16 0.00004 -0.00047 0.00003
O17 0.00294 0.00151 -0.01411
O18 0.00008 -0.00390 -0.00191
O19 0.00266 0.00215 0.00381
O20 -0.00887 -0.00307 0.00949
O21 0.00543 0.00259 -0.00121
O22 0.00075 0.00654 0.00450
O23 0.00170 0.00002 0.00281
O24 -0.00742 0.01149 0.00509
O25 -0.00227 0.00231 -0.00445
O26 -0.00210 -0.00618 0.00293
O27 -0.00029 0.00200 0.00122
O28 -0.00235 -0.00129 -0.00095
O29 0.00042 0.00500 -0.01115
O30 0.00220 -0.00663 -0.00205
O31 -0.00767 -0.01853 -0.00238
O32 0.00169 -0.00156 -0.00128
O33 -0.37123 0.09963 0.26126
O34 -0.00153 -0.00149 0.00068
O35 -0.00027 -0.00062 -0.00345
O36 0.00221 0.00075 -0.00003
O37 -0.00895 0.00427 0.00961
O38 -0.00021 0.00142 -0.00548
Na1 -0.00123 0.00002 0.00070
Na2 -0.00047 -0.00052 -0.00115
Na3 -0.00174 -0.00069 -0.00040
Na4 0.00002 0.00012 0.00123
Na5 -0.00475 -0.00119 0.00028
Na6 0.00041 0.00022 -0.00043
Hg1 0.00252 -0.00068 0.00221
Hg2 -0.00468 0.00893 0.00023
Hg3 0.00540 -0.00462 -0.00191
Hg4 -0.00154 0.00533 0.00293

H1 moved by 0.00000 0.01500 0.00000
H1 0.10419 -0.07817 -0.06821
H2 0.00196 0.00096 -0.00217
N1 -0.00315 0.00118 -0.00097
N2 0.00274 0.00027 -0.00103
N3 0.00099 0.00659 -0.00635
N4 -0.00129 0.00144 0.00284
N5 0.00299 -0.01076 0.00496
N6 0.00198 0.00042 0.00061
N7 -0.00061 0.00400 -0.00159
N8 0.00139 -0.01412 -0.00352
N9 -0.00200 -0.00316 -0.00496
N10 -0.00026 -0.00048 -0.00283
N11 -0.00111 0.00666 0.00677
N12 0.00052 -0.00145 0.00433
O1 -0.00075 0.00095 0.00050
O2 -0.00034 -0.00399 0.00489
O3 0.00763 0.01271 -0.00302
O4 -0.00036 0.00794 0.00236
O5 -0.00373 0.00074 0.00087
O6 0.00933 0.00470 -0.01063
O7 0.00861 -0.00201 -0.00879
O8 -0.00144 -0.00179 0.00029
O9 -0.00117 -0.00024 0.00395
O10 0.00366 -0.00170 0.00157
O11 -0.00100 -0.00133 -0.00059
O12 -0.00110 0.00682 -0.00488
O13 0.00640 -0.01835 0.00310
O14 0.00036 -0.00022 0.00168
O15 -0.00053 0.00024 -0.00164
O16 0.00092 -0.00087 0.00060
O17 0.00111 0.00122 -0.00755
O18 0.00093 -0.00519 -0.00307
O19 0.00280 0.00221 0.00417
O20 -0.00919 -0.00304 0.00961
O21 0.00372 0.00217 -0.00040
O22 0.00043 0.00683 0.00514
O23 0.00105 0.00030 0.00209
O24 -0.01103 0.01541 0.00211
O25 -0.00307 0.00335 -0.00478
O26 -0.00087 -0.00349 0.00176
O27 -0.00037 0.00054 0.00031
O28 -0.00250 -0.00137 -0.00130
O29 -0.00108 0.01004 0.00417
O30 0.00214 -0.00651 -0.00184
O31 -0.00762 -0.01825 -0.00213
O32 0.00176 -0.00198 -0.00134
O33 -0.09508 0.05965 0.06195
O34 -0.00121 -0.00126 0.00111
O35 0.00102 -0.00061 -0.00461
O36 0.00071 0.00100 -0.00064
O37 -0.00916 0.00475 0.01056
O38 -0.00018 0.00029 -0.00319
Na1 -0.00057 0.00063 0.00001
Na2 -0.00027 -0.00037 -0.00136
Na3 -0.00030 0.00096 0.00010
Na4 0.00024 -0.00053 0.00138
Na5 0.00424 0.00052 -0.00074
Na6 0.00081 0.00023 -0.00025
Hg1 0.00230 -0.00069 0.00105
Hg2 -0.01339 0.01609 0.00560
Hg3 -0.00114 -0.00265 0.00345
Hg4 -0.00102 0.00275 0.00054

H1 moved by 0.00000 -0.01500 0.00000
H1 -0.10491 0.07534 0.06970
H2 0.00201 0.00095 -0.00235
N1 -0.00189 -0.00047 -0.00064
N2 0.00105 0.00130 -0.00366
N3 0.00096 0.00663 -0.00618
N4 -0.00248 0.00014 0.00187
N5 0.00078 0.00425 0.00536
N6 0.00306 0.00025 0.00104
N7 -0.00039 -0.00104 0.00103
N8 -0.00029 0.01736 0.00392
N9 -0.00171 -0.00333 -0.00534
N10 0.00035 -0.00177 -0.00444
N11 -0.00085 0.00649 0.00573
N12 -0.00062 -0.00080 0.00294
O1 -0.00097 0.00116 0.00036
O2 -0.00021 0.00166 0.00345
O3 0.00760 0.01271 -0.00280
O4 0.00045 -0.00337 -0.00246
O5 -0.00414 0.00109 0.00121
O6 0.00906 0.00460 -0.01005
O7 0.00999 -0.00401 -0.01072
O8 -0.00129 -0.00162 0.00138
O9 -0.00116 -0.00015 0.00549
O10 0.00206 -0.00097 0.00090
O11 -0.00159 -0.00102 -0.00126
O12 0.00053 0.00702 -0.00610
O13 0.00895 -0.01823 0.00091
O14 0.00025 -0.00028 0.00185
O15 -0.00138 0.00044 -0.00210
O16 0.00168 -0.00147 0.00128
O17 -0.00057 -0.00357 -0.00075
O18 0.00032 -0.00360 -0.00298
O19 0.00312 0.00272 0.00502
O20 -0.00941 -0.00299 0.00989
O21 0.00416 -0.00032 -0.00164
O22 0.00014 0.00702 0.00587
O23 0.00086 0.00039 0.00164
O24 -0.00422 0.01000 0.00372
O25 -0.00287 0.00157 -0.00439
O26 -0.00330 -0.00936 0.00173
O27 0.00029 0.00414 -0.00030
O28 -0.00322 -0.00127 -0.00119
O29 -0.00034 -0.01867 0.00213
O30 0.00201 -0.00634 -0.00164
O31 -0.00769 -0.01826 -0.00188
O32 0.00097 -0.00142 -0.00034
O33 0.09362 -0.05698 -0.06203
O34 -0.00117 -0.00114 0.00178
O35 0.00132 0.00023 -0.00483
O36 0.00100 0.00109 -0.00024
O37 -0.00922 0.00453 0.01012
O38 -0.00041 -0.00079 -0.00036
Na1 -0.00027 0.00082 -0.00032
Na2 -0.00023 -0.00049 -0.00146
Na3 -0.00129 -0.00027 0.00085
Na4 0.00026 -0.00034 0.00145
Na5 -0.00336 0.00089 0.00107
Na6 0.00077 0.00046 -0.00069
Hg1 0.00220 -0.00071 0.00024
Hg2 0.01557 -0.01259 -0.00439
Hg3 -0.00333 0.00121 -0.00464
Hg4 -0.00062 0.00120 -0.00173

H1 moved by -0.00038 0.00000 0.01500
H1 0.26485 -0.06735 -0.26237
H2 0.00228 0.00087 -0.00240
N1 -0.00305 -0.00284 -0.00393
N2 0.00239 0.00023 0.00049
N3 -0.00015 0.00733 -0.00474
N4 0.00101 0.00279 0.00275
N5 0.00705 -0.00482 0.00099
N6 0.00068 0.00210 -0.00230
N7 -0.00030 0.00349 -0.00550
N8 -0.00821 -0.03166 0.02513
N9 -0.00248 -0.00285 -0.00443
N10 -0.00110 0.00096 -0.00060
N11 -0.00146 0.00761 0.00891
N12 -0.00181 -0.00208 0.00506
O1 0.00031 -0.00054 0.00151
O2 0.00010 -0.00195 0.00741
O3 0.00772 0.01267 -0.00324
O4 0.00263 0.01346 0.00022
O5 -0.00321 0.00055 0.00015
O6 0.00966 0.00474 -0.01183
O7 0.00790 -0.00236 -0.00625
O8 -0.00085 -0.00105 -0.00050
O9 -0.00102 -0.00041 0.00318
O10 0.00254 0.00025 0.00365
O11 -0.00323 -0.00294 -0.00241
O12 0.00118 0.00632 -0.00652
O13 0.00862 -0.01867 0.00023
O14 -0.00054 -0.00104 0.00057
O15 0.00015 0.00150 -0.00105
O16 0.00064 -0.00094 -0.00022
O17 0.00119 0.00167 -0.01767
O18 0.00031 -0.00456 -0.00165
O19 0.00247 0.00169 0.00295
O20 -0.00878 -0.00308 0.00932
O21 0.00514 0.00113 -0.00174
O22 0.00106 0.00617 0.00360
O23 0.00198 -0.00004 0.00392
O24 -0.01080 0.01338 0.00293
O25 -0.00262 0.00290 -0.00509
O26 -0.00408 -0.00667 0.00171
O27 -0.00057 0.00011 0.00168
O28 -0.00195 -0.00126 -0.00060
O29 0.01000 0.00908 -0.01144
O30 0.00224 -0.00678 -0.00232
O31 -0.00754 -0.01865 -0.00273
O32 0.00165 -0.00311 -0.00349
O33 -0.26703 0.06646 0.25802
O34 -0.00144 -0.00161 0.00018
O35 0.00053 -0.00061 -0.00450
O36 0.00220 0.00262 0.00253
O37 -0.00870 0.00433 0.00931
O38 -0.00090 0.00034 -0.00326
Na1 -0.00151 -0.00040 0.00111
Na2 -0.00015 -0.00073 -0.00056
Na3 -0.00160 0.00020 -0.00182
Na4 0.00035 -0.00032 0.00190
Na5 0.00095 0.00002 -0.00239
Na6 0.00081 0.00047 -0.00011
Hg1 0.00240 -0.00041 0.00334
Hg2 0.00009 0.00632 -0.00704
Hg3 -0.00552 0.00119 0.01803
Hg4 -0.00246 0.00679 0.00396

H1 moved by 0.00038 0.00000 -0.01500
H1 -0.29238 0.07607 0.27574
H2 0.00171 0.00104 -0.00215
N1 -0.00205 0.00350 0.00224
N2 0.00143 0.00132 -0.00510
N3 0.00208 0.00592 -0.00776
N4 -0.00466 -0.00114 0.00198
N5 -0.00331 -0.00170 0.00931
N6 0.00432 -0.00135 0.00384
N7 -0.00068 -0.00052 0.00474
N8 0.00890 0.03334 -0.02371
N9 -0.00126 -0.00364 -0.00586
N10 0.00120 -0.00319 -0.00663
N11 -0.00052 0.00559 0.00366
N12 0.00171 -0.00022 0.00229
O1 -0.00199 0.00258 -0.00061
O2 -0.00061 -0.00041 0.00105
O3 0.00752 0.01275 -0.00259
O4 -0.00247 -0.00840 -0.00022
O5 -0.00466 0.00129 0.00191
O6 0.00874 0.00456 -0.00888
O7 0.01072 -0.00366 -0.01323
O8 -0.00187 -0.00234 0.00213
O9 -0.00132 0.00001 0.00621
O10 0.00322 -0.00290 -0.00111
O11 0.00056 0.00052 0.00050
O12 -0.00171 0.00751 -0.00448
O13 0.00678 -0.01793 0.00376
O14 0.00110 0.00050 0.00291
O15 -0.00201 -0.00079 -0.00264
O16 0.00193 -0.00139 0.00207
O17 -0.00063 -0.00387 0.00891
O18 0.00091 -0.00421 -0.00433
O19 0.00344 0.00323 0.00621
O20 -0.00981 -0.00295 0.01018
O21 0.00274 0.00073 -0.00034
O22 -0.00047 0.00766 0.00735
O23 -0.00004 0.00072 -0.00013
O24 -0.00442 0.01207 0.00292
O25 -0.00331 0.00207 -0.00413
O26 -0.00007 -0.00617 0.00177
O27 0.00047 0.00453 -0.00159
O28 -0.00375 -0.00139 -0.00186
O29 -0.01042 -0.01755 0.01646
O30 0.00192 -0.00608 -0.00118
O31 -0.00777 -0.01789 -0.00130
O32 0.00107 -0.00030 0.00179
O33 0.29240 -0.07539 -0.26870
O34 -0.00096 -0.00080 0.00268
O35 0.00178 0.00020 -0.00495
O36 -0.00045 -0.00049 -0.00336
O37 -0.00966 0.00493 0.01133
O38 0.00031 -0.00081 -0.00035
Na1 0.00064 0.00181 -0.00139
Na2 -0.00037 -0.00014 -0.00224
Na3 0.00001 0.00048 0.00271
Na4 0.00015 -0.00052 0.00094
Na5 -0.00022 0.00135 0.00263
Na6 0.00076 0.00022 -0.00083
Hg1 0.00211 -0.00099 -0.00198
Hg2 0.00126 -0.00195 0.00808
Hg3 0.00123 -0.00275 -0.01966
Hg4 0.00077 -0.00267 -0.00502

N1 moved by 0.01500 0.00000 -0.00002
H1 0.00109 0.00033 0.00181
H2 0.00309 0.00149 -0.00406
N1 -0.86731 0.17620 -0.30082
N2 0.00480 -0.00052 -0.00199
N3 -0.00079 0.00925 -0.00513
N4 0.00087 0.00243 0.00419
N5 0.00256 -0.00243 0.00464
N6 -0.00028 -0.00054 -0.00284
N7 -0.00116 -0.00375 0.00690
N8 0.01030 0.01131 -0.00544
N9 -0.01007 -0.00694 0.00035
N10 0.00446 0.00254 0.00119
N11 -0.00283 0.00893 0.01101
N12 -0.00161 -0.00329 0.00671
O1 0.00208 0.00045 0.00289
O2 0.00246 0.00388 -0.00067
O3 0.01157 0.01668 -0.00394
O4 -0.00658 -0.00145 0.00069
O5 -0.00633 0.00075 0.00057
O6 0.01037 0.00451 -0.01264
O7 0.01235 -0.00402 -0.00989
O8 -0.00088 -0.00029 -0.00167
O9 -0.00156 0.00056 0.00512
O10 0.34299 -0.15334 0.06064
O11 -0.00328 -0.00274 -0.00254
O12 0.00032 0.00682 -0.00407
O13 0.00880 -0.01956 0.00144
O14 -0.00067 -0.00106 -0.00006
O15 0.32878 0.03281 0.22737
O16 0.00015 -0.00065 0.00044
O17 -0.00251 -0.00214 -0.00180
O18 0.00127 -0.00174 -0.00331
O19 -0.00037 0.00098 0.00054
O20 -0.00507 0.00151 0.00487
O21 0.00511 0.00215 -0.00191
O22 -0.00064 0.00421 0.00186
O23 0.00300 -0.00003 0.00417
O24 -0.00794 0.01189 0.00268
O25 -0.00316 0.00342 -0.00629
O26 -0.00226 -0.00615 0.00072
O27 -0.00211 0.00675 -0.00212
O28 -0.00255 0.00000 0.00036
O29 -0.00295 -0.00872 0.00733
O30 0.00478 -0.00568 -0.00401
O31 -0.00834 -0.02037 -0.00351
O32 0.00091 -0.00355 -0.00403
O33 -0.00346 0.00064 -0.01010
O34 -0.00220 -0.00084 0.00249
O35 0.00059 -0.00038 -0.00525
O36 0.19073 -0.06057 -0.00037
O37 -0.00872 0.00380 0.00941
O38 -0.00059 -0.00006 -0.00182
Na1 0.01191 -0.00730 0.00515
Na2 -0.00124 -0.00030 0.00287
Na3 0.00190 -0.00304 -0.00454
Na4 0.00033 -0.00037 0.00238
Na5 -0.00151 -0.00905 0.00962
Na6 -0.01041 -0.00043 -0.01014
Hg1 0.00138 -0.00151 0.00274
Hg2 -0.00252 0.01615 0.01810
Hg3 -0.00011 -0.00072 0.00536
Hg4 0.00307 0.00307 -0.00167

N1 moved by -0.01500 0.00000 0.00002
H1 -0.00504 0.00159 0.00265
H2 0.00090 0.00041 -0.00049
N1 0.87769 -0.20634 0.28593
N2 -0.00106 0.00212 -0.00262
N3 0.00275 0.00383 -0.00730
N4 -0.00460 -0.00083 0.00053
N5 0.00115 -0.00405 0.00565
N6 0.00522 0.00132 0.00427
N7 0.00016 0.00674 -0.00769
N8 -0.00926 -0.00818 0.00588
N9 0.00642 0.00053 -0.01070
N10 -0.00439 -0.00480 -0.00845
N11 0.00087 0.00428 0.00155
N12 0.00150 0.00102 0.00059
O1 -0.00378 0.00157 -0.00194
O2 -0.00304 -0.00636 0.00915
O3 0.00363 0.00869 -0.00188
O4 0.00655 0.00605 -0.00072
O5 -0.00151 0.00109 0.00149
O6 0.00802 0.00479 -0.00807
O7 0.00629 -0.00196 -0.00964
O8 -0.00184 -0.00311 0.00332
O9 -0.00076 -0.00097 0.00426
O10 -0.36650 0.17845 -0.06973
O11 0.00067 0.00039 0.00069
O12 -0.00087 0.00703 -0.00706
O13 0.00650 -0.01695 0.00256
O14 0.00126 0.00054 0.00356
O15 -0.31655 -0.02781 -0.20614
O16 0.00246 -0.00171 0.00141
O17 0.00291 -0.00025 -0.00650
O18 -0.00010 -0.00704 -0.00264
O19 0.00631 0.00395 0.00864
O20 -0.01352 -0.00757 0.01469
O21 0.00277 -0.00030 -0.00017
O22 0.00122 0.00962 0.00910
O23 -0.00100 0.00066 -0.00036
O24 -0.00728 0.01352 0.00315
O25 -0.00277 0.00152 -0.00292
O26 -0.00189 -0.00669 0.00274
O27 0.00202 -0.00210 0.00222
O28 -0.00314 -0.00262 -0.00281
O29 0.00172 -0.00013 -0.00121
O30 -0.00065 -0.00720 0.00055
O31 -0.00696 -0.01616 -0.00051
O32 0.00182 0.00014 0.00235
O33 0.00573 -0.00289 0.00712
O34 -0.00020 -0.00157 0.00038
O35 0.00174 -0.00001 -0.00421
O36 -0.18943 0.06148 -0.00043
O37 -0.00964 0.00551 0.01122
O38 0.00000 -0.00043 -0.00176
Na1 -0.01268 0.00853 -0.00528
Na2 0.00074 -0.00057 -0.00571
Na3 -0.00353 0.00368 0.00537
Na4 0.00017 -0.00048 0.00046
Na5 0.00233 0.01054 -0.00935
Na6 0.01202 0.00131 0.00929
Hg1 0.00315 0.00011 -0.00141
Hg2 0.00445 -0.01225 -0.01701
Hg3 -0.00439 -0.00069 -0.00662
Hg4 -0.00474 0.00102 0.00055

N1 moved by 0.00000 0.01500 0.00000
H1 -0.00319 0.00178 -0.00094
H2 0.00332 0.00104 -0.00395
N1 0.19446 -0.85586 -0.21590
N2 -0.00177 0.00248 0.00489
N3 0.00045 -0.00178 0.00327
N4 -0.00248 0.00076 0.00561
N5 0.00055 -0.00510 0.00682
N6 0.00345 0.01636 -0.01010
N7 -0.00109 0.01878 -0.00875
N8 -0.00226 -0.00765 -0.00515
N9 0.00607 -0.00246 -0.01215
N10 0.00097 0.00045 -0.00179
N11 -0.00115 0.00956 0.00961
N12 0.00092 -0.00075 0.00385
O1 -0.00453 -0.00863 0.00653
O2 -0.00412 -0.01056 0.01135
O3 0.00523 0.00988 -0.00207
O4 0.00341 0.00730 0.00268
O5 -0.00447 0.00119 0.00058
O6 0.00944 0.00435 -0.01156
O7 0.01014 0.00172 -0.01210
O8 -0.00158 -0.00218 0.00082
O9 0.00178 -0.00161 -0.00070
O10 -0.16704 0.30124 -0.01333
O11 -0.00118 -0.00023 -0.00169
O12 -0.00001 0.00861 -0.01627
O13 0.00652 -0.01503 0.00004
O14 0.00022 -0.00089 -0.00009
O15 0.02863 0.18599 0.07844
O16 0.00354 -0.00316 -0.00037
O17 -0.00024 -0.00035 -0.00014
O18 -0.00311 -0.01117 -0.00286
O19 0.00191 0.00238 0.00280
O20 -0.01210 -0.00329 0.01659
O21 0.00326 0.00010 -0.00116
O22 -0.00026 0.00564 0.00368
O23 0.00342 -0.00453 0.00606
O24 -0.00717 0.01508 0.00250
O25 -0.00334 0.00222 -0.00477
O26 -0.00122 -0.00534 0.00073
O27 0.00338 -0.00744 0.00503
O28 -0.00470 -0.00911 0.00016
O29 0.00139 -0.00145 0.00260
O30 0.00037 -0.00418 -0.00059
O31 -0.00791 -0.01985 -0.00264
O32 0.00147 -0.00238 -0.00210
O33 0.00100 0.00058 0.00571
O34 -0.00216 -0.00184 0.00236
O35 0.00220 -0.00029 -0.00684
O36 -0.06771 0.35565 0.13215
O37 -0.00714 0.00579 0.00590
O38 -0.00023 0.00047 -0.00571
Na1 -0.00510 -0.00224 -0.00689
Na2 -0.00014 -0.00157 0.00146
Na3 -0.01130 0.00499 0.00756
Na4 -0.00001 0.00080 0.00233
Na5 -0.00082 0.00984 -0.00836
Na6 0.00092 0.02029 0.01280
Hg1 0.00273 -0.00023 0.00152
Hg2 0.03252 -0.00844 0.01302
Hg3 -0.00317 -0.00128 0.00010
Hg4 -0.00096 0.00554 -0.00064

N1 moved by 0.00000 -0.01500 0.00000
H1 -0.00078 0.00012 0.00546
H2 0.00064 0.00088 -0.00057
N1 -0.18754 0.87859 0.24537
N2 0.00555 -0.00089 -0.00957
N3 0.00149 0.01493 -0.01573
N4 -0.00124 0.00084 -0.00091
N5 0.00328 -0.00144 0.00342
N6 0.00163 -0.01570 0.01173
N7 0.00003 -0.01584 0.00782
N8 0.00326 0.01059 0.00574
N9 -0.01000 -0.00393 0.00204
N10 -0.00091 -0.00272 -0.00550
N11 -0.00083 0.00361 0.00293
N12 -0.00109 -0.00152 0.00345
O1 0.00273 0.01069 -0.00566
O2 0.00353 0.00792 -0.00282
O3 0.01006 0.01554 -0.00381
O4 -0.00335 -0.00262 -0.00270
O5 -0.00338 0.00064 0.00149
O6 0.00896 0.00496 -0.00914
O7 0.00840 -0.00773 -0.00735
O8 -0.00113 -0.00122 0.00081
O9 -0.00409 0.00123 0.01012
O10 0.15102 -0.29048 0.01170
O11 -0.00143 -0.00214 -0.00014
O12 -0.00052 0.00520 0.00516
O13 0.00881 -0.02150 0.00395
O14 0.00036 0.00037 0.00360
O15 -0.03030 -0.18617 -0.08046
O16 -0.00094 0.00083 0.00224
O17 0.00078 -0.00193 -0.00822
O18 0.00438 0.00237 -0.00308
O19 0.00402 0.00255 0.00641
O20 -0.00639 -0.00274 0.00271
O21 0.00466 0.00178 -0.00093
O22 0.00082 0.00822 0.00729
O23 -0.00157 0.00525 -0.00230
O24 -0.00812 0.01037 0.00334
O25 -0.00257 0.00272 -0.00441
O26 -0.00298 -0.00750 0.00277
O27 -0.00338 0.01193 -0.00486
O28 -0.00109 0.00647 -0.00264
O29 -0.00268 -0.00733 0.00344
O30 0.00385 -0.00879 -0.00295
O31 -0.00740 -0.01666 -0.00138
O32 0.00127 -0.00102 0.00042
O33 0.00120 -0.00264 -0.00888
O34 -0.00023 -0.00057 0.00050
O35 0.00013 -0.00011 -0.00260
O36 0.07890 -0.38850 -0.16161
O37 -0.01122 0.00350 0.01473
O38 -0.00036 -0.00097 0.00215
Na1 0.00441 0.00376 0.00671
Na2 -0.00036 0.00071 -0.00431
Na3 0.00987 -0.00432 -0.00684
Na4 0.00052 -0.00165 0.00050
Na5 0.00161 -0.00832 0.00844
Na6 0.00061 -0.01938 -0.01338
Hg1 0.00175 -0.00117 -0.00017
Hg2 -0.03072 0.01269 -0.01169
Hg3 -0.00131 -0.00012 -0.00132
Hg4 -0.00061 -0.00165 -0.00049

N1 moved by -0.00038 0.00000 0.01500
H1 -0.00081 0.00081 -0.00074
H2 0.00354 0.00116 -0.00527
N1 -0.29040 -0.23108 -0.89999
N2 0.00064 0.00115 0.00602
N3 -0.00116 0.00385 0.00240
N4 0.00001 0.00237 0.00750
N5 -0.00478 -0.00456 0.01149
N6 -0.00101 0.01128 -0.01297
N7 -0.00054 0.00957 -0.00657
N8 0.00593 0.00255 -0.01699
N9 -0.00314 -0.01069 -0.00462
N10 0.00367 0.00356 0.00268
N11 -0.00291 0.01108 0.01348
N12 -0.00083 -0.00331 0.00738
O1 -0.00133 -0.00744 0.00901
O2 -0.00255 -0.00544 0.00895
O3 0.01011 0.01552 -0.00325
O4 -0.00153 0.00427 0.00440
O5 -0.00572 0.00092 -0.00003
O6 0.01054 0.00435 -0.01386
O7 0.01407 -0.00150 -0.01306
O8 -0.00102 -0.00044 -0.00214
O9 0.00141 -0.00110 -0.00058
O10 0.06685 -0.01925 0.18801
O11 -0.00288 -0.00185 -0.00320
O12 0.00104 0.00800 -0.01150
O13 0.00788 -0.01755 -0.00030
O14 -0.00067 -0.00159 -0.00181
O15 0.22187 0.08395 0.42805
O16 0.00287 -0.00265 -0.00091
O17 -0.00597 -0.00138 0.00428
O18 -0.00383 -0.00832 -0.00108
O19 -0.00042 0.00088 -0.00018
O20 -0.00804 0.00123 0.01097
O21 0.00458 0.00144 -0.00213
O22 -0.00110 0.00344 0.00074
O23 0.00619 -0.00454 0.00761
O24 -0.00528 0.01206 0.00083
O25 -0.00368 0.00340 -0.00660
O26 0.00060 -0.00334 -0.00201
O27 0.00156 -0.00217 0.00337
O28 -0.00319 -0.00565 0.00175
O29 -0.00138 -0.00734 0.00866
O30 0.00250 -0.00211 -0.00382
O31 -0.00846 -0.02129 -0.00395
O32 0.00125 -0.00412 -0.00528
O33 -0.00203 0.00236 -0.00177
O34 -0.00237 -0.00096 0.00344
O35 0.00167 -0.00040 -0.00737
O36 -0.01411 0.15552 0.25423
O37 -0.00731 0.00449 0.00590
O38 -0.00049 0.00068 -0.00600
Na1 0.00816 -0.00904 -0.00132
Na2 -0.00040 -0.00103 0.00495
Na3 -0.00818 0.00428 0.00462
Na4 0.00032 0.00030 0.00347
Na5 0.00106 -0.00245 0.00182
Na6 -0.00779 0.01699 -0.00084
Hg1 0.00100 -0.00116 0.00413
Hg2 0.02593 0.00753 0.02640
Hg3 -0.00237 -0.00108 0.00641
Hg4 0.00242 0.00589 -0.00281

N1 moved by 0.00038 0.00000 -0.01500
H1 -0.00317 0.00111 0.00534
H2 0.00046 0.00076 0.00069
N1 0.25422 0.23968 0.87668
N2 0.00306 0.00047 -0.01065
N3 0.00312 0.00934 -0.01490
N4 -0.00376 -0.00077 -0.00274
N5 0.00855 -0.00194 -0.00123
N6 0.00600 -0.01059 0.01452
N7 -0.00050 -0.00655 0.00598
N8 -0.00480 0.00044 0.01755
N9 -0.00060 0.00407 -0.00570
N10 -0.00347 -0.00576 -0.00992
N11 0.00091 0.00211 -0.00090
N12 0.00070 0.00102 -0.00005
O1 -0.00038 0.00953 -0.00805
O2 0.00197 0.00305 -0.00059
O3 0.00516 0.00996 -0.00257
O4 0.00157 0.00042 -0.00441
O5 -0.00220 0.00093 0.00211
O6 0.00785 0.00494 -0.00682
O7 0.00451 -0.00451 -0.00650
O8 -0.00170 -0.00294 0.00378
O9 -0.00369 0.00069 0.00996
O10 -0.06336 0.01725 -0.18494
O11 0.00026 -0.00050 0.00132
O12 -0.00155 0.00586 0.00050
O13 0.00744 -0.01898 0.00430
O14 0.00125 0.00106 0.00530
O15 -0.19225 -0.07140 -0.39990
O16 -0.00021 0.00026 0.00278
O17 0.00653 -0.00094 -0.01263
O18 0.00503 -0.00050 -0.00495
O19 0.00627 0.00403 0.00930
O20 -0.01053 -0.00717 0.00855
O21 0.00331 0.00041 0.00003
O22 0.00163 0.01034 0.01020
O23 -0.00422 0.00519 -0.00389
O24 -0.00997 0.01336 0.00500
O25 -0.00224 0.00154 -0.00262
O26 -0.00478 -0.00952 0.00551
O27 -0.00160 0.00683 -0.00333
O28 -0.00251 0.00305 -0.00422
O29 0.00009 -0.00145 -0.00263
O30 0.00167 -0.01063 0.00032
O31 -0.00687 -0.01527 -0.00008
O32 0.00147 0.00070 0.00358
O33 0.00443 -0.00470 -0.00122
O34 -0.00003 -0.00143 -0.00048
O35 0.00067 0.00002 -0.00211
O36 0.01764 -0.17378 -0.26561
O37 -0.01108 0.00480 0.01476
O38 -0.00009 -0.00120 0.00245
Na1 -0.00875 0.01035 0.00098
Na2 -0.00012 0.00018 -0.00766
Na3 0.00673 -0.00368 -0.00368
Na4 0.00019 -0.00116 -0.00062
Na5 -0.00023 0.00397 -0.00143
Na6 0.00928 -0.01601 -0.00025
Hg1 0.00348 -0.00026 -0.00284
Hg2 -0.02460 -0.00374 -0.02518
Hg3 -0.00211 -0.00032 -0.00765
Hg4 -0.00405 -0.00196 0.00149

N2 moved by 0.01500 0.00000 -0.00002
H1 -0.00453 0.00180 0.00268
H2 -0.00217 0.00036 0.00045
N1 0.00036 -0.00332 -0.00200
N2 -0.83868 0.28997 0.09906
N3 0.00278 0.00069 -0.00478
N4 -0.00942 -0.00324 -0.00409
N5 0.00214 -0.00272 0.00518
N6 0.00525 0.00099 0.00274
N7 -0.00100 0.00356 0.00197
N8 -0.00097 -0.00033 0.00739
N9 0.00194 -0.00918 -0.00881
N10 0.01011 0.00464 -0.00457
N11 0.01301 0.01615 -0.00489
N12 0.00192 0.00598 -0.00375
O1 -0.00236 0.00080 -0.00022
O2 -0.00036 -0.00126 0.00315
O3 0.01095 0.01565 -0.00294
O4 -0.00014 0.00047 -0.00348
O5 -0.00167 0.00573 0.00269
O6 0.00080 0.00018 -0.00488
O7 0.00875 -0.00323 -0.00976
O8 0.00142 -0.00396 0.00909
O9 0.26297 -0.08091 -0.18721
O10 0.00045 0.00025 0.00226
O11 0.00254 0.00288 0.00030
O12 -0.00029 0.00902 -0.00705
O13 0.00546 -0.01578 0.00099
O14 0.00138 0.00299 0.00774
O15 -0.00235 0.00081 -0.00121
O16 0.35215 -0.13125 -0.00498
O17 0.00253 -0.00567 -0.01065
O18 0.00245 -0.00510 -0.00523
O19 0.00218 0.00388 0.00603
O20 -0.01103 -0.00142 0.01033
O21 0.00195 -0.00411 0.00096
O22 -0.00895 0.00678 0.00900
O23 -0.00053 0.00058 0.00043
O24 -0.00816 0.01231 0.00326
O25 -0.00013 -0.00139 -0.00123
O26 -0.00205 -0.00689 0.00209
O27 0.00090 0.00145 -0.00037
O28 -0.00479 -0.00178 -0.00288
O29 0.00074 -0.00354 -0.00025
O30 0.00193 -0.00402 -0.00086
O31 -0.01455 -0.02533 -0.00026
O32 0.00603 -0.00288 0.00627
O33 0.00273 -0.00016 -0.00931
O34 0.00034 0.01015 -0.00593
O35 0.00223 0.00019 -0.00248
O36 0.00014 0.00317 0.00025
O37 -0.01060 0.00655 0.01079
O38 0.21241 -0.05512 0.07375
Na1 0.00190 -0.00039 0.00049
Na2 0.01631 -0.01033 0.00361
Na3 0.00006 -0.00012 0.00087
Na4 0.00114 -0.00068 0.00096
Na5 0.00106 0.00178 0.00011
Na6 0.00820 0.00451 -0.00829
Hg1 -0.00835 -0.02848 -0.00442
Hg2 0.00035 -0.00116 0.00103
Hg3 -0.02935 0.00117 0.00420
Hg4 0.01248 -0.00169 0.02666

N2 moved by -0.01500 0.00000 0.00002
H1 0.00058 0.00011 0.00186
H2 0.00614 0.00155 -0.00501
N1 -0.00549 0.00402 0.00030
N2 0.87410 -0.30850 -0.09564
N3 -0.00083 0.01250 -0.00766
N4 0.00572 0.00485 0.00881
N5 0.00156 -0.00378 0.00515
N6 -0.00022 -0.00025 -0.00116
N7 0.00002 -0.00061 -0.00259
N8 0.00196 0.00328 -0.00687
N9 -0.00564 0.00275 -0.00148
N10 -0.01013 -0.00703 -0.00268
N11 -0.01493 -0.00269 0.01745
N12 -0.00211 -0.00813 0.01102
O1 0.00066 0.00128 0.00114
O2 -0.00016 -0.00106 0.00522
O3 0.00436 0.00974 -0.00293
O4 0.00023 0.00423 0.00347
O5 -0.00616 -0.00387 -0.00065
O6 0.01747 0.00903 -0.01580
O7 0.00987 -0.00279 -0.00975
O8 -0.00403 0.00055 -0.00732
O9 -0.26012 0.07432 0.18147
O10 0.00534 -0.00292 0.00024
O11 -0.00519 -0.00527 -0.00219
O12 -0.00027 0.00482 -0.00397
O13 0.00994 -0.02077 0.00303
O14 -0.00084 -0.00348 -0.00422
O15 0.00048 -0.00010 -0.00245
O16 -0.38834 0.15942 0.00734
O17 -0.00205 0.00326 0.00232
O18 -0.00121 -0.00368 -0.00079
O19 0.00372 0.00103 0.00311
O20 -0.00754 -0.00461 0.00917
O21 0.00597 0.00603 -0.00303
O22 0.00945 0.00693 0.00198
O23 0.00245 0.00010 0.00333
O24 -0.00705 0.01313 0.00255
O25 -0.00576 0.00627 -0.00796
O26 -0.00212 -0.00596 0.00138
O27 -0.00097 0.00322 0.00041
O28 -0.00094 -0.00090 0.00041
O29 -0.00199 -0.00525 0.00632
O30 0.00223 -0.00883 -0.00262
O31 -0.00087 -0.01135 -0.00374
O32 -0.00345 -0.00045 -0.00811
O33 -0.00031 -0.00229 0.00661
O34 -0.00280 -0.01240 0.00867
O35 0.00009 -0.00059 -0.00695
O36 0.00160 -0.00107 -0.00109
O37 -0.00776 0.00274 0.00983
O38 -0.21133 0.05072 -0.07036
Na1 -0.00272 0.00183 -0.00083
Na2 -0.01664 0.00915 -0.00634
Na3 -0.00164 0.00081 0.00006
Na4 -0.00064 -0.00016 0.00191
Na5 -0.00023 -0.00034 0.00019
Na6 -0.00663 -0.00375 0.00715
Hg1 0.01281 0.02675 0.00573
Hg2 0.00126 0.00517 0.00014
Hg3 0.02518 -0.00257 -0.00545
Hg4 -0.01406 0.00584 -0.02811

N2 moved by 0.00000 0.01500 0.00000
H1 -0.00062 0.00044 0.00176
H2 0.00368 0.00161 -0.00420
N1 -0.00385 0.00206 -0.00051
N2 0.30743 -0.60081 0.01822
N3 -0.00013 0.00944 -0.00808
N4 0.00220 0.00316 0.00510
N5 0.00204 -0.00388 0.00476
N6 0.00088 0.00028 -0.00080
N7 -0.00018 0.00057 -0.00233
N8 0.00124 0.00280 -0.00458
N9 -0.00219 0.00563 -0.00307
N10 0.00806 -0.00420 -0.00572
N11 -0.00845 0.00283 0.01527
N12 -0.00032 -0.00636 0.01200
O1 0.00003 0.00103 0.00110
O2 -0.00025 -0.00126 0.00518
O3 0.00669 0.00973 -0.00346
O4 0.00017 0.00368 0.00231
O5 -0.00377 0.00500 0.00139
O6 0.01444 0.00746 -0.01501
O7 0.00936 -0.00280 -0.00946
O8 -0.00201 -0.00064 -0.00497
O9 -0.07067 0.17059 0.08425
O10 0.00390 -0.00222 0.00089
O11 -0.00337 -0.00355 -0.00132
O12 -0.00012 0.00578 -0.00418
O13 0.00756 -0.01939 0.00203
O14 -0.00029 -0.00211 -0.00085
O15 -0.00016 0.00000 -0.00209
O16 -0.16906 0.22714 0.00195
O17 -0.00092 0.00188 0.00044
O18 -0.00027 -0.00396 -0.00160
O19 -0.00016 0.00090 0.00308
O20 -0.00984 -0.00515 0.01013
O21 0.00558 0.00480 -0.00246
O22 0.00685 0.00605 0.00262
O23 0.00187 0.00013 0.00295
O24 -0.00754 0.01321 0.00309
O25 -0.00556 0.00569 -0.00707
O26 -0.00226 -0.00608 0.00169
O27 -0.00056 0.00266 0.00057
O28 -0.00175 -0.00121 -0.00019
O29 -0.00136 -0.00486 0.00492
O30 0.00244 -0.01025 -0.00340
O31 -0.00399 -0.01435 -0.00357
O32 -0.00316 0.00253 -0.00207
O33 0.00049 -0.00184 0.00283
O34 -0.00224 -0.00891 0.00358
O35 0.00042 -0.00046 -0.00546
O36 0.00127 0.00006 -0.00059
O37 -0.00867 0.00344 0.01051
O38 -0.06570 0.16630 -0.08055
Na1 -0.00133 0.00165 0.00010
Na2 -0.01123 0.00456 -0.00324
Na3 -0.00121 0.00064 -0.00004
Na4 -0.00020 -0.00013 0.00199
Na5 0.00010 0.00004 -0.00010
Na6 -0.00146 -0.00187 0.00124
Hg1 0.00275 0.02455 0.00576
Hg2 0.00100 0.00384 -0.00032
Hg3 0.01373 -0.00155 -0.01093
Hg4 -0.00931 0.00569 -0.01953

N2 moved by 0.00000 -0.01500 0.00000
H1 -0.00335 0.00147 0.00279
H2 0.00032 0.00031 -0.00035
N1 -0.00121 -0.00132 -0.00112
N2 -0.29014 0.59259 -0.02587
N3 0.00209 0.00369 -0.00436
N4 -0.00590 -0.00155 -0.00030
N5 0.00167 -0.00257 0.00555
N6 0.00415 0.00037 0.00243
N7 -0.00080 0.00233 0.00171
N8 -0.00026 0.00015 0.00525
N9 -0.00145 -0.01217 -0.00735
N10 -0.00864 0.00228 -0.00125
N11 0.00648 0.01023 -0.00287
N12 0.00015 0.00402 -0.00453
O1 -0.00172 0.00109 -0.00023
O2 -0.00028 -0.00105 0.00318
O3 0.00856 0.01578 -0.00239
O4 -0.00008 0.00096 -0.00238
O5 -0.00380 -0.00331 0.00050
O6 0.00399 0.00184 -0.00563
O7 0.00925 -0.00323 -0.01006
O8 -0.00070 -0.00268 0.00652
O9 0.07058 -0.16943 -0.07699
O10 0.00185 -0.00044 0.00158
O11 0.00075 0.00117 -0.00059
O12 -0.00043 0.00807 -0.00685
O13 0.00774 -0.01717 0.00195
O14 0.00087 0.00159 0.00430
O15 -0.00173 0.00067 -0.00164
O16 0.15219 -0.22197 -0.00036
O17 0.00144 -0.00428 -0.00889
O18 0.00150 -0.00480 -0.00441
O19 0.00628 0.00399 0.00611
O20 -0.00882 -0.00087 0.00943
O21 0.00236 -0.00287 0.00034
O22 -0.00631 0.00784 0.00844
O23 0.00004 0.00057 0.00077
O24 -0.00767 0.01221 0.00272
O25 -0.00037 -0.00071 -0.00217
O26 -0.00189 -0.00679 0.00180
O27 0.00048 0.00206 -0.00053
O28 -0.00396 -0.00143 -0.00229
O29 0.00012 -0.00392 0.00110
O30 0.00166 -0.00250 -0.00001
O31 -0.01134 -0.02208 -0.00044
O32 0.00591 -0.00617 0.00009
O33 0.00191 -0.00060 -0.00563
O34 -0.00008 0.00669 -0.00056
O35 0.00192 0.00007 -0.00404
O36 0.00046 0.00201 -0.00028
O37 -0.00970 0.00585 0.01013
O38 0.06846 -0.16650 0.08264
Na1 0.00049 -0.00019 -0.00045
Na2 0.01087 -0.00530 0.00043
Na3 -0.00037 0.00006 0.00099
Na4 0.00070 -0.00075 0.00083
Na5 0.00073 0.00139 0.00042
Na6 0.00306 0.00251 -0.00218
Hg1 0.00167 -0.02581 -0.00445
Hg2 0.00063 0.00018 0.00153
Hg3 -0.01796 0.00035 0.00943
Hg4 0.00765 -0.00195 0.01848

N2 moved by -0.00038 0.00000 0.01500
H1 -0.00507 0.00226 0.00498
H2 0.00301 0.00048 -0.00192
N1 -0.00224 0.00763 0.00755
N2 0.09404 0.03202 -1.14029
N3 0.00589 -0.00430 -0.00338
N4 -0.00813 -0.00180 0.00223
N5 -0.00152 -0.00411 0.00949
N6 0.00430 -0.00291 0.00593
N7 -0.00082 -0.00224 0.00881
N8 -0.00128 0.00292 0.01364
N9 -0.00681 -0.00865 -0.00118
N10 0.00361 -0.01188 -0.01754
N11 0.00258 0.00356 -0.01260
N12 0.01191 0.00807 0.00419
O1 -0.00091 0.00326 -0.00292
O2 0.00000 0.00109 -0.00246
O3 0.00934 0.01906 -0.00302
O4 0.00071 -0.00024 -0.00300
O5 -0.00357 0.00674 0.00827
O6 0.00266 0.00299 -0.00121
O7 0.01127 -0.00303 -0.01317
O8 -0.00138 -0.00557 0.00529
O9 -0.17042 0.07878 0.48304
O10 0.00374 -0.00305 -0.00329
O11 0.00186 0.00229 -0.00151
O12 -0.00035 0.01056 -0.01012
O13 0.00367 -0.01294 -0.00195
O14 0.00139 0.00050 0.00312
O15 -0.00142 -0.00182 -0.00720
O16 -0.00878 -0.00153 0.19201
O17 -0.00218 0.00023 -0.01151
O18 0.00049 -0.00455 -0.00565
O19 0.00678 0.00597 0.01177
O20 -0.00607 -0.00134 0.00768
O21 -0.00302 -0.00634 -0.00233
O22 0.00547 0.01113 0.01522
O23 -0.00036 0.00108 -0.00137
O24 -0.00680 0.01210 0.00157
O25 -0.00380 0.00001 -0.00398
O26 -0.00012 -0.00527 -0.00026
O27 -0.00070 0.00636 -0.00378
O28 -0.00329 -0.00070 -0.00267
O29 0.00128 -0.00250 -0.00233
O30 0.00284 -0.00294 0.00130
O31 -0.00996 -0.01908 0.00166
O32 0.00608 0.00693 0.01177
O33 0.00243 0.00091 -0.01222
O34 -0.00341 -0.00355 0.00262
O35 0.00307 0.00045 -0.00620
O36 0.00050 -0.00371 -0.00540
O37 -0.01083 0.00708 0.01136
O38 0.10923 -0.09696 0.43442
Na1 -0.00078 0.00117 -0.00126
Na2 0.00070 -0.00046 -0.01861
Na3 -0.00091 0.00026 0.00387
Na4 0.00142 -0.00053 0.00059
Na5 0.00070 0.00124 0.00469
Na6 -0.01205 -0.00576 0.01373
Hg1 0.00285 -0.00261 -0.01120
Hg2 0.00258 -0.00162 0.00985
Hg3 -0.03825 -0.01083 0.03666
Hg4 0.00888 -0.00428 -0.00178

N2 moved by 0.00038 0.00000 -0.01500
H1 0.00108 -0.00034 -0.00043
H2 0.00092 0.00142 -0.00260
N1 -0.00273 -0.00702 -0.00919
N2 -0.14123 0.00312 1.14006
N3 -0.00387 0.01741 -0.00914
N4 0.00437 0.00338 0.00240
N5 0.00525 -0.00237 0.00081
N6 0.00076 0.00363 -0.00431
N7 -0.00019 0.00525 -0.00942
N8 0.00226 -0.00001 -0.01313
N9 0.00314 0.00212 -0.00919
N10 -0.00340 0.00969 0.01036
N11 -0.00442 0.00974 0.02500
N12 -0.01187 -0.01013 0.00300
O1 -0.00081 -0.00118 0.00381
O2 -0.00053 -0.00343 0.01084
O3 0.00588 0.00633 -0.00281
O4 -0.00063 0.00493 0.00297
O5 -0.00423 -0.00484 -0.00620
O6 0.01562 0.00622 -0.01937
O7 0.00732 -0.00299 -0.00633
O8 -0.00130 0.00215 -0.00353
O9 0.19884 -0.09479 -0.52525
O10 0.00192 0.00045 0.00582
O11 -0.00445 -0.00466 -0.00034
O12 -0.00023 0.00330 -0.00088
O13 0.01165 -0.02356 0.00596
O14 -0.00080 -0.00099 0.00044
O15 -0.00051 0.00253 0.00349
O16 0.01180 -0.00093 -0.19023
O17 0.00277 -0.00262 0.00319
O18 0.00077 -0.00425 -0.00040
O19 -0.00094 -0.00103 -0.00267
O20 -0.01253 -0.00467 0.01181
O21 0.01083 0.00813 0.00023
O22 -0.00503 0.00270 -0.00422
O23 0.00226 -0.00039 0.00510
O24 -0.00841 0.01334 0.00426
O25 -0.00208 0.00487 -0.00514
O26 -0.00405 -0.00759 0.00377
O27 0.00064 -0.00173 0.00384
O28 -0.00245 -0.00196 0.00018
O29 -0.00251 -0.00628 0.00837
O30 0.00131 -0.00987 -0.00475
O31 -0.00547 -0.01750 -0.00566
O32 -0.00347 -0.01044 -0.01350
O33 0.00001 -0.00332 0.00943
O34 0.00102 0.00126 0.00014
O35 -0.00075 -0.00085 -0.00320
O36 0.00121 0.00585 0.00456
O37 -0.00758 0.00223 0.00931
O38 -0.09027 0.07898 -0.39112
Na1 -0.00005 0.00026 0.00097
Na2 -0.00090 -0.00058 0.01584
Na3 -0.00066 0.00042 -0.00294
Na4 -0.00090 -0.00033 0.00222
Na5 0.00015 0.00022 -0.00439
Na6 0.01394 0.00660 -0.01489
Hg1 0.00157 0.00101 0.01248
Hg2 -0.00096 0.00559 -0.00870
Hg3 0.03341 0.00917 -0.03757
Hg4 -0.01053 0.00836 0.00080

N3 moved by 0.01500 0.00000 -0.00002
H1 -0.00158 0.00097 0.00117
H2 0.00204 0.00109 -0.00274
N1 -0.00428 -0.00024 -0.00303
N2 0.00367 -0.00031 0.00253
N3 -0.68721 0.29565 0.25080
N4 0.01216 0.00828 0.00629
N5 -0.00850 0.00249 0.01176
N6 0.00064 0.00051 -0.00117
N7 0.00012 0.00215 -0.00052
N8 0.00069 0.00153 -0.00166
N9 0.00047 -0.00847 -0.00884
N10 0.00726 -0.00095 -0.00407
N11 -0.00302 0.00311 0.00595
N12 0.00130 -0.00492 0.01167
O1 -0.00052 0.00029 0.00188
O2 0.00088 0.00008 0.00288
O3 0.00812 0.01458 -0.00286
O4 -0.00020 0.00269 0.00064
O5 -0.00785 0.00226 0.00092
O6 0.01011 0.00573 -0.01115
O7 0.01747 -0.00323 -0.01226
O8 0.00189 0.00427 -0.00260
O9 -0.00067 -0.00019 0.00276
O10 0.00361 -0.00131 0.00207
O11 -0.00715 -0.00601 -0.00166
O12 0.15800 -0.00819 -0.03822
O13 0.24924 -0.19855 -0.01301
O14 -0.00509 -0.00213 -0.00238
O15 -0.00003 0.00054 -0.00048
O16 -0.00133 0.00062 -0.00042
O17 0.00022 -0.00102 -0.00292
O18 0.00056 -0.00476 -0.00246
O19 -0.00046 0.00059 0.00428
O20 -0.01085 -0.00246 0.01118
O21 0.00560 0.00258 -0.00331
O22 0.00063 0.00769 0.00658
O23 0.00236 -0.00058 0.00408
O24 -0.00496 0.00865 0.00084
O25 -0.00508 0.00544 -0.00713
O26 -0.00140 -0.00729 0.00028
O27 -0.00035 0.00255 0.00004
O28 -0.00209 -0.00106 -0.00057
O29 -0.00106 -0.00466 0.00417
O30 0.00276 -0.00347 0.00242
O31 -0.00747 -0.01524 -0.00158
O32 -0.00183 -0.00365 -0.00043
O33 -0.00126 0.00007 -0.00110
O34 -0.00102 -0.00061 0.00256
O35 -0.00394 -0.00178 -0.00373
O36 0.00072 0.00135 0.00027
O37 0.26932 -0.09290 -0.19230
O38 -0.00161 0.00096 -0.00525
Na1 -0.00012 0.00102 -0.00143
Na2 -0.00659 0.00701 -0.00019
Na3 -0.00218 -0.00046 0.00355
Na4 0.00250 -0.01243 0.00453
Na5 0.00057 -0.00098 -0.00116
Na6 0.00064 -0.00024 -0.00118
Hg1 0.00161 -0.00158 0.00091
Hg2 0.00896 0.00615 -0.01592
Hg3 0.00609 -0.00231 0.00260
Hg4 -0.00050 0.00107 -0.00188

N3 moved by -0.01500 0.00000 0.00002
H1 -0.00244 0.00094 0.00338
H2 0.00195 0.00083 -0.00180
N1 -0.00073 0.00083 0.00136
N2 0.00006 0.00191 -0.00732
N3 0.68486 -0.28987 -0.24468
N4 -0.01583 -0.00668 -0.00147
N5 0.01198 -0.00879 -0.00128
N6 0.00436 0.00018 0.00276
N7 -0.00112 0.00080 -0.00013
N8 0.00030 0.00141 0.00227
N9 -0.00420 0.00201 -0.00146
N10 -0.00709 -0.00137 -0.00337
N11 0.00105 0.01007 0.00656
N12 -0.00121 0.00260 -0.00430
O1 -0.00119 0.00179 -0.00098
O2 -0.00145 -0.00245 0.00551
O3 0.00710 0.01082 -0.00295
O4 0.00028 0.00200 -0.00068
O5 -0.00005 -0.00039 0.00118
O6 0.00828 0.00357 -0.00953
O7 0.00129 -0.00283 -0.00736
O8 -0.00465 -0.00765 0.00419
O9 -0.00167 -0.00019 0.00673
O10 0.00209 -0.00131 0.00042
O11 0.00448 0.00362 -0.00026
O12 -0.15820 0.02205 0.02745
O13 -0.23809 0.17893 0.01790
O14 0.00551 0.00171 0.00587
O15 -0.00186 0.00019 -0.00321
O16 0.00394 -0.00298 0.00231
O17 0.00031 -0.00130 -0.00546
O18 0.00067 -0.00400 -0.00356
O19 0.00640 0.00436 0.00495
O20 -0.00774 -0.00357 0.00834
O21 0.00216 -0.00074 0.00125
O22 -0.00006 0.00615 0.00442
O23 -0.00042 0.00125 -0.00032
O24 -0.01016 0.01664 0.00491
O25 -0.00093 -0.00048 -0.00212
O26 -0.00272 -0.00562 0.00317
O27 0.00027 0.00212 0.00001
O28 -0.00361 -0.00157 -0.00191
O29 -0.00017 -0.00412 0.00186
O30 0.00139 -0.00939 -0.00592
O31 -0.00782 -0.02130 -0.00244
O32 0.00451 0.00023 -0.00114
O33 0.00362 -0.00243 -0.00185
O34 -0.00137 -0.00178 0.00036
O35 0.00627 0.00142 -0.00576
O36 0.00098 0.00081 -0.00104
O37 -0.27942 0.09270 0.19294
O38 0.00104 -0.00151 0.00180
Na1 -0.00074 0.00042 0.00110
Na2 0.00604 -0.00783 -0.00270
Na3 0.00051 0.00117 -0.00254
Na4 -0.00211 0.01143 -0.00170
Na5 0.00029 0.00243 0.00145
Na6 0.00094 0.00093 0.00023
Hg1 0.00299 0.00013 0.00032
Hg2 -0.00713 -0.00221 0.01743
Hg3 -0.01058 0.00104 -0.00385
Hg4 -0.00116 0.00290 0.00067

N3 moved by 0.00000 0.01500 0.00000
H1 -0.00239 0.00098 0.00297
H2 0.00265 0.00104 -0.00327
N1 0.00019 -0.00806 -0.00353
N2 -0.00402 0.00369 -0.01345
N3 0.30830 -0.97344 0.04258
N4 -0.01127 -0.00289 0.00517
N5 0.01293 0.00060 0.00328
N6 0.00020 0.00333 -0.00374
N7 -0.00068 0.00119 -0.00935
N8 0.00025 -0.00101 0.00072
N9 -0.00146 -0.00201 -0.00523
N10 -0.00455 -0.00432 -0.00740
N11 0.00254 0.00931 0.00254
N12 0.00763 0.00771 -0.00259
O1 -0.00041 -0.00154 0.00290
O2 -0.00394 -0.00700 0.01211
O3 0.00743 0.01197 -0.00259
O4 0.00038 0.00380 0.00017
O5 -0.00244 0.00149 0.00204
O6 0.00729 0.00231 -0.00730
O7 0.00196 -0.00431 -0.00965
O8 -0.00463 -0.00665 0.00264
O9 -0.00157 -0.00023 0.00978
O10 0.00066 0.00139 0.00082
O11 0.00333 0.00619 -0.00264
O12 -0.02652 0.26251 -0.10992
O13 -0.18881 0.49367 -0.02200
O14 0.00348 -0.00039 0.00136
O15 -0.00013 0.00288 0.00074
O16 0.00703 -0.00560 0.00414
O17 0.00052 -0.00065 -0.00410
O18 -0.00011 -0.00290 -0.00059
O19 0.00639 0.00526 0.00594
O20 -0.00945 -0.00319 0.01057
O21 -0.00075 -0.00189 0.00072
O22 -0.00050 0.00663 0.00717
O23 0.00251 -0.00182 0.00426
O24 -0.00794 0.01536 0.00280
O25 -0.00389 -0.00208 -0.00460
O26 -0.00295 -0.00731 0.00237
O27 0.00075 -0.00051 0.00315
O28 -0.00193 -0.00155 0.00019
O29 0.00013 -0.00375 0.00134
O30 0.00141 -0.00641 -0.00277
O31 -0.00938 -0.02109 -0.00141
O32 0.00302 0.00145 0.00115
O33 0.00385 -0.00029 -0.00744
O34 -0.00164 -0.00179 0.00258
O35 0.00848 0.00116 -0.00892
O36 0.00007 0.00659 0.00591
O37 -0.10055 0.22204 0.09853
O38 0.00351 -0.00478 0.00642
Na1 -0.00089 0.00041 -0.00096
Na2 0.00641 -0.00361 -0.01748
Na3 -0.00757 -0.00328 -0.00561
Na4 -0.00814 0.01659 0.00641
Na5 -0.00018 0.00512 0.00273
Na6 0.00109 0.00096 -0.00203
Hg1 0.00345 -0.00111 0.00228
Hg2 0.01799 -0.01901 0.00396
Hg3 -0.01560 0.00538 -0.00041
Hg4 -0.00148 0.00352 -0.00347

N3 moved by 0.00000 -0.01500 0.00000
H1 -0.00159 0.00101 0.00158
H2 0.00134 0.00087 -0.00128
N1 -0.00522 0.00865 0.00184
N2 0.00780 -0.00206 0.00857
N3 -0.27833 0.94672 -0.06518
N4 0.00756 0.00451 -0.00054
N5 -0.00896 -0.00715 0.00705
N6 0.00486 -0.00263 0.00536
N7 -0.00031 0.00171 0.00857
N8 0.00075 0.00397 -0.00013
N9 -0.00224 -0.00441 -0.00509
N10 0.00462 0.00204 0.00007
N11 -0.00440 0.00386 0.00978
N12 -0.00816 -0.00991 0.00967
O1 -0.00131 0.00363 -0.00201
O2 0.00330 0.00452 -0.00357
O3 0.00779 0.01342 -0.00321
O4 -0.00029 0.00088 -0.00021
O5 -0.00541 0.00034 0.00006
O6 0.01103 0.00696 -0.01325
O7 0.01649 -0.00172 -0.00987
O8 0.00197 0.00315 -0.00088
O9 -0.00079 -0.00017 -0.00031
O10 0.00506 -0.00399 0.00169
O11 -0.00604 -0.00859 0.00071
O12 0.02633 -0.26000 0.11664
O13 0.17055 -0.47807 0.02370
O14 -0.00290 -0.00022 0.00212
O15 -0.00174 -0.00214 -0.00441
O16 -0.00440 0.00323 -0.00222
O17 0.00001 -0.00166 -0.00425
O18 0.00132 -0.00584 -0.00540
O19 -0.00044 -0.00029 0.00327
O20 -0.00916 -0.00285 0.00895
O21 0.00880 0.00377 -0.00281
O22 0.00104 0.00725 0.00392
O23 -0.00058 0.00247 -0.00053
O24 -0.00734 0.01014 0.00305
O25 -0.00180 0.00699 -0.00446
O26 -0.00124 -0.00548 0.00107
O27 -0.00080 0.00513 -0.00304
O28 -0.00381 -0.00111 -0.00268
O29 -0.00139 -0.00503 0.00471
O30 0.00273 -0.00647 -0.00073
O31 -0.00599 -0.01548 -0.00255
O32 -0.00031 -0.00481 -0.00281
O33 -0.00169 -0.00177 0.00455
O34 -0.00076 -0.00062 0.00033
O35 -0.00623 -0.00158 -0.00051
O36 0.00172 -0.00444 -0.00663
O37 0.08695 -0.21321 -0.08280
O38 -0.00401 0.00428 -0.00985
Na1 0.00004 0.00104 0.00063
Na2 -0.00685 0.00264 0.01429
Na3 0.00600 0.00396 0.00659
Na4 0.00891 -0.01767 -0.00367
Na5 0.00098 -0.00366 -0.00233
Na6 0.00048 -0.00027 0.00105
Hg1 0.00101 -0.00023 -0.00102
Hg2 -0.01601 0.02287 -0.00301
Hg3 0.01123 -0.00696 -0.00083
Hg4 -0.00014 0.00045 0.00223

N3 moved by -0.00038 0.00000 0.01500
H1 -0.00269 0.00089 0.00379
H2 0.00076 0.00043 0.00033
N1 -0.00141 0.00990 0.00791
N2 0.00328 -0.00104 0.00045
N3 0.25219 0.07394 -0.98953
N4 -0.01333 -0.00844 -0.01683
N5 0.00938 -0.00019 -0.00102
N6 0.00733 -0.00301 0.00819
N7 -0.00051 0.00111 0.01334
N8 0.00029 0.00401 0.00595
N9 -0.00772 0.00603 0.00283
N10 -0.00931 -0.00021 -0.00095
N11 -0.00124 0.01028 0.01121
N12 -0.00577 0.00595 -0.01218
O1 -0.00174 0.00436 -0.00425
O2 0.00283 0.00369 -0.00579
O3 0.00713 0.00963 -0.00401
O4 0.00000 -0.00016 -0.00232
O5 0.00127 -0.00184 0.00083
O6 0.00988 0.00491 -0.01220
O7 0.00474 -0.00485 -0.00675
O8 -0.00382 -0.00762 0.00807
O9 -0.00142 0.00013 0.00370
O10 0.00326 -0.00365 -0.00031
O11 0.00728 0.00281 0.00419
O12 -0.03065 -0.13627 0.34449
O13 -0.01756 -0.03171 0.18913
O14 0.01033 0.00185 0.01310
O15 -0.00368 -0.00241 -0.00765
O16 0.00101 -0.00064 0.00033
O17 0.00025 -0.00231 -0.00804
O18 0.00168 -0.00604 -0.00824
O19 0.00655 0.00432 0.00434
O20 -0.00541 -0.00407 0.00519
O21 0.00284 -0.00181 0.00239
O22 0.00070 0.00571 0.00124
O23 -0.00205 0.00261 -0.00286
O24 -0.01092 0.01274 0.00765
O25 0.00305 0.00208 0.00460
O26 -0.00367 -0.00924 0.00537
O27 -0.00074 0.00600 -0.00478
O28 -0.00522 -0.00156 -0.00406
O29 -0.00042 -0.00423 0.00159
O30 0.00256 -0.01289 -0.00883
O31 -0.00634 -0.02068 -0.00355
O32 0.00661 0.00072 -0.00197
O33 0.00285 -0.00452 0.00215
O34 -0.00106 -0.00192 -0.00294
O35 -0.00156 0.00067 0.00266
O36 0.00124 -0.00462 -0.00843
O37 -0.19085 0.08955 0.42118
O38 -0.00071 0.00088 -0.00140
Na1 -0.00058 0.00025 0.00367
Na2 0.00168 -0.01520 0.01580
Na3 0.01091 -0.00008 0.00985
Na4 0.00137 0.00698 -0.01131
Na5 0.00044 -0.00086 -0.00087
Na6 0.00091 0.00092 0.00306
Hg1 0.00461 0.00287 0.00219
Hg2 -0.03377 0.01560 0.02384
Hg3 -0.00414 -0.00262 -0.00938
Hg4 -0.00091 0.00291 0.00582

N3 moved by 0.00038 0.00000 -0.01500
H1 -0.00128 0.00106 0.00075
H2 0.00322 0.00148 -0.00489
N1 -0.00369 -0.00913 -0.00956
N2 0.00049 0.00263 -0.00513
N3 -0.27620 -0.01873 0.97999
N4 0.00977 0.01008 0.02155
N5 -0.00564 -0.00636 0.01130
N6 -0.00226 0.00369 -0.00654
N7 -0.00049 0.00180 -0.01408
N8 0.00072 -0.00102 -0.00538
N9 0.00407 -0.01271 -0.01325
N10 0.00956 -0.00194 -0.00623
N11 -0.00075 0.00286 0.00129
N12 0.00561 -0.00834 0.01955
O1 0.00002 -0.00225 0.00512
O2 -0.00342 -0.00611 0.01430
O3 0.00812 0.01586 -0.00181
O4 0.00008 0.00482 0.00229
O5 -0.00919 0.00368 0.00123
O6 0.00851 0.00439 -0.00850
O7 0.01385 -0.00120 -0.01273
O8 0.00118 0.00430 -0.00650
O9 -0.00090 -0.00054 0.00570
O10 0.00250 0.00097 0.00283
O11 -0.01000 -0.00519 -0.00611
O12 0.02511 0.12473 -0.32236
O13 0.03368 -0.00620 -0.18517
O14 -0.00986 -0.00241 -0.00964
O15 0.00179 0.00309 0.00394
O16 0.00160 -0.00170 0.00154
O17 0.00027 -0.00001 -0.00030
O18 -0.00046 -0.00270 0.00227
O19 -0.00076 0.00055 0.00484
O20 -0.01323 -0.00193 0.01435
O21 0.00506 0.00370 -0.00447
O22 -0.00013 0.00813 0.00978
O23 0.00395 -0.00190 0.00656
O24 -0.00432 0.01271 -0.00178
O25 -0.00895 0.00295 -0.01381
O26 -0.00051 -0.00360 -0.00191
O27 0.00068 -0.00136 0.00488
O28 -0.00051 -0.00108 0.00157
O29 -0.00083 -0.00457 0.00448
O30 0.00162 0.00017 0.00551
O31 -0.00898 -0.01582 -0.00047
O32 -0.00396 -0.00419 0.00023
O33 -0.00058 0.00225 -0.00499
O34 -0.00133 -0.00048 0.00585
O35 0.00378 -0.00110 -0.01205
O36 0.00057 0.00666 0.00756
O37 0.20276 -0.09560 -0.43675
O38 0.00013 -0.00139 -0.00215
Na1 -0.00024 0.00120 -0.00400
Na2 -0.00221 0.01473 -0.01893
Na3 -0.01225 0.00078 -0.00875
Na4 -0.00075 -0.00813 0.01415
Na5 0.00038 0.00231 0.00116
Na6 0.00066 -0.00023 -0.00403
Hg1 -0.00017 -0.00429 -0.00084
Hg2 0.03505 -0.01159 -0.02260
Hg3 -0.00020 0.00115 0.00817
Hg4 -0.00071 0.00105 -0.00703

N5 moved by 0.01500 0.00000 -0.00002
H1 0.00333 0.00208 0.00765
H2 0.00246 0.00110 -0.00286
N1 -0.00180 -0.00101 -0.00741
N2 0.00215 0.00099 -0.00575
N3 -0.00918 0.01742 0.00093
N4 0.00186 0.00114 -0.00249
N5 -0.84110 0.05975 0.37079
N6 -0.00572 -0.00770 -0.00061
N7 -0.00039 0.00012 0.00103
N8 -0.00078 0.00186 -0.00036
N9 0.00000 -0.00336 -0.00721
N10 0.00328 -0.00825 -0.01179
N11 0.00133 0.00619 0.00044
N12 0.00988 -0.00262 0.00740
O1 0.00084 0.00658 0.00338
O2 -0.00119 -0.00057 0.00317
O3 0.00707 0.01226 -0.00226
O4 0.00098 0.00338 -0.00170
O5 -0.00702 0.00316 0.00299
O6 0.00904 0.00375 -0.00602
O7 0.39875 -0.02993 -0.22762
O8 -0.00327 0.00001 -0.00154
O9 -0.00192 0.00024 0.00694
O10 0.00195 -0.00282 0.00224
O11 -0.00348 -0.00115 -0.00112
O12 0.00119 0.00486 -0.00635
O13 0.00805 -0.02504 -0.00130
O14 -0.00038 -0.00029 0.00344
O15 -0.00073 0.00050 -0.00057
O16 0.00087 -0.00152 0.00187
O17 0.00056 -0.00112 -0.00505
O18 0.00034 -0.00408 -0.00290
O19 0.00483 0.00519 0.00848
O20 -0.01030 -0.00313 0.01162
O21 -0.00109 -0.00005 -0.00120
O22 -0.00047 0.00805 0.00901
O23 0.00310 0.00372 0.00439
O24 0.20984 -0.10976 -0.04922
O25 -0.00775 0.00473 -0.00851
O26 0.19857 0.07407 -0.07802
O27 -0.00078 0.00360 -0.00027
O28 0.00297 0.00183 -0.00090
O29 0.00180 -0.00561 0.00313
O30 0.00138 -0.00575 -0.00074
O31 -0.00798 -0.01836 -0.00075
O32 -0.00013 0.00250 0.00679
O33 -0.00813 0.00042 -0.00768
O34 -0.00101 -0.00056 0.00381
O35 -0.00176 0.00011 -0.00216
O36 -0.00244 0.00112 0.00316
O37 -0.00201 0.00229 0.00543
O38 -0.00044 -0.00116 0.00004
Na1 -0.00130 0.00084 -0.00243
Na2 -0.00148 -0.00080 -0.00194
Na3 -0.00779 0.00411 0.00630
Na4 -0.00358 0.00281 0.00033
Na5 0.01509 -0.00618 -0.00285
Na6 0.00168 -0.00037 -0.00338
Hg1 0.00465 -0.00216 -0.00199
Hg2 0.01051 0.00169 0.00558
Hg3 0.02981 -0.00122 -0.01820
Hg4 -0.00275 0.00210 -0.00519

N5 moved by -0.01500 0.00000 0.00002
H1 -0.00726 -0.00014 -0.00299
H2 0.00150 0.00081 -0.00167
N1 -0.00319 0.00172 0.00591
N2 0.00158 0.00062 0.00101
N3 0.01130 -0.00448 -0.01358
N4 -0.00573 0.00038 0.00728
N5 0.87036 -0.06323 -0.38623
N6 0.01078 0.00838 0.00235
N7 -0.00061 0.00284 -0.00160
N8 0.00181 0.00103 0.00100
N9 -0.00371 -0.00313 -0.00310
N10 -0.00320 0.00604 0.00454
N11 -0.00334 0.00697 0.01214
N12 -0.01008 0.00044 -0.00022
O1 -0.00256 -0.00445 -0.00253
O2 0.00066 -0.00175 0.00517
O3 0.00816 0.01316 -0.00356
O4 -0.00088 0.00132 0.00166
O5 -0.00081 -0.00134 -0.00093
O6 0.00934 0.00557 -0.01472
O7 -0.41085 0.02669 0.24287
O8 0.00055 -0.00346 0.00328
O9 -0.00041 -0.00064 0.00253
O10 0.00376 0.00018 0.00021
O11 0.00095 -0.00117 -0.00073
O12 -0.00178 0.00904 -0.00464
O13 0.00721 -0.01134 0.00539
O14 0.00099 -0.00020 0.00007
O15 -0.00123 0.00017 -0.00321
O16 0.00176 -0.00083 0.00001
O17 -0.00005 -0.00118 -0.00332
O18 0.00090 -0.00471 -0.00315
O19 0.00106 -0.00029 0.00069
O20 -0.00830 -0.00289 0.00788
O21 0.00900 0.00190 -0.00086
O22 0.00105 0.00578 0.00196
O23 -0.00123 -0.00307 -0.00072
O24 -0.22109 0.12311 0.05117
O25 0.00193 0.00013 -0.00058
O26 -0.20181 -0.08059 0.07655
O27 0.00070 0.00108 0.00028
O28 -0.00869 -0.00447 -0.00161
O29 -0.00298 -0.00316 0.00290
O30 0.00278 -0.00710 -0.00274
O31 -0.00732 -0.01816 -0.00328
O32 0.00286 -0.00592 -0.00854
O33 0.01051 -0.00277 0.00477
O34 -0.00136 -0.00184 -0.00094
O35 0.00418 -0.00050 -0.00736
O36 0.00416 0.00098 -0.00409
O37 -0.01649 0.00706 0.01533
O38 -0.00013 0.00064 -0.00353
Na1 0.00047 0.00061 0.00212
Na2 0.00099 -0.00005 -0.00089
Na3 0.00628 -0.00350 -0.00535
Na4 0.00416 -0.00370 0.00248
Na5 -0.01449 0.00784 0.00337
Na6 -0.00009 0.00107 0.00245
Hg1 -0.00020 0.00077 0.00329
Hg2 -0.00888 0.00214 -0.00438
Hg3 -0.03409 -0.00030 0.01636
Hg4 0.00109 0.00187 0.00402

N5 moved by 0.00000 0.01500 0.00000
H1 -0.00351 -0.00656 0.00065
H2 0.00213 0.00104 -0.00266
N1 -0.00176 -0.00141 -0.00207
N2 0.00240 0.00013 -0.00319
N3 0.00654 0.01055 -0.00312
N4 0.00428 0.00975 0.00773
N5 0.04270 -0.99483 0.12116
N6 0.00632 0.00100 0.00845
N7 -0.00045 0.00243 -0.00135
N8 -0.00206 -0.01135 -0.00786
N9 -0.00175 -0.00128 -0.00504
N10 -0.00248 0.00510 -0.00021
N11 0.00425 0.00777 -0.00301
N12 0.00013 0.00374 -0.00429
O1 -0.00173 0.00212 -0.00039
O2 -0.00052 -0.00260 0.00515
O3 0.00739 0.01171 -0.00233
O4 0.00339 0.00864 0.00784
O5 -0.00167 -0.00056 0.00073
O6 0.00833 0.00290 -0.00297
O7 -0.01474 0.17380 -0.00495
O8 -0.00212 -0.00656 0.00614
O9 -0.00152 0.00015 0.00544
O10 0.00265 -0.00014 0.00133
O11 -0.00425 -0.00818 -0.00213
O12 -0.00339 0.00543 -0.00801
O13 0.00727 -0.01970 0.00182
O14 -0.00145 -0.00358 -0.00162
O15 -0.00070 0.00076 -0.00053
O16 0.00073 -0.00061 0.00153
O17 -0.00029 0.00250 -0.00016
O18 0.00067 -0.00476 -0.00281
O19 0.00212 0.00040 0.00373
O20 -0.00930 -0.00353 0.00982
O21 0.00312 -0.00029 0.00054
O22 -0.00196 0.00904 0.00987
O23 -0.00015 -0.00080 -0.00347
O24 -0.09218 0.40049 0.02180
O25 -0.00015 -0.00046 -0.00128
O26 0.06592 0.42880 -0.14048
O27 0.00018 0.00132 0.00080
O28 -0.00435 -0.00308 -0.00214
O29 0.00030 0.00160 0.00384
O30 0.00201 -0.00741 -0.00219
O31 -0.00892 -0.02009 -0.00036
O32 0.00087 -0.00086 -0.00909
O33 0.00892 0.00718 0.00236
O34 -0.00175 -0.00206 0.00142
O35 0.00155 -0.00492 -0.00657
O36 0.00044 0.00233 0.00055
O37 -0.01211 0.00345 0.01081
O38 -0.00088 0.00080 -0.00086
Na1 -0.00015 0.00169 -0.00048
Na2 0.00022 -0.00240 -0.00008
Na3 0.00264 0.01755 -0.00937
Na4 -0.00298 0.01545 -0.00540
Na5 -0.00484 0.00054 0.00374
Na6 0.00016 -0.00002 -0.00101
Hg1 0.00050 0.00235 0.00004
Hg2 -0.00201 0.00482 -0.00342
Hg3 -0.00357 -0.03996 0.00948
Hg4 0.00155 0.00064 -0.00189

N5 moved by 0.00000 -0.01500 0.00000
H1 -0.00046 0.00845 0.00385
H2 0.00185 0.00087 -0.00187
N1 -0.00337 0.00225 0.00050
N2 0.00135 0.00144 -0.00148
N3 -0.00475 0.00280 -0.00958
N4 -0.00767 -0.00805 -0.00336
N5 -0.08071 0.99640 -0.07710
N6 -0.00117 -0.00046 -0.00651
N7 -0.00054 0.00052 0.00078
N8 0.00307 0.01449 0.00845
N9 -0.00197 -0.00521 -0.00526
N10 0.00237 -0.00719 -0.00695
N11 -0.00620 0.00538 0.01546
N12 -0.00049 -0.00590 0.01153
O1 0.00001 0.00011 0.00118
O2 0.00000 0.00028 0.00319
O3 0.00784 0.01371 -0.00350
O4 -0.00337 -0.00403 -0.00797
O5 -0.00610 0.00234 0.00132
O6 0.01006 0.00640 -0.01767
O7 0.03507 -0.18017 -0.01598
O8 -0.00054 0.00317 -0.00451
O9 -0.00081 -0.00054 0.00400
O10 0.00314 -0.00258 0.00122
O11 0.00149 0.00560 0.00028
O12 0.00297 0.00836 -0.00285
O13 0.00805 -0.01696 0.00217
O14 0.00198 0.00306 0.00523
O15 -0.00119 -0.00009 -0.00322
O16 0.00190 -0.00172 0.00032
O17 0.00080 -0.00484 -0.00821
O18 0.00056 -0.00403 -0.00323
O19 0.00375 0.00439 0.00532
O20 -0.00930 -0.00250 0.00968
O21 0.00499 0.00231 -0.00260
O22 0.00252 0.00483 0.00115
O23 0.00203 0.00149 0.00696
O24 0.10114 -0.42022 -0.02419
O25 -0.00563 0.00534 -0.00782
O26 -0.05413 -0.40400 0.11982
O27 -0.00026 0.00337 -0.00076
O28 -0.00141 0.00045 -0.00041
O29 -0.00153 -0.01043 0.00226
O30 0.00215 -0.00545 -0.00129
O31 -0.00639 -0.01643 -0.00363
O32 0.00162 -0.00279 0.00696
O33 -0.00615 -0.00971 -0.00473
O34 -0.00064 -0.00035 0.00145
O35 0.00059 0.00445 -0.00266
O36 0.00135 -0.00029 -0.00148
O37 -0.00621 0.00580 0.00986
O38 0.00030 -0.00131 -0.00264
Na1 -0.00069 -0.00022 0.00020
Na2 -0.00072 0.00155 -0.00277
Na3 -0.00425 -0.01724 0.01065
Na4 0.00341 -0.01610 0.00793
Na5 0.00555 0.00082 -0.00342
Na6 0.00141 0.00069 0.00007
Hg1 0.00401 -0.00375 0.00123
Hg2 0.00354 -0.00064 0.00467
Hg3 -0.00106 0.03882 -0.01080
Hg4 -0.00316 0.00330 0.00076

N5 moved by -0.00038 0.00000 0.01500
H1 -0.00111 0.00071 -0.00206
H2 0.00155 0.00076 -0.00155
N1 -0.00310 0.00208 0.00572
N2 0.00190 0.00039 0.00209
N3 0.00773 0.00441 -0.01240
N4 -0.00562 -0.00136 0.00649
N5 0.41217 0.08710 -0.75809
N6 0.00829 0.00777 0.00151
N7 -0.00062 0.00295 -0.00214
N8 0.00168 -0.00071 0.01091
N9 -0.00398 -0.00335 -0.00286
N10 -0.00224 0.00416 0.00378
N11 -0.00469 0.00669 0.01432
N12 -0.00803 -0.00147 0.00305
O1 -0.00160 -0.00349 -0.00139
O2 0.00052 -0.00169 0.00551
O3 0.00824 0.01332 -0.00382
O4 -0.00162 0.00218 -0.00097
O5 -0.00132 -0.00101 -0.00102
O6 0.01049 0.00608 -0.01581
O7 -0.24945 0.00806 0.33745
O8 0.00056 -0.00168 0.00087
O9 -0.00038 -0.00066 0.00201
O10 0.00371 -0.00037 0.00022
O11 0.00153 -0.00005 -0.00063
O12 -0.00060 0.00728 -0.00233
O13 0.00818 -0.01429 0.00628
O14 0.00080 0.00020 0.00020
O15 -0.00139 0.00010 -0.00380
O16 0.00139 -0.00077 -0.00049
O17 0.00086 -0.00198 -0.00754
O18 0.00077 -0.00457 -0.00299
O19 0.00152 0.00053 0.00087
O20 -0.00809 -0.00281 0.00775
O21 0.00840 0.00189 -0.00129
O22 0.00159 0.00538 0.00069
O23 -0.00073 -0.00252 0.00065
O24 -0.06392 0.04649 0.17010
O25 0.00048 0.00163 -0.00203
O26 -0.07770 -0.14176 0.23027
O27 0.00051 0.00099 0.00032
O28 -0.00714 -0.00349 -0.00152
O29 -0.00206 -0.00213 0.00132
O30 0.00282 -0.00706 -0.00289
O31 -0.00661 -0.01754 -0.00377
O32 0.00231 -0.00613 -0.00506
O33 0.00863 -0.00309 0.00554
O34 -0.00129 -0.00167 -0.00118
O35 0.00301 0.00102 -0.00700
O36 0.00408 0.00103 -0.00378
O37 -0.01370 0.00557 0.01388
O38 -0.00041 0.00051 -0.00427
Na1 0.00003 0.00010 0.00247
Na2 0.00102 0.00049 0.00021
Na3 0.00434 -0.00864 -0.00319
Na4 0.00344 -0.00664 0.00462
Na5 -0.01034 0.00736 0.00144
Na6 0.00016 0.00106 0.00242
Hg1 0.00090 -0.00011 0.00403
Hg2 -0.00705 0.00077 -0.00480
Hg3 -0.02878 0.00866 0.00844
Hg4 -0.00001 0.00331 0.00526

N5 moved by 0.00038 0.00000 -0.01500
H1 -0.00291 0.00117 0.00647
H2 0.00243 0.00115 -0.00299
N1 -0.00207 -0.00139 -0.00732
N2 0.00187 0.00119 -0.00675
N3 -0.00581 0.00873 -0.00005
N4 0.00189 0.00294 -0.00158
N5 -0.38581 -0.10761 0.75266
N6 -0.00318 -0.00683 0.00007
N7 -0.00037 0.00001 0.00144
N8 -0.00064 0.00362 -0.01019
N9 0.00023 -0.00314 -0.00742
N10 0.00235 -0.00643 -0.01105
N11 0.00279 0.00653 -0.00187
N12 0.00778 -0.00079 0.00425
O1 -0.00014 0.00541 0.00222
O2 -0.00104 -0.00064 0.00291
O3 0.00701 0.01210 -0.00201
O4 0.00166 0.00250 0.00092
O5 -0.00658 0.00287 0.00310
O6 0.00791 0.00318 -0.00479
O7 0.23631 -0.01307 -0.33695
O8 -0.00325 -0.00169 0.00074
O9 -0.00195 0.00027 0.00741
O10 0.00205 -0.00228 0.00232
O11 -0.00412 -0.00234 -0.00128
O12 0.00002 0.00658 -0.00870
O13 0.00714 -0.02225 -0.00227
O14 -0.00024 -0.00073 0.00322
O15 -0.00045 0.00062 0.00011
O16 0.00121 -0.00158 0.00235
O17 -0.00033 -0.00034 -0.00083
O18 0.00045 -0.00420 -0.00301
O19 0.00439 0.00439 0.00830
O20 -0.01049 -0.00322 0.01173
O21 -0.00043 -0.00001 -0.00080
O22 -0.00104 0.00846 0.01031
O23 0.00265 0.00313 0.00308
O24 0.05007 -0.02229 -0.16360
O25 -0.00634 0.00330 -0.00714
O26 0.08119 0.14313 -0.23194
O27 -0.00058 0.00367 -0.00025
O28 0.00135 0.00079 -0.00095
O29 0.00079 -0.00660 0.00475
O30 0.00135 -0.00581 -0.00061
O31 -0.00872 -0.01902 -0.00025
O32 0.00033 0.00272 0.00333
O33 -0.00607 0.00066 -0.00826
O34 -0.00111 -0.00075 0.00404
O35 -0.00063 -0.00142 -0.00254
O36 -0.00229 0.00107 0.00290
O37 -0.00465 0.00374 0.00678
O38 -0.00018 -0.00102 0.00073
Na1 -0.00086 0.00133 -0.00276
Na2 -0.00154 -0.00137 -0.00302
Na3 -0.00588 0.00922 0.00402
Na4 -0.00294 0.00590 -0.00178
Na5 0.01094 -0.00587 -0.00118
Na6 0.00140 -0.00036 -0.00334
Hg1 0.00360 -0.00129 -0.00265
Hg2 0.00863 0.00331 0.00587
Hg3 0.02445 -0.01004 -0.00949
Hg4 -0.00159 0.00069 -0.00639

N7 moved by 0.01500 0.00000 -0.00002
H1 -0.00238 0.00085 0.00245
H2 0.00755 0.00012 -0.01069
N1 -0.00324 -0.00017 -0.00085
N2 0.00138 0.00110 -0.00271
N3 0.00160 0.00640 -0.00625
N4 -0.00329 0.00008 0.00052
N5 0.00198 -0.00321 0.00503
N6 0.01234 0.00303 0.00652
N7 -0.42011 0.13861 0.08742
N8 -0.00001 -0.00252 0.00153
N9 -0.00320 -0.00069 -0.00401
N10 0.00037 -0.00162 -0.00434
N11 -0.00079 0.00684 0.00604
N12 0.00118 -0.00045 0.00265
O1 -0.00264 0.00040 -0.00049
O2 0.11933 -0.00956 -0.02536
O3 0.00775 0.01222 -0.00353
O4 0.00016 0.00431 0.00027
O5 -0.00414 0.00109 0.00128
O6 0.00907 0.00455 -0.01012
O7 0.00913 -0.00293 -0.00977
O8 -0.00161 -0.00213 0.00149
O9 -0.00114 -0.00004 0.00474
O10 0.00363 -0.00206 0.00063
O11 -0.00029 -0.00112 0.00013
O12 -0.00036 0.00766 -0.00586
O13 0.00754 -0.01810 0.00193
O14 0.00054 0.00045 0.00287
O15 -0.00139 0.00004 -0.00192
O16 0.00156 -0.00147 0.00120
O17 0.00036 -0.00032 -0.00423
O18 0.14981 -0.07931 -0.06423
O19 0.00302 0.00269 0.00489
O20 -0.00888 -0.00359 0.00935
O21 0.00340 0.00103 -0.00033
O22 0.00019 0.00699 0.00557
O23 -0.00286 0.00041 -0.00110
O24 -0.00762 0.01280 0.00296
O25 -0.00304 0.00212 -0.00437
O26 -0.00208 -0.00644 0.00179
O27 0.13794 -0.05115 0.01024
O28 -0.00736 -0.00404 -0.00254
O29 0.00132 -0.00201 0.00215
O30 0.00319 -0.00798 -0.00191
O31 -0.00779 -0.01848 -0.00185
O32 0.00126 -0.00141 -0.00028
O33 0.00089 -0.00166 -0.00131
O34 -0.00386 -0.00261 0.00441
O35 0.00221 -0.00052 -0.00381
O36 0.00264 0.00306 -0.00185
O37 -0.00926 0.00467 0.01029
O38 -0.00016 -0.00040 -0.00140
Na1 0.00026 0.00030 -0.00038
Na2 -0.00031 -0.00053 -0.00167
Na3 0.00004 0.00036 0.00094
Na4 0.00018 -0.00046 0.00120
Na5 0.00219 -0.00419 -0.00309
Na6 0.00179 -0.00147 0.00049
Hg1 0.00219 -0.00061 -0.00162
Hg2 0.00245 0.00700 0.00322
Hg3 -0.00248 -0.00066 -0.00154
Hg4 -0.00016 0.00475 -0.00082

N7 moved by -0.01500 0.00000 0.00002
H1 -0.00157 0.00107 0.00207
H2 -0.00339 0.00181 0.00620
N1 -0.00189 0.00093 -0.00079
N2 0.00241 0.00048 -0.00202
N3 0.00036 0.00675 -0.00622
N4 -0.00034 0.00159 0.00418
N5 0.00176 -0.00330 0.00526
N6 -0.00725 -0.00247 -0.00476
N7 0.41877 -0.13768 -0.08798
N8 0.00103 0.00551 -0.00088
N9 -0.00061 -0.00580 -0.00623
N10 -0.00026 -0.00064 -0.00294
N11 -0.00118 0.00633 0.00648
N12 -0.00133 -0.00181 0.00466
O1 0.00089 0.00179 0.00129
O2 -0.12050 0.00747 0.03333
O3 0.00751 0.01322 -0.00230
O4 -0.00007 0.00032 -0.00031
O5 -0.00373 0.00075 0.00079
O6 0.00933 0.00475 -0.01057
O7 0.00947 -0.00308 -0.00972
O8 -0.00110 -0.00127 0.00016
O9 -0.00121 -0.00035 0.00473
O10 0.00218 -0.00061 0.00187
O11 -0.00241 -0.00126 -0.00206
O12 -0.00013 0.00619 -0.00519
O13 0.00778 -0.01843 0.00208
O14 0.00002 -0.00100 0.00062
O15 -0.00049 0.00064 -0.00178
O16 0.00103 -0.00087 0.00067
O17 0.00016 -0.00199 -0.00414
O18 -0.14629 0.07176 0.05896
O19 0.00290 0.00224 0.00429
O20 -0.00969 -0.00244 0.01011
O21 0.00450 0.00082 -0.00176
O22 0.00038 0.00686 0.00541
O23 0.00473 0.00034 0.00478
O24 -0.00763 0.01264 0.00287
O25 -0.00287 0.00282 -0.00482
O26 -0.00208 -0.00640 0.00170
O27 -0.13937 0.05681 -0.01079
O28 0.00162 0.00143 0.00000
O29 -0.00259 -0.00679 0.00389
O30 0.00099 -0.00490 -0.00159
O31 -0.00751 -0.01805 -0.00217
O32 0.00147 -0.00200 -0.00139
O33 0.00150 -0.00072 -0.00161
O34 0.00138 0.00021 -0.00156
O35 0.00009 0.00010 -0.00561
O36 -0.00083 -0.00097 0.00101
O37 -0.00913 0.00462 0.01037
O38 -0.00044 -0.00011 -0.00212
Na1 -0.00113 0.00118 0.00010
Na2 -0.00021 -0.00033 -0.00116
Na3 -0.00162 0.00037 -0.00003
Na4 0.00032 -0.00040 0.00162
Na5 -0.00145 0.00558 0.00335
Na6 -0.00026 0.00211 -0.00137
Hg1 0.00233 -0.00079 0.00295
Hg2 -0.00095 -0.00341 -0.00189
Hg3 -0.00200 -0.00076 0.00028
Hg4 -0.00141 -0.00084 -0.00032

N7 moved by 0.00000 0.01500 0.00000
H1 -0.00175 0.00346 0.00425
H2 -0.02010 -0.01472 0.02961
N1 -0.00763 0.01762 0.00713
N2 0.00393 -0.00008 -0.00601
N3 0.00166 0.00628 -0.00653
N4 -0.00006 0.00213 0.00101
N5 0.00052 -0.00229 0.00657
N6 -0.00720 -0.00870 -0.00055
N7 0.13892 -1.17513 -0.03932
N8 0.00449 0.02308 -0.00180
N9 -0.00223 -0.01613 -0.00297
N10 -0.00118 -0.00003 -0.00255
N11 -0.00105 0.00410 0.00376
N12 0.00080 -0.00148 0.00327
O1 0.00579 0.00451 -0.00134
O2 -0.00598 0.19391 -0.02111
O3 0.00992 0.01886 0.00119
O4 0.00114 -0.01183 -0.00230
O5 -0.00317 0.00023 0.00070
O6 0.00910 0.00510 -0.00977
O7 0.01045 -0.00364 -0.01082
O8 -0.00138 -0.00166 0.00044
O9 -0.00260 -0.00085 0.00772
O10 0.00598 -0.00995 0.00207
O11 -0.00263 -0.00201 -0.00246
O12 0.00092 0.00741 -0.00640
O13 0.00749 -0.01860 0.00251
O14 0.00001 -0.00068 0.00156
O15 -0.00043 -0.00247 -0.00477
O16 0.00032 0.00022 0.00121
O17 -0.00013 -0.00631 -0.00507
O18 -0.07252 0.45561 0.19693
O19 0.00309 0.00204 0.00421
O20 -0.00815 -0.00015 0.00809
O21 0.00346 0.00137 -0.00073
O22 0.00035 0.00735 0.00758
O23 0.00759 0.00271 0.00143
O24 -0.00683 0.01163 0.00239
O25 -0.00342 0.00328 -0.00476
O26 -0.00185 -0.00669 0.00122
O27 -0.05050 0.50101 -0.12172
O28 0.00134 0.00563 0.00150
O29 -0.00614 -0.01506 0.00780
O30 -0.00109 -0.00009 -0.00109
O31 -0.00693 -0.01668 -0.00171
O32 0.00161 -0.00248 -0.00186
O33 0.00232 -0.00532 -0.00166
O34 0.01541 0.01413 -0.01572
O35 0.00098 -0.00058 -0.00391
O36 0.00061 -0.01125 -0.00273
O37 -0.00936 0.00467 0.01010
O38 -0.00043 -0.00044 0.00001
Na1 -0.00312 0.00157 0.00068
Na2 -0.00030 0.00016 -0.00130
Na3 -0.00137 0.00008 -0.00007
Na4 0.00029 -0.00079 0.00165
Na5 -0.00782 0.00963 0.01702
Na6 -0.00764 0.01029 -0.01107
Hg1 0.00349 -0.00133 0.00405
Hg2 0.00160 0.02248 -0.03471
Hg3 -0.00221 -0.00044 0.00000
Hg4 0.00362 -0.00265 -0.01084

N7 moved by 0.00000 -0.01500 0.00000
H1 -0.00223 -0.00158 0.00023
H2 0.02418 0.01675 -0.03426
N1 0.00285 -0.01700 -0.00873
N2 -0.00022 0.00168 0.00137
N3 0.00032 0.00680 -0.00589
N4 -0.00367 -0.00052 0.00383
N5 0.00324 -0.00421 0.00370
N6 0.01230 0.00954 0.00206
N7 -0.13832 1.20640 -0.01470
N8 -0.00354 -0.02021 0.00256
N9 -0.00140 0.00973 -0.00728
N10 0.00130 -0.00222 -0.00472
N11 -0.00091 0.00908 0.00879
N12 -0.00094 -0.00079 0.00404
O1 -0.00758 -0.00251 0.00228
O2 0.00546 -0.19654 0.02785
O3 0.00528 0.00649 -0.00709
O4 -0.00102 0.01650 0.00225
O5 -0.00471 0.00163 0.00137
O6 0.00930 0.00419 -0.01093
O7 0.00812 -0.00238 -0.00865
O8 -0.00134 -0.00173 0.00122
O9 0.00030 0.00045 0.00168
O10 -0.00040 0.00744 0.00042
O11 -0.00001 -0.00032 0.00052
O12 -0.00143 0.00650 -0.00468
O13 0.00781 -0.01789 0.00149
O14 0.00057 0.00013 0.00188
O15 -0.00152 0.00319 0.00103
O16 0.00231 -0.00259 0.00066
O17 0.00067 0.00395 -0.00335
O18 0.06209 -0.42696 -0.17178
O19 0.00282 0.00289 0.00496
O20 -0.01047 -0.00588 0.01141
O21 0.00444 0.00046 -0.00136
O22 0.00023 0.00650 0.00338
O23 -0.00567 -0.00212 0.00235
O24 -0.00841 0.01381 0.00345
O25 -0.00251 0.00164 -0.00443
O26 -0.00232 -0.00617 0.00228
O27 0.06000 -0.56197 0.14645
O28 -0.00712 -0.00827 -0.00394
O29 0.00500 0.00639 -0.00184
O30 0.00524 -0.01278 -0.00242
O31 -0.00839 -0.01986 -0.00232
O32 0.00111 -0.00092 0.00019
O33 0.00005 0.00313 -0.00119
O34 -0.01799 -0.01657 0.01882
O35 0.00134 0.00021 -0.00562
O36 0.00106 0.01342 0.00197
O37 -0.00903 0.00464 0.01053
O38 -0.00016 -0.00006 -0.00356
Na1 0.00230 -0.00014 -0.00099
Na2 -0.00021 -0.00103 -0.00150
Na3 -0.00020 0.00058 0.00098
Na4 0.00022 -0.00005 0.00120
Na5 0.00895 -0.00832 -0.01712
Na6 0.00942 -0.00974 0.01031
Hg1 0.00097 -0.00007 -0.00269
Hg2 0.00000 -0.01838 0.03519
Hg3 -0.00228 -0.00098 -0.00129
Hg4 -0.00524 0.00666 0.00964

N7 moved by -0.00038 0.00000 0.01500
H1 0.00078 -0.00035 -0.00278
H2 -0.01316 0.00474 0.02213
N1 0.00473 -0.00788 -0.00697
N2 0.00419 -0.00124 0.00682
N3 0.00078 -0.00235 0.00746
N4 0.00533 0.00575 0.01597
N5 0.00316 -0.00433 0.00342
N6 -0.00341 0.00570 -0.01670
N7 0.09666 -0.02725 -0.96712
N8 0.00168 0.00373 -0.00269
N9 -0.00240 0.00491 0.00534
N10 -0.00246 0.00246 0.00229
N11 -0.00295 0.00612 0.01186
N12 -0.00311 -0.00719 0.01419
O1 -0.00170 -0.00403 0.00798
O2 -0.02698 0.00118 0.36437
O3 0.00514 0.01015 -0.00798
O4 0.00130 0.00138 0.00250
O5 -0.00225 -0.00032 -0.00097
O6 0.01063 0.00542 -0.01370
O7 0.00898 -0.00254 -0.00770
O8 -0.00013 0.00162 -0.00563
O9 0.00007 -0.00017 -0.00022
O10 0.00005 0.00436 0.00426
O11 -0.00764 -0.00246 -0.00883
O12 0.00686 0.01250 -0.01684
O13 0.00725 -0.01477 -0.00096
O14 -0.00210 -0.00523 -0.00827
O15 0.00010 0.00401 0.00269
O16 -0.00028 0.00062 -0.00182
O17 0.00085 -0.00074 -0.00177
O18 -0.06438 0.19572 0.35483
O19 0.00242 0.00084 0.00188
O20 -0.00898 -0.00397 0.00427
O21 0.00614 0.00083 -0.00464
O22 0.00138 0.00648 0.00201
O23 0.01002 -0.00392 0.01240
O24 -0.00812 0.01380 0.00341
O25 -0.00418 0.00384 -0.01004
O26 -0.00282 -0.00651 0.00145
O27 0.00402 -0.12395 0.22478
O28 0.00264 0.00139 0.00464
O29 -0.00093 -0.00500 0.00649
O30 0.00365 -0.01017 -0.00535
O31 -0.00678 -0.01738 -0.00416
O32 0.00238 -0.00369 -0.00546
O33 0.00322 0.00073 0.00069
O34 0.00762 0.00117 -0.01347
O35 -0.00093 0.00099 -0.01252
O36 0.00324 0.00742 0.01265
O37 -0.00736 0.00510 0.00240
O38 -0.00171 0.00161 -0.00806
Na1 -0.00316 0.00281 0.00001
Na2 0.00031 -0.00064 0.00196
Na3 -0.00153 -0.00083 -0.00347
Na4 0.00020 0.00148 0.00406
Na5 -0.00416 0.01209 -0.00668
Na6 0.00544 -0.00674 0.00372
Hg1 0.00057 0.00022 0.01777
Hg2 -0.01762 -0.05924 0.00473
Hg3 -0.00063 -0.00188 0.00681
Hg4 -0.00990 -0.00635 0.00259

N7 moved by 0.00038 0.00000 -0.01500
H1 -0.00477 0.00226 0.00732
H2 0.01677 -0.00275 -0.02637
N1 -0.00989 0.00865 0.00521
N2 -0.00041 0.00281 -0.01154
N3 0.00117 0.01555 -0.01995
N4 -0.00904 -0.00411 -0.01126
N5 0.00055 -0.00220 0.00692
N6 0.00845 -0.00505 0.01842
N7 -0.09778 0.00448 1.00788
N8 -0.00073 -0.00079 0.00314
N9 -0.00114 -0.01126 -0.01567
N10 0.00255 -0.00471 -0.00956
N11 0.00098 0.00699 0.00061
N12 0.00296 0.00496 -0.00696
O1 -0.00001 0.00613 -0.00711
O2 0.03267 0.00500 -0.41370
O3 0.00998 0.01518 0.00209
O4 -0.00125 0.00332 -0.00249
O5 -0.00561 0.00215 0.00304
O6 0.00776 0.00389 -0.00697
O7 0.00963 -0.00347 -0.01182
O8 -0.00258 -0.00505 0.00730
O9 -0.00241 -0.00021 0.00968
O10 0.00576 -0.00699 -0.00172
O11 0.00502 0.00008 0.00693
O12 -0.00739 0.00136 0.00579
O13 0.00807 -0.02178 0.00497
O14 0.00267 0.00471 0.01176
O15 -0.00197 -0.00335 -0.00631
O16 0.00288 -0.00294 0.00370
O17 -0.00031 -0.00156 -0.00649
O18 0.05914 -0.18120 -0.34615
O19 0.00350 0.00409 0.00731
O20 -0.00966 -0.00207 0.01530
O21 0.00175 0.00106 0.00259
O22 -0.00082 0.00739 0.00902
O23 -0.00820 0.00464 -0.00882
O24 -0.00712 0.01164 0.00240
O25 -0.00174 0.00111 0.00090
O26 -0.00133 -0.00631 0.00201
O27 -0.00369 0.12182 -0.22314
O28 -0.00840 -0.00401 -0.00711
O29 -0.00033 -0.00379 -0.00044
O30 0.00048 -0.00268 0.00188
O31 -0.00852 -0.01911 0.00015
O32 0.00036 0.00028 0.00377
O33 -0.00097 -0.00272 -0.00379
O34 -0.00989 -0.00350 0.01634
O35 0.00328 -0.00142 0.00309
O36 -0.00139 -0.00536 -0.01352
O37 -0.01101 0.00417 0.01824
O38 0.00112 -0.00213 0.00455
Na1 0.00233 -0.00132 -0.00037
Na2 -0.00081 -0.00020 -0.00478
Na3 -0.00004 0.00154 0.00445
Na4 0.00032 -0.00235 -0.00122
Na5 0.00518 -0.01094 0.00704
Na6 -0.00381 0.00736 -0.00473
Hg1 0.00390 -0.00162 -0.01639
Hg2 0.01940 0.06372 -0.00350
Hg3 -0.00385 0.00045 -0.00800
Hg4 0.00823 0.01017 -0.00393

N10 moved by 0.01500 0.00000 -0.00002
H1 -0.00204 0.00064 0.00110
H2 0.00459 0.00038 -0.00399
N1 0.00187 0.00127 0.00282
N2 0.01193 0.00930 0.00140
N3 0.00810 0.00201 -0.01542
N4 0.00016 0.00102 0.01427
N5 0.00517 -0.00569 0.00289
N6 0.00095 -0.00065 -0.00002
N7 -0.00018 0.00023 -0.00284
N8 0.00176 0.00061 -0.00278
N9 0.00811 -0.00364 -0.01284
N10 -1.18151 0.02690 -0.10187
N11 0.00027 -0.00129 0.00062
N12 -0.00448 -0.00603 0.01204
O1 0.00013 0.00156 0.00102
O2 -0.00061 -0.00143 0.00595
O3 0.00399 0.01092 -0.00081
O4 0.00061 0.00341 0.00089
O5 0.55729 -0.07708 -0.06865
O6 0.00739 0.00593 -0.00897
O7 0.00673 -0.00218 -0.00789
O8 -0.00144 0.00378 -0.00524
O9 -0.00317 -0.00420 -0.00045
O10 -0.00011 -0.00031 0.00038
O11 -0.00205 -0.00285 -0.00639
O12 -0.00229 0.00561 0.00026
O13 0.00384 -0.01531 0.00325
O14 0.00448 0.00241 -0.01029
O15 -0.00315 0.00015 -0.00513
O16 -0.00030 -0.00035 -0.00081
O17 0.00250 -0.00034 -0.00271
O18 -0.00050 -0.00376 -0.00133
O19 0.41187 0.11052 0.18507
O20 -0.01725 -0.00398 0.01415
O21 0.00708 0.00383 -0.00204
O22 -0.00076 0.01510 0.00519
O23 0.00166 0.00056 0.00268
O24 -0.01179 0.01322 0.00786
O25 -0.00413 0.00466 -0.00821
O26 -0.00486 -0.00490 0.00456
O27 -0.00044 0.00260 0.00073
O28 -0.00110 -0.00136 -0.00024
O29 -0.00141 -0.00428 0.00405
O30 -0.00578 -0.00472 0.00028
O31 -0.00402 -0.01590 -0.00024
O32 0.20486 -0.03483 -0.02068
O33 0.00279 -0.00089 -0.00229
O34 0.00676 0.00773 0.01382
O35 0.00313 -0.00014 -0.01089
O36 -0.00004 -0.00016 -0.00173
O37 -0.01493 0.00561 0.01716
O38 0.00112 -0.00237 -0.00749
Na1 -0.00678 0.00464 0.00811
Na2 0.02467 -0.00604 -0.00401
Na3 -0.00178 0.00156 0.00013
Na4 0.00024 -0.00051 0.00016
Na5 0.00097 -0.00035 0.00017
Na6 0.00306 -0.00043 -0.00059
Hg1 0.01243 -0.04560 -0.00164
Hg2 0.00340 0.00445 0.00056
Hg3 -0.02775 0.00400 0.00776
Hg4 -0.00929 -0.00300 -0.00089

N10 moved by -0.01500 0.00000 0.00002
H1 -0.00192 0.00126 0.00341
H2 -0.00061 0.00152 -0.00059
N1 -0.00697 -0.00060 -0.00453
N2 -0.00831 -0.00740 -0.00617
N3 -0.00623 0.01117 0.00309
N4 -0.00394 0.00052 -0.00962
N5 -0.00134 -0.00083 0.00735
N6 0.00408 0.00136 0.00162
N7 -0.00080 0.00271 0.00218
N8 -0.00075 0.00235 0.00326
N9 -0.01181 -0.00301 0.00247
N10 1.14473 0.00226 0.13209
N11 -0.00220 0.01452 0.01188
N12 0.00429 0.00378 -0.00473
O1 -0.00186 0.00053 -0.00014
O2 0.00009 -0.00088 0.00244
O3 0.01127 0.01455 -0.00502
O4 -0.00053 0.00128 -0.00090
O5 -0.49423 0.06173 0.05870
O6 0.01098 0.00330 -0.01172
O7 0.01179 -0.00384 -0.01156
O8 -0.00120 -0.00725 0.00690
O9 0.00091 0.00370 0.00975
O10 0.00585 -0.00235 0.00214
O11 -0.00054 0.00047 0.00450
O12 0.00176 0.00828 -0.01136
O13 0.01151 -0.02124 0.00071
O14 -0.00396 -0.00288 0.01393
O15 0.00127 0.00055 0.00145
O16 0.00305 -0.00198 0.00269
O17 -0.00197 -0.00199 -0.00559
O18 0.00174 -0.00500 -0.00468
O19 -0.43819 -0.12206 -0.20343
O20 -0.00136 -0.00202 0.00538
O21 0.00086 -0.00194 -0.00005
O22 0.00128 -0.00132 0.00582
O23 0.00025 0.00013 0.00106
O24 -0.00352 0.01221 -0.00194
O25 -0.00175 0.00027 -0.00095
O26 0.00064 -0.00792 -0.00100
O27 0.00036 0.00208 -0.00067
O28 -0.00463 -0.00128 -0.00224
O29 0.00016 -0.00452 0.00203
O30 0.01004 -0.00799 -0.00373
O31 -0.01131 -0.02067 -0.00378
O32 -0.20337 0.03342 0.02104
O33 -0.00031 -0.00153 -0.00046
O34 -0.00926 -0.01009 -0.01110
O35 -0.00082 -0.00024 0.00149
O36 0.00177 0.00227 0.00090
O37 -0.00340 0.00369 0.00336
O38 -0.00160 0.00169 0.00393
Na1 0.00591 -0.00323 -0.00867
Na2 -0.02563 0.00536 0.00127
Na3 0.00022 -0.00086 0.00079
Na4 0.00029 -0.00037 0.00270
Na5 -0.00012 0.00179 0.00013
Na6 -0.00147 0.00113 -0.00039
Hg1 -0.00792 0.04422 0.00315
Hg2 -0.00183 -0.00042 0.00060
Hg3 0.02293 -0.00536 -0.00883
Hg4 0.00763 0.00698 -0.00036

N10 moved by 0.00000 0.01500 0.00000
H1 -0.00286 0.00160 0.00432
H2 0.00138 0.00065 -0.00136
N1 0.00116 0.00194 0.00395
N2 0.00784 -0.00252 -0.01299
N3 0.00117 0.00343 -0.00536
N4 -0.00881 -0.00430 -0.00679
N5 -0.00523 0.00282 0.01026
N6 0.00467 0.00073 0.00303
N7 -0.00098 0.00257 0.00326
N8 -0.00018 0.00114 0.00637
N9 -0.00034 0.00161 -0.00477
N10 0.01680 -0.62954 -0.31795
N11 0.00276 0.01541 -0.00086
N12 0.00482 0.00188 -0.00042
O1 -0.00141 0.00110 -0.00051
O2 -0.00023 -0.00100 0.00203
O3 0.00691 0.00967 -0.00215
O4 0.00024 0.00234 -0.00174
O5 -0.08637 0.17208 0.04471
O6 0.00688 0.00095 -0.00520
O7 0.01426 -0.00448 -0.01344
O8 -0.00220 -0.00372 0.00444
O9 -0.00367 0.00370 0.01302
O10 0.00057 -0.00042 -0.00069
O11 0.00240 0.00543 0.00107
O12 -0.00086 0.00756 -0.00592
O13 0.00712 -0.01606 0.00248
O14 0.00250 0.00246 0.00660
O15 -0.00329 -0.00003 -0.00551
O16 -0.00226 -0.00346 0.00405
O17 0.00057 -0.00027 -0.00827
O18 0.00121 -0.00524 -0.00491
O19 0.10785 0.20323 0.11178
O20 -0.01047 -0.00407 0.00976
O21 0.00043 -0.00172 -0.00062
O22 -0.00020 0.00737 0.00791
O23 0.00001 0.00033 0.00024
O24 -0.00297 0.00958 -0.00435
O25 -0.00341 0.00146 -0.00364
O26 0.00050 -0.00785 -0.00047
O27 0.00018 0.00232 -0.00101
O28 -0.00398 -0.00208 -0.00243
O29 0.00021 -0.00288 -0.00059
O30 0.00041 -0.00876 -0.00221
O31 -0.00936 -0.02147 -0.00038
O32 -0.05317 0.22635 0.14361
O33 -0.00058 -0.00138 -0.00371
O34 0.00008 -0.00635 0.00048
O35 0.00116 0.00003 -0.00160
O36 0.00028 -0.00022 -0.00293
O37 -0.00734 0.00715 0.01148
O38 -0.00331 0.00010 0.00540
Na1 0.00132 0.00424 0.01069
Na2 -0.00228 -0.00638 -0.00818
Na3 -0.00088 -0.00074 0.00224
Na4 0.00015 0.00131 0.00019
Na5 0.00009 0.00160 0.00154
Na6 0.00097 0.00048 -0.00054
Hg1 -0.00969 0.01449 -0.00359
Hg2 0.00191 -0.00073 0.00348
Hg3 0.02645 0.01163 0.01890
Hg4 0.00108 0.00493 -0.00224

N10 moved by 0.00000 -0.01500 0.00000
H1 -0.00111 0.00031 0.00021
H2 0.00262 0.00130 -0.00319
N1 -0.00619 -0.00122 -0.00556
N2 -0.00381 0.00397 0.00828
N3 0.00075 0.00979 -0.00710
N4 0.00532 0.00608 0.01177
N5 0.00904 -0.00946 0.00002
N6 0.00036 -0.00004 -0.00141
N7 -0.00001 0.00038 -0.00389
N8 0.00117 0.00182 -0.00576
N9 -0.00340 -0.00803 -0.00552
N10 -0.00681 0.61496 0.29893
N11 -0.00474 -0.00221 0.01324
N12 -0.00498 -0.00418 0.00778
O1 -0.00031 0.00099 0.00140
O2 -0.00029 -0.00132 0.00635
O3 0.00831 0.01570 -0.00367
O4 -0.00015 0.00234 0.00171
O5 0.08044 -0.16871 -0.04384
O6 0.01156 0.00828 -0.01541
O7 0.00428 -0.00151 -0.00605
O8 -0.00051 0.00035 -0.00283
O9 0.00130 -0.00403 -0.00356
O10 0.00514 -0.00222 0.00317
O11 -0.00513 -0.00795 -0.00297
O12 0.00030 0.00628 -0.00510
O13 0.00822 -0.02050 0.00152
O14 -0.00203 -0.00308 -0.00325
O15 0.00138 0.00072 0.00176
O16 0.00472 0.00123 -0.00216
O17 -0.00005 -0.00202 -0.00011
O18 0.00001 -0.00354 -0.00110
O19 -0.10823 -0.19796 -0.10908
O20 -0.00810 -0.00198 0.00975
O21 0.00748 0.00360 -0.00147
O22 0.00076 0.00651 0.00314
O23 0.00191 0.00036 0.00350
O24 -0.01233 0.01589 0.01032
O25 -0.00252 0.00349 -0.00558
O26 -0.00469 -0.00494 0.00396
O27 -0.00026 0.00236 0.00106
O28 -0.00174 -0.00056 -0.00005
O29 -0.00145 -0.00589 0.00661
O30 0.00375 -0.00416 -0.00127
O31 -0.00594 -0.01499 -0.00363
O32 0.05030 -0.21914 -0.12598
O33 0.00304 -0.00102 0.00090
O34 -0.00252 0.00398 0.00252
O35 0.00114 -0.00044 -0.00795
O36 0.00144 0.00230 0.00205
O37 -0.01102 0.00213 0.00916
O38 0.00273 -0.00053 -0.00903
Na1 -0.00217 -0.00268 -0.01109
Na2 0.00168 0.00547 0.00534
Na3 -0.00070 0.00145 -0.00129
Na4 0.00035 -0.00217 0.00268
Na5 0.00075 -0.00017 -0.00123
Na6 0.00059 0.00020 -0.00043
Hg1 0.01444 -0.01602 0.00485
Hg2 -0.00027 0.00476 -0.00228
Hg3 -0.03113 -0.01324 -0.02013
Hg4 -0.00269 -0.00105 0.00096

N10 moved by -0.00038 0.00000 0.01500
H1 -0.00346 0.00177 0.00527
H2 0.00101 0.00026 -0.00087
N1 0.00217 0.00216 0.00549
N2 0.00066 -0.00162 -0.01637
N3 0.00040 0.00298 -0.00333
N4 -0.00930 -0.00752 0.00245
N5 -0.00639 0.00033 0.01240
N6 0.00562 0.00017 0.00463
N7 -0.00120 0.00258 0.00568
N8 -0.00052 0.00189 0.01088
N9 0.00168 0.00471 -0.00543
N10 -0.07509 -0.31659 -0.81958
N11 0.00695 0.01297 -0.00924
N12 0.00841 0.00312 -0.00227
O1 -0.00175 0.00162 -0.00136
O2 -0.00022 -0.00060 0.00045
O3 0.00639 0.00820 -0.00141
O4 0.00028 0.00143 -0.00311
O5 -0.06693 0.04036 0.17939
O6 0.00633 -0.00113 0.00003
O7 0.01490 -0.00410 -0.01484
O8 -0.00301 -0.00501 0.00659
O9 -0.00331 0.00299 0.01440
O10 0.00011 -0.00024 -0.00128
O11 0.00115 0.00558 -0.00049
O12 -0.00091 0.00783 -0.00673
O13 0.00734 -0.01641 0.00214
O14 0.00026 0.00061 0.00828
O15 -0.00394 -0.00018 -0.00599
O16 -0.00221 -0.00552 0.00623
O17 0.00077 -0.00035 -0.01064
O18 0.00153 -0.00558 -0.00593
O19 0.17406 0.11246 0.30356
O20 -0.01201 -0.00472 0.00957
O21 -0.00185 -0.00280 -0.00034
O22 -0.00110 0.00947 0.01051
O23 -0.00056 0.00056 -0.00084
O24 -0.00265 0.00991 -0.00262
O25 -0.00405 0.00112 -0.00331
O26 0.00172 -0.00695 -0.00217
O27 0.00025 0.00279 -0.00179
O28 -0.00442 -0.00222 -0.00318
O29 0.00080 -0.00194 -0.00307
O30 -0.00011 -0.00968 -0.00311
O31 -0.00983 -0.02133 0.00101
O32 -0.05907 0.14612 0.29498
O33 0.00011 -0.00159 -0.00413
O34 0.00010 -0.00781 -0.00074
O35 0.00257 0.00056 -0.00337
O36 0.00004 -0.00059 -0.00382
O37 -0.00693 0.00776 0.01209
O38 -0.00339 -0.00246 0.00930
Na1 0.00301 0.00637 0.01642
Na2 -0.00016 -0.00734 -0.01179
Na3 -0.00105 -0.00066 0.00352
Na4 -0.00079 0.00094 -0.00011
Na5 0.00011 0.00179 0.00219
Na6 0.00131 0.00069 -0.00031
Hg1 -0.00123 0.01266 -0.00817
Hg2 0.00245 -0.00085 0.00594
Hg3 0.03382 0.01766 0.02959
Hg4 0.00114 0.00342 -0.00130

N10 moved by 0.00038 0.00000 -0.01500
H1 -0.00050 0.00014 -0.00074
H2 0.00296 0.00162 -0.00367
N1 -0.00727 -0.00150 -0.00718
N2 0.00310 0.00329 0.01177
N3 0.00146 0.01022 -0.00906
N4 0.00555 0.00901 0.00224
N5 0.01008 -0.00653 -0.00214
N6 -0.00059 0.00052 -0.00300
N7 0.00020 0.00036 -0.00628
N8 0.00152 0.00106 -0.01037
N9 -0.00544 -0.01113 -0.00481
N10 0.10170 0.30130 0.79504
N11 -0.00891 0.00030 0.02179
N12 -0.00856 -0.00533 0.00949
O1 0.00003 0.00047 0.00222
O2 -0.00030 -0.00171 0.00791
O3 0.00886 0.01721 -0.00443
O4 -0.00021 0.00324 0.00308
O5 0.06015 -0.03980 -0.17637
O6 0.01207 0.01038 -0.02071
O7 0.00373 -0.00198 -0.00466
O8 0.00030 0.00157 -0.00490
O9 0.00097 -0.00346 -0.00500
O10 0.00565 -0.00242 0.00379
O11 -0.00375 -0.00790 -0.00138
O12 0.00036 0.00603 -0.00431
O13 0.00801 -0.02015 0.00187
O14 0.00027 -0.00114 -0.00465
O15 0.00208 0.00088 0.00232
O16 0.00481 0.00315 -0.00435
O17 -0.00025 -0.00202 0.00234
O18 -0.00029 -0.00320 -0.00010
O19 -0.18715 -0.11886 -0.30436
O20 -0.00654 -0.00131 0.00988
O21 0.00976 0.00468 -0.00172
O22 0.00166 0.00432 0.00044
O23 0.00247 0.00013 0.00457
O24 -0.01258 0.01536 0.00834
O25 -0.00184 0.00379 -0.00583
O26 -0.00594 -0.00597 0.00576
O27 -0.00034 0.00190 0.00182
O28 -0.00131 -0.00041 0.00069
O29 -0.00205 -0.00687 0.00916
O30 0.00433 -0.00321 -0.00044
O31 -0.00549 -0.01524 -0.00503
O32 0.05319 -0.12450 -0.27050
O33 0.00231 -0.00084 0.00136
O34 -0.00256 0.00545 0.00346
O35 -0.00027 -0.00094 -0.00601
O36 0.00169 0.00271 0.00297
O37 -0.01135 0.00157 0.00854
O38 0.00286 0.00201 -0.01289
Na1 -0.00392 -0.00512 -0.01701
Na2 -0.00054 0.00650 0.00893
Na3 -0.00052 0.00134 -0.00258
Na4 0.00129 -0.00181 0.00291
Na5 0.00072 -0.00033 -0.00189
Na6 0.00026 0.00002 -0.00061
Hg1 0.00567 -0.01368 0.00956
Hg2 -0.00084 0.00483 -0.00477
Hg3 -0.03801 -0.01859 -0.03066
Hg4 -0.00277 0.00061 0.00017

O1 moved by 0.01500 0.00000 -0.00002
H1 -0.00284 0.00106 0.00340
H2 0.00066 0.00110 -0.00097
N1 0.00043 -0.00325 -0.00115
N2 0.00038 0.00166 -0.00247
N3 0.00132 0.00704 -0.00714
N4 -0.00259 0.00040 0.00197
N5 0.00354 -0.00413 0.00448
N6 0.19211 0.07313 -0.00982
N7 -0.00226 0.00810 -0.00114
N8 0.00226 0.00171 0.00266
N9 -0.00514 -0.00280 -0.00207
N10 0.00105 -0.00168 -0.00452
N11 -0.00110 0.00740 0.00656
N12 -0.00097 -0.00054 0.00278
O1 -0.20105 -0.12577 0.00525
O2 -0.00001 -0.00242 0.00516
O3 0.00890 0.01263 -0.00386
O4 -0.00081 0.00137 -0.00162
O5 -0.00457 0.00146 0.00140
O6 0.00951 0.00449 -0.01019
O7 0.00807 -0.00274 -0.00882
O8 -0.00134 -0.00194 0.00122
O9 -0.00034 -0.00027 0.00432
O10 0.00292 0.00268 0.00066
O11 -0.00104 -0.00109 -0.00074
O12 -0.00019 0.00638 -0.00466
O13 0.00782 -0.01875 0.00230
O14 0.00033 -0.00008 0.00213
O15 -0.00163 0.00116 -0.00199
O16 0.00213 -0.00197 0.00163
O17 0.00224 -0.00709 -0.00642
O18 0.00180 -0.00681 -0.00464
O19 0.00275 0.00261 0.00495
O20 -0.00764 -0.00554 0.00618
O21 0.00443 0.00096 -0.00094
O22 -0.00224 0.00670 0.00440
O23 -0.03632 -0.04912 0.05111
O24 -0.00854 0.01372 0.00298
O25 -0.00237 0.00223 -0.00384
O26 -0.00257 -0.00622 0.00217
O27 0.00388 -0.00143 0.00133
O28 0.00716 0.10077 -0.03869
O29 0.00512 -0.00742 0.00072
O30 0.00372 -0.00761 -0.00291
O31 -0.00822 -0.01870 -0.00195
O32 0.00112 -0.00130 -0.00022
O33 0.00194 -0.00123 -0.00190
O34 0.00323 0.00195 0.00565
O35 0.00125 -0.00015 -0.00458
O36 -0.00072 0.00283 0.00071
O37 -0.00943 0.00459 0.01070
O38 0.00006 -0.00052 -0.00147
Na1 0.00124 -0.00022 -0.00246
Na2 -0.00015 -0.00030 -0.00141
Na3 0.00130 0.00037 0.00322
Na4 0.00047 -0.00047 0.00075
Na5 -0.00264 -0.00046 -0.00377
Na6 0.01140 0.00220 -0.00769
Hg1 0.00065 -0.00078 -0.00161
Hg2 -0.00028 0.00247 0.00042
Hg3 -0.00226 -0.00093 -0.00100
Hg4 0.01408 0.01060 0.00539

O1 moved by -0.01500 0.00000 0.00002
H1 -0.00114 0.00085 0.00115
H2 0.00332 0.00081 -0.00355
N1 -0.00542 0.00402 -0.00033
N2 0.00340 -0.00009 -0.00230
N3 0.00066 0.00615 -0.00541
N4 -0.00114 0.00120 0.00270
N5 0.00015 -0.00239 0.00585
N6 -0.18806 -0.07354 0.01291
N7 0.00127 -0.00527 0.00067
N8 -0.00123 0.00126 -0.00203
N9 0.00147 -0.00372 -0.00829
N10 -0.00095 -0.00059 -0.00279
N11 -0.00084 0.00573 0.00588
N12 0.00084 -0.00169 0.00447
O1 0.19969 0.12735 -0.00691
O2 -0.00049 0.00012 0.00312
O3 0.00631 0.01280 -0.00195
O4 0.00087 0.00327 0.00155
O5 -0.00331 0.00038 0.00068
O6 0.00886 0.00482 -0.01047
O7 0.01054 -0.00327 -0.01071
O8 -0.00138 -0.00148 0.00046
O9 -0.00202 -0.00011 0.00517
O10 0.00279 -0.00537 0.00180
O11 -0.00158 -0.00127 -0.00113
O12 -0.00036 0.00744 -0.00631
O13 0.00750 -0.01780 0.00173
O14 0.00025 -0.00043 0.00141
O15 -0.00037 -0.00054 -0.00180
O16 0.00047 -0.00037 0.00024
O17 -0.00169 0.00465 -0.00200
O18 -0.00058 -0.00195 -0.00140
O19 0.00318 0.00232 0.00425
O20 -0.01097 -0.00044 0.01339
O21 0.00346 0.00088 -0.00113
O22 0.00283 0.00717 0.00666
O23 0.03902 0.04933 -0.04740
O24 -0.00669 0.01170 0.00284
O25 -0.00354 0.00270 -0.00533
O26 -0.00159 -0.00660 0.00131
O27 -0.00407 0.00621 -0.00135
O28 -0.01332 -0.10096 0.03565
O29 -0.00616 -0.00153 0.00524
O30 0.00041 -0.00522 -0.00055
O31 -0.00708 -0.01780 -0.00205
O32 0.00160 -0.00209 -0.00144
O33 0.00045 -0.00117 -0.00101
O34 -0.00558 -0.00430 -0.00273
O35 0.00106 -0.00025 -0.00484
O36 0.00245 -0.00081 -0.00166
O37 -0.00897 0.00471 0.01000
O38 -0.00066 0.00001 -0.00203
Na1 -0.00209 0.00171 0.00217
Na2 -0.00035 -0.00055 -0.00143
Na3 -0.00285 0.00043 -0.00229
Na4 0.00004 -0.00040 0.00205
Na5 0.00346 0.00187 0.00414
Na6 -0.01040 -0.00180 0.00744
Hg1 0.00386 -0.00062 0.00288
Hg2 0.00191 0.00153 0.00080
Hg3 -0.00224 -0.00048 -0.00031
Hg4 -0.01501 -0.00651 -0.00570

O1 moved by 0.00000 0.01500 0.00000
H1 -0.00090 0.00085 0.00073
H2 0.00168 0.00091 -0.00386
N1 -0.00315 -0.00935 -0.00937
N2 0.00165 0.00076 -0.00013
N3 0.00023 0.00399 -0.00295
N4 -0.00400 -0.00018 0.00713
N5 0.00736 -0.00223 0.00084
N6 0.06760 0.38983 -0.17658
N7 -0.00122 0.00502 -0.00544
N8 -0.00147 -0.01089 -0.00619
N9 -0.00199 -0.00193 -0.00509
N10 0.00056 -0.00107 -0.00304
N11 -0.00125 0.01210 0.01192
N12 0.00117 -0.00240 0.00534
O1 -0.13301 -0.53456 0.30542
O2 -0.00149 -0.00127 0.00718
O3 0.00801 0.01160 -0.00313
O4 0.00302 0.00997 0.00404
O5 -0.00427 0.00130 0.00085
O6 0.01055 0.00390 -0.01331
O7 0.00734 -0.00261 -0.00351
O8 -0.00138 -0.00120 -0.00022
O9 -0.00052 -0.00023 0.00331
O10 0.00282 0.00324 0.00216
O11 0.00005 0.00017 -0.00185
O12 -0.00083 0.00882 -0.00809
O13 0.00727 -0.01632 0.00116
O14 0.00038 -0.00077 -0.00085
O15 0.00302 0.00664 0.00044
O16 0.00126 -0.00169 0.00059
O17 -0.00383 0.00645 0.00090
O18 0.00170 -0.00506 -0.00221
O19 0.00266 0.00254 0.00419
O20 -0.00979 -0.00276 0.01044
O21 0.00327 0.00070 -0.00136
O22 0.00026 0.00519 -0.00188
O23 -0.02752 0.03111 -0.08664
O24 -0.00903 0.01414 0.00360
O25 -0.00398 0.00268 -0.00608
O26 -0.00330 -0.00878 0.00239
O27 0.00021 0.00003 0.00162
O28 0.08321 0.10051 -0.04040
O29 -0.00630 0.00305 0.00351
O30 0.00226 -0.00692 -0.00214
O31 -0.00832 -0.02031 -0.00324
O32 0.00129 -0.00161 -0.00114
O33 0.00046 -0.00085 -0.00030
O34 -0.00140 -0.00128 0.00382
O35 0.00314 0.00074 -0.00836
O36 -0.00095 0.00686 0.00469
O37 -0.00875 0.00494 0.00901
O38 -0.00043 0.00020 -0.00311
Na1 0.00006 -0.00352 -0.00389
Na2 -0.00043 -0.00123 -0.00059
Na3 -0.00060 -0.00826 0.00352
Na4 0.00014 0.00046 0.00404
Na5 0.00027 0.00492 -0.00256
Na6 0.00222 0.00065 -0.00239
Hg1 0.00191 -0.00041 0.00174
Hg2 0.00086 -0.00137 -0.00051
Hg3 -0.00194 -0.00090 -0.00015
Hg4 0.01419 0.00572 0.00596

O1 moved by 0.00000 -0.01500 0.00000
H1 -0.00308 0.00106 0.00380
H2 0.00230 0.00100 -0.00073
N1 -0.00201 0.00996 0.00763
N2 0.00212 0.00082 -0.00455
N3 0.00173 0.00915 -0.00952
N4 0.00022 0.00177 -0.00232
N5 -0.00366 -0.00424 0.00946
N6 -0.05431 -0.35434 0.15036
N7 0.00019 -0.00201 0.00475
N8 0.00258 0.01378 0.00669
N9 -0.00184 -0.00456 -0.00512
N10 -0.00046 -0.00118 -0.00422
N11 -0.00073 0.00107 0.00066
N12 -0.00127 0.00011 0.00198
O1 0.11969 0.49877 -0.27247
O2 0.00096 -0.00106 0.00124
O3 0.00725 0.01384 -0.00272
O4 -0.00294 -0.00525 -0.00403
O5 -0.00360 0.00054 0.00122
O6 0.00784 0.00540 -0.00740
O7 0.01126 -0.00345 -0.01604
O8 -0.00134 -0.00219 0.00185
O9 -0.00181 -0.00016 0.00613
O10 0.00293 -0.00590 0.00035
O11 -0.00265 -0.00250 -0.00005
O12 0.00026 0.00504 -0.00294
O13 0.00804 -0.02020 0.00284
O14 0.00021 0.00024 0.00431
O15 -0.00489 -0.00597 -0.00409
O16 0.00135 -0.00066 0.00127
O17 0.00440 -0.00876 -0.00917
O18 -0.00044 -0.00373 -0.00380
O19 0.00326 0.00239 0.00499
O20 -0.00876 -0.00328 0.00901
O21 0.00461 0.00115 -0.00073
O22 0.00033 0.00867 0.01286
O23 0.02915 -0.03037 0.08824
O24 -0.00618 0.01127 0.00222
O25 -0.00196 0.00227 -0.00314
O26 -0.00085 -0.00408 0.00107
O27 -0.00026 0.00461 -0.00155
O28 -0.08543 -0.09970 0.03579
O29 0.00510 -0.01183 0.00255
O30 0.00194 -0.00596 -0.00138
O31 -0.00699 -0.01621 -0.00079
O32 0.00144 -0.00180 -0.00055
O33 0.00194 -0.00155 -0.00259
O34 -0.00105 -0.00119 -0.00092
O35 -0.00077 -0.00111 -0.00115
O36 0.00267 -0.00472 -0.00551
O37 -0.00963 0.00436 0.01165
O38 -0.00016 -0.00071 -0.00043
Na1 -0.00088 0.00495 0.00352
Na2 -0.00008 0.00036 -0.00222
Na3 -0.00095 0.00888 -0.00255
Na4 0.00037 -0.00132 -0.00117
Na5 0.00056 -0.00346 0.00281
Na6 -0.00075 0.00007 0.00154
Hg1 0.00258 -0.00099 -0.00038
Hg2 0.00076 0.00531 0.00168
Hg3 -0.00257 -0.00050 -0.00111
Hg4 -0.01572 -0.00192 -0.00713

O1 moved by -0.00038 0.00000 0.01500
H1 -0.00242 0.00102 0.00329
H2 0.00164 0.00116 0.00066
N1 -0.00012 0.00651 0.00784
N2 0.00123 0.00144 -0.00575
N3 0.00240 0.00902 -0.01089
N4 -0.00119 0.00096 -0.00262
N5 0.00479 -0.00402 0.00342
N6 -0.00070 -0.13914 0.25610
N7 -0.00132 -0.00047 0.00722
N8 -0.00097 0.00383 0.01339
N9 0.00186 -0.00427 -0.00850
N10 0.00061 -0.00208 -0.00541
N11 -0.00033 0.00028 -0.00176
N12 -0.00134 0.00135 0.00022
O1 0.00971 0.28223 -0.32528
O2 0.00202 -0.00087 0.00005
O3 0.00674 0.01321 -0.00209
O4 -0.00099 -0.00178 -0.00441
O5 -0.00434 0.00127 0.00153
O6 0.00741 0.00540 -0.00613
O7 0.00764 -0.00128 -0.00663
O8 -0.00148 -0.00291 0.00326
O9 -0.00172 -0.00043 0.00647
O10 0.00320 -0.00321 -0.00075
O11 -0.00183 -0.00175 0.00016
O12 0.00023 0.00478 -0.00194
O13 0.00802 -0.02005 0.00332
O14 0.00048 0.00048 0.00463
O15 -0.00404 -0.00411 -0.00511
O16 0.00157 -0.00131 0.00192
O17 0.00410 -0.00986 -0.01210
O18 0.00056 -0.00472 -0.00528
O19 0.00329 0.00285 0.00543
O20 -0.01266 0.00127 0.01339
O21 0.00451 0.00078 -0.00041
O22 -0.00062 0.00755 0.01596
O23 0.03161 -0.10844 0.08685
O24 -0.00932 0.01381 0.00353
O25 -0.00138 0.00169 -0.00209
O26 -0.00296 -0.00633 0.00305
O27 -0.00040 0.00417 -0.00238
O28 -0.03023 -0.03416 -0.04253
O29 -0.00118 -0.00321 -0.00003
O30 0.00063 -0.00459 0.00030
O31 -0.00717 -0.01660 -0.00041
O32 0.00119 -0.00126 0.00076
O33 0.00160 -0.00122 -0.00185
O34 0.00295 0.00249 0.00147
O35 -0.00036 -0.00069 -0.00152
O36 0.00208 -0.00410 -0.00506
O37 -0.01009 0.00456 0.01258
O38 0.00006 -0.00096 0.00035
Na1 -0.00039 0.00226 0.00322
Na2 -0.00013 0.00042 -0.00267
Na3 0.00171 0.00652 -0.00140
Na4 0.00041 -0.00108 -0.00182
Na5 -0.00387 -0.00281 -0.00036
Na6 -0.00879 -0.00167 0.00761
Hg1 0.00236 -0.00102 -0.00326
Hg2 -0.00053 0.00392 0.00105
Hg3 -0.00163 -0.00070 -0.00321
Hg4 -0.00210 0.00585 0.00459

O1 moved by 0.00038 0.00000 -0.01500
H1 -0.00157 0.00089 0.00125
H2 0.00233 0.00077 -0.00515
N1 -0.00482 -0.00586 -0.00937
N2 0.00253 0.00015 0.00101
N3 -0.00043 0.00413 -0.00163
N4 -0.00255 0.00063 0.00729
N5 -0.00104 -0.00249 0.00685
N6 0.00832 0.15759 -0.26436
N7 0.00035 0.00349 -0.00787
N8 0.00195 -0.00085 -0.01258
N9 -0.00555 -0.00222 -0.00184
N10 -0.00050 -0.00020 -0.00190
N11 -0.00163 0.01286 0.01420
N12 0.00125 -0.00359 0.00704
O1 -0.01179 -0.30126 0.33645
O2 -0.00257 -0.00146 0.00834
O3 0.00849 0.01220 -0.00373
O4 0.00104 0.00639 0.00431
O5 -0.00355 0.00058 0.00055
O6 0.01097 0.00389 -0.01451
O7 0.01094 -0.00477 -0.01292
O8 -0.00125 -0.00050 -0.00158
O9 -0.00062 0.00004 0.00300
O10 0.00251 0.00065 0.00321
O11 -0.00078 -0.00060 -0.00203
O12 -0.00081 0.00907 -0.00906
O13 0.00729 -0.01647 0.00070
O14 0.00011 -0.00098 -0.00108
O15 0.00208 0.00474 0.00136
O16 0.00103 -0.00103 -0.00007
O17 -0.00349 0.00737 0.00361
O18 0.00067 -0.00409 -0.00076
O19 0.00264 0.00209 0.00377
O20 -0.00601 -0.00721 0.00617
O21 0.00336 0.00106 -0.00167
O22 0.00112 0.00620 -0.00476
O23 -0.03110 0.11359 -0.08541
O24 -0.00592 0.01163 0.00230
O25 -0.00454 0.00324 -0.00709
O26 -0.00121 -0.00653 0.00045
O27 0.00037 0.00046 0.00243
O28 0.02403 0.03066 0.04112
O29 -0.00004 -0.00558 0.00602
O30 0.00352 -0.00824 -0.00376
O31 -0.00815 -0.01992 -0.00359
O32 0.00154 -0.00213 -0.00241
O33 0.00079 -0.00118 -0.00105
O34 -0.00522 -0.00478 0.00147
O35 0.00268 0.00029 -0.00790
O36 -0.00036 0.00619 0.00417
O37 -0.00830 0.00474 0.00811
O38 -0.00065 0.00045 -0.00385
Na1 -0.00045 -0.00079 -0.00349
Na2 -0.00038 -0.00128 -0.00016
Na3 -0.00333 -0.00580 0.00230
Na4 0.00009 0.00022 0.00464
Na5 0.00467 0.00427 0.00060
Na6 0.00964 0.00210 -0.00814
Hg1 0.00214 -0.00038 0.00452
Hg2 0.00219 0.00005 0.00013
Hg3 -0.00286 -0.00071 0.00189
Hg4 0.00082 -0.00180 -0.00554

O2 moved by 0.01500 0.00000 -0.00002
H1 -0.00233 0.00090 0.00259
H2 -0.00070 0.00010 -0.00135
N1 0.00026 -0.00352 -0.00303
N2 0.00178 0.00081 -0.00207
N3 0.00215 0.00294 -0.00306
N4 0.00042 0.00199 0.00000
N5 0.00094 -0.00351 0.00591
N6 -0.00019 0.00090 -0.00560
N7 0.11978 -0.00416 -0.02900
N8 0.00059 0.00187 0.00087
N9 -0.00154 -0.00267 -0.00454
N10 -0.00031 -0.00109 -0.00360
N11 -0.00103 0.00632 0.00626
N12 0.00215 -0.00145 0.00424
O1 -0.00063 -0.00022 0.00278
O2 -0.07100 0.01923 0.06681
O3 0.00724 0.01224 -0.00343
O4 0.00024 0.00203 -0.00010
O5 -0.00373 0.00087 0.00101
O6 0.00920 0.00471 -0.01038
O7 0.00987 -0.00305 -0.01026
O8 -0.00178 -0.00159 0.00047
O9 -0.00109 -0.00020 0.00460
O10 0.00191 0.00033 0.00162
O11 -0.00269 -0.00162 -0.00149
O12 0.00240 0.00956 -0.01053
O13 0.00718 -0.01707 0.00151
O14 -0.00008 -0.00023 0.00271
O15 -0.00086 0.00163 0.00001
O16 0.00131 -0.00112 0.00088
O17 0.00044 -0.00149 -0.00479
O18 -0.03195 -0.01445 -0.04188
O19 0.00310 0.00249 0.00461
O20 -0.00955 -0.00310 0.00925
O21 0.00296 0.00080 -0.00052
O22 0.00026 0.00698 0.00560
O23 0.01033 -0.00346 0.00601
O24 -0.00714 0.01272 0.00278
O25 -0.00377 0.00240 -0.00589
O26 -0.00165 -0.00612 0.00147
O27 -0.03639 0.00329 0.00246
O28 -0.00021 0.00024 0.00060
O29 -0.00064 -0.00466 0.00280
O30 0.00204 -0.00652 -0.00188
O31 -0.00757 -0.01808 -0.00204
O32 0.00144 -0.00173 -0.00092
O33 0.00129 -0.00671 0.00073
O34 0.00010 -0.00055 0.00171
O35 0.00198 -0.00136 -0.00183
O36 0.00283 0.00523 0.00345
O37 -0.00883 0.00516 0.00833
O38 -0.00038 -0.00024 -0.00182
Na1 -0.00073 0.00081 -0.00043
Na2 -0.00017 -0.00048 -0.00111
Na3 -0.00233 0.00026 0.00056
Na4 -0.00008 -0.00016 0.00165
Na5 0.00261 0.00094 0.00023
Na6 0.00150 -0.00067 -0.00038
Hg1 0.00205 -0.00078 0.00098
Hg2 0.00299 0.00323 -0.00097
Hg3 -0.00253 -0.00086 -0.00147
Hg4 -0.00147 0.00196 -0.00113

O2 moved by -0.01500 0.00000 0.00002
H1 -0.00165 0.00103 0.00192
H2 0.00459 0.00179 -0.00307
N1 -0.00525 0.00416 0.00136
N2 0.00198 0.00077 -0.00261
N3 -0.00019 0.01020 -0.00940
N4 -0.00417 -0.00039 0.00481
N5 0.00278 -0.00298 0.00440
N6 0.00525 -0.00014 0.00707
N7 -0.12011 0.00720 0.02534
N8 0.00040 0.00107 -0.00029
N9 -0.00215 -0.00377 -0.00576
N10 0.00039 -0.00115 -0.00367
N11 -0.00094 0.00683 0.00626
N12 -0.00231 -0.00083 0.00309
O1 -0.00111 0.00224 -0.00183
O2 0.06845 -0.02129 -0.05421
O3 0.00796 0.01316 -0.00241
O4 -0.00014 0.00266 0.00007
O5 -0.00414 0.00097 0.00107
O6 0.00920 0.00459 -0.01032
O7 0.00873 -0.00298 -0.00924
O8 -0.00093 -0.00180 0.00117
O9 -0.00123 -0.00018 0.00483
O10 0.00378 -0.00294 0.00088
O11 0.00006 -0.00072 -0.00041
O12 -0.00290 0.00436 -0.00056
O13 0.00814 -0.01946 0.00249
O14 0.00067 -0.00031 0.00075
O15 -0.00105 -0.00092 -0.00370
O16 0.00130 -0.00122 0.00098
O17 0.00009 -0.00082 -0.00355
O18 0.03394 0.00560 0.03542
O19 0.00283 0.00243 0.00457
O20 -0.00907 -0.00293 0.01026
O21 0.00494 0.00104 -0.00158
O22 0.00031 0.00687 0.00539
O23 -0.00801 0.00399 -0.00219
O24 -0.00809 0.01270 0.00305
O25 -0.00215 0.00254 -0.00332
O26 -0.00251 -0.00674 0.00201
O27 0.03632 0.00198 -0.00317
O28 -0.00549 -0.00285 -0.00302
O29 -0.00059 -0.00412 0.00325
O30 0.00212 -0.00635 -0.00161
O31 -0.00774 -0.01844 -0.00199
O32 0.00130 -0.00168 -0.00077
O33 0.00101 0.00440 -0.00363
O34 -0.00242 -0.00182 0.00109
O35 0.00033 0.00099 -0.00773
O36 -0.00112 -0.00301 -0.00426
O37 -0.00955 0.00414 0.01232
O38 -0.00022 -0.00026 -0.00172
Na1 -0.00013 0.00064 0.00010
Na2 -0.00033 -0.00038 -0.00171
Na3 0.00076 0.00041 0.00038
Na4 0.00059 -0.00070 0.00119
Na5 -0.00175 0.00045 0.00004
Na6 0.00013 0.00132 -0.00054
Hg1 0.00245 -0.00062 0.00040
Hg2 -0.00115 -0.00015 0.00216
Hg3 -0.00196 -0.00055 0.00022
Hg4 -0.00024 0.00197 -0.00008

O2 moved by 0.00000 0.01500 0.00000
H1 -0.00108 -0.00189 0.00150
H2 0.00456 0.00333 -0.00490
N1 0.00262 -0.00893 -0.00496
N2 0.00179 0.00069 -0.00008
N3 0.00227 0.00077 -0.00126
N4 0.00263 0.00390 0.00112
N5 0.00246 -0.00470 0.00464
N6 0.00346 0.00115 0.00104
N7 -0.00894 0.19694 -0.00266
N8 -0.00034 -0.00367 -0.00013
N9 -0.00188 0.00043 -0.00432
N10 -0.00023 -0.00096 -0.00308
N11 -0.00113 0.00708 0.00741
N12 -0.00090 -0.00025 0.00280
O1 -0.00213 0.00094 0.00071
O2 0.01980 -0.29465 0.06506
O3 0.00666 0.01088 -0.00433
O4 -0.00043 0.00550 0.00136
O5 -0.00374 0.00087 0.00079
O6 0.00934 0.00466 -0.01085
O7 0.00881 -0.00246 -0.00922
O8 -0.00123 -0.00250 0.00103
O9 -0.00068 0.00001 0.00321
O10 0.00171 0.00317 0.00183
O11 -0.00533 -0.00351 -0.00501
O12 0.00484 0.00848 -0.01238
O13 0.00684 -0.01652 0.00171
O14 -0.00115 -0.00168 0.00051
O15 -0.00091 0.00306 0.00120
O16 0.00128 -0.00111 0.00051
O17 0.00060 0.00032 -0.00347
O18 -0.01202 -0.03428 0.08002
O19 0.00299 0.00238 0.00437
O20 -0.00958 -0.00369 0.00928
O21 0.00433 0.00107 -0.00069
O22 0.00038 0.00682 0.00464
O23 -0.00136 0.00028 0.00164
O24 -0.00805 0.01373 0.00319
O25 -0.00281 0.00246 -0.00342
O26 -0.00208 -0.00587 0.00175
O27 0.00057 0.04955 -0.13268
O28 -0.00318 -0.00242 -0.00192
O29 0.00003 -0.00249 0.00260
O30 0.00282 -0.00833 -0.00238
O31 -0.00769 -0.01848 -0.00237
O32 0.00152 -0.00170 -0.00125
O33 0.00937 -0.00691 -0.00058
O34 -0.00317 -0.00362 0.00213
O35 0.00014 -0.00111 -0.00441
O36 0.00685 0.00871 0.00844
O37 -0.00892 0.00565 0.00762
O38 -0.00047 0.00015 -0.00317
Na1 -0.00077 0.00128 -0.00029
Na2 -0.00010 -0.00072 -0.00087
Na3 -0.00140 0.00089 -0.00013
Na4 0.00031 0.00038 0.00164
Na5 0.00252 -0.00107 -0.00340
Na6 0.00402 -0.00282 0.00224
Hg1 0.00136 -0.00004 0.00250
Hg2 -0.02047 0.09119 -0.00625
Hg3 -0.00203 -0.00199 0.00007
Hg4 -0.00264 0.00164 0.00189

O2 moved by 0.00000 -0.01500 0.00000
H1 -0.00286 0.00376 0.00300
H2 -0.00067 -0.00147 0.00051
N1 -0.00761 0.00954 0.00327
N2 0.00198 0.00089 -0.00459
N3 -0.00028 0.01230 -0.01113
N4 -0.00630 -0.00226 0.00374
N5 0.00127 -0.00182 0.00566
N6 0.00157 -0.00044 0.00055
N7 0.00810 -0.19350 0.00115
N8 0.00133 0.00660 0.00072
N9 -0.00183 -0.00691 -0.00595
N10 0.00032 -0.00128 -0.00417
N11 -0.00085 0.00608 0.00512
N12 0.00075 -0.00200 0.00451
O1 0.00040 0.00115 0.00018
O2 -0.02089 0.28758 -0.05801
O3 0.00856 0.01454 -0.00152
O4 0.00051 -0.00080 -0.00137
O5 -0.00412 0.00096 0.00128
O6 0.00906 0.00464 -0.00984
O7 0.00979 -0.00356 -0.01027
O8 -0.00148 -0.00090 0.00061
O9 -0.00165 -0.00040 0.00622
O10 0.00403 -0.00574 0.00071
O11 0.00265 0.00116 0.00303
O12 -0.00529 0.00544 0.00122
O13 0.00844 -0.01996 0.00230
O14 0.00172 0.00112 0.00292
O15 -0.00098 -0.00234 -0.00487
O16 0.00132 -0.00123 0.00136
O17 -0.00007 -0.00264 -0.00489
O18 0.01315 0.02475 -0.08585
O19 0.00293 0.00254 0.00480
O20 -0.00903 -0.00234 0.01020
O21 0.00357 0.00078 -0.00140
O22 0.00019 0.00703 0.00634
O23 0.00327 0.00042 0.00211
O24 -0.00719 0.01171 0.00264
O25 -0.00311 0.00249 -0.00577
O26 -0.00208 -0.00698 0.00173
O27 -0.00053 -0.04560 0.13604
O28 -0.00253 -0.00023 -0.00055
O29 -0.00126 -0.00628 0.00344
O30 0.00133 -0.00452 -0.00112
O31 -0.00761 -0.01804 -0.00165
O32 0.00121 -0.00171 -0.00045
O33 -0.00681 0.00445 -0.00242
O34 0.00084 0.00128 0.00067
O35 0.00217 0.00073 -0.00511
O36 -0.00492 -0.00650 -0.00910
O37 -0.00947 0.00365 0.01300
O38 -0.00012 -0.00066 -0.00038
Na1 -0.00010 0.00019 -0.00003
Na2 -0.00041 -0.00014 -0.00194
Na3 -0.00018 -0.00020 0.00105
Na4 0.00020 -0.00123 0.00121
Na5 -0.00150 0.00216 0.00367
Na6 -0.00240 0.00347 -0.00315
Hg1 0.00313 -0.00137 -0.00109
Hg2 0.02180 -0.08119 0.00603
Hg3 -0.00246 0.00057 -0.00131
Hg4 0.00098 0.00228 -0.00308

O2 moved by -0.00038 0.00000 0.01500
H1 -0.00385 0.00170 0.00541
H2 0.01199 0.00445 -0.01549
N1 -0.00755 0.00762 0.00396
N2 0.00083 0.00180 -0.00910
N3 -0.00037 0.01457 -0.01648
N4 -0.00848 -0.00393 -0.00513
N5 0.00088 -0.00225 0.00641
N6 0.00499 -0.00376 0.00960
N7 -0.03551 -0.02758 0.41739
N8 0.00045 0.00234 0.00266
N9 -0.00275 -0.00730 -0.00858
N10 0.00183 -0.00331 -0.00736
N11 0.00029 0.00651 0.00239
N12 0.00133 0.00297 -0.00289
O1 0.00015 0.00408 -0.00379
O2 0.06502 0.06497 -0.65419
O3 0.00941 0.01481 -0.00010
O4 -0.00019 0.00131 -0.00194
O5 -0.00510 0.00166 0.00239
O6 0.00825 0.00419 -0.00809
O7 0.00968 -0.00342 -0.01118
O8 -0.00210 -0.00384 0.00472
O9 -0.00225 -0.00025 0.00864
O10 0.00517 -0.00520 -0.00025
O11 0.00513 0.00020 0.00605
O12 -0.00820 0.00103 0.00539
O13 0.00823 -0.02127 0.00393
O14 0.00232 0.00372 0.00841
O15 -0.00148 -0.00219 -0.00490
O16 0.00216 -0.00217 0.00283
O17 -0.00037 -0.00187 -0.00620
O18 -0.03343 0.05609 0.13713
O19 0.00318 0.00342 0.00627
O20 -0.00916 -0.00240 0.01156
O21 0.00272 0.00138 0.00133
O22 -0.00041 0.00732 0.00803
O23 -0.00313 0.00277 -0.00374
O24 -0.00732 0.01177 0.00248
O25 -0.00222 0.00212 -0.00051
O26 -0.00169 -0.00648 0.00185
O27 0.00399 -0.09925 0.08944
O28 -0.00493 -0.00175 -0.00420
O29 -0.00089 -0.00503 0.00120
O30 0.00192 -0.00466 0.00033
O31 -0.00826 -0.01862 -0.00054
O32 0.00069 -0.00050 0.00206
O33 -0.00190 -0.00056 -0.00662
O34 -0.00812 -0.00432 0.01193
O35 0.00378 -0.00091 0.00005
O36 -0.00144 -0.00417 -0.00854
O37 -0.01022 0.00404 0.01642
O38 0.00067 -0.00151 0.00272
Na1 0.00143 -0.00040 -0.00015
Na2 -0.00064 -0.00005 -0.00369
Na3 -0.00027 0.00096 0.00318
Na4 0.00033 -0.00193 -0.00022
Na5 0.00029 -0.00102 0.00693
Na6 -0.00387 0.00476 -0.00405
Hg1 0.00309 -0.00145 -0.01061
Hg2 0.01421 0.00415 0.01274
Hg3 -0.00318 0.00044 -0.00487
Hg4 0.00490 0.00621 -0.00243

O2 moved by 0.00038 0.00000 -0.01500
H1 -0.00017 0.00026 -0.00084
H2 -0.00776 -0.00239 0.01062
N1 0.00240 -0.00675 -0.00546
N2 0.00291 -0.00020 0.00427
N3 0.00234 -0.00129 0.00384
N4 0.00463 0.00547 0.00978
N5 0.00284 -0.00423 0.00390
N6 0.00013 0.00435 -0.00775
N7 0.02848 0.02157 -0.36057
N8 0.00054 0.00063 -0.00201
N9 -0.00099 0.00078 -0.00179
N10 -0.00169 0.00101 0.00001
N11 -0.00224 0.00666 0.01006
N12 -0.00141 -0.00520 0.01004
O1 -0.00187 -0.00191 0.00457
O2 -0.05811 -0.05741 0.59699
O3 0.00584 0.01063 -0.00569
O4 0.00026 0.00334 0.00187
O5 -0.00280 0.00019 -0.00029
O6 0.01013 0.00510 -0.01256
O7 0.00892 -0.00261 -0.00834
O8 -0.00063 0.00041 -0.00299
O9 -0.00010 -0.00014 0.00088
O10 0.00059 0.00246 0.00268
O11 -0.00768 -0.00252 -0.00790
O12 0.00768 0.01281 -0.01636
O13 0.00709 -0.01529 0.00010
O14 -0.00171 -0.00420 -0.00483
O15 -0.00045 0.00282 0.00108
O16 0.00047 -0.00020 -0.00092
O17 0.00088 -0.00047 -0.00220
O18 0.03320 -0.06289 -0.13752
O19 0.00274 0.00153 0.00295
O20 -0.00942 -0.00362 0.00798
O21 0.00513 0.00046 -0.00340
O22 0.00097 0.00654 0.00301
O23 0.00485 -0.00200 0.00733
O24 -0.00791 0.01365 0.00334
O25 -0.00368 0.00278 -0.00866
O26 -0.00247 -0.00637 0.00164
O27 -0.00414 0.10061 -0.08613
O28 -0.00085 -0.00091 0.00164
O29 -0.00036 -0.00377 0.00480
O30 0.00225 -0.00817 -0.00377
O31 -0.00706 -0.01791 -0.00346
O32 0.00203 -0.00288 -0.00368
O33 0.00418 -0.00165 0.00378
O34 0.00555 0.00183 -0.00879
O35 -0.00146 0.00053 -0.00948
O36 0.00309 0.00610 0.00748
O37 -0.00818 0.00524 0.00431
O38 -0.00124 0.00097 -0.00616
Na1 -0.00222 0.00183 -0.00015
Na2 0.00013 -0.00080 0.00084
Na3 -0.00129 -0.00025 -0.00221
Na4 0.00018 0.00105 0.00302
Na5 0.00061 0.00237 -0.00654
Na6 0.00537 -0.00399 0.00306
Hg1 0.00142 0.00003 0.01174
Hg2 -0.01220 0.00005 -0.01189
Hg3 -0.00132 -0.00184 0.00351
Hg4 -0.00641 -0.00218 0.00121

O3 moved by 0.01500 0.00000 -0.00002
H1 -0.00210 0.00097 0.00237
H2 0.00176 0.00433 -0.00543
N1 0.00145 -0.00208 0.00173
N2 0.00515 -0.00015 -0.00056
N3 0.00147 0.00640 -0.00670
N4 -0.00242 0.00073 0.00316
N5 0.00131 -0.00347 0.00576
N6 0.00222 -0.00010 0.00315
N7 -0.00039 0.00382 -0.00271
N8 0.00050 0.00068 -0.00020
N9 0.21537 0.09797 -0.05820
N10 -0.00357 -0.00182 -0.00495
N11 0.00165 0.00686 0.00305
N12 -0.00414 -0.00577 0.00846
O1 0.00041 0.00142 -0.00040
O2 -0.00062 -0.00211 0.00595
O3 -0.24537 -0.19039 0.11916
O4 0.00039 0.00299 0.00023
O5 -0.00211 0.00060 0.00101
O6 0.00820 0.00462 -0.00973
O7 0.00960 -0.00295 -0.01035
O8 -0.00308 0.00175 -0.00782
O9 -0.00038 0.00386 0.00376
O10 0.00031 -0.00005 0.00070
O11 -0.00106 -0.00133 -0.00115
O12 -0.00060 0.00669 -0.00557
O13 0.00745 -0.01799 0.00204
O14 0.00011 -0.00039 0.00195
O15 -0.00201 0.00173 -0.00423
O16 0.00067 0.00249 0.00062
O17 0.00073 -0.00073 -0.00388
O18 0.00006 -0.00598 -0.00154
O19 0.00489 0.00312 0.00601
O20 0.06017 0.09973 -0.06137
O21 0.00553 0.00179 -0.00187
O22 0.00236 0.00660 0.00777
O23 0.00097 0.00049 0.00155
O24 -0.00742 0.01268 0.00278
O25 -0.00369 0.00469 -0.00713
O26 -0.00182 -0.00612 0.00145
O27 0.00024 0.00153 0.00344
O28 -0.00182 -0.00196 -0.00142
O29 -0.00054 -0.00409 0.00302
O30 -0.05077 -0.00380 0.00604
O31 -0.00694 -0.01955 -0.00143
O32 0.00211 -0.00099 0.00002
O33 0.00096 -0.00077 -0.00222
O34 0.01281 -0.00314 0.01165
O35 0.00147 -0.00005 -0.00525
O36 -0.00007 0.00249 -0.00215
O37 -0.00925 0.00472 0.01080
O38 -0.00128 0.00033 -0.00322
Na1 -0.00664 -0.00105 0.00002
Na2 -0.00025 -0.00172 -0.00258
Na3 -0.00130 0.00027 0.00136
Na4 0.00073 -0.00042 0.00113
Na5 0.00083 0.00039 0.00093
Na6 0.00571 -0.00402 -0.00532
Hg1 0.01043 -0.00272 -0.00337
Hg2 0.00228 0.00268 0.00185
Hg3 -0.00323 -0.00163 0.00008
Hg4 -0.00740 -0.00208 -0.00228

O3 moved by -0.01500 0.00000 0.00002
H1 -0.00188 0.00094 0.00217
H2 0.00218 -0.00248 0.00096
N1 -0.00650 0.00275 -0.00342
N2 -0.00144 0.00171 -0.00419
N3 0.00046 0.00676 -0.00574
N4 -0.00130 0.00087 0.00159
N5 0.00240 -0.00302 0.00455
N6 0.00286 0.00085 -0.00154
N7 -0.00062 -0.00080 0.00212
N8 0.00049 0.00227 0.00081
N9 -0.21561 -0.09452 0.04535
N10 0.00372 -0.00042 -0.00230
N11 -0.00354 0.00627 0.00953
N12 0.00412 0.00361 -0.00128
O1 -0.00217 0.00066 0.00129
O2 0.00009 -0.00021 0.00240
O3 0.25716 0.20395 -0.12006
O4 -0.00031 0.00170 -0.00027
O5 -0.00580 0.00125 0.00108
O6 0.01021 0.00468 -0.01097
O7 0.00901 -0.00308 -0.00916
O8 0.00046 -0.00523 0.00972
O9 -0.00196 -0.00438 0.00572
O10 0.00541 -0.00259 0.00180
O11 -0.00156 -0.00103 -0.00073
O12 0.00005 0.00718 -0.00546
O13 0.00787 -0.01855 0.00196
O14 0.00051 -0.00014 0.00148
O15 0.00010 -0.00104 0.00054
O16 0.00199 -0.00493 0.00126
O17 -0.00021 -0.00159 -0.00449
O18 0.00118 -0.00281 -0.00454
O19 0.00100 0.00180 0.00316
O20 -0.07769 -0.10240 0.07831
O21 0.00231 0.00003 -0.00019
O22 -0.00181 0.00721 0.00324
O23 0.00093 0.00019 0.00218
O24 -0.00780 0.01274 0.00304
O25 -0.00222 0.00020 -0.00201
O26 -0.00233 -0.00673 0.00203
O27 -0.00028 0.00313 -0.00340
O28 -0.00393 -0.00070 -0.00109
O29 -0.00070 -0.00470 0.00301
O30 0.05463 -0.01058 -0.00970
O31 -0.00835 -0.01698 -0.00259
O32 0.00060 -0.00242 -0.00171
O33 0.00144 -0.00164 -0.00068
O34 -0.01570 0.00081 -0.00912
O35 0.00087 -0.00034 -0.00422
O36 0.00179 -0.00037 0.00130
O37 -0.00913 0.00457 0.00984
O38 0.00071 -0.00085 -0.00029
Na1 0.00586 0.00250 -0.00035
Na2 -0.00023 0.00095 -0.00019
Na3 -0.00027 0.00042 -0.00041
Na4 -0.00023 -0.00045 0.00170
Na5 0.00001 0.00107 -0.00063
Na6 -0.00426 0.00465 0.00437
Hg1 -0.00649 0.00157 0.00518
Hg2 -0.00065 0.00129 -0.00066
Hg3 -0.00125 0.00025 -0.00138
Hg4 0.00583 0.00616 0.00109

O3 moved by 0.00000 0.01500 0.00000
H1 -0.00205 0.00096 0.00223
H2 0.00075 0.00369 -0.00299
N1 0.00149 -0.00248 0.00209
N2 0.00482 -0.00227 0.00413
N3 0.00288 0.00586 -0.00935
N4 -0.00146 0.00130 0.00299
N5 0.00141 -0.00426 0.00575
N6 0.00333 0.00269 0.00149
N7 -0.00100 0.00763 -0.00289
N8 0.00042 0.00039 -0.00078
N9 0.12712 0.42965 -0.04125
N10 -0.00179 -0.00416 -0.00822
N11 0.00302 0.00912 0.00634
N12 -0.00062 -0.00437 0.00641
O1 -0.00094 -0.00006 0.00093
O2 -0.00072 -0.00299 0.00628
O3 -0.20347 -0.63260 0.04135
O4 0.00042 0.00339 0.00044
O5 -0.00299 0.00133 0.00190
O6 0.00531 0.00491 -0.00919
O7 0.00960 -0.00280 -0.01017
O8 -0.00094 -0.00267 -0.00315
O9 0.00288 0.00791 0.00072
O10 0.00059 0.00062 0.00101
O11 -0.00157 -0.00151 -0.00093
O12 -0.00116 0.00624 -0.00427
O13 0.00717 -0.01744 0.00254
O14 0.00020 -0.00092 0.00135
O15 -0.00207 0.00215 -0.00453
O16 0.00080 0.00281 0.00021
O17 0.00026 -0.00014 -0.00325
O18 0.00119 -0.00687 -0.00284
O19 0.00565 0.00446 0.00720
O20 0.06648 0.00995 -0.04410
O21 0.00523 0.00182 -0.00147
O22 -0.00305 0.00742 0.00350
O23 0.00091 -0.00008 0.00208
O24 -0.00759 0.01310 0.00301
O25 -0.00364 0.00337 -0.00522
O26 -0.00195 -0.00578 0.00123
O27 0.00136 -0.00079 0.00428
O28 -0.00313 -0.00300 -0.00199
O29 -0.00052 -0.00407 0.00307
O30 0.02150 0.16382 0.03151
O31 -0.00801 -0.01908 -0.00136
O32 0.00148 0.00108 0.00209
O33 0.00090 -0.00069 -0.00202
O34 0.00111 -0.00555 0.00172
O35 0.00116 -0.00033 -0.00497
O36 -0.00016 0.00248 -0.00156
O37 -0.00939 0.00516 0.01298
O38 -0.00164 0.00119 -0.00477
Na1 -0.00591 -0.00163 0.00152
Na2 -0.00244 -0.00843 -0.00542
Na3 -0.00128 0.00031 0.00101
Na4 0.00063 0.00046 0.00246
Na5 0.00072 0.00036 0.00039
Na6 -0.00171 0.00904 0.00574
Hg1 -0.00479 0.01786 0.00780
Hg2 0.00235 0.00256 0.00104
Hg3 -0.00366 -0.00240 0.00005
Hg4 -0.00349 0.00226 -0.00416

O3 moved by 0.00000 -0.01500 0.00000
H1 -0.00193 0.00095 0.00231
H2 0.00317 -0.00172 -0.00161
N1 -0.00651 0.00318 -0.00367
N2 -0.00111 0.00378 -0.00876
N3 -0.00087 0.00731 -0.00322
N4 -0.00229 0.00030 0.00173
N5 0.00231 -0.00225 0.00456
N6 0.00170 -0.00202 0.00016
N7 0.00001 -0.00473 0.00219
N8 0.00058 0.00256 0.00140
N9 -0.10657 -0.39109 0.02209
N10 0.00186 0.00187 0.00089
N11 -0.00496 0.00391 0.00615
N12 0.00038 0.00194 0.00098
O1 -0.00077 0.00217 -0.00007
O2 0.00019 0.00067 0.00212
O3 0.19164 0.60639 -0.03843
O4 -0.00033 0.00129 -0.00048
O5 -0.00486 0.00050 0.00019
O6 0.01311 0.00440 -0.01147
O7 0.00900 -0.00322 -0.00934
O8 -0.00176 -0.00062 0.00455
O9 -0.00527 -0.00839 0.00875
O10 0.00513 -0.00326 0.00147
O11 -0.00105 -0.00085 -0.00095
O12 0.00058 0.00759 -0.00671
O13 0.00814 -0.01909 0.00149
O14 0.00038 0.00040 0.00218
O15 0.00015 -0.00146 0.00077
O16 0.00173 -0.00518 0.00169
O17 0.00027 -0.00217 -0.00513
O18 0.00004 -0.00191 -0.00311
O19 0.00031 0.00049 0.00201
O20 -0.08397 -0.01641 0.06294
O21 0.00271 0.00006 -0.00064
O22 0.00369 0.00643 0.00754
O23 0.00100 0.00077 0.00164
O24 -0.00764 0.01233 0.00282
O25 -0.00230 0.00163 -0.00404
O26 -0.00221 -0.00707 0.00225
O27 -0.00144 0.00549 -0.00422
O28 -0.00258 0.00036 -0.00049
O29 -0.00072 -0.00471 0.00296
O30 -0.01573 -0.16860 -0.03364
O31 -0.00729 -0.01740 -0.00264
O32 0.00125 -0.00446 -0.00373
O33 0.00149 -0.00170 -0.00088
O34 -0.00327 0.00314 0.00136
O35 0.00117 -0.00006 -0.00449
O36 0.00187 -0.00039 0.00067
O37 -0.00900 0.00415 0.00776
O38 0.00104 -0.00168 0.00124
Na1 0.00503 0.00309 -0.00182
Na2 0.00188 0.00746 0.00252
Na3 -0.00030 0.00038 -0.00006
Na4 -0.00010 -0.00131 0.00038
Na5 0.00012 0.00108 -0.00006
Na6 0.00369 -0.00922 -0.00759
Hg1 0.00895 -0.01912 -0.00625
Hg2 -0.00068 0.00142 0.00016
Hg3 -0.00085 0.00096 -0.00137
Hg4 0.00181 0.00162 0.00296

O3 moved by -0.00038 0.00000 0.01500
H1 -0.00182 0.00084 0.00194
H2 -0.00016 0.00165 -0.00223
N1 -0.00367 0.00129 -0.00127
N2 0.00177 0.00028 -0.00256
N3 0.00100 0.00690 -0.00732
N4 -0.00150 0.00061 0.00101
N5 0.00252 -0.00265 0.00425
N6 0.00229 0.00078 -0.00135
N7 -0.00112 0.00553 -0.00526
N8 0.00054 0.00202 0.00082
N9 -0.05741 -0.02900 0.16217
N10 0.00226 -0.00033 -0.00202
N11 -0.00308 0.00671 0.01105
N12 0.00498 0.00639 -0.00185
O1 -0.00185 0.00083 0.00125
O2 -0.00075 -0.00253 0.00691
O3 0.13279 0.05798 -0.16339
O4 -0.00012 0.00183 -0.00011
O5 -0.00509 0.00080 0.00078
O6 0.01224 0.00451 -0.01231
O7 0.00891 -0.00308 -0.00899
O8 -0.00343 -0.00586 0.01410
O9 -0.00191 -0.00139 0.00454
O10 0.00381 -0.00153 0.00159
O11 -0.00139 -0.00091 -0.00038
O12 -0.00033 0.00685 -0.00460
O13 0.00757 -0.01846 0.00228
O14 0.00064 0.00006 0.00201
O15 -0.00053 -0.00016 -0.00147
O16 0.00097 -0.00210 0.00045
O17 0.00011 -0.00144 -0.00462
O18 0.00140 -0.00534 -0.00226
O19 0.00133 0.00157 0.00315
O20 -0.08676 -0.07897 0.01948
O21 0.00077 -0.00107 0.00019
O22 0.00037 0.00685 0.00361
O23 0.00115 0.00028 0.00262
O24 -0.00775 0.01262 0.00313
O25 -0.00167 -0.00048 -0.00138
O26 -0.00232 -0.00695 0.00231
O27 0.00230 0.00066 0.00533
O28 -0.00308 -0.00097 -0.00083
O29 -0.00067 -0.00449 0.00309
O30 0.01649 0.04038 -0.04402
O31 -0.00727 -0.01843 -0.00296
O32 0.00096 -0.00260 -0.00179
O33 0.00128 -0.00166 -0.00022
O34 -0.00171 -0.00200 -0.00460
O35 0.00089 -0.00032 -0.00388
O36 0.00096 0.00032 0.00024
O37 -0.00932 0.00475 0.01074
O38 -0.00033 -0.00042 -0.00173
Na1 0.00271 0.00253 -0.00055
Na2 -0.00084 0.00033 -0.00133
Na3 -0.00058 0.00056 -0.00049
Na4 -0.00061 -0.00066 0.00066
Na5 0.00044 0.00051 -0.00138
Na6 -0.00370 0.00857 0.01023
Hg1 -0.00164 0.00310 0.00871
Hg2 0.00059 0.00293 -0.00159
Hg3 -0.00152 0.00051 -0.00159
Hg4 -0.00011 0.00150 0.00172

O3 moved by 0.00038 0.00000 -0.01500
H1 -0.00216 0.00107 0.00259
H2 0.00416 0.00022 -0.00229
N1 -0.00141 -0.00058 -0.00040
N2 0.00194 0.00130 -0.00227
N3 0.00094 0.00626 -0.00515
N4 -0.00223 0.00098 0.00372
N5 0.00120 -0.00383 0.00605
N6 0.00275 -0.00009 0.00296
N7 0.00013 -0.00264 0.00471
N8 0.00045 0.00093 -0.00022
N9 0.05338 0.02143 -0.17166
N10 -0.00214 -0.00190 -0.00522
N11 0.00110 0.00648 0.00155
N12 -0.00500 -0.00851 0.00910
O1 0.00012 0.00126 -0.00037
O2 0.00024 0.00023 0.00143
O3 -0.11862 -0.03143 0.15669
O4 0.00019 0.00285 0.00007
O5 -0.00279 0.00104 0.00130
O6 0.00621 0.00477 -0.00839
O7 0.00969 -0.00294 -0.01051
O8 0.00064 0.00240 -0.01200
O9 -0.00046 0.00092 0.00494
O10 0.00194 -0.00113 0.00091
O11 -0.00123 -0.00144 -0.00150
O12 -0.00022 0.00701 -0.00642
O13 0.00775 -0.01808 0.00173
O14 -0.00004 -0.00058 0.00147
O15 -0.00137 0.00084 -0.00222
O16 0.00168 -0.00029 0.00143
O17 0.00041 -0.00088 -0.00375
O18 -0.00017 -0.00340 -0.00380
O19 0.00457 0.00335 0.00602
O20 0.06989 0.07423 0.00077
O21 0.00705 0.00287 -0.00226
O22 0.00017 0.00700 0.00735
O23 0.00076 0.00041 0.00111
O24 -0.00749 0.01280 0.00269
O25 -0.00423 0.00535 -0.00776
O26 -0.00184 -0.00591 0.00118
O27 -0.00244 0.00402 -0.00544
O28 -0.00265 -0.00166 -0.00165
O29 -0.00057 -0.00429 0.00294
O30 -0.01252 -0.05394 0.03975
O31 -0.00803 -0.01812 -0.00107
O32 0.00176 -0.00082 0.00009
O33 0.00112 -0.00076 -0.00267
O34 -0.00077 -0.00036 0.00743
O35 0.00145 -0.00007 -0.00558
O36 0.00077 0.00176 -0.00108
O37 -0.00907 0.00454 0.00991
O38 -0.00024 -0.00011 -0.00174
Na1 -0.00348 -0.00105 0.00022
Na2 0.00035 -0.00110 -0.00144
Na3 -0.00099 0.00014 0.00142
Na4 0.00110 -0.00021 0.00215
Na5 0.00040 0.00095 0.00168
Na6 0.00543 -0.00843 -0.01139
Hg1 0.00581 -0.00448 -0.00734
Hg2 0.00103 0.00103 0.00277
Hg3 -0.00296 -0.00189 0.00029
Hg4 -0.00147 0.00250 -0.00287

O4 moved by 0.01500 0.00000 -0.00002
H1 -0.00289 0.00051 0.00475
H2 0.00224 0.00129 -0.00280
N1 -0.00905 0.00371 -0.00252
N2 0.00172 0.00090 -0.00167
N3 0.00074 0.00691 -0.00628
N4 -0.00093 0.00132 0.00174
N5 0.00275 0.00009 0.00357
N6 0.00047 -0.00298 0.00231
N7 -0.00039 0.00262 0.00096
N8 0.13850 0.05421 0.00653
N9 -0.00259 -0.00346 -0.00464
N10 0.00061 -0.00093 -0.00337
N11 -0.00129 0.00583 0.00557
N12 -0.00045 -0.00136 0.00394
O1 -0.00168 0.00398 -0.00057
O2 -0.00008 -0.00165 0.00398
O3 0.00796 0.01308 -0.00306
O4 -0.07676 -0.08935 -0.00897
O5 -0.00423 0.00098 0.00102
O6 0.00916 0.00473 -0.00985
O7 0.00923 -0.00378 -0.00843
O8 -0.00129 -0.00155 0.00062
O9 -0.00122 -0.00035 0.00415
O10 0.00563 -0.00341 0.00257
O11 -0.00189 -0.00159 -0.00106
O12 0.00045 0.00672 -0.00544
O13 0.00793 -0.01839 0.00191
O14 0.00011 -0.00037 0.00188
O15 0.00323 -0.00075 -0.00215
O16 0.00143 -0.00135 0.00090
O17 -0.03613 -0.00236 -0.00153
O18 0.00333 -0.00759 -0.00337
O19 0.00270 0.00232 0.00422
O20 -0.00878 -0.00280 0.00936
O21 0.00416 0.00114 -0.00120
O22 -0.00013 0.00749 0.00627
O23 0.00133 0.00095 0.00102
O24 -0.00735 0.01133 0.00527
O25 -0.00285 0.00254 -0.00469
O26 -0.00333 -0.00825 0.00228
O27 -0.00013 0.00064 0.00016
O28 -0.00209 0.00164 -0.00064
O29 -0.03352 0.03599 0.00169
O30 0.00230 -0.00648 -0.00191
O31 -0.00763 -0.01806 -0.00190
O32 0.00136 -0.00179 -0.00087
O33 0.00205 0.00000 -0.00437
O34 -0.00161 -0.00197 0.00153
O35 0.00064 -0.00018 -0.00417
O36 0.00479 0.00081 -0.00071
O37 -0.00912 0.00454 0.01021
O38 -0.00020 -0.00016 -0.00218
Na1 0.00292 0.00104 -0.00150
Na2 -0.00029 -0.00033 -0.00129
Na3 0.00211 0.00024 0.00206
Na4 0.00017 -0.00038 0.00129
Na5 -0.00025 0.00100 0.00002
Na6 0.00075 0.00083 -0.00042
Hg1 0.00224 -0.00082 0.00075
Hg2 -0.00137 0.00272 0.00132
Hg3 -0.00112 -0.00073 0.00049
Hg4 -0.00242 0.00108 -0.00280

O4 moved by -0.01500 0.00000 0.00002
H1 -0.00101 0.00134 -0.00031
H2 0.00174 0.00063 -0.00176
N1 0.00409 -0.00305 0.00093
N2 0.00208 0.00066 -0.00302
N3 0.00122 0.00624 -0.00619
N4 -0.00281 0.00028 0.00302
N5 0.00090 -0.00664 0.00680
N6 0.00459 0.00377 -0.00074
N7 -0.00062 0.00045 -0.00158
N8 -0.13886 -0.05544 -0.00761
N9 -0.00111 -0.00301 -0.00569
N10 -0.00053 -0.00133 -0.00390
N11 -0.00067 0.00737 0.00699
N12 0.00034 -0.00091 0.00336
O1 0.00000 -0.00196 0.00149
O2 -0.00045 -0.00071 0.00441
O3 0.00726 0.01233 -0.00276
O4 0.07929 0.09971 0.01138
O5 -0.00364 0.00086 0.00105
O6 0.00923 0.00457 -0.01087
O7 0.00938 -0.00221 -0.01114
O8 -0.00144 -0.00185 0.00103
O9 -0.00113 -0.00003 0.00530
O10 0.00010 0.00082 -0.00011
O11 -0.00073 -0.00077 -0.00083
O12 -0.00101 0.00714 -0.00560
O13 0.00738 -0.01813 0.00210
O14 0.00047 -0.00015 0.00160
O15 -0.00528 0.00147 -0.00150
O16 0.00114 -0.00099 0.00095
O17 0.03658 -0.00088 -0.00757
O18 -0.00201 -0.00133 -0.00267
O19 0.00322 0.00261 0.00496
O20 -0.00983 -0.00323 0.01016
O21 0.00372 0.00070 -0.00088
O22 0.00073 0.00633 0.00469
O23 0.00058 -0.00029 0.00275
O24 -0.00786 0.01411 0.00053
O25 -0.00308 0.00240 -0.00451
O26 -0.00080 -0.00455 0.00118
O27 0.00003 0.00394 -0.00009
O28 -0.00364 -0.00433 -0.00184
O29 0.03143 -0.04520 0.00435
O30 0.00186 -0.00638 -0.00157
O31 -0.00768 -0.01848 -0.00212
O32 0.00137 -0.00162 -0.00081
O33 0.00029 -0.00230 0.00146
O34 -0.00077 -0.00046 0.00137
O35 0.00171 -0.00021 -0.00532
O36 -0.00315 0.00128 -0.00015
O37 -0.00926 0.00476 0.01045
O38 -0.00040 -0.00033 -0.00137
Na1 -0.00380 0.00035 0.00129
Na2 -0.00022 -0.00054 -0.00153
Na3 -0.00379 0.00031 -0.00132
Na4 0.00034 -0.00047 0.00155
Na5 0.00110 0.00044 0.00029
Na6 0.00083 -0.00015 -0.00054
Hg1 0.00228 -0.00057 0.00057
Hg2 0.00305 0.00126 -0.00008
Hg3 -0.00339 -0.00069 -0.00174
Hg4 0.00066 0.00311 0.00170

O4 moved by 0.00000 0.01500 0.00000
H1 -0.00918 0.00672 0.01313
H2 0.00167 -0.00085 -0.00006
N1 -0.00633 0.00531 0.00099
N2 -0.00001 0.00216 -0.00501
N3 0.00133 0.00804 -0.00874
N4 -0.00100 0.00109 -0.00166
N5 0.00289 0.00320 0.00500
N6 -0.00192 -0.00938 0.00519
N7 0.00152 -0.01277 -0.00122
N8 0.05951 0.56560 0.13751
N9 -0.00312 -0.00428 -0.00384
N10 0.00113 -0.00113 -0.00453
N11 -0.00120 0.00375 0.00256
N12 -0.00032 -0.00115 0.00319
O1 -0.00181 0.00869 -0.00368
O2 -0.00057 0.00201 0.00314
O3 0.00826 0.01377 -0.00340
O4 -0.10047 -0.76773 -0.21836
O5 -0.00452 0.00066 0.00151
O6 0.00882 0.00488 -0.00834
O7 0.00948 -0.00445 -0.00936
O8 -0.00142 -0.00156 0.00108
O9 -0.00026 -0.00002 0.00623
O10 0.00384 -0.00424 0.00182
O11 -0.00162 -0.00165 -0.00026
O12 -0.00040 0.00656 -0.00359
O13 0.00784 -0.01908 0.00263
O14 0.00049 0.00024 0.00412
O15 0.00122 -0.00110 -0.00370
O16 0.00320 -0.00125 0.00272
O17 -0.00017 0.04660 0.09687
O18 -0.00527 0.00399 -0.00095
O19 0.00274 0.00220 0.00463
O20 -0.00840 -0.00249 0.00862
O21 0.00408 0.00106 -0.00087
O22 -0.00167 0.00858 0.00848
O23 0.00155 0.00239 -0.00007
O24 -0.00678 0.00953 0.00467
O25 -0.00281 0.00244 -0.00432
O26 -0.00373 -0.00993 0.00255
O27 0.00161 0.01192 -0.00184
O28 0.00007 0.00759 -0.00039
O29 0.03874 0.15490 -0.01763
O30 0.00240 -0.00624 -0.00203
O31 -0.00758 -0.01704 -0.00115
O32 0.00115 -0.00176 -0.00043
O33 0.00632 -0.00759 -0.00529
O34 -0.00142 0.00216 -0.00013
O35 0.00001 0.00024 -0.00185
O36 0.00470 -0.00124 -0.00219
O37 -0.00953 0.00455 0.01132
O38 0.00031 -0.00150 0.00021
Na1 -0.00066 0.00148 0.00361
Na2 -0.00027 0.00033 -0.00170
Na3 -0.00163 -0.00171 -0.00119
Na4 0.00014 -0.00097 0.00076
Na5 -0.00076 0.00068 0.00045
Na6 0.00066 0.00049 0.00034
Hg1 0.00197 -0.00151 -0.00031
Hg2 0.00406 0.00348 -0.00512
Hg3 -0.00148 0.00006 -0.00200
Hg4 0.00462 -0.01474 -0.00811

O4 moved by 0.00000 -0.01500 0.00000
H1 0.00509 -0.00460 -0.00837
H2 0.00231 0.00275 -0.00447
N1 0.00117 -0.00461 -0.00266
N2 0.00375 -0.00056 0.00025
N3 0.00065 0.00512 -0.00378
N4 -0.00276 0.00049 0.00637
N5 0.00084 -0.00948 0.00526
N6 0.00692 0.00998 -0.00357
N7 -0.00247 0.01556 0.00064
N8 -0.04926 -0.49735 -0.11224
N9 -0.00061 -0.00223 -0.00646
N10 -0.00100 -0.00114 -0.00278
N11 -0.00075 0.00940 0.00991
N12 0.00019 -0.00111 0.00408
O1 0.00009 -0.00652 0.00454
O2 0.00005 -0.00429 0.00519
O3 0.00698 0.01167 -0.00242
O4 0.08967 0.70003 0.19127
O5 -0.00338 0.00118 0.00058
O6 0.00957 0.00441 -0.01232
O7 0.00913 -0.00162 -0.01012
O8 -0.00130 -0.00184 0.00059
O9 -0.00206 -0.00037 0.00325
O10 0.00191 0.00156 0.00069
O11 -0.00099 -0.00070 -0.00162
O12 -0.00017 0.00730 -0.00740
O13 0.00748 -0.01745 0.00139
O14 0.00010 -0.00075 -0.00060
O15 -0.00304 0.00179 -0.00004
O16 -0.00057 -0.00111 -0.00083
O17 0.00087 -0.04854 -0.10301
O18 0.00655 -0.01274 -0.00501
O19 0.00318 0.00274 0.00457
O20 -0.01019 -0.00353 0.01088
O21 0.00380 0.00078 -0.00121
O22 0.00221 0.00528 0.00255
O23 0.00037 -0.00169 0.00378
O24 -0.00839 0.01581 0.00127
O25 -0.00311 0.00249 -0.00487
O26 -0.00048 -0.00302 0.00096
O27 -0.00169 -0.00715 0.00186
O28 -0.00577 -0.01028 -0.00206
O29 -0.03815 -0.15652 0.02360
O30 0.00176 -0.00661 -0.00145
O31 -0.00773 -0.01948 -0.00285
O32 0.00158 -0.00164 -0.00123
O33 -0.00385 0.00508 0.00230
O34 -0.00096 -0.00453 0.00303
O35 0.00232 -0.00063 -0.00761
O36 -0.00294 0.00334 0.00132
O37 -0.00886 0.00476 0.00937
O38 -0.00090 0.00097 -0.00370
Na1 -0.00037 -0.00016 -0.00356
Na2 -0.00024 -0.00119 -0.00113
Na3 -0.00024 0.00219 0.00183
Na4 0.00037 0.00011 0.00206
Na5 0.00155 0.00079 -0.00012
Na6 0.00090 0.00021 -0.00128
Hg1 0.00253 0.00009 0.00159
Hg2 -0.00242 0.00043 0.00626
Hg3 -0.00299 -0.00146 0.00068
Hg4 -0.00623 0.01859 0.00685

O4 moved by -0.00038 0.00000 0.01500
H1 -0.00085 0.00332 0.00236
H2 0.00080 0.00063 -0.00064
N1 -0.00165 0.00292 0.00362
N2 -0.00162 0.00316 -0.00544
N3 0.00164 0.00676 -0.00853
N4 -0.00229 0.00023 -0.00144
N5 0.00016 0.00450 0.00419
N6 0.00042 -0.00449 0.00407
N7 -0.00022 -0.00078 0.00215
N8 0.00815 0.13638 0.22447
N9 -0.00212 -0.00403 -0.00489
N10 0.00094 -0.00284 -0.00671
N11 -0.00096 0.00350 0.00143
N12 0.00066 -0.00009 0.00185
O1 -0.00246 0.00498 -0.00395
O2 -0.00035 0.00021 0.00229
O3 0.00786 0.01317 -0.00299
O4 -0.00848 -0.20363 -0.28138
O5 -0.00461 0.00105 0.00198
O6 0.00860 0.00477 -0.00753
O7 0.01009 -0.00403 -0.00960
O8 -0.00170 -0.00222 0.00225
O9 -0.00023 -0.00029 0.00630
O10 0.00199 -0.00184 0.00018
O11 -0.00099 -0.00078 -0.00007
O12 -0.00063 0.00683 -0.00397
O13 0.00748 -0.01822 0.00278
O14 0.00074 0.00042 0.00420
O15 -0.00254 0.00006 -0.00408
O16 0.00426 -0.00202 0.00392
O17 0.00418 0.13552 0.08491
O18 0.00051 -0.00381 -0.00427
O19 0.00336 0.00305 0.00616
O20 -0.00944 -0.00275 0.00922
O21 0.00346 0.00060 -0.00043
O22 -0.00259 0.00880 0.00959
O23 0.00055 0.00183 -0.00017
O24 -0.00424 0.00854 0.00824
O25 -0.00278 0.00196 -0.00377
O26 -0.00333 -0.00992 0.00318
O27 0.00008 0.00420 -0.00153
O28 -0.00186 0.00186 -0.00198
O29 -0.00735 -0.05582 -0.04651
O30 0.00223 -0.00617 -0.00154
O31 -0.00765 -0.01719 -0.00101
O32 0.00104 -0.00077 0.00126
O33 0.00060 -0.00361 0.00027
O34 -0.00160 -0.00045 0.00128
O35 0.00046 -0.00004 -0.00259
O36 0.00209 -0.00051 -0.00278
O37 -0.00966 0.00486 0.01153
O38 0.00075 -0.00196 0.00106
Na1 -0.00362 -0.00188 0.01097
Na2 -0.00026 0.00023 -0.00222
Na3 0.00129 -0.00013 0.00269
Na4 0.00002 -0.00058 0.00028
Na5 0.00064 0.00137 0.00047
Na6 0.00099 0.00040 0.00069
Hg1 0.00169 -0.00139 -0.00229
Hg2 0.00343 0.00009 -0.00103
Hg3 -0.00117 -0.00019 -0.00572
Hg4 0.00609 -0.01376 -0.00080

O4 moved by 0.00038 0.00000 -0.01500
H1 -0.00303 -0.00152 0.00199
H2 0.00318 0.00126 -0.00387
N1 -0.00340 -0.00229 -0.00532
N2 0.00533 -0.00153 0.00073
N3 0.00032 0.00640 -0.00396
N4 -0.00146 0.00136 0.00616
N5 0.00357 -0.01113 0.00608
N6 0.00464 0.00523 -0.00243
N7 -0.00080 0.00383 -0.00278
N8 -0.00646 -0.12775 -0.22365
N9 -0.00161 -0.00248 -0.00542
N10 -0.00082 0.00060 -0.00055
N11 -0.00100 0.00965 0.01104
N12 -0.00076 -0.00217 0.00543
O1 0.00069 -0.00294 0.00479
O2 -0.00017 -0.00255 0.00610
O3 0.00738 0.01227 -0.00284
O4 0.00869 0.19997 0.27779
O5 -0.00327 0.00080 0.00009
O6 0.00978 0.00453 -0.01314
O7 0.00849 -0.00198 -0.00988
O8 -0.00103 -0.00118 -0.00058
O9 -0.00209 -0.00011 0.00315
O10 0.00374 -0.00079 0.00233
O11 -0.00162 -0.00156 -0.00181
O12 0.00006 0.00702 -0.00704
O13 0.00783 -0.01831 0.00124
O14 -0.00015 -0.00094 -0.00069
O15 0.00067 0.00065 0.00037
O16 -0.00161 -0.00035 -0.00200
O17 -0.00354 -0.13318 -0.09065
O18 0.00076 -0.00502 -0.00175
O19 0.00255 0.00188 0.00301
O20 -0.00916 -0.00327 0.01028
O21 0.00441 0.00125 -0.00165
O22 0.00311 0.00505 0.00145
O23 0.00135 -0.00115 0.00389
O24 -0.01108 0.01696 -0.00257
O25 -0.00315 0.00297 -0.00542
O26 -0.00080 -0.00287 0.00030
O27 -0.00017 0.00042 0.00157
O28 -0.00390 -0.00455 -0.00052
O29 0.00585 0.04570 0.05295
O30 0.00193 -0.00668 -0.00194
O31 -0.00766 -0.01933 -0.00301
O32 0.00169 -0.00264 -0.00294
O33 0.00175 0.00134 -0.00311
O34 -0.00078 -0.00185 0.00162
O35 0.00187 -0.00035 -0.00687
O36 -0.00038 0.00265 0.00195
O37 -0.00873 0.00444 0.00915
O38 -0.00133 0.00143 -0.00456
Na1 0.00239 0.00295 -0.01075
Na2 -0.00024 -0.00109 -0.00060
Na3 -0.00310 0.00061 -0.00184
Na4 0.00049 -0.00028 0.00254
Na5 0.00022 0.00009 -0.00017
Na6 0.00059 0.00030 -0.00163
Hg1 0.00280 -0.00003 0.00357
Hg2 -0.00183 0.00386 0.00225
Hg3 -0.00333 -0.00122 0.00442
Hg4 -0.00765 0.01765 -0.00030

O5 moved by 0.01500 0.00000 -0.00002
H1 -0.00200 0.00116 0.00299
H2 0.00052 0.00117 -0.00111
N1 -0.00491 -0.00020 -0.00262
N2 0.00422 0.00090 -0.00197
N3 -0.00289 0.00805 -0.00115
N4 -0.00385 -0.00079 -0.00453
N5 -0.00123 -0.00103 0.00769
N6 0.00369 0.00104 0.00148
N7 -0.00070 0.00224 0.00135
N8 -0.00004 0.00196 0.00245
N9 -0.00686 -0.00228 -0.00088
N10 0.49035 -0.07652 -0.04825
N11 0.00073 0.01134 0.00518
N12 0.00305 0.00240 -0.00208
O1 -0.00148 0.00071 0.00003
O2 -0.00006 -0.00097 0.00304
O3 0.00945 0.01363 -0.00401
O4 -0.00025 0.00178 -0.00068
O5 -0.72203 0.11289 0.08644
O6 0.01008 0.00194 -0.00816
O7 0.01148 -0.00361 -0.01118
O8 -0.00126 -0.00601 0.00538
O9 0.00030 0.00330 0.00764
O10 0.00441 -0.00184 0.00161
O11 -0.00082 0.00020 0.00261
O12 0.00067 0.00781 -0.00872
O13 0.00962 -0.01914 0.00137
O14 -0.00170 -0.00071 0.00900
O15 0.00017 0.00050 -0.00005
O16 0.00059 -0.00182 0.00179
O17 -0.00072 -0.00154 -0.00539
O18 0.00130 -0.00477 -0.00408
O19 0.16109 0.00907 0.03957
O20 -0.00491 -0.00274 0.00705
O21 0.00211 -0.00077 -0.00028
O22 0.00013 0.00349 0.00670
O23 0.00043 0.00022 0.00125
O24 -0.00602 0.01146 -0.00017
O25 -0.00211 0.00086 -0.00203
O26 -0.00120 -0.00702 0.00017
O27 0.00018 0.00220 -0.00045
O28 -0.00400 -0.00145 -0.00197
O29 -0.00020 -0.00430 0.00209
O30 0.00949 -0.00812 -0.00342
O31 -0.01035 -0.02013 -0.00251
O32 0.05336 -0.06724 -0.08109
O33 0.00051 -0.00140 -0.00144
O34 -0.00651 -0.00631 -0.00693
O35 0.00001 -0.00027 -0.00084
O36 0.00135 0.00171 0.00014
O37 -0.00559 0.00478 0.00673
O38 0.00273 0.00883 0.00039
Na1 0.00299 -0.00174 -0.00561
Na2 -0.01100 0.00203 -0.00021
Na3 -0.00023 -0.00050 0.00084
Na4 0.00014 0.00011 0.00201
Na5 0.00003 0.00145 0.00022
Na6 -0.00048 0.00083 -0.00038
Hg1 0.00065 0.01626 0.00314
Hg2 -0.00062 0.00042 0.00083
Hg3 0.01441 0.00150 0.00164
Hg4 0.00377 0.00502 -0.00059

O5 moved by -0.01500 0.00000 0.00002
H1 -0.00198 0.00075 0.00153
H2 0.00348 0.00073 -0.00344
N1 -0.00009 0.00090 0.00103
N2 -0.00025 0.00085 -0.00273
N3 0.00489 0.00509 -0.01141
N4 0.00020 0.00244 0.00945
N5 0.00498 -0.00547 0.00259
N6 0.00134 -0.00036 0.00014
N7 -0.00029 0.00070 -0.00198
N8 0.00106 0.00097 -0.00192
N9 0.00321 -0.00415 -0.00946
N10 -0.56115 0.09127 0.05331
N11 -0.00271 0.00178 0.00732
N12 -0.00314 -0.00464 0.00937
O1 -0.00023 0.00138 0.00085
O2 -0.00047 -0.00135 0.00534
O3 0.00576 0.01175 -0.00180
O4 0.00034 0.00292 0.00067
O5 0.79295 -0.13051 -0.09742
O6 0.00830 0.00737 -0.01253
O7 0.00711 -0.00241 -0.00832
O8 -0.00144 0.00256 -0.00366
O9 -0.00259 -0.00363 0.00175
O10 0.00128 -0.00080 0.00087
O11 -0.00185 -0.00259 -0.00451
O12 -0.00124 0.00604 -0.00225
O13 0.00568 -0.01738 0.00265
O14 0.00223 0.00030 -0.00567
O15 -0.00210 0.00020 -0.00371
O16 0.00194 -0.00051 0.00007
O17 0.00127 -0.00078 -0.00292
O18 -0.00008 -0.00401 -0.00194
O19 -0.16235 -0.00392 -0.03161
O20 -0.01374 -0.00331 0.01247
O21 0.00576 0.00262 -0.00179
O22 0.00044 0.01041 0.00429
O23 0.00149 0.00047 0.00249
O24 -0.00923 0.01397 0.00603
O25 -0.00381 0.00408 -0.00715
O26 -0.00296 -0.00583 0.00333
O27 -0.00026 0.00248 0.00049
O28 -0.00171 -0.00119 -0.00051
O29 -0.00105 -0.00449 0.00398
O30 -0.00526 -0.00473 -0.00010
O31 -0.00493 -0.01638 -0.00150
O32 -0.05177 0.06559 0.08140
O33 0.00189 -0.00099 -0.00143
O34 0.00411 0.00405 0.00985
O35 0.00234 -0.00014 -0.00869
O36 0.00037 0.00037 -0.00103
O37 -0.01283 0.00453 0.01399
O38 -0.00320 -0.00914 -0.00392
Na1 -0.00397 0.00320 0.00533
Na2 0.01062 -0.00295 -0.00267
Na3 -0.00136 0.00120 0.00010
Na4 0.00035 -0.00098 0.00081
Na5 0.00081 -0.00001 0.00009
Na6 0.00207 -0.00014 -0.00056
Hg1 0.00409 -0.01779 -0.00182
Hg2 0.00228 0.00357 0.00036
Hg3 -0.01905 -0.00292 -0.00290
Hg4 -0.00550 -0.00105 -0.00062

O5 moved by 0.00000 0.01500 0.00000
H1 -0.00191 0.00078 0.00190
H2 0.00363 0.00219 -0.00243
N1 -0.00271 0.00062 -0.00084
N2 0.00675 0.00511 0.00351
N3 0.00228 0.00716 -0.00895
N4 0.00314 0.00458 0.00965
N5 0.00409 -0.00469 0.00328
N6 0.00131 -0.00049 0.00028
N7 -0.00033 0.00078 -0.00152
N8 0.00039 0.00193 0.00042
N9 -0.00090 -0.00455 -0.00607
N10 -0.06851 0.16851 0.03483
N11 -0.00263 0.00379 0.00896
N12 -0.00291 -0.00377 0.00728
O1 -0.00033 0.00143 0.00079
O2 -0.00031 -0.00120 0.00491
O3 0.00729 0.01313 -0.00304
O4 0.00010 0.00208 0.00010
O5 0.11662 -0.17268 -0.08437
O6 0.00996 0.00635 -0.01233
O7 0.00783 -0.00267 -0.00873
O8 -0.00104 0.00152 -0.00139
O9 -0.00121 -0.00003 0.00387
O10 0.00303 -0.00143 0.00129
O11 -0.00345 -0.00314 -0.00371
O12 -0.00055 0.00610 -0.00363
O13 0.00716 -0.01868 0.00236
O14 0.00271 0.00191 -0.00915
O15 -0.00084 0.00029 -0.00185
O16 0.00223 0.00206 0.00006
O17 0.00038 -0.00101 -0.00465
O18 -0.00009 -0.00419 -0.00201
O19 0.02524 -0.04151 0.00330
O20 -0.00996 -0.00270 0.01031
O21 0.00563 0.00267 -0.00126
O22 0.00091 0.00716 0.00457
O23 0.00154 0.00046 0.00242
O24 -0.00849 0.01359 0.00485
O25 -0.00330 0.00348 -0.00625
O26 -0.00276 -0.00610 0.00270
O27 -0.00026 0.00248 0.00034
O28 -0.00180 -0.00099 -0.00042
O29 -0.00057 -0.00424 0.00308
O30 0.00015 -0.00614 -0.00089
O31 -0.00645 -0.01679 -0.00242
O32 -0.07914 0.00707 0.05300
O33 0.00156 -0.00146 -0.00100
O34 0.00198 0.00712 0.01204
O35 0.00148 -0.00072 -0.00872
O36 0.00082 0.00083 -0.00029
O37 -0.01104 0.00393 0.01180
O38 0.00449 0.00758 -0.00498
Na1 -0.00117 0.00189 -0.00025
Na2 0.00210 -0.00008 0.00023
Na3 -0.00115 0.00106 0.00022
Na4 -0.00005 -0.00103 0.00136
Na5 0.00056 0.00020 -0.00007
Na6 0.00064 -0.00020 -0.00006
Hg1 -0.00143 0.01266 -0.00556
Hg2 0.00149 0.00340 0.00033
Hg3 -0.00948 -0.00226 -0.00777
Hg4 -0.00273 -0.00311 0.00056

O5 moved by 0.00000 -0.01500 0.00000
H1 -0.00208 0.00113 0.00264
H2 0.00031 -0.00030 -0.00212
N1 -0.00237 0.00007 -0.00082
N2 -0.00287 -0.00320 -0.00830
N3 -0.00036 0.00601 -0.00350
N4 -0.00702 -0.00308 -0.00508
N5 -0.00040 -0.00179 0.00705
N6 0.00375 0.00119 0.00136
N7 -0.00067 0.00218 0.00094
N8 0.00060 0.00102 0.00020
N9 -0.00285 -0.00195 -0.00421
N10 0.06932 -0.17233 -0.04182
N11 0.00069 0.00944 0.00354
N12 0.00284 0.00154 -0.00005
O1 -0.00141 0.00066 0.00007
O2 -0.00021 -0.00111 0.00344
O3 0.00794 0.01230 -0.00278
O4 -0.00002 0.00260 -0.00014
O5 -0.12568 0.17789 0.08457
O6 0.00844 0.00291 -0.00833
O7 0.01079 -0.00336 -0.01079
O8 -0.00168 -0.00499 0.00307
O9 -0.00111 -0.00032 0.00565
O10 0.00272 -0.00122 0.00120
O11 0.00089 0.00085 0.00188
O12 0.00000 0.00776 -0.00742
O13 0.00817 -0.01785 0.00164
O14 -0.00224 -0.00252 0.01303
O15 -0.00106 0.00040 -0.00185
O16 0.00046 -0.00424 0.00186
O17 0.00013 -0.00131 -0.00374
O18 0.00134 -0.00460 -0.00404
O19 -0.01813 0.04663 0.00587
O20 -0.00861 -0.00332 0.00918
O21 0.00223 -0.00085 -0.00081
O22 -0.00034 0.00663 0.00644
O23 0.00036 0.00023 0.00130
O24 -0.00673 0.01183 0.00095
O25 -0.00262 0.00145 -0.00292
O26 -0.00138 -0.00675 0.00076
O27 0.00018 0.00220 -0.00030
O28 -0.00395 -0.00165 -0.00208
O29 -0.00066 -0.00454 0.00294
O30 0.00408 -0.00671 -0.00261
O31 -0.00890 -0.01976 -0.00160
O32 0.08043 -0.01127 -0.05348
O33 0.00084 -0.00094 -0.00189
O34 -0.00445 -0.00971 -0.00948
O35 0.00086 0.00034 -0.00065
O36 0.00090 0.00128 -0.00057
O37 -0.00731 0.00537 0.00884
O38 -0.00493 -0.00801 0.00155
Na1 0.00036 -0.00047 -0.00014
Na2 -0.00274 -0.00075 -0.00303
Na3 -0.00042 -0.00038 0.00072
Na4 0.00057 0.00018 0.00148
Na5 0.00028 0.00126 0.00039
Na6 0.00093 0.00090 -0.00089
Hg1 0.00641 -0.01561 0.00718
Hg2 0.00013 0.00055 0.00086
Hg3 0.00509 0.00094 0.00661
Hg4 0.00115 0.00714 -0.00177

O5 moved by -0.00038 0.00000 0.01500
H1 -0.00154 0.00078 0.00138
H2 0.00218 0.00033 -0.00299
N1 -0.00293 -0.00010 -0.00186
N2 0.00347 0.00121 0.00481
N3 0.00094 0.00753 -0.00656
N4 0.00015 0.00222 0.00128
N5 0.00388 -0.00358 0.00309
N6 0.00163 0.00044 -0.00030
N7 -0.00025 0.00112 -0.00233
N8 0.00121 0.00115 -0.00333
N9 -0.00192 -0.00484 -0.00550
N10 -0.07585 0.04541 0.17330
N11 -0.00330 0.00471 0.00965
N12 -0.00110 -0.00162 0.00442
O1 -0.00049 0.00087 0.00094
O2 -0.00030 -0.00141 0.00554
O3 0.00754 0.01355 -0.00315
O4 0.00003 0.00282 0.00094
O5 0.10688 -0.08752 -0.15461
O6 0.00934 0.00645 -0.01305
O7 0.00795 -0.00283 -0.00853
O8 -0.00082 -0.00161 0.00004
O9 -0.00109 -0.00270 0.00047
O10 0.00303 -0.00139 0.00175
O11 -0.00145 -0.00381 0.00178
O12 -0.00017 0.00682 -0.00533
O13 0.00763 -0.01875 0.00193
O14 -0.00095 -0.00314 0.00366
O15 -0.00054 0.00043 -0.00132
O16 0.00028 -0.00111 -0.00033
O17 0.00081 -0.00150 -0.00180
O18 0.00033 -0.00397 -0.00214
O19 0.06142 -0.00356 -0.03366
O20 -0.00928 -0.00273 0.01007
O21 0.00473 0.00118 -0.00125
O22 0.00054 0.00721 0.00403
O23 0.00137 0.00029 0.00266
O24 -0.00849 0.01315 0.00418
O25 -0.00281 0.00269 -0.00461
O26 -0.00278 -0.00658 0.00284
O27 -0.00020 0.00218 0.00063
O28 -0.00234 -0.00119 -0.00064
O29 -0.00128 -0.00512 0.00490
O30 0.00213 -0.00533 -0.00142
O31 -0.00648 -0.01733 -0.00255
O32 -0.08808 0.05050 0.01604
O33 0.00127 -0.00103 -0.00063
O34 -0.00015 0.00454 0.00219
O35 0.00014 -0.00019 -0.00373
O36 0.00095 0.00135 0.00019
O37 -0.00939 0.00414 0.00985
O38 0.00238 0.00341 -0.00558
Na1 -0.00275 -0.00022 -0.00273
Na2 0.00168 0.00126 0.00027
Na3 -0.00069 0.00049 -0.00042
Na4 0.00067 -0.00071 0.00154
Na5 0.00052 0.00047 -0.00041
Na6 0.00108 0.00030 -0.00050
Hg1 0.00268 -0.00482 0.00319
Hg2 0.00039 0.00248 -0.00112
Hg3 -0.00894 -0.00441 -0.00485
Hg4 -0.00286 0.00162 -0.00030

O5 moved by 0.00038 0.00000 -0.01500
H1 -0.00244 0.00114 0.00316
H2 0.00178 0.00158 -0.00154
N1 -0.00213 0.00078 0.00021
N2 0.00022 0.00033 -0.00972
N3 0.00100 0.00563 -0.00589
N4 -0.00393 -0.00065 0.00338
N5 -0.00019 -0.00288 0.00724
N6 0.00343 0.00025 0.00194
N7 -0.00074 0.00183 0.00175
N8 -0.00024 0.00181 0.00398
N9 -0.00184 -0.00165 -0.00478
N10 0.07699 -0.04735 -0.18185
N11 0.00133 0.00848 0.00285
N12 0.00104 -0.00060 0.00281
O1 -0.00124 0.00122 -0.00008
O2 -0.00023 -0.00090 0.00281
O3 0.00771 0.01188 -0.00269
O4 0.00005 0.00186 -0.00099
O5 -0.11436 0.08756 0.15766
O6 0.00906 0.00283 -0.00762
O7 0.01067 -0.00320 -0.01099
O8 -0.00190 -0.00184 0.00169
O9 -0.00122 0.00238 0.00905
O10 0.00271 -0.00126 0.00074
O11 -0.00113 0.00143 -0.00355
O12 -0.00039 0.00705 -0.00572
O13 0.00769 -0.01778 0.00207
O14 0.00149 0.00255 -0.00002
O15 -0.00136 0.00026 -0.00238
O16 0.00236 -0.00126 0.00224
O17 -0.00031 -0.00081 -0.00662
O18 0.00092 -0.00482 -0.00390
O19 -0.05480 0.00827 0.04350
O20 -0.00927 -0.00330 0.00941
O21 0.00312 0.00064 -0.00082
O22 0.00002 0.00661 0.00699
O23 0.00053 0.00041 0.00106
O24 -0.00673 0.01226 0.00162
O25 -0.00310 0.00223 -0.00455
O26 -0.00137 -0.00628 0.00063
O27 0.00012 0.00251 -0.00060
O28 -0.00340 -0.00146 -0.00186
O29 0.00006 -0.00366 0.00111
O30 0.00211 -0.00754 -0.00209
O31 -0.00885 -0.01921 -0.00146
O32 0.08867 -0.05244 -0.01809
O33 0.00112 -0.00137 -0.00227
O34 -0.00230 -0.00709 0.00059
O35 0.00218 -0.00019 -0.00569
O36 0.00078 0.00076 -0.00105
O37 -0.00896 0.00517 0.01080
O38 -0.00298 -0.00400 0.00214
Na1 0.00198 0.00166 0.00238
Na2 -0.00230 -0.00208 -0.00308
Na3 -0.00089 0.00020 0.00137
Na4 -0.00016 -0.00016 0.00129
Na5 0.00031 0.00099 0.00073
Na6 0.00049 0.00040 -0.00045
Hg1 0.00178 0.00393 -0.00195
Hg2 0.00123 0.00147 0.00232
Hg3 0.00453 0.00310 0.00372
Hg4 0.00127 0.00237 -0.00090

O6 moved by 0.01500 0.00000 -0.00002
H1 -0.00233 0.00109 0.00272
H2 0.00176 0.00092 -0.00179
N1 -0.00134 0.00059 0.00057
N2 -0.00645 0.00598 -0.00910
N3 0.00190 0.00471 -0.00555
N4 -0.00330 0.00028 0.00069
N5 0.00170 -0.00412 0.00645
N6 0.00299 -0.00169 0.00271
N7 -0.00062 0.00137 0.00114
N8 0.00043 0.00164 0.00212
N9 0.00537 -0.00034 -0.00951
N10 -0.00173 -0.00350 -0.00658
N11 0.27751 0.10450 -0.19273
N12 -0.00584 -0.00292 0.00570
O1 -0.00053 0.00240 -0.00134
O2 -0.00026 -0.00102 0.00324
O3 0.00660 0.00885 0.00006
O4 0.00000 0.00197 -0.00061
O5 -0.00305 0.00169 0.00120
O6 -0.29994 -0.16520 0.31088
O7 0.00935 -0.00296 -0.01030
O8 0.00356 -0.00481 -0.00202
O9 0.00019 -0.00048 0.00568
O10 0.00224 -0.00117 0.00078
O11 0.00012 -0.00048 -0.00047
O12 -0.00048 0.00743 -0.00649
O13 0.00761 -0.01683 0.00155
O14 0.00118 0.00016 0.00304
O15 -0.00185 -0.00014 -0.00277
O16 0.00544 -0.00538 0.00250
O17 0.00061 -0.00143 -0.00518
O18 0.00095 -0.00456 -0.00378
O19 0.00440 0.00340 0.00650
O20 -0.01468 -0.00280 0.01155
O21 0.00755 0.00278 -0.00116
O22 -0.01859 -0.00431 -0.05527
O23 0.00017 0.00102 0.00052
O24 -0.00767 0.01291 0.00279
O25 -0.00004 0.00062 -0.00625
O26 -0.00207 -0.00612 0.00160
O27 0.00003 0.00268 -0.00045
O28 -0.00292 -0.00093 -0.00173
O29 -0.00039 -0.00424 0.00218
O30 0.00139 -0.00653 -0.00058
O31 0.02566 0.06430 -0.06476
O32 0.00386 -0.00307 0.00083
O33 0.00133 -0.00074 -0.00266
O34 0.00107 -0.00073 0.00100
O35 0.00119 -0.00009 -0.00416
O36 0.00063 0.00061 -0.00134
O37 -0.00966 0.00511 0.01033
O38 0.01142 0.00255 0.00174
Na1 -0.00040 0.00002 0.00049
Na2 0.00186 -0.00126 -0.00216
Na3 -0.00066 0.00012 0.00109
Na4 0.00450 0.00420 0.00345
Na5 0.00051 0.00079 0.00126
Na6 0.00361 0.00060 -0.00080
Hg1 -0.00321 0.00006 -0.00220
Hg2 0.00068 0.00152 0.00182
Hg3 -0.00419 -0.00217 0.00041
Hg4 -0.00712 0.00313 0.00316

O6 moved by -0.01500 0.00000 0.00002
H1 -0.00165 0.00082 0.00182
H2 0.00222 0.00099 -0.00275
N1 -0.00370 0.00010 -0.00219
N2 0.01025 -0.00448 0.00433
N3 0.00006 0.00846 -0.00696
N4 -0.00044 0.00132 0.00402
N5 0.00201 -0.00237 0.00386
N6 0.00206 0.00240 -0.00109
N7 -0.00037 0.00158 -0.00174
N8 0.00056 0.00131 -0.00155
N9 -0.00912 -0.00624 -0.00081
N10 0.00187 0.00121 -0.00071
N11 -0.27129 -0.08340 0.18753
N12 0.00571 0.00076 0.00157
O1 -0.00118 -0.00032 0.00222
O2 -0.00026 -0.00130 0.00513
O3 0.00861 0.01665 -0.00593
O4 0.00008 0.00273 0.00059
O5 -0.00483 0.00016 0.00087
O6 0.31178 0.16445 -0.31175
O7 0.00926 -0.00307 -0.00922
O8 -0.00637 0.00148 0.00377
O9 -0.00258 0.00009 0.00383
O10 0.00349 -0.00148 0.00171
O11 -0.00273 -0.00187 -0.00141
O12 -0.00008 0.00641 -0.00451
O13 0.00770 -0.01972 0.00247
O14 -0.00060 -0.00068 0.00047
O15 -0.00006 0.00083 -0.00096
O16 -0.00289 0.00308 -0.00062
O17 -0.00010 -0.00087 -0.00314
O18 0.00028 -0.00422 -0.00226
O19 0.00152 0.00155 0.00269
O20 -0.00391 -0.00322 0.00795
O21 0.00030 -0.00096 -0.00092
O22 0.01800 0.01817 0.06604
O23 0.00174 -0.00033 0.00321
O24 -0.00756 0.01252 0.00304
O25 -0.00589 0.00432 -0.00291
O26 -0.00208 -0.00673 0.00189
O27 -0.00011 0.00200 0.00049
O28 -0.00281 -0.00172 -0.00076
O29 -0.00085 -0.00454 0.00386
O30 0.00277 -0.00629 -0.00287
O31 -0.04107 -0.09863 0.05878
O32 -0.00106 -0.00043 -0.00247
O33 0.00106 -0.00166 -0.00023
O34 -0.00347 -0.00168 0.00189
O35 0.00114 -0.00031 -0.00530
O36 0.00109 0.00149 0.00047
O37 -0.00872 0.00418 0.01035
O38 -0.01225 -0.00316 -0.00523
Na1 -0.00045 0.00142 -0.00080
Na2 -0.00234 0.00033 -0.00067
Na3 -0.00092 0.00057 -0.00015
Na4 -0.00404 -0.00507 -0.00062
Na5 0.00033 0.00066 -0.00095
Na6 -0.00204 0.00010 -0.00012
Hg1 0.00773 -0.00147 0.00350
Hg2 0.00096 0.00244 -0.00063
Hg3 -0.00030 0.00077 -0.00170
Hg4 0.00556 0.00090 -0.00442

O6 moved by 0.00000 0.01500 0.00000
H1 -0.00196 0.00101 0.00236
H2 0.00162 0.00107 -0.00198
N1 -0.00268 0.00004 -0.00113
N2 -0.00252 0.00358 -0.00405
N3 0.00206 0.00426 -0.00597
N4 -0.00378 -0.00041 -0.00012
N5 0.00096 -0.00498 0.00657
N6 0.00338 0.00151 0.00098
N7 -0.00060 0.00194 0.00046
N8 0.00047 0.00149 -0.00019
N9 0.00051 -0.00441 -0.00599
N10 0.00137 -0.00478 -0.00932
N11 0.09302 0.22397 -0.08532
N12 -0.00101 0.00137 0.00054
O1 -0.00103 0.00029 0.00120
O2 -0.00020 -0.00115 0.00373
O3 0.00759 0.01296 -0.00306
O4 0.00013 0.00259 0.00011
O5 -0.00664 0.00264 0.00277
O6 -0.15819 -0.25757 0.11247
O7 0.01001 -0.00287 -0.01017
O8 -0.00419 -0.00102 0.00340
O9 0.00046 -0.00079 0.00470
O10 0.00290 -0.00129 0.00129
O11 0.00008 0.00016 -0.00032
O12 -0.00047 0.00763 -0.00596
O13 0.00739 -0.01669 0.00161
O14 0.00121 0.00073 0.00347
O15 -0.00082 0.00050 -0.00167
O16 0.00403 -0.00388 0.00113
O17 -0.00025 -0.00015 -0.00357
O18 0.00098 -0.00456 -0.00372
O19 0.00347 0.00425 0.00599
O20 -0.01096 -0.00239 0.00966
O21 0.00381 0.00020 -0.00053
O22 -0.02735 -0.03638 0.05226
O23 0.00085 -0.00001 0.00190
O24 -0.00769 0.01321 0.00280
O25 -0.00170 0.00101 -0.00375
O26 -0.00247 -0.00567 -0.00010
O27 0.00007 0.00223 -0.00018
O28 -0.00343 -0.00172 -0.00154
O29 -0.00067 -0.00454 0.00296
O30 0.00181 -0.00549 -0.00123
O31 0.09310 0.03902 -0.08903
O32 -0.00447 0.00478 0.00081
O33 0.00110 -0.00108 -0.00167
O34 0.00083 -0.00080 -0.00025
O35 0.00126 -0.00006 -0.00357
O36 0.00092 0.00134 -0.00033
O37 -0.00966 0.00584 0.01056
O38 0.00436 -0.00053 -0.00060
Na1 -0.00038 -0.00035 0.00035
Na2 0.00127 0.00862 0.00163
Na3 -0.00066 0.00002 0.00049
Na4 0.00360 0.00960 0.00580
Na5 0.00025 0.00097 0.00028
Na6 0.00040 0.00094 -0.00093
Hg1 -0.00152 -0.00275 -0.00024
Hg2 0.00054 0.00138 0.00067
Hg3 -0.00099 -0.00051 0.00045
Hg4 0.00050 0.00570 0.00304

O6 moved by 0.00000 -0.01500 0.00000
H1 -0.00201 0.00090 0.00217
H2 0.00236 0.00085 -0.00256
N1 -0.00239 0.00065 -0.00054
N2 0.00634 -0.00205 -0.00059
N3 -0.00010 0.00892 -0.00654
N4 0.00004 0.00201 0.00484
N5 0.00278 -0.00147 0.00371
N6 0.00167 -0.00077 0.00062
N7 -0.00039 0.00103 -0.00108
N8 0.00052 0.00146 0.00074
N9 -0.00427 -0.00206 -0.00428
N10 -0.00124 0.00255 0.00213
N11 -0.09216 -0.21132 0.09456
N12 0.00092 -0.00365 0.00678
O1 -0.00070 0.00178 -0.00030
O2 -0.00032 -0.00117 0.00464
O3 0.00765 0.01246 -0.00279
O4 -0.00004 0.00212 -0.00013
O5 -0.00121 -0.00081 -0.00072
O6 0.17099 0.26675 -0.12842
O7 0.00858 -0.00316 -0.00933
O8 0.00141 -0.00235 -0.00172
O9 -0.00279 0.00041 0.00471
O10 0.00285 -0.00136 0.00121
O11 -0.00271 -0.00252 -0.00156
O12 -0.00009 0.00621 -0.00504
O13 0.00793 -0.01985 0.00240
O14 -0.00063 -0.00126 0.00004
O15 -0.00107 0.00021 -0.00203
O16 -0.00145 0.00155 0.00073
O17 0.00076 -0.00215 -0.00475
O18 0.00026 -0.00422 -0.00231
O19 0.00241 0.00067 0.00316
O20 -0.00761 -0.00364 0.00982
O21 0.00405 0.00164 -0.00155
O22 0.02727 0.05058 -0.04026
O23 0.00106 0.00068 0.00185
O24 -0.00754 0.01220 0.00302
O25 -0.00424 0.00397 -0.00547
O26 -0.00168 -0.00719 0.00361
O27 -0.00015 0.00244 0.00023
O28 -0.00231 -0.00094 -0.00095
O29 -0.00057 -0.00425 0.00309
O30 0.00235 -0.00738 -0.00227
O31 -0.10496 -0.07443 0.08242
O32 0.00738 -0.00835 -0.00246
O33 0.00130 -0.00132 -0.00121
O34 -0.00319 -0.00158 0.00312
O35 0.00107 -0.00033 -0.00589
O36 0.00080 0.00077 -0.00052
O37 -0.00873 0.00345 0.01012
O38 -0.00501 0.00002 -0.00295
Na1 -0.00046 0.00180 -0.00066
Na2 -0.00215 -0.01068 -0.00479
Na3 -0.00091 0.00067 0.00045
Na4 -0.00295 -0.01008 -0.00247
Na5 0.00059 0.00047 0.00001
Na6 0.00111 -0.00024 -0.00005
Hg1 0.00600 0.00132 0.00154
Hg2 0.00110 0.00260 0.00049
Hg3 -0.00351 -0.00089 -0.00177
Hg4 -0.00201 -0.00165 -0.00426

O6 moved by -0.00038 0.00000 0.01500
H1 -0.00141 0.00066 0.00081
H2 0.00270 0.00074 -0.00327
N1 -0.00484 -0.00086 -0.00442
N2 0.00747 -0.00399 0.00704
N3 0.00013 0.00960 -0.00811
N4 -0.00136 0.00062 0.00344
N5 0.00621 0.00413 -0.00026
N6 0.00160 0.00477 -0.00366
N7 -0.00027 0.00204 -0.00369
N8 0.00045 0.00168 -0.00760
N9 -0.00695 -0.00375 -0.00164
N10 0.00152 0.00401 0.00680
N11 -0.18563 -0.07863 0.41732
N12 0.00696 -0.00222 0.00554
O1 -0.00073 -0.00191 0.00464
O2 -0.00029 -0.00166 0.00644
O3 0.00827 0.01391 -0.00491
O4 0.00055 0.00432 0.00279
O5 -0.00180 -0.00109 -0.00161
O6 0.31089 0.12139 -0.55841
O7 0.00642 -0.00379 -0.00693
O8 -0.00457 0.00079 0.00019
O9 -0.00039 0.00034 0.00160
O10 0.00395 -0.00156 0.00254
O11 -0.00190 -0.00154 -0.00108
O12 -0.00031 0.00615 -0.00336
O13 0.00700 -0.02062 0.00280
O14 0.00009 -0.00034 0.00032
O15 0.00079 0.00134 0.00026
O16 -0.00379 0.00191 -0.00169
O17 -0.00170 0.00149 0.00179
O18 0.00013 -0.00406 -0.00162
O19 0.00019 0.00079 0.00018
O20 -0.00564 -0.00391 0.00859
O21 0.00023 -0.00061 -0.00161
O22 -0.07631 0.02156 0.14525
O23 0.00250 -0.00106 0.00506
O24 -0.00713 0.01009 0.00333
O25 -0.00854 0.00559 -0.00310
O26 -0.00153 -0.01132 0.00845
O27 -0.00016 0.00136 0.00122
O28 -0.00268 -0.00223 -0.00019
O29 -0.00122 -0.00540 0.00591
O30 0.00288 -0.00718 -0.00311
O31 -0.05377 -0.07544 -0.01429
O32 0.00430 -0.00795 -0.00577
O33 0.00120 -0.00166 0.00086
O34 -0.00447 -0.00321 0.00148
O35 0.00150 0.00003 -0.00521
O36 0.00122 0.00238 0.00183
O37 -0.00919 0.00442 0.01052
O38 -0.00597 0.00079 -0.00842
Na1 -0.00063 0.00090 -0.00019
Na2 0.00108 0.00601 0.00509
Na3 -0.00097 0.00084 -0.00142
Na4 0.00064 0.00081 0.00581
Na5 0.00069 0.00032 -0.00193
Na6 -0.00329 0.00078 -0.00220
Hg1 0.00662 0.00001 0.00605
Hg2 0.00112 0.00280 -0.00264
Hg3 -0.00454 0.00111 -0.00120
Hg4 0.01265 0.00553 -0.01039

O6 moved by 0.00038 0.00000 -0.01500
H1 -0.00259 0.00126 0.00375
H2 0.00127 0.00117 -0.00126
N1 -0.00019 0.00156 0.00281
N2 -0.00391 0.00566 -0.01176
N3 0.00182 0.00355 -0.00434
N4 -0.00241 0.00097 0.00129
N5 -0.00248 -0.01061 0.01061
N6 0.00344 -0.00416 0.00534
N7 -0.00072 0.00089 0.00310
N8 0.00055 0.00125 0.00834
N9 0.00331 -0.00265 -0.00872
N10 -0.00136 -0.00632 -0.01417
N11 0.21294 0.10808 -0.44051
N12 -0.00714 0.00000 0.00175
O1 -0.00101 0.00406 -0.00385
O2 -0.00024 -0.00065 0.00192
O3 0.00697 0.01144 -0.00087
O4 -0.00048 0.00032 -0.00288
O5 -0.00611 0.00295 0.00371
O6 -0.32625 -0.12838 0.57779
O7 0.01217 -0.00224 -0.01260
O8 0.00186 -0.00419 0.00147
O9 -0.00187 -0.00074 0.00783
O10 0.00177 -0.00108 -0.00006
O11 -0.00070 -0.00081 -0.00081
O12 -0.00025 0.00772 -0.00768
O13 0.00830 -0.01592 0.00121
O14 0.00050 -0.00018 0.00319
O15 -0.00272 -0.00066 -0.00399
O16 0.00650 -0.00429 0.00361
O17 0.00229 -0.00390 -0.01028
O18 0.00111 -0.00472 -0.00441
O19 0.00572 0.00416 0.00904
O20 -0.01300 -0.00213 0.01096
O21 0.00767 0.00245 -0.00048
O22 0.08113 -0.00830 -0.14044
O23 -0.00061 0.00178 -0.00138
O24 -0.00810 0.01532 0.00247
O25 0.00260 -0.00066 -0.00604
O26 -0.00260 -0.00153 -0.00492
O27 0.00008 0.00333 -0.00118
O28 -0.00304 -0.00039 -0.00231
O29 0.00000 -0.00336 0.00007
O30 0.00127 -0.00568 -0.00036
O31 0.03866 0.03908 0.01154
O32 -0.00167 0.00464 0.00409
O33 0.00120 -0.00074 -0.00378
O34 0.00212 0.00086 0.00144
O35 0.00085 -0.00041 -0.00427
O36 0.00050 -0.00029 -0.00271
O37 -0.00919 0.00489 0.01013
O38 0.00550 -0.00132 0.00491
Na1 -0.00020 0.00057 -0.00015
Na2 -0.00161 -0.00697 -0.00786
Na3 -0.00060 -0.00016 0.00238
Na4 0.00007 -0.00103 -0.00251
Na5 0.00016 0.00112 0.00226
Na6 0.00492 -0.00011 0.00121
Hg1 -0.00217 -0.00142 -0.00478
Hg2 0.00051 0.00117 0.00386
Hg3 0.00003 -0.00251 -0.00005
Hg4 -0.01456 -0.00172 0.00930

O7 moved by 0.01500 0.00000 -0.00002
H1 -0.00262 0.00026 0.00083
H2 0.00156 0.00084 -0.00176
N1 0.00051 0.00122 0.00408
N2 0.00132 0.00085 -0.00037
N3 0.00906 -0.00068 -0.01064
N4 -0.00361 0.00131 0.00554
N5 0.42212 -0.02939 -0.24453
N6 0.00677 0.00322 0.00219
N7 -0.00067 0.00264 -0.00065
N8 0.00090 0.00028 0.00073
N9 -0.00287 -0.00325 -0.00396
N10 -0.00247 0.00388 0.00191
N11 -0.00255 0.00673 0.01016
N12 -0.00801 0.00007 0.00070
O1 -0.00209 -0.00092 -0.00125
O2 0.00031 -0.00165 0.00458
O3 0.00791 0.01301 -0.00330
O4 -0.00004 0.00252 0.00077
O5 -0.00174 -0.00056 -0.00027
O6 0.00924 0.00537 -0.01324
O7 -0.53312 0.05981 0.39824
O8 0.00036 -0.00299 0.00284
O9 -0.00062 -0.00049 0.00341
O10 0.00315 0.00113 -0.00116
O11 0.00032 -0.00215 -0.00067
O12 -0.00086 0.00827 -0.00474
O13 0.00853 -0.01120 0.00663
O14 0.00066 0.00003 0.00073
O15 -0.00247 -0.00034 -0.00329
O16 0.00185 -0.00105 0.00036
O17 0.00003 -0.00089 -0.00409
O18 0.00092 -0.00479 -0.00338
O19 0.00164 0.00040 0.00189
O20 -0.00881 -0.00289 0.00863
O21 0.00836 0.00160 -0.00093
O22 0.00079 0.00619 0.00327
O23 -0.00083 -0.00161 0.00036
O24 0.06185 -0.06369 -0.07508
O25 0.00214 -0.00002 -0.00080
O26 0.03841 0.04586 -0.08152
O27 0.00049 0.00144 -0.00010
O28 -0.00587 -0.00288 -0.00171
O29 -0.00056 -0.00377 0.00275
O30 0.00248 -0.00678 -0.00228
O31 -0.00746 -0.01813 -0.00283
O32 0.00221 -0.00478 -0.00701
O33 0.00779 -0.00125 0.00348
O34 -0.00113 -0.00155 -0.00007
O35 0.00257 -0.00012 -0.00635
O36 0.00255 0.00156 -0.00372
O37 -0.01458 0.00633 0.01389
O38 -0.00015 0.00008 -0.00258
Na1 0.00019 0.00061 0.00121
Na2 0.00063 -0.00002 -0.00122
Na3 0.00353 0.00042 -0.00289
Na4 0.00353 -0.00363 0.00223
Na5 0.01150 -0.00744 -0.00165
Na6 0.00047 0.00089 0.00145
Hg1 0.00040 0.00028 0.00226
Hg2 -0.00619 0.00052 -0.00242
Hg3 -0.01764 -0.00063 0.00325
Hg4 -0.00008 0.00192 0.00207

O7 moved by -0.01500 0.00000 0.00002
H1 -0.00134 0.00164 0.00369
H2 0.00241 0.00107 -0.00277
N1 -0.00557 -0.00052 -0.00566
N2 0.00244 0.00074 -0.00431
N3 -0.00711 0.01384 -0.00194
N4 -0.00014 0.00029 -0.00083
N5 -0.38751 0.02051 0.22196
N6 -0.00169 -0.00251 -0.00050
N7 -0.00032 0.00031 0.00002
N8 0.00009 0.00261 0.00001
N9 -0.00086 -0.00324 -0.00633
N10 0.00258 -0.00611 -0.00915
N11 0.00056 0.00644 0.00240
N12 0.00789 -0.00231 0.00658
O1 0.00038 0.00302 0.00211
O2 -0.00083 -0.00067 0.00379
O3 0.00732 0.01241 -0.00253
O4 0.00011 0.00217 -0.00083
O5 -0.00611 0.00239 0.00234
O6 0.00916 0.00394 -0.00748
O7 0.52089 -0.06307 -0.38015
O8 -0.00308 -0.00041 -0.00119
O9 -0.00171 0.00010 0.00604
O10 0.00256 -0.00379 0.00367
O11 -0.00292 -0.00022 -0.00120
O12 0.00030 0.00557 -0.00623
O13 0.00677 -0.02537 -0.00265
O14 -0.00007 -0.00054 0.00279
O15 0.00056 0.00103 -0.00046
O16 0.00076 -0.00130 0.00150
O17 0.00051 -0.00144 -0.00434
O18 0.00031 -0.00399 -0.00265
O19 0.00427 0.00452 0.00728
O20 -0.00978 -0.00313 0.01086
O21 -0.00049 0.00024 -0.00114
O22 -0.00021 0.00765 0.00770
O23 0.00273 0.00227 0.00332
O24 -0.07598 0.08694 0.07815
O25 -0.00808 0.00498 -0.00839
O26 -0.04245 -0.05776 0.08278
O27 -0.00057 0.00324 0.00015
O28 0.00013 0.00024 -0.00079
O29 -0.00069 -0.00497 0.00323
O30 0.00168 -0.00608 -0.00121
O31 -0.00785 -0.01840 -0.00120
O32 0.00051 0.00138 0.00531
O33 -0.00543 -0.00112 -0.00636
O34 -0.00126 -0.00086 0.00294
O35 -0.00023 -0.00027 -0.00311
O36 -0.00078 0.00053 0.00285
O37 -0.00381 0.00297 0.00681
O38 -0.00044 -0.00059 -0.00095
Na1 -0.00103 0.00083 -0.00151
Na2 -0.00113 -0.00084 -0.00159
Na3 -0.00507 0.00017 0.00380
Na4 -0.00300 0.00275 0.00059
Na5 -0.01193 0.00992 0.00231
Na6 0.00111 -0.00020 -0.00238
Hg1 0.00409 -0.00168 -0.00094
Hg2 0.00784 0.00346 0.00356
Hg3 0.01308 -0.00083 -0.00457
Hg4 -0.00156 0.00207 -0.00322

O7 moved by 0.00000 0.01500 0.00000
H1 -0.00196 0.00195 0.00293
H2 0.00193 0.00093 -0.00221
N1 -0.00361 0.00514 0.00068
N2 0.00166 0.00101 -0.00240
N3 0.00075 0.00530 -0.00806
N4 -0.00343 -0.00133 0.00062
N5 -0.02792 0.17400 0.01630
N6 -0.00206 0.00007 -0.00349
N7 -0.00042 0.00084 0.00018
N8 0.00108 0.00436 0.00127
N9 -0.00173 -0.00376 -0.00536
N10 0.00087 -0.00262 -0.00470
N11 -0.00152 0.00641 0.00727
N12 0.00094 -0.00217 0.00537
O1 -0.00059 0.00150 0.00220
O2 -0.00030 -0.00060 0.00377
O3 0.00768 0.01292 -0.00298
O4 -0.00075 0.00092 -0.00108
O5 -0.00453 0.00127 0.00121
O6 0.00924 0.00479 -0.01109
O7 0.07116 -0.20048 -0.02472
O8 -0.00148 -0.00036 -0.00073
O9 -0.00109 -0.00026 0.00468
O10 0.00348 -0.00269 0.00184
O11 -0.00071 0.00067 -0.00066
O12 0.00061 0.00758 -0.00473
O13 0.00841 -0.01700 0.00359
O14 0.00073 0.00047 0.00275
O15 -0.00156 -0.00040 -0.00268
O16 0.00150 -0.00138 0.00090
O17 0.00035 -0.00183 -0.00479
O18 0.00070 -0.00416 -0.00304
O19 0.00314 0.00305 0.00493
O20 -0.00943 -0.00284 0.00988
O21 0.00365 0.00124 -0.00133
O22 0.00052 0.00665 0.00518
O23 0.00201 0.00420 0.00672
O24 -0.10758 0.02604 0.07631
O25 -0.00458 0.00343 -0.00600
O26 0.07345 -0.01706 -0.06973
O27 -0.00026 0.00287 -0.00025
O28 -0.00035 -0.00030 -0.00063
O29 -0.00017 -0.00553 0.00328
O30 0.00204 -0.00609 -0.00155
O31 -0.00755 -0.01803 -0.00216
O32 0.00165 -0.00175 0.00130
O33 -0.00070 -0.00278 -0.00310
O34 -0.00097 -0.00090 0.00178
O35 0.00097 0.00091 -0.00414
O36 0.00340 0.00128 -0.00461
O37 -0.00938 0.00526 0.01121
O38 -0.00005 -0.00055 -0.00188
Na1 -0.00034 0.00033 -0.00025
Na2 -0.00038 -0.00006 -0.00173
Na3 0.00008 -0.00533 0.00260
Na4 0.00083 -0.00287 0.00263
Na5 -0.00871 0.00766 0.00145
Na6 0.00107 0.00059 -0.00062
Hg1 0.00279 -0.00145 0.00048
Hg2 0.00055 0.00112 0.00174
Hg3 -0.00142 0.00744 -0.00316
Hg4 -0.00168 0.00239 -0.00118

O7 moved by 0.00000 -0.01500 0.00000
H1 -0.00200 -0.00004 0.00163
H2 0.00205 0.00098 -0.00233
N1 -0.00155 -0.00431 -0.00229
N2 0.00210 0.00058 -0.00235
N3 0.00115 0.00789 -0.00440
N4 -0.00025 0.00295 0.00403
N5 0.02858 -0.17998 -0.00333
N6 0.00704 0.00062 0.00514
N7 -0.00057 0.00210 -0.00076
N8 -0.00008 -0.00137 -0.00067
N9 -0.00197 -0.00273 -0.00496
N10 -0.00079 0.00035 -0.00262
N11 -0.00041 0.00675 0.00517
N12 -0.00102 -0.00009 0.00191
O1 -0.00112 0.00065 -0.00131
O2 -0.00023 -0.00171 0.00458
O3 0.00755 0.01250 -0.00284
O4 0.00082 0.00375 0.00102
O5 -0.00334 0.00058 0.00088
O6 0.00914 0.00450 -0.00954
O7 -0.05157 0.19420 0.00438
O8 -0.00125 -0.00304 0.00239
O9 -0.00125 -0.00012 0.00479
O10 0.00224 -0.00005 0.00074
O11 -0.00193 -0.00306 -0.00122
O12 -0.00116 0.00626 -0.00629
O13 0.00690 -0.01957 0.00039
O14 -0.00015 -0.00100 0.00078
O15 -0.00032 0.00108 -0.00103
O16 0.00111 -0.00097 0.00099
O17 0.00018 -0.00048 -0.00358
O18 0.00053 -0.00462 -0.00299
O19 0.00278 0.00188 0.00426
O20 -0.00919 -0.00319 0.00964
O21 0.00422 0.00062 -0.00074
O22 0.00003 0.00722 0.00586
O23 -0.00010 -0.00339 -0.00291
O24 0.09432 -0.00033 -0.07180
O25 -0.00136 0.00152 -0.00322
O26 -0.07695 0.00351 0.07246
O27 0.00017 0.00182 0.00028
O28 -0.00533 -0.00233 -0.00187
O29 -0.00106 -0.00327 0.00277
O30 0.00211 -0.00675 -0.00192
O31 -0.00776 -0.01850 -0.00184
O32 0.00104 -0.00166 -0.00300
O33 0.00307 0.00037 0.00023
O34 -0.00142 -0.00150 0.00112
O35 0.00133 -0.00130 -0.00528
O36 -0.00169 0.00077 0.00374
O37 -0.00897 0.00402 0.00944
O38 -0.00054 0.00003 -0.00161
Na1 -0.00051 0.00112 -0.00007
Na2 -0.00014 -0.00081 -0.00110
Na3 -0.00170 0.00601 -0.00161
Na4 -0.00037 0.00206 0.00017
Na5 0.00918 -0.00626 -0.00102
Na6 0.00052 0.00009 -0.00035
Hg1 0.00173 0.00004 0.00079
Hg2 0.00112 0.00288 -0.00051
Hg3 -0.00297 -0.00886 0.00182
Hg4 0.00003 0.00157 -0.00004

O7 moved by -0.00038 0.00000 0.01500
H1 -0.00223 0.00194 0.00579
H2 0.00226 0.00110 -0.00271
N1 -0.00274 -0.00210 -0.00418
N2 0.00189 0.00109 -0.00583
N3 -0.00165 0.00683 -0.00322
N4 -0.00126 0.00043 0.00025
N5 -0.22838 0.00227 0.33236
N6 -0.00248 -0.00667 0.00191
N7 -0.00051 0.00036 0.00176
N8 0.00012 0.00317 -0.00527
N9 0.00004 -0.00331 -0.00713
N10 0.00195 -0.00496 -0.00883
N11 0.00048 0.00577 0.00160
N12 0.00448 -0.00115 0.00366
O1 0.00012 0.00740 0.00367
O2 -0.00079 -0.00062 0.00274
O3 0.00701 0.01229 -0.00216
O4 0.00141 0.00272 0.00015
O5 -0.00543 0.00199 0.00227
O6 0.00865 0.00421 -0.00744
O7 0.39435 -0.01871 -0.40209
O8 -0.00242 -0.00205 0.00185
O9 -0.00183 0.00011 0.00682
O10 0.00205 -0.00271 0.00238
O11 -0.00218 -0.00030 -0.00107
O12 0.00047 0.00714 -0.00741
O13 0.00823 -0.01794 0.00208
O14 0.00019 -0.00054 0.00260
O15 -0.00099 0.00049 -0.00146
O16 0.00132 -0.00138 0.00206
O17 -0.00024 -0.00070 -0.00239
O18 0.00053 -0.00436 -0.00333
O19 0.00401 0.00398 0.00722
O20 -0.01043 -0.00314 0.01139
O21 0.00115 0.00035 -0.00078
O22 -0.00036 0.00791 0.00847
O23 0.00171 0.00333 0.00255
O24 -0.07850 0.06778 0.01285
O25 -0.00395 0.00228 -0.00542
O26 -0.08852 -0.05756 0.05194
O27 -0.00045 0.00350 -0.00052
O28 0.00108 0.00078 -0.00140
O29 0.00205 -0.00637 0.00497
O30 0.00143 -0.00583 -0.00067
O31 -0.00786 -0.01814 -0.00088
O32 0.00119 0.00104 0.00382
O33 -0.00468 -0.00035 -0.00769
O34 -0.00092 -0.00075 0.00345
O35 0.00048 -0.00034 -0.00396
O36 -0.00280 0.00029 0.00319
O37 -0.00727 0.00470 0.00912
O38 -0.00008 -0.00086 0.00012
Na1 -0.00084 0.00113 -0.00213
Na2 -0.00077 -0.00054 -0.00235
Na3 -0.00393 0.00292 0.00532
Na4 -0.00188 0.00246 0.00002
Na5 0.00002 0.00203 0.00203
Na6 0.00153 -0.00024 -0.00270
Hg1 0.00301 -0.00108 -0.00246
Hg2 0.00598 0.00150 0.00600
Hg3 0.00931 -0.00368 -0.00598
Hg4 -0.00210 0.00110 -0.00498

O7 moved by 0.00038 0.00000 -0.01500
H1 -0.00179 -0.00002 -0.00125
H2 0.00172 0.00081 -0.00183
N1 -0.00232 0.00270 0.00264
N2 0.00186 0.00050 0.00111
N3 0.00365 0.00623 -0.00930
N4 -0.00250 0.00116 0.00450
N5 0.26133 -0.01010 -0.34197
N6 0.00755 0.00736 -0.00019
N7 -0.00048 0.00259 -0.00236
N8 0.00091 -0.00022 0.00580
N9 -0.00375 -0.00318 -0.00318
N10 -0.00183 0.00268 0.00153
N11 -0.00243 0.00739 0.01089
N12 -0.00469 -0.00108 0.00359
O1 -0.00185 -0.00522 -0.00275
O2 0.00027 -0.00169 0.00562
O3 0.00822 0.01313 -0.00366
O4 -0.00131 0.00197 -0.00016
O5 -0.00246 -0.00014 -0.00018
O6 0.00973 0.00508 -0.01323
O7 -0.40921 0.01353 0.40196
O8 -0.00028 -0.00135 -0.00018
O9 -0.00050 -0.00050 0.00264
O10 0.00366 0.00007 0.00013
O11 -0.00042 -0.00205 -0.00081
O12 -0.00103 0.00674 -0.00361
O13 0.00706 -0.01857 0.00192
O14 0.00039 0.00002 0.00089
O15 -0.00094 0.00020 -0.00227
O16 0.00130 -0.00098 -0.00018
O17 0.00075 -0.00160 -0.00593
O18 0.00070 -0.00442 -0.00270
O19 0.00191 0.00096 0.00198
O20 -0.00818 -0.00289 0.00812
O21 0.00680 0.00151 -0.00130
O22 0.00092 0.00594 0.00254
O23 0.00019 -0.00266 0.00111
O24 0.06458 -0.04306 -0.00620
O25 -0.00194 0.00265 -0.00375
O26 0.08736 0.04596 -0.04905
O27 0.00038 0.00118 0.00055
O28 -0.00682 -0.00344 -0.00110
O29 -0.00325 -0.00243 0.00111
O30 0.00273 -0.00702 -0.00280
O31 -0.00746 -0.01839 -0.00314
O32 0.00152 -0.00443 -0.00547
O33 0.00712 -0.00206 0.00478
O34 -0.00147 -0.00165 -0.00055
O35 0.00186 -0.00004 -0.00552
O36 0.00448 0.00176 -0.00402
O37 -0.01113 0.00462 0.01158
O38 -0.00050 0.00034 -0.00363
Na1 0.00001 0.00032 0.00181
Na2 0.00026 -0.00031 -0.00049
Na3 0.00239 -0.00226 -0.00434
Na4 0.00241 -0.00333 0.00280
Na5 0.00072 -0.00057 -0.00177
Na6 0.00005 0.00093 0.00176
Hg1 0.00149 -0.00033 0.00376
Hg2 -0.00437 0.00249 -0.00478
Hg3 -0.01385 0.00234 0.00475
Hg4 0.00047 0.00285 0.00377

O8 moved by 0.01500 0.00000 -0.00002
H1 -0.00252 0.00088 0.00277
H2 0.00166 0.00056 -0.00199
N1 -0.00203 0.00012 -0.00046
N2 0.00461 0.00013 -0.00234
N3 0.00428 0.00326 -0.00871
N4 0.00286 0.00533 0.00722
N5 -0.00003 -0.00406 0.00700
N6 0.00208 0.00024 0.00072
N7 -0.00075 0.00146 0.00094
N8 0.00039 0.00122 0.00132
N9 -0.00342 -0.00287 -0.00416
N10 -0.00007 -0.00198 -0.00531
N11 -0.00416 0.00491 0.01149
N12 0.20420 0.05031 -0.04721
O1 -0.00084 0.00103 0.00031
O2 -0.00069 -0.00104 0.00343
O3 0.00583 0.01313 -0.00506
O4 0.00011 0.00229 -0.00035
O5 -0.00384 0.00124 0.00158
O6 0.01421 0.00180 -0.01345
O7 0.01100 -0.00312 -0.01078
O8 -0.28380 -0.06966 0.04624
O9 -0.00209 0.00007 0.00595
O10 0.00243 -0.00128 0.00092
O11 -0.00198 -0.00383 -0.00231
O12 -0.00010 0.00817 -0.00439
O13 0.00546 -0.01676 0.00211
O14 0.00433 -0.00503 -0.00552
O15 -0.00119 0.00037 -0.00214
O16 0.00050 0.00202 0.00186
O17 0.00034 -0.00131 -0.00485
O18 0.00094 -0.00448 -0.00363
O19 0.00348 0.00302 0.00544
O20 -0.00841 -0.00332 0.00960
O21 0.05581 0.07948 -0.08669
O22 0.00050 0.00638 0.00299
O23 0.00111 0.00041 0.00202
O24 -0.00687 0.01260 0.00254
O25 -0.03215 -0.04683 0.06236
O26 -0.00031 -0.00557 0.00126
O27 -0.00005 0.00256 -0.00031
O28 -0.00261 -0.00116 -0.00150
O29 -0.00034 -0.00422 0.00246
O30 0.00204 -0.00612 -0.00302
O31 -0.00620 -0.01697 -0.00220
O32 0.00146 -0.00075 0.00033
O33 -0.00054 0.00097 -0.00410
O34 -0.00439 -0.00349 -0.00602
O35 0.00116 -0.00065 -0.00736
O36 0.00062 0.00112 -0.00062
O37 -0.00671 0.01065 0.01343
O38 -0.00171 -0.00064 -0.00113
Na1 -0.00040 0.00038 -0.00007
Na2 -0.00032 -0.00048 -0.00104
Na3 -0.00152 0.00033 0.00066
Na4 -0.00507 -0.00067 0.00004
Na5 0.00164 0.00103 -0.00060
Na6 0.00109 0.00056 -0.00023
Hg1 0.05214 -0.00749 0.04180
Hg2 0.00308 0.00073 0.00051
Hg3 -0.00303 -0.00830 -0.00152
Hg4 -0.00122 0.00335 -0.00025

O8 moved by -0.01500 0.00000 0.00002
H1 -0.00146 0.00104 0.00177
H2 0.00231 0.00135 -0.00255
N1 -0.00300 0.00057 -0.00116
N2 -0.00081 0.00144 -0.00239
N3 -0.00226 0.00986 -0.00384
N4 -0.00662 -0.00374 -0.00252
N5 0.00378 -0.00247 0.00329
N6 0.00298 0.00044 0.00094
N7 -0.00024 0.00149 -0.00152
N8 0.00060 0.00173 -0.00071
N9 -0.00040 -0.00360 -0.00608
N10 0.00014 -0.00028 -0.00197
N11 0.00217 0.00823 0.00107
N12 -0.20392 -0.05339 0.05515
O1 -0.00088 0.00107 0.00054
O2 0.00017 -0.00128 0.00492
O3 0.00935 0.01230 -0.00087
O4 -0.00003 0.00240 0.00031
O5 -0.00401 0.00059 0.00050
O6 0.00428 0.00740 -0.00728
O7 0.00757 -0.00289 -0.00873
O8 0.28383 0.06882 -0.04589
O9 -0.00026 -0.00046 0.00352
O10 0.00330 -0.00136 0.00156
O11 -0.00066 0.00153 0.00046
O12 -0.00047 0.00570 -0.00660
O13 0.00983 -0.01975 0.00191
O14 -0.00379 0.00453 0.00909
O15 -0.00072 0.00033 -0.00159
O16 0.00210 -0.00437 0.00002
O17 0.00019 -0.00100 -0.00352
O18 0.00029 -0.00431 -0.00242
O19 0.00246 0.00192 0.00376
O20 -0.01012 -0.00271 0.00990
O21 -0.04933 -0.08026 0.08750
O22 0.00006 0.00746 0.00798
O23 0.00079 0.00028 0.00168
O24 -0.00838 0.01284 0.00330
O25 0.02569 0.05183 -0.07162
O26 -0.00388 -0.00727 0.00222
O27 -0.00003 0.00213 0.00034
O28 -0.00313 -0.00149 -0.00100
O29 -0.00089 -0.00457 0.00357
O30 0.00209 -0.00670 -0.00056
O31 -0.00911 -0.01954 -0.00181
O32 0.00127 -0.00266 -0.00200
O33 0.00295 -0.00338 0.00123
O34 0.00208 0.00113 0.00895
O35 0.00116 0.00025 -0.00206
O36 0.00110 0.00097 -0.00025
O37 -0.01163 -0.00121 0.00731
O38 0.00112 0.00013 -0.00240
Na1 -0.00045 0.00107 -0.00024
Na2 -0.00020 -0.00039 -0.00179
Na3 -0.00006 0.00037 0.00029
Na4 0.00577 -0.00020 0.00283
Na5 -0.00081 0.00039 0.00100
Na6 0.00049 0.00014 -0.00070
Hg1 -0.04909 0.00683 -0.04280
Hg2 -0.00143 0.00324 0.00067
Hg3 -0.00146 0.00694 0.00023
Hg4 -0.00043 0.00061 -0.00093

O8 moved by 0.00000 0.01500 0.00000
H1 -0.00232 0.00088 0.00291
H2 0.00214 0.00067 -0.00085
N1 -0.00110 -0.00014 0.00047
N2 -0.00040 0.00182 -0.00631
N3 0.00697 0.00172 -0.01199
N4 -0.00063 0.00520 -0.00628
N5 0.00359 -0.00812 0.00521
N6 0.00437 -0.00033 0.00327
N7 -0.00092 0.00152 0.00302
N8 0.00020 0.00069 0.00229
N9 -0.00608 -0.00230 -0.00082
N10 0.00560 -0.00317 -0.00681
N11 0.00097 0.00970 0.00383
N12 0.03144 0.21651 -0.12230
O1 -0.00109 0.00154 -0.00077
O2 -0.00016 -0.00196 0.00206
O3 0.01110 0.01168 -0.00697
O4 0.00019 0.00249 -0.00053
O5 -0.00824 0.00421 0.00105
O6 0.00607 0.00530 -0.00793
O7 0.00802 -0.00167 -0.01014
O8 -0.06774 -0.27120 0.27019
O9 -0.00136 -0.00018 0.00594
O10 0.00208 -0.00075 0.00048
O11 -0.00782 0.00333 0.00360
O12 0.00000 0.00784 -0.00337
O13 0.00535 -0.01603 0.00277
O14 -0.00365 0.00177 0.00860
O15 -0.00150 0.00045 -0.00283
O16 0.00211 -0.00316 0.00193
O17 0.00029 -0.00115 -0.00537
O18 0.00097 -0.00530 -0.00502
O19 0.00218 0.00311 0.00513
O20 -0.00622 -0.00306 0.00710
O21 0.06989 0.01049 -0.05031
O22 0.00000 0.00681 0.00656
O23 -0.00026 0.00046 0.00010
O24 -0.00833 0.01548 0.00378
O25 -0.03103 0.03379 -0.09926
O26 -0.00214 -0.00423 0.00109
O27 0.00004 0.00228 -0.00091
O28 -0.00401 -0.00185 -0.00217
O29 -0.00029 -0.00381 0.00194
O30 0.00577 -0.00641 -0.00585
O31 -0.00834 -0.02022 -0.00175
O32 0.00041 0.00042 0.00223
O33 0.00071 0.00286 -0.00284
O34 -0.00155 -0.00173 0.00491
O35 -0.00045 -0.00387 0.00215
O36 0.00046 0.00114 -0.00088
O37 -0.00782 0.01124 0.01668
O38 0.00038 0.00028 0.00118
Na1 -0.00082 0.00032 0.00074
Na2 -0.00053 -0.00194 -0.00166
Na3 -0.00073 0.00004 -0.00002
Na4 0.00143 0.00382 -0.00126
Na5 0.00071 -0.00119 0.00577
Na6 0.00066 0.00100 0.00048
Hg1 0.00361 0.00058 -0.00774
Hg2 0.00239 0.00019 -0.00141
Hg3 -0.00419 -0.01085 -0.00382
Hg4 -0.00031 0.00301 0.00074

O8 moved by 0.00000 -0.01500 0.00000
H1 -0.00167 0.00104 0.00164
H2 0.00183 0.00123 -0.00368
N1 -0.00394 0.00082 -0.00210
N2 0.00411 -0.00022 0.00153
N3 -0.00494 0.01152 -0.00037
N4 -0.00305 -0.00351 0.01105
N5 0.00012 0.00161 0.00511
N6 0.00067 0.00103 -0.00165
N7 -0.00007 0.00144 -0.00363
N8 0.00079 0.00225 -0.00168
N9 0.00233 -0.00424 -0.00946
N10 -0.00543 0.00090 -0.00050
N11 -0.00291 0.00344 0.00864
N12 -0.03660 -0.22906 0.14628
O1 -0.00063 0.00055 0.00164
O2 -0.00037 -0.00036 0.00631
O3 0.00413 0.01374 0.00112
O4 -0.00011 0.00220 0.00050
O5 0.00032 -0.00231 0.00103
O6 0.01236 0.00397 -0.01275
O7 0.01059 -0.00435 -0.00938
O8 0.07009 0.27698 -0.28895
O9 -0.00097 -0.00021 0.00354
O10 0.00365 -0.00190 0.00201
O11 0.00504 -0.00560 -0.00540
O12 -0.00052 0.00607 -0.00767
O13 0.00996 -0.02051 0.00122
O14 0.00422 -0.00233 -0.00511
O15 -0.00041 0.00024 -0.00089
O16 0.00051 0.00080 -0.00005
O17 0.00024 -0.00116 -0.00300
O18 0.00027 -0.00347 -0.00101
O19 0.00373 0.00183 0.00406
O20 -0.01237 -0.00296 0.01241
O21 -0.06281 -0.00784 0.04927
O22 0.00056 0.00704 0.00446
O23 0.00217 0.00023 0.00363
O24 -0.00690 0.00995 0.00204
O25 0.02552 -0.02869 0.09260
O26 -0.00201 -0.00862 0.00239
O27 -0.00012 0.00240 0.00095
O28 -0.00172 -0.00079 -0.00032
O29 -0.00094 -0.00497 0.00408
O30 -0.00158 -0.00640 0.00235
O31 -0.00697 -0.01630 -0.00226
O32 0.00231 -0.00380 -0.00386
O33 0.00168 -0.00522 -0.00010
O34 -0.00088 -0.00072 -0.00206
O35 0.00277 0.00345 -0.01160
O36 0.00126 0.00096 0.00001
O37 -0.01048 -0.00188 0.00401
O38 -0.00096 -0.00082 -0.00465
Na1 -0.00002 0.00112 -0.00105
Na2 0.00003 0.00108 -0.00117
Na3 -0.00085 0.00064 0.00096
Na4 -0.00087 -0.00470 0.00412
Na5 0.00014 0.00265 -0.00543
Na6 0.00092 -0.00031 -0.00143
Hg1 0.00117 -0.00207 0.00905
Hg2 -0.00074 0.00374 0.00260
Hg3 -0.00033 0.00938 0.00252
Hg4 -0.00132 0.00098 -0.00194

O8 moved by -0.00038 0.00000 0.01500
H1 -0.00103 0.00042 0.00097
H2 0.00242 0.00146 -0.00490
N1 -0.00504 0.00036 -0.00385
N2 0.00999 -0.00494 0.00226
N3 -0.00251 0.00849 0.00103
N4 0.00519 0.00176 0.01506
N5 -0.00052 0.00212 0.00512
N6 -0.00066 0.00162 -0.00370
N7 0.00016 0.00108 -0.00677
N8 0.00105 0.00251 -0.00433
N9 0.00584 0.00479 -0.00920
N10 -0.00599 0.00254 0.00200
N11 -0.00052 0.00464 0.00498
N12 -0.03008 -0.14877 0.30019
O1 -0.00048 0.00001 0.00287
O2 -0.00059 -0.00095 0.00804
O3 -0.00103 0.00884 0.00985
O4 -0.00017 0.00259 0.00140
O5 0.00055 -0.00131 0.00031
O6 0.00614 0.00730 -0.01094
O7 0.01129 -0.00458 -0.00867
O8 0.05647 0.29351 -0.44360
O9 -0.00248 0.00023 0.00293
O10 0.00424 -0.00198 0.00287
O11 -0.00425 -0.00346 -0.00327
O12 0.00122 0.00886 -0.00695
O13 0.00839 -0.02015 0.00038
O14 0.00487 -0.00433 -0.01103
O15 0.00027 0.00046 0.00029
O16 -0.00141 0.00692 0.00029
O17 0.00019 -0.00075 -0.00130
O18 -0.00004 -0.00305 0.00036
O19 0.00336 0.00108 0.00281
O20 -0.01547 -0.00516 0.01423
O21 -0.07922 -0.05497 0.01588
O22 0.00048 0.00753 0.00625
O23 0.00299 0.00000 0.00497
O24 -0.00677 0.00979 0.00200
O25 0.03488 -0.09479 0.09625
O26 -0.00219 -0.00871 0.00246
O27 -0.00007 0.00194 0.00212
O28 -0.00104 -0.00057 0.00053
O29 -0.00140 -0.00532 0.00537
O30 -0.00230 -0.00892 0.00190
O31 -0.00745 -0.01718 -0.00250
O32 0.00251 -0.00478 -0.00561
O33 0.00150 -0.00647 0.00281
O34 0.00092 -0.00298 -0.00102
O35 0.00123 0.00167 -0.01182
O36 0.00148 0.00134 0.00117
O37 -0.00762 0.00281 0.00535
O38 -0.00013 0.00242 -0.00768
Na1 0.00007 0.00186 -0.00154
Na2 0.00051 0.00047 0.00031
Na3 -0.00107 0.00084 -0.00016
Na4 -0.00246 -0.00348 0.00694
Na5 0.00050 0.00188 -0.00788
Na6 0.00105 -0.00103 -0.00274
Hg1 0.01657 -0.00225 0.02652
Hg2 -0.00053 0.00500 -0.00023
Hg3 -0.00004 0.01215 0.00475
Hg4 -0.00183 -0.00040 -0.00421

O8 moved by 0.00038 0.00000 -0.01500
H1 -0.00296 0.00149 0.00357
H2 0.00153 0.00044 0.00037
N1 -0.00001 0.00034 0.00222
N2 -0.00629 0.00652 -0.00697
N3 0.00442 0.00480 -0.01350
N4 -0.00896 -0.00016 -0.01034
N5 0.00420 -0.00857 0.00521
N6 0.00570 -0.00092 0.00533
N7 -0.00116 0.00187 0.00619
N8 -0.00005 0.00044 0.00493
N9 -0.00956 -0.01122 -0.00114
N10 0.00613 -0.00478 -0.00928
N11 -0.00139 0.00853 0.00743
N12 0.02160 0.12376 -0.26691
O1 -0.00125 0.00208 -0.00200
O2 0.00006 -0.00136 0.00031
O3 0.01639 0.01656 -0.01590
O4 0.00025 0.00210 -0.00144
O5 -0.00847 0.00317 0.00176
O6 0.01218 0.00204 -0.00967
O7 0.00734 -0.00146 -0.01085
O8 -0.04920 -0.26941 0.41847
O9 0.00017 -0.00061 0.00650
O10 0.00149 -0.00067 -0.00038
O11 0.00166 0.00111 0.00138
O12 -0.00178 0.00497 -0.00403
O13 0.00696 -0.01643 0.00363
O14 -0.00434 0.00384 0.01455
O15 -0.00218 0.00023 -0.00402
O16 0.00402 -0.00934 0.00156
O17 0.00034 -0.00156 -0.00707
O18 0.00128 -0.00574 -0.00640
O19 0.00254 0.00384 0.00637
O20 -0.00313 -0.00088 0.00525
O21 0.08585 0.05553 -0.01854
O22 0.00008 0.00634 0.00480
O23 -0.00108 0.00069 -0.00124
O24 -0.00846 0.01560 0.00382
O25 -0.03963 0.09546 -0.10266
O26 -0.00197 -0.00415 0.00103
O27 -0.00001 0.00275 -0.00209
O28 -0.00468 -0.00207 -0.00302
O29 0.00016 -0.00346 0.00066
O30 0.00654 -0.00391 -0.00543
O31 -0.00788 -0.01934 -0.00151
O32 0.00020 0.00136 0.00394
O33 0.00090 0.00406 -0.00568
O34 -0.00342 0.00060 0.00381
O35 0.00111 -0.00208 0.00235
O36 0.00024 0.00075 -0.00205
O37 -0.01078 0.00638 0.01528
O38 -0.00044 -0.00295 0.00414
Na1 -0.00090 -0.00042 0.00122
Na2 -0.00102 -0.00133 -0.00314
Na3 -0.00051 -0.00014 0.00112
Na4 0.00306 0.00258 -0.00403
Na5 0.00036 -0.00043 0.00816
Na6 0.00052 0.00171 0.00179
Hg1 -0.01370 0.00150 -0.02630
Hg2 0.00216 -0.00100 0.00146
Hg3 -0.00442 -0.01341 -0.00606
Hg4 0.00022 0.00439 0.00301

O9 moved by 0.01500 0.00000 -0.00002
H1 -0.00182 0.00095 0.00242
H2 0.00341 0.00111 -0.00285
N1 -0.00294 0.00332 0.00175
N2 0.26129 -0.06763 -0.17367
N3 0.00150 0.00616 -0.00650
N4 -0.00083 0.00154 0.00429
N5 0.00110 -0.00360 0.00593
N6 0.00195 -0.00070 0.00131
N7 -0.00046 0.00003 0.00096
N8 0.00155 0.00165 -0.00177
N9 -0.00484 -0.00372 -0.00341
N10 -0.00200 -0.00365 -0.00589
N11 -0.00611 -0.00081 0.00343
N12 0.00196 -0.00110 0.00509
O1 -0.00002 0.00170 -0.00011
O2 -0.00019 -0.00067 0.00310
O3 0.00840 0.01680 -0.00363
O4 0.00000 0.00325 0.00091
O5 -0.00250 0.00088 0.00117
O6 0.01060 0.00628 -0.00954
O7 0.00985 -0.00294 -0.01041
O8 -0.00228 -0.00191 -0.00048
O9 -0.30365 0.11891 0.28211
O10 0.00367 -0.00236 -0.00055
O11 -0.00181 -0.00170 -0.00137
O12 -0.00035 0.00694 -0.00579
O13 0.00735 -0.01798 0.00197
O14 0.00020 -0.00115 0.00029
O15 -0.00062 -0.00039 -0.00375
O16 0.07997 -0.07450 -0.08534
O17 0.00108 -0.00014 -0.00157
O18 0.00005 -0.00415 -0.00296
O19 0.00430 0.00300 0.00552
O20 -0.00789 -0.00283 0.00910
O21 0.00274 0.00058 -0.00209
O22 0.00654 0.00952 0.00764
O23 0.00113 0.00045 0.00163
O24 -0.00731 0.01271 0.00264
O25 -0.00384 0.00303 -0.00515
O26 -0.00171 -0.00603 0.00129
O27 -0.00058 0.00349 -0.00071
O28 -0.00224 -0.00098 -0.00101
O29 -0.00097 -0.00471 0.00362
O30 0.00214 -0.00552 -0.00109
O31 -0.00452 -0.01470 -0.00102
O32 0.00139 -0.00007 -0.00074
O33 0.00078 -0.00094 -0.00169
O34 -0.00182 -0.00354 0.00352
O35 0.00122 -0.00017 -0.00568
O36 0.00096 -0.00092 -0.00197
O37 -0.00917 0.00457 0.01068
O38 -0.04802 0.00265 -0.00443
Na1 -0.00153 0.00095 -0.00037
Na2 -0.00270 0.00240 -0.00626
Na3 -0.00120 0.00040 0.00099
Na4 0.00013 -0.00037 0.00129
Na5 0.00037 0.00053 0.00120
Na6 0.00736 0.00673 -0.00763
Hg1 0.00588 0.00669 -0.00121
Hg2 0.00165 0.00202 0.00239
Hg3 -0.00172 -0.00262 0.00186
Hg4 -0.00487 0.00327 -0.00747

O9 moved by -0.01500 0.00000 0.00002
H1 -0.00218 0.00096 0.00212
H2 0.00056 0.00081 -0.00168
N1 -0.00214 -0.00257 -0.00335
N2 -0.26186 0.07394 0.18275
N3 0.00049 0.00695 -0.00601
N4 -0.00297 0.00003 0.00040
N5 0.00261 -0.00289 0.00439
N6 0.00310 0.00138 0.00033
N7 -0.00054 0.00294 -0.00154
N8 -0.00056 0.00127 0.00237
N9 0.00109 -0.00276 -0.00690
N10 0.00207 0.00135 -0.00146
N11 0.00411 0.01392 0.00906
N12 -0.00200 -0.00109 0.00214
O1 -0.00169 0.00040 0.00096
O2 -0.00033 -0.00165 0.00526
O3 0.00682 0.00865 -0.00221
O4 0.00008 0.00145 -0.00095
O5 -0.00537 0.00097 0.00095
O6 0.00783 0.00303 -0.01110
O7 0.00876 -0.00309 -0.00911
O8 -0.00044 -0.00151 0.00221
O9 0.30671 -0.12730 -0.28777
O10 0.00208 -0.00031 0.00299
O11 -0.00077 -0.00062 -0.00050
O12 -0.00022 0.00693 -0.00523
O13 0.00793 -0.01852 0.00204
O14 0.00039 0.00066 0.00325
O15 -0.00129 0.00108 0.00002
O16 -0.07942 0.07514 0.09074
O17 -0.00057 -0.00217 -0.00683
O18 0.00119 -0.00464 -0.00308
O19 0.00165 0.00195 0.00371
O20 -0.01069 -0.00319 0.01041
O21 0.00509 0.00121 0.00002
O22 -0.00587 0.00435 0.00337
O23 0.00077 0.00024 0.00209
O24 -0.00791 0.01270 0.00318
O25 -0.00208 0.00188 -0.00402
O26 -0.00244 -0.00683 0.00219
O27 0.00049 0.00118 0.00074
O28 -0.00349 -0.00166 -0.00148
O29 -0.00026 -0.00407 0.00241
O30 0.00203 -0.00733 -0.00237
O31 -0.01080 -0.02180 -0.00300
O32 0.00138 -0.00331 -0.00087
O33 0.00162 -0.00144 -0.00127
O34 -0.00057 0.00114 -0.00068
O35 0.00112 -0.00022 -0.00378
O36 0.00077 0.00300 0.00108
O37 -0.00923 0.00475 0.01002
O38 0.04813 -0.00320 -0.00079
Na1 0.00068 0.00049 0.00006
Na2 0.00229 -0.00330 0.00348
Na3 -0.00038 0.00028 -0.00003
Na4 0.00038 -0.00050 0.00152
Na5 0.00047 0.00093 -0.00087
Na6 -0.00537 -0.00561 0.00604
Hg1 -0.00140 -0.00824 0.00250
Hg2 0.00001 0.00193 -0.00117
Hg3 -0.00298 0.00120 -0.00302
Hg4 0.00313 0.00076 0.00630

O9 moved by 0.00000 0.01500 0.00000
H1 -0.00190 0.00092 0.00207
H2 0.00157 0.00054 -0.00187
N1 -0.00177 -0.00105 -0.00167
N2 -0.07574 0.16983 0.08202
N3 0.00099 0.00652 -0.00592
N4 -0.00228 0.00053 0.00170
N5 0.00229 -0.00291 0.00471
N6 0.00270 0.00025 0.00103
N7 -0.00034 0.00082 -0.00027
N8 0.00080 0.00108 -0.00088
N9 -0.00217 -0.00790 -0.00636
N10 -0.00384 0.00269 -0.00055
N11 0.00061 0.00792 0.00538
N12 -0.00007 -0.00087 0.00289
O1 -0.00094 0.00102 0.00019
O2 -0.00027 -0.00095 0.00411
O3 0.01178 0.02098 -0.00398
O4 -0.00012 0.00251 -0.00011
O5 -0.00053 0.00104 -0.00137
O6 0.00891 0.00405 -0.00979
O7 0.00901 -0.00308 -0.00946
O8 -0.00110 -0.00170 0.00127
O9 0.12234 -0.14095 -0.10918
O10 0.00204 -0.00093 0.00207
O11 -0.00103 -0.00102 -0.00078
O12 -0.00027 0.00705 -0.00558
O13 0.00776 -0.01827 0.00196
O14 0.00042 0.00010 0.00224
O15 -0.00117 0.00047 -0.00132
O16 -0.06854 0.00213 0.05566
O17 0.00144 -0.00207 -0.00344
O18 0.00076 -0.00413 -0.00307
O19 0.00351 0.00241 0.00385
O20 -0.00937 -0.00191 0.00990
O21 0.00399 0.00037 -0.00104
O22 -0.00021 0.00665 0.00570
O23 0.00079 0.00043 0.00175
O24 -0.00776 0.01258 0.00303
O25 -0.00254 0.00225 -0.00412
O26 -0.00223 -0.00669 0.00202
O27 -0.00006 0.00278 -0.00015
O28 -0.00300 -0.00127 -0.00137
O29 -0.00085 -0.00473 0.00342
O30 0.00064 -0.00124 -0.00008
O31 -0.00899 -0.01887 -0.00220
O32 0.00182 -0.00533 -0.00265
O33 0.00110 -0.00122 -0.00133
O34 -0.00074 0.00056 0.00096
O35 0.00114 -0.00017 -0.00441
O36 0.00081 0.00196 0.00004
O37 -0.00931 0.00479 0.01012
O38 0.00977 -0.04296 -0.02222
Na1 -0.00034 0.00022 -0.00011
Na2 0.00307 -0.00012 0.00090
Na3 -0.00067 0.00022 0.00029
Na4 0.00045 -0.00064 0.00114
Na5 0.00048 0.00088 -0.00002
Na6 0.00820 0.00546 -0.00698
Hg1 0.00093 -0.00521 -0.00002
Hg2 0.00046 0.00176 0.00002
Hg3 -0.00286 -0.00008 -0.00189
Hg4 0.00039 0.00249 0.00373

O9 moved by 0.00000 -0.01500 0.00000
H1 -0.00209 0.00100 0.00248
H2 0.00241 0.00138 -0.00266
N1 -0.00329 0.00179 0.00008
N2 0.07912 -0.17024 -0.08693
N3 0.00100 0.00659 -0.00659
N4 -0.00149 0.00106 0.00302
N5 0.00141 -0.00360 0.00562
N6 0.00234 0.00043 0.00061
N7 -0.00065 0.00212 -0.00030
N8 0.00019 0.00187 0.00152
N9 -0.00155 0.00147 -0.00391
N10 0.00405 -0.00506 -0.00681
N11 -0.00258 0.00519 0.00706
N12 0.00002 -0.00135 0.00439
O1 -0.00078 0.00109 0.00066
O2 -0.00025 -0.00136 0.00423
O3 0.00354 0.00467 -0.00187
O4 0.00020 0.00217 0.00008
O5 -0.00746 0.00076 0.00354
O6 0.00948 0.00525 -0.01086
O7 0.00960 -0.00294 -0.01006
O8 -0.00163 -0.00172 0.00041
O9 -0.12342 0.14320 0.11908
O10 0.00370 -0.00173 0.00037
O11 -0.00158 -0.00132 -0.00110
O12 -0.00030 0.00681 -0.00544
O13 0.00753 -0.01823 0.00205
O14 0.00017 -0.00062 0.00128
O15 -0.00074 0.00020 -0.00242
O16 0.06976 -0.00536 -0.05282
O17 -0.00092 -0.00023 -0.00494
O18 0.00047 -0.00466 -0.00297
O19 0.00239 0.00254 0.00535
O20 -0.00921 -0.00412 0.00959
O21 0.00385 0.00143 -0.00105
O22 0.00080 0.00723 0.00534
O23 0.00111 0.00026 0.00196
O24 -0.00747 0.01285 0.00279
O25 -0.00340 0.00268 -0.00507
O26 -0.00192 -0.00615 0.00146
O27 -0.00002 0.00191 0.00017
O28 -0.00273 -0.00137 -0.00112
O29 -0.00038 -0.00404 0.00259
O30 0.00354 -0.01163 -0.00340
O31 -0.00631 -0.01763 -0.00180
O32 0.00092 0.00200 0.00107
O33 0.00130 -0.00117 -0.00163
O34 -0.00165 -0.00299 0.00195
O35 0.00120 -0.00021 -0.00506
O36 0.00091 0.00011 -0.00094
O37 -0.00909 0.00452 0.01057
O38 -0.00999 0.04261 0.01753
Na1 -0.00051 0.00123 -0.00020
Na2 -0.00356 -0.00077 -0.00374
Na3 -0.00091 0.00048 0.00067
Na4 0.00006 -0.00023 0.00168
Na5 0.00036 0.00057 0.00035
Na6 -0.00650 -0.00487 0.00593
Hg1 0.00360 0.00385 0.00126
Hg2 0.00119 0.00220 0.00121
Hg3 -0.00180 -0.00138 0.00069
Hg4 -0.00207 0.00148 -0.00496

O9 moved by -0.00038 0.00000 0.01500
H1 -0.00012 0.00018 0.00080
H2 0.00068 0.00084 -0.00207
N1 -0.00208 -0.00516 -0.00615
N2 -0.20472 0.09164 0.52721
N3 -0.00104 0.01166 -0.00728
N4 0.00038 0.00151 0.00088
N5 0.00409 -0.00251 0.00248
N6 0.00201 0.00250 -0.00186
N7 -0.00049 0.00453 -0.00531
N8 0.00135 0.00062 -0.00744
N9 0.00086 -0.00126 -0.00739
N10 -0.00506 0.00730 0.00608
N11 0.00021 0.01102 0.01372
N12 -0.00636 -0.00434 0.00481
O1 -0.00130 -0.00038 0.00218
O2 -0.00038 -0.00267 0.00810
O3 0.00660 0.00856 -0.00310
O4 -0.00053 0.00380 0.00152
O5 -0.00098 0.00003 -0.00324
O6 0.01005 0.00459 -0.01347
O7 0.00798 -0.00307 -0.00767
O8 -0.00011 -0.00047 -0.00094
O9 0.30734 -0.12628 -0.71847
O10 0.00158 0.00023 0.00467
O11 -0.00238 -0.00264 -0.00036
O12 -0.00022 0.00517 -0.00312
O13 0.00990 -0.02137 0.00309
O14 -0.00006 0.00001 0.00211
O15 -0.00122 0.00190 0.00186
O16 -0.06651 0.04547 -0.00330
O17 0.00317 -0.00155 0.00059
O18 0.00102 -0.00464 -0.00194
O19 0.00204 0.00016 0.00078
O20 -0.01098 -0.00359 0.01053
O21 0.00794 0.00502 0.00007
O22 -0.00335 0.00474 0.00045
O23 0.00143 -0.00004 0.00352
O24 -0.00814 0.01296 0.00375
O25 -0.00213 0.00311 -0.00446
O26 -0.00325 -0.00729 0.00303
O27 0.00056 -0.00057 0.00220
O28 -0.00304 -0.00182 -0.00080
O29 -0.00163 -0.00549 0.00582
O30 0.00193 -0.00795 -0.00352
O31 -0.00881 -0.01999 -0.00402
O32 -0.00134 -0.00867 -0.00809
O33 0.00084 -0.00258 0.00577
O34 -0.00053 0.00000 -0.00141
O35 0.00021 -0.00052 -0.00329
O36 0.00099 0.00471 0.00281
O37 -0.00862 0.00348 0.00985
O38 -0.03291 -0.00409 0.18858
Na1 0.00009 0.00017 0.00070
Na2 0.00078 -0.00101 0.00694
Na3 -0.00054 0.00028 -0.00153
Na4 0.00002 -0.00043 0.00167
Na5 0.00030 0.00049 -0.00259
Na6 -0.00496 -0.00490 0.00469
Hg1 -0.00053 -0.00484 0.00678
Hg2 -0.00066 0.00413 -0.00502
Hg3 0.01390 0.00430 -0.01528
Hg4 -0.00324 0.00503 0.00511

O9 moved by 0.00038 0.00000 -0.01500
H1 -0.00383 0.00172 0.00374
H2 0.00330 0.00107 -0.00248
N1 -0.00294 0.00581 0.00450
N2 0.17683 -0.07389 -0.48080
N3 0.00296 0.00157 -0.00518
N4 -0.00404 0.00012 0.00387
N5 -0.00036 -0.00398 0.00782
N6 0.00303 -0.00180 0.00346
N7 -0.00049 -0.00159 0.00465
N8 -0.00037 0.00234 0.00802
N9 -0.00448 -0.00519 -0.00298
N10 0.00502 -0.00941 -0.01319
N11 -0.00210 0.00224 -0.00119
N12 0.00611 0.00200 0.00257
O1 -0.00042 0.00247 -0.00129
O2 -0.00015 0.00035 0.00029
O3 0.00860 0.01679 -0.00268
O4 0.00061 0.00087 -0.00155
O5 -0.00678 0.00181 0.00521
O6 0.00829 0.00468 -0.00725
O7 0.01062 -0.00296 -0.01182
O8 -0.00259 -0.00289 0.00251
O9 -0.27699 0.10888 0.66966
O10 0.00413 -0.00286 -0.00214
O11 -0.00027 0.00023 -0.00152
O12 -0.00033 0.00866 -0.00788
O13 0.00547 -0.01522 0.00092
O14 0.00063 -0.00055 0.00136
O15 -0.00067 -0.00121 -0.00557
O16 0.06868 -0.04752 0.00421
O17 -0.00270 -0.00080 -0.00895
O18 0.00021 -0.00413 -0.00406
O19 0.00388 0.00473 0.00835
O20 -0.00768 -0.00244 0.00902
O21 0.00003 -0.00306 -0.00215
O22 0.00383 0.00907 0.01055
O23 0.00049 0.00073 0.00023
O24 -0.00709 0.01248 0.00207
O25 -0.00380 0.00185 -0.00476
O26 -0.00093 -0.00557 0.00045
O27 -0.00063 0.00525 -0.00215
O28 -0.00269 -0.00082 -0.00167
O29 0.00039 -0.00329 0.00024
O30 0.00221 -0.00489 0.00005
O31 -0.00652 -0.01658 0.00000
O32 0.00399 0.00515 0.00622
O33 0.00156 0.00014 -0.00850
O34 -0.00185 -0.00236 0.00433
O35 0.00211 0.00013 -0.00617
O36 0.00073 -0.00259 -0.00366
O37 -0.00975 0.00580 0.01078
O38 0.03037 0.00361 -0.18320
Na1 -0.00092 0.00129 -0.00103
Na2 -0.00109 0.00002 -0.00954
Na3 -0.00103 0.00042 0.00246
Na4 0.00048 -0.00043 0.00119
Na5 0.00053 0.00095 0.00288
Na6 0.00740 0.00619 -0.00632
Hg1 0.00500 0.00345 -0.00542
Hg2 0.00226 -0.00011 0.00617
Hg3 -0.01795 -0.00563 0.01372
Hg4 0.00166 -0.00108 -0.00637

O10 moved by 0.01500 0.00000 -0.00002
H1 -0.00399 0.00175 0.00187
H2 0.00148 0.00060 -0.00138
N1 0.36673 -0.17208 0.07843
N2 -0.00058 0.00183 -0.00150
N3 0.00174 0.00438 -0.00585
N4 -0.00380 -0.00031 0.00188
N5 0.00100 -0.00350 0.00593
N6 0.00282 0.00219 0.00046
N7 0.00022 0.00472 -0.00315
N8 -0.00402 -0.00280 0.00574
N9 0.00398 -0.00174 -0.00926
N10 -0.00295 -0.00343 -0.00650
N11 -0.00022 0.00565 0.00391
N12 0.00170 -0.00001 0.00213
O1 -0.00081 0.00097 0.00078
O2 -0.00120 -0.00235 0.00647
O3 0.00506 0.01042 -0.00205
O4 0.00279 0.00332 -0.00083
O5 -0.00237 0.00108 0.00124
O6 0.00857 0.00467 -0.00926
O7 0.00958 -0.00239 -0.01053
O8 -0.00179 -0.00249 0.00220
O9 -0.00037 -0.00103 0.00346
O10 -0.48167 0.31027 -0.14689
O11 0.00003 -0.00005 -0.00027
O12 -0.00104 0.00724 -0.00698
O13 0.00682 -0.01718 0.00210
O14 0.00087 0.00016 0.00254
O15 0.09403 -0.05132 0.08752
O16 0.00240 -0.00187 0.00098
O17 0.00290 -0.00083 -0.00617
O18 0.00025 -0.00565 -0.00301
O19 0.00518 0.00337 0.00723
O20 -0.01230 -0.00552 0.01364
O21 0.00280 -0.00015 -0.00054
O22 0.00064 0.00796 0.00703
O23 0.00113 -0.00094 0.00142
O24 -0.00658 0.01300 0.00273
O25 -0.00320 0.00202 -0.00400
O26 -0.00147 -0.00633 0.00164
O27 0.00076 -0.00060 0.00107
O28 -0.00229 -0.00232 -0.00175
O29 0.00187 -0.00163 -0.00007
O30 0.00024 -0.00612 -0.00026
O31 -0.00727 -0.01750 -0.00129
O32 0.00163 -0.00054 0.00101
O33 0.00525 -0.00403 0.00872
O34 -0.00055 -0.00140 0.00106
O35 0.00179 -0.00006 -0.00489
O36 0.01083 -0.08406 -0.02734
O37 -0.00925 0.00521 0.01052
O38 -0.00006 -0.00026 -0.00224
Na1 -0.00651 0.00424 -0.00166
Na2 0.00043 -0.00074 -0.00318
Na3 -0.00424 0.00094 0.00369
Na4 0.00019 -0.00037 0.00112
Na5 0.00259 0.00405 -0.00295
Na6 0.00757 0.00231 0.00412
Hg1 0.00280 -0.00012 -0.00047
Hg2 0.00791 -0.00244 -0.00343
Hg3 -0.00409 -0.00083 -0.00461
Hg4 -0.00394 0.00264 -0.00033

O10 moved by -0.01500 0.00000 0.00002
H1 0.00002 0.00015 0.00266
H2 0.00250 0.00131 -0.00316
N1 -0.34281 0.14637 -0.06973
N2 0.00432 -0.00023 -0.00320
N3 0.00023 0.00877 -0.00666
N4 0.00005 0.00190 0.00282
N5 0.00281 -0.00301 0.00432
N6 0.00224 -0.00143 0.00114
N7 -0.00122 -0.00166 0.00252
N8 0.00493 0.00565 -0.00505
N9 -0.00767 -0.00468 -0.00106
N10 0.00302 0.00113 -0.00082
N11 -0.00174 0.00751 0.00858
N12 -0.00182 -0.00224 0.00514
O1 -0.00094 0.00109 0.00009
O2 0.00066 -0.00004 0.00193
O3 0.01015 0.01496 -0.00378
O4 -0.00274 0.00139 0.00079
O5 -0.00549 0.00077 0.00084
O6 0.00982 0.00462 -0.01141
O7 0.00899 -0.00363 -0.00894
O8 -0.00093 -0.00092 -0.00053
O9 -0.00195 0.00063 0.00598
O10 0.45642 -0.28257 0.13568
O11 -0.00264 -0.00230 -0.00158
O12 0.00048 0.00661 -0.00403
O13 0.00849 -0.01934 0.00191
O14 -0.00027 -0.00067 0.00098
O15 -0.09313 0.04954 -0.08778
O16 0.00022 -0.00049 0.00089
O17 -0.00237 -0.00147 -0.00223
O18 0.00096 -0.00320 -0.00302
O19 0.00077 0.00157 0.00200
O20 -0.00631 -0.00054 0.00588
O21 0.00508 0.00200 -0.00154
O22 -0.00008 0.00589 0.00397
O23 0.00078 0.00161 0.00232
O24 -0.00869 0.01245 0.00311
O25 -0.00271 0.00291 -0.00519
O26 -0.00272 -0.00654 0.00187
O27 -0.00080 0.00523 -0.00101
O28 -0.00347 -0.00035 -0.00074
O29 -0.00310 -0.00710 0.00607
O30 0.00391 -0.00676 -0.00321
O31 -0.00804 -0.01902 -0.00271
O32 0.00110 -0.00284 -0.00265
O33 -0.00289 0.00171 -0.01175
O34 -0.00184 -0.00102 0.00183
O35 0.00054 -0.00033 -0.00457
O36 -0.00967 0.08462 0.02630
O37 -0.00914 0.00410 0.01017
O38 -0.00053 -0.00025 -0.00129
Na1 0.00564 -0.00276 0.00137
Na2 -0.00093 -0.00013 0.00033
Na3 0.00266 -0.00026 -0.00275
Na4 0.00032 -0.00049 0.00170
Na5 -0.00182 -0.00256 0.00323
Na6 -0.00598 -0.00154 -0.00496
Hg1 0.00170 -0.00128 0.00175
Hg2 -0.00627 0.00642 0.00470
Hg3 -0.00040 -0.00058 0.00331
Hg4 0.00231 0.00132 -0.00084

O10 moved by 0.00000 0.01500 0.00000
H1 -0.00062 0.00060 0.00390
H2 0.00202 0.00091 -0.00233
N1 -0.15826 0.28977 -0.02115
N2 0.00346 -0.00009 -0.00408
N3 0.00098 0.00925 -0.00855
N4 -0.00145 0.00090 0.00175
N5 0.00035 -0.00204 0.00608
N6 0.00121 -0.00745 0.00513
N7 -0.00121 -0.00724 0.00535
N8 0.00323 0.00847 -0.00235
N9 -0.00501 -0.00503 -0.00309
N10 0.00109 -0.00022 -0.00252
N11 -0.00124 0.00636 0.00648
N12 0.00000 -0.00189 0.00455
O1 0.00320 0.00564 -0.00138
O2 0.00136 0.00331 0.00039
O3 0.00888 0.01466 -0.00308
O4 -0.00207 -0.00057 -0.00060
O5 -0.00447 0.00082 0.00096
O6 0.00935 0.00469 -0.01058
O7 0.01176 -0.00432 -0.01110
O8 -0.00132 -0.00112 0.00017
O9 -0.00219 0.00021 0.00625
O10 0.28709 -0.36509 0.02083
O11 -0.00134 -0.00171 -0.00067
O12 0.00000 0.00619 -0.00300
O13 0.00808 -0.01948 0.00237
O14 0.00020 -0.00008 0.00206
O15 -0.03179 -0.03803 -0.02696
O16 0.00054 -0.00061 0.00109
O17 -0.00129 -0.00226 -0.00380
O18 0.00081 -0.00002 -0.00239
O19 0.00218 0.00207 0.00365
O20 -0.00774 -0.00198 0.00768
O21 0.00406 0.00125 -0.00117
O22 0.00041 0.00663 0.00547
O23 0.00028 0.00330 0.00094
O24 -0.00698 0.01103 0.00257
O25 -0.00320 0.00287 -0.00530
O26 -0.00149 -0.00621 0.00106
O27 -0.00307 0.01135 -0.00326
O28 -0.00186 0.00263 -0.00133
O29 -0.00250 -0.00727 0.00519
O30 0.00290 -0.00616 -0.00228
O31 -0.00774 -0.01827 -0.00217
O32 0.00119 -0.00224 -0.00160
O33 0.00057 -0.00559 -0.00589
O34 -0.00122 -0.00076 0.00150
O35 0.00083 -0.00014 -0.00425
O36 -0.09761 0.09945 0.02887
O37 -0.00959 0.00427 0.01124
O38 -0.00038 -0.00037 -0.00069
Na1 0.00270 -0.00111 0.00227
Na2 -0.00053 -0.00007 -0.00096
Na3 0.00341 -0.00072 -0.00349
Na4 0.00030 -0.00087 0.00144
Na5 0.00113 -0.00163 0.00303
Na6 0.00043 0.00278 -0.00122
Hg1 0.00218 -0.00117 0.00077
Hg2 -0.00794 0.01099 -0.00113
Hg3 -0.00195 -0.00045 0.00026
Hg4 -0.00013 0.00190 -0.00094

O10 moved by 0.00000 -0.01500 0.00000
H1 -0.00336 0.00133 0.00068
H2 0.00195 0.00100 -0.00220
N1 0.17314 -0.30199 0.02398
N2 0.00029 0.00169 -0.00066
N3 0.00098 0.00388 -0.00393
N4 -0.00232 0.00068 0.00298
N5 0.00334 -0.00447 0.00425
N6 0.00382 0.00813 -0.00351
N7 0.00022 0.01014 -0.00598
N8 -0.00223 -0.00543 0.00290
N9 0.00129 -0.00150 -0.00721
N10 -0.00096 -0.00203 -0.00475
N11 -0.00073 0.00680 0.00602
N12 -0.00009 -0.00037 0.00274
O1 -0.00485 -0.00350 0.00227
O2 -0.00189 -0.00561 0.00798
O3 0.00635 0.01079 -0.00274
O4 0.00217 0.00524 0.00057
O5 -0.00342 0.00102 0.00112
O6 0.00904 0.00461 -0.01010
O7 0.00685 -0.00168 -0.00844
O8 -0.00141 -0.00227 0.00149
O9 -0.00015 -0.00060 0.00322
O10 -0.30539 0.37714 -0.02104
O11 -0.00125 -0.00063 -0.00121
O12 -0.00058 0.00768 -0.00803
O13 0.00723 -0.01704 0.00165
O14 0.00039 -0.00044 0.00145
O15 0.02903 0.03989 0.02276
O16 0.00207 -0.00174 0.00079
O17 0.00180 -0.00007 -0.00455
O18 0.00044 -0.00874 -0.00362
O19 0.00373 0.00286 0.00552
O20 -0.01086 -0.00401 0.01183
O21 0.00380 0.00059 -0.00091
O22 0.00015 0.00722 0.00554
O23 0.00164 -0.00262 0.00279
O24 -0.00823 0.01439 0.00323
O25 -0.00274 0.00207 -0.00391
O26 -0.00265 -0.00664 0.00241
O27 0.00292 -0.00653 0.00331
O28 -0.00384 -0.00526 -0.00115
O29 0.00122 -0.00155 0.00086
O30 0.00125 -0.00667 -0.00120
O31 -0.00757 -0.01826 -0.00185
O32 0.00153 -0.00117 -0.00008
O33 0.00190 0.00310 0.00309
O34 -0.00116 -0.00163 0.00140
O35 0.00152 -0.00024 -0.00523
O36 0.10409 -0.10078 -0.03087
O37 -0.00880 0.00504 0.00943
O38 -0.00021 -0.00015 -0.00280
Na1 -0.00351 0.00251 -0.00261
Na2 0.00002 -0.00078 -0.00185
Na3 -0.00502 0.00141 0.00446
Na4 0.00020 0.00001 0.00140
Na5 -0.00023 0.00332 -0.00299
Na6 0.00132 -0.00173 0.00069
Hg1 0.00232 -0.00025 0.00052
Hg2 0.00951 -0.00729 0.00195
Hg3 -0.00257 -0.00095 -0.00159
Hg4 -0.00153 0.00208 -0.00029

O10 moved by -0.00038 0.00000 0.01500
H1 -0.00296 0.00128 0.00462
H2 0.00171 0.00102 -0.00167
N1 0.05354 -0.00773 0.18502
N2 0.00295 0.00043 -0.00689
N3 0.00178 0.00622 -0.00782
N4 -0.00346 -0.00022 0.00091
N5 0.00290 -0.00318 0.00411
N6 0.00410 -0.00112 0.00386
N7 -0.00113 0.00218 0.00276
N8 -0.00062 -0.00109 0.00596
N9 -0.00169 -0.00243 -0.00530
N10 -0.00075 -0.00299 -0.00612
N11 -0.00034 0.00518 0.00353
N12 0.00088 0.00002 0.00178
O1 -0.00144 0.00196 -0.00157
O2 0.00013 -0.00056 0.00266
O3 0.00714 0.01255 -0.00261
O4 0.00129 0.00287 -0.00103
O5 -0.00361 0.00096 0.00154
O6 0.00875 0.00469 -0.00908
O7 0.00692 -0.00249 -0.00870
O8 -0.00167 -0.00244 0.00240
O9 -0.00295 0.00068 0.00812
O10 -0.12743 0.01151 -0.18184
O11 -0.00020 -0.00041 0.00001
O12 -0.00066 0.00670 -0.00483
O13 0.00729 -0.01786 0.00254
O14 0.00077 0.00028 0.00302
O15 0.10781 -0.04578 0.01819
O16 0.00051 -0.00048 0.00189
O17 0.00199 -0.00048 -0.00699
O18 0.00105 -0.00578 -0.00456
O19 0.00407 0.00307 0.00639
O20 -0.00967 -0.00356 0.00947
O21 0.00325 0.00013 -0.00046
O22 0.00059 0.00801 0.00731
O23 -0.00050 0.00097 0.00025
O24 -0.00780 0.01344 0.00332
O25 -0.00281 0.00192 -0.00369
O26 -0.00238 -0.00720 0.00278
O27 0.00053 0.00160 -0.00073
O28 -0.00339 -0.00120 -0.00198
O29 -0.00001 -0.00275 0.00037
O30 0.00196 -0.00689 -0.00129
O31 -0.00745 -0.01733 -0.00131
O32 0.00111 -0.00081 0.00088
O33 0.00784 -0.00510 0.00730
O34 -0.00098 -0.00133 0.00122
O35 0.00139 -0.00008 -0.00428
O36 -0.03685 0.04147 -0.04207
O37 -0.00968 0.00493 0.01138
O38 -0.00029 -0.00102 0.00145
Na1 -0.00214 0.00383 -0.00032
Na2 -0.00027 -0.00012 -0.00320
Na3 -0.00036 0.00062 0.00116
Na4 0.00022 -0.00053 0.00073
Na5 -0.00049 0.00071 0.00185
Na6 0.00378 0.00096 0.00597
Hg1 0.00244 -0.00066 -0.00106
Hg2 -0.00094 0.00359 0.00034
Hg3 -0.00277 -0.00063 -0.00566
Hg4 -0.00099 0.00046 -0.00004

O10 moved by 0.00038 0.00000 -0.01500
H1 -0.00104 0.00064 -0.00010
H2 0.00226 0.00089 -0.00287
N1 -0.05886 0.00904 -0.18752
N2 0.00082 0.00116 0.00220
N3 0.00018 0.00698 -0.00470
N4 -0.00027 0.00183 0.00382
N5 0.00082 -0.00330 0.00620
N6 0.00094 0.00177 -0.00221
N7 0.00014 0.00070 -0.00333
N8 0.00167 0.00413 -0.00545
N9 -0.00209 -0.00408 -0.00496
N10 0.00087 0.00076 -0.00114
N11 -0.00163 0.00799 0.00900
N12 -0.00102 -0.00230 0.00553
O1 -0.00029 0.00015 0.00244
O2 -0.00065 -0.00173 0.00568
O3 0.00811 0.01290 -0.00322
O4 -0.00124 0.00179 0.00100
O5 -0.00428 0.00088 0.00053
O6 0.00965 0.00461 -0.01161
O7 0.01176 -0.00355 -0.01086
O8 -0.00105 -0.00095 -0.00076
O9 0.00061 -0.00106 0.00134
O10 0.13127 -0.01516 0.18479
O11 -0.00242 -0.00195 -0.00189
O12 0.00010 0.00714 -0.00614
O13 0.00804 -0.01869 0.00148
O14 -0.00019 -0.00080 0.00048
O15 -0.10707 0.04583 -0.02218
O16 0.00210 -0.00187 -0.00002
O17 -0.00148 -0.00184 -0.00135
O18 0.00019 -0.00296 -0.00146
O19 0.00183 0.00185 0.00278
O20 -0.00891 -0.00244 0.00999
O21 0.00465 0.00173 -0.00162
O22 -0.00003 0.00582 0.00368
O23 0.00240 -0.00025 0.00348
O24 -0.00743 0.01196 0.00250
O25 -0.00311 0.00302 -0.00551
O26 -0.00177 -0.00564 0.00068
O27 -0.00062 0.00313 0.00075
O28 -0.00235 -0.00143 -0.00051
O29 -0.00129 -0.00608 0.00572
O30 0.00222 -0.00596 -0.00221
O31 -0.00786 -0.01920 -0.00271
O32 0.00162 -0.00260 -0.00257
O33 -0.00563 0.00284 -0.01042
O34 -0.00141 -0.00107 0.00167
O35 0.00094 -0.00031 -0.00517
O36 0.03810 -0.03895 0.04211
O37 -0.00871 0.00436 0.00930
O38 -0.00030 0.00051 -0.00497
Na1 0.00137 -0.00241 0.00004
Na2 -0.00024 -0.00074 0.00039
Na3 -0.00115 0.00007 -0.00027
Na4 0.00029 -0.00034 0.00210
Na5 0.00135 0.00094 -0.00167
Na6 -0.00206 0.00010 -0.00662
Hg1 0.00205 -0.00076 0.00238
Hg2 0.00242 0.00018 0.00071
Hg3 -0.00172 -0.00077 0.00443
Hg4 -0.00062 0.00349 -0.00116

O11 moved by 0.01500 0.00000 -0.00002
H1 0.00041 0.00126 0.00045
H2 0.00324 0.00133 -0.00288
N1 -0.00448 0.00047 -0.00243
N2 0.00573 -0.00125 0.00088
N3 -0.00471 0.01121 0.00226
N4 0.34896 0.14732 0.00137
N5 -0.00036 -0.00604 0.00791
N6 0.00138 -0.00187 0.00231
N7 0.00055 0.00017 -0.00659
N8 0.00076 0.00247 -0.00126
N9 -0.00230 -0.00267 -0.00508
N10 -0.00070 0.00261 -0.00126
N11 -0.00361 0.00090 0.00589
N12 -0.00170 0.00233 0.00006
O1 -0.00059 0.00239 -0.00008
O2 -0.00162 -0.00516 0.01054
O3 0.00786 0.01245 -0.00298
O4 -0.00054 0.00203 0.00028
O5 -0.00343 -0.00123 0.00091
O6 0.01061 0.00603 -0.01090
O7 0.01093 -0.00242 -0.01060
O8 -0.00199 -0.00819 -0.00212
O9 -0.00168 0.00008 0.00366
O10 0.00419 -0.00137 0.00238
O11 -0.50853 -0.27964 -0.00817
O12 0.00836 0.00810 -0.00813
O13 0.01555 -0.02082 0.00108
O14 0.06251 0.07579 0.07582
O15 0.00006 0.00057 -0.00073
O16 -0.00079 0.00056 0.00029
O17 0.00027 -0.00114 -0.00335
O18 -0.00023 -0.00367 -0.00069
O19 0.00169 0.00075 0.00335
O20 -0.00875 -0.00320 0.00977
O21 0.00326 0.00004 -0.00209
O22 0.00035 0.00919 0.00711
O23 0.00199 0.00069 0.00070
O24 -0.00826 0.01313 0.00254
O25 -0.00253 0.00323 -0.00407
O26 -0.00168 -0.00422 0.00076
O27 0.00011 0.00047 0.00295
O28 -0.00178 -0.00056 -0.00200
O29 -0.00171 -0.00480 0.00435
O30 0.00202 -0.00690 -0.00208
O31 -0.00485 -0.01482 -0.00003
O32 0.00056 -0.00250 -0.00354
O33 -0.00213 0.00822 0.00153
O34 -0.00223 -0.00097 0.00447
O35 0.07989 0.06765 -0.06941
O36 0.00167 0.00110 -0.00015
O37 -0.00504 0.00192 0.00531
O38 -0.00092 0.00130 -0.00488
Na1 -0.00069 0.00123 -0.00037
Na2 -0.00111 -0.00096 -0.00072
Na3 -0.00532 0.00387 0.00467
Na4 -0.00786 -0.00330 0.00055
Na5 -0.00113 0.00030 -0.00025
Na6 0.00010 0.00016 -0.00094
Hg1 0.01642 -0.00048 -0.00358
Hg2 -0.00085 0.00078 -0.00486
Hg3 0.00454 -0.01461 0.00335
Hg4 0.00018 0.00072 -0.00130

O11 moved by -0.01500 0.00000 0.00002
H1 -0.00441 0.00067 0.00411
H2 0.00072 0.00058 -0.00165
N1 -0.00053 0.00022 0.00083
N2 -0.00200 0.00286 -0.00563
N3 0.00689 0.00184 -0.01474
N4 -0.39156 -0.17471 0.00364
N5 0.00406 -0.00031 0.00237
N6 0.00369 0.00260 -0.00070
N7 -0.00155 0.00279 0.00602
N8 0.00023 0.00048 0.00188
N9 -0.00141 -0.00383 -0.00523
N10 0.00079 -0.00492 -0.00612
N11 0.00167 0.01231 0.00661
N12 0.00167 -0.00465 0.00717
O1 -0.00113 -0.00031 0.00096
O2 0.00111 0.00282 -0.00218
O3 0.00737 0.01298 -0.00284
O4 0.00062 0.00266 -0.00032
O5 -0.00445 0.00310 0.00121
O6 0.00776 0.00325 -0.00977
O7 0.00769 -0.00364 -0.00892
O8 -0.00065 0.00468 0.00381
O9 -0.00064 -0.00047 0.00580
O10 0.00152 -0.00128 0.00009
O11 0.54751 0.31174 0.00610
O12 -0.00878 0.00577 -0.00290
O13 -0.00018 -0.01562 0.00292
O14 -0.06331 -0.07899 -0.07438
O15 -0.00198 0.00012 -0.00301
O16 0.00342 -0.00293 0.00159
O17 0.00026 -0.00118 -0.00503
O18 0.00147 -0.00511 -0.00535
O19 0.00426 0.00421 0.00588
O20 -0.00985 -0.00282 0.00974
O21 0.00462 0.00181 0.00004
O22 0.00022 0.00463 0.00388
O23 -0.00009 0.00000 0.00304
O24 -0.00694 0.01221 0.00328
O25 -0.00338 0.00170 -0.00510
O26 -0.00249 -0.00870 0.00273
O27 -0.00019 0.00423 -0.00293
O28 -0.00396 -0.00210 -0.00047
O29 0.00048 -0.00398 0.00167
O30 0.00214 -0.00595 -0.00140
O31 -0.01049 -0.02174 -0.00400
O32 0.00217 -0.00090 0.00193
O33 0.00449 -0.01063 -0.00442
O34 -0.00015 -0.00144 -0.00162
O35 -0.07955 -0.07083 0.06178
O36 0.00001 0.00101 -0.00074
O37 -0.01336 0.00741 0.01538
O38 0.00034 -0.00183 0.00138
Na1 -0.00014 0.00021 0.00005
Na2 0.00060 0.00011 -0.00212
Na3 0.00378 -0.00323 -0.00376
Na4 0.00843 0.00245 0.00229
Na5 0.00198 0.00117 0.00057
Na6 0.00148 0.00054 0.00000
Hg1 -0.01206 -0.00095 0.00493
Hg2 0.00256 0.00324 0.00622
Hg3 -0.00894 0.01340 -0.00469
Hg4 -0.00182 0.00326 0.00011

O11 moved by 0.00000 0.01500 0.00000
H1 0.00105 0.00080 0.00061
H2 0.00269 0.00126 -0.00248
N1 -0.00409 0.00131 -0.00153
N2 0.00598 -0.00157 0.00124
N3 -0.00383 0.01396 -0.00233
N4 0.13483 0.22166 0.00622
N5 0.00187 -0.01020 0.00631
N6 0.00199 -0.00166 0.00226
N7 -0.00043 0.00063 -0.00155
N8 0.00080 0.00288 -0.00148
N9 -0.00150 -0.00268 -0.00555
N10 -0.00166 0.00562 0.00312
N11 -0.00279 0.00214 0.00567
N12 -0.00083 -0.00351 0.00795
O1 -0.00077 0.00239 -0.00014
O2 -0.00071 -0.00348 0.00552
O3 0.00746 0.01238 -0.00265
O4 -0.00037 0.00187 0.00036
O5 -0.00251 -0.00110 -0.00155
O6 0.00989 0.00599 -0.01069
O7 0.00832 -0.00113 -0.00890
O8 -0.00403 0.00274 -0.00152
O9 -0.00171 -0.00004 0.00327
O10 0.00400 -0.00186 0.00205
O11 -0.28683 -0.26104 -0.01523
O12 0.00321 0.00532 -0.00637
O13 0.01364 -0.02248 0.00125
O14 0.07484 0.01884 0.05609
O15 -0.00023 0.00029 -0.00126
O16 -0.00045 0.00098 0.00034
O17 0.00022 -0.00109 -0.00320
O18 0.00029 -0.00436 -0.00241
O19 0.00090 -0.00104 0.00179
O20 -0.00943 -0.00322 0.00995
O21 0.00456 0.00402 -0.00111
O22 0.00033 0.00883 0.00689
O23 0.00144 0.00087 0.00082
O24 -0.01138 0.01676 0.00375
O25 -0.00337 0.00360 -0.00656
O26 -0.00208 -0.00420 0.00104
O27 0.00014 0.00228 0.00085
O28 -0.00217 -0.00076 -0.00192
O29 -0.00176 -0.00489 0.00463
O30 0.00184 -0.00676 -0.00161
O31 -0.00595 -0.01548 -0.00077
O32 -0.00191 -0.00370 -0.00917
O33 0.00166 0.00737 0.00708
O34 -0.00172 -0.00111 0.00343
O35 0.07536 0.00401 -0.04908
O36 0.00166 0.00053 -0.00028
O37 -0.00497 0.00193 0.00734
O38 -0.00057 0.00220 -0.00531
Na1 -0.00054 0.00140 0.00001
Na2 -0.00027 -0.00037 -0.00127
Na3 -0.00335 0.00372 0.00403
Na4 -0.00415 -0.00415 0.00100
Na5 -0.00068 -0.00072 0.00013
Na6 0.00037 -0.00008 -0.00068
Hg1 0.01062 -0.00022 -0.00670
Hg2 -0.00081 0.00530 -0.00048
Hg3 -0.00187 -0.00137 -0.00020
Hg4 -0.00018 0.00039 -0.00102

O11 moved by 0.00000 -0.01500 0.00000
H1 -0.00500 0.00110 0.00392
H2 0.00129 0.00065 -0.00206
N1 -0.00096 -0.00060 -0.00009
N2 -0.00217 0.00314 -0.00592
N3 0.00579 -0.00081 -0.01011
N4 -0.15504 -0.22749 -0.00178
N5 0.00185 0.00358 0.00402
N6 0.00305 0.00233 -0.00062
N7 -0.00057 0.00232 0.00100
N8 0.00020 0.00007 0.00207
N9 -0.00220 -0.00380 -0.00476
N10 0.00164 -0.00776 -0.01029
N11 0.00081 0.01097 0.00683
N12 0.00079 0.00119 -0.00070
O1 -0.00095 -0.00028 0.00101
O2 0.00019 0.00119 0.00282
O3 0.00776 0.01304 -0.00317
O4 0.00045 0.00281 -0.00040
O5 -0.00530 0.00289 0.00361
O6 0.00850 0.00332 -0.00999
O7 0.01026 -0.00486 -0.01060
O8 0.00134 -0.00619 0.00318
O9 -0.00063 -0.00035 0.00617
O10 0.00174 -0.00079 0.00045
O11 0.30373 0.26361 0.01420
O12 -0.00378 0.00853 -0.00466
O13 0.00172 -0.01403 0.00275
O14 -0.07591 -0.01862 -0.05349
O15 -0.00167 0.00040 -0.00247
O16 0.00304 -0.00331 0.00153
O17 0.00031 -0.00122 -0.00516
O18 0.00095 -0.00443 -0.00363
O19 0.00502 0.00593 0.00737
O20 -0.00918 -0.00281 0.00956
O21 0.00325 -0.00228 -0.00098
O22 0.00023 0.00503 0.00413
O23 0.00047 -0.00018 0.00290
O24 -0.00396 0.00877 0.00213
O25 -0.00257 0.00134 -0.00264
O26 -0.00206 -0.00859 0.00241
O27 -0.00022 0.00242 -0.00083
O28 -0.00355 -0.00188 -0.00057
O29 0.00051 -0.00389 0.00142
O30 0.00231 -0.00609 -0.00186
O31 -0.00934 -0.02102 -0.00323
O32 0.00450 0.00026 0.00727
O33 0.00085 -0.00957 -0.00965
O34 -0.00067 -0.00129 -0.00054
O35 -0.07411 -0.00348 0.04014
O36 0.00005 0.00156 -0.00060
O37 -0.01342 0.00736 0.01332
O38 -0.00001 -0.00267 0.00174
Na1 -0.00030 0.00005 -0.00032
Na2 -0.00023 -0.00048 -0.00156
Na3 0.00176 -0.00300 -0.00308
Na4 0.00461 0.00327 0.00182
Na5 0.00152 0.00215 0.00018
Na6 0.00120 0.00077 -0.00026
Hg1 -0.00610 -0.00122 0.00792
Hg2 0.00241 -0.00133 0.00154
Hg3 -0.00277 0.00071 -0.00121
Hg4 -0.00146 0.00356 -0.00017

O11 moved by -0.00038 0.00000 0.01500
H1 -0.00121 0.00128 0.00087
H2 0.00286 0.00129 -0.00337
N1 -0.00410 -0.00042 -0.00308
N2 0.00305 0.00047 -0.00298
N3 0.00037 0.00489 -0.00129
N4 -0.01604 -0.00372 0.19328
N5 0.00171 -0.00441 0.00542
N6 0.00206 0.00169 -0.00107
N7 0.00057 0.00000 -0.00804
N8 0.00075 0.00118 -0.00241
N9 -0.00092 -0.00386 -0.00655
N10 -0.00537 0.00083 -0.00337
N11 -0.00230 0.00351 0.00562
N12 -0.00176 -0.00432 0.00899
O1 -0.00067 0.00012 0.00155
O2 -0.00076 -0.00514 0.01105
O3 0.00740 0.01273 -0.00235
O4 -0.00006 0.00303 0.00084
O5 -0.00040 -0.00181 0.00375
O6 0.00964 0.00524 -0.01045
O7 0.00953 -0.00274 -0.00986
O8 -0.00274 0.00294 -0.00147
O9 -0.00159 -0.00004 0.00532
O10 0.00349 -0.00106 0.00219
O11 0.00462 -0.00818 -0.21504
O12 0.00037 0.00813 -0.00892
O13 0.00775 -0.01830 0.00108
O14 0.08898 0.06450 0.00578
O15 -0.00020 0.00057 -0.00055
O16 0.00070 -0.00061 0.00117
O17 0.00021 -0.00073 -0.00233
O18 -0.00009 -0.00334 -0.00075
O19 0.00472 0.00275 0.00517
O20 -0.00988 -0.00296 0.01086
O21 0.00480 0.00185 -0.00228
O22 0.00028 0.00813 0.00695
O23 0.00134 -0.00014 0.00300
O24 -0.00793 0.01345 0.00242
O25 -0.00398 0.00361 -0.00709
O26 -0.00217 -0.00598 0.00089
O27 -0.00007 0.00061 0.00293
O28 -0.00284 -0.00148 -0.00027
O29 -0.00103 -0.00471 0.00419
O30 0.00145 -0.00594 -0.00101
O31 -0.00623 -0.01626 -0.00074
O32 0.00229 -0.00268 -0.00141
O33 -0.00105 0.00699 -0.00355
O34 -0.00145 -0.00079 0.00393
O35 -0.08960 -0.05663 -0.00929
O36 0.00153 0.00138 0.00057
O37 -0.00772 0.00449 0.00782
O38 -0.00050 -0.00027 -0.00175
Na1 -0.00047 0.00084 -0.00147
Na2 -0.00059 -0.00046 -0.00122
Na3 0.00049 -0.00103 -0.00095
Na4 -0.00056 -0.00057 0.00485
Na5 -0.00028 0.00074 0.00056
Na6 0.00060 0.00036 -0.00163
Hg1 0.00709 -0.00386 -0.00575
Hg2 0.00767 0.00499 0.02049
Hg3 -0.00090 -0.00137 0.00395
Hg4 -0.00087 0.00122 -0.00319

O11 moved by 0.00038 0.00000 -0.01500
H1 -0.00274 0.00063 0.00366
H2 0.00113 0.00063 -0.00116
N1 -0.00096 0.00113 0.00145
N2 0.00076 0.00109 -0.00170
N3 0.00146 0.00848 -0.01112
N4 0.01455 0.00675 -0.18871
N5 0.00199 -0.00214 0.00492
N6 0.00297 -0.00103 0.00272
N7 -0.00154 0.00291 0.00734
N8 0.00025 0.00178 0.00300
N9 -0.00280 -0.00262 -0.00376
N10 0.00548 -0.00302 -0.00386
N11 0.00030 0.00958 0.00688
N12 0.00165 0.00206 -0.00169
O1 -0.00105 0.00199 -0.00068
O2 0.00023 0.00270 -0.00255
O3 0.00783 0.01269 -0.00347
O4 0.00014 0.00164 -0.00088
O5 -0.00750 0.00367 -0.00177
O6 0.00877 0.00408 -0.01024
O7 0.00908 -0.00327 -0.00965
O8 0.00000 -0.00638 0.00309
O9 -0.00075 -0.00035 0.00412
O10 0.00224 -0.00160 0.00031
O11 -0.00734 0.00623 0.21241
O12 -0.00089 0.00572 -0.00208
O13 0.00774 -0.01830 0.00293
O14 -0.08987 -0.06608 -0.00174
O15 -0.00170 0.00012 -0.00317
O16 0.00189 -0.00171 0.00070
O17 0.00031 -0.00158 -0.00604
O18 0.00131 -0.00543 -0.00526
O19 0.00116 0.00214 0.00398
O20 -0.00872 -0.00306 0.00865
O21 0.00306 0.00001 0.00019
O22 0.00029 0.00575 0.00407
O23 0.00058 0.00084 0.00072
O24 -0.00733 0.01199 0.00340
O25 -0.00196 0.00134 -0.00212
O26 -0.00199 -0.00685 0.00258
O27 -0.00001 0.00406 -0.00285
O28 -0.00288 -0.00115 -0.00222
O29 -0.00022 -0.00408 0.00187
O30 0.00271 -0.00692 -0.00247
O31 -0.00904 -0.02021 -0.00326
O32 0.00041 -0.00074 -0.00033
O33 0.00345 -0.00924 0.00073
O34 -0.00095 -0.00161 -0.00099
O35 0.09046 0.05533 -0.00065
O36 0.00018 0.00071 -0.00144
O37 -0.01061 0.00474 0.01278
O38 -0.00009 -0.00021 -0.00181
Na1 -0.00037 0.00061 0.00116
Na2 0.00008 -0.00040 -0.00159
Na3 -0.00213 0.00176 0.00194
Na4 0.00097 -0.00034 -0.00202
Na5 0.00111 0.00070 -0.00026
Na6 0.00097 0.00033 0.00068
Hg1 -0.00243 0.00240 0.00686
Hg2 -0.00541 -0.00060 -0.01840
Hg3 -0.00347 -0.00037 -0.00517
Hg4 -0.00076 0.00273 0.00199

O12 moved by 0.01500 0.00000 -0.00002
H1 -0.00293 0.00015 0.00368
H2 0.00153 0.00081 -0.00152
N1 -0.00193 0.00059 0.00048
N2 0.00186 0.00096 -0.00245
N3 0.15898 -0.02057 -0.02919
N4 -0.01104 -0.00574 0.00743
N5 0.00336 -0.00645 0.00489
N6 0.00159 0.00089 -0.00060
N7 -0.00059 0.00265 0.00677
N8 0.00040 0.00141 0.00138
N9 -0.00261 -0.00102 -0.00388
N10 -0.00195 -0.00172 -0.00434
N11 -0.00063 0.00735 0.00666
N12 -0.00107 -0.00065 0.00223
O1 -0.00078 0.00049 0.00097
O2 0.00235 0.00384 -0.00363
O3 0.00729 0.01184 -0.00297
O4 0.00077 0.00223 -0.00034
O5 -0.00300 0.00066 0.00117
O6 0.00899 0.00446 -0.01036
O7 0.00871 -0.00212 -0.00902
O8 -0.00118 -0.00146 0.00232
O9 -0.00124 -0.00018 0.00480
O10 0.00210 -0.00103 0.00084
O11 0.00716 0.00232 -0.00013
O12 -0.13373 0.05057 0.05909
O13 -0.02819 -0.05938 0.03865
O14 0.00289 0.00117 0.00215
O15 -0.00123 0.00012 -0.00273
O16 0.00139 -0.00124 0.00095
O17 0.00024 -0.00125 -0.00487
O18 0.00111 -0.00515 -0.00493
O19 0.00418 0.00319 0.00458
O20 -0.00881 -0.00325 0.00913
O21 0.00379 0.00030 -0.00078
O22 0.00029 0.00671 0.00505
O23 0.00105 -0.00046 0.00361
O24 -0.00550 0.01612 0.00307
O25 -0.00232 0.00254 -0.00302
O26 -0.00183 -0.00496 0.00115
O27 -0.00048 0.00427 -0.00283
O28 -0.00250 -0.00145 -0.00091
O29 -0.00018 -0.00416 0.00243
O30 0.00188 -0.00774 -0.00321
O31 -0.00763 -0.01892 -0.00219
O32 0.00157 -0.00143 -0.00063
O33 0.00563 -0.00427 -0.00205
O34 -0.00086 -0.00120 0.00070
O35 0.00742 0.00029 -0.00819
O36 -0.00167 0.00109 -0.00136
O37 -0.02805 0.03195 -0.06940
O38 -0.00036 -0.00003 -0.00155
Na1 -0.00057 0.00056 0.00019
Na2 0.00020 -0.00283 -0.00109
Na3 0.00509 0.00189 0.00333
Na4 0.00052 0.00355 0.00275
Na5 0.00156 0.00051 0.00017
Na6 0.00116 0.00035 0.00001
Hg1 0.00216 0.00001 0.00055
Hg2 0.01150 -0.00853 -0.00003
Hg3 -0.00443 -0.00087 -0.00287
Hg4 -0.00146 0.00220 -0.00012

O12 moved by -0.01500 0.00000 0.00002
H1 -0.00104 0.00178 0.00084
H2 0.00245 0.00110 -0.00303
N1 -0.00312 0.00004 -0.00216
N2 0.00187 0.00065 -0.00234
N3 -0.15730 0.03197 0.01932
N4 0.00735 0.00742 -0.00258
N5 0.00039 -0.00010 0.00544
N6 0.00344 -0.00019 0.00218
N7 -0.00039 0.00029 -0.00751
N8 0.00059 0.00152 -0.00082
N9 -0.00108 -0.00551 -0.00648
N10 0.00212 -0.00055 -0.00297
N11 -0.00131 0.00580 0.00580
N12 0.00096 -0.00161 0.00505
O1 -0.00095 0.00158 -0.00006
O2 -0.00294 -0.00631 0.01216
O3 0.00794 0.01359 -0.00284
O4 -0.00069 0.00247 0.00032
O5 -0.00492 0.00121 0.00091
O6 0.00938 0.00483 -0.01029
O7 0.00988 -0.00389 -0.01049
O8 -0.00155 -0.00197 -0.00069
O9 -0.00110 -0.00021 0.00470
O10 0.00362 -0.00160 0.00165
O11 -0.00998 -0.00467 -0.00183
O12 0.13408 -0.03537 -0.07338
O13 0.04438 0.02273 -0.03427
O14 -0.00237 -0.00173 0.00126
O15 -0.00067 0.00059 -0.00096
O16 0.00126 -0.00114 0.00095
O17 0.00029 -0.00106 -0.00347
O18 0.00011 -0.00362 -0.00107
O19 0.00171 0.00173 0.00462
O20 -0.00982 -0.00277 0.01040
O21 0.00410 0.00155 -0.00130
O22 0.00027 0.00714 0.00599
O23 0.00089 0.00113 0.00013
O24 -0.00967 0.00939 0.00275
O25 -0.00360 0.00239 -0.00620
O26 -0.00233 -0.00786 0.00230
O27 0.00040 0.00038 0.00291
O28 -0.00321 -0.00119 -0.00155
O29 -0.00106 -0.00463 0.00361
O30 0.00227 -0.00507 -0.00024
O31 -0.00769 -0.01761 -0.00182
O32 0.00113 -0.00199 -0.00103
O33 -0.00331 0.00199 -0.00086
O34 -0.00153 -0.00120 0.00222
O35 -0.00497 -0.00071 -0.00133
O36 0.00339 0.00105 0.00054
O37 0.00858 -0.02279 0.08934
O38 -0.00020 -0.00052 -0.00191
Na1 -0.00027 0.00089 -0.00053
Na2 -0.00070 0.00202 -0.00185
Na3 -0.00631 -0.00110 -0.00194
Na4 0.00004 -0.00447 0.00009
Na5 -0.00072 0.00096 0.00016
Na6 0.00042 0.00034 -0.00098
Hg1 0.00233 -0.00143 0.00076
Hg2 -0.01057 0.01309 0.00183
Hg3 -0.00012 -0.00052 0.00166
Hg4 -0.00018 0.00177 -0.00112

O12 moved by 0.00000 0.01500 0.00000
H1 -0.00176 0.00085 0.00170
H2 0.00161 0.00086 -0.00152
N1 -0.00263 0.00209 0.00028
N2 0.00399 -0.00035 0.00135
N3 -0.01407 0.27284 -0.14509
N4 -0.00182 -0.00012 -0.00183
N5 -0.00024 -0.00468 0.00544
N6 0.00523 -0.00094 0.00432
N7 0.00023 0.00193 0.00532
N8 0.00043 0.00191 0.00077
N9 -0.00299 -0.00115 -0.00364
N10 -0.00125 -0.00049 -0.00277
N11 -0.00176 0.00626 0.00746
N12 -0.00821 -0.00074 0.00084
O1 -0.00139 0.00293 -0.00172
O2 0.00231 0.00040 -0.00165
O3 0.00737 0.01204 -0.00300
O4 -0.00017 0.00197 -0.00013
O5 -0.00307 0.00010 0.00094
O6 0.00971 0.00536 -0.01112
O7 0.01066 -0.00236 -0.00952
O8 -0.00014 -0.00083 0.00280
O9 -0.00116 -0.00008 0.00297
O10 0.00318 -0.00208 0.00103
O11 -0.00011 -0.00276 0.00030
O12 0.04398 -0.33727 0.24434
O13 -0.02541 0.08243 -0.09938
O14 0.00120 0.00016 0.00401
O15 -0.00134 -0.00023 -0.00303
O16 -0.00099 0.00073 -0.00032
O17 0.00020 -0.00126 -0.00458
O18 0.00102 -0.00557 -0.00508
O19 0.00331 0.00246 0.00422
O20 -0.00857 -0.00330 0.00878
O21 0.00736 0.00119 -0.00124
O22 0.00050 0.00703 0.00470
O23 -0.00145 0.00262 -0.00235
O24 -0.00730 0.01319 0.00299
O25 0.00202 0.00740 0.00034
O26 -0.00200 -0.00555 0.00168
O27 -0.00062 0.00399 -0.00189
O28 -0.00390 -0.00161 -0.00236
O29 -0.00079 -0.00436 0.00321
O30 0.00211 -0.00794 -0.00310
O31 -0.00700 -0.01778 -0.00221
O32 0.00189 -0.00183 -0.00141
O33 -0.00051 0.00022 -0.00038
O34 -0.00106 -0.00117 0.00041
O35 -0.00140 -0.00048 -0.00264
O36 0.00110 -0.00072 -0.00116
O37 0.00191 -0.03926 -0.00379
O38 -0.00200 0.00168 -0.00494
Na1 -0.00045 0.00091 0.00064
Na2 -0.00183 -0.00155 0.00370
Na3 0.00291 0.00232 0.00325
Na4 0.00347 -0.00279 -0.00324
Na5 0.00036 -0.00135 -0.00020
Na6 0.00066 0.00006 0.00054
Hg1 0.00201 0.00029 -0.00055
Hg2 -0.01424 0.01583 0.00823
Hg3 0.00132 -0.00283 -0.00203
Hg4 -0.00041 0.00140 0.00132

O12 moved by 0.00000 -0.01500 0.00000
H1 -0.00223 0.00104 0.00287
H2 0.00236 0.00105 -0.00300
N1 -0.00243 -0.00131 -0.00185
N2 -0.00022 0.00194 -0.00602
N3 0.01649 -0.24971 0.11621
N4 -0.00196 0.00167 0.00659
N5 0.00394 -0.00175 0.00484
N6 -0.00019 0.00163 -0.00272
N7 -0.00126 0.00102 -0.00585
N8 0.00056 0.00105 -0.00013
N9 -0.00073 -0.00536 -0.00666
N10 0.00141 -0.00176 -0.00451
N11 -0.00022 0.00689 0.00508
N12 0.00820 -0.00160 0.00641
O1 -0.00033 -0.00085 0.00261
O2 -0.00287 -0.00263 0.00999
O3 0.00786 0.01339 -0.00283
O4 0.00025 0.00270 0.00008
O5 -0.00484 0.00175 0.00113
O6 0.00869 0.00394 -0.00958
O7 0.00795 -0.00368 -0.00999
O8 -0.00262 -0.00261 -0.00116
O9 -0.00117 -0.00031 0.00646
O10 0.00255 -0.00059 0.00145
O11 -0.00244 0.00044 -0.00217
O12 -0.04262 0.33882 -0.23548
O13 0.03911 -0.11513 0.09877
O14 -0.00061 -0.00065 -0.00050
O15 -0.00059 0.00089 -0.00073
O16 0.00357 -0.00307 0.00218
O17 0.00032 -0.00106 -0.00380
O18 0.00023 -0.00320 -0.00095
O19 0.00258 0.00246 0.00497
O20 -0.01003 -0.00273 0.01072
O21 0.00045 0.00066 -0.00081
O22 0.00007 0.00682 0.00630
O23 0.00338 -0.00201 0.00616
O24 -0.00791 0.01221 0.00283
O25 -0.00805 -0.00261 -0.00961
O26 -0.00216 -0.00734 0.00182
O27 0.00055 0.00069 0.00190
O28 -0.00182 -0.00102 -0.00012
O29 -0.00044 -0.00442 0.00281
O30 0.00206 -0.00490 -0.00037
O31 -0.00831 -0.01874 -0.00181
O32 0.00082 -0.00159 -0.00025
O33 0.00299 -0.00267 -0.00251
O34 -0.00132 -0.00122 0.00247
O35 0.00376 0.00010 -0.00683
O36 0.00062 0.00276 0.00018
O37 -0.02052 0.04770 0.02547
O38 0.00139 -0.00218 0.00140
Na1 -0.00038 0.00053 -0.00095
Na2 0.00128 0.00072 -0.00650
Na3 -0.00456 -0.00172 -0.00236
Na4 -0.00292 0.00183 0.00600
Na5 0.00049 0.00281 0.00049
Na6 0.00092 0.00064 -0.00147
Hg1 0.00251 -0.00171 0.00186
Hg2 0.01536 -0.01204 -0.00669
Hg3 -0.00574 0.00143 0.00067
Hg4 -0.00123 0.00258 -0.00249

O12 moved by -0.00038 0.00000 0.01500
H1 -0.00188 0.00160 0.00121
H2 0.00299 0.00132 -0.00414
N1 -0.00103 -0.01041 -0.00681
N2 0.00033 0.00212 -0.00704
N3 -0.03362 -0.09404 0.31076
N4 0.00189 0.00387 0.01193
N5 0.00095 -0.00573 0.00835
N6 -0.00104 0.00212 -0.00392
N7 -0.00085 0.00057 -0.01184
N8 0.00058 -0.00062 -0.00322
N9 0.00167 -0.00763 -0.00990
N10 0.00586 -0.00152 -0.00470
N11 0.00009 0.00495 0.00198
N12 -0.00043 -0.00353 0.00868
O1 -0.00003 -0.00150 0.00399
O2 -0.00536 -0.00818 0.01520
O3 0.00757 0.01394 -0.00200
O4 0.00011 0.00425 0.00152
O5 -0.00717 0.00281 0.00115
O6 0.00821 0.00420 -0.00819
O7 0.01007 -0.00225 -0.01166
O8 -0.00025 0.00045 -0.00063
O9 -0.00145 -0.00027 0.00711
O10 0.00140 0.00119 0.00187
O11 -0.00415 -0.00213 -0.00444
O12 0.06536 0.23189 -0.48324
O13 0.03376 -0.09592 0.00076
O14 -0.00343 -0.00138 -0.00360
O15 0.00113 0.00367 0.00294
O16 0.00292 -0.00255 0.00243
O17 0.00037 -0.00031 -0.00166
O18 -0.00030 -0.00283 0.00062
O19 0.00028 0.00086 0.00558
O20 -0.01152 -0.00267 0.01268
O21 0.00518 0.00187 -0.00250
O22 -0.00018 0.00773 0.00875
O23 0.00457 -0.00335 0.00772
O24 -0.00543 0.01462 0.00109
O25 -0.00368 0.00231 -0.00788
O26 -0.00137 -0.00425 -0.00074
O27 0.00078 -0.00068 0.00420
O28 -0.00135 -0.00128 0.00059
O29 -0.00071 -0.00435 0.00368
O30 0.00174 -0.00317 0.00208
O31 -0.00869 -0.01755 -0.00086
O32 -0.00112 -0.00274 -0.00017
O33 -0.00195 0.00133 -0.00366
O34 -0.00143 -0.00097 0.00450
O35 0.00307 -0.00038 -0.00960
O36 -0.00017 0.00845 0.01005
O37 -0.06768 -0.04097 0.15056
O38 0.00122 -0.00187 0.00106
Na1 -0.00061 0.00103 -0.00283
Na2 -0.00129 0.00439 -0.00893
Na3 0.00114 0.00132 0.00379
Na4 0.00117 -0.00427 0.00650
Na5 0.00009 0.00215 0.00195
Na6 0.00080 0.00004 -0.00311
Hg1 0.00132 -0.00202 -0.00076
Hg2 0.00685 0.00377 0.00259
Hg3 -0.00430 0.00081 0.00552
Hg4 -0.00099 0.00169 -0.00540

O12 moved by 0.00038 0.00000 -0.01500
H1 -0.00211 0.00034 0.00332
H2 0.00100 0.00059 -0.00040
N1 -0.00398 0.01102 0.00518
N2 0.00343 -0.00054 0.00228
N3 0.03926 0.13168 -0.35567
N4 -0.00562 -0.00229 -0.00742
N5 0.00273 -0.00073 0.00201
N6 0.00616 -0.00146 0.00565
N7 -0.00016 0.00235 0.01116
N8 0.00042 0.00358 0.00384
N9 -0.00540 0.00120 -0.00039
N10 -0.00585 -0.00074 -0.00261
N11 -0.00204 0.00822 0.01049
N12 0.00015 0.00125 -0.00144
O1 -0.00169 0.00362 -0.00315
O2 0.00471 0.00568 -0.00669
O3 0.00765 0.01146 -0.00381
O4 -0.00002 0.00043 -0.00157
O5 -0.00065 -0.00100 0.00094
O6 0.01017 0.00511 -0.01247
O7 0.00857 -0.00376 -0.00787
O8 -0.00245 -0.00383 0.00231
O9 -0.00090 -0.00012 0.00237
O10 0.00431 -0.00382 0.00062
O11 0.00153 -0.00025 0.00257
O12 -0.07269 -0.24611 0.50891
O13 -0.01858 0.06012 0.00434
O14 0.00404 0.00086 0.00719
O15 -0.00302 -0.00294 -0.00665
O16 -0.00030 0.00021 -0.00054
O17 0.00015 -0.00201 -0.00672
O18 0.00152 -0.00593 -0.00663
O19 0.00569 0.00410 0.00362
O20 -0.00708 -0.00337 0.00683
O21 0.00277 -0.00002 0.00042
O22 0.00075 0.00613 0.00226
O23 -0.00266 0.00397 -0.00397
O24 -0.00984 0.01075 0.00473
O25 -0.00216 0.00268 -0.00125
O26 -0.00278 -0.00861 0.00421
O27 -0.00084 0.00534 -0.00412
O28 -0.00439 -0.00137 -0.00310
O29 -0.00053 -0.00444 0.00235
O30 0.00240 -0.00971 -0.00558
O31 -0.00661 -0.01898 -0.00314
O32 0.00388 -0.00063 -0.00149
O33 0.00423 -0.00367 0.00076
O34 -0.00096 -0.00144 -0.00161
O35 -0.00086 0.00000 0.00021
O36 0.00193 -0.00628 -0.01067
O37 0.05233 0.05296 -0.13608
O38 -0.00179 0.00135 -0.00454
Na1 -0.00024 0.00042 0.00253
Na2 0.00082 -0.00531 0.00610
Na3 -0.00215 -0.00051 -0.00239
Na4 -0.00057 0.00331 -0.00385
Na5 0.00074 -0.00071 -0.00162
Na6 0.00077 0.00065 0.00216
Hg1 0.00317 0.00064 0.00200
Hg2 -0.00546 0.00053 -0.00132
Hg3 -0.00021 -0.00225 -0.00682
Hg4 -0.00064 0.00228 0.00421

O13 moved by 0.01500 0.00000 -0.00002
H1 -0.00332 -0.00030 0.00315
H2 0.00200 0.00092 -0.00215
N1 -0.00138 -0.00078 -0.00056
N2 -0.00036 0.00072 -0.00641
N3 0.24663 -0.17955 -0.02611
N4 -0.00867 -0.00286 -0.00007
N5 0.00228 -0.00362 0.00572
N6 0.00185 0.00059 0.00002
N7 -0.00062 0.00131 -0.00071
N8 0.00036 0.00075 0.00116
N9 -0.00219 -0.00198 -0.00410
N10 -0.00376 -0.00168 -0.00408
N11 -0.00081 0.00827 0.00757
N12 0.00358 0.00058 0.00156
O1 -0.00070 0.00068 0.00079
O2 -0.00074 -0.00195 0.00474
O3 0.00740 0.01223 -0.00301
O4 0.00032 0.00252 -0.00019
O5 -0.00198 0.00042 0.00106
O6 0.00914 0.00438 -0.01099
O7 0.01020 -0.00225 -0.00915
O8 -0.00354 -0.00401 0.00149
O9 -0.00145 -0.00008 0.00692
O10 0.00203 -0.00090 0.00085
O11 0.00643 0.00469 -0.00073
O12 -0.03704 -0.02488 0.01959
O13 -0.25106 0.30598 0.03955
O14 0.00377 0.00106 0.00449
O15 -0.00124 0.00061 -0.00208
O16 0.00412 -0.00287 0.00241
O17 0.00035 -0.00112 -0.00478
O18 0.00062 -0.00403 -0.00312
O19 0.00485 0.00360 0.00511
O20 -0.00910 -0.00312 0.00955
O21 0.00123 -0.00030 0.00008
O22 0.00031 0.00627 0.00446
O23 0.00128 0.00021 0.00239
O24 -0.00690 0.01306 0.00331
O25 -0.00406 0.00108 -0.00512
O26 -0.00166 -0.00670 0.00162
O27 -0.00001 0.00227 0.00002
O28 -0.00248 -0.00124 -0.00104
O29 0.00015 -0.00413 0.00193
O30 0.00177 -0.00701 -0.00287
O31 -0.00719 -0.01944 -0.00248
O32 0.00281 -0.00102 -0.00058
O33 0.00786 -0.00383 -0.00641
O34 -0.00113 -0.00140 0.00130
O35 0.00427 0.00113 -0.00577
O36 0.00029 0.00170 0.00003
O37 0.02410 -0.09586 -0.03569
O38 0.00266 -0.00486 0.00621
Na1 -0.00063 0.00052 0.00011
Na2 0.00378 -0.00249 -0.00147
Na3 -0.00213 0.00005 -0.00061
Na4 -0.00184 0.00387 0.00026
Na5 0.00110 0.00178 0.00039
Na6 0.00116 0.00065 -0.00046
Hg1 0.00288 -0.00098 0.00057
Hg2 0.00390 -0.00173 0.00442
Hg3 -0.00777 0.00248 -0.00151
Hg4 -0.00169 0.00260 -0.00060

O13 moved by -0.01500 0.00000 0.00002
H1 -0.00065 0.00225 0.00138
H2 0.00198 0.00099 -0.00239
N1 -0.00368 0.00150 -0.00106
N2 0.00412 0.00090 0.00167
N3 -0.24072 0.17858 0.01320
N4 0.00500 0.00448 0.00476
N5 0.00144 -0.00284 0.00466
N6 0.00323 0.00009 0.00165
N7 -0.00038 0.00163 0.00011
N8 0.00064 0.00221 -0.00056
N9 -0.00153 -0.00451 -0.00620
N10 0.00391 -0.00058 -0.00321
N11 -0.00114 0.00490 0.00492
N12 -0.00372 -0.00284 0.00571
O1 -0.00102 0.00144 0.00006
O2 0.00022 -0.00035 0.00363
O3 0.00783 0.01320 -0.00281
O4 -0.00024 0.00216 0.00015
O5 -0.00592 0.00143 0.00102
O6 0.00924 0.00491 -0.00968
O7 0.00846 -0.00376 -0.01036
O8 0.00083 0.00061 0.00017
O9 -0.00088 -0.00031 0.00252
O10 0.00371 -0.00175 0.00165
O11 -0.00931 -0.00723 -0.00113
O12 0.03556 0.03933 -0.03092
O13 0.26403 -0.32635 -0.03350
O14 -0.00326 -0.00160 -0.00101
O15 -0.00067 0.00008 -0.00165
O16 -0.00152 0.00052 -0.00054
O17 0.00018 -0.00120 -0.00358
O18 0.00062 -0.00475 -0.00291
O19 0.00105 0.00133 0.00408
O20 -0.00949 -0.00291 0.00995
O21 0.00665 0.00214 -0.00215
O22 0.00025 0.00758 0.00655
O23 0.00061 0.00049 0.00130
O24 -0.00831 0.01234 0.00252
O25 -0.00184 0.00389 -0.00405
O26 -0.00250 -0.00616 0.00185
O27 -0.00007 0.00241 0.00001
O28 -0.00326 -0.00141 -0.00146
O29 -0.00139 -0.00466 0.00411
O30 0.00239 -0.00584 -0.00061
O31 -0.00813 -0.01710 -0.00153
O32 -0.00010 -0.00239 -0.00109
O33 -0.00563 0.00156 0.00367
O34 -0.00125 -0.00100 0.00159
O35 -0.00202 -0.00155 -0.00364
O36 0.00144 0.00038 -0.00091
O37 -0.04268 0.10242 0.05505
O38 -0.00323 0.00442 -0.00981
Na1 -0.00021 0.00093 -0.00042
Na2 -0.00428 0.00164 -0.00144
Na3 0.00060 0.00066 0.00160
Na4 0.00237 -0.00479 0.00253
Na5 -0.00027 -0.00035 -0.00010
Na6 0.00041 0.00004 -0.00049
Hg1 0.00162 -0.00042 0.00074
Hg2 -0.00234 0.00571 -0.00326
Hg3 0.00320 -0.00388 0.00021
Hg4 0.00006 0.00136 -0.00058

O13 moved by 0.00000 0.01500 0.00000
H1 -0.00192 0.00089 0.00192
H2 0.00172 0.00096 -0.00190
N1 -0.00382 0.00356 -0.00013
N2 0.00435 -0.00028 0.00295
N3 -0.17208 0.46622 -0.02291
N4 0.00504 0.00461 0.00330
N5 -0.00493 -0.00458 0.00897
N6 0.00462 -0.00125 0.00386
N7 -0.00033 0.00112 0.00319
N8 0.00071 0.00307 -0.00054
N9 -0.00175 -0.00507 -0.00590
N10 0.00300 0.00109 -0.00169
N11 -0.00398 0.00381 0.00859
N12 -0.00246 -0.00436 0.00662
O1 -0.00134 0.00297 -0.00136
O2 0.00092 0.00054 0.00124
O3 0.00789 0.01354 -0.00309
O4 -0.00009 0.00153 0.00002
O5 -0.00481 0.00050 0.00054
O6 0.01063 0.00622 -0.01265
O7 0.01639 -0.00174 -0.00925
O8 0.00014 0.00054 -0.00099
O9 -0.00090 -0.00022 0.00167
O10 0.00394 -0.00254 0.00168
O11 -0.00387 -0.00537 -0.00100
O12 -0.04034 0.10387 -0.08310
O13 0.30580 -0.64781 0.03964
O14 -0.00366 0.00032 0.00066
O15 -0.00099 -0.00049 -0.00256
O16 -0.00215 0.00160 -0.00112
O17 0.00008 -0.00138 -0.00383
O18 0.00081 -0.00483 -0.00404
O19 0.00103 0.00076 0.00353
O20 -0.00944 -0.00278 0.00963
O21 0.00581 0.00241 -0.00193
O22 0.00093 0.00740 0.00481
O23 -0.00057 0.00160 -0.00058
O24 -0.00634 0.01188 0.00310
O25 -0.00273 0.00607 -0.00428
O26 -0.00154 -0.00555 0.00051
O27 -0.00025 0.00355 -0.00105
O28 -0.00362 -0.00133 -0.00220
O29 -0.00126 -0.00485 0.00441
O30 0.00252 -0.00573 -0.00052
O31 -0.00649 -0.01542 -0.00218
O32 0.00008 -0.00365 -0.00195
O33 -0.00328 -0.00136 0.00443
O34 -0.00103 -0.00076 0.00116
O35 -0.00234 -0.00080 -0.00314
O36 0.00130 -0.00099 -0.00207
O37 -0.08933 0.06090 0.06495
O38 -0.00482 0.00415 -0.01106
Na1 -0.00018 0.00106 -0.00001
Na2 -0.00320 0.00429 0.00324
Na3 0.00277 0.00344 0.00375
Na4 0.00244 -0.00891 0.00057
Na5 0.00066 -0.00240 -0.00168
Na6 0.00051 -0.00016 0.00016
Hg1 0.00229 -0.00134 -0.00021
Hg2 -0.00544 0.01357 -0.00105
Hg3 0.00509 -0.00292 0.00011
Hg4 -0.00018 0.00085 0.00076

O13 moved by 0.00000 -0.01500 0.00000
H1 -0.00208 0.00101 0.00266
H2 0.00226 0.00095 -0.00264
N1 -0.00121 -0.00291 -0.00151
N2 -0.00063 0.00193 -0.00778
N3 0.20655 -0.50548 0.01230
N4 -0.00893 -0.00312 0.00140
N5 0.00875 -0.00185 0.00136
N6 0.00040 0.00195 -0.00227
N7 -0.00066 0.00182 -0.00384
N8 0.00028 -0.00012 0.00116
N9 -0.00195 -0.00142 -0.00442
N10 -0.00293 -0.00335 -0.00558
N11 0.00204 0.00938 0.00389
N12 0.00232 0.00211 0.00066
O1 -0.00038 -0.00090 0.00226
O2 -0.00146 -0.00290 0.00716
O3 0.00733 0.01188 -0.00272
O4 0.00018 0.00315 -0.00006
O5 -0.00304 0.00133 0.00154
O6 0.00774 0.00307 -0.00802
O7 0.00221 -0.00430 -0.01024
O8 -0.00286 -0.00393 0.00266
O9 -0.00144 -0.00018 0.00780
O10 0.00178 -0.00009 0.00080
O11 0.00134 0.00308 -0.00088
O12 0.04204 -0.09368 0.07515
O13 -0.32781 0.66830 -0.03937
O14 0.00430 -0.00082 0.00289
O15 -0.00092 0.00119 -0.00116
O16 0.00478 -0.00395 0.00301
O17 0.00044 -0.00094 -0.00453
O18 0.00042 -0.00393 -0.00198
O19 0.00491 0.00419 0.00567
O20 -0.00917 -0.00325 0.00989
O21 0.00207 -0.00056 -0.00015
O22 -0.00037 0.00645 0.00620
O23 0.00250 -0.00093 0.00435
O24 -0.00891 0.01356 0.00272
O25 -0.00319 -0.00115 -0.00492
O26 -0.00263 -0.00731 0.00297
O27 0.00017 0.00112 0.00110
O28 -0.00209 -0.00132 -0.00028
O29 0.00003 -0.00393 0.00161
O30 0.00163 -0.00712 -0.00296
O31 -0.00882 -0.02112 -0.00183
O32 0.00266 0.00027 0.00027
O33 0.00566 -0.00105 -0.00727
O34 -0.00135 -0.00164 0.00174
O35 0.00475 0.00044 -0.00637
O36 0.00041 0.00311 0.00123
O37 0.07345 -0.05254 -0.04547
O38 0.00420 -0.00466 0.00747
Na1 -0.00067 0.00039 -0.00030
Na2 0.00276 -0.00514 -0.00622
Na3 -0.00439 -0.00279 -0.00284
Na4 -0.00195 0.00810 0.00228
Na5 0.00018 0.00387 0.00201
Na6 0.00107 0.00086 -0.00111
Hg1 0.00220 -0.00007 0.00148
Hg2 0.00710 -0.00969 0.00243
Hg3 -0.00957 0.00151 -0.00144
Hg4 -0.00146 0.00312 -0.00197

O13 moved by -0.00038 0.00000 0.01500
H1 -0.00200 0.00208 0.00048
H2 0.00235 0.00108 -0.00298
N1 -0.00312 -0.00156 -0.00313
N2 0.00095 0.00082 -0.00620
N3 -0.02134 -0.01006 0.18105
N4 0.00009 0.00247 0.00614
N5 -0.00150 -0.00340 0.00935
N6 0.00105 0.00097 -0.00112
N7 -0.00057 0.00199 -0.00324
N8 0.00066 0.00119 -0.00188
N9 -0.00058 -0.00492 -0.00691
N10 0.00145 -0.00063 -0.00345
N11 -0.00057 0.00595 0.00469
N12 0.00163 -0.00284 0.00680
O1 -0.00058 0.00022 0.00174
O2 -0.00073 -0.00142 0.00606
O3 0.00766 0.01325 -0.00264
O4 -0.00006 0.00296 0.00075
O5 -0.00464 0.00130 0.00095
O6 0.00875 0.00427 -0.00954
O7 0.01396 -0.00141 -0.00955
O8 -0.00119 -0.00084 -0.00083
O9 -0.00119 -0.00024 0.00574
O10 0.00299 -0.00098 0.00179
O11 -0.00244 -0.00210 -0.00189
O12 0.03735 -0.09215 -0.00739
O13 0.05068 0.01272 -0.17961
O14 -0.00206 -0.00044 -0.00060
O15 -0.00026 0.00094 -0.00036
O16 0.00320 -0.00235 0.00221
O17 0.00024 -0.00080 -0.00271
O18 0.00040 -0.00425 -0.00165
O19 0.00212 0.00196 0.00464
O20 -0.01012 -0.00284 0.01087
O21 0.00351 0.00137 -0.00163
O22 0.00010 0.00714 0.00666
O23 0.00200 -0.00010 0.00332
O24 -0.00706 0.01206 0.00197
O25 -0.00448 0.00255 -0.00673
O26 -0.00144 -0.00553 0.00002
O27 0.00007 0.00150 0.00101
O28 -0.00217 -0.00117 -0.00053
O29 -0.00085 -0.00466 0.00396
O30 0.00188 -0.00512 -0.00059
O31 -0.00814 -0.01804 -0.00155
O32 0.00112 -0.00198 -0.00134
O33 -0.00329 0.00183 -0.00043
O34 -0.00130 -0.00118 0.00263
O35 0.00206 -0.00003 -0.00668
O36 0.00093 0.00224 0.00113
O37 -0.07131 0.09242 -0.00262
O38 0.00398 -0.00559 0.00564
Na1 -0.00039 0.00085 -0.00115
Na2 0.00070 0.00157 -0.00459
Na3 -0.00262 0.00010 -0.00039
Na4 -0.00066 -0.00174 0.00438
Na5 0.00048 0.00066 0.00019
Na6 0.00085 0.00031 -0.00158
Hg1 0.00216 -0.00151 0.00044
Hg2 0.00561 -0.00117 0.00037
Hg3 -0.00340 0.00045 0.00326
Hg4 -0.00091 0.00183 -0.00274

O13 moved by 0.00038 0.00000 -0.01500
H1 -0.00197 -0.00017 0.00405
H2 0.00162 0.00083 -0.00156
N1 -0.00194 0.00229 0.00151
N2 0.00289 0.00073 0.00155
N3 0.02145 0.02644 -0.19350
N4 -0.00375 -0.00084 -0.00139
N5 0.00520 -0.00308 0.00099
N6 0.00402 -0.00029 0.00279
N7 -0.00042 0.00096 0.00267
N8 0.00034 0.00176 0.00247
N9 -0.00313 -0.00159 -0.00341
N10 -0.00129 -0.00161 -0.00382
N11 -0.00141 0.00718 0.00781
N12 -0.00175 0.00050 0.00057
O1 -0.00115 0.00189 -0.00088
O2 0.00022 -0.00086 0.00227
O3 0.00757 0.01218 -0.00319
O4 0.00014 0.00172 -0.00079
O5 -0.00326 0.00055 0.00112
O6 0.00965 0.00505 -0.01115
O7 0.00472 -0.00457 -0.00992
O8 -0.00151 -0.00250 0.00245
O9 -0.00114 -0.00015 0.00368
O10 0.00275 -0.00168 0.00070
O11 -0.00020 -0.00030 0.00001
O12 -0.03741 0.10423 -0.00438
O13 -0.03495 -0.05006 0.18361
O14 0.00260 -0.00006 0.00409
O15 -0.00165 -0.00026 -0.00337
O16 -0.00062 0.00002 -0.00034
O17 0.00029 -0.00152 -0.00566
O18 0.00084 -0.00454 -0.00439
O19 0.00377 0.00295 0.00454
O20 -0.00848 -0.00318 0.00864
O21 0.00439 0.00049 -0.00046
O22 0.00047 0.00672 0.00434
O23 -0.00011 0.00081 0.00038
O24 -0.00818 0.01335 0.00385
O25 -0.00146 0.00245 -0.00247
O26 -0.00273 -0.00732 0.00346
O27 -0.00015 0.00320 -0.00099
O28 -0.00357 -0.00148 -0.00196
O29 -0.00039 -0.00413 0.00209
O30 0.00228 -0.00772 -0.00287
O31 -0.00717 -0.01846 -0.00246
O32 0.00158 -0.00144 -0.00033
O33 0.00560 -0.00414 -0.00238
O34 -0.00108 -0.00122 0.00026
O35 0.00024 -0.00037 -0.00277
O36 0.00080 -0.00017 -0.00202
O37 0.05392 -0.08400 0.02404
O38 -0.00475 0.00530 -0.00932
Na1 -0.00044 0.00060 0.00083
Na2 -0.00114 -0.00239 0.00144
Na3 0.00109 0.00061 0.00137
Na4 0.00119 0.00077 -0.00154
Na5 0.00035 0.00078 0.00012
Na6 0.00072 0.00038 0.00064
Hg1 0.00235 0.00010 0.00086
Hg2 -0.00422 0.00507 0.00111
Hg3 -0.00089 -0.00191 -0.00457
Hg4 -0.00072 0.00213 0.00156

O14 moved by 0.01500 0.00000 -0.00002
H1 -0.00100 0.00101 0.00147
H2 0.00189 0.00084 -0.00288
N1 -0.00348 0.00028 -0.00178
N2 0.00299 0.00021 -0.00124
N3 -0.00428 0.00976 0.00363
N4 0.21027 0.06903 0.10928
N5 0.00117 -0.00496 0.00567
N6 0.00222 0.00025 0.00062
N7 -0.00024 0.00118 -0.00267
N8 0.00063 0.00162 -0.00110
N9 -0.00201 -0.00265 -0.00527
N10 0.00419 0.00111 -0.00354
N11 -0.00232 0.00284 0.00581
N12 0.00134 0.00191 0.00053
O1 -0.00082 0.00115 0.00061
O2 -0.00064 -0.00261 0.00619
O3 0.00741 0.01262 -0.00257
O4 -0.00014 0.00253 0.00041
O5 -0.00589 0.00338 -0.00022
O6 0.01008 0.00556 -0.01052
O7 0.00967 -0.00257 -0.00984
O8 0.00275 -0.00566 0.00559
O9 -0.00126 -0.00007 0.00438
O10 0.00343 -0.00143 0.00173
O11 0.06234 0.07557 0.09165
O12 0.00235 0.00781 -0.00914
O13 0.01116 -0.02221 -0.00022
O14 -0.27900 -0.12940 -0.14057
O15 -0.00046 0.00045 -0.00117
O16 0.00068 -0.00089 0.00072
O17 0.00019 -0.00099 -0.00324
O18 0.00040 -0.00416 -0.00216
O19 0.00060 0.00051 0.00318
O20 -0.00916 -0.00326 0.00996
O21 0.00693 -0.00387 0.00176
O22 0.00021 0.00860 0.00699
O23 0.00123 0.00027 0.00190
O24 -0.00861 0.01405 0.00284
O25 -0.00190 0.00150 -0.00301
O26 -0.00219 -0.00526 0.00106
O27 0.00006 0.00174 0.00107
O28 -0.00262 -0.00123 -0.00124
O29 -0.00109 -0.00461 0.00382
O30 0.00195 -0.00670 -0.00176
O31 -0.00474 -0.01377 0.00240
O32 -0.00004 -0.00237 -0.00072
O33 0.00042 0.00211 -0.00053
O34 0.00070 -0.00159 0.00264
O35 -0.04686 -0.01029 -0.03845
O36 0.00122 0.00118 -0.00008
O37 0.00245 0.00004 0.00492
O38 -0.00047 0.00014 -0.00282
Na1 -0.00041 0.00090 -0.00072
Na2 -0.00086 -0.00032 -0.00157
Na3 -0.00081 0.00098 0.00076
Na4 0.00824 0.00337 -0.00185
Na5 -0.00021 0.00056 -0.00011
Na6 0.00047 0.00024 -0.00097
Hg1 0.02420 -0.00265 -0.02483
Hg2 -0.00306 0.00102 -0.00568
Hg3 0.00073 -0.00446 0.00265
Hg4 -0.00001 0.00163 -0.00178

O14 moved by -0.01500 0.00000 0.00002
H1 -0.00297 0.00090 0.00305
H2 0.00209 0.00107 -0.00166
N1 -0.00156 0.00042 0.00016
N2 0.00079 0.00137 -0.00347
N3 0.00626 0.00339 -0.01625
N4 -0.21358 -0.06490 -0.09907
N5 0.00254 -0.00154 0.00466
N6 0.00280 0.00040 0.00102
N7 -0.00075 0.00175 0.00205
N8 0.00036 0.00134 0.00170
N9 -0.00169 -0.00383 -0.00504
N10 -0.00427 -0.00339 -0.00373
N11 0.00031 0.01033 0.00671
N12 -0.00138 -0.00416 0.00675
O1 -0.00090 0.00097 0.00025
O2 0.00011 0.00025 0.00220
O3 0.00780 0.01280 -0.00324
O4 0.00022 0.00214 -0.00045
O5 -0.00193 -0.00160 0.00233
O6 0.00830 0.00373 -0.01016
O7 0.00894 -0.00345 -0.00966
O8 -0.00542 0.00223 -0.00387
O9 -0.00108 -0.00032 0.00508
O10 0.00230 -0.00123 0.00075
O11 -0.06353 -0.07505 -0.09048
O12 -0.00290 0.00601 -0.00182
O13 0.00415 -0.01426 0.00426
O14 0.27814 0.12479 0.13749
O15 -0.00145 0.00025 -0.00255
O16 0.00192 -0.00144 0.00116
O17 0.00034 -0.00133 -0.00513
O18 0.00083 -0.00462 -0.00386
O19 0.00537 0.00447 0.00601
O20 -0.00945 -0.00277 0.00955
O21 0.00099 0.00557 -0.00376
O22 0.00037 0.00522 0.00399
O23 0.00069 0.00042 0.00182
O24 -0.00663 0.01138 0.00298
O25 -0.00404 0.00343 -0.00617
O26 -0.00197 -0.00760 0.00242
O27 -0.00014 0.00294 -0.00102
O28 -0.00309 -0.00140 -0.00125
O29 -0.00016 -0.00418 0.00222
O30 0.00221 -0.00616 -0.00173
O31 -0.01062 -0.02277 -0.00646
O32 0.00279 -0.00104 -0.00098
O33 0.00196 -0.00442 -0.00234
O34 -0.00304 -0.00081 0.00033
O35 0.04937 0.00952 0.02782
O36 0.00050 0.00091 -0.00080
O37 -0.02121 0.00941 0.01578
O38 -0.00012 -0.00065 -0.00071
Na1 -0.00043 0.00055 0.00041
Na2 0.00036 -0.00054 -0.00124
Na3 -0.00083 -0.00025 0.00021
Na4 -0.00865 -0.00487 0.00503
Na5 0.00105 0.00088 0.00042
Na6 0.00111 0.00045 0.00003
Hg1 -0.01902 0.00099 0.02481
Hg2 0.00469 0.00296 0.00677
Hg3 -0.00522 0.00301 -0.00391
Hg4 -0.00164 0.00231 0.00061

O14 moved by 0.00000 0.01500 0.00000
H1 -0.00137 0.00098 0.00152
H2 0.00365 0.00150 -0.00280
N1 -0.00332 -0.00028 -0.00215
N2 0.00510 -0.00105 -0.00154
N3 -0.00092 0.00649 -0.00422
N4 0.05186 0.16688 0.09281
N5 0.00181 -0.00654 0.00562
N6 0.00233 0.00105 -0.00012
N7 0.00022 0.00106 -0.00523
N8 0.00064 0.00129 -0.00155
N9 -0.00096 -0.00220 -0.00590
N10 0.00271 0.00169 -0.00274
N11 -0.00223 0.00203 0.00510
N12 0.00193 -0.00084 0.00594
O1 -0.00068 0.00055 0.00116
O2 -0.00023 -0.00256 0.00814
O3 0.00749 0.01206 -0.00259
O4 -0.00007 0.00283 0.00065
O5 -0.00444 0.00317 -0.00186
O6 0.00962 0.00564 -0.01041
O7 0.00959 -0.00229 -0.01003
O8 -0.00614 0.00037 -0.00338
O9 -0.00207 0.00016 0.00498
O10 0.00328 -0.00114 0.00179
O11 0.07701 0.01728 0.06705
O12 0.00118 0.00732 -0.00657
O13 0.00897 -0.01768 0.00186
O14 -0.12831 -0.15873 -0.14788
O15 -0.00044 0.00059 -0.00099
O16 -0.00025 0.00125 0.00093
O17 0.00026 -0.00076 -0.00296
O18 -0.00017 -0.00380 -0.00111
O19 0.00260 0.00145 0.00462
O20 -0.00964 -0.00330 0.01034
O21 -0.00490 0.00861 -0.00492
O22 0.00004 0.00885 0.00710
O23 0.00133 0.00005 0.00239
O24 -0.00820 0.01412 0.00305
O25 -0.00613 0.00368 -0.00772
O26 -0.00212 -0.00469 0.00072
O27 -0.00012 0.00111 0.00171
O28 -0.00285 -0.00143 -0.00049
O29 -0.00095 -0.00451 0.00380
O30 0.00188 -0.00674 -0.00177
O31 -0.00302 -0.01386 0.00352
O32 0.00175 -0.00112 -0.00353
O33 0.00015 0.00269 -0.00143
O34 -0.00246 -0.00114 0.00646
O35 -0.00177 -0.04317 -0.00153
O36 0.00112 0.00150 0.00027
O37 -0.01210 0.00438 0.00924
O38 -0.00069 0.00089 -0.00301
Na1 -0.00066 0.00125 -0.00059
Na2 -0.00014 -0.00106 -0.00084
Na3 -0.00035 -0.00021 -0.00059
Na4 0.00582 0.00476 0.00035
Na5 -0.00005 0.00048 0.00076
Na6 0.00060 0.00023 -0.00125
Hg1 0.00968 0.00041 -0.00236
Hg2 -0.00208 -0.00095 -0.00664
Hg3 -0.00169 -0.00896 0.00139
Hg4 -0.00110 0.00034 -0.00259

O14 moved by 0.00000 -0.01500 0.00000
H1 -0.00261 0.00093 0.00302
H2 0.00032 0.00042 -0.00173
N1 -0.00172 0.00098 0.00054
N2 -0.00138 0.00265 -0.00318
N3 0.00291 0.00666 -0.00837
N4 -0.05418 -0.16598 -0.08512
N5 0.00190 0.00009 0.00469
N6 0.00271 -0.00039 0.00177
N7 -0.00122 0.00188 0.00466
N8 0.00035 0.00167 0.00218
N9 -0.00276 -0.00431 -0.00441
N10 -0.00258 -0.00385 -0.00462
N11 0.00024 0.01109 0.00743
N12 -0.00213 -0.00148 0.00137
O1 -0.00104 0.00156 -0.00031
O2 -0.00031 0.00023 0.00021
O3 0.00774 0.01338 -0.00323
O4 0.00015 0.00184 -0.00070
O5 -0.00343 -0.00126 0.00386
O6 0.00878 0.00365 -0.01027
O7 0.00902 -0.00375 -0.00948
O8 0.00342 -0.00373 0.00504
O9 -0.00026 -0.00055 0.00447
O10 0.00245 -0.00151 0.00069
O11 -0.07794 -0.02018 -0.06752
O12 -0.00172 0.00652 -0.00440
O13 0.00632 -0.01882 0.00217
O14 0.12625 0.15999 0.14802
O15 -0.00148 0.00010 -0.00275
O16 0.00288 -0.00362 0.00095
O17 0.00027 -0.00157 -0.00543
O18 0.00141 -0.00498 -0.00494
O19 0.00333 0.00349 0.00460
O20 -0.00896 -0.00272 0.00916
O21 0.01309 -0.00698 0.00295
O22 0.00053 0.00500 0.00389
O23 0.00058 0.00065 0.00133
O24 -0.00702 0.01125 0.00277
O25 0.00027 0.00126 -0.00144
O26 -0.00203 -0.00820 0.00278
O27 0.00004 0.00358 -0.00168
O28 -0.00287 -0.00121 -0.00201
O29 -0.00029 -0.00428 0.00223
O30 0.00227 -0.00611 -0.00171
O31 -0.01232 -0.02267 -0.00761
O32 0.00100 -0.00222 0.00182
O33 0.00224 -0.00508 -0.00147
O34 0.00006 -0.00125 -0.00362
O35 0.00406 0.04239 -0.00907
O36 0.00059 0.00059 -0.00115
O37 -0.00639 0.00492 0.01149
O38 0.00010 -0.00141 -0.00050
Na1 -0.00018 0.00019 0.00029
Na2 -0.00037 0.00020 -0.00198
Na3 -0.00129 0.00093 0.00157
Na4 -0.00563 -0.00566 0.00254
Na5 0.00089 0.00097 -0.00045
Na6 0.00098 0.00046 0.00031
Hg1 -0.00544 -0.00187 0.00386
Hg2 0.00375 0.00491 0.00779
Hg3 -0.00282 0.00759 -0.00273
Hg4 -0.00054 0.00364 0.00143

O14 moved by -0.00038 0.00000 0.01500
H1 -0.00127 0.00086 0.00115
H2 0.00568 0.00237 -0.00363
N1 -0.00431 -0.00150 -0.00438
N2 0.00779 -0.00175 -0.00092
N3 -0.00304 0.00614 0.00488
N4 0.07576 0.08980 0.43734
N5 0.00355 -0.00664 0.00368
N6 0.00253 0.00431 -0.00340
N7 0.00061 0.00134 -0.01022
N8 0.00084 -0.00033 -0.00595
N9 -0.00004 -0.00413 -0.00763
N10 -0.01208 0.00375 0.00242
N11 -0.00447 -0.00148 0.00651
N12 -0.00566 -0.00833 0.01457
O1 -0.00050 -0.00155 0.00330
O2 0.00075 -0.00231 0.01077
O3 0.00781 0.01230 -0.00261
O4 0.00019 0.00471 0.00242
O5 0.00340 -0.01010 0.00307
O6 0.01046 0.00634 -0.01172
O7 0.00827 -0.00203 -0.00894
O8 -0.00869 0.00517 -0.01214
O9 -0.00264 0.00028 0.00508
O10 0.00363 -0.00101 0.00252
O11 0.07242 0.05187 0.00193
O12 0.00009 0.00917 -0.01085
O13 0.01033 -0.01931 -0.00023
O14 -0.14387 -0.15486 -0.64321
O15 0.00025 0.00086 0.00047
O16 -0.00179 0.00231 0.00090
O17 0.00022 0.00024 0.00024
O18 -0.00104 -0.00312 0.00109
O19 0.00356 0.00022 0.00382
O20 -0.01013 -0.00288 0.01162
O21 0.00589 0.00436 -0.00490
O22 0.00047 0.01006 0.00829
O23 0.00153 -0.00082 0.00452
O24 -0.00906 0.01570 0.00288
O25 -0.00501 0.00588 -0.01043
O26 -0.00245 -0.00456 0.00027
O27 -0.00044 0.00040 0.00278
O28 -0.00337 -0.00239 0.00196
O29 -0.00110 -0.00462 0.00532
O30 0.00136 -0.00554 -0.00091
O31 0.00021 -0.00916 0.00547
O32 0.00200 -0.00458 -0.00668
O33 0.00107 0.00194 -0.00058
O34 -0.00315 0.00128 0.01433
O35 0.00111 0.02061 0.18642
O36 0.00113 0.00239 0.00166
O37 -0.00590 0.00355 0.00385
O38 -0.00134 0.00098 -0.00392
Na1 -0.00102 0.00140 -0.00293
Na2 -0.00102 -0.00074 -0.00052
Na3 0.00561 -0.00321 -0.00519
Na4 -0.00309 -0.00185 0.00972
Na5 0.00005 0.00051 0.00076
Na6 0.00070 0.00023 -0.00255
Hg1 0.00599 -0.00133 0.00372
Hg2 -0.00572 -0.00153 -0.00685
Hg3 -0.00050 -0.00768 0.00773
Hg4 -0.00254 -0.00194 -0.00620

O14 moved by 0.00038 0.00000 -0.01500
H1 -0.00272 0.00105 0.00341
H2 -0.00173 -0.00046 -0.00094
N1 -0.00073 0.00218 0.00275
N2 -0.00410 0.00336 -0.00383
N3 0.00490 0.00707 -0.01713
N4 -0.05950 -0.07066 -0.38652
N5 0.00015 0.00011 0.00664
N6 0.00258 -0.00355 0.00502
N7 -0.00160 0.00164 0.00961
N8 0.00015 0.00325 0.00655
N9 -0.00361 -0.00231 -0.00273
N10 0.01234 -0.00598 -0.00989
N11 0.00249 0.01457 0.00592
N12 0.00579 0.00624 -0.00747
O1 -0.00123 0.00361 -0.00242
O2 -0.00125 0.00002 -0.00242
O3 0.00733 0.01314 -0.00315
O4 -0.00011 0.00000 -0.00245
O5 -0.01138 0.01220 -0.00105
O6 0.00793 0.00297 -0.00892
O7 0.01034 -0.00398 -0.01059
O8 0.00616 -0.00874 0.01406
O9 0.00032 -0.00067 0.00438
O10 0.00210 -0.00163 -0.00004
O11 -0.07450 -0.05383 -0.00477
O12 -0.00065 0.00471 -0.00027
O13 0.00503 -0.01729 0.00420
O14 0.12246 0.13524 0.59393
O15 -0.00216 -0.00017 -0.00419
O16 0.00444 -0.00473 0.00098
O17 0.00030 -0.00254 -0.00859
O18 0.00228 -0.00565 -0.00712
O19 0.00233 0.00476 0.00533
O20 -0.00850 -0.00316 0.00792
O21 0.00174 -0.00240 0.00285
O22 0.00009 0.00381 0.00276
O23 0.00035 0.00150 -0.00080
O24 -0.00619 0.00976 0.00294
O25 -0.00097 -0.00098 0.00126
O26 -0.00170 -0.00824 0.00318
O27 0.00036 0.00428 -0.00275
O28 -0.00241 -0.00028 -0.00443
O29 -0.00012 -0.00415 0.00070
O30 0.00277 -0.00734 -0.00256
O31 -0.01568 -0.02745 -0.00967
O32 0.00068 0.00121 0.00510
O33 0.00135 -0.00437 -0.00234
O34 0.00073 -0.00374 -0.01168
O35 0.00178 -0.01965 -0.18695
O36 0.00058 -0.00028 -0.00253
O37 -0.01225 0.00566 0.01673
O38 0.00077 -0.00151 0.00045
Na1 0.00020 0.00005 0.00260
Na2 0.00051 -0.00011 -0.00233
Na3 -0.00708 0.00384 0.00609
Na4 0.00348 0.00090 -0.00690
Na5 0.00080 0.00095 -0.00042
Na6 0.00088 0.00046 0.00159
Hg1 -0.00050 -0.00030 -0.00318
Hg2 0.00729 0.00546 0.00810
Hg3 -0.00400 0.00625 -0.00903
Hg4 0.00094 0.00595 0.00496

O15 moved by 0.01500 0.00000 -0.00002
H1 -0.00402 0.00137 0.00331
H2 0.00125 0.00086 -0.00128
N1 0.31341 0.02717 0.20229
N2 0.00045 0.00158 -0.00282
N3 0.00189 0.00739 -0.00897
N4 -0.00336 -0.00011 0.00102
N5 0.00210 -0.00301 0.00470
N6 0.00453 -0.00214 0.00607
N7 -0.00094 0.00199 0.00072
N8 -0.00322 -0.00521 0.00924
N9 0.00031 -0.00216 -0.00679
N10 -0.00216 -0.00347 -0.00671
N11 0.00040 0.00505 0.00331
N12 0.00064 -0.00019 0.00216
O1 -0.00150 0.00500 -0.00263
O2 -0.00016 -0.00111 0.00366
O3 0.00656 0.01161 -0.00252
O4 0.00436 0.00451 -0.00152
O5 -0.00280 0.00103 0.00148
O6 0.00830 0.00478 -0.00861
O7 0.00780 -0.00363 -0.00983
O8 -0.00160 -0.00224 0.00205
O9 -0.00082 -0.00041 0.00444
O10 0.09508 -0.03110 0.10871
O11 -0.00029 -0.00046 -0.00017
O12 -0.00056 0.00655 -0.00343
O13 0.00738 -0.01830 0.00270
O14 0.00079 0.00026 0.00297
O15 -0.39242 -0.01764 -0.34074
O16 0.00236 -0.00167 0.00134
O17 0.00952 0.00119 -0.00790
O18 0.00151 -0.00505 -0.00413
O19 0.00494 0.00322 0.00740
O20 -0.01108 -0.00406 0.01047
O21 0.00342 0.00034 -0.00063
O22 0.00036 0.00933 0.00911
O23 -0.00119 0.00172 -0.00091
O24 -0.00760 0.01276 0.00310
O25 -0.00284 0.00206 -0.00380
O26 -0.00215 -0.00693 0.00253
O27 0.00033 0.00177 -0.00038
O28 -0.00270 -0.00065 -0.00269
O29 0.00034 -0.00078 -0.00109
O30 0.00145 -0.00658 -0.00119
O31 -0.00732 -0.01673 -0.00094
O32 0.00153 -0.00048 0.00120
O33 0.00443 -0.00240 0.00282
O34 -0.00034 -0.00146 0.00143
O35 0.00135 -0.00003 -0.00426
O36 -0.03623 0.02950 0.03020
O37 -0.00998 0.00475 0.01188
O38 -0.00002 -0.00063 -0.00118
Na1 0.00376 -0.00306 0.00008
Na2 0.00047 -0.00021 -0.00332
Na3 0.00154 0.00012 0.00126
Na4 0.00033 -0.00076 0.00077
Na5 0.00193 0.00456 -0.00264
Na6 0.00796 -0.00396 0.00115
Hg1 0.00215 -0.00039 -0.00093
Hg2 -0.00327 -0.00247 -0.00630
Hg3 -0.00338 -0.00062 -0.00399
Hg4 -0.00293 -0.00035 -0.00127

O15 moved by -0.01500 0.00000 0.00002
H1 0.00005 0.00053 0.00125
H2 0.00272 0.00105 -0.00325
N1 -0.33195 -0.03174 -0.22676
N2 0.00328 0.00002 -0.00185
N3 0.00007 0.00580 -0.00356
N4 -0.00039 0.00171 0.00370
N5 0.00160 -0.00349 0.00563
N6 0.00052 0.00284 -0.00443
N7 -0.00004 0.00090 -0.00131
N8 0.00434 0.00805 -0.00876
N9 -0.00402 -0.00434 -0.00352
N10 0.00225 0.00119 -0.00058
N11 -0.00237 0.00814 0.00923
N12 -0.00076 -0.00208 0.00514
O1 -0.00023 -0.00291 0.00352
O2 -0.00034 -0.00117 0.00469
O3 0.00867 0.01382 -0.00330
O4 -0.00415 0.00025 0.00148
O5 -0.00506 0.00081 0.00060
O6 0.01009 0.00453 -0.01207
O7 0.01082 -0.00239 -0.00971
O8 -0.00112 -0.00115 -0.00039
O9 -0.00150 0.00002 0.00498
O10 -0.09216 0.02969 -0.11100
O11 -0.00232 -0.00190 -0.00171
O12 -0.00001 0.00730 -0.00755
O13 0.00794 -0.01824 0.00132
O14 -0.00020 -0.00078 0.00054
O15 0.40490 0.02209 0.36373
O16 0.00027 -0.00070 0.00053
O17 -0.00879 -0.00344 -0.00041
O18 -0.00026 -0.00370 -0.00189
O19 0.00100 0.00171 0.00181
O20 -0.00753 -0.00196 0.00904
O21 0.00447 0.00151 -0.00145
O22 0.00019 0.00452 0.00189
O23 0.00309 -0.00101 0.00463
O24 -0.00763 0.01266 0.00271
O25 -0.00308 0.00288 -0.00540
O26 -0.00200 -0.00591 0.00094
O27 -0.00042 0.00295 0.00040
O28 -0.00304 -0.00201 0.00020
O29 -0.00160 -0.00798 0.00715
O30 0.00270 -0.00627 -0.00229
O31 -0.00799 -0.01979 -0.00307
O32 0.00121 -0.00291 -0.00287
O33 -0.00205 0.00001 -0.00579
O34 -0.00204 -0.00094 0.00147
O35 0.00098 -0.00036 -0.00520
O36 0.03917 -0.02692 -0.03032
O37 -0.00841 0.00454 0.00881
O38 -0.00056 0.00012 -0.00236
Na1 -0.00421 0.00395 -0.00024
Na2 -0.00096 -0.00065 0.00049
Na3 -0.00308 0.00058 -0.00032
Na4 0.00018 -0.00011 0.00206
Na5 -0.00110 -0.00316 0.00298
Na6 -0.00642 0.00484 -0.00207
Hg1 0.00234 -0.00102 0.00223
Hg2 0.00480 0.00653 0.00746
Hg3 -0.00113 -0.00079 0.00273
Hg4 0.00129 0.00431 0.00007

O15 moved by 0.00000 0.01500 0.00000
H1 -0.00214 0.00086 0.00341
H2 0.00166 0.00091 -0.00189
N1 0.02830 0.18726 0.07783
N2 0.00233 0.00046 -0.00453
N3 0.00116 0.00909 -0.00901
N4 -0.00212 0.00057 0.00161
N5 0.00203 -0.00282 0.00489
N6 0.00288 -0.00456 0.00572
N7 -0.00079 -0.00136 0.00334
N8 0.00046 0.00391 0.00466
N9 -0.00525 -0.00438 -0.00241
N10 -0.00017 -0.00152 -0.00420
N11 -0.00008 0.00443 0.00401
N12 -0.00027 -0.00114 0.00341
O1 -0.00001 0.00745 -0.00403
O2 0.00100 0.00152 0.00172
O3 0.00899 0.01451 -0.00337
O4 -0.00109 0.00088 -0.00035
O5 -0.00378 0.00087 0.00113
O6 0.00871 0.00480 -0.00935
O7 0.00861 -0.00375 -0.00963
O8 -0.00134 -0.00160 0.00095
O9 -0.00190 -0.00006 0.00627
O10 -0.04750 -0.04065 -0.04559
O11 -0.00108 -0.00123 -0.00070
O12 -0.00051 0.00636 -0.00220
O13 0.00792 -0.01910 0.00261
O14 0.00040 -0.00001 0.00228
O15 -0.02115 -0.20509 -0.14176
O16 0.00096 -0.00065 0.00142
O17 0.00403 -0.00124 -0.00652
O18 0.00112 -0.00383 -0.00373
O19 0.00317 0.00237 0.00511
O20 -0.00736 0.00072 0.00683
O21 0.00407 0.00103 -0.00097
O22 0.00110 0.00926 0.00921
O23 -0.00043 0.00225 -0.00036
O24 -0.00777 0.01228 0.00298
O25 -0.00286 0.00248 -0.00443
O26 -0.00226 -0.00678 0.00216
O27 -0.00066 0.00438 -0.00148
O28 -0.00158 0.00166 -0.00183
O29 -0.00107 -0.00466 0.00216
O30 0.00281 -0.00641 -0.00252
O31 -0.00751 -0.01699 -0.00155
O32 0.00130 -0.00158 -0.00048
O33 0.00216 -0.00177 -0.00247
O34 -0.00086 -0.00064 0.00137
O35 0.00107 -0.00011 -0.00434
O36 0.04977 0.03179 0.11042
O37 -0.00987 0.00431 0.01175
O38 -0.00022 -0.00056 -0.00059
Na1 -0.00550 0.00936 -0.00073
Na2 -0.00018 0.00022 -0.00211
Na3 0.00222 -0.00036 -0.00067
Na4 0.00037 -0.00086 0.00108
Na5 0.00064 0.00046 0.00099
Na6 -0.00181 0.00528 -0.00089
Hg1 0.00183 -0.00097 0.00031
Hg2 -0.00767 0.00330 -0.00229
Hg3 -0.00223 -0.00049 -0.00138
Hg4 -0.00206 0.00015 -0.00129

O15 moved by 0.00000 -0.01500 0.00000
H1 -0.00186 0.00106 0.00113
H2 0.00231 0.00100 -0.00263
N1 -0.03236 -0.18494 -0.07871
N2 0.00143 0.00113 -0.00021
N3 0.00082 0.00407 -0.00351
N4 -0.00164 0.00101 0.00309
N5 0.00169 -0.00367 0.00540
N6 0.00219 0.00522 -0.00402
N7 -0.00020 0.00429 -0.00400
N8 0.00052 -0.00092 -0.00390
N9 0.00153 -0.00209 -0.00789
N10 0.00023 -0.00077 -0.00313
N11 -0.00190 0.00872 0.00847
N12 0.00016 -0.00110 0.00385
O1 -0.00169 -0.00517 0.00479
O2 -0.00155 -0.00388 0.00667
O3 0.00622 0.01090 -0.00245
O4 0.00113 0.00377 0.00030
O5 -0.00408 0.00097 0.00095
O6 0.00968 0.00450 -0.01133
O7 0.00998 -0.00228 -0.00988
O8 -0.00138 -0.00181 0.00072
O9 -0.00044 -0.00033 0.00320
O10 0.05345 0.03726 0.04862
O11 -0.00152 -0.00111 -0.00116
O12 -0.00005 0.00747 -0.00881
O13 0.00739 -0.01743 0.00140
O14 0.00020 -0.00050 0.00124
O15 0.01883 0.20435 0.13936
O16 0.00165 -0.00170 0.00046
O17 -0.00341 -0.00110 -0.00194
O18 0.00013 -0.00493 -0.00229
O19 0.00278 0.00257 0.00412
O20 -0.01125 -0.00687 0.01272
O21 0.00381 0.00081 -0.00110
O22 -0.00050 0.00464 0.00185
O23 0.00231 -0.00153 0.00406
O24 -0.00746 0.01314 0.00285
O25 -0.00306 0.00245 -0.00475
O26 -0.00190 -0.00608 0.00133
O27 0.00058 0.00029 0.00153
O28 -0.00413 -0.00426 -0.00067
O29 -0.00016 -0.00411 0.00383
O30 0.00134 -0.00646 -0.00095
O31 -0.00779 -0.01953 -0.00246
O32 0.00143 -0.00180 -0.00117
O33 0.00023 -0.00060 -0.00040
O34 -0.00152 -0.00176 0.00151
O35 0.00127 -0.00028 -0.00511
O36 -0.04900 -0.02971 -0.11415
O37 -0.00852 0.00500 0.00894
O38 -0.00037 0.00005 -0.00291
Na1 0.00509 -0.00819 0.00059
Na2 -0.00031 -0.00108 -0.00076
Na3 -0.00377 0.00104 0.00158
Na4 0.00013 -0.00001 0.00174
Na5 0.00022 0.00105 -0.00072
Na6 0.00297 -0.00383 0.00014
Hg1 0.00268 -0.00043 0.00098
Hg2 0.00935 0.00063 0.00342
Hg3 -0.00228 -0.00092 0.00005
Hg4 0.00040 0.00380 0.00011

O15 moved by -0.00038 0.00000 0.01500
H1 -0.00320 0.00117 0.00301
H2 0.00108 0.00073 -0.00030
N1 0.19172 0.07391 0.39732
N2 0.00253 0.00056 -0.00768
N3 0.00231 0.00911 -0.01192
N4 -0.00329 -0.00027 -0.00087
N5 0.00319 -0.00192 0.00323
N6 0.00472 -0.00374 0.00645
N7 -0.00056 -0.00139 0.00415
N8 -0.00228 0.00214 0.01062
N9 0.00063 0.00196 -0.00625
N10 -0.00316 -0.00470 -0.00778
N11 0.00117 0.00424 0.00172
N12 0.00073 0.00047 0.00100
O1 -0.00094 0.00319 -0.00270
O2 0.00157 0.00184 0.00127
O3 0.00526 0.01009 -0.00261
O4 -0.00042 0.00043 -0.00221
O5 -0.00215 0.00092 0.00160
O6 0.00831 0.00483 -0.00829
O7 0.00792 -0.00382 -0.00936
O8 -0.00163 -0.00266 0.00295
O9 -0.00306 0.00037 0.00842
O10 0.08723 -0.02533 0.02110
O11 -0.00019 -0.00059 0.00038
O12 -0.00114 0.00579 -0.00081
O13 0.00745 -0.01895 0.00348
O14 0.00097 0.00060 0.00407
O15 -0.32682 -0.13304 -0.50550
O16 0.00011 -0.00012 0.00204
O17 0.00412 -0.00099 -0.00954
O18 0.00276 -0.00313 -0.00479
O19 0.00609 0.00358 0.00863
O20 -0.01072 -0.00780 0.01040
O21 0.00333 0.00037 -0.00027
O22 0.00206 0.01114 0.01131
O23 -0.00175 0.00250 -0.00069
O24 -0.00793 0.01250 0.00366
O25 -0.00256 0.00183 -0.00317
O26 -0.00244 -0.00746 0.00304
O27 -0.00091 0.00426 -0.00201
O28 -0.00332 -0.00042 -0.00282
O29 0.00065 -0.00270 -0.00043
O30 0.00103 -0.00944 0.00007
O31 -0.00712 -0.01584 -0.00056
O32 0.00153 0.00004 0.00222
O33 0.00391 -0.00297 0.00221
O34 -0.00058 -0.00145 -0.00027
O35 0.00094 -0.00009 -0.00311
O36 0.04998 0.08618 0.08496
O37 -0.01051 0.00463 0.01347
O38 -0.00026 -0.00078 0.00089
Na1 -0.00296 0.00215 0.00259
Na2 -0.00004 -0.00010 -0.00647
Na3 0.00289 -0.00069 -0.00128
Na4 0.00027 -0.00100 0.00007
Na5 0.00146 0.00279 -0.00206
Na6 0.00352 -0.00258 0.00378
Hg1 0.00330 -0.00021 -0.00145
Hg2 -0.00907 -0.00050 -0.01123
Hg3 -0.00293 -0.00041 -0.00585
Hg4 -0.00281 0.00081 0.00217

O15 moved by 0.00038 0.00000 -0.01500
H1 -0.00077 0.00074 0.00153
H2 0.00291 0.00118 -0.00425
N1 -0.22683 -0.08382 -0.43078
N2 0.00123 0.00104 0.00294
N3 -0.00035 0.00401 -0.00054
N4 -0.00046 0.00187 0.00560
N5 0.00057 -0.00459 0.00705
N6 0.00029 0.00449 -0.00490
N7 -0.00045 0.00442 -0.00479
N8 0.00337 0.00089 -0.00999
N9 -0.00437 -0.00841 -0.00403
N10 0.00331 0.00245 0.00053
N11 -0.00315 0.00895 0.01087
N12 -0.00084 -0.00273 0.00629
O1 -0.00078 -0.00114 0.00362
O2 -0.00213 -0.00422 0.00713
O3 0.00998 0.01533 -0.00322
O4 0.00045 0.00420 0.00217
O5 -0.00574 0.00093 0.00047
O6 0.01008 0.00447 -0.01240
O7 0.01067 -0.00220 -0.01010
O8 -0.00110 -0.00074 -0.00129
O9 0.00071 -0.00074 0.00107
O10 -0.08326 0.02284 -0.01812
O11 -0.00243 -0.00176 -0.00226
O12 0.00059 0.00807 -0.01025
O13 0.00786 -0.01756 0.00052
O14 -0.00039 -0.00112 -0.00056
O15 0.35903 0.14740 0.53526
O16 0.00249 -0.00222 -0.00016
O17 -0.00360 -0.00134 0.00114
O18 -0.00156 -0.00569 -0.00123
O19 -0.00018 0.00134 0.00056
O20 -0.00786 0.00177 0.00908
O21 0.00455 0.00147 -0.00181
O22 -0.00143 0.00275 -0.00029
O23 0.00370 -0.00184 0.00445
O24 -0.00731 0.01294 0.00217
O25 -0.00337 0.00311 -0.00602
O26 -0.00174 -0.00540 0.00045
O27 0.00085 0.00038 0.00208
O28 -0.00241 -0.00224 0.00036
O29 -0.00190 -0.00609 0.00646
O30 0.00312 -0.00345 -0.00354
O31 -0.00820 -0.02070 -0.00347
O32 0.00119 -0.00344 -0.00390
O33 -0.00152 0.00058 -0.00511
O34 -0.00183 -0.00095 0.00317
O35 0.00140 -0.00030 -0.00636
O36 -0.05070 -0.08726 -0.08826
O37 -0.00787 0.00468 0.00718
O38 -0.00033 0.00026 -0.00440
Na1 0.00222 -0.00078 -0.00289
Na2 -0.00048 -0.00076 0.00365
Na3 -0.00450 0.00137 0.00221
Na4 0.00024 0.00014 0.00276
Na5 -0.00064 -0.00132 0.00237
Na6 -0.00200 0.00338 -0.00472
Hg1 0.00120 -0.00120 0.00275
Hg2 0.01083 0.00442 0.01254
Hg3 -0.00156 -0.00099 0.00456
Hg4 0.00119 0.00317 -0.00336

O18 moved by 0.01500 0.00000 -0.00002
H1 -0.00146 0.00126 0.00198
H2 0.00107 0.00133 0.00785
N1 -0.00180 -0.00343 -0.00527
N2 0.00370 -0.00008 -0.00246
N3 0.00093 0.00587 -0.00519
N4 -0.00052 0.00153 0.00428
N5 0.00158 -0.00320 0.00531
N6 0.00022 -0.00166 0.00006
N7 0.14650 -0.06507 -0.05801
N8 0.00243 0.00700 0.00006
N9 0.00057 -0.00415 -0.00652
N10 -0.00106 -0.00054 -0.00277
N11 -0.00142 0.00583 0.00644
N12 -0.00084 -0.00195 0.00502
O1 0.00032 0.00211 0.00041
O2 -0.03362 -0.01374 -0.02995
O3 0.00705 0.01328 -0.00215
O4 0.00268 -0.00350 -0.00008
O5 -0.00326 0.00021 0.00076
O6 0.00952 0.00501 -0.01081
O7 0.00960 -0.00293 -0.00983
O8 -0.00104 -0.00136 0.00019
O9 -0.00174 -0.00005 0.00512
O10 0.00249 -0.00112 0.00165
O11 -0.00215 -0.00150 -0.00166
O12 0.00021 0.00731 -0.00639
O13 0.00765 -0.01807 0.00179
O14 0.00008 -0.00104 0.00010
O15 -0.00007 0.00085 0.00034
O16 0.00022 -0.00005 0.00050
O17 0.00024 -0.00180 -0.00445
O18 -0.09932 0.11086 0.10298
O19 0.00321 0.00219 0.00437
O20 -0.00922 -0.00346 0.01245
O21 0.00436 0.00088 -0.00169
O22 0.00072 0.00710 0.00542
O23 0.00188 0.00080 0.00314
O24 -0.00754 0.01261 0.00286
O25 -0.00299 0.00270 -0.00517
O26 -0.00206 -0.00638 0.00157
O27 -0.03289 -0.03586 -0.00726
O28 -0.00044 0.00050 -0.00056
O29 -0.00277 -0.00738 0.00484
O30 0.00113 -0.00624 -0.00195
O31 -0.00689 -0.01762 -0.00221
O32 0.00164 -0.00203 -0.00160
O33 0.00106 -0.00185 -0.00181
O34 0.00840 0.00556 -0.01789
O35 0.00081 0.00004 -0.00575
O36 0.00659 0.00686 -0.00089
O37 -0.00897 0.00470 0.00974
O38 -0.00076 0.00007 -0.00225
Na1 -0.00251 0.00173 0.00011
Na2 -0.00033 -0.00062 -0.00136
Na3 -0.00161 0.00067 0.00005
Na4 0.00017 -0.00031 0.00166
Na5 -0.00149 0.00136 0.00100
Na6 -0.00025 0.00093 -0.00144
Hg1 0.00461 -0.00005 0.00469
Hg2 0.00183 -0.00109 0.00156
Hg3 -0.00196 -0.00065 0.00046
Hg4 -0.00251 -0.00235 -0.00142

O18 moved by -0.01500 0.00000 0.00002
H1 -0.00253 0.00065 0.00257
H2 0.00298 0.00059 -0.01255
N1 -0.00315 0.00406 0.00357
N2 0.00003 0.00169 -0.00228
N3 0.00103 0.00731 -0.00735
N4 -0.00327 0.00005 0.00041
N5 0.00214 -0.00330 0.00500
N6 0.00491 0.00242 0.00166
N7 -0.14965 0.06958 0.05879
N8 -0.00148 -0.00413 0.00057
N9 -0.00421 -0.00232 -0.00379
N10 0.00118 -0.00174 -0.00454
N11 -0.00053 0.00735 0.00605
N12 0.00073 -0.00028 0.00220
O1 -0.00207 -0.00003 0.00045
O2 0.03225 0.01166 0.03873
O3 0.00817 0.01213 -0.00369
O4 -0.00266 0.00832 0.00003
O5 -0.00463 0.00165 0.00132
O6 0.00886 0.00429 -0.00985
O7 0.00900 -0.00309 -0.00968
O8 -0.00169 -0.00206 0.00151
O9 -0.00060 -0.00034 0.00434
O10 0.00320 -0.00149 0.00081
O11 -0.00044 -0.00084 -0.00020
O12 -0.00080 0.00652 -0.00458
O13 0.00766 -0.01846 0.00223
O14 0.00051 0.00054 0.00344
O15 -0.00185 -0.00015 -0.00404
O16 0.00241 -0.00232 0.00138
O17 0.00029 -0.00050 -0.00392
O18 0.10432 -0.12207 -0.11129
O19 0.00271 0.00275 0.00483
O20 -0.00936 -0.00258 0.00715
O21 0.00352 0.00096 -0.00037
O22 -0.00016 0.00675 0.00559
O23 -0.00007 -0.00011 0.00053
O24 -0.00769 0.01281 0.00296
O25 -0.00292 0.00223 -0.00399
O26 -0.00209 -0.00647 0.00191
O27 0.03207 0.04104 0.00747
O28 -0.00543 -0.00323 -0.00197
O29 0.00157 -0.00136 0.00115
O30 0.00303 -0.00663 -0.00153
O31 -0.00843 -0.01892 -0.00180
O32 0.00109 -0.00137 -0.00005
O33 0.00133 -0.00054 -0.00108
O34 -0.01101 -0.00812 0.02130
O35 0.00153 -0.00043 -0.00370
O36 -0.00470 -0.00455 -0.00005
O37 -0.00943 0.00460 0.01096
O38 0.00018 -0.00059 -0.00124
Na1 0.00168 -0.00029 -0.00043
Na2 -0.00018 -0.00024 -0.00147
Na3 0.00005 0.00001 0.00091
Na4 0.00034 -0.00056 0.00116
Na5 0.00238 0.00003 -0.00073
Na6 0.00186 -0.00026 0.00054
Hg1 -0.00013 -0.00136 -0.00346
Hg2 -0.00015 0.00517 -0.00033
Hg3 -0.00255 -0.00076 -0.00179
Hg4 0.00088 0.00637 0.00024

O18 moved by 0.00000 0.01500 0.00000
H1 -0.00248 0.00016 0.00209
H2 0.01096 0.01539 -0.01497
N1 0.00011 -0.00639 -0.00470
N2 0.00119 0.00120 -0.00253
N3 0.00059 0.00805 -0.00792
N4 -0.00271 0.00034 0.00047
N5 0.00217 -0.00362 0.00499
N6 0.00677 0.00323 0.00386
N7 -0.07035 0.42442 0.17103
N8 -0.00190 -0.00923 0.00079
N9 -0.00063 0.00281 -0.00733
N10 0.00066 -0.00197 -0.00480
N11 -0.00072 0.00719 0.00609
N12 -0.00018 0.00036 0.00119
O1 -0.00327 0.00041 0.00006
O2 -0.01026 -0.03016 0.06349
O3 0.00600 0.01022 -0.00393
O4 -0.00312 0.01072 0.00052
O5 -0.00431 0.00111 0.00145
O6 0.00903 0.00448 -0.01002
O7 0.00891 -0.00278 -0.00974
O8 -0.00144 -0.00261 0.00216
O9 -0.00094 0.00008 0.00449
O10 0.00168 0.00302 -0.00018
O11 -0.00059 -0.00115 0.00012
O12 -0.00104 0.00575 -0.00399
O13 0.00802 -0.01872 0.00216
O14 0.00052 0.00032 0.00301
O15 -0.00161 0.00089 -0.00057
O16 0.00171 -0.00166 0.00126
O17 0.00054 0.00074 -0.00352
O18 0.11031 -0.56928 -0.27505
O19 0.00305 0.00276 0.00514
O20 -0.00990 -0.00414 0.01169
O21 0.00385 0.00108 -0.00032
O22 0.00005 0.00696 0.00546
O23 -0.00262 0.00008 0.00008
O24 -0.00792 0.01303 0.00300
O25 -0.00241 0.00207 -0.00304
O26 -0.00208 -0.00620 0.00187
O27 -0.03949 0.15443 0.04838
O28 -0.00557 -0.00415 -0.00297
O29 0.00238 0.00063 0.00041
O30 0.00334 -0.00882 -0.00107
O31 -0.00791 -0.01870 -0.00175
O32 0.00119 -0.00112 0.00008
O33 0.00037 0.00116 -0.00220
O34 -0.00499 -0.00952 0.00466
O35 0.00149 -0.00054 -0.00363
O36 0.00388 0.00849 -0.00155
O37 -0.00934 0.00450 0.01135
O38 -0.00008 -0.00037 -0.00152
Na1 0.00099 0.00042 -0.00082
Na2 -0.00034 -0.00067 -0.00201
Na3 -0.00052 0.00075 0.00142
Na4 0.00034 -0.00055 0.00096
Na5 0.00358 -0.00292 -0.00449
Na6 0.00417 -0.00237 0.00403
Hg1 0.00250 -0.00018 -0.00232
Hg2 0.00262 0.00841 0.00858
Hg3 -0.00241 -0.00091 -0.00135
Hg4 -0.00187 0.00309 0.00193

O18 moved by 0.00000 -0.01500 0.00000
H1 -0.00149 0.00175 0.00246
H2 -0.00761 -0.01332 0.01118
N1 -0.00518 0.00716 0.00299
N2 0.00262 0.00036 -0.00221
N3 0.00136 0.00511 -0.00456
N4 -0.00100 0.00128 0.00428
N5 0.00153 -0.00289 0.00535
N6 -0.00182 -0.00265 -0.00225
N7 0.08067 -0.45813 -0.20274
N8 0.00288 0.01222 -0.00028
N9 -0.00306 -0.00921 -0.00292
N10 -0.00058 -0.00027 -0.00246
N11 -0.00126 0.00592 0.00640
N12 0.00006 -0.00264 0.00612
O1 0.00160 0.00173 0.00081
O2 0.00963 0.02889 -0.05496
O3 0.00918 0.01518 -0.00191
O4 0.00313 -0.00601 -0.00054
O5 -0.00355 0.00071 0.00062
O6 0.00936 0.00483 -0.01066
O7 0.00971 -0.00324 -0.00978
O8 -0.00127 -0.00078 -0.00052
O9 -0.00142 -0.00046 0.00498
O10 0.00413 -0.00569 0.00270
O11 -0.00204 -0.00122 -0.00201
O12 0.00048 0.00811 -0.00704
O13 0.00730 -0.01782 0.00185
O14 0.00006 -0.00085 0.00047
O15 -0.00027 -0.00021 -0.00310
O16 0.00088 -0.00065 0.00062
O17 0.00000 -0.00306 -0.00479
O18 -0.12234 0.60286 0.30239
O19 0.00287 0.00216 0.00405
O20 -0.00870 -0.00189 0.00778
O21 0.00404 0.00078 -0.00177
O22 0.00052 0.00690 0.00556
O23 0.00459 0.00063 0.00365
O24 -0.00731 0.01239 0.00281
O25 -0.00352 0.00288 -0.00617
O26 -0.00208 -0.00664 0.00160
O27 0.04161 -0.15699 -0.05117
O28 -0.00009 0.00157 0.00050
O29 -0.00364 -0.00944 0.00564
O30 0.00083 -0.00404 -0.00240
O31 -0.00738 -0.01779 -0.00227
O32 0.00154 -0.00229 -0.00177
O33 0.00200 -0.00351 -0.00079
O34 0.00300 0.00726 -0.00220
O35 0.00084 0.00015 -0.00585
O36 -0.00201 -0.00639 0.00067
O37 -0.00904 0.00479 0.00932
O38 -0.00052 -0.00014 -0.00200
Na1 -0.00183 0.00107 0.00048
Na2 -0.00017 -0.00018 -0.00082
Na3 -0.00107 -0.00004 -0.00047
Na4 0.00017 -0.00031 0.00188
Na5 -0.00277 0.00435 0.00490
Na6 -0.00265 0.00306 -0.00509
Hg1 0.00202 -0.00121 0.00373
Hg2 -0.00102 -0.00435 -0.00724
Hg3 -0.00208 -0.00050 0.00012
Hg4 0.00019 0.00071 -0.00320

O18 moved by -0.00038 0.00000 0.01500
H1 -0.00310 0.00090 0.00358
H2 0.01590 -0.00016 -0.01629
N1 -0.00285 0.00059 0.00129
N2 -0.00041 0.00223 -0.00503
N3 0.00153 0.00900 -0.01152
N4 -0.00520 -0.00114 -0.00313
N5 0.00200 -0.00303 0.00515
N6 0.00686 0.00082 0.00657
N7 -0.06239 0.17568 0.34283
N8 -0.00041 -0.00348 0.00380
N9 -0.00180 -0.00404 -0.00679
N10 0.00177 -0.00306 -0.00654
N11 0.00018 0.00830 0.00484
N12 0.00097 0.00248 -0.00247
O1 -0.00253 0.00181 -0.00186
O2 -0.03697 0.07990 0.13839
O3 0.00916 0.01283 -0.00211
O4 -0.00037 0.00451 -0.00130
O5 -0.00503 0.00196 0.00190
O6 0.00843 0.00393 -0.00896
O7 0.00892 -0.00304 -0.01007
O8 -0.00197 -0.00371 0.00422
O9 -0.00108 -0.00025 0.00577
O10 0.00287 -0.00071 -0.00032
O11 0.00105 -0.00056 0.00140
O12 -0.00222 0.00486 -0.00191
O13 0.00755 -0.01929 0.00338
O14 0.00116 0.00168 0.00594
O15 -0.00212 -0.00039 -0.00377
O16 0.00268 -0.00282 0.00215
O17 0.00003 -0.00073 -0.00601
O18 0.10621 -0.28254 -0.44290
O19 0.00305 0.00341 0.00578
O20 -0.00953 -0.00325 0.01162
O21 0.00298 0.00085 0.00085
O22 -0.00032 0.00672 0.00615
O23 -0.00320 0.00117 -0.00171
O24 -0.00762 0.01266 0.00299
O25 -0.00206 0.00165 -0.00119
O26 -0.00193 -0.00645 0.00210
O27 -0.00079 0.02471 -0.04905
O28 -0.00599 -0.00353 -0.00402
O29 0.00129 -0.00169 0.00037
O30 0.00280 -0.00698 -0.00098
O31 -0.00878 -0.01970 -0.00110
O32 0.00080 -0.00062 0.00154
O33 0.00118 -0.00140 -0.00068
O34 -0.02359 -0.01215 0.02669
O35 0.00179 -0.00062 -0.00189
O36 -0.00159 0.00038 -0.00350
O37 -0.01004 0.00472 0.01326
O38 0.00053 -0.00105 0.00058
Na1 0.00131 -0.00074 0.00035
Na2 -0.00043 -0.00048 -0.00272
Na3 -0.00043 0.00062 0.00172
Na4 0.00043 -0.00097 0.00017
Na5 0.00340 -0.00394 -0.00013
Na6 0.00153 0.00023 0.00187
Hg1 0.00113 -0.00118 -0.00938
Hg2 0.00581 0.01663 0.00207
Hg3 -0.00308 -0.00068 -0.00438
Hg4 0.00253 0.00912 0.00239

O18 moved by 0.00038 0.00000 -0.01500
H1 -0.00088 0.00101 0.00094
H2 -0.01153 0.00190 0.01142
N1 -0.00215 0.00017 -0.00279
N2 0.00413 -0.00062 0.00032
N3 0.00045 0.00415 -0.00099
N4 0.00145 0.00272 0.00783
N5 0.00174 -0.00345 0.00514
N6 -0.00180 -0.00012 -0.00496
N7 0.06751 -0.19574 -0.35801
N8 0.00141 0.00642 -0.00308
N9 -0.00189 -0.00250 -0.00345
N10 -0.00164 0.00078 -0.00076
N11 -0.00214 0.00490 0.00768
N12 -0.00108 -0.00475 0.00978
O1 0.00078 0.00027 0.00273
O2 0.03828 -0.08664 -0.13606
O3 0.00613 0.01259 -0.00369
O4 0.00047 0.00015 0.00123
O5 -0.00286 -0.00010 0.00018
O6 0.00996 0.00536 -0.01172
O7 0.00967 -0.00298 -0.00942
O8 -0.00075 0.00032 -0.00255
O9 -0.00124 -0.00014 0.00367
O10 0.00284 -0.00192 0.00279
O11 -0.00366 -0.00179 -0.00327
O12 0.00166 0.00900 -0.00910
O13 0.00776 -0.01723 0.00063
O14 -0.00057 -0.00219 -0.00240
O15 0.00017 0.00107 -0.00004
O16 -0.00005 0.00044 -0.00027
O17 0.00049 -0.00160 -0.00242
O18 -0.11217 0.30008 0.45622
O19 0.00287 0.00153 0.00342
O20 -0.00905 -0.00277 0.00790
O21 0.00489 0.00098 -0.00293
O22 0.00088 0.00712 0.00484
O23 0.00510 -0.00048 0.00546
O24 -0.00762 0.01277 0.00284
O25 -0.00387 0.00328 -0.00801
O26 -0.00223 -0.00641 0.00140
O27 0.00034 -0.01844 0.05011
O28 0.00028 0.00090 0.00152
O29 -0.00250 -0.00707 0.00564
O30 0.00138 -0.00589 -0.00251
O31 -0.00655 -0.01686 -0.00292
O32 0.00192 -0.00278 -0.00319
O33 0.00123 -0.00101 -0.00218
O34 0.02022 0.00942 -0.02290
O35 0.00054 0.00023 -0.00755
O36 0.00322 0.00163 0.00265
O37 -0.00836 0.00459 0.00743
O38 -0.00111 0.00053 -0.00410
Na1 -0.00211 0.00217 -0.00064
Na2 -0.00008 -0.00038 -0.00011
Na3 -0.00115 0.00006 -0.00080
Na4 0.00007 0.00011 0.00265
Na5 -0.00254 0.00541 0.00035
Na6 0.00010 0.00044 -0.00273
Hg1 0.00334 -0.00025 0.01061
Hg2 -0.00410 -0.01262 -0.00139
Hg3 -0.00142 -0.00072 0.00305
Hg4 -0.00416 -0.00505 -0.00348

O19 moved by 0.01500 0.00000 -0.00002
H1 -0.00169 0.00079 0.00179
H2 0.00131 0.00106 -0.00194
N1 -0.00586 -0.00070 -0.00423
N2 0.00114 -0.00246 0.00146
N3 -0.00244 0.00999 -0.00269
N4 0.00094 0.00340 0.00156
N5 0.00372 -0.00405 0.00378
N6 0.00233 0.00073 0.00009
N7 -0.00044 0.00161 -0.00083
N8 0.00041 0.00192 -0.00092
N9 -0.00668 -0.00597 -0.00189
N10 0.44049 0.11538 0.20140
N11 -0.00305 0.00763 0.01219
N12 -0.00122 -0.00066 0.00248
O1 -0.00108 0.00075 0.00075
O2 -0.00013 -0.00113 0.00441
O3 0.00955 0.01538 -0.00448
O4 -0.00022 0.00212 0.00038
O5 0.16155 0.02334 0.06516
O6 0.01064 0.00518 -0.01307
O7 0.00800 -0.00284 -0.00874
O8 -0.00085 -0.00249 0.00127
O9 0.00015 0.00038 0.00386
O10 0.00506 -0.00210 0.00242
O11 -0.00259 -0.00323 0.00082
O12 0.00094 0.00729 -0.00817
O13 0.00956 -0.02020 0.00123
O14 -0.00211 -0.00064 0.00233
O15 0.00101 0.00054 0.00130
O16 0.00171 -0.00077 -0.00006
O17 -0.00055 -0.00131 -0.00346
O18 0.00086 -0.00430 -0.00292
O19 -0.58596 -0.16299 -0.28589
O20 -0.00422 -0.00143 0.00886
O21 0.00477 0.00125 -0.00087
O22 0.00092 0.00189 0.00475
O23 0.00108 0.00025 0.00228
O24 -0.00833 0.01338 0.00416
O25 -0.00216 0.00207 -0.00370
O26 -0.00271 -0.00639 0.00238
O27 0.00007 0.00219 0.00021
O28 -0.00311 -0.00109 -0.00110
O29 -0.00065 -0.00496 0.00393
O30 0.00664 -0.00566 -0.00158
O31 -0.00876 -0.01849 -0.00354
O32 -0.02827 0.02619 0.03515
O33 0.00161 -0.00139 -0.00048
O34 -0.00291 -0.00383 -0.00193
O35 0.00028 -0.00063 -0.00391
O36 0.00145 0.00206 0.00116
O37 -0.00629 0.00337 0.00488
O38 0.00075 0.00296 -0.00373
Na1 0.00167 -0.00163 -0.00647
Na2 0.00678 -0.00416 -0.00468
Na3 -0.00029 0.00040 -0.00013
Na4 0.00048 -0.00106 0.00249
Na5 0.00035 0.00074 -0.00044
Na6 -0.00025 0.00055 -0.00066
Hg1 0.00037 0.01056 0.00243
Hg2 -0.00086 0.00225 -0.00059
Hg3 -0.00512 -0.00436 -0.00769
Hg4 0.00223 0.00332 -0.00057

O19 moved by -0.01500 0.00000 0.00002
H1 -0.00228 0.00112 0.00274
H2 0.00267 0.00086 -0.00259
N1 0.00082 0.00140 0.00260
N2 0.00266 0.00397 -0.00618
N3 0.00440 0.00317 -0.00983
N4 -0.00467 -0.00179 0.00313
N5 -0.00003 -0.00242 0.00654
N6 0.00271 -0.00004 0.00153
N7 -0.00055 0.00134 0.00021
N8 0.00059 0.00102 0.00149
N9 0.00298 -0.00051 -0.00845
N10 -0.40956 -0.10094 -0.18123
N11 0.00107 0.00553 0.00033
N12 0.00114 -0.00157 0.00476
O1 -0.00064 0.00134 0.00012
O2 -0.00040 -0.00119 0.00396
O3 0.00567 0.01004 -0.00134
O4 0.00030 0.00256 -0.00041
O5 -0.16199 -0.02006 -0.05952
O6 0.00777 0.00412 -0.00762
O7 0.01062 -0.00319 -0.01078
O8 -0.00187 -0.00095 0.00043
O9 -0.00249 -0.00074 0.00563
O10 0.00066 -0.00055 0.00007
O11 -0.00003 0.00089 -0.00267
O12 -0.00151 0.00656 -0.00281
O13 0.00576 -0.01633 0.00279
O14 0.00265 0.00010 0.00120
O15 -0.00292 0.00015 -0.00505
O16 0.00086 -0.00156 0.00193
O17 0.00107 -0.00102 -0.00487
O18 0.00037 -0.00448 -0.00310
O19 0.55628 0.14939 0.26401
O20 -0.01442 -0.00464 0.01061
O21 0.00308 0.00057 -0.00120
O22 -0.00034 0.01196 0.00624
O23 0.00084 0.00044 0.00146
O24 -0.00688 0.01204 0.00164
O25 -0.00377 0.00286 -0.00547
O26 -0.00143 -0.00647 0.00109
O27 -0.00016 0.00249 -0.00017
O28 -0.00261 -0.00155 -0.00138
O29 -0.00059 -0.00384 0.00213
O30 -0.00246 -0.00720 -0.00191
O31 -0.00654 -0.01803 -0.00047
O32 0.02965 -0.03006 -0.03758
O33 0.00077 -0.00101 -0.00239
O34 0.00045 0.00145 0.00477
O35 0.00204 0.00023 -0.00553
O36 0.00027 0.00003 -0.00203
O37 -0.01213 0.00591 0.01587
O38 -0.00137 -0.00343 0.00024
Na1 -0.00266 0.00311 0.00626
Na2 -0.00851 0.00398 0.00245
Na3 -0.00130 0.00029 0.00106
Na4 0.00002 0.00020 0.00034
Na5 0.00049 0.00071 0.00075
Na6 0.00182 0.00014 -0.00027
Hg1 0.00420 -0.01174 -0.00106
Hg2 0.00251 0.00172 0.00176
Hg3 0.00079 0.00296 0.00640
Hg4 -0.00387 0.00066 -0.00061

O19 moved by 0.00000 0.01500 0.00000
H1 -0.00168 0.00070 0.00150
H2 0.00182 0.00184 -0.00270
N1 -0.00400 0.00027 -0.00242
N2 0.00331 -0.00074 0.00116
N3 -0.00089 0.00934 -0.00441
N4 0.00195 0.00398 0.00487
N5 0.00460 -0.00525 0.00329
N6 0.00157 0.00009 -0.00014
N7 -0.00027 0.00105 -0.00192
N8 0.00084 0.00229 -0.00105
N9 -0.00415 -0.00613 -0.00438
N10 0.11867 0.19914 0.11705
N11 -0.00392 0.00207 0.00659
N12 -0.00225 -0.00215 0.00493
O1 -0.00072 0.00112 0.00082
O2 -0.00023 -0.00124 0.00513
O3 0.00827 0.01469 -0.00378
O4 -0.00010 0.00208 0.00057
O5 0.00197 -0.04333 -0.00494
O6 0.01010 0.00643 -0.01199
O7 0.00724 -0.00242 -0.00830
O8 -0.00081 -0.00105 -0.00054
O9 -0.00064 -0.00027 0.00246
O10 0.00376 -0.00172 0.00187
O11 -0.00302 -0.00465 -0.00068
O12 0.00044 0.00693 -0.00710
O13 0.00879 -0.01997 0.00154
O14 -0.00166 -0.00129 -0.00055
O15 -0.00020 0.00024 -0.00074
O16 0.00054 -0.00006 -0.00021
O17 0.00034 -0.00117 -0.00385
O18 0.00034 -0.00409 -0.00209
O19 -0.15554 -0.19544 -0.21259
O20 -0.00680 -0.00207 0.01000
O21 0.00555 0.00194 -0.00123
O22 0.00018 0.01200 0.00566
O23 0.00136 0.00036 0.00251
O24 -0.00987 0.01358 0.00578
O25 -0.00257 0.00279 -0.00476
O26 -0.00341 -0.00582 0.00301
O27 -0.00011 0.00231 0.00052
O28 -0.00242 -0.00093 -0.00068
O29 -0.00085 -0.00480 0.00383
O30 0.00425 -0.00529 -0.00120
O31 -0.00625 -0.01468 -0.00202
O32 0.05139 0.02946 0.09683
O33 0.00221 -0.00116 -0.00057
O34 -0.00369 0.00136 0.00231
O35 0.00059 -0.00040 -0.00537
O36 0.00109 0.00125 0.00035
O37 -0.00735 0.00318 0.00726
O38 0.00067 0.00093 -0.00517
Na1 -0.00146 0.00271 0.00390
Na2 -0.00858 0.00588 0.00328
Na3 -0.00055 0.00083 -0.00014
Na4 0.00042 -0.00138 0.00238
Na5 0.00049 0.00032 -0.00039
Na6 0.00066 -0.00004 -0.00053
Hg1 0.00456 -0.00139 0.00423
Hg2 -0.00019 0.00323 -0.00041
Hg3 -0.01247 -0.00548 -0.00605
Hg4 -0.00130 0.00001 -0.00077

O19 moved by 0.00000 -0.01500 0.00000
H1 -0.00230 0.00121 0.00303
H2 0.00216 0.00005 -0.00185
N1 -0.00103 0.00043 0.00080
N2 0.00045 0.00236 -0.00590
N3 0.00286 0.00380 -0.00808
N4 -0.00572 -0.00242 -0.00018
N5 -0.00087 -0.00126 0.00701
N6 0.00347 0.00060 0.00176
N7 -0.00072 0.00190 0.00131
N8 0.00016 0.00066 0.00165
N9 0.00044 -0.00034 -0.00593
N10 -0.11369 -0.20209 -0.12006
N11 0.00199 0.01113 0.00588
N12 0.00213 -0.00012 0.00238
O1 -0.00101 0.00097 0.00006
O2 -0.00030 -0.00108 0.00324
O3 0.00695 0.01072 -0.00203
O4 0.00018 0.00261 -0.00060
O5 -0.01100 0.04482 0.00656
O6 0.00826 0.00284 -0.00867
O7 0.01136 -0.00360 -0.01121
O8 -0.00191 -0.00234 0.00219
O9 -0.00169 -0.00013 0.00699
O10 0.00195 -0.00092 0.00061
O11 0.00044 0.00231 -0.00120
O12 -0.00101 0.00692 -0.00391
O13 0.00652 -0.01654 0.00247
O14 0.00231 0.00076 0.00409
O15 -0.00172 0.00045 -0.00301
O16 0.00206 -0.00231 0.00210
O17 0.00020 -0.00114 -0.00452
O18 0.00090 -0.00469 -0.00395
O19 0.15689 0.20156 0.21546
O20 -0.01181 -0.00397 0.00951
O21 0.00233 -0.00009 -0.00085
O22 0.00033 0.00200 0.00530
O23 0.00055 0.00033 0.00122
O24 -0.00538 0.01184 0.00007
O25 -0.00335 0.00215 -0.00444
O26 -0.00076 -0.00702 0.00047
O27 0.00003 0.00237 -0.00048
O28 -0.00330 -0.00172 -0.00180
O29 -0.00038 -0.00399 0.00221
O30 -0.00015 -0.00757 -0.00228
O31 -0.00906 -0.02190 -0.00199
O32 -0.04754 -0.03302 -0.09596
O33 0.00020 -0.00124 -0.00230
O34 0.00138 -0.00380 0.00058
O35 0.00174 0.00002 -0.00408
O36 0.00063 0.00084 -0.00122
O37 -0.01104 0.00614 0.01341
O38 -0.00125 -0.00148 0.00165
Na1 0.00060 -0.00114 -0.00429
Na2 0.00791 -0.00680 -0.00606
Na3 -0.00102 -0.00014 0.00108
Na4 0.00009 0.00053 0.00044
Na5 0.00035 0.00113 0.00070
Na6 0.00092 0.00074 -0.00042
Hg1 -0.00011 -0.00010 -0.00294
Hg2 0.00183 0.00075 0.00161
Hg3 0.00790 0.00404 0.00483
Hg4 -0.00035 0.00397 -0.00044

O19 moved by -0.00038 0.00000 0.01500
H1 -0.00122 0.00053 0.00067
H2 0.00186 0.00115 -0.00276
N1 -0.00649 -0.00142 -0.00557
N2 0.00337 -0.00061 0.00479
N3 0.00071 0.00783 -0.00655
N4 0.00145 0.00319 0.00309
N5 0.00571 -0.00402 0.00157
N6 0.00085 0.00051 -0.00120
N7 -0.00020 0.00110 -0.00299
N8 0.00072 0.00163 -0.00511
N9 -0.00567 -0.00644 -0.00279
N10 0.19275 0.11123 0.30508
N11 -0.00341 0.00664 0.01523
N12 -0.00368 -0.00212 0.00486
O1 -0.00050 0.00066 0.00127
O2 -0.00024 -0.00137 0.00584
O3 0.00899 0.01523 -0.00427
O4 -0.00032 0.00238 0.00153
O5 0.02686 -0.00097 -0.03874
O6 0.01105 0.00604 -0.01465
O7 0.00663 -0.00269 -0.00722
O8 -0.00053 -0.00113 -0.00096
O9 -0.00030 -0.00097 0.00097
O10 0.00542 -0.00224 0.00308
O11 -0.00255 -0.00393 -0.00043
O12 -0.00033 0.00655 -0.00448
O13 0.00814 -0.01930 0.00208
O14 -0.00107 -0.00023 0.00092
O15 0.00179 0.00084 0.00214
O16 0.00182 0.00078 -0.00151
O17 -0.00098 -0.00231 -0.00019
O18 0.00038 -0.00384 -0.00184
O19 -0.26748 -0.21380 -0.39078
O20 -0.00566 -0.00167 0.00904
O21 0.00650 0.00260 -0.00101
O22 0.00185 0.00207 0.00227
O23 0.00175 0.00019 0.00330
O24 -0.01017 0.01327 0.00601
O25 -0.00209 0.00264 -0.00446
O26 -0.00440 -0.00630 0.00420
O27 -0.00013 0.00207 0.00083
O28 -0.00226 -0.00063 -0.00032
O29 -0.00120 -0.00594 0.00638
O30 0.00495 -0.00533 -0.00209
O31 -0.00817 -0.01858 -0.00411
O32 0.07051 0.09543 0.10081
O33 0.00194 -0.00131 0.00017
O34 -0.00355 0.00147 0.00012
O35 0.00063 -0.00066 -0.00463
O36 0.00159 0.00249 0.00204
O37 -0.01095 0.00380 0.01191
O38 0.00127 0.00279 -0.00753
Na1 -0.00387 0.00537 0.01810
Na2 -0.00927 0.00466 0.00587
Na3 -0.00060 0.00071 -0.00122
Na4 0.00054 -0.00083 0.00227
Na5 0.00051 0.00036 -0.00107
Na6 -0.00004 0.00046 -0.00044
Hg1 0.00251 0.00056 0.00536
Hg2 -0.00021 0.00314 -0.00248
Hg3 -0.01535 -0.00416 -0.01050
Hg4 -0.00012 0.00244 0.00007

O19 moved by 0.00038 0.00000 -0.01500
H1 -0.00276 0.00137 0.00387
H2 0.00212 0.00076 -0.00178
N1 0.00145 0.00213 0.00394
N2 0.00038 0.00226 -0.00950
N3 0.00121 0.00534 -0.00585
N4 -0.00514 -0.00157 0.00172
N5 -0.00197 -0.00246 0.00872
N6 0.00420 0.00018 0.00283
N7 -0.00079 0.00185 0.00238
N8 0.00028 0.00133 0.00573
N9 0.00200 -0.00004 -0.00754
N10 -0.17432 -0.10422 -0.30304
N11 0.00146 0.00655 -0.00274
N12 0.00350 -0.00017 0.00247
O1 -0.00122 0.00144 -0.00040
O2 -0.00028 -0.00094 0.00252
O3 0.00624 0.01018 -0.00155
O4 0.00040 0.00230 -0.00157
O5 -0.03591 0.00271 0.03979
O6 0.00733 0.00324 -0.00602
O7 0.01195 -0.00334 -0.01227
O8 -0.00218 -0.00224 0.00259
O9 -0.00203 0.00056 0.00845
O10 0.00030 -0.00040 -0.00060
O11 -0.00008 0.00154 -0.00147
O12 -0.00023 0.00732 -0.00657
O13 0.00720 -0.01725 0.00191
O14 0.00164 -0.00028 0.00253
O15 -0.00371 -0.00014 -0.00590
O16 0.00082 -0.00311 0.00338
O17 0.00153 0.00003 -0.00823
O18 0.00085 -0.00494 -0.00419
O19 0.25372 0.20640 0.39103
O20 -0.01298 -0.00436 0.01047
O21 0.00142 -0.00071 -0.00107
O22 -0.00129 0.01176 0.00878
O23 0.00015 0.00050 0.00043
O24 -0.00510 0.01213 -0.00017
O25 -0.00382 0.00230 -0.00475
O26 0.00021 -0.00655 -0.00069
O27 0.00005 0.00262 -0.00079
O28 -0.00346 -0.00201 -0.00216
O29 -0.00003 -0.00283 -0.00037
O30 -0.00083 -0.00751 -0.00137
O31 -0.00715 -0.01796 0.00010
O32 -0.06521 -0.09496 -0.09967
O33 0.00048 -0.00111 -0.00306
O34 0.00119 -0.00387 0.00281
O35 0.00171 0.00027 -0.00486
O36 0.00013 -0.00040 -0.00292
O37 -0.00746 0.00547 0.00879
O38 -0.00181 -0.00333 0.00398
Na1 0.00328 -0.00464 -0.02043
Na2 0.00861 -0.00546 -0.00879
Na3 -0.00097 -0.00001 0.00218
Na4 -0.00003 -0.00005 0.00057
Na5 0.00033 0.00108 0.00139
Na6 0.00161 0.00023 -0.00051
Hg1 0.00202 -0.00211 -0.00409
Hg2 0.00184 0.00086 0.00369
Hg3 0.01067 0.00283 0.00916
Hg4 -0.00152 0.00149 -0.00128

O26 moved by 0.01500 0.00000 -0.00002
H1 -0.00197 0.00219 0.00025
H2 0.00187 0.00089 -0.00211
N1 -0.00271 0.00124 0.00189
N2 0.00191 0.00061 -0.00039
N3 0.00163 0.00572 -0.00783
N4 -0.00202 0.00039 0.00307
N5 0.20186 0.05443 -0.06793
N6 0.00527 0.00208 0.00134
N7 -0.00050 0.00171 -0.00105
N8 0.00161 0.00468 0.00193
N9 -0.00256 -0.00318 -0.00443
N10 -0.00272 0.00148 0.00014
N11 -0.00031 0.00724 0.00677
N12 -0.00803 0.00054 0.00122
O1 -0.00135 -0.00017 -0.00046
O2 0.00017 -0.00115 0.00458
O3 0.00787 0.01285 -0.00314
O4 -0.00123 0.00069 -0.00134
O5 -0.00305 0.00022 0.00035
O6 0.00920 0.00426 -0.00984
O7 0.04966 0.07132 -0.09543
O8 0.00043 -0.00176 0.00076
O9 -0.00080 -0.00035 0.00357
O10 0.00350 -0.00075 0.00095
O11 -0.00090 -0.00118 -0.00101
O12 -0.00002 0.00700 -0.00478
O13 0.00808 -0.01771 0.00267
O14 0.00019 -0.00029 0.00140
O15 -0.00103 0.00016 -0.00222
O16 0.00125 -0.00094 0.00030
O17 0.00022 -0.00191 -0.00436
O18 0.00063 -0.00439 -0.00287
O19 0.00231 0.00113 0.00225
O20 -0.00890 -0.00298 0.00911
O21 0.01138 0.00294 -0.00085
O22 0.00010 0.00689 0.00515
O23 0.00032 -0.00039 0.00078
O24 -0.06044 -0.00518 0.01591
O25 0.00159 0.00028 -0.00159
O26 -0.19769 -0.11843 0.14497
O27 0.00018 0.00202 0.00017
O28 -0.00471 -0.00215 -0.00143
O29 -0.00157 -0.00566 0.00372
O30 0.00234 -0.00666 -0.00210
O31 -0.00796 -0.01870 -0.00222
O32 0.00131 -0.00543 -0.00532
O33 0.00601 -0.00579 0.00473
O34 -0.00132 -0.00142 0.00070
O35 0.00120 0.00129 -0.00484
O36 0.00252 0.00088 -0.00185
O37 -0.00988 0.00492 0.01113
O38 -0.00043 -0.00007 -0.00246
Na1 -0.00016 0.00060 0.00078
Na2 -0.00004 -0.00044 -0.00146
Na3 0.00003 -0.00276 -0.00007
Na4 0.00345 -0.00258 0.00272
Na5 -0.00461 0.00305 0.00057
Na6 0.00040 0.00063 0.00042
Hg1 0.00177 -0.00037 0.00168
Hg2 -0.00249 0.00315 -0.00109
Hg3 -0.00084 0.00313 -0.00231
Hg4 -0.00003 0.00218 0.00078

O26 moved by -0.01500 0.00000 0.00002
H1 -0.00200 -0.00024 0.00426
H2 0.00210 0.00102 -0.00242
N1 -0.00234 -0.00052 -0.00349
N2 0.00184 0.00098 -0.00432
N3 0.00032 0.00743 -0.00470
N4 -0.00172 0.00117 0.00155
N5 -0.19859 -0.06534 0.08136
N6 -0.00017 -0.00140 0.00036
N7 -0.00050 0.00124 0.00045
N8 -0.00060 -0.00165 -0.00130
N9 -0.00116 -0.00332 -0.00587
N10 0.00277 -0.00371 -0.00738
N11 -0.00167 0.00592 0.00578
N12 0.00779 -0.00279 0.00607
O1 -0.00037 0.00229 0.00131
O2 -0.00069 -0.00116 0.00378
O3 0.00736 0.01258 -0.00268
O4 0.00129 0.00395 0.00126
O5 -0.00481 0.00161 0.00172
O6 0.00918 0.00505 -0.01088
O7 -0.03119 -0.07929 0.07859
O8 -0.00314 -0.00163 0.00089
O9 -0.00153 -0.00004 0.00588
O10 0.00225 -0.00190 0.00154
O11 -0.00171 -0.00116 -0.00086
O12 -0.00052 0.00684 -0.00621
O13 0.00724 -0.01880 0.00136
O14 0.00040 -0.00020 0.00215
O15 -0.00088 0.00052 -0.00152
O16 0.00137 -0.00141 0.00157
O17 0.00030 -0.00042 -0.00402
O18 0.00060 -0.00439 -0.00317
O19 0.00360 0.00378 0.00690
O20 -0.00970 -0.00305 0.01039
O21 -0.00336 -0.00100 -0.00125
O22 0.00048 0.00695 0.00583
O23 0.00157 0.00108 0.00290
O24 0.04494 0.03193 -0.01054
O25 -0.00752 0.00468 -0.00760
O26 0.19387 0.11070 -0.14660
O27 -0.00026 0.00267 -0.00013
O28 -0.00104 -0.00050 -0.00107
O29 0.00032 -0.00316 0.00235
O30 0.00182 -0.00619 -0.00137
O31 -0.00735 -0.01782 -0.00180
O32 0.00137 0.00193 0.00354
O33 -0.00346 0.00324 -0.00743
O34 -0.00107 -0.00098 0.00219
O35 0.00109 -0.00162 -0.00456
O36 -0.00079 0.00120 0.00097
O37 -0.00850 0.00438 0.00955
O38 -0.00017 -0.00046 -0.00104
Na1 -0.00068 0.00085 -0.00108
Na2 -0.00046 -0.00041 -0.00137
Na3 -0.00164 0.00338 0.00109
Na4 -0.00284 0.00173 0.00003
Na5 0.00541 -0.00159 -0.00025
Na6 0.00118 0.00006 -0.00135
Hg1 0.00273 -0.00104 -0.00037
Hg2 0.00410 0.00087 0.00230
Hg3 -0.00327 -0.00463 0.00071
Hg4 -0.00160 0.00179 -0.00194

O26 moved by 0.00000 0.01500 0.00000
H1 -0.00224 0.00387 0.00203
H2 0.00179 0.00087 -0.00192
N1 -0.00225 0.00142 0.00228
N2 0.00141 0.00116 -0.00123
N3 0.00017 0.00562 -0.00907
N4 -0.00432 -0.00308 -0.00111
N5 0.07093 0.39447 -0.12363
N6 0.00174 0.00267 -0.00348
N7 -0.00052 0.00122 -0.00041
N8 0.00203 0.00777 0.00407
N9 -0.00253 -0.00422 -0.00455
N10 0.00159 -0.00262 -0.00414
N11 -0.00392 0.00662 0.01269
N12 -0.00165 -0.00342 0.00682
O1 -0.00067 -0.00132 0.00055
O2 0.00005 -0.00061 0.00414
O3 0.00792 0.01335 -0.00342
O4 -0.00180 -0.00109 -0.00356
O5 -0.00455 0.00126 0.00088
O6 0.00948 0.00540 -0.01522
O7 0.06098 -0.01280 -0.06006
O8 -0.00051 0.00049 -0.00142
O9 -0.00077 -0.00046 0.00388
O10 0.00296 -0.00110 0.00047
O11 0.00096 0.00103 -0.00045
O12 0.00115 0.00783 -0.00331
O13 0.00738 -0.01736 0.00289
O14 0.00147 0.00150 0.00360
O15 -0.00147 0.00000 -0.00291
O16 0.00179 -0.00151 0.00047
O17 0.00034 -0.00305 -0.00592
O18 0.00066 -0.00417 -0.00303
O19 0.00301 0.00308 0.00475
O20 -0.00896 -0.00268 0.00917
O21 0.00561 0.00119 -0.00210
O22 0.00161 0.00540 0.00227
O23 0.00112 0.00037 0.00488
O24 -0.01109 0.17490 -0.04296
O25 -0.00374 0.00360 -0.00571
O26 -0.10827 -0.57565 0.22735
O27 0.00001 0.00253 -0.00024
O28 -0.00318 -0.00107 -0.00078
O29 -0.00080 -0.00676 0.00355
O30 0.00232 -0.00612 -0.00187
O31 -0.00708 -0.01757 -0.00329
O32 0.00107 -0.00167 0.00170
O33 0.00044 -0.00420 -0.00178
O34 -0.00094 -0.00088 0.00087
O35 0.00030 0.00499 -0.00326
O36 0.00205 0.00057 -0.00223
O37 -0.00909 0.00561 0.01110
O38 -0.00003 -0.00058 -0.00264
Na1 -0.00027 0.00010 0.00055
Na2 -0.00024 0.00054 -0.00156
Na3 -0.00201 -0.00710 0.00400
Na4 -0.00131 -0.00111 0.00042
Na5 -0.00176 0.00416 -0.00068
Na6 0.00091 0.00086 0.00058
Hg1 0.00261 -0.00206 0.00196
Hg2 -0.00034 -0.00002 0.00043
Hg3 -0.00794 0.01711 -0.00158
Hg4 -0.00162 0.00273 0.00119

O26 moved by 0.00000 -0.01500 0.00000
H1 -0.00174 -0.00200 0.00255
H2 0.00219 0.00104 -0.00262
N1 -0.00278 -0.00074 -0.00391
N2 0.00233 0.00045 -0.00352
N3 0.00186 0.00744 -0.00339
N4 0.00050 0.00467 0.00593
N5 -0.08400 -0.43835 0.15814
N6 0.00327 -0.00194 0.00508
N7 -0.00048 0.00173 -0.00021
N8 -0.00106 -0.00492 -0.00350
N9 -0.00118 -0.00227 -0.00576
N10 -0.00142 0.00030 -0.00322
N11 0.00198 0.00657 -0.00022
N12 0.00161 0.00118 0.00043
O1 -0.00105 0.00339 0.00034
O2 -0.00058 -0.00171 0.00423
O3 0.00731 0.01207 -0.00240
O4 0.00191 0.00582 0.00357
O5 -0.00336 0.00061 0.00122
O6 0.00889 0.00387 -0.00544
O7 -0.04247 0.00778 0.04082
O8 -0.00222 -0.00390 0.00310
O9 -0.00157 0.00008 0.00559
O10 0.00276 -0.00153 0.00202
O11 -0.00352 -0.00336 -0.00143
O12 -0.00175 0.00605 -0.00774
O13 0.00792 -0.01912 0.00112
O14 -0.00088 -0.00201 -0.00013
O15 -0.00045 0.00069 -0.00082
O16 0.00083 -0.00085 0.00142
O17 0.00018 0.00076 -0.00242
O18 0.00057 -0.00461 -0.00299
O19 0.00292 0.00188 0.00449
O20 -0.00965 -0.00334 0.01035
O21 0.00223 0.00062 0.00002
O22 -0.00105 0.00844 0.00875
O23 0.00079 0.00032 -0.00112
O24 -0.00416 -0.15752 0.05163
O25 -0.00220 0.00133 -0.00349
O26 0.12081 0.60697 -0.25059
O27 -0.00009 0.00215 0.00028
O28 -0.00254 -0.00158 -0.00170
O29 -0.00041 -0.00198 0.00247
O30 0.00184 -0.00673 -0.00160
O31 -0.00825 -0.01897 -0.00072
O32 0.00164 -0.00165 -0.00330
O33 0.00191 0.00190 -0.00120
O34 -0.00144 -0.00152 0.00203
O35 0.00211 -0.00540 -0.00628
O36 -0.00034 0.00154 0.00136
O37 -0.00933 0.00371 0.00959
O38 -0.00056 0.00005 -0.00085
Na1 -0.00057 0.00135 -0.00088
Na2 -0.00028 -0.00141 -0.00127
Na3 0.00048 0.00781 -0.00311
Na4 0.00152 0.00075 0.00201
Na5 0.00261 -0.00269 0.00100
Na6 0.00067 -0.00017 -0.00153
Hg1 0.00188 0.00065 -0.00065
Hg2 0.00197 0.00394 0.00075
Hg3 0.00394 -0.01886 0.00014
Hg4 -0.00003 0.00124 -0.00240

O26 moved by -0.00038 0.00000 0.01500
H1 -0.00316 0.00094 0.00225
H2 0.00229 0.00105 -0.00283
N1 -0.00354 -0.00069 -0.00466
N2 0.00223 0.00075 -0.00441
N3 -0.00049 0.00727 -0.00263
N4 -0.00099 0.00249 0.00534
N5 -0.08312 -0.14063 0.23864
N6 0.00018 -0.00088 -0.00131
N7 -0.00045 0.00094 -0.00056
N8 0.00030 0.00074 -0.00331
N9 -0.00085 -0.00280 -0.00628
N10 0.00287 -0.00340 -0.00761
N11 0.00314 0.00757 -0.00080
N12 0.00212 -0.00069 0.00241
O1 -0.00041 0.00174 0.00176
O2 -0.00054 -0.00114 0.00427
O3 0.00732 0.01220 -0.00235
O4 0.00061 0.00317 0.00145
O5 -0.00553 0.00190 0.00212
O6 0.00904 0.00282 -0.00373
O7 -0.07517 -0.07724 0.04117
O8 -0.00188 -0.00235 0.00153
O9 -0.00162 0.00009 0.00603
O10 0.00274 -0.00201 0.00230
O11 -0.00230 -0.00186 -0.00180
O12 -0.00086 0.00685 -0.00800
O13 0.00752 -0.01952 0.00027
O14 -0.00038 -0.00129 0.00031
O15 -0.00015 0.00076 -0.00054
O16 0.00097 -0.00130 0.00168
O17 0.00013 -0.00052 -0.00215
O18 0.00044 -0.00425 -0.00268
O19 0.00362 0.00376 0.00710
O20 -0.00984 -0.00320 0.01082
O21 0.00213 0.00003 -0.00075
O22 -0.00118 0.00828 0.00929
O23 0.00151 0.00115 0.00370
O24 0.00154 -0.01882 -0.03959
O25 -0.00290 0.00197 -0.00501
O26 0.15269 0.24172 -0.24664
O27 -0.00021 0.00264 0.00020
O28 -0.00134 -0.00076 -0.00075
O29 -0.00081 -0.00503 0.00376
O30 0.00171 -0.00629 -0.00130
O31 -0.00876 -0.01946 -0.00089
O32 0.00015 0.00243 0.00285
O33 0.00008 0.00029 -0.00455
O34 -0.00130 -0.00111 0.00285
O35 0.00179 -0.00188 -0.00647
O36 -0.00035 0.00143 0.00160
O37 -0.00803 0.00412 0.00897
O38 -0.00030 -0.00023 -0.00092
Na1 -0.00063 0.00096 -0.00160
Na2 -0.00092 -0.00137 -0.00170
Na3 -0.00181 0.00384 -0.00030
Na4 0.00107 0.00067 0.00316
Na5 0.00450 -0.00253 0.00050
Na6 0.00092 0.00002 -0.00213
Hg1 0.00256 -0.00054 -0.00053
Hg2 0.00353 0.00306 0.00209
Hg3 0.00088 -0.00746 0.00448
Hg4 -0.00076 0.00162 -0.00408

O26 moved by 0.00038 0.00000 -0.01500
H1 -0.00080 0.00098 0.00227
H2 0.00168 0.00086 -0.00170
N1 -0.00152 0.00139 0.00304
N2 0.00153 0.00084 -0.00029
N3 0.00242 0.00593 -0.00992
N4 -0.00276 -0.00092 -0.00071
N5 0.08101 0.12191 -0.22348
N6 0.00488 0.00157 0.00297
N7 -0.00054 0.00201 -0.00004
N8 0.00069 0.00223 0.00400
N9 -0.00287 -0.00369 -0.00402
N10 -0.00282 0.00116 0.00036
N11 -0.00515 0.00557 0.01335
N12 -0.00229 -0.00155 0.00486
O1 -0.00131 0.00036 -0.00091
O2 0.00002 -0.00117 0.00410
O3 0.00791 0.01322 -0.00347
O4 -0.00055 0.00150 -0.00152
O5 -0.00232 -0.00007 -0.00006
O6 0.00932 0.00651 -0.01705
O7 0.09101 0.06876 -0.06007
O8 -0.00083 -0.00105 0.00013
O9 -0.00071 -0.00048 0.00342
O10 0.00300 -0.00064 0.00019
O11 -0.00031 -0.00049 -0.00006
O12 0.00032 0.00699 -0.00297
O13 0.00778 -0.01704 0.00375
O14 0.00098 0.00078 0.00323
O15 -0.00175 -0.00007 -0.00319
O16 0.00165 -0.00104 0.00019
O17 0.00040 -0.00181 -0.00626
O18 0.00079 -0.00453 -0.00336
O19 0.00229 0.00115 0.00205
O20 -0.00876 -0.00282 0.00868
O21 0.00582 0.00184 -0.00132
O22 0.00177 0.00555 0.00168
O23 0.00038 -0.00045 0.00001
O24 -0.01676 0.04531 0.04445
O25 -0.00299 0.00295 -0.00414
O26 -0.14816 -0.24113 0.24593
O27 0.00013 0.00204 -0.00017
O28 -0.00439 -0.00189 -0.00175
O29 -0.00044 -0.00376 0.00227
O30 0.00245 -0.00657 -0.00218
O31 -0.00653 -0.01704 -0.00312
O32 0.00260 -0.00595 -0.00465
O33 0.00232 -0.00273 0.00169
O34 -0.00109 -0.00129 0.00003
O35 0.00051 0.00152 -0.00293
O36 0.00208 0.00066 -0.00247
O37 -0.01035 0.00517 0.01171
O38 -0.00028 -0.00028 -0.00260
Na1 -0.00022 0.00049 0.00131
Na2 0.00042 0.00052 -0.00112
Na3 0.00020 -0.00320 0.00128
Na4 -0.00066 -0.00131 -0.00044
Na5 -0.00368 0.00395 -0.00018
Na6 0.00066 0.00067 0.00120
Hg1 0.00195 -0.00086 0.00183
Hg2 -0.00187 0.00092 -0.00090
Hg3 -0.00538 0.00616 -0.00583
Hg4 -0.00089 0.00236 0.00293

O33 moved by 0.01500 0.00000 -0.00002
H1 0.37055 -0.08846 -0.25407
H2 0.00232 0.00098 -0.00250
N1 -0.00712 0.00022 -0.00418
N2 0.00335 0.00011 -0.00115
N3 -0.00145 0.00935 -0.00459
N4 -0.00038 0.00185 0.00021
N5 -0.00742 0.00423 0.01223
N6 0.00151 0.00131 -0.00040
N7 -0.00081 0.00260 0.00179
N8 -0.00212 -0.01541 0.00901
N9 -0.00169 -0.00269 -0.00524
N10 0.00156 -0.00292 -0.00468
N11 -0.00081 0.00702 0.00640
N12 0.00799 -0.00243 0.00519
O1 -0.00011 0.00030 0.00087
O2 -0.00017 0.00694 0.00115
O3 0.00737 0.01241 -0.00284
O4 0.00093 0.00747 -0.00054
O5 -0.00461 0.00128 0.00109
O6 0.00933 0.00455 -0.01034
O7 0.01590 -0.00489 -0.01545
O8 -0.00311 -0.00218 0.00108
O9 -0.00158 -0.00030 0.00439
O10 0.00693 -0.00199 0.00811
O11 -0.00458 -0.00072 -0.00326
O12 0.00421 0.00517 -0.00851
O13 0.01446 -0.02279 -0.00234
O14 -0.00046 -0.00129 0.00160
O15 0.00230 0.00132 0.00094
O16 0.00028 -0.00066 0.00067
O17 0.00151 0.00088 -0.01102
O18 0.00048 -0.00520 -0.00304
O19 0.00338 0.00347 0.00532
O20 -0.00923 -0.00324 0.01003
O21 -0.00139 -0.00232 -0.00010
O22 0.00062 0.00679 0.00527
O23 0.00181 0.00002 0.00252
O24 0.00648 0.01051 0.00275
O25 -0.00465 0.00502 -0.00702
O26 0.00263 -0.00714 0.00072
O27 -0.00046 0.00257 -0.00040
O28 -0.00222 -0.00129 -0.00101
O29 0.00917 -0.00033 -0.01875
O30 0.00195 -0.00668 -0.00185
O31 -0.00759 -0.01842 -0.00212
O32 -0.00189 -0.00141 0.00119
O33 -0.44594 0.12408 0.23817
O34 -0.00142 -0.00135 0.00121
O35 0.00056 -0.00064 -0.00410
O36 0.00529 0.00124 0.00379
O37 -0.00691 0.00262 0.00708
O38 0.00155 0.00097 -0.00358
Na1 -0.00146 0.00048 -0.00017
Na2 -0.00065 -0.00087 -0.00078
Na3 -0.00265 -0.00069 0.00051
Na4 -0.00052 0.00097 0.00120
Na5 0.00795 0.00661 0.00420
Na6 0.00065 -0.00034 -0.00100
Hg1 0.00269 -0.00059 0.00095
Hg2 0.01127 -0.03800 0.01214
Hg3 0.01799 -0.00222 0.02202
Hg4 -0.00156 0.00412 0.00124

O33 moved by -0.01500 0.00000 0.00002
H1 -0.39604 0.10084 0.28715
H2 0.00165 0.00094 -0.00204
N1 0.00205 0.00044 0.00250
N2 0.00028 0.00154 -0.00369
N3 0.00342 0.00380 -0.00788
N4 -0.00353 -0.00031 0.00457
N5 0.01120 -0.01083 -0.00199
N6 0.00352 -0.00062 0.00200
N7 -0.00020 0.00034 -0.00240
N8 0.00310 0.01805 -0.00842
N9 -0.00201 -0.00379 -0.00508
N10 -0.00154 0.00070 -0.00257
N11 -0.00116 0.00613 0.00611
N12 -0.00800 0.00017 0.00211
O1 -0.00160 0.00179 0.00002
O2 -0.00044 -0.00924 0.00722
O3 0.00785 0.01300 -0.00298
O4 -0.00084 -0.00271 0.00056
O5 -0.00323 0.00055 0.00098
O6 0.00906 0.00475 -0.01034
O7 0.00271 -0.00112 -0.00399
O8 0.00037 -0.00121 0.00058
O9 -0.00075 -0.00009 0.00514
O10 -0.00120 -0.00067 -0.00554
O11 0.00206 -0.00149 0.00140
O12 -0.00472 0.00868 -0.00257
O13 0.00097 -0.01383 0.00622
O14 0.00108 0.00079 0.00192
O15 -0.00418 -0.00061 -0.00464
O16 0.00237 -0.00172 0.00122
O17 -0.00098 -0.00314 0.00263
O18 0.00075 -0.00358 -0.00298
O19 0.00254 0.00145 0.00385
O20 -0.00938 -0.00279 0.00949
O21 0.00922 0.00409 -0.00198
O22 -0.00005 0.00706 0.00573
O23 0.00011 0.00067 0.00122
O24 -0.02199 0.01490 0.00295
O25 -0.00130 -0.00005 -0.00220
O26 -0.00682 -0.00568 0.00272
O27 0.00039 0.00211 0.00044
O28 -0.00350 -0.00135 -0.00147
O29 -0.01023 -0.00832 0.02463
O30 0.00220 -0.00618 -0.00163
O31 -0.00771 -0.01810 -0.00190
O32 0.00456 -0.00209 -0.00300
O33 0.46994 -0.13747 -0.26911
O34 -0.00097 -0.00106 0.00168
O35 0.00182 0.00026 -0.00541
O36 -0.00353 0.00088 -0.00460
O37 -0.01145 0.00665 0.01356
O38 -0.00218 -0.00157 0.00025
Na1 0.00062 0.00097 -0.00015
Na2 0.00016 0.00000 -0.00203
Na3 0.00107 0.00140 0.00043
Na4 0.00103 -0.00184 0.00164
Na5 -0.00674 -0.00467 -0.00360
Na6 0.00093 0.00103 0.00004
Hg1 0.00181 -0.00081 0.00034
Hg2 -0.00998 0.04198 -0.01091
Hg3 -0.02247 0.00112 -0.02376
Hg4 -0.00010 -0.00013 -0.00244

O33 moved by 0.00000 0.01500 0.00000
H1 -0.10595 0.05666 0.06920
H2 0.00170 0.00089 -0.00187
N1 -0.00075 0.00193 0.00273
N2 0.00294 0.00018 -0.00022
N3 0.00222 0.00733 -0.00960
N4 -0.01314 -0.00700 0.00449
N5 0.00343 0.00524 0.00332
N6 0.00216 -0.00028 0.00056
N7 -0.00095 -0.00277 0.00137
N8 0.00188 0.01668 -0.00194
N9 -0.00250 -0.00410 -0.00471
N10 0.00036 -0.00130 -0.00399
N11 -0.00156 0.00600 0.00696
N12 -0.00897 -0.00630 0.01005
O1 -0.00089 0.00139 0.00042
O2 -0.00574 -0.00682 0.00463
O3 0.00805 0.01322 -0.00335
O4 0.00119 -0.00395 -0.00246
O5 -0.00414 0.00066 0.00120
O6 0.00966 0.00477 -0.01079
O7 0.00925 -0.00460 -0.00891
O8 0.00081 0.00235 -0.00438
O9 -0.00092 -0.00022 0.00338
O10 -0.00002 -0.00564 -0.00279
O11 0.00809 0.00725 0.00734
O12 -0.00337 0.00834 -0.00310
O13 0.00501 -0.01845 0.00490
O14 0.00356 0.00362 0.00498
O15 -0.00216 -0.00023 -0.00367
O16 0.00107 -0.00109 0.00052
O17 -0.00036 -0.00359 -0.00117
O18 -0.00004 -0.00206 -0.00321
O19 0.00277 0.00251 0.00448
O20 -0.00896 -0.00271 0.00931
O21 0.00911 0.00937 -0.00680
O22 0.00029 0.00695 0.00527
O23 0.00122 0.00091 0.00213
O24 -0.00559 0.00836 0.00377
O25 -0.00031 0.00504 -0.00721
O26 -0.00658 -0.00949 0.00313
O27 0.00070 0.00568 -0.00065
O28 -0.00267 -0.00089 -0.00110
O29 -0.00736 -0.01275 0.01349
O30 0.00230 -0.00611 -0.00183
O31 -0.00745 -0.01783 -0.00202
O32 0.00364 -0.00223 0.00099
O33 0.12774 -0.19148 -0.05585
O34 -0.00105 -0.00081 0.00150
O35 0.00350 0.00158 -0.00586
O36 -0.00224 0.00100 -0.00412
O37 -0.00966 0.00503 0.01234
O38 0.00011 -0.00020 -0.00425
Na1 0.00008 0.00061 0.00003
Na2 -0.00048 0.00010 -0.00178
Na3 -0.00062 0.00044 0.00085
Na4 -0.00038 -0.00199 0.00157
Na5 0.00324 0.00684 0.00123
Na6 0.00073 0.00082 -0.00015
Hg1 0.00427 -0.00261 0.00066
Hg2 -0.01374 0.11715 -0.03806
Hg3 -0.00194 0.00752 0.01011
Hg4 -0.00056 0.00107 -0.00109

O33 moved by 0.00000 -0.01500 0.00000
H1 0.10575 -0.05996 -0.06707
H2 0.00228 0.00102 -0.00267
N1 -0.00430 -0.00129 -0.00441
N2 0.00080 0.00142 -0.00451
N3 -0.00027 0.00585 -0.00289
N4 0.00941 0.00860 0.00025
N5 0.00025 -0.01164 0.00700
N6 0.00289 0.00100 0.00105
N7 -0.00002 0.00569 -0.00206
N8 -0.00093 -0.01402 0.00266
N9 -0.00122 -0.00239 -0.00560
N10 -0.00028 -0.00095 -0.00327
N11 -0.00040 0.00717 0.00555
N12 0.00883 0.00403 -0.00276
O1 -0.00083 0.00069 0.00046
O2 0.00538 0.00454 0.00383
O3 0.00718 0.01220 -0.00247
O4 -0.00110 0.00871 0.00243
O5 -0.00373 0.00118 0.00087
O6 0.00873 0.00453 -0.00989
O7 0.00938 -0.00144 -0.01062
O8 -0.00353 -0.00574 0.00605
O9 -0.00142 -0.00017 0.00609
O10 0.00574 0.00306 0.00530
O11 -0.01079 -0.00969 -0.00938
O12 0.00289 0.00546 -0.00794
O13 0.01039 -0.01813 -0.00094
O14 -0.00298 -0.00415 -0.00150
O15 0.00026 0.00094 -0.00005
O16 0.00154 -0.00127 0.00136
O17 0.00090 0.00131 -0.00728
O18 0.00128 -0.00673 -0.00278
O19 0.00315 0.00243 0.00469
O20 -0.00964 -0.00331 0.01020
O21 -0.00124 -0.00746 0.00457
O22 0.00028 0.00690 0.00573
O23 0.00070 -0.00022 0.00161
O24 -0.00954 0.01706 0.00203
O25 -0.00559 -0.00012 -0.00200
O26 0.00244 -0.00339 0.00034
O27 -0.00081 -0.00101 0.00072
O28 -0.00306 -0.00176 -0.00138
O29 0.00629 0.00404 -0.00774
O30 0.00186 -0.00674 -0.00166
O31 -0.00786 -0.01870 -0.00200
O32 -0.00099 -0.00123 -0.00271
O33 -0.13330 0.20250 0.05220
O34 -0.00134 -0.00160 0.00139
O35 -0.00117 -0.00197 -0.00361
O36 0.00402 0.00109 0.00332
O37 -0.00871 0.00425 0.00830
O38 -0.00067 -0.00032 0.00075
Na1 -0.00092 0.00083 -0.00034
Na2 -0.00002 -0.00096 -0.00104
Na3 -0.00096 0.00024 0.00009
Na4 0.00089 0.00114 0.00126
Na5 -0.00194 -0.00504 -0.00066
Na6 0.00085 -0.00012 -0.00080
Hg1 0.00023 0.00121 0.00065
Hg2 0.01824 -0.12163 0.04225
Hg3 -0.00217 -0.00883 -0.01086
Hg4 -0.00109 0.00294 -0.00008

O33 moved by -0.00038 0.00000 0.01500
H1 -0.29951 0.06840 0.26892
H2 0.00274 0.00129 -0.00349
N1 -0.01103 0.00770 -0.00117
N2 -0.00605 0.00501 -0.01336
N3 0.00142 0.00059 -0.00278
N4 -0.00919 -0.00132 0.00348
N5 -0.00409 0.00014 0.01168
N6 0.00361 -0.00061 0.00283
N7 -0.00033 0.00120 0.00185
N8 0.00351 0.01904 -0.01474
N9 0.00051 -0.00325 -0.00770
N10 -0.00090 -0.00339 -0.00640
N11 0.00010 0.00545 0.00189
N12 0.01214 -0.00008 0.00184
O1 -0.00132 0.00221 0.00001
O2 0.00188 -0.00057 -0.00086
O3 0.00685 0.01215 -0.00171
O4 -0.00289 -0.00156 0.00162
O5 -0.00393 0.00136 0.00186
O6 0.00799 0.00443 -0.00805
O7 0.01402 -0.00463 -0.01570
O8 -0.00396 -0.00305 0.00498
O9 -0.00136 -0.00004 0.01182
O10 0.01309 -0.00586 0.01026
O11 0.00177 0.00711 -0.00290
O12 -0.00105 0.00804 -0.00759
O13 0.00254 -0.01237 0.00295
O14 0.00122 -0.00020 0.00266
O15 0.00329 -0.00073 0.00184
O16 0.00435 -0.00316 0.00348
O17 0.00057 -0.00192 0.00634
O18 0.00025 -0.00506 -0.00226
O19 0.00391 0.00330 0.00622
O20 -0.01080 -0.00333 0.01171
O21 -0.00427 -0.00965 -0.00047
O22 -0.00048 0.00796 0.00854
O23 0.00091 0.00042 0.00013
O24 0.00236 0.01256 -0.00278
O25 -0.00625 0.00155 -0.00596
O26 0.00382 -0.00669 -0.00117
O27 0.00005 0.00392 -0.00013
O28 -0.00327 -0.00137 -0.00148
O29 -0.02045 -0.00783 0.02780
O30 0.00134 -0.00584 -0.00035
O31 -0.00780 -0.01796 -0.00082
O32 -0.00595 -0.00512 -0.00344
O33 0.27843 -0.06157 -0.39767
O34 -0.00142 -0.00125 0.00416
O35 0.00327 0.00031 -0.00755
O36 0.00492 -0.00134 -0.00048
O37 -0.00970 0.00636 0.01045
O38 0.00088 -0.00528 0.01119
Na1 -0.00030 0.00209 -0.00234
Na2 0.00034 -0.00069 -0.00283
Na3 -0.00081 0.00050 0.00396
Na4 0.00028 -0.00026 0.00120
Na5 -0.00018 0.00170 0.00597
Na6 0.00082 -0.00054 -0.00304
Hg1 0.00175 0.00002 -0.00402
Hg2 -0.00333 -0.01637 0.02471
Hg3 0.03564 0.00957 0.07332
Hg4 0.00006 -0.00146 -0.00639

O33 moved by 0.00038 0.00000 -0.01500
H1 0.27285 -0.06057 -0.25745
H2 0.00124 0.00062 -0.00105
N1 0.00595 -0.00689 -0.00035
N2 0.00996 -0.00348 0.00876
N3 0.00053 0.01272 -0.00986
N4 0.00547 0.00287 0.00126
N5 0.00786 -0.00656 -0.00144
N6 0.00144 0.00131 -0.00121
N7 -0.00066 0.00173 -0.00251
N8 -0.00255 -0.01634 0.01536
N9 -0.00423 -0.00325 -0.00260
N10 0.00102 0.00113 -0.00092
N11 -0.00207 0.00771 0.01063
N12 -0.01236 -0.00219 0.00548
O1 -0.00039 -0.00012 0.00086
O2 -0.00245 -0.00200 0.00927
O3 0.00838 0.01328 -0.00412
O4 0.00297 0.00628 -0.00164
O5 -0.00396 0.00049 0.00023
O6 0.01041 0.00487 -0.01263
O7 0.00453 -0.00141 -0.00377
O8 0.00126 -0.00033 -0.00337
O9 -0.00098 -0.00035 -0.00245
O10 -0.00718 0.00309 -0.00764
O11 -0.00434 -0.00959 0.00111
O12 0.00038 0.00582 -0.00329
O13 0.01296 -0.02429 0.00103
O14 -0.00063 -0.00029 0.00084
O15 -0.00516 0.00139 -0.00556
O16 -0.00179 0.00084 -0.00161
O17 -0.00002 -0.00035 -0.01475
O18 0.00097 -0.00369 -0.00375
O19 0.00201 0.00163 0.00298
O20 -0.00779 -0.00269 0.00779
O21 0.01224 0.01170 -0.00161
O22 0.00105 0.00589 0.00246
O23 0.00100 0.00027 0.00360
O24 -0.01766 0.01281 0.00872
O25 0.00037 0.00341 -0.00321
O26 -0.00808 -0.00616 0.00471
O27 -0.00013 0.00077 0.00018
O28 -0.00246 -0.00127 -0.00101
O29 0.01915 -0.00077 -0.02189
O30 0.00282 -0.00701 -0.00313
O31 -0.00751 -0.01856 -0.00320
O32 0.00886 0.00186 0.00188
O33 -0.25044 0.05340 0.39377
O34 -0.00097 -0.00115 -0.00128
O35 -0.00095 -0.00069 -0.00188
O36 -0.00323 0.00341 -0.00048
O37 -0.00869 0.00289 0.01026
O38 -0.00138 0.00487 -0.01499
Na1 -0.00055 -0.00065 0.00204
Na2 -0.00086 -0.00016 0.00000
Na3 -0.00076 0.00018 -0.00302
Na4 0.00022 -0.00061 0.00163
Na5 0.00102 -0.00021 -0.00570
Na6 0.00075 0.00123 0.00210
Hg1 0.00276 -0.00145 0.00532
Hg2 0.00487 0.02048 -0.02392
Hg3 -0.04337 -0.01132 -0.08024
Hg4 -0.00170 0.00545 0.00524

Na1 moved by 0.01500 0.00000 -0.00002
H1 -0.00119 0.00081 0.00121
H2 0.00723 -0.00290 -0.00153
N1 0.00974 -0.00433 0.00795
N2 0.00418 -0.00011 -0.00265
N3 0.00129 0.00612 -0.00642
N4 -0.00124 0.00111 0.00264
N5 0.00098 -0.00298 0.00558
N6 0.00065 0.00158 0.00143
N7 0.00020 -0.00128 -0.00306
N8 0.00230 0.00986 -0.00432
N9 0.01287 0.00185 -0.01544
N10 -0.00638 0.00058 -0.00040
N11 -0.00084 0.00716 0.00628
N12 0.00049 -0.00080 0.00335
O1 0.00080 0.00151 0.00051
O2 -0.00056 -0.00149 0.00602
O3 0.00137 0.00725 0.00004
O4 0.00343 0.00225 -0.00302
O5 -0.00043 0.00015 -0.00125
O6 0.00921 0.00469 -0.01055
O7 0.00990 -0.00293 -0.01016
O8 -0.00133 -0.00210 0.00132
O9 -0.00227 -0.00011 0.00520
O10 -0.00321 0.00177 -0.00068
O11 -0.00158 -0.00129 -0.00099
O12 -0.00043 0.00689 -0.00569
O13 0.00745 -0.01802 0.00203
O14 0.00031 -0.00050 0.00115
O15 0.00284 -0.00474 -0.00443
O16 -0.00025 -0.00008 0.00021
O17 0.00246 -0.00314 -0.00430
O18 -0.00149 -0.00295 -0.00134
O19 0.00519 0.00142 0.00100
O20 0.00184 0.00556 0.00987
O21 0.00355 0.00078 -0.00094
O22 0.00142 0.00699 0.00520
O23 0.00246 0.00014 0.00294
O24 -0.00721 0.01241 0.00294
O25 -0.00303 0.00240 -0.00450
O26 -0.00182 -0.00628 0.00154
O27 -0.00072 0.00352 0.00021
O28 -0.00067 -0.00201 -0.00212
O29 -0.00255 -0.00756 0.00593
O30 -0.00292 -0.00423 0.00222
O31 -0.00697 -0.01850 -0.00192
O32 0.00260 -0.00197 -0.00070
O33 0.00016 -0.00070 -0.00135
O34 0.00636 -0.00403 0.00117
O35 0.00112 -0.00026 -0.00485
O36 -0.00219 0.00117 -0.00478
O37 -0.00911 0.00482 0.01061
O38 -0.00093 0.00021 -0.00215
Na1 -0.04548 0.00139 0.00540
Na2 -0.00010 -0.00150 -0.00291
Na3 -0.00260 0.00045 0.00126
Na4 0.00006 -0.00037 0.00126
Na5 0.00065 0.00016 0.00051
Na6 0.00132 0.00013 -0.00044
Hg1 0.00637 -0.00076 0.00389
Hg2 0.00382 0.00284 0.00192
Hg3 -0.00222 -0.00056 -0.00033
Hg4 -0.00489 0.00052 0.00044

Na1 moved by -0.01500 0.00000 0.00002
H1 -0.00279 0.00110 0.00333
H2 -0.00318 0.00471 -0.00298
N1 -0.01486 0.00517 -0.00959
N2 -0.00044 0.00171 -0.00205
N3 0.00067 0.00704 -0.00609
N4 -0.00252 0.00048 0.00208
N5 0.00274 -0.00352 0.00473
N6 0.00451 -0.00083 0.00023
N7 -0.00118 0.00415 0.00239
N8 -0.00134 -0.00695 0.00491
N9 -0.01669 -0.00856 0.00510
N10 0.00632 -0.00288 -0.00696
N11 -0.00112 0.00600 0.00621
N12 -0.00060 -0.00146 0.00394
O1 -0.00254 0.00056 0.00038
O2 0.00003 -0.00082 0.00238
O3 0.01386 0.01820 -0.00583
O4 -0.00328 0.00255 0.00283
O5 -0.00739 0.00168 0.00330
O6 0.00917 0.00461 -0.01012
O7 0.00869 -0.00310 -0.00935
O8 -0.00139 -0.00130 0.00034
O9 -0.00006 -0.00028 0.00424
O10 0.00894 -0.00443 0.00314
O11 -0.00103 -0.00106 -0.00089
O12 -0.00014 0.00696 -0.00532
O13 0.00786 -0.01851 0.00199
O14 0.00029 -0.00002 0.00236
O15 -0.00512 0.00584 0.00056
O16 0.00287 -0.00228 0.00167
O17 -0.00189 0.00090 -0.00407
O18 0.00270 -0.00578 -0.00465
O19 0.00084 0.00348 0.00808
O20 -0.02161 -0.01234 0.01000
O21 0.00433 0.00106 -0.00114
O22 -0.00086 0.00686 0.00580
O23 -0.00059 0.00056 0.00076
O24 -0.00802 0.01301 0.00288
O25 -0.00290 0.00254 -0.00469
O26 -0.00234 -0.00658 0.00194
O27 0.00064 0.00121 -0.00017
O28 -0.00509 -0.00066 -0.00038
O29 0.00131 -0.00119 0.00008
O30 0.00709 -0.00859 -0.00572
O31 -0.00834 -0.01802 -0.00209
O32 0.00015 -0.00141 -0.00093
O33 0.00224 -0.00170 -0.00155
O34 -0.00832 0.00115 0.00200
O35 0.00122 -0.00013 -0.00462
O36 0.00391 0.00090 0.00393
O37 -0.00928 0.00448 0.01007
O38 0.00034 -0.00073 -0.00137
Na1 0.04577 0.00092 -0.00588
Na2 -0.00040 0.00065 0.00011
Na3 0.00103 0.00024 -0.00029
Na4 0.00045 -0.00049 0.00157
Na5 0.00020 0.00129 -0.00020
Na6 0.00027 0.00056 -0.00050
Hg1 -0.00189 -0.00066 -0.00258
Hg2 -0.00219 0.00114 -0.00075
Hg3 -0.00229 -0.00085 -0.00097
Hg4 0.00323 0.00345 -0.00164

Na1 moved by 0.00000 0.01500 0.00000
H1 -0.00129 0.00086 0.00118
H2 0.00006 0.00078 -0.00165
N1 -0.01044 -0.00266 -0.01071
N2 0.00078 0.00171 -0.00193
N3 0.00129 0.00626 -0.00672
N4 -0.00294 0.00012 0.00182
N5 0.00197 -0.00230 0.00454
N6 0.01233 0.00942 0.00423
N7 -0.00093 0.00234 0.00176
N8 0.00541 0.01042 -0.01121
N9 0.00515 -0.00339 -0.01162
N10 0.00397 0.00230 0.00218
N11 0.00072 0.01097 0.00790
N12 0.00101 -0.00024 0.00261
O1 -0.00183 -0.00319 0.00195
O2 -0.00018 -0.00062 0.00307
O3 0.00583 0.01034 -0.00115
O4 0.00042 0.00321 -0.00246
O5 -0.00640 0.00210 0.00004
O6 0.00850 0.00358 -0.01020
O7 0.00920 -0.00341 -0.00935
O8 -0.00171 -0.00210 0.00197
O9 -0.00094 -0.00070 0.00418
O10 0.00636 -0.00313 0.00445
O11 -0.00080 -0.00050 -0.00081
O12 -0.00045 0.00712 -0.00520
O13 0.00745 -0.01793 0.00213
O14 0.00047 0.00027 0.00244
O15 -0.00470 0.00931 -0.00059
O16 0.00174 -0.00261 0.00093
O17 0.00009 -0.00260 -0.00248
O18 0.00162 -0.00472 -0.00445
O19 0.00061 0.00436 0.00957
O20 -0.00089 0.00390 0.00875
O21 0.00321 0.00039 -0.00080
O22 0.00051 0.00484 0.00406
O23 -0.00291 0.00005 -0.00028
O24 -0.00728 0.01236 0.00314
O25 -0.00297 0.00206 -0.00423
O26 -0.00220 -0.00705 0.00198
O27 -0.00032 0.00228 -0.00063
O28 -0.00617 -0.00391 -0.00133
O29 -0.00128 -0.00802 0.00769
O30 -0.00024 -0.00300 0.00144
O31 -0.00872 -0.02140 -0.00199
O32 0.00105 -0.00360 -0.00198
O33 0.00095 -0.00131 -0.00008
O34 -0.00660 0.00454 0.00046
O35 0.00137 -0.00003 -0.00449
O36 0.00202 0.00526 0.00314
O37 -0.00926 0.00490 0.01074
O38 -0.00013 -0.00050 -0.00153
Na1 -0.00008 -0.04235 0.00411
Na2 -0.00110 -0.00069 -0.00081
Na3 -0.00078 -0.00182 0.00035
Na4 0.00014 -0.00039 0.00121
Na5 0.00098 0.00185 -0.00001
Na6 0.00099 0.00280 0.00001
Hg1 0.00233 -0.00174 -0.00361
Hg2 0.00022 0.00024 -0.00085
Hg3 -0.00167 -0.00019 -0.00104
Hg4 -0.00354 0.01513 0.00015

Na1 moved by 0.00000 -0.01500 0.00000
H1 -0.00268 0.00105 0.00335
H2 0.00393 0.00115 -0.00288
N1 0.00541 0.00333 0.00909
N2 0.00299 -0.00013 -0.00279
N3 0.00068 0.00689 -0.00579
N4 -0.00081 0.00147 0.00290
N5 0.00175 -0.00420 0.00576
N6 -0.00728 -0.00874 -0.00270
N7 -0.00006 0.00063 -0.00236
N8 -0.00434 -0.00753 0.01157
N9 -0.00885 -0.00311 0.00126
N10 -0.00391 -0.00462 -0.00951
N11 -0.00270 0.00219 0.00464
N12 -0.00112 -0.00201 0.00467
O1 0.00010 0.00527 -0.00105
O2 -0.00034 -0.00170 0.00530
O3 0.00938 0.01506 -0.00464
O4 -0.00026 0.00158 0.00235
O5 -0.00145 -0.00026 0.00205
O6 0.00990 0.00573 -0.01050
O7 0.00941 -0.00261 -0.01015
O8 -0.00102 -0.00130 -0.00029
O9 -0.00140 0.00031 0.00528
O10 -0.00065 0.00049 -0.00196
O11 -0.00181 -0.00185 -0.00107
O12 -0.00012 0.00673 -0.00580
O13 0.00786 -0.01860 0.00189
O14 0.00012 -0.00079 0.00108
O15 0.00231 -0.00824 -0.00333
O16 0.00087 0.00025 0.00094
O17 0.00057 0.00063 -0.00585
O18 -0.00039 -0.00407 -0.00159
O19 0.00533 0.00051 -0.00031
O20 -0.01823 -0.01002 0.01092
O21 0.00467 0.00145 -0.00128
O22 0.00007 0.00900 0.00692
O23 0.00483 0.00064 0.00403
O24 -0.00796 0.01307 0.00268
O25 -0.00295 0.00287 -0.00496
O26 -0.00196 -0.00580 0.00151
O27 0.00024 0.00239 0.00067
O28 0.00044 0.00104 -0.00138
O29 0.00004 -0.00074 -0.00163
O30 0.00439 -0.00986 -0.00493
O31 -0.00659 -0.01512 -0.00205
O32 0.00169 0.00024 0.00036
O33 0.00144 -0.00109 -0.00281
O34 0.00468 -0.00733 0.00267
O35 0.00097 -0.00036 -0.00497
O36 -0.00032 -0.00313 -0.00400
O37 -0.00913 0.00440 0.00994
O38 -0.00046 -0.00001 -0.00199
Na1 -0.00057 0.04390 -0.00420
Na2 0.00059 -0.00018 -0.00202
Na3 -0.00080 0.00252 0.00062
Na4 0.00036 -0.00047 0.00162
Na5 -0.00014 -0.00040 0.00032
Na6 0.00058 -0.00211 -0.00096
Hg1 0.00218 0.00034 0.00490
Hg2 0.00143 0.00373 0.00204
Hg3 -0.00283 -0.00123 -0.00026
Hg4 0.00197 -0.01122 -0.00131

Na1 moved by -0.00038 0.00000 0.01500
H1 -0.00286 0.00113 0.00352
H2 0.00169 0.00197 -0.00480
N1 0.00239 -0.00628 -0.00198
N2 0.00247 0.00110 -0.00346
N3 -0.00028 0.00580 -0.00244
N4 -0.00192 0.00105 0.00689
N5 -0.00039 -0.00359 0.00770
N6 0.01206 0.00868 0.00267
N7 -0.00075 0.00238 -0.00004
N8 -0.00277 -0.01577 -0.00648
N9 -0.00532 -0.00698 -0.00371
N10 0.00857 0.00977 0.01331
N11 -0.00230 0.00403 0.00519
N12 -0.00004 -0.00252 0.00568
O1 -0.00320 -0.00266 0.00372
O2 -0.00052 -0.00128 0.00412
O3 0.00794 0.01451 -0.00335
O4 -0.00125 0.00610 0.01059
O5 -0.00953 0.00087 -0.00161
O6 0.00984 0.00516 -0.01034
O7 0.01065 -0.00311 -0.01168
O8 -0.00128 -0.00080 -0.00055
O9 -0.00135 -0.00015 0.00558
O10 0.00149 0.00103 0.00106
O11 -0.00151 -0.00101 -0.00226
O12 0.00008 0.00772 -0.00817
O13 0.00792 -0.01813 0.00102
O14 -0.00028 -0.00069 -0.00101
O15 -0.00090 -0.00019 0.00093
O16 0.00094 -0.00118 0.00136
O17 0.00031 0.00242 0.00253
O18 0.00094 -0.00508 -0.00257
O19 -0.00348 0.00693 0.02478
O20 -0.01156 -0.00446 0.01159
O21 0.00401 0.00115 -0.00161
O22 0.00026 0.00727 0.00730
O23 -0.00190 -0.00049 -0.00046
O24 -0.00685 0.01249 0.00140
O25 -0.00356 0.00301 -0.00584
O26 -0.00116 -0.00571 0.00031
O27 -0.00015 0.00203 0.00032
O28 -0.00600 -0.00443 0.00036
O29 0.00029 0.00038 0.00271
O30 0.00261 -0.00562 -0.00147
O31 -0.00743 -0.01640 -0.00196
O32 0.00054 -0.00728 -0.00888
O33 0.00121 -0.00103 -0.00364
O34 0.00256 -0.00212 0.00740
O35 0.00220 -0.00001 -0.00744
O36 -0.00299 0.00370 -0.00093
O37 -0.00809 0.00451 0.00827
O38 -0.00054 -0.00088 -0.00115
Na1 0.00617 0.00441 -0.05323
Na2 -0.00168 0.00042 -0.00032
Na3 -0.00026 0.00027 0.00666
Na4 0.00023 -0.00045 0.00264
Na5 0.00077 0.00090 0.00133
Na6 0.00119 -0.00020 -0.00267
Hg1 0.00395 -0.00375 0.00249
Hg2 0.00149 0.00203 0.00411
Hg3 -0.00063 0.00041 0.00395
Hg4 -0.00207 -0.00137 -0.00748

Na1 moved by 0.00038 0.00000 -0.01500
H1 -0.00112 0.00079 0.00102
H2 0.00225 -0.00004 0.00027
N1 -0.00741 0.00707 0.00050
N2 0.00128 0.00050 -0.00128
N3 0.00225 0.00736 -0.01005
N4 -0.00182 0.00055 -0.00217
N5 0.00411 -0.00289 0.00261
N6 -0.00701 -0.00804 -0.00104
N7 -0.00024 0.00057 -0.00054
N8 0.00378 0.01877 0.00717
N9 0.00165 0.00045 -0.00670
N10 -0.00857 -0.01192 -0.02037
N11 0.00032 0.00912 0.00729
N12 -0.00006 0.00027 0.00160
O1 0.00150 0.00478 -0.00287
O2 0.00000 -0.00104 0.00423
O3 0.00725 0.01088 -0.00244
O4 0.00168 -0.00106 -0.01121
O5 0.00160 0.00095 0.00366
O6 0.00855 0.00415 -0.01034
O7 0.00796 -0.00292 -0.00783
O8 -0.00145 -0.00260 0.00222
O9 -0.00099 -0.00024 0.00389
O10 0.00421 -0.00368 0.00140
O11 -0.00110 -0.00134 0.00038
O12 -0.00064 0.00613 -0.00284
O13 0.00739 -0.01841 0.00299
O14 0.00086 0.00017 0.00452
O15 -0.00102 0.00086 -0.00469
O16 0.00168 -0.00118 0.00052
O17 0.00022 -0.00475 -0.01094
O18 0.00029 -0.00371 -0.00348
O19 0.00931 -0.00133 -0.01362
O20 -0.00702 -0.00153 0.00789
O21 0.00386 0.00069 -0.00047
O22 0.00030 0.00658 0.00372
O23 0.00380 0.00120 0.00418
O24 -0.00838 0.01292 0.00442
O25 -0.00237 0.00192 -0.00335
O26 -0.00300 -0.00714 0.00317
O27 0.00007 0.00265 -0.00030
O28 0.00028 0.00155 -0.00306
O29 -0.00153 -0.00916 0.00330
O30 0.00153 -0.00719 -0.00197
O31 -0.00788 -0.02010 -0.00204
O32 0.00222 0.00390 0.00720
O33 0.00118 -0.00138 0.00074
O34 -0.00488 -0.00037 -0.00449
O35 0.00013 -0.00038 -0.00202
O36 0.00476 -0.00166 0.00001
O37 -0.01029 0.00479 0.01241
O38 -0.00005 0.00036 -0.00234
Na1 -0.00729 -0.00387 0.05163
Na2 0.00115 -0.00127 -0.00250
Na3 -0.00133 0.00042 -0.00582
Na4 0.00028 -0.00041 0.00019
Na5 0.00007 0.00055 -0.00101
Na6 0.00039 0.00090 0.00173
Hg1 0.00058 0.00231 -0.00122
Hg2 0.00015 0.00194 -0.00290
Hg3 -0.00386 -0.00180 -0.00524
Hg4 0.00044 0.00537 0.00628

Na2 moved by 0.01500 0.00000 -0.00002
H1 -0.00178 0.00094 0.00238
H2 0.00222 0.00097 -0.00216
N1 -0.00351 0.00045 -0.00098
N2 0.01826 -0.01017 -0.00113
N3 -0.00530 0.01325 -0.00456
N4 -0.00099 0.00124 0.00355
N5 0.00062 -0.00278 0.00641
N6 0.00260 0.00061 0.00088
N7 -0.00055 0.00143 0.00026
N8 0.00043 0.00143 0.00023
N9 -0.00575 -0.00003 -0.00206
N10 0.02532 -0.00318 -0.00288
N11 0.00128 0.01512 0.00742
N12 -0.00007 -0.00103 0.00261
O1 -0.00076 0.00087 0.00056
O2 -0.00019 -0.00100 0.00381
O3 0.00760 0.01054 -0.00350
O4 0.00001 0.00233 -0.00003
O5 -0.01473 0.00336 0.00276
O6 0.01129 0.00636 -0.00897
O7 0.01019 -0.00313 -0.01025
O8 -0.00143 -0.00198 0.00160
O9 -0.00370 0.00313 0.00557
O10 0.00354 -0.00160 0.00125
O11 -0.00217 -0.00119 -0.00130
O12 0.00016 0.00535 -0.00651
O13 0.01166 -0.02125 0.00306
O14 -0.00031 -0.00014 0.00097
O15 -0.00024 0.00041 -0.00163
O16 -0.00684 0.00321 -0.00004
O17 -0.00007 -0.00121 -0.00411
O18 0.00054 -0.00448 -0.00319
O19 0.01114 -0.00606 -0.00438
O20 -0.00603 -0.00361 0.00769
O21 0.00383 0.00123 -0.00063
O22 0.00056 0.00373 0.00635
O23 0.00103 0.00022 0.00188
O24 -0.00713 0.01235 0.00206
O25 -0.00274 0.00231 -0.00431
O26 -0.00187 -0.00641 0.00107
O27 -0.00012 0.00246 -0.00022
O28 -0.00293 -0.00137 -0.00128
O29 -0.00070 -0.00448 0.00320
O30 0.00523 -0.00507 -0.00084
O31 -0.00975 -0.02044 -0.00300
O32 -0.00400 -0.00284 -0.00372
O33 0.00078 -0.00143 -0.00086
O34 -0.00197 -0.00056 0.00146
O35 0.00105 -0.00038 -0.00497
O36 0.00108 0.00117 -0.00027
O37 -0.00494 0.00139 0.01074
O38 0.00771 -0.00570 -0.00469
Na1 -0.00027 -0.00012 -0.00158
Na2 -0.04839 0.01132 0.00446
Na3 -0.00091 0.00020 0.00063
Na4 -0.00017 -0.00014 0.00192
Na5 0.00023 0.00083 0.00013
Na6 -0.00068 0.00006 0.00028
Hg1 0.00540 -0.00204 0.00005
Hg2 0.00096 0.00193 0.00059
Hg3 0.00464 0.00154 -0.00121
Hg4 0.00163 0.00213 -0.00059

Na2 moved by -0.01500 0.00000 0.00002
H1 -0.00220 0.00098 0.00215
H2 0.00176 0.00094 -0.00237
N1 -0.00151 0.00024 -0.00063
N2 -0.01467 0.01193 -0.00360
N3 0.00732 -0.00005 -0.00808
N4 -0.00277 0.00035 0.00119
N5 0.00308 -0.00371 0.00392
N6 0.00244 0.00008 0.00074
N7 -0.00045 0.00152 -0.00086
N8 0.00057 0.00151 0.00036
N9 0.00199 -0.00640 -0.00823
N10 -0.02498 0.00076 -0.00457
N11 -0.00333 -0.00195 0.00515
N12 -0.00002 -0.00123 0.00468
O1 -0.00096 0.00123 0.00031
O2 -0.00034 -0.00131 0.00456
O3 0.00762 0.01485 -0.00231
O4 0.00007 0.00236 -0.00001
O5 0.00688 -0.00148 -0.00066
O6 0.00709 0.00296 -0.01173
O7 0.00843 -0.00289 -0.00926
O8 -0.00130 -0.00142 0.00007
O9 0.00127 -0.00350 0.00386
O10 0.00218 -0.00104 0.00123
O11 -0.00044 -0.00115 -0.00058
O12 -0.00073 0.00847 -0.00445
O13 0.00361 -0.01528 0.00100
O14 0.00090 -0.00037 0.00253
O15 -0.00167 0.00028 -0.00212
O16 0.00945 -0.00556 0.00191
O17 0.00060 -0.00111 -0.00425
O18 0.00069 -0.00430 -0.00284
O19 -0.00413 0.01046 0.01316
O20 -0.01256 -0.00241 0.01182
O21 0.00404 0.00061 -0.00145
O22 0.00008 0.01014 0.00461
O23 0.00088 0.00047 0.00185
O24 -0.00809 0.01307 0.00375
O25 -0.00320 0.00263 -0.00489
O26 -0.00228 -0.00645 0.00240
O27 0.00004 0.00223 0.00026
O28 -0.00280 -0.00127 -0.00121
O29 -0.00053 -0.00431 0.00284
O30 -0.00106 -0.00789 -0.00273
O31 -0.00554 -0.01605 -0.00103
O32 0.00684 -0.00054 0.00209
O33 0.00160 -0.00097 -0.00204
O34 -0.00042 -0.00183 0.00144
O35 0.00130 0.00000 -0.00450
O36 0.00064 0.00092 -0.00060
O37 -0.01348 0.00792 0.00997
O38 -0.00918 0.00577 0.00149
Na1 -0.00058 0.00156 0.00125
Na2 0.04759 -0.01231 -0.00695
Na3 -0.00068 0.00049 0.00032
Na4 0.00067 -0.00072 0.00090
Na5 0.00061 0.00062 0.00019
Na6 0.00227 0.00062 -0.00121
Hg1 -0.00088 0.00059 0.00124
Hg2 0.00071 0.00204 0.00059
Hg3 -0.00911 -0.00292 -0.00003
Hg4 -0.00329 0.00185 -0.00060

Na2 moved by 0.00000 0.01500 0.00000
H1 -0.00190 0.00102 0.00197
H2 0.00253 0.00086 -0.00236
N1 -0.00238 -0.00078 -0.00141
N2 -0.00787 0.00570 -0.00254
N3 0.00837 0.00351 -0.02103
N4 -0.00161 0.00111 0.00248
N5 0.00149 -0.00523 0.00608
N6 0.00247 0.00157 0.00008
N7 -0.00060 0.00207 -0.00054
N8 0.00053 0.00110 -0.00162
N9 -0.00513 0.01248 0.00101
N10 -0.00570 -0.00705 -0.01071
N11 0.01099 0.02381 -0.00101
N12 0.00000 0.00060 0.00228
O1 -0.00074 0.00025 0.00129
O2 -0.00031 -0.00145 0.00456
O3 0.00629 0.00476 -0.00223
O4 0.00015 0.00310 0.00065
O5 -0.00143 0.00125 0.00277
O6 0.00858 0.01489 -0.00372
O7 0.00971 -0.00264 -0.00986
O8 -0.00140 -0.00321 0.00173
O9 0.00166 0.00016 0.00427
O10 0.00256 -0.00097 0.00154
O11 -0.00184 -0.00112 -0.00098
O12 -0.00270 0.00578 -0.00071
O13 0.00561 -0.01358 0.00394
O14 0.00040 -0.00089 0.00144
O15 -0.00073 0.00099 -0.00154
O16 0.00417 -0.00487 0.00112
O17 -0.00001 -0.00035 -0.00270
O18 0.00043 -0.00464 -0.00306
O19 -0.00099 0.00880 0.00952
O20 -0.00612 -0.00547 0.00695
O21 0.00341 0.00032 -0.00078
O22 -0.00373 0.00465 0.00919
O23 0.00128 -0.00008 0.00244
O24 -0.00764 0.01360 0.00314
O25 -0.00233 0.00151 -0.00420
O26 -0.00210 -0.00545 0.00079
O27 -0.00008 0.00180 0.00017
O28 -0.00293 -0.00176 -0.00115
O29 -0.00074 -0.00451 0.00355
O30 0.00416 -0.00756 -0.00283
O31 -0.01198 -0.02677 -0.00087
O32 0.00161 0.00257 0.00221
O33 0.00076 -0.00067 -0.00172
O34 -0.00259 -0.00277 0.00124
O35 0.00110 -0.00040 -0.00474
O36 0.00089 0.00193 0.00022
O37 -0.01376 0.01425 0.00957
O38 -0.00453 0.00500 -0.00045
Na1 -0.00149 0.00048 0.00066
Na2 0.01144 -0.04842 -0.00060
Na3 -0.00122 0.00024 -0.00006
Na4 -0.00003 0.00190 0.00248
Na5 0.00036 0.00077 0.00017
Na6 0.00009 0.00206 -0.00304
Hg1 0.00552 0.00300 0.00041
Hg2 0.00213 0.00136 -0.00071
Hg3 -0.00357 -0.00232 0.00126
Hg4 0.00153 0.00371 -0.00405

Na2 moved by 0.00000 -0.01500 0.00000
H1 -0.00208 0.00089 0.00256
H2 0.00144 0.00105 -0.00218
N1 -0.00265 0.00149 -0.00020
N2 0.01160 -0.00415 -0.00217
N3 -0.00643 0.00975 0.00852
N4 -0.00213 0.00049 0.00225
N5 0.00223 -0.00128 0.00423
N6 0.00257 -0.00088 0.00154
N7 -0.00040 0.00088 -0.00008
N8 0.00047 0.00185 0.00222
N9 0.00136 -0.01907 -0.01137
N10 0.00571 0.00480 0.00342
N11 -0.01284 -0.01044 0.01350
N12 -0.00014 -0.00288 0.00503
O1 -0.00099 0.00184 -0.00042
O2 -0.00021 -0.00087 0.00381
O3 0.00896 0.02065 -0.00359
O4 -0.00007 0.00158 -0.00068
O5 -0.00641 0.00059 -0.00069
O6 0.01015 -0.00441 -0.01668
O7 0.00889 -0.00339 -0.00965
O8 -0.00132 -0.00018 -0.00008
O9 -0.00403 -0.00049 0.00516
O10 0.00317 -0.00168 0.00094
O11 -0.00077 -0.00124 -0.00090
O12 0.00213 0.00805 -0.01028
O13 0.00973 -0.02300 0.00009
O14 0.00018 0.00037 0.00207
O15 -0.00118 -0.00030 -0.00221
O16 -0.00159 0.00254 0.00075
O17 0.00053 -0.00196 -0.00566
O18 0.00081 -0.00414 -0.00296
O19 0.00713 -0.00387 -0.00039
O20 -0.01250 -0.00054 0.01258
O21 0.00449 0.00153 -0.00130
O22 0.00429 0.00927 0.00182
O23 0.00063 0.00077 0.00129
O24 -0.00760 0.01183 0.00269
O25 -0.00359 0.00342 -0.00500
O26 -0.00206 -0.00740 0.00269
O27 0.00001 0.00289 -0.00013
O28 -0.00280 -0.00089 -0.00133
O29 -0.00049 -0.00427 0.00248
O30 -0.00017 -0.00570 -0.00096
O31 -0.00333 -0.00977 -0.00315
O32 0.00114 -0.00595 -0.00387
O33 0.00163 -0.00173 -0.00117
O34 0.00021 0.00036 0.00166
O35 0.00123 0.00001 -0.00473
O36 0.00082 0.00015 -0.00109
O37 -0.00447 -0.00543 0.01164
O38 0.00369 -0.00543 -0.00298
Na1 0.00065 0.00098 -0.00097
Na2 -0.01215 0.04696 -0.00265
Na3 -0.00036 0.00045 0.00100
Na4 0.00054 -0.00275 0.00037
Na5 0.00048 0.00068 0.00014
Na6 0.00148 -0.00139 0.00207
Hg1 -0.00105 -0.00440 0.00089
Hg2 -0.00048 0.00261 0.00189
Hg3 -0.00093 0.00089 -0.00258
Hg4 -0.00315 0.00025 0.00284

Na2 moved by -0.00038 0.00000 0.01500
H1 -0.00225 0.00101 0.00310
H2 0.00216 0.00099 -0.00178
N1 0.00177 0.00321 0.00556
N2 0.00647 -0.00080 -0.01943
N3 0.00247 -0.00962 0.01117
N4 -0.00237 0.00021 0.00149
N5 0.00137 -0.00190 0.00673
N6 0.00348 -0.00057 0.00289
N7 -0.00074 0.00158 0.00305
N8 0.00029 0.00125 0.00294
N9 -0.00287 0.00333 -0.00204
N10 -0.00330 -0.00785 -0.01411
N11 0.00201 0.00128 -0.00637
N12 -0.00133 0.00012 0.00211
O1 -0.00085 0.00187 -0.00083
O2 0.00003 -0.00063 0.00193
O3 0.00643 0.00879 -0.00287
O4 0.00016 0.00205 -0.00083
O5 -0.00242 0.00249 0.00271
O6 0.00842 0.00782 -0.00395
O7 0.00946 -0.00333 -0.01067
O8 -0.00098 -0.00194 0.00256
O9 -0.00600 0.00207 0.01278
O10 0.00110 -0.00088 -0.00059
O11 -0.00058 -0.00103 -0.00072
O12 0.00006 0.01208 -0.01298
O13 0.00747 -0.01344 -0.00088
O14 0.00015 0.00031 0.00268
O15 -0.00287 -0.00033 -0.00694
O16 0.00065 -0.00087 0.00437
O17 0.00050 -0.00137 -0.00581
O18 0.00067 -0.00498 -0.00432
O19 -0.00070 0.00732 0.01208
O20 -0.00855 -0.00422 0.00843
O21 0.00454 0.00098 -0.00091
O22 0.00163 0.01165 0.01063
O23 0.00030 0.00068 0.00050
O24 -0.00792 0.01168 0.00218
O25 -0.00188 0.00149 -0.00372
O26 -0.00213 -0.00658 0.00147
O27 -0.00017 0.00298 -0.00111
O28 -0.00316 -0.00134 -0.00193
O29 -0.00037 -0.00393 0.00178
O30 0.00333 -0.00575 0.00002
O31 -0.00872 -0.01734 0.00094
O32 0.00013 0.00102 0.00472
O33 0.00183 -0.00156 -0.00286
O34 -0.00139 -0.00137 0.00122
O35 0.00105 0.00008 -0.00448
O36 0.00021 -0.00154 -0.00367
O37 -0.00722 0.00040 0.01473
O38 -0.00397 0.00100 0.00651
Na1 -0.00192 0.00134 0.00093
Na2 0.00661 0.00071 -0.02618
Na3 -0.00034 0.00025 0.00233
Na4 0.00077 -0.00150 0.00080
Na5 0.00027 0.00093 0.00138
Na6 0.00119 -0.00164 0.00185
Hg1 0.00338 -0.00030 -0.00283
Hg2 -0.00090 0.00186 0.00551
Hg3 -0.00296 0.00001 -0.00162
Hg4 -0.00149 0.00174 0.00037

Na2 moved by 0.00038 0.00000 -0.01500
H1 -0.00173 0.00090 0.00144
H2 0.00181 0.00092 -0.00274
N1 -0.00688 -0.00255 -0.00727
N2 -0.00260 0.00231 0.01481
N3 -0.00041 0.02247 -0.02354
N4 -0.00138 0.00138 0.00320
N5 0.00236 -0.00457 0.00358
N6 0.00157 0.00126 -0.00125
N7 -0.00025 0.00137 -0.00364
N8 0.00070 0.00170 -0.00232
N9 -0.00093 -0.00982 -0.00823
N10 0.00328 0.00557 0.00678
N11 -0.00405 0.01179 0.01899
N12 0.00120 -0.00236 0.00514
O1 -0.00087 0.00023 0.00169
O2 -0.00056 -0.00169 0.00643
O3 0.00881 0.01662 -0.00295
O4 -0.00008 0.00263 0.00079
O5 -0.00543 -0.00065 -0.00062
O6 0.01000 0.00150 -0.01680
O7 0.00913 -0.00270 -0.00884
O8 -0.00174 -0.00147 -0.00088
O9 0.00359 -0.00241 -0.00341
O10 0.00465 -0.00178 0.00309
O11 -0.00203 -0.00132 -0.00115
O12 -0.00065 0.00180 0.00198
O13 0.00773 -0.02304 0.00520
O14 0.00045 -0.00082 0.00084
O15 0.00099 0.00102 0.00329
O16 0.00195 -0.00146 -0.00251
O17 0.00003 -0.00095 -0.00258
O18 0.00056 -0.00380 -0.00172
O19 0.00679 -0.00243 -0.00284
O20 -0.01002 -0.00180 0.01105
O21 0.00334 0.00087 -0.00117
O22 -0.00103 0.00225 0.00027
O23 0.00160 0.00001 0.00322
O24 -0.00732 0.01374 0.00364
O25 -0.00403 0.00343 -0.00546
O26 -0.00203 -0.00628 0.00202
O27 0.00009 0.00170 0.00114
O28 -0.00258 -0.00130 -0.00056
O29 -0.00086 -0.00486 0.00425
O30 0.00078 -0.00727 -0.00360
O31 -0.00657 -0.01917 -0.00497
O32 0.00264 -0.00442 -0.00634
O33 0.00057 -0.00084 -0.00003
O34 -0.00099 -0.00103 0.00166
O35 0.00128 -0.00047 -0.00497
O36 0.00153 0.00367 0.00283
O37 -0.01108 0.00850 0.00633
O38 0.00331 -0.00148 -0.01008
Na1 0.00110 0.00009 -0.00124
Na2 -0.00715 -0.00076 0.02272
Na3 -0.00123 0.00044 -0.00138
Na4 -0.00026 0.00063 0.00201
Na5 0.00057 0.00053 -0.00107
Na6 0.00038 0.00238 -0.00280
Hg1 0.00112 -0.00110 0.00412
Hg2 0.00252 0.00210 -0.00433
Hg3 -0.00155 -0.00142 0.00027
Hg4 -0.00016 0.00223 -0.00153

Na3 moved by 0.01500 0.00000 -0.00002
H1 -0.00105 0.00145 0.00150
H2 0.00236 0.00094 -0.00223
N1 0.00016 -0.01026 -0.00818
N2 0.00273 0.00038 -0.00247
N3 -0.00035 -0.00022 0.00527
N4 0.00552 0.00300 -0.01048
N5 -0.00517 0.00016 0.01010
N6 -0.00866 0.00028 -0.00805
N7 0.00033 0.00087 -0.00098
N8 0.00154 0.00997 0.00496
N9 -0.00097 -0.00262 -0.00576
N10 -0.00095 -0.00123 -0.00394
N11 -0.00113 0.00627 0.00637
N12 0.00221 -0.00132 0.00422
O1 0.00121 0.00120 0.00303
O2 -0.00181 -0.00176 0.00463
O3 0.00710 0.01222 -0.00272
O4 0.00308 0.00176 0.00236
O5 -0.00337 0.00056 0.00116
O6 0.00933 0.00477 -0.01052
O7 0.01359 -0.00212 -0.01282
O8 -0.00209 -0.00164 0.00053
O9 -0.00158 -0.00008 0.00497
O10 -0.00059 0.00291 0.00154
O11 -0.00585 -0.00372 0.00026
O12 0.00518 0.01063 -0.00399
O13 0.00629 -0.01468 0.00013
O14 0.00032 0.00022 0.00811
O15 0.00135 0.00333 0.00188
O16 0.00061 -0.00076 0.00074
O17 0.00094 -0.00437 -0.00879
O18 -0.00021 -0.00411 -0.00269
O19 0.00347 0.00270 0.00480
O20 -0.00962 -0.00329 0.01049
O21 0.00266 0.00106 -0.00078
O22 0.00065 0.00705 0.00554
O23 0.00811 0.00263 0.00483
O24 -0.00267 0.01544 -0.00155
O25 -0.00400 0.00260 -0.00545
O26 -0.00124 -0.00766 0.00075
O27 -0.00008 0.00248 0.00020
O28 0.00390 -0.00091 0.00186
O29 -0.00167 -0.00780 0.00370
O30 0.00169 -0.00654 -0.00161
O31 -0.00728 -0.01798 -0.00193
O32 0.00166 -0.00157 -0.00056
O33 -0.00066 -0.00104 -0.00151
O34 -0.00132 -0.00114 0.00148
O35 0.00774 -0.00772 -0.01107
O36 0.01140 -0.00025 -0.00898
O37 -0.00638 0.00500 0.00633
O38 -0.00061 -0.00007 -0.00185
Na1 -0.00224 0.00073 0.00031
Na2 -0.00037 -0.00086 -0.00098
Na3 -0.04750 0.00075 0.01626
Na4 -0.00121 0.00026 0.00179
Na5 0.00095 0.00052 0.00058
Na6 0.00096 -0.00029 -0.00099
Hg1 0.00399 -0.00101 -0.00045
Hg2 0.01271 0.00166 0.00193
Hg3 -0.00126 0.00016 -0.00133
Hg4 -0.00183 0.00305 0.00007

Na3 moved by -0.01500 0.00000 0.00002
H1 -0.00294 0.00047 0.00305
H2 0.00161 0.00097 -0.00230
N1 -0.00527 0.01092 0.00660
N2 0.00103 0.00122 -0.00226
N3 0.00231 0.01333 -0.01780
N4 -0.00930 -0.00152 0.01518
N5 0.00891 -0.00675 0.00023
N6 0.01376 0.00055 0.00959
N7 -0.00132 0.00204 0.00045
N8 -0.00051 -0.00705 -0.00433
N9 -0.00274 -0.00387 -0.00455
N10 0.00105 -0.00103 -0.00335
N11 -0.00083 0.00689 0.00613
N12 -0.00231 -0.00094 0.00306
O1 -0.00294 0.00086 -0.00213
O2 0.00128 -0.00054 0.00370
O3 0.00813 0.01320 -0.00311
O4 -0.00282 0.00315 -0.00217
O5 -0.00450 0.00129 0.00092
O6 0.00906 0.00453 -0.01016
O7 0.00499 -0.00389 -0.00670
O8 -0.00064 -0.00176 0.00113
O9 -0.00075 -0.00031 0.00449
O10 0.00632 -0.00553 0.00093
O11 0.00327 0.00140 -0.00213
O12 -0.00622 0.00316 -0.00757
O13 0.00902 -0.02183 0.00390
O14 0.00027 -0.00072 -0.00461
O15 -0.00328 -0.00266 -0.00564
O16 0.00200 -0.00159 0.00114
O17 -0.00042 0.00205 0.00042
O18 0.00145 -0.00466 -0.00336
O19 0.00245 0.00223 0.00440
O20 -0.00898 -0.00274 0.00902
O21 0.00521 0.00078 -0.00130
O22 -0.00009 0.00680 0.00547
O23 -0.00627 -0.00213 -0.00104
O24 -0.01263 0.01003 0.00736
O25 -0.00193 0.00234 -0.00374
O26 -0.00291 -0.00516 0.00271
O27 0.00000 0.00223 -0.00019
O28 -0.00964 -0.00181 -0.00430
O29 0.00043 -0.00099 0.00233
O30 0.00247 -0.00631 -0.00186
O31 -0.00803 -0.01854 -0.00208
O32 0.00107 -0.00183 -0.00111
O33 0.00306 -0.00138 -0.00137
O34 -0.00105 -0.00126 0.00141
O35 -0.00499 0.00700 0.00098
O36 -0.01040 0.00273 0.00892
O37 -0.01202 0.00430 0.01438
O38 0.00002 -0.00045 -0.00166
Na1 0.00139 0.00071 -0.00065
Na2 -0.00014 0.00000 -0.00185
Na3 0.04679 -0.00001 -0.01517
Na4 0.00173 -0.00112 0.00106
Na5 -0.00009 0.00093 -0.00026
Na6 0.00062 0.00098 0.00005
Hg1 0.00051 -0.00040 0.00174
Hg2 -0.01113 0.00236 -0.00076
Hg3 -0.00326 -0.00157 0.00002
Hg4 0.00017 0.00092 -0.00128

Na3 moved by 0.00000 0.01500 0.00000
H1 -0.00096 0.00157 0.00216
H2 0.00186 0.00084 -0.00239
N1 -0.00589 0.00495 0.00307
N2 0.00142 0.00108 -0.00246
N3 0.00018 0.00291 -0.00666
N4 -0.00600 -0.00141 0.00847
N5 0.00576 0.01419 -0.00382
N6 0.00337 0.02008 -0.01556
N7 -0.00050 0.00123 -0.00149
N8 0.00232 0.01147 0.00745
N9 -0.00114 -0.00359 -0.00585
N10 0.00126 -0.00223 -0.00462
N11 -0.00040 0.00719 0.00569
N12 0.00072 -0.00098 0.00332
O1 -0.00089 -0.00752 0.00659
O2 -0.00034 -0.00061 0.00479
O3 0.00754 0.01267 -0.00270
O4 0.00007 0.00044 -0.00033
O5 -0.00479 0.00164 0.00117
O6 0.00897 0.00433 -0.00984
O7 0.00941 -0.00870 -0.00711
O8 -0.00138 -0.00200 0.00133
O9 -0.00111 -0.00032 0.00466
O10 0.00345 -0.00236 0.00153
O11 0.00224 0.00219 -0.00225
O12 0.00123 0.00897 -0.00455
O13 0.00734 -0.01513 0.00174
O14 0.00090 -0.00083 -0.00177
O15 -0.00118 -0.00034 -0.00288
O16 0.00149 -0.00160 0.00093
O17 0.00125 -0.00429 -0.00853
O18 0.00095 -0.00400 -0.00273
O19 0.00302 0.00296 0.00496
O20 -0.00984 -0.00276 0.01033
O21 0.00345 0.00037 -0.00100
O22 0.00028 0.00663 0.00581
O23 0.00517 0.00453 0.00504
O24 -0.00314 0.02224 -0.00585
O25 -0.00316 0.00208 -0.00471
O26 -0.00517 -0.01386 0.00521
O27 -0.00053 0.00248 -0.00004
O28 -0.00474 0.00078 -0.00158
O29 -0.00122 -0.00709 0.00309
O30 0.00180 -0.00591 -0.00142
O31 -0.00796 -0.01877 -0.00198
O32 0.00116 -0.00104 0.00053
O33 0.00015 -0.00109 -0.00132
O34 -0.00051 -0.00073 0.00235
O35 -0.00488 0.00498 0.00053
O36 -0.00114 0.00132 0.00141
O37 -0.00944 0.00524 0.00988
O38 -0.00019 -0.00037 -0.00163
Na1 -0.00032 -0.00144 -0.00024
Na2 -0.00040 -0.00054 -0.00151
Na3 -0.00064 -0.04786 0.00699
Na4 0.00054 0.00130 0.00341
Na5 0.00063 0.00318 0.00071
Na6 0.00142 0.00146 -0.00084
Hg1 0.00164 -0.00064 0.00082
Hg2 -0.00027 -0.00159 -0.00060
Hg3 0.00043 -0.00082 -0.00307
Hg4 -0.00326 0.00515 -0.00264

Na3 moved by 0.00000 -0.01500 0.00000
H1 -0.00301 0.00034 0.00238
H2 0.00211 0.00107 -0.00214
N1 0.00082 -0.00436 -0.00472
N2 0.00234 0.00051 -0.00227
N3 0.00181 0.01015 -0.00576
N4 0.00223 0.00296 -0.00368
N5 -0.00183 -0.02059 0.01385
N6 0.00167 -0.01958 0.01741
N7 -0.00049 0.00174 0.00088
N8 -0.00128 -0.00856 -0.00676
N9 -0.00257 -0.00289 -0.00446
N10 -0.00116 -0.00004 -0.00268
N11 -0.00156 0.00597 0.00681
N12 -0.00083 -0.00126 0.00395
O1 -0.00085 0.00962 -0.00573
O2 -0.00019 -0.00171 0.00358
O3 0.00769 0.01274 -0.00312
O4 0.00014 0.00435 0.00041
O5 -0.00309 0.00021 0.00092
O6 0.00942 0.00497 -0.01083
O7 0.00915 0.00264 -0.01230
O8 -0.00134 -0.00141 0.00035
O9 -0.00123 -0.00006 0.00480
O10 0.00225 -0.00023 0.00095
O11 -0.00485 -0.00452 0.00037
O12 -0.00177 0.00493 -0.00645
O13 0.00796 -0.02136 0.00227
O14 -0.00032 0.00031 0.00525
O15 -0.00071 0.00106 -0.00081
O16 0.00112 -0.00075 0.00095
O17 -0.00073 0.00200 0.00017
O18 0.00029 -0.00479 -0.00331
O19 0.00291 0.00198 0.00423
O20 -0.00876 -0.00327 0.00918
O21 0.00443 0.00147 -0.00108
O22 0.00029 0.00722 0.00519
O23 -0.00365 -0.00458 -0.00115
O24 -0.01180 0.00398 0.01095
O25 -0.00276 0.00285 -0.00447
O26 0.00096 0.00105 -0.00168
O27 0.00045 0.00219 0.00009
O28 -0.00089 -0.00372 -0.00062
O29 -0.00002 -0.00166 0.00291
O30 0.00236 -0.00694 -0.00206
O31 -0.00735 -0.01775 -0.00204
O32 0.00157 -0.00235 -0.00219
O33 0.00223 -0.00130 -0.00158
O34 -0.00188 -0.00167 0.00054
O35 0.00744 -0.00535 -0.01024
O36 0.00284 0.00074 -0.00226
O37 -0.00894 0.00407 0.01078
O38 -0.00040 -0.00015 -0.00188
Na1 -0.00052 0.00289 -0.00010
Na2 -0.00011 -0.00033 -0.00132
Na3 -0.00140 0.04883 -0.00587
Na4 -0.00003 -0.00215 -0.00062
Na5 0.00019 -0.00173 -0.00039
Na6 0.00015 -0.00077 -0.00011
Hg1 0.00286 -0.00076 0.00048
Hg2 0.00194 0.00555 0.00179
Hg3 -0.00492 -0.00060 0.00176
Hg4 0.00163 -0.00118 0.00146

Na3 moved by -0.00038 0.00000 0.01500
H1 -0.00116 0.00057 0.00004
H2 0.00194 0.00074 -0.00191
N1 -0.00761 0.00779 0.00337
N2 0.00227 0.00029 0.00105
N3 0.00400 0.00066 0.00284
N4 -0.00971 -0.00101 0.01678
N5 0.00785 -0.01335 0.00158
N6 -0.00693 -0.01275 0.00045
N7 -0.00004 0.00096 -0.00424
N8 0.00142 0.01195 0.00444
N9 -0.00480 -0.00272 -0.00233
N10 -0.00025 0.00064 -0.00059
N11 -0.00168 0.00812 0.00977
N12 -0.00021 -0.00108 0.00378
O1 0.00184 0.00406 -0.00140
O2 -0.00013 -0.00173 0.00687
O3 0.00852 0.01326 -0.00385
O4 0.00176 0.00095 0.00231
O5 -0.00358 0.00068 0.00015
O6 0.00981 0.00467 -0.01222
O7 0.00586 -0.00092 -0.00495
O8 -0.00116 -0.00219 0.00020
O9 -0.00065 -0.00039 0.00275
O10 0.00618 -0.00539 0.00204
O11 0.00302 0.00245 -0.00231
O12 0.00202 0.00961 -0.00255
O13 0.00658 -0.01505 0.00115
O14 0.00055 -0.00135 -0.00406
O15 -0.00021 -0.00086 -0.00367
O16 0.00085 -0.00098 -0.00022
O17 0.00032 -0.00377 -0.00761
O18 0.00021 -0.00345 -0.00177
O19 0.00235 0.00185 0.00287
O20 -0.00738 -0.00287 0.00755
O21 0.00406 0.00050 -0.00107
O22 0.00076 0.00592 0.00288
O23 0.00240 0.00081 0.00609
O24 -0.01247 0.00629 0.01356
O25 -0.00313 0.00252 -0.00455
O26 -0.00268 -0.00283 0.00095
O27 0.00002 0.00153 0.00118
O28 0.00159 -0.00056 0.00527
O29 -0.00157 -0.00888 0.00528
O30 0.00297 -0.00748 -0.00338
O31 -0.00765 -0.01890 -0.00312
O32 0.00159 -0.00266 -0.00310
O33 0.00129 -0.00083 0.00205
O34 -0.00171 -0.00153 -0.00114
O35 -0.00550 0.00626 0.00050
O36 -0.00724 0.00317 0.00765
O37 -0.00957 0.00507 0.00871
O38 -0.00079 0.00052 -0.00383
Na1 0.00042 0.00059 0.00614
Na2 -0.00009 -0.00095 0.00043
Na3 0.01591 0.00669 -0.06051
Na4 0.00104 0.00209 0.00374
Na5 0.00044 0.00024 -0.00205
Na6 0.00027 0.00073 0.00085
Hg1 0.00100 -0.00004 0.00536
Hg2 0.00067 0.00149 -0.00807
Hg3 -0.00378 -0.00206 0.00021
Hg4 -0.00009 0.00289 0.00364

Na3 moved by 0.00038 0.00000 -0.01500
H1 -0.00282 0.00134 0.00449
H2 0.00203 0.00117 -0.00263
N1 0.00243 -0.00714 -0.00505
N2 0.00149 0.00130 -0.00578
N3 -0.00219 0.01250 -0.01532
N4 0.00606 0.00253 -0.01209
N5 -0.00414 0.00683 0.00875
N6 0.01192 0.01341 0.00108
N7 -0.00095 0.00198 0.00361
N8 -0.00040 -0.00899 -0.00381
N9 0.00107 -0.00377 -0.00798
N10 0.00036 -0.00290 -0.00669
N11 -0.00029 0.00503 0.00272
N12 0.00010 -0.00119 0.00351
O1 -0.00356 -0.00200 0.00230
O2 -0.00039 -0.00059 0.00151
O3 0.00672 0.01217 -0.00197
O4 -0.00147 0.00394 -0.00219
O5 -0.00430 0.00116 0.00192
O6 0.00858 0.00463 -0.00846
O7 0.01276 -0.00508 -0.01459
O8 -0.00156 -0.00121 0.00146
O9 -0.00169 0.00000 0.00671
O10 -0.00044 0.00277 0.00046
O11 -0.00563 -0.00479 0.00042
O12 -0.00296 0.00420 -0.00878
O13 0.00873 -0.02147 0.00286
O14 0.00002 0.00084 0.00753
O15 -0.00166 0.00155 -0.00003
O16 0.00176 -0.00137 0.00210
O17 0.00020 0.00146 -0.00074
O18 0.00102 -0.00533 -0.00425
O19 0.00357 0.00308 0.00631
O20 -0.01121 -0.00315 0.01195
O21 0.00382 0.00134 -0.00101
O22 -0.00020 0.00793 0.00813
O23 -0.00046 -0.00011 -0.00235
O24 -0.00256 0.01974 -0.00805
O25 -0.00280 0.00242 -0.00465
O26 -0.00147 -0.00999 0.00252
O27 -0.00011 0.00315 -0.00114
O28 -0.00716 -0.00244 -0.00740
O29 0.00034 0.00007 0.00076
O30 0.00119 -0.00538 -0.00010
O31 -0.00766 -0.01762 -0.00090
O32 0.00114 -0.00074 0.00143
O33 0.00110 -0.00157 -0.00495
O34 -0.00067 -0.00087 0.00403
O35 0.00847 -0.00704 -0.01047
O36 0.00841 -0.00084 -0.00817
O37 -0.00875 0.00421 0.01193
O38 0.00020 -0.00104 0.00032
Na1 -0.00124 0.00086 -0.00635
Na2 -0.00042 0.00010 -0.00326
Na3 -0.01773 -0.00612 0.06180
Na4 -0.00053 -0.00299 -0.00093
Na5 0.00041 0.00121 0.00237
Na6 0.00131 -0.00004 -0.00180
Hg1 0.00350 -0.00137 -0.00406
Hg2 0.00098 0.00248 0.00928
Hg3 -0.00073 0.00065 -0.00149
Hg4 -0.00156 0.00108 -0.00484

Hg1 moved by 0.01500 0.00000 -0.00002
H1 -0.00225 0.00100 0.00241
H2 -0.00566 -0.00014 -0.00584
N1 -0.00342 0.00084 -0.00209
N2 -0.00881 0.00139 -0.00195
N3 0.00027 0.00781 -0.00384
N4 -0.02903 -0.01500 -0.03408
N5 0.00428 -0.00500 0.00387
N6 0.00466 0.00129 0.00072
N7 -0.00057 0.00273 -0.00200
N8 0.00026 0.00144 0.00190
N9 0.03041 -0.00197 -0.03128
N10 0.01044 -0.01312 -0.00683
N11 0.00729 0.01985 0.00449
N12 -0.02527 -0.02983 0.03880
O1 -0.00247 0.00071 0.00051
O2 -0.00047 -0.00205 0.00503
O3 0.01641 0.00569 -0.00675
O4 0.00002 0.00206 -0.00057
O5 -0.00574 -0.00288 0.00145
O6 0.00376 0.00092 -0.00611
O7 0.00746 -0.00248 -0.00904
O8 0.05017 -0.00096 0.01850
O9 0.00252 -0.00154 0.00201
O10 0.00343 -0.00139 0.00146
O11 0.01288 0.00716 0.00417
O12 -0.00036 0.00668 -0.00644
O13 0.00829 -0.01823 0.00192
O14 0.02166 0.00732 0.00590
O15 -0.00104 -0.00008 -0.00080
O16 0.00810 -0.00168 0.00238
O17 -0.00003 -0.00137 -0.00512
O18 0.00299 -0.00415 -0.00405
O19 0.00097 0.00476 0.00475
O20 -0.02471 -0.00379 0.02101
O21 0.02062 0.00819 -0.00733
O22 -0.00188 0.00343 0.00342
O23 -0.00017 0.00032 0.00116
O24 -0.00861 0.01411 0.00361
O25 -0.00591 0.01258 -0.01759
O26 -0.00256 -0.00606 0.00203
O27 0.00110 0.00158 0.00114
O28 -0.00471 -0.00163 -0.00181
O29 -0.00032 -0.00423 0.00220
O30 0.00352 -0.00033 0.00126
O31 -0.01318 -0.02552 -0.00341
O32 0.00054 0.00024 0.00136
O33 0.00164 0.00081 -0.00193
O34 0.01927 -0.00136 0.04091
O35 0.00180 0.00032 0.01119
O36 0.00086 0.00073 0.00019
O37 -0.01114 0.00338 0.00798
O38 0.00270 -0.00083 0.00007
Na1 0.00373 0.00081 0.00162
Na2 0.00289 0.00287 -0.00019
Na3 0.00095 -0.00026 -0.00074
Na4 0.00710 0.00088 0.00091
Na5 0.00046 0.00015 0.00176
Na6 0.00178 -0.00235 -0.00199
Hg1 -0.10278 0.02220 -0.04269
Hg2 -0.00168 0.00120 -0.00170
Hg3 -0.00577 -0.00692 -0.00183
Hg4 0.00331 0.00969 0.00589

Hg1 moved by -0.01500 0.00000 0.00002
H1 -0.00173 0.00091 0.00213
H2 0.00960 0.00203 0.00136
N1 -0.00165 -0.00014 0.00044
N2 0.01232 0.00032 -0.00273
N3 0.00165 0.00537 -0.00859
N4 0.02561 0.01673 0.03906
N5 -0.00057 -0.00149 0.00645
N6 0.00040 -0.00058 0.00089
N7 -0.00043 0.00022 0.00138
N8 0.00073 0.00151 -0.00129
N9 -0.03347 -0.00450 0.02038
N10 -0.00992 0.01100 -0.00046
N11 -0.00936 -0.00697 0.00799
N12 0.02531 0.02770 -0.03168
O1 0.00073 0.00138 0.00037
O2 -0.00007 -0.00027 0.00334
O3 -0.00052 0.01946 0.00031
O4 0.00006 0.00262 0.00053
O5 -0.00228 0.00492 0.00064
O6 0.01468 0.00844 -0.01461
O7 0.01115 -0.00355 -0.01047
O8 -0.05099 -0.00340 -0.01431
O9 -0.00476 0.00112 0.00737
O10 0.00232 -0.00126 0.00103
O11 -0.01563 -0.00958 -0.00610
O12 -0.00019 0.00718 -0.00459
O13 0.00703 -0.01832 0.00208
O14 -0.02164 -0.00780 -0.00170
O15 -0.00086 0.00077 -0.00291
O16 -0.00538 -0.00078 -0.00052
O17 0.00054 -0.00095 -0.00326
O18 -0.00173 -0.00463 -0.00198
O19 0.00481 0.00010 0.00437
O20 0.00599 -0.00223 -0.00139
O21 -0.01282 -0.00636 0.00528
O22 0.00244 0.01049 0.00764
O23 0.00208 0.00037 0.00257
O24 -0.00662 0.01130 0.00222
O25 0.00003 -0.00777 0.00856
O26 -0.00160 -0.00679 0.00145
O27 -0.00117 0.00310 -0.00110
O28 -0.00103 -0.00101 -0.00069
O29 -0.00091 -0.00456 0.00383
O30 0.00109 -0.01221 -0.00504
O31 -0.00221 -0.01087 -0.00061
O32 0.00210 -0.00361 -0.00297
O33 0.00076 -0.00323 -0.00095
O34 -0.02123 -0.00117 -0.03886
O35 0.00050 -0.00073 -0.02074
O36 0.00087 0.00136 -0.00105
O37 -0.00724 0.00590 0.01264
O38 -0.00324 0.00029 -0.00356
Na1 -0.00453 0.00066 -0.00196
Na2 -0.00339 -0.00370 -0.00262
Na3 -0.00253 0.00096 0.00169
Na4 -0.00665 -0.00176 0.00197
Na5 0.00038 0.00131 -0.00147
Na6 -0.00022 0.00301 0.00102
Hg1 0.10361 -0.02294 0.04292
Hg2 0.00331 0.00278 0.00289
Hg3 0.00129 0.00555 0.00050
Hg4 -0.00484 -0.00570 -0.00713

Hg1 moved by 0.00000 0.01500 0.00000
H1 -0.00201 0.00097 0.00256
H2 -0.00199 -0.00104 -0.00431
N1 -0.00334 0.00080 -0.00131
N2 -0.02550 0.02572 -0.00486
N3 0.00013 0.00610 -0.00267
N4 -0.00386 -0.00025 0.01218
N5 0.00038 -0.00019 0.00572
N6 0.00256 -0.00021 0.00119
N7 -0.00041 0.00087 0.00064
N8 0.00045 0.00174 0.00143
N9 -0.00149 -0.04277 -0.01448
N10 -0.04524 0.01426 0.00844
N11 0.00069 0.01276 0.00818
N12 -0.00450 0.01148 -0.01474
O1 -0.00096 0.00133 0.00011
O2 -0.00035 -0.00049 0.00343
O3 0.00555 0.03126 0.00078
O4 -0.00009 0.00155 -0.00069
O5 0.01300 0.01590 -0.00300
O6 0.00995 0.00260 -0.00960
O7 0.01029 -0.00376 -0.01012
O8 -0.00856 -0.00045 -0.00110
O9 0.00623 -0.00469 0.00080
O10 0.00345 -0.00178 0.00132
O11 -0.00103 -0.00060 -0.00405
O12 0.00044 0.00795 -0.00684
O13 0.00737 -0.01888 0.00118
O14 -0.00146 0.00093 0.00122
O15 -0.00064 0.00008 -0.00134
O16 0.01513 -0.00262 0.00175
O17 0.00042 -0.00244 -0.00529
O18 0.00129 -0.00388 -0.00349
O19 0.01422 0.00183 0.00624
O20 -0.00940 0.00517 0.01278
O21 0.00162 -0.00076 0.00269
O22 0.00045 0.00477 0.00398
O23 0.00086 0.00056 0.00157
O24 -0.00667 0.01103 0.00172
O25 0.00071 -0.00235 -0.00090
O26 -0.00174 -0.00778 0.00190
O27 -0.00001 0.00310 -0.00050
O28 -0.00276 -0.00108 -0.00133
O29 -0.00068 -0.00461 0.00300
O30 -0.00173 0.01166 0.00496
O31 -0.01083 -0.02050 -0.00326
O32 0.00904 -0.01187 -0.01348
O33 0.00130 -0.00311 -0.00071
O34 0.00044 0.00680 -0.00893
O35 0.00309 0.00045 -0.00958
O36 0.00109 0.00086 -0.00043
O37 -0.00773 0.00485 0.00856
O38 0.00341 -0.00850 0.00527
Na1 -0.00046 -0.00035 -0.00321
Na2 -0.00156 0.00327 -0.00104
Na3 -0.00109 0.00039 0.00112
Na4 -0.00199 -0.00202 0.00065
Na5 0.00028 0.00126 -0.00096
Na6 -0.00006 0.00025 0.00084
Hg1 0.02506 -0.06222 0.01270
Hg2 0.00103 0.00247 0.00232
Hg3 0.00399 0.00912 0.00100
Hg4 0.00421 0.00509 0.00998

Hg1 moved by 0.00000 -0.01500 0.00000
H1 -0.00197 0.00095 0.00198
H2 0.00591 0.00283 -0.00016
N1 -0.00172 -0.00014 -0.00036
N2 0.02974 -0.02465 0.00016
N3 0.00184 0.00697 -0.00979
N4 -0.00015 0.00165 -0.00773
N5 0.00331 -0.00629 0.00461
N6 0.00253 0.00095 0.00043
N7 -0.00060 0.00213 -0.00121
N8 0.00055 0.00120 -0.00090
N9 -0.00238 0.03601 0.00420
N10 0.04453 -0.01625 -0.01563
N11 -0.00266 0.00043 0.00432
N12 0.00490 -0.01340 0.02175
O1 -0.00079 0.00074 0.00076
O2 -0.00018 -0.00182 0.00492
O3 0.00982 -0.00572 -0.00669
O4 0.00017 0.00316 0.00067
O5 -0.02102 -0.01238 0.00489
O6 0.00842 0.00667 -0.01107
O7 0.00833 -0.00227 -0.00941
O8 0.00575 -0.00310 0.00303
O9 -0.00869 0.00436 0.00871
O10 0.00228 -0.00086 0.00119
O11 -0.00149 -0.00160 0.00220
O12 -0.00100 0.00595 -0.00421
O13 0.00792 -0.01761 0.00280
O14 0.00218 -0.00135 0.00235
O15 -0.00127 0.00062 -0.00235
O16 -0.01290 -0.00053 0.00004
O17 0.00010 0.00013 -0.00301
O18 -0.00001 -0.00490 -0.00259
O19 -0.00809 0.00312 0.00299
O20 -0.00921 -0.01113 0.00676
O21 0.00603 0.00244 -0.00471
O22 0.00011 0.00903 0.00704
O23 0.00103 0.00012 0.00215
O24 -0.00854 0.01439 0.00408
O25 -0.00663 0.00717 -0.00808
O26 -0.00241 -0.00507 0.00156
O27 -0.00006 0.00157 0.00053
O28 -0.00301 -0.00158 -0.00119
O29 -0.00056 -0.00419 0.00305
O30 0.00602 -0.02432 -0.00846
O31 -0.00447 -0.01606 -0.00074
O32 -0.00618 0.00837 0.01171
O33 0.00109 0.00071 -0.00219
O34 -0.00286 -0.00954 0.01188
O35 -0.00072 -0.00084 0.00025
O36 0.00064 0.00126 -0.00042
O37 -0.01066 0.00448 0.01211
O38 -0.00407 0.00805 -0.00886
Na1 -0.00035 0.00173 0.00285
Na2 0.00107 -0.00413 -0.00177
Na3 -0.00048 0.00028 -0.00019
Na4 0.00248 0.00118 0.00219
Na5 0.00056 0.00021 0.00126
Na6 0.00166 0.00047 -0.00183
Hg1 -0.02011 0.06030 -0.01127
Hg2 0.00059 0.00146 -0.00114
Hg3 -0.00849 -0.01049 -0.00208
Hg4 -0.00584 -0.00085 -0.01139

Hg1 moved by -0.00038 0.00000 0.01500
H1 -0.00352 0.00136 0.00489
H2 0.00346 -0.00306 0.01638
N1 -0.00041 0.00119 0.00278
N2 -0.00304 0.00593 -0.01436
N3 0.00131 0.00821 -0.00481
N4 0.00350 0.01140 0.04073
N5 -0.00083 -0.00380 0.00846
N6 0.00847 -0.00040 0.00802
N7 -0.00275 0.00478 0.01675
N8 -0.00040 0.00084 0.00767
N9 -0.01981 -0.01339 0.00403
N10 -0.00245 -0.00508 -0.01253
N11 0.00203 0.00605 -0.00240
N12 0.00918 -0.01999 0.03320
O1 -0.00307 0.00213 -0.00352
O2 0.00001 0.00066 -0.00701
O3 0.00342 0.01981 0.00499
O4 0.00013 0.00139 -0.00294
O5 -0.00149 -0.00533 0.00370
O6 0.00648 0.00385 -0.00509
O7 0.01094 -0.00318 -0.01284
O8 0.04067 -0.01052 0.02836
O9 -0.00309 -0.00081 0.01083
O10 0.00173 -0.00120 -0.00051
O11 -0.00590 -0.00868 -0.00747
O12 -0.00039 0.00572 -0.00686
O13 0.00755 -0.01912 0.00180
O14 -0.02570 -0.00340 0.00488
O15 -0.00254 0.00002 -0.00404
O16 0.00520 -0.00171 0.00557
O17 -0.00058 -0.00186 -0.00839
O18 0.00460 -0.00741 -0.01285
O19 0.00473 0.00599 0.00934
O20 -0.00499 -0.00050 0.00417
O21 0.00573 0.00793 -0.00507
O22 -0.00192 0.00836 0.01167
O23 -0.00239 0.00107 -0.00342
O24 -0.00686 0.01197 0.00197
O25 -0.00998 0.00764 -0.01427
O26 -0.00104 -0.00513 0.00058
O27 0.00103 0.00371 -0.00505
O28 -0.00678 -0.00224 -0.00638
O29 0.00050 -0.00366 -0.00066
O30 0.00066 -0.00570 0.00329
O31 -0.00837 -0.01886 0.00191
O32 0.00048 0.00144 0.00456
O33 0.00149 -0.00124 -0.00610
O34 0.01987 -0.01164 0.07473
O35 0.00359 0.00108 -0.01958
O36 0.00051 0.00057 -0.00302
O37 -0.00809 0.00357 0.00986
O38 0.00295 -0.00231 0.00670
Na1 0.00269 -0.00353 0.00173
Na2 -0.00094 -0.00075 -0.00494
Na3 -0.00192 0.00053 0.00519
Na4 -0.00053 -0.00239 0.00046
Na5 0.00075 0.00113 0.00472
Na6 0.00009 0.00283 0.00041
Hg1 -0.03740 0.01112 -0.18510
Hg2 0.00284 0.00100 0.01109
Hg3 -0.00334 -0.00209 -0.00329
Hg4 0.01396 0.02570 0.00705

Hg1 moved by 0.00038 0.00000 -0.01500
H1 -0.00047 0.00055 -0.00034
H2 0.00017 0.00498 -0.02156
N1 -0.00461 -0.00048 -0.00437
N2 0.00660 -0.00425 0.00961
N3 0.00068 0.00497 -0.00773
N4 -0.00764 -0.00976 -0.03559
N5 0.00455 -0.00270 0.00185
N6 -0.00342 0.00107 -0.00636
N7 0.00177 -0.00189 -0.01737
N8 0.00139 0.00213 -0.00702
N9 0.01634 0.00696 -0.01433
N10 0.00289 0.00275 0.00516
N11 -0.00398 0.00716 0.01489
N12 -0.00878 0.01757 -0.02568
O1 0.00134 -0.00001 0.00437
O2 -0.00055 -0.00297 0.01538
O3 0.01238 0.00541 -0.01102
O4 -0.00005 0.00327 0.00289
O5 -0.00654 0.00720 -0.00155
O6 0.01189 0.00543 -0.01556
O7 0.00766 -0.00285 -0.00667
O8 -0.04139 0.00633 -0.02577
O9 0.00079 0.00040 -0.00141
O10 0.00398 -0.00145 0.00299
O11 0.00335 0.00636 0.00563
O12 -0.00018 0.00811 -0.00413
O13 0.00775 -0.01742 0.00222
O14 0.02503 0.00320 -0.00056
O15 0.00062 0.00067 0.00029
O16 -0.00250 -0.00072 -0.00368
O17 0.00111 -0.00049 -0.00001
O18 -0.00339 -0.00135 0.00689
O19 0.00113 -0.00105 -0.00019
O20 -0.01357 -0.00552 0.01527
O21 0.00206 -0.00608 0.00306
O22 0.00248 0.00548 -0.00067
O23 0.00429 -0.00037 0.00712
O24 -0.00837 0.01345 0.00386
O25 0.00398 -0.00272 0.00509
O26 -0.00311 -0.00772 0.00290
O27 -0.00112 0.00100 0.00509
O28 0.00105 -0.00041 0.00388
O29 -0.00173 -0.00512 0.00667
O30 0.00371 -0.00713 -0.00678
O31 -0.00694 -0.01769 -0.00594
O32 0.00217 -0.00480 -0.00611
O33 0.00091 -0.00116 0.00320
O34 -0.02515 0.00932 -0.07797
O35 -0.00122 -0.00146 0.01012
O36 0.00120 0.00151 0.00214
O37 -0.01030 0.00573 0.01084
O38 -0.00349 0.00179 -0.01013
Na1 -0.00356 0.00499 -0.00204
Na2 0.00043 -0.00011 0.00210
Na3 0.00034 0.00016 -0.00424
Na4 0.00102 0.00152 0.00235
Na5 0.00010 0.00032 -0.00440
Na6 0.00149 -0.00214 -0.00133
Hg1 0.04354 -0.01170 0.19096
Hg2 -0.00118 0.00300 -0.00987
Hg3 -0.00118 0.00067 0.00191
Hg4 -0.01577 -0.02194 -0.00834

Hg2 moved by 0.01500 0.00000 -0.00002
H1 0.00346 -0.01335 0.00179
H2 0.00272 0.00116 -0.00389
N1 -0.00608 0.03219 0.02448
N2 0.00144 0.00098 -0.00061
N3 0.00906 0.02368 -0.04072
N4 0.01142 0.00926 0.01228
N5 0.01156 -0.00596 -0.00246
N6 0.00643 0.00051 0.00416
N7 0.00118 0.00233 -0.01910
N8 0.00112 -0.00285 -0.00872
N9 -0.00378 -0.00561 -0.00442
N10 0.00268 -0.00004 -0.00194
N11 -0.00064 0.00725 0.00615
N12 -0.00854 -0.00303 0.00541
O1 -0.00195 0.00110 -0.00096
O2 0.00150 -0.02211 0.01753
O3 0.00909 0.01424 -0.00309
O4 -0.00220 0.00554 0.00255
O5 -0.00539 0.00160 0.00059
O6 0.00906 0.00437 -0.01003
O7 0.00228 -0.00331 -0.00475
O8 0.00090 -0.00012 -0.00047
O9 -0.00036 -0.00056 0.00329
O10 0.01004 -0.01012 -0.00026
O11 -0.00302 -0.00285 0.00548
O12 0.01118 -0.00816 0.00066
O13 0.01082 -0.02458 0.00701
O14 -0.00361 -0.00317 -0.00482
O15 -0.00498 -0.00821 -0.01191
O16 0.00230 -0.00182 0.00091
O17 -0.00034 0.00063 0.00144
O18 0.00157 -0.00254 0.00204
O19 0.00127 0.00146 0.00353
O20 -0.00857 -0.00216 0.00849
O21 0.00859 0.00288 -0.00300
O22 -0.00036 0.00652 0.00532
O23 -0.00116 0.00158 -0.00021
O24 -0.01424 0.01532 0.00343
O25 0.00010 0.00295 -0.00382
O26 -0.00540 -0.00761 0.00437
O27 -0.00152 -0.00317 0.00696
O28 -0.00598 -0.00201 -0.00151
O29 -0.00233 -0.00339 0.00633
O30 0.00286 -0.00562 -0.00165
O31 -0.00853 -0.01890 -0.00212
O32 0.00097 -0.00220 -0.00186
O33 0.01175 -0.01708 -0.00533
O34 -0.00194 -0.00147 0.00233
O35 -0.00286 -0.00143 -0.00724
O36 0.01579 -0.01399 -0.00122
O37 -0.01554 0.00338 0.02383
O38 0.00052 0.00002 -0.00348
Na1 0.00259 0.00012 0.00059
Na2 -0.00013 0.00088 -0.00314
Na3 0.01116 -0.00077 0.00064
Na4 0.00271 -0.00279 0.00080
Na5 -0.00368 0.00348 -0.00119
Na6 -0.00022 0.00280 0.00022
Hg1 -0.00023 -0.00049 0.00257
Hg2 -0.05803 0.05965 -0.02413
Hg3 0.00188 -0.00569 0.01436
Hg4 0.00157 0.00133 -0.00153

Hg2 moved by -0.01500 0.00000 0.00002
H1 -0.00740 0.01562 0.00266
H2 0.00129 0.00076 -0.00069
N1 0.00087 -0.03103 -0.02581
N2 0.00234 0.00061 -0.00411
N3 -0.00698 -0.01031 0.02776
N4 -0.01507 -0.00764 -0.00781
N5 -0.00780 -0.00043 0.01272
N6 -0.00138 0.00016 -0.00251
N7 -0.00217 0.00063 0.01785
N8 -0.00010 0.00603 0.00939
N9 0.00005 -0.00090 -0.00589
N10 -0.00256 -0.00222 -0.00535
N11 -0.00132 0.00592 0.00635
N12 0.00836 0.00074 0.00192
O1 0.00024 0.00100 0.00181
O2 -0.00268 0.02014 -0.00896
O3 0.00615 0.01120 -0.00273
O4 0.00222 -0.00097 -0.00261
O5 -0.00250 0.00024 0.00149
O6 0.00933 0.00493 -0.01064
O7 0.01629 -0.00274 -0.01473
O8 -0.00360 -0.00325 0.00211
O9 -0.00198 0.00017 0.00616
O10 -0.00416 0.00732 0.00275
O11 0.00036 0.00037 -0.00745
O12 -0.01091 0.02147 -0.01220
O13 0.00457 -0.01204 -0.00299
O14 0.00415 0.00265 0.00838
O15 0.00310 0.00881 0.00817
O16 0.00030 -0.00053 0.00097
O17 0.00087 -0.00300 -0.00985
O18 -0.00042 -0.00616 -0.00792
O19 0.00464 0.00347 0.00566
O20 -0.01003 -0.00386 0.01102
O21 -0.00067 -0.00100 0.00090
O22 0.00093 0.00733 0.00569
O23 0.00307 -0.00087 0.00391
O24 -0.00102 0.01003 0.00241
O25 -0.00600 0.00200 -0.00538
O26 0.00119 -0.00529 -0.00086
O27 0.00154 0.00771 -0.00670
O28 0.00026 -0.00061 -0.00098
O29 0.00105 -0.00546 -0.00026
O30 0.00130 -0.00722 -0.00183
O31 -0.00679 -0.01763 -0.00189
O32 0.00176 -0.00120 0.00020
O33 -0.00946 0.01472 0.00239
O34 -0.00047 -0.00094 0.00059
O35 0.00513 0.00103 -0.00211
O36 -0.01329 0.01591 0.00097
O37 -0.00288 0.00587 -0.00310
O38 -0.00111 -0.00053 -0.00006
Na1 -0.00342 0.00132 -0.00089
Na2 -0.00038 -0.00173 0.00029
Na3 -0.01267 0.00143 0.00033
Na4 -0.00220 0.00191 0.00201
Na5 0.00445 -0.00203 0.00151
Na6 0.00177 -0.00209 -0.00118
Hg1 0.00475 -0.00093 -0.00130
Hg2 0.05856 -0.05586 0.02564
Hg3 -0.00629 0.00433 -0.01556
Hg4 -0.00319 0.00267 0.00034

Hg2 moved by 0.00000 0.01500 0.00000
H1 -0.00894 0.01555 0.00616
H2 0.00528 0.00173 -0.00691
N1 0.01172 -0.01030 0.00516
N2 -0.00129 0.00262 -0.00605
N3 0.00516 -0.01439 0.00753
N4 0.00199 0.00469 0.00873
N5 0.00164 -0.00052 0.00387
N6 0.00151 0.00394 -0.00311
N7 0.00458 0.02160 -0.06130
N8 -0.00232 -0.00330 0.00853
N9 -0.00198 -0.00457 -0.00647
N10 0.00248 -0.00388 -0.00642
N11 -0.00006 0.00812 0.00535
N12 0.00493 0.00189 0.00232
O1 -0.00039 -0.00229 0.00237
O2 0.00123 0.08179 0.00728
O3 0.00831 0.01328 -0.00195
O4 0.00076 0.00392 -0.00186
O5 -0.00551 0.00235 0.00150
O6 0.00873 0.00404 -0.00954
O7 0.00782 -0.00389 -0.01028
O8 -0.00261 -0.00350 0.00382
O9 -0.00113 -0.00041 0.00685
O10 -0.00149 0.00799 0.00304
O11 -0.00261 0.00217 0.00176
O12 -0.01090 0.02093 -0.00430
O13 0.00396 -0.00661 -0.00126
O14 -0.00071 -0.00322 -0.00179
O15 -0.00545 0.00169 -0.00441
O16 0.00258 -0.00276 0.00172
O17 0.00027 -0.00146 -0.00839
O18 -0.00249 0.00194 0.01149
O19 0.00323 0.00371 0.00574
O20 -0.00922 -0.00261 0.01062
O21 0.00090 -0.00421 -0.00073
O22 0.00007 0.00634 0.00579
O23 0.00326 -0.00147 0.00309
O24 -0.00348 0.01305 0.00353
O25 -0.00428 0.00047 -0.00508
O26 -0.00094 -0.00840 0.00285
O27 0.00101 -0.01435 0.01576
O28 -0.00353 -0.00142 0.00025
O29 0.00378 -0.00318 -0.00402
O30 0.00188 -0.00568 -0.00137
O31 -0.00828 -0.01940 -0.00187
O32 -0.00001 -0.00069 0.00152
O33 -0.04061 0.12243 -0.02228
O34 -0.00331 -0.00213 0.00484
O35 -0.00011 0.00028 -0.00780
O36 -0.00779 0.00497 -0.00453
O37 -0.01031 0.00833 0.00665
O38 0.00006 -0.00190 0.00220
Na1 0.00042 -0.00101 -0.00009
Na2 -0.00031 -0.00106 -0.00153
Na3 -0.00114 -0.00322 -0.00004
Na4 0.00012 0.00131 0.00165
Na5 0.00192 0.01395 0.00358
Na6 -0.00027 0.00350 -0.00140
Hg1 0.00145 -0.00019 -0.00036
Hg2 0.06066 -0.25494 0.05604
Hg3 -0.01003 0.00227 -0.02479
Hg4 -0.00015 0.00613 -0.00166

Hg2 moved by 0.00000 -0.01500 0.00000
H1 0.00472 -0.01313 -0.00176
H2 -0.00132 0.00018 0.00238
N1 -0.01669 0.01082 -0.00684
N2 0.00505 -0.00103 0.00132
N3 -0.00324 0.02748 -0.01988
N4 -0.00557 -0.00295 -0.00411
N5 0.00209 -0.00598 0.00641
N6 0.00357 -0.00325 0.00480
N7 -0.00567 -0.01926 0.06142
N8 0.00325 0.00602 -0.00785
N9 -0.00174 -0.00191 -0.00383
N10 -0.00238 0.00161 -0.00087
N11 -0.00190 0.00505 0.00715
N12 -0.00505 -0.00410 0.00487
O1 -0.00134 0.00439 -0.00152
O2 -0.00216 -0.09060 0.00316
O3 0.00692 0.01214 -0.00388
O4 -0.00070 0.00087 0.00186
O5 -0.00237 -0.00050 0.00057
O6 0.00965 0.00526 -0.01114
O7 0.01076 -0.00212 -0.00922
O8 -0.00011 0.00006 -0.00211
O9 -0.00121 0.00003 0.00261
O10 0.00736 -0.01030 -0.00015
O11 -0.00015 -0.00446 -0.00376
O12 0.01070 -0.00694 -0.00699
O13 0.01141 -0.02987 0.00517
O14 0.00124 0.00264 0.00526
O15 0.00355 -0.00097 0.00074
O16 0.00004 0.00041 0.00015
O17 0.00027 -0.00082 0.00000
O18 0.00374 -0.01082 -0.01762
O19 0.00270 0.00123 0.00345
O20 -0.00938 -0.00342 0.00888
O21 0.00697 0.00605 -0.00133
O22 0.00050 0.00751 0.00522
O23 -0.00140 0.00217 0.00061
O24 -0.01173 0.01240 0.00232
O25 -0.00162 0.00444 -0.00406
O26 -0.00323 -0.00444 0.00065
O27 -0.00106 0.01898 -0.01571
O28 -0.00221 -0.00124 -0.00275
O29 -0.00493 -0.00555 0.00992
O30 0.00227 -0.00718 -0.00211
O31 -0.00704 -0.01713 -0.00214
O32 0.00273 -0.00271 -0.00320
O33 0.03952 -0.11635 0.01670
O34 0.00093 -0.00027 -0.00197
O35 0.00240 -0.00073 -0.00162
O36 0.00933 -0.00268 0.00356
O37 -0.00807 0.00098 0.01396
O38 -0.00064 0.00139 -0.00571
Na1 -0.00127 0.00247 -0.00022
Na2 -0.00020 0.00019 -0.00129
Na3 -0.00044 0.00392 0.00097
Na4 0.00040 -0.00215 0.00117
Na5 -0.00101 -0.01240 -0.00324
Na6 0.00186 -0.00282 0.00047
Hg1 0.00303 -0.00119 0.00168
Hg2 -0.05508 0.25642 -0.05431
Hg3 0.00543 -0.00366 0.02326
Hg4 -0.00149 -0.00217 0.00049

Hg2 moved by -0.00038 0.00000 0.01500
H1 -0.00185 0.00630 -0.00535
H2 -0.00151 -0.00018 0.00217
N1 0.01544 0.01186 0.02495
N2 0.00235 -0.00014 0.00689
N3 -0.01564 0.00955 0.01727
N4 0.02496 0.01943 0.00154
N5 0.00659 -0.00721 0.00014
N6 0.00130 0.00042 -0.00147
N7 0.00210 -0.03392 0.00376
N8 0.00024 0.01192 0.00377
N9 -0.00641 -0.00188 0.00053
N10 -0.00004 0.00174 0.00168
N11 -0.00226 0.00941 0.01264
N12 -0.00014 0.00048 0.00291
O1 -0.00102 -0.00006 0.00094
O2 -0.00198 -0.00707 0.01641
O3 0.00883 0.01312 -0.00505
O4 0.00080 -0.00347 -0.00171
O5 -0.00367 0.00064 -0.00067
O6 0.01042 0.00475 -0.01357
O7 0.00650 -0.00188 -0.00456
O8 -0.00149 -0.00371 -0.00001
O9 0.00059 -0.00078 -0.00079
O10 -0.00143 -0.00258 0.00106
O11 -0.00696 -0.00230 0.01771
O12 -0.00139 0.01468 -0.00381
O13 0.01147 -0.01978 0.00145
O14 -0.00581 -0.00736 -0.00569
O15 -0.00777 -0.00226 -0.01369
O16 0.00058 -0.00074 -0.00167
O17 -0.00025 -0.00370 -0.00614
O18 0.00149 0.00360 -0.00114
O19 0.00182 0.00148 0.00150
O20 -0.00668 -0.00246 0.00548
O21 0.00386 -0.00026 -0.00071
O22 0.00079 0.00503 0.00072
O23 0.00036 0.00101 0.00467
O24 -0.00915 0.01619 0.00515
O25 -0.00302 0.00263 -0.00396
O26 -0.00370 -0.00655 0.00312
O27 -0.00226 0.00993 -0.00027
O28 -0.00253 -0.00098 -0.00066
O29 -0.00142 -0.00701 0.00589
O30 0.00341 -0.00823 -0.00521
O31 -0.00765 -0.01961 -0.00416
O32 0.00172 -0.00303 -0.00442
O33 0.01228 -0.04050 0.02345
O34 0.00066 -0.00069 -0.00433
O35 -0.00555 -0.00447 0.00085
O36 0.00627 -0.00505 0.00502
O37 -0.00525 0.00106 0.00026
O38 -0.00152 0.00175 -0.00734
Na1 0.00085 -0.00071 0.00336
Na2 -0.00025 -0.00176 0.00354
Na3 0.00024 -0.00082 -0.00817
Na4 0.00019 0.00306 0.00238
Na5 0.00151 -0.00008 -0.00668
Na6 0.00149 0.00235 0.00376
Hg1 0.00005 0.00101 0.01100
Hg2 -0.02289 0.05595 -0.09631
Hg3 0.00414 -0.01117 0.00693
Hg4 -0.00181 0.00308 0.00464

Hg2 moved by 0.00038 0.00000 -0.01500
H1 -0.00208 -0.00443 0.00973
H2 0.00549 0.00210 -0.00672
N1 -0.01991 -0.01123 -0.02625
N2 0.00141 0.00173 -0.01160
N3 0.01804 0.00344 -0.03006
N4 -0.02911 -0.01814 0.00324
N5 -0.00286 0.00073 0.01017
N6 0.00372 0.00028 0.00306
N7 -0.00293 0.03600 -0.00555
N8 0.00076 -0.00877 -0.00321
N9 0.00269 -0.00465 -0.01085
N10 0.00013 -0.00397 -0.00895
N11 0.00029 0.00374 -0.00015
N12 -0.00004 -0.00282 0.00448
O1 -0.00070 0.00213 -0.00004
O2 0.00121 0.00410 -0.00746
O3 0.00641 0.01232 -0.00076
O4 -0.00070 0.00807 0.00166
O5 -0.00420 0.00120 0.00274
O6 0.00797 0.00455 -0.00711
O7 0.01211 -0.00414 -0.01494
O8 -0.00121 0.00038 0.00162
O9 -0.00292 0.00039 0.01023
O10 0.00707 0.00005 0.00156
O11 0.00396 -0.00037 -0.02057
O12 0.00101 -0.00099 -0.00734
O13 0.00396 -0.01663 0.00224
O14 0.00646 0.00692 0.00924
O15 0.00581 0.00302 0.00992
O16 0.00204 -0.00161 0.00354
O17 0.00077 0.00136 -0.00219
O18 -0.00036 -0.01212 -0.00439
O19 0.00409 0.00344 0.00768
O20 -0.01192 -0.00355 0.01403
O21 0.00406 0.00216 -0.00141
O22 -0.00022 0.00882 0.01029
O23 0.00158 -0.00032 -0.00093
O24 -0.00613 0.00921 0.00066
O25 -0.00290 0.00233 -0.00528
O26 -0.00048 -0.00630 0.00035
O27 0.00216 -0.00531 0.00069
O28 -0.00320 -0.00166 -0.00181
O29 0.00014 -0.00183 0.00023
O30 0.00074 -0.00460 0.00174
O31 -0.00766 -0.01691 0.00015
O32 0.00102 -0.00038 0.00274
O33 -0.01029 0.03889 -0.02597
O34 -0.00305 -0.00171 0.00725
O35 0.00800 0.00415 -0.01042
O36 -0.00408 0.00727 -0.00545
O37 -0.01313 0.00830 0.02045
O38 0.00094 -0.00226 0.00380
Na1 -0.00168 0.00215 -0.00368
Na2 -0.00026 0.00091 -0.00638
Na3 -0.00182 0.00152 0.00912
Na4 0.00031 -0.00395 0.00045
Na5 -0.00075 0.00153 0.00696
Na6 0.00008 -0.00162 -0.00471
Hg1 0.00448 -0.00244 -0.00974
Hg2 0.02419 -0.05127 0.09774
Hg3 -0.00868 0.00994 -0.00804
Hg4 0.00017 0.00090 -0.00586
```

### The stretched cell

Its vectors, as rows in Å, are:

```
 7.9591   0.0000   0.0043
 0.0000   8.1075   0.0000
-0.2787   0.0000  11.7700
```

It returned this stress in GPa, positive in tension:

```
 0.3300   0.0000  -0.0063
 0.0000   0.3362   0.0000
-0.0063   0.0000   0.3267
```

So its pressure is -0.3302 GPa from the relaxed cell's -0.0008, at a volume +1.20% from it. The largest force left on an atom is 20.2 meV/Å. Its displaced cells returned these forces in eV/Å, with the shifts in Å:

```
at rest
H1 -0.00195 0.00096 0.00213
H2 0.00195 0.00096 -0.00213
N1 -0.00288 0.00043 -0.00055
N2 0.00169 0.00093 -0.00250
N3 0.00133 0.00701 -0.00625
N4 -0.00169 0.00093 0.00250
N5 0.00131 -0.00326 0.00462
N6 0.00288 0.00043 0.00055
N7 -0.00068 0.00142 -0.00022
N8 0.00068 0.00142 0.00022
N9 -0.00131 -0.00326 -0.00462
N10 0.00064 -0.00101 -0.00343
N11 -0.00133 0.00701 0.00625
N12 -0.00064 -0.00101 0.00343
O1 -0.00100 0.00113 0.00044
O2 -0.00026 -0.00129 0.00427
O3 0.00779 0.01279 -0.00224
O4 -0.00004 0.00246 -0.00023
O5 -0.00441 0.00107 0.00117
O6 0.01008 0.00508 -0.01001
O7 0.01013 -0.00319 -0.00894
O8 -0.00119 -0.00161 0.00110
O9 -0.00145 -0.00020 0.00485
O10 0.00287 -0.00174 0.00131
O11 -0.00156 -0.00129 -0.00098
O12 -0.00028 0.00603 -0.00619
O13 0.00828 -0.01822 0.00301
O14 0.00016 -0.00032 0.00181
O15 -0.00076 0.00046 -0.00201
O16 0.00156 -0.00129 0.00098
O17 0.00026 -0.00129 -0.00427
O18 0.00070 -0.00432 -0.00331
O19 0.00305 0.00204 0.00438
O20 -0.01013 -0.00319 0.00894
O21 0.00441 0.00107 -0.00117
O22 0.00028 0.00603 0.00619
O23 0.00076 0.00046 0.00201
O24 -0.00779 0.01279 0.00224
O25 -0.00305 0.00204 -0.00438
O26 -0.00231 -0.00631 0.00219
O27 0.00004 0.00246 0.00023
O28 -0.00287 -0.00174 -0.00131
O29 -0.00070 -0.00432 0.00331
O30 0.00231 -0.00631 -0.00219
O31 -0.00828 -0.01822 -0.00301
O32 0.00119 -0.00161 -0.00110
O33 0.00122 -0.00112 -0.00122
O34 -0.00122 -0.00112 0.00122
O35 0.00145 -0.00020 -0.00485
O36 0.00100 0.00113 -0.00044
O37 -0.01008 0.00508 0.01001
O38 -0.00016 -0.00032 -0.00181
Na1 -0.00038 0.00063 -0.00021
Na2 -0.00013 -0.00030 -0.00159
Na3 -0.00075 0.00035 0.00049
Na4 0.00013 -0.00030 0.00159
Na5 0.00038 0.00063 0.00021
Na6 0.00075 0.00035 -0.00049
Hg1 0.00231 -0.00065 0.00066
Hg2 0.00079 0.00204 0.00059
Hg3 -0.00231 -0.00065 -0.00066
Hg4 -0.00079 0.00204 -0.00059

H1 moved by 0.01500 0.00000 0.00001
H1 -0.39800 0.10988 0.28829
H2 0.00160 0.00098 -0.00186
N1 0.00010 -0.00088 0.00071
N2 -0.00084 0.00235 -0.00551
N3 0.00175 0.00665 -0.00688
N4 -0.00566 -0.00069 0.00340
N5 0.00635 -0.00536 0.00553
N6 0.00388 -0.00083 0.00203
N7 -0.00113 0.00171 0.00243
N8 0.00622 0.02216 -0.01416
N9 -0.00084 -0.00340 -0.00502
N10 0.00056 -0.00185 -0.00485
N11 -0.00128 0.00639 0.00503
N12 0.00179 -0.00041 0.00258
O1 -0.00180 0.00216 0.00002
O2 -0.00058 -0.00035 0.00249
O3 0.00769 0.01274 -0.00209
O4 -0.00111 -0.00423 0.00100
O5 -0.00442 0.00115 0.00158
O6 0.00974 0.00509 -0.00945
O7 0.00945 -0.00305 -0.00900
O8 -0.00167 -0.00192 0.00198
O9 -0.00129 -0.00015 0.00665
O10 0.00087 -0.00032 0.00037
O11 0.00079 0.00160 -0.00025
O12 -0.00119 0.00623 -0.00611
O13 0.00708 -0.01815 0.00291
O14 0.00110 0.00029 0.00252
O15 -0.00276 0.00037 -0.00330
O16 0.00281 -0.00200 0.00183
O17 -0.00233 -0.00357 0.00523
O18 0.00124 -0.00482 -0.00437
O19 0.00334 0.00234 0.00513
O20 -0.01054 -0.00313 0.00918
O21 0.00302 -0.00051 -0.00100
O22 -0.00018 0.00638 0.00716
O23 0.00006 0.00077 0.00113
O24 -0.00831 0.01412 -0.00003
O25 -0.00371 0.00220 -0.00449
O26 -0.00217 -0.00635 0.00098
O27 0.00027 0.00273 -0.00090
O28 -0.00334 -0.00178 -0.00158
O29 -0.00184 -0.01321 0.01616
O30 0.00219 -0.00612 -0.00190
O31 -0.00826 -0.01796 -0.00266
O32 0.00089 -0.00177 -0.00069
O33 0.39361 -0.11119 -0.29454
O34 -0.00089 -0.00083 0.00195
O35 0.00283 0.00019 -0.00609
O36 -0.00029 0.00146 -0.00076
O37 -0.01034 0.00545 0.01068
O38 -0.00021 -0.00199 0.00184
Na1 0.00040 0.00129 -0.00103
Na2 0.00009 -0.00023 -0.00183
Na3 0.00017 0.00134 0.00129
Na4 0.00035 -0.00083 0.00176
Na5 0.00531 0.00245 -0.00005
Na6 0.00112 0.00048 -0.00051
Hg1 0.00205 -0.00067 -0.00078
Hg2 0.00627 -0.00456 0.00050
Hg3 -0.00990 0.00330 0.00120
Hg4 -0.00011 -0.00114 -0.00386

H1 moved by -0.01500 0.00000 -0.00001
H1 0.37279 -0.09770 -0.25463
H2 0.00231 0.00094 -0.00241
N1 -0.00586 0.00166 -0.00186
N2 0.00424 -0.00051 0.00057
N3 0.00087 0.00741 -0.00560
N4 0.00234 0.00257 0.00159
N5 -0.00384 -0.00109 0.00365
N6 0.00186 0.00172 -0.00098
N7 -0.00023 0.00117 -0.00297
N8 -0.00500 -0.01999 0.01482
N9 -0.00179 -0.00311 -0.00421
N10 0.00071 -0.00015 -0.00197
N11 -0.00138 0.00765 0.00750
N12 -0.00311 -0.00163 0.00431
O1 -0.00017 0.00007 0.00087
O2 0.00007 -0.00225 0.00611
O3 0.00790 0.01285 -0.00239
O4 0.00101 0.00934 -0.00144
O5 -0.00440 0.00098 0.00074
O6 0.01044 0.00507 -0.01059
O7 0.01084 -0.00332 -0.00884
O8 -0.00069 -0.00129 0.00019
O9 -0.00161 -0.00026 0.00302
O10 0.00486 -0.00311 0.00226
O11 -0.00394 -0.00420 -0.00174
O12 0.00068 0.00581 -0.00629
O13 0.00952 -0.01832 0.00307
O14 -0.00079 -0.00094 0.00107
O15 0.00125 0.00056 -0.00070
O16 0.00029 -0.00058 0.00011
O17 0.00294 0.00108 -0.01397
O18 0.00015 -0.00382 -0.00223
O19 0.00275 0.00174 0.00360
O20 -0.00972 -0.00324 0.00869
O21 0.00583 0.00265 -0.00134
O22 0.00074 0.00566 0.00519
O23 0.00148 0.00014 0.00291
O24 -0.00730 0.01144 0.00453
O25 -0.00238 0.00190 -0.00426
O26 -0.00246 -0.00628 0.00342
O27 -0.00018 0.00215 0.00138
O28 -0.00240 -0.00170 -0.00103
O29 0.00061 0.00475 -0.01036
O30 0.00243 -0.00651 -0.00249
O31 -0.00829 -0.01848 -0.00337
O32 0.00149 -0.00146 -0.00152
O33 -0.36991 0.09856 0.26345
O34 -0.00155 -0.00142 0.00048
O35 0.00006 -0.00061 -0.00361
O36 0.00230 0.00083 -0.00007
O37 -0.00981 0.00469 0.00932
O38 -0.00012 0.00136 -0.00548
Na1 -0.00117 -0.00005 0.00063
Na2 -0.00035 -0.00039 -0.00134
Na3 -0.00168 -0.00065 -0.00033
Na4 -0.00010 0.00023 0.00142
Na5 -0.00450 -0.00113 0.00043
Na6 0.00037 0.00023 -0.00047
Hg1 0.00258 -0.00064 0.00215
Hg2 -0.00482 0.00885 0.00049
Hg3 0.00534 -0.00455 -0.00221
Hg4 -0.00150 0.00529 0.00275

H1 moved by 0.00000 0.01500 0.00000
H1 0.10336 -0.07731 -0.06824
H2 0.00193 0.00097 -0.00205
N1 -0.00348 0.00122 -0.00073
N2 0.00253 0.00038 -0.00121
N3 0.00131 0.00710 -0.00642
N4 -0.00109 0.00158 0.00299
N5 0.00237 -0.01038 0.00458
N6 0.00240 0.00051 0.00034
N7 -0.00080 0.00394 -0.00162
N8 0.00135 -0.01346 -0.00301
N9 -0.00145 -0.00317 -0.00445
N10 0.00034 -0.00036 -0.00262
N11 -0.00146 0.00709 0.00677
N12 -0.00008 -0.00128 0.00407
O1 -0.00089 0.00102 0.00050
O2 -0.00031 -0.00413 0.00503
O3 0.00781 0.01279 -0.00234
O4 -0.00041 0.00789 0.00195
O5 -0.00420 0.00089 0.00099
O6 0.01022 0.00514 -0.01030
O7 0.00939 -0.00218 -0.00800
O8 -0.00127 -0.00171 0.00061
O9 -0.00145 -0.00023 0.00409
O10 0.00364 -0.00206 0.00163
O11 -0.00125 -0.00147 -0.00071
O12 -0.00114 0.00594 -0.00551
O13 0.00712 -0.01830 0.00405
O14 0.00021 -0.00029 0.00171
O15 -0.00037 0.00035 -0.00179
O16 0.00117 -0.00098 0.00066
O17 0.00113 0.00091 -0.00754
O18 0.00101 -0.00510 -0.00334
O19 0.00288 0.00179 0.00395
O20 -0.01003 -0.00321 0.00881
O21 0.00418 0.00224 -0.00056
O22 0.00042 0.00594 0.00582
O23 0.00085 0.00042 0.00222
O24 -0.01109 0.01540 0.00135
O25 -0.00318 0.00284 -0.00454
O26 -0.00119 -0.00350 0.00214
O27 -0.00029 0.00062 0.00055
O28 -0.00255 -0.00178 -0.00135
O29 -0.00101 0.00946 0.00420
O30 0.00237 -0.00640 -0.00229
O31 -0.00824 -0.01821 -0.00313
O32 0.00157 -0.00189 -0.00161
O33 -0.09376 0.05909 0.06200
O34 -0.00124 -0.00119 0.00090
O35 0.00130 -0.00063 -0.00475
O36 0.00085 0.00110 -0.00063
O37 -0.01007 0.00516 0.01024
O38 -0.00007 0.00023 -0.00321
Na1 -0.00052 0.00054 -0.00004
Na2 -0.00015 -0.00023 -0.00155
Na3 -0.00026 0.00095 0.00013
Na4 0.00013 -0.00041 0.00157
Na5 0.00403 0.00044 -0.00072
Na6 0.00076 0.00024 -0.00028
Hg1 0.00235 -0.00064 0.00105
Hg2 -0.01351 0.01606 0.00578
Hg3 -0.00121 -0.00253 0.00335
Hg4 -0.00099 0.00279 0.00049

H1 moved by 0.00000 -0.01500 0.00000
H1 -0.10390 0.07454 0.06934
H2 0.00197 0.00096 -0.00220
N1 -0.00228 -0.00035 -0.00034
N2 0.00087 0.00146 -0.00376
N3 0.00133 0.00698 -0.00611
N4 -0.00230 0.00026 0.00200
N5 0.00030 0.00385 0.00468
N6 0.00336 0.00032 0.00077
N7 -0.00058 -0.00107 0.00122
N8 0.00012 0.01658 0.00325
N9 -0.00117 -0.00334 -0.00479
N10 0.00092 -0.00164 -0.00423
N11 -0.00120 0.00692 0.00573
N12 -0.00118 -0.00072 0.00277
O1 -0.00110 0.00125 0.00037
O2 -0.00024 0.00152 0.00349
O3 0.00778 0.01279 -0.00214
O4 0.00032 -0.00308 -0.00246
O5 -0.00461 0.00124 0.00134
O6 0.00995 0.00503 -0.00973
O7 0.01088 -0.00419 -0.00987
O8 -0.00111 -0.00151 0.00159
O9 -0.00146 -0.00018 0.00560
O10 0.00210 -0.00144 0.00097
O11 -0.00184 -0.00111 -0.00123
O12 0.00058 0.00610 -0.00685
O13 0.00947 -0.01818 0.00196
O14 0.00013 -0.00034 0.00192
O15 -0.00115 0.00055 -0.00224
O16 0.00193 -0.00159 0.00131
O17 -0.00061 -0.00353 -0.00093
O18 0.00040 -0.00355 -0.00330
O19 0.00322 0.00229 0.00480
O20 -0.01024 -0.00316 0.00906
O21 0.00464 -0.00011 -0.00174
O22 0.00013 0.00612 0.00655
O23 0.00067 0.00050 0.00179
O24 -0.00453 0.01017 0.00313
O25 -0.00293 0.00124 -0.00420
O26 -0.00343 -0.00912 0.00225
O27 0.00037 0.00431 -0.00012
O28 -0.00319 -0.00169 -0.00127
O29 -0.00057 -0.01796 0.00269
O30 0.00224 -0.00623 -0.00210
O31 -0.00831 -0.01821 -0.00288
O32 0.00081 -0.00132 -0.00060
O33 0.09224 -0.05630 -0.06152
O34 -0.00119 -0.00105 0.00155
O35 0.00160 0.00022 -0.00495
O36 0.00114 0.00115 -0.00025
O37 -0.01009 0.00498 0.00978
O38 -0.00025 -0.00085 -0.00044
Na1 -0.00023 0.00073 -0.00038
Na2 -0.00011 -0.00037 -0.00164
Na3 -0.00124 -0.00024 0.00085
Na4 0.00013 -0.00020 0.00162
Na5 -0.00323 0.00078 0.00115
Na6 0.00073 0.00046 -0.00070
Hg1 0.00227 -0.00067 0.00026
Hg2 0.01564 -0.01246 -0.00457
Hg3 -0.00338 0.00119 -0.00457
Hg4 -0.00060 0.00127 -0.00168

H1 moved by -0.00036 0.00000 0.01500
H1 0.26667 -0.06701 -0.26641
H2 0.00224 0.00088 -0.00227
N1 -0.00336 -0.00281 -0.00362
N2 0.00215 0.00034 0.00018
N3 0.00027 0.00753 -0.00468
N4 0.00109 0.00288 0.00291
N5 0.00619 -0.00490 0.00095
N6 0.00117 0.00212 -0.00244
N7 -0.00042 0.00335 -0.00533
N8 -0.00796 -0.02989 0.02410
N9 -0.00191 -0.00284 -0.00393
N10 -0.00047 0.00104 -0.00045
N11 -0.00178 0.00802 0.00888
N12 -0.00226 -0.00194 0.00480
O1 0.00011 -0.00040 0.00147
O2 0.00007 -0.00212 0.00745
O3 0.00789 0.01273 -0.00254
O4 0.00262 0.01301 -0.00027
O5 -0.00369 0.00069 0.00030
O6 0.01056 0.00519 -0.01145
O7 0.00870 -0.00245 -0.00571
O8 -0.00072 -0.00098 -0.00018
O9 -0.00129 -0.00039 0.00342
O10 0.00248 -0.00019 0.00354
O11 -0.00342 -0.00298 -0.00235
O12 0.00121 0.00545 -0.00729
O13 0.00910 -0.01853 0.00135
O14 -0.00064 -0.00110 0.00062
O15 0.00031 0.00159 -0.00118
O16 0.00091 -0.00106 -0.00010
O17 0.00128 0.00121 -0.01738
O18 0.00038 -0.00446 -0.00197
O19 0.00256 0.00130 0.00275
O20 -0.00963 -0.00325 0.00853
O21 0.00555 0.00123 -0.00183
O22 0.00105 0.00530 0.00430
O23 0.00174 0.00009 0.00398
O24 -0.01089 0.01340 0.00217
O25 -0.00274 0.00246 -0.00486
O26 -0.00417 -0.00652 0.00208
O27 -0.00045 0.00028 0.00185
O28 -0.00204 -0.00167 -0.00069
O29 0.01004 0.00849 -0.01074
O30 0.00247 -0.00666 -0.00276
O31 -0.00819 -0.01862 -0.00373
O32 0.00144 -0.00301 -0.00372
O33 -0.26893 0.06659 0.26255
O34 -0.00147 -0.00155 0.00001
O35 0.00085 -0.00060 -0.00465
O36 0.00232 0.00273 0.00247
O37 -0.00960 0.00481 0.00901
O38 -0.00075 0.00025 -0.00320
Na1 -0.00143 -0.00044 0.00103
Na2 -0.00002 -0.00060 -0.00076
Na3 -0.00151 0.00021 -0.00172
Na4 0.00023 -0.00020 0.00209
Na5 0.00084 -0.00005 -0.00219
Na6 0.00077 0.00049 -0.00015
Hg1 0.00247 -0.00037 0.00326
Hg2 0.00007 0.00599 -0.00679
Hg3 -0.00563 0.00123 0.01759
Hg4 -0.00238 0.00669 0.00372

H1 moved by 0.00036 0.00000 -0.01500
H1 -0.29426 0.07565 0.27966
H2 0.00168 0.00104 -0.00200
N1 -0.00246 0.00363 0.00246
N2 0.00129 0.00147 -0.00508
N3 0.00234 0.00657 -0.00782
N4 -0.00437 -0.00098 0.00209
N5 -0.00355 -0.00164 0.00829
N6 0.00455 -0.00121 0.00344
N7 -0.00093 -0.00048 0.00473
N8 0.00903 0.03155 -0.02289
N9 -0.00073 -0.00366 -0.00529
N10 0.00173 -0.00302 -0.00635
N11 -0.00088 0.00603 0.00369
N12 0.00099 -0.00012 0.00213
O1 -0.00206 0.00261 -0.00056
O2 -0.00057 -0.00052 0.00119
O3 0.00770 0.01285 -0.00194
O4 -0.00263 -0.00773 -0.00015
O5 -0.00513 0.00144 0.00202
O6 0.00963 0.00497 -0.00862
O7 0.01158 -0.00392 -0.01214
O8 -0.00166 -0.00222 0.00234
O9 -0.00161 -0.00002 0.00623
O10 0.00330 -0.00329 -0.00088
O11 0.00024 0.00034 0.00035
O12 -0.00172 0.00658 -0.00508
O13 0.00753 -0.01797 0.00465
O14 0.00094 0.00044 0.00296
O15 -0.00178 -0.00066 -0.00281
O16 0.00217 -0.00150 0.00204
O17 -0.00074 -0.00370 0.00847
O18 0.00101 -0.00417 -0.00461
O19 0.00354 0.00278 0.00597
O20 -0.01062 -0.00312 0.00933
O21 0.00327 0.00092 -0.00051
O22 -0.00047 0.00673 0.00803
O23 -0.00018 0.00081 0.00009
O24 -0.00469 0.01221 0.00232
O25 -0.00337 0.00165 -0.00392
O26 -0.00043 -0.00610 0.00230
O27 0.00053 0.00460 -0.00134
O28 -0.00369 -0.00181 -0.00191
O29 -0.01067 -0.01682 0.01643
O30 0.00215 -0.00597 -0.00164
O31 -0.00836 -0.01783 -0.00231
O32 0.00093 -0.00022 0.00149
O33 0.29452 -0.07530 -0.27298
O34 -0.00098 -0.00070 0.00241
O35 0.00203 0.00018 -0.00505
O36 -0.00029 -0.00044 -0.00330
O37 -0.01054 0.00531 0.01098
O38 0.00042 -0.00085 -0.00052
Na1 0.00065 0.00168 -0.00141
Na2 -0.00024 -0.00002 -0.00240
Na3 0.00000 0.00048 0.00265
Na4 0.00003 -0.00039 0.00110
Na5 -0.00020 0.00124 0.00255
Na6 0.00072 0.00022 -0.00083
Hg1 0.00217 -0.00094 -0.00187
Hg2 0.00122 -0.00152 0.00783
Hg3 0.00120 -0.00268 -0.01925
Hg4 0.00076 -0.00248 -0.00478

N1 moved by 0.01500 0.00000 0.00001
H1 0.00104 0.00037 0.00171
H2 0.00298 0.00144 -0.00381
N1 -0.85651 0.17710 -0.30313
N2 0.00450 -0.00039 -0.00200
N3 -0.00045 0.00951 -0.00516
N4 0.00098 0.00258 0.00426
N5 0.00144 -0.00226 0.00428
N6 -0.00021 -0.00049 -0.00334
N7 -0.00132 -0.00400 0.00672
N8 0.01020 0.01150 -0.00550
N9 -0.00957 -0.00687 0.00058
N10 0.00484 0.00248 0.00131
N11 -0.00311 0.00921 0.01102
N12 -0.00205 -0.00313 0.00648
O1 0.00200 0.00050 0.00294
O2 0.00249 0.00390 -0.00042
O3 0.01172 0.01665 -0.00302
O4 -0.00658 -0.00151 0.00036
O5 -0.00666 0.00092 0.00068
O6 0.01122 0.00497 -0.01220
O7 0.01335 -0.00429 -0.00916
O8 -0.00075 -0.00021 -0.00137
O9 -0.00178 0.00052 0.00516
O10 0.33701 -0.15390 0.06226
O11 -0.00351 -0.00282 -0.00250
O12 0.00035 0.00595 -0.00482
O13 0.00937 -0.01942 0.00246
O14 -0.00077 -0.00113 0.00002
O15 0.32635 0.02976 0.22674
O16 0.00047 -0.00079 0.00046
O17 -0.00239 -0.00231 -0.00197
O18 0.00110 -0.00174 -0.00345
O19 -0.00020 0.00063 0.00044
O20 -0.00588 0.00112 0.00415
O21 0.00552 0.00223 -0.00203
O22 -0.00054 0.00346 0.00261
O23 0.00294 0.00011 0.00441
O24 -0.00792 0.01183 0.00206
O25 -0.00329 0.00298 -0.00607
O26 -0.00228 -0.00599 0.00106
O27 -0.00197 0.00702 -0.00188
O28 -0.00243 -0.00031 0.00038
O29 -0.00318 -0.00871 0.00768
O30 0.00486 -0.00570 -0.00436
O31 -0.00897 -0.02025 -0.00460
O32 0.00073 -0.00341 -0.00425
O33 -0.00322 0.00038 -0.00937
O34 -0.00215 -0.00079 0.00217
O35 0.00091 -0.00039 -0.00534
O36 0.18914 -0.05759 0.00171
O37 -0.00961 0.00426 0.00915
O38 -0.00050 -0.00010 -0.00199
Na1 0.01140 -0.00708 0.00506
Na2 -0.00106 -0.00021 0.00248
Na3 0.00168 -0.00301 -0.00437
Na4 0.00020 -0.00026 0.00258
Na5 -0.00132 -0.00902 0.00962
Na6 -0.01024 -0.00020 -0.01016
Hg1 0.00147 -0.00143 0.00273
Hg2 -0.00245 0.01574 0.01687
Hg3 -0.00024 -0.00065 0.00521
Hg4 0.00283 0.00325 -0.00154

N1 moved by -0.01500 0.00000 -0.00001
H1 -0.00493 0.00157 0.00247
H2 0.00095 0.00048 -0.00047
N1 0.86505 -0.20668 0.28864
N2 -0.00114 0.00224 -0.00289
N3 0.00309 0.00444 -0.00725
N4 -0.00434 -0.00072 0.00074
N5 0.00117 -0.00424 0.00495
N6 0.00587 0.00143 0.00424
N7 -0.00005 0.00689 -0.00735
N8 -0.00879 -0.00848 0.00580
N9 0.00701 0.00044 -0.00986
N10 -0.00360 -0.00449 -0.00814
N11 0.00046 0.00485 0.00154
N12 0.00078 0.00110 0.00041
O1 -0.00397 0.00168 -0.00198
O2 -0.00307 -0.00664 0.00907
O3 0.00384 0.00888 -0.00147
O4 0.00638 0.00634 -0.00081
O5 -0.00214 0.00121 0.00163
O6 0.00895 0.00519 -0.00785
O7 0.00696 -0.00204 -0.00872
O8 -0.00162 -0.00300 0.00355
O9 -0.00110 -0.00095 0.00447
O10 -0.35915 0.17792 -0.07116
O11 0.00040 0.00024 0.00055
O12 -0.00089 0.00610 -0.00768
O13 0.00718 -0.01700 0.00353
O14 0.00110 0.00048 0.00359
O15 -0.31399 -0.02487 -0.20586
O16 0.00263 -0.00180 0.00148
O17 0.00278 -0.00036 -0.00652
O18 0.00024 -0.00689 -0.00311
O19 0.00631 0.00346 0.00830
O20 -0.01437 -0.00753 0.01376
O21 0.00330 -0.00009 -0.00031
O22 0.00112 0.00857 0.00973
O23 -0.00133 0.00074 -0.00031
O24 -0.00766 0.01373 0.00243
O25 -0.00282 0.00111 -0.00269
O26 -0.00233 -0.00663 0.00330
O27 0.00206 -0.00213 0.00240
O28 -0.00329 -0.00315 -0.00295
O29 0.00179 0.00001 -0.00097
O30 -0.00027 -0.00694 -0.00001
O31 -0.00758 -0.01619 -0.00143
O32 0.00165 0.00019 0.00204
O33 0.00554 -0.00248 0.00685
O34 -0.00031 -0.00146 0.00026
O35 0.00200 -0.00002 -0.00436
O36 -0.18757 0.05886 -0.00242
O37 -0.01053 0.00591 0.01083
O38 0.00016 -0.00051 -0.00170
Na1 -0.01208 0.00813 -0.00530
Na2 0.00081 -0.00041 -0.00568
Na3 -0.00322 0.00367 0.00523
Na4 0.00005 -0.00034 0.00061
Na5 0.00206 0.01032 -0.00924
Na6 0.01177 0.00110 0.00928
Hg1 0.00318 0.00014 -0.00138
Hg2 0.00432 -0.01174 -0.01578
Hg3 -0.00438 -0.00065 -0.00649
Hg4 -0.00445 0.00095 0.00043

N1 moved by 0.00000 0.01500 0.00000
H1 -0.00322 0.00174 -0.00113
H2 0.00322 0.00106 -0.00376
N1 0.19571 -0.85871 -0.20784
N2 -0.00201 0.00250 0.00469
N3 0.00074 -0.00137 0.00367
N4 -0.00230 0.00093 0.00570
N5 0.00045 -0.00549 0.00612
N6 0.00387 0.01645 -0.01022
N7 -0.00120 0.01854 -0.00894
N8 -0.00196 -0.00780 -0.00452
N9 0.00610 -0.00218 -0.01076
N10 0.00144 0.00042 -0.00168
N11 -0.00147 0.00982 0.00956
N12 0.00031 -0.00064 0.00364
O1 -0.00467 -0.00863 0.00641
O2 -0.00426 -0.01096 0.01163
O3 0.00570 0.01009 -0.00160
O4 0.00307 0.00742 0.00242
O5 -0.00486 0.00132 0.00071
O6 0.01033 0.00482 -0.01119
O7 0.01056 0.00145 -0.01071
O8 -0.00139 -0.00208 0.00108
O9 0.00150 -0.00156 -0.00053
O10 -0.16733 0.30578 -0.01606
O11 -0.00145 -0.00036 -0.00174
O12 -0.00007 0.00762 -0.01726
O13 0.00707 -0.01490 0.00091
O14 0.00010 -0.00098 -0.00003
O15 0.02542 0.18526 0.07398
O16 0.00375 -0.00321 -0.00028
O17 -0.00023 -0.00042 -0.00059
O18 -0.00290 -0.01110 -0.00322
O19 0.00211 0.00197 0.00273
O20 -0.01282 -0.00356 0.01509
O21 0.00375 0.00029 -0.00127
O22 -0.00025 0.00482 0.00439
O23 0.00317 -0.00444 0.00610
O24 -0.00742 0.01533 0.00177
O25 -0.00343 0.00177 -0.00454
O26 -0.00164 -0.00529 0.00128
O27 0.00344 -0.00745 0.00521
O28 -0.00469 -0.00957 0.00005
O29 0.00144 -0.00135 0.00275
O30 0.00065 -0.00444 -0.00121
O31 -0.00854 -0.01974 -0.00369
O32 0.00129 -0.00222 -0.00230
O33 0.00094 0.00103 0.00570
O34 -0.00214 -0.00178 0.00206
O35 0.00250 -0.00031 -0.00693
O36 -0.06548 0.35552 0.13088
O37 -0.00788 0.00615 0.00551
O38 -0.00008 0.00046 -0.00575
Na1 -0.00451 -0.00238 -0.00651
Na2 -0.00001 -0.00146 0.00117
Na3 -0.01136 0.00518 0.00749
Na4 -0.00014 0.00093 0.00248
Na5 -0.00087 0.00980 -0.00834
Na6 0.00097 0.01990 0.01292
Hg1 0.00274 -0.00013 0.00158
Hg2 0.03241 -0.00809 0.01340
Hg3 -0.00323 -0.00125 0.00008
Hg4 -0.00095 0.00545 -0.00059

N1 moved by 0.00000 -0.01500 0.00000
H1 -0.00068 0.00017 0.00538
H2 0.00067 0.00087 -0.00050
N1 -0.18844 0.88090 0.23838
N2 0.00541 -0.00066 -0.00963
N3 0.00189 0.01538 -0.01612
N4 -0.00104 0.00093 -0.00072
N5 0.00228 -0.00107 0.00305
N6 0.00194 -0.01563 0.01131
N7 -0.00023 -0.01570 0.00816
N8 0.00333 0.01064 0.00495
N9 -0.00894 -0.00424 0.00171
N10 -0.00021 -0.00244 -0.00517
N11 -0.00120 0.00421 0.00298
N12 -0.00165 -0.00140 0.00324
O1 0.00259 0.01084 -0.00554
O2 0.00368 0.00804 -0.00292
O3 0.00994 0.01550 -0.00292
O4 -0.00318 -0.00250 -0.00286
O5 -0.00394 0.00080 0.00161
O6 0.00985 0.00535 -0.00885
O7 0.00964 -0.00780 -0.00711
O8 -0.00097 -0.00112 0.00108
O9 -0.00439 0.00116 0.01020
O10 0.15082 -0.29493 0.01421
O11 -0.00167 -0.00223 -0.00018
O12 -0.00044 0.00439 0.00478
O13 0.00950 -0.02154 0.00509
O14 0.00022 0.00034 0.00365
O15 -0.02688 -0.18520 -0.07657
O16 -0.00066 0.00066 0.00224
O17 0.00076 -0.00214 -0.00794
O18 0.00433 0.00245 -0.00332
O19 0.00401 0.00211 0.00603
O20 -0.00733 -0.00281 0.00259
O21 0.00511 0.00189 -0.00107
O22 0.00080 0.00724 0.00795
O23 -0.00171 0.00538 -0.00206
O24 -0.00822 0.01028 0.00273
O25 -0.00265 0.00232 -0.00420
O26 -0.00302 -0.00733 0.00312
O27 -0.00327 0.01218 -0.00462
O28 -0.00112 0.00611 -0.00266
O29 -0.00290 -0.00728 0.00388
O30 0.00403 -0.00829 -0.00323
O31 -0.00801 -0.01668 -0.00233
O32 0.00109 -0.00099 0.00009
O33 0.00130 -0.00293 -0.00842
O34 -0.00030 -0.00046 0.00035
O35 0.00040 -0.00010 -0.00276
O36 0.07656 -0.38844 -0.16026
O37 -0.01225 0.00400 0.01448
O38 -0.00025 -0.00108 0.00208
Na1 0.00390 0.00371 0.00622
Na2 -0.00024 0.00085 -0.00438
Na3 0.01001 -0.00449 -0.00674
Na4 0.00039 -0.00153 0.00070
Na5 0.00158 -0.00846 0.00852
Na6 0.00048 -0.01898 -0.01353
Hg1 0.00187 -0.00118 -0.00021
Hg2 -0.03067 0.01245 -0.01207
Hg3 -0.00136 -0.00005 -0.00131
Hg4 -0.00056 -0.00145 -0.00054

N1 moved by -0.00036 0.00000 0.01500
H1 -0.00074 0.00078 -0.00084
H2 0.00345 0.00117 -0.00502
N1 -0.29335 -0.22313 -0.90106
N2 0.00040 0.00114 0.00586
N3 -0.00083 0.00420 0.00256
N4 0.00022 0.00261 0.00754
N5 -0.00543 -0.00455 0.01070
N6 -0.00085 0.01120 -0.01325
N7 -0.00047 0.00905 -0.00686
N8 0.00640 0.00310 -0.01658
N9 -0.00347 -0.00994 -0.00363
N10 0.00415 0.00353 0.00286
N11 -0.00323 0.01125 0.01354
N12 -0.00138 -0.00320 0.00720
O1 -0.00129 -0.00726 0.00890
O2 -0.00264 -0.00565 0.00911
O3 0.01060 0.01559 -0.00248
O4 -0.00203 0.00395 0.00402
O5 -0.00609 0.00105 0.00008
O6 0.01141 0.00485 -0.01341
O7 0.01499 -0.00168 -0.01227
O8 -0.00086 -0.00033 -0.00189
O9 0.00118 -0.00107 -0.00047
O10 0.06807 -0.02215 0.18944
O11 -0.00320 -0.00201 -0.00320
O12 0.00106 0.00705 -0.01229
O13 0.00844 -0.01738 0.00066
O14 -0.00079 -0.00170 -0.00176
O15 0.22176 0.08023 0.42962
O16 0.00310 -0.00271 -0.00085
O17 -0.00581 -0.00149 0.00385
O18 -0.00344 -0.00777 -0.00124
O19 -0.00031 0.00051 -0.00036
O20 -0.00858 0.00092 0.00921
O21 0.00507 0.00161 -0.00226
O22 -0.00098 0.00274 0.00138
O23 0.00602 -0.00432 0.00780
O24 -0.00544 0.01220 0.00029
O25 -0.00380 0.00296 -0.00640
O26 0.00041 -0.00330 -0.00156
O27 0.00154 -0.00182 0.00353
O28 -0.00307 -0.00594 0.00173
O29 -0.00164 -0.00743 0.00904
O30 0.00282 -0.00261 -0.00431
O31 -0.00911 -0.02121 -0.00511
O32 0.00106 -0.00400 -0.00553
O33 -0.00206 0.00248 -0.00178
O34 -0.00233 -0.00093 0.00308
O35 0.00197 -0.00044 -0.00743
O36 -0.01185 0.15373 0.25355
O37 -0.00813 0.00487 0.00564
O38 -0.00038 0.00068 -0.00613
Na1 0.00833 -0.00911 -0.00072
Na2 -0.00028 -0.00095 0.00457
Na3 -0.00813 0.00427 0.00437
Na4 0.00019 0.00041 0.00366
Na5 0.00101 -0.00251 0.00192
Na6 -0.00792 0.01692 -0.00086
Hg1 0.00104 -0.00108 0.00417
Hg2 0.02533 0.00765 0.02586
Hg3 -0.00242 -0.00101 0.00642
Hg4 0.00230 0.00595 -0.00261

N1 moved by 0.00036 0.00000 -0.01500
H1 -0.00317 0.00115 0.00516
H2 0.00049 0.00077 0.00071
N1 0.25659 0.23198 0.87746
N2 0.00293 0.00074 -0.01076
N3 0.00347 0.00986 -0.01505
N4 -0.00359 -0.00075 -0.00250
N5 0.00811 -0.00197 -0.00151
N6 0.00658 -0.01036 0.01426
N7 -0.00094 -0.00613 0.00641
N8 -0.00490 -0.00020 0.01698
N9 0.00081 0.00330 -0.00561
N10 -0.00279 -0.00551 -0.00967
N11 0.00055 0.00280 -0.00097
N12 0.00009 0.00115 -0.00029
O1 -0.00069 0.00951 -0.00794
O2 0.00207 0.00297 -0.00057
O3 0.00503 0.01005 -0.00200
O4 0.00189 0.00097 -0.00444
O5 -0.00278 0.00109 0.00225
O6 0.00876 0.00531 -0.00662
O7 0.00524 -0.00468 -0.00564
O8 -0.00151 -0.00286 0.00406
O9 -0.00403 0.00064 0.01009
O10 -0.06472 0.01945 -0.18629
O11 0.00008 -0.00057 0.00123
O12 -0.00155 0.00501 -0.00007
O13 0.00813 -0.01906 0.00534
O14 0.00111 0.00105 0.00535
O15 -0.19150 -0.06787 -0.40105
O16 0.00006 0.00009 0.00281
O17 0.00635 -0.00110 -0.01237
O18 0.00481 -0.00091 -0.00538
O19 0.00634 0.00355 0.00905
O20 -0.01165 -0.00721 0.00866
O21 0.00376 0.00053 -0.00009
O22 0.00150 0.00925 0.01094
O23 -0.00444 0.00520 -0.00379
O24 -0.01017 0.01338 0.00419
O25 -0.00231 0.00114 -0.00237
O26 -0.00504 -0.00933 0.00596
O27 -0.00142 0.00672 -0.00306
O28 -0.00264 0.00250 -0.00433
O29 0.00018 -0.00121 -0.00241
O30 0.00181 -0.00993 -0.00009
O31 -0.00746 -0.01526 -0.00093
O32 0.00130 0.00077 0.00330
O33 0.00450 -0.00466 -0.00077
O34 -0.00012 -0.00130 -0.00056
O35 0.00094 0.00003 -0.00231
O36 0.01539 -0.17165 -0.26487
O37 -0.01204 0.00528 0.01437
O38 0.00006 -0.00133 0.00248
Na1 -0.00884 0.01023 0.00029
Na2 0.00002 0.00034 -0.00765
Na3 0.00676 -0.00366 -0.00339
Na4 0.00006 -0.00102 -0.00046
Na5 -0.00027 0.00384 -0.00143
Na6 0.00932 -0.01592 -0.00025
Hg1 0.00356 -0.00024 -0.00286
Hg2 -0.02404 -0.00376 -0.02463
Hg3 -0.00220 -0.00029 -0.00768
Hg4 -0.00387 -0.00191 0.00130

N2 moved by 0.01500 0.00000 0.00001
H1 -0.00448 0.00179 0.00250
H2 -0.00206 0.00036 0.00049
N1 -0.00011 -0.00328 -0.00178
N2 -0.83776 0.28866 0.10614
N3 0.00323 0.00133 -0.00472
N4 -0.00919 -0.00323 -0.00394
N5 0.00162 -0.00278 0.00462
N6 0.00554 0.00108 0.00249
N7 -0.00123 0.00348 0.00201
N8 -0.00112 -0.00025 0.00764
N9 0.00239 -0.00915 -0.00834
N10 0.01079 0.00413 -0.00478
N11 0.01289 0.01666 -0.00478
N12 0.00149 0.00595 -0.00414
O1 -0.00254 0.00090 -0.00023
O2 -0.00034 -0.00137 0.00326
O3 0.01111 0.01561 -0.00206
O4 -0.00016 0.00043 -0.00374
O5 -0.00270 0.00559 0.00288
O6 0.00137 0.00040 -0.00460
O7 0.00959 -0.00340 -0.00893
O8 0.00151 -0.00378 0.00941
O9 0.26762 -0.07957 -0.19041
O10 0.00049 -0.00018 0.00232
O11 0.00230 0.00279 0.00025
O12 -0.00035 0.00797 -0.00767
O13 0.00623 -0.01579 0.00180
O14 0.00132 0.00299 0.00776
O15 -0.00216 0.00094 -0.00130
O16 0.35132 -0.13208 -0.00299
O17 0.00234 -0.00577 -0.01101
O18 0.00251 -0.00502 -0.00543
O19 0.00228 0.00350 0.00600
O20 -0.01172 -0.00160 0.00947
O21 0.00230 -0.00389 0.00089
O22 -0.00860 0.00596 0.00979
O23 -0.00070 0.00066 0.00055
O24 -0.00832 0.01241 0.00257
O25 -0.00029 -0.00167 -0.00103
O26 -0.00228 -0.00675 0.00253
O27 0.00093 0.00160 -0.00015
O28 -0.00478 -0.00219 -0.00289
O29 0.00076 -0.00340 -0.00003
O30 0.00214 -0.00383 -0.00139
O31 -0.01526 -0.02527 -0.00157
O32 0.00602 -0.00239 0.00618
O33 0.00269 -0.00001 -0.00911
O34 0.00010 0.01004 -0.00588
O35 0.00247 0.00023 -0.00258
O36 0.00032 0.00326 0.00026
O37 -0.01152 0.00699 0.01053
O38 0.20798 -0.05388 0.06789
Na1 0.00195 -0.00047 0.00038
Na2 0.01555 -0.00994 0.00375
Na3 0.00011 -0.00012 0.00089
Na4 0.00102 -0.00052 0.00116
Na5 0.00101 0.00170 0.00012
Na6 0.00813 0.00458 -0.00819
Hg1 -0.00795 -0.02856 -0.00441
Hg2 0.00039 -0.00115 0.00097
Hg3 -0.02918 0.00095 0.00498
Hg4 0.01296 -0.00171 0.02560

N2 moved by -0.01500 0.00000 -0.00001
H1 0.00060 0.00013 0.00177
H2 0.00596 0.00157 -0.00478
N1 -0.00575 0.00414 0.00061
N2 0.87213 -0.30704 -0.10138
N3 -0.00059 0.01272 -0.00771
N4 0.00586 0.00511 0.00894
N5 0.00099 -0.00374 0.00463
N6 0.00021 -0.00018 -0.00146
N7 -0.00013 -0.00062 -0.00248
N8 0.00249 0.00309 -0.00729
N9 -0.00500 0.00269 -0.00089
N10 -0.00964 -0.00628 -0.00205
N11 -0.01549 -0.00238 0.01733
N12 -0.00284 -0.00786 0.01099
O1 0.00057 0.00134 0.00116
O2 -0.00018 -0.00123 0.00529
O3 0.00456 0.00993 -0.00247
O4 0.00007 0.00451 0.00330
O5 -0.00610 -0.00345 -0.00059
O6 0.01868 0.00966 -0.01542
O7 0.01069 -0.00297 -0.00894
O8 -0.00376 0.00056 -0.00712
O9 -0.26469 0.07282 0.18418
O10 0.00532 -0.00332 0.00032
O11 -0.00545 -0.00541 -0.00222
O12 -0.00020 0.00408 -0.00472
O13 0.01041 -0.02066 0.00422
O14 -0.00104 -0.00360 -0.00413
O15 0.00068 -0.00001 -0.00265
O16 -0.38672 0.16010 0.00515
O17 -0.00186 0.00309 0.00250
O18 -0.00110 -0.00362 -0.00119
O19 0.00379 0.00057 0.00270
O20 -0.00852 -0.00477 0.00839
O21 0.00657 0.00609 -0.00322
O22 0.00908 0.00596 0.00257
O23 0.00223 0.00023 0.00349
O24 -0.00726 0.01319 0.00190
O25 -0.00576 0.00569 -0.00771
O26 -0.00235 -0.00587 0.00184
O27 -0.00083 0.00331 0.00061
O28 -0.00097 -0.00132 0.00030
O29 -0.00218 -0.00525 0.00670
O30 0.00248 -0.00879 -0.00299
O31 -0.00140 -0.01131 -0.00444
O32 -0.00379 -0.00076 -0.00855
O33 -0.00022 -0.00228 0.00686
O34 -0.00262 -0.01212 0.00817
O35 0.00041 -0.00065 -0.00710
O36 0.00170 -0.00099 -0.00111
O37 -0.00862 0.00316 0.00944
O38 -0.20685 0.04954 -0.06521
Na1 -0.00269 0.00172 -0.00082
Na2 -0.01564 0.00902 -0.00683
Na3 -0.00160 0.00082 0.00009
Na4 -0.00078 -0.00006 0.00207
Na5 -0.00028 -0.00045 0.00028
Na6 -0.00663 -0.00380 0.00701
Hg1 0.01253 0.02693 0.00575
Hg2 0.00116 0.00527 0.00019
Hg3 0.02487 -0.00225 -0.00625
Hg4 -0.01449 0.00597 -0.02703

N2 moved by 0.00000 0.01500 0.00000
H1 -0.00052 0.00042 0.00161
H2 0.00360 0.00162 -0.00403
N1 -0.00421 0.00203 -0.00038
N2 0.30595 -0.60238 0.02518
N3 -0.00008 0.01014 -0.00808
N4 0.00251 0.00341 0.00533
N5 0.00151 -0.00380 0.00420
N6 0.00123 0.00041 -0.00117
N7 -0.00033 0.00058 -0.00239
N8 0.00167 0.00266 -0.00509
N9 -0.00165 0.00540 -0.00234
N10 0.00777 -0.00381 -0.00492
N11 -0.00912 0.00293 0.01527
N12 -0.00137 -0.00631 0.01200
O1 -0.00007 0.00107 0.00116
O2 -0.00026 -0.00145 0.00537
O3 0.00667 0.00958 -0.00276
O4 0.00003 0.00395 0.00221
O5 -0.00442 0.00428 0.00142
O6 0.01554 0.00810 -0.01479
O7 0.01017 -0.00298 -0.00861
O8 -0.00177 -0.00058 -0.00497
O9 -0.07022 0.16972 0.08076
O10 0.00391 -0.00260 0.00104
O11 -0.00370 -0.00375 -0.00138
O12 -0.00008 0.00484 -0.00479
O13 0.00841 -0.01954 0.00333
O14 -0.00047 -0.00223 -0.00089
O15 0.00005 0.00015 -0.00215
O16 -0.16925 0.22978 -0.00035
O17 -0.00086 0.00172 0.00062
O18 -0.00019 -0.00390 -0.00189
O19 0.00001 0.00048 0.00259
O20 -0.01072 -0.00530 0.00924
O21 0.00632 0.00517 -0.00261
O22 0.00651 0.00517 0.00318
O23 0.00170 0.00024 0.00317
O24 -0.00772 0.01326 0.00242
O25 -0.00557 0.00512 -0.00689
O26 -0.00255 -0.00600 0.00218
O27 -0.00045 0.00269 0.00083
O28 -0.00175 -0.00163 -0.00024
O29 -0.00153 -0.00486 0.00538
O30 0.00271 -0.01013 -0.00390
O31 -0.00433 -0.01434 -0.00439
O32 -0.00336 0.00208 -0.00279
O33 0.00053 -0.00187 0.00334
O34 -0.00219 -0.00871 0.00324
O35 0.00070 -0.00051 -0.00563
O36 0.00140 0.00022 -0.00052
O37 -0.00945 0.00380 0.01005
O38 -0.06400 0.16748 -0.08198
Na1 -0.00130 0.00154 0.00007
Na2 -0.01072 0.00473 -0.00338
Na3 -0.00118 0.00065 -0.00008
Na4 -0.00035 -0.00001 0.00219
Na5 0.00004 -0.00008 -0.00011
Na6 -0.00142 -0.00182 0.00120
Hg1 0.00281 0.02407 0.00582
Hg2 0.00091 0.00401 -0.00044
Hg3 0.01418 -0.00092 -0.01156
Hg4 -0.00967 0.00598 -0.01897

N2 moved by 0.00000 -0.01500 0.00000
H1 -0.00338 0.00150 0.00267
H2 0.00034 0.00031 -0.00025
N1 -0.00158 -0.00114 -0.00071
N2 -0.28878 0.59449 -0.03367
N3 0.00272 0.00386 -0.00436
N4 -0.00583 -0.00154 -0.00025
N5 0.00110 -0.00267 0.00504
N6 0.00452 0.00041 0.00227
N7 -0.00102 0.00222 0.00191
N8 -0.00031 0.00020 0.00560
N9 -0.00089 -0.01195 -0.00700
N10 -0.00712 0.00211 -0.00164
N11 0.00647 0.01100 -0.00288
N12 0.00003 0.00421 -0.00495
O1 -0.00190 0.00122 -0.00028
O2 -0.00026 -0.00113 0.00317
O3 0.00893 0.01608 -0.00174
O4 -0.00011 0.00093 -0.00270
O5 -0.00412 -0.00230 0.00075
O6 0.00467 0.00206 -0.00519
O7 0.01010 -0.00340 -0.00927
O8 -0.00059 -0.00255 0.00705
O9 0.06942 -0.16859 -0.07295
O10 0.00185 -0.00090 0.00157
O11 0.00057 0.00114 -0.00061
O12 -0.00045 0.00722 -0.00761
O13 0.00814 -0.01692 0.00265
O14 0.00079 0.00158 0.00444
O15 -0.00156 0.00075 -0.00187
O16 0.15267 -0.22462 0.00181
O17 0.00137 -0.00439 -0.00925
O18 0.00159 -0.00473 -0.00471
O19 0.00628 0.00356 0.00614
O20 -0.00960 -0.00107 0.00869
O21 0.00257 -0.00295 0.00023
O22 -0.00598 0.00692 0.00924
O23 -0.00017 0.00068 0.00084
O24 -0.00785 0.01231 0.00204
O25 -0.00054 -0.00099 -0.00191
O26 -0.00207 -0.00664 0.00221
O27 0.00054 0.00226 -0.00037
O28 -0.00398 -0.00183 -0.00236
O29 0.00013 -0.00377 0.00123
O30 0.00186 -0.00240 -0.00042
O31 -0.01225 -0.02201 -0.00162
O32 0.00574 -0.00552 0.00030
O33 0.00192 -0.00040 -0.00569
O34 -0.00018 0.00665 -0.00067
O35 0.00221 0.00010 -0.00412
O36 0.00060 0.00201 -0.00037
O37 -0.01071 0.00635 0.00994
O38 0.06714 -0.16804 0.08442
Na1 0.00055 -0.00026 -0.00052
Na2 0.01061 -0.00524 0.00022
Na3 -0.00031 0.00006 0.00107
Na4 0.00061 -0.00062 0.00099
Na5 0.00070 0.00133 0.00053
Na6 0.00294 0.00248 -0.00218
Hg1 0.00173 -0.02522 -0.00450
Hg2 0.00066 0.00011 0.00165
Hg3 -0.01856 -0.00019 0.01005
Hg4 0.00806 -0.00214 0.01792

N2 moved by -0.00036 0.00000 0.01500
H1 -0.00494 0.00222 0.00468
H2 0.00294 0.00048 -0.00176
N1 -0.00248 0.00763 0.00779
N2 0.10114 0.04002 -1.12893
N3 0.00641 -0.00370 -0.00331
N4 -0.00795 -0.00177 0.00220
N5 -0.00199 -0.00424 0.00873
N6 0.00459 -0.00278 0.00556
N7 -0.00112 -0.00217 0.00882
N8 -0.00101 0.00292 0.01298
N9 -0.00644 -0.00912 -0.00143
N10 0.00366 -0.01165 -0.01761
N11 0.00181 0.00410 -0.01151
N12 0.01173 0.00844 0.00312
O1 -0.00100 0.00334 -0.00282
O2 0.00004 0.00097 -0.00231
O3 0.00948 0.01944 -0.00222
O4 0.00056 0.00009 -0.00298
O5 -0.00381 0.00703 0.00811
O6 0.00438 0.00354 -0.00099
O7 0.01211 -0.00323 -0.01220
O8 -0.00129 -0.00550 0.00600
O9 -0.17359 0.07433 0.47744
O10 0.00373 -0.00343 -0.00316
O11 0.00160 0.00223 -0.00149
O12 -0.00038 0.00962 -0.01094
O13 0.00403 -0.01274 -0.00097
O14 0.00129 0.00051 0.00327
O15 -0.00128 -0.00164 -0.00740
O16 -0.00657 -0.00351 0.19140
O17 -0.00204 -0.00003 -0.01124
O18 0.00064 -0.00452 -0.00599
O19 0.00714 0.00548 0.01185
O20 -0.00677 -0.00133 0.00705
O21 -0.00281 -0.00641 -0.00229
O22 0.00506 0.00980 0.01559
O23 -0.00051 0.00116 -0.00117
O24 -0.00703 0.01228 0.00094
O25 -0.00400 -0.00038 -0.00363
O26 -0.00030 -0.00515 0.00021
O27 -0.00057 0.00636 -0.00351
O28 -0.00326 -0.00113 -0.00269
O29 0.00113 -0.00256 -0.00180
O30 0.00296 -0.00285 0.00129
O31 -0.01062 -0.01873 0.00039
O32 0.00619 0.00710 0.01148
O33 0.00232 0.00105 -0.01187
O34 -0.00337 -0.00338 0.00224
O35 0.00335 0.00047 -0.00622
O36 0.00056 -0.00363 -0.00538
O37 -0.01180 0.00761 0.01107
O38 0.10270 -0.09940 0.42905
Na1 -0.00077 0.00103 -0.00134
Na2 0.00133 -0.00043 -0.01843
Na3 -0.00089 0.00026 0.00384
Na4 0.00124 -0.00045 0.00063
Na5 0.00067 0.00115 0.00468
Na6 -0.01196 -0.00578 0.01365
Hg1 0.00301 -0.00306 -0.01093
Hg2 0.00264 -0.00162 0.00964
Hg3 -0.03778 -0.01067 0.03666
Hg4 0.00795 -0.00366 -0.00188

N2 moved by 0.00036 0.00000 -0.01500
H1 0.00102 -0.00029 -0.00041
H2 0.00094 0.00144 -0.00249
N1 -0.00322 -0.00687 -0.00891
N2 -0.14824 -0.00481 1.12730
N3 -0.00371 0.01767 -0.00919
N4 0.00456 0.00361 0.00271
N5 0.00464 -0.00226 0.00049
N6 0.00120 0.00366 -0.00448
N7 -0.00025 0.00508 -0.00929
N8 0.00236 -0.00011 -0.01262
N9 0.00387 0.00257 -0.00787
N10 -0.00229 0.00970 0.01086
N11 -0.00434 0.01006 0.02391
N12 -0.01286 -0.01027 0.00365
O1 -0.00098 -0.00109 0.00372
O2 -0.00056 -0.00359 0.01087
O3 0.00609 0.00612 -0.00227
O4 -0.00065 0.00484 0.00252
O5 -0.00495 -0.00485 -0.00580
O6 0.01569 0.00652 -0.01893
O7 0.00814 -0.00314 -0.00566
O8 -0.00104 0.00227 -0.00370
O9 0.20186 -0.08954 -0.51813
O10 0.00195 0.00000 0.00581
O11 -0.00470 -0.00483 -0.00045
O12 -0.00018 0.00243 -0.00143
O13 0.01253 -0.02366 0.00697
O14 -0.00096 -0.00112 0.00040
O15 -0.00026 0.00257 0.00340
O16 0.01014 0.00080 -0.18951
O17 0.00261 -0.00264 0.00274
O18 0.00079 -0.00414 -0.00065
O19 -0.00111 -0.00138 -0.00318
O20 -0.01349 -0.00502 0.01081
O21 0.01157 0.00848 -0.00005
O22 -0.00461 0.00223 -0.00321
O23 0.00202 -0.00025 0.00519
O24 -0.00855 0.01332 0.00355
O25 -0.00206 0.00442 -0.00505
O26 -0.00433 -0.00749 0.00420
O27 0.00067 -0.00149 0.00399
O28 -0.00250 -0.00236 0.00008
O29 -0.00253 -0.00607 0.00843
O30 0.00165 -0.00974 -0.00565
O31 -0.00606 -0.01776 -0.00640
O32 -0.00393 -0.01042 -0.01374
O33 0.00017 -0.00330 0.00953
O34 0.00092 0.00126 0.00008
O35 -0.00046 -0.00088 -0.00343
O36 0.00143 0.00594 0.00452
O37 -0.00838 0.00256 0.00895
O38 -0.08441 0.08070 -0.38601
Na1 0.00003 0.00021 0.00095
Na2 -0.00128 -0.00036 0.01530
Na3 -0.00059 0.00044 -0.00288
Na4 -0.00097 -0.00016 0.00255
Na5 0.00009 0.00012 -0.00428
Na6 0.01376 0.00663 -0.01485
Hg1 0.00153 0.00155 0.01223
Hg2 -0.00107 0.00570 -0.00850
Hg3 0.03284 0.00912 -0.03761
Hg4 -0.00954 0.00783 0.00090

N3 moved by 0.01500 0.00000 0.00001
H1 -0.00153 0.00095 0.00112
H2 0.00201 0.00109 -0.00258
N1 -0.00464 -0.00020 -0.00276
N2 0.00358 -0.00048 0.00258
N3 -0.70438 0.30429 0.24355
N4 0.01254 0.00872 0.00594
N5 -0.00933 0.00261 0.01086
N6 0.00109 0.00056 -0.00140
N7 -0.00003 0.00216 -0.00037
N8 0.00090 0.00149 -0.00168
N9 0.00074 -0.00815 -0.00820
N10 0.00810 -0.00074 -0.00365
N11 -0.00371 0.00327 0.00583
N12 0.00047 -0.00461 0.01095
O1 -0.00067 0.00040 0.00184
O2 0.00092 0.00003 0.00284
O3 0.00827 0.01462 -0.00217
O4 -0.00027 0.00279 0.00039
O5 -0.00839 0.00246 0.00105
O6 0.01115 0.00632 -0.01087
O7 0.01828 -0.00337 -0.01118
O8 0.00205 0.00383 -0.00201
O9 -0.00096 -0.00012 0.00289
O10 0.00359 -0.00170 0.00212
O11 -0.00791 -0.00635 -0.00171
O12 0.16008 -0.00978 -0.03913
O13 0.25638 -0.19953 -0.00472
O14 -0.00506 -0.00224 -0.00222
O15 0.00017 0.00065 -0.00063
O16 -0.00116 0.00063 -0.00041
O17 0.00021 -0.00115 -0.00304
O18 0.00063 -0.00470 -0.00279
O19 -0.00061 -0.00001 0.00404
O20 -0.01144 -0.00272 0.01020
O21 0.00612 0.00275 -0.00333
O22 0.00070 0.00685 0.00732
O23 0.00213 -0.00043 0.00411
O24 -0.00564 0.00837 -0.00006
O25 -0.00488 0.00485 -0.00677
O26 -0.00152 -0.00701 0.00075
O27 -0.00027 0.00269 0.00021
O28 -0.00211 -0.00147 -0.00065
O29 -0.00117 -0.00459 0.00442
O30 0.00304 -0.00367 0.00178
O31 -0.00795 -0.01495 -0.00243
O32 -0.00193 -0.00363 -0.00076
O33 -0.00124 0.00005 -0.00085
O34 -0.00106 -0.00052 0.00233
O35 -0.00406 -0.00179 -0.00366
O36 0.00082 0.00146 0.00025
O37 0.27922 -0.09875 -0.19238
O38 -0.00165 0.00104 -0.00536
Na1 -0.00009 0.00093 -0.00151
Na2 -0.00720 0.00731 0.00014
Na3 -0.00228 -0.00038 0.00367
Na4 0.00260 -0.01242 0.00443
Na5 0.00049 -0.00104 -0.00106
Na6 0.00059 -0.00024 -0.00118
Hg1 0.00195 -0.00147 0.00083
Hg2 0.00872 0.00603 -0.01566
Hg3 0.00606 -0.00213 0.00252
Hg4 -0.00046 0.00113 -0.00184

N3 moved by -0.01500 0.00000 -0.00001
H1 -0.00241 0.00097 0.00316
H2 0.00191 0.00083 -0.00169
N1 -0.00111 0.00094 0.00162
N2 -0.00023 0.00233 -0.00765
N3 0.70202 -0.29757 -0.23582
N4 -0.01583 -0.00686 -0.00086
N5 0.01173 -0.00895 -0.00146
N6 0.00464 0.00029 0.00246
N7 -0.00133 0.00069 -0.00013
N8 0.00046 0.00135 0.00213
N9 -0.00338 0.00167 -0.00103
N10 -0.00676 -0.00133 -0.00335
N11 0.00105 0.01076 0.00668
N12 -0.00155 0.00253 -0.00400
O1 -0.00131 0.00184 -0.00093
O2 -0.00149 -0.00268 0.00574
O3 0.00731 0.01095 -0.00230
O4 0.00018 0.00214 -0.00085
O5 -0.00046 -0.00031 0.00130
O6 0.00902 0.00384 -0.00916
O7 0.00214 -0.00303 -0.00679
O8 -0.00445 -0.00703 0.00413
O9 -0.00195 -0.00028 0.00684
O10 0.00213 -0.00175 0.00050
O11 0.00476 0.00374 -0.00030
O12 -0.16024 0.02184 0.02700
O13 -0.24488 0.18094 0.01087
O14 0.00523 0.00169 0.00582
O15 -0.00168 0.00030 -0.00335
O16 0.00427 -0.00321 0.00239
O17 0.00031 -0.00144 -0.00551
O18 0.00076 -0.00392 -0.00382
O19 0.00673 0.00412 0.00475
O20 -0.00881 -0.00365 0.00767
O21 0.00259 -0.00061 0.00102
O22 -0.00015 0.00519 0.00505
O23 -0.00057 0.00132 -0.00006
O24 -0.00985 0.01709 0.00447
O25 -0.00131 -0.00074 -0.00205
O26 -0.00306 -0.00566 0.00360
O27 0.00037 0.00222 0.00026
O28 -0.00361 -0.00199 -0.00196
O29 -0.00023 -0.00405 0.00220
O30 0.00156 -0.00896 -0.00619
O31 -0.00858 -0.02149 -0.00359
O32 0.00426 0.00040 -0.00135
O33 0.00364 -0.00224 -0.00165
O34 -0.00138 -0.00170 0.00015
O35 0.00695 0.00141 -0.00608
O36 0.00115 0.00087 -0.00104
O37 -0.28957 0.09837 0.19151
O38 0.00135 -0.00171 0.00181
Na1 -0.00068 0.00033 0.00107
Na2 0.00690 -0.00788 -0.00339
Na3 0.00070 0.00111 -0.00262
Na4 -0.00245 0.01166 -0.00125
Na5 0.00028 0.00230 0.00145
Na6 0.00091 0.00094 0.00018
Hg1 0.00277 0.00012 0.00042
Hg2 -0.00694 -0.00196 0.01716
Hg3 -0.01068 0.00095 -0.00379
Hg4 -0.00115 0.00295 0.00063

N3 moved by 0.00000 0.01500 0.00000
H1 -0.00233 0.00106 0.00261
H2 0.00259 0.00105 -0.00312
N1 -0.00034 -0.00801 -0.00335
N2 -0.00398 0.00409 -0.01339
N3 0.31636 -0.95405 0.05699
N4 -0.01118 -0.00310 0.00522
N5 0.01229 -0.00057 0.00271
N6 0.00071 0.00323 -0.00374
N7 -0.00074 0.00113 -0.00913
N8 0.00043 -0.00091 0.00045
N9 -0.00072 -0.00231 -0.00474
N10 -0.00404 -0.00400 -0.00708
N11 0.00247 0.00982 0.00259
N12 0.00700 0.00681 -0.00155
O1 -0.00055 -0.00127 0.00276
O2 -0.00391 -0.00712 0.01212
O3 0.00763 0.01221 -0.00190
O4 0.00029 0.00387 0.00000
O5 -0.00290 0.00153 0.00212
O6 0.00806 0.00260 -0.00698
O7 0.00296 -0.00431 -0.00891
O8 -0.00417 -0.00589 0.00249
O9 -0.00188 -0.00035 0.00970
O10 0.00075 0.00097 0.00095
O11 0.00321 0.00583 -0.00253
O12 -0.02658 0.25482 -0.11158
O13 -0.19068 0.47897 -0.03503
O14 0.00321 -0.00036 0.00154
O15 0.00012 0.00299 0.00066
O16 0.00711 -0.00567 0.00409
O17 0.00051 -0.00080 -0.00406
O18 -0.00005 -0.00287 -0.00088
O19 0.00646 0.00482 0.00570
O20 -0.01044 -0.00333 0.00981
O21 -0.00016 -0.00157 0.00041
O22 -0.00060 0.00573 0.00791
O23 0.00221 -0.00153 0.00426
O24 -0.00808 0.01569 0.00233
O25 -0.00439 -0.00238 -0.00480
O26 -0.00321 -0.00699 0.00269
O27 0.00081 -0.00036 0.00332
O28 -0.00202 -0.00196 0.00005
O29 -0.00003 -0.00374 0.00186
O30 0.00158 -0.00602 -0.00307
O31 -0.01005 -0.02107 -0.00257
O32 0.00270 0.00137 0.00080
O33 0.00320 0.00020 -0.00689
O34 -0.00163 -0.00169 0.00233
O35 0.00873 0.00119 -0.00909
O36 0.00024 0.00670 0.00598
O37 -0.10713 0.22513 0.09863
O38 0.00364 -0.00486 0.00606
Na1 -0.00083 0.00035 -0.00101
Na2 0.00679 -0.00334 -0.01801
Na3 -0.00735 -0.00286 -0.00538
Na4 -0.00778 0.01564 0.00647
Na5 -0.00020 0.00480 0.00266
Na6 0.00104 0.00092 -0.00208
Hg1 0.00324 -0.00115 0.00212
Hg2 0.01822 -0.01777 0.00392
Hg3 -0.01519 0.00514 0.00002
Hg4 -0.00141 0.00348 -0.00341

N3 moved by 0.00000 -0.01500 0.00000
H1 -0.00157 0.00094 0.00166
H2 0.00133 0.00088 -0.00116
N1 -0.00542 0.00875 0.00219
N2 0.00739 -0.00219 0.00826
N3 -0.28631 0.92924 -0.07569
N4 0.00786 0.00497 -0.00030
N5 -0.00942 -0.00602 0.00654
N6 0.00507 -0.00237 0.00483
N7 -0.00062 0.00167 0.00850
N8 0.00094 0.00377 -0.00002
N9 -0.00188 -0.00414 -0.00452
N10 0.00527 0.00197 0.00019
N11 -0.00502 0.00421 0.00974
N12 -0.00868 -0.00878 0.00821
O1 -0.00145 0.00352 -0.00186
O2 0.00329 0.00437 -0.00341
O3 0.00794 0.01334 -0.00255
O4 -0.00037 0.00105 -0.00046
O5 -0.00591 0.00060 0.00022
O6 0.01204 0.00752 -0.01292
O7 0.01715 -0.00206 -0.00898
O8 0.00187 0.00258 -0.00021
O9 -0.00104 -0.00007 0.00002
O10 0.00499 -0.00441 0.00169
O11 -0.00643 -0.00845 0.00053
O12 0.02641 -0.25251 0.11587
O13 0.17365 -0.46581 0.03628
O14 -0.00289 -0.00037 0.00204
O15 -0.00161 -0.00203 -0.00462
O16 -0.00398 0.00307 -0.00209
O17 0.00001 -0.00179 -0.00446
O18 0.00143 -0.00573 -0.00571
O19 -0.00035 -0.00071 0.00306
O20 -0.00983 -0.00305 0.00807
O21 0.00915 0.00374 -0.00275
O22 0.00112 0.00634 0.00455
O23 -0.00067 0.00241 -0.00025
O24 -0.00756 0.00999 0.00218
O25 -0.00149 0.00646 -0.00381
O26 -0.00145 -0.00557 0.00165
O27 -0.00069 0.00522 -0.00279
O28 -0.00374 -0.00153 -0.00266
O29 -0.00140 -0.00491 0.00478
O30 0.00302 -0.00662 -0.00132
O31 -0.00657 -0.01541 -0.00340
O32 -0.00035 -0.00455 -0.00299
O33 -0.00098 -0.00211 0.00445
O34 -0.00082 -0.00056 0.00014
O35 -0.00591 -0.00163 -0.00059
O36 0.00181 -0.00438 -0.00671
O37 0.09238 -0.21563 -0.08388
O38 -0.00389 0.00423 -0.00962
Na1 0.00007 0.00092 0.00059
Na2 -0.00698 0.00263 0.01444
Na3 0.00586 0.00356 0.00639
Na4 0.00827 -0.01645 -0.00336
Na5 0.00090 -0.00352 -0.00216
Na6 0.00044 -0.00022 0.00106
Hg1 0.00134 -0.00008 -0.00083
Hg2 -0.01631 0.02174 -0.00297
Hg3 0.01069 -0.00662 -0.00129
Hg4 -0.00015 0.00060 0.00218

N3 moved by -0.00036 0.00000 0.01500
H1 -0.00260 0.00083 0.00371
H2 0.00072 0.00044 0.00043
N1 -0.00183 0.01037 0.00832
N2 0.00314 -0.00090 0.00037
N3 0.24612 0.08690 -0.98636
N4 -0.01297 -0.00831 -0.01556
N5 0.00860 -0.00020 -0.00166
N6 0.00768 -0.00288 0.00798
N7 -0.00086 0.00100 0.01383
N8 0.00043 0.00396 0.00574
N9 -0.00703 0.00580 0.00322
N10 -0.00854 -0.00022 -0.00096
N11 -0.00171 0.01066 0.01165
N12 -0.00611 0.00594 -0.01213
O1 -0.00193 0.00447 -0.00426
O2 0.00310 0.00389 -0.00613
O3 0.00730 0.00961 -0.00342
O4 -0.00011 -0.00001 -0.00246
O5 0.00064 -0.00163 0.00091
O6 0.01085 0.00543 -0.01209
O7 0.00567 -0.00496 -0.00599
O8 -0.00372 -0.00757 0.00786
O9 -0.00165 0.00007 0.00364
O10 0.00339 -0.00422 -0.00022
O11 0.00663 0.00264 0.00403
O12 -0.03096 -0.13693 0.35382
O13 -0.00947 -0.04497 0.19184
O14 0.00961 0.00188 0.01270
O15 -0.00354 -0.00237 -0.00791
O16 0.00119 -0.00072 0.00034
O17 0.00026 -0.00246 -0.00807
O18 0.00187 -0.00604 -0.00868
O19 0.00680 0.00393 0.00412
O20 -0.00639 -0.00410 0.00457
O21 0.00343 -0.00157 0.00216
O22 0.00074 0.00477 0.00169
O23 -0.00235 0.00273 -0.00278
O24 -0.01113 0.01261 0.00667
O25 0.00271 0.00202 0.00474
O26 -0.00396 -0.00924 0.00605
O27 -0.00067 0.00630 -0.00468
O28 -0.00520 -0.00199 -0.00411
O29 -0.00047 -0.00417 0.00193
O30 0.00279 -0.01258 -0.00923
O31 -0.00701 -0.02063 -0.00466
O32 0.00606 0.00071 -0.00215
O33 0.00323 -0.00473 0.00263
O34 -0.00109 -0.00180 -0.00311
O35 -0.00085 0.00062 0.00224
O36 0.00135 -0.00477 -0.00866
O37 -0.19177 0.09042 0.40642
O38 -0.00062 0.00085 -0.00166
Na1 -0.00051 0.00018 0.00364
Na2 0.00226 -0.01524 0.01603
Na3 0.01109 -0.00003 0.00956
Na4 0.00094 0.00722 -0.01021
Na5 0.00043 -0.00111 -0.00100
Na6 0.00086 0.00092 0.00310
Hg1 0.00442 0.00266 0.00232
Hg2 -0.03481 0.01644 0.02344
Hg3 -0.00359 -0.00280 -0.00931
Hg4 -0.00087 0.00289 0.00578

N3 moved by 0.00036 0.00000 -0.01500
H1 -0.00131 0.00113 0.00055
H2 0.00320 0.00149 -0.00472
N1 -0.00400 -0.00943 -0.00944
N2 0.00025 0.00274 -0.00533
N3 -0.26827 -0.03138 0.97102
N4 0.00978 0.01021 0.02055
N5 -0.00595 -0.00636 0.01088
N6 -0.00188 0.00371 -0.00685
N7 -0.00052 0.00181 -0.01442
N8 0.00095 -0.00106 -0.00533
N9 0.00447 -0.01249 -0.01256
N10 0.00996 -0.00170 -0.00579
N11 -0.00096 0.00333 0.00084
N12 0.00478 -0.00808 0.01906
O1 -0.00007 -0.00220 0.00513
O2 -0.00369 -0.00659 0.01482
O3 0.00831 0.01604 -0.00106
O4 0.00002 0.00491 0.00200
O5 -0.00951 0.00376 0.00139
O6 0.00932 0.00473 -0.00795
O7 0.01460 -0.00143 -0.01186
O8 0.00141 0.00442 -0.00577
O9 -0.00124 -0.00049 0.00601
O10 0.00240 0.00071 0.00287
O11 -0.00986 -0.00525 -0.00603
O12 0.02502 0.12341 -0.33072
O13 0.02682 0.00745 -0.18564
O14 -0.00939 -0.00256 -0.00912
O15 0.00203 0.00327 0.00391
O16 0.00192 -0.00186 0.00161
O17 0.00025 -0.00014 -0.00044
O18 -0.00047 -0.00256 0.00212
O19 -0.00083 0.00009 0.00462
O20 -0.01391 -0.00225 0.01333
O21 0.00542 0.00375 -0.00450
O22 -0.00019 0.00728 0.01069
O23 0.00386 -0.00179 0.00677
O24 -0.00448 0.01299 -0.00214
O25 -0.00879 0.00216 -0.01351
O26 -0.00067 -0.00337 -0.00169
O27 0.00079 -0.00142 0.00520
O28 -0.00055 -0.00147 0.00150
O29 -0.00096 -0.00449 0.00474
O30 0.00185 0.00008 0.00500
O31 -0.00955 -0.01577 -0.00136
O32 -0.00375 -0.00399 -0.00012
O33 -0.00091 0.00264 -0.00503
O34 -0.00135 -0.00043 0.00557
O35 0.00363 -0.00107 -0.01188
O36 0.00074 0.00697 0.00778
O37 0.20116 -0.09518 -0.41937
O38 0.00029 -0.00149 -0.00199
Na1 -0.00023 0.00109 -0.00407
Na2 -0.00255 0.01502 -0.01950
Na3 -0.01234 0.00074 -0.00840
Na4 -0.00058 -0.00811 0.01340
Na5 0.00031 0.00237 0.00138
Na6 0.00062 -0.00021 -0.00410
Hg1 0.00015 -0.00398 -0.00095
Hg2 0.03603 -0.01232 -0.02222
Hg3 -0.00089 0.00142 0.00808
Hg4 -0.00070 0.00117 -0.00698

N5 moved by 0.01500 0.00000 0.00001
H1 0.00316 0.00201 0.00719
H2 0.00242 0.00110 -0.00271
N1 -0.00272 -0.00048 -0.00725
N2 0.00199 0.00113 -0.00581
N3 -0.00913 0.01777 0.00071
N4 0.00195 0.00127 -0.00253
N5 -0.85824 0.07192 0.36189
N6 -0.00540 -0.00710 -0.00174
N7 -0.00054 -0.00001 0.00101
N8 -0.00069 0.00189 -0.00002
N9 0.00048 -0.00344 -0.00655
N10 0.00376 -0.00825 -0.01178
N11 0.00072 0.00643 0.00059
N12 0.00957 -0.00249 0.00751
O1 0.00066 0.00607 0.00345
O2 -0.00118 -0.00069 0.00329
O3 0.00729 0.01242 -0.00165
O4 0.00069 0.00336 -0.00201
O5 -0.00756 0.00338 0.00320
O6 0.01001 0.00425 -0.00597
O7 0.41068 -0.03598 -0.22292
O8 -0.00317 0.00014 -0.00144
O9 -0.00221 0.00022 0.00703
O10 0.00206 -0.00354 0.00259
O11 -0.00374 -0.00121 -0.00117
O12 0.00114 0.00415 -0.00722
O13 0.00852 -0.02531 -0.00024
O14 -0.00046 -0.00034 0.00362
O15 -0.00034 0.00062 -0.00068
O16 0.00111 -0.00164 0.00186
O17 0.00071 -0.00138 -0.00534
O18 0.00041 -0.00394 -0.00315
O19 0.00503 0.00478 0.00833
O20 -0.01110 -0.00331 0.01071
O21 -0.00080 0.00003 -0.00132
O22 -0.00044 0.00710 0.00962
O23 0.00302 0.00386 0.00509
O24 0.21400 -0.11278 -0.04431
O25 -0.00824 0.00449 -0.00856
O26 0.20080 0.07156 -0.07846
O27 -0.00072 0.00376 -0.00004
O28 0.00295 0.00146 -0.00083
O29 0.00134 -0.00547 0.00307
O30 0.00162 -0.00561 -0.00123
O31 -0.00843 -0.01815 -0.00172
O32 -0.00029 0.00270 0.00669
O33 -0.00805 0.00051 -0.00735
O34 -0.00102 -0.00047 0.00355
O35 -0.00147 0.00013 -0.00217
O36 -0.00211 0.00112 0.00298
O37 -0.00286 0.00282 0.00540
O38 -0.00037 -0.00124 -0.00005
Na1 -0.00128 0.00068 -0.00246
Na2 -0.00135 -0.00066 -0.00195
Na3 -0.00771 0.00353 0.00624
Na4 -0.00389 0.00286 0.00067
Na5 0.01525 -0.00632 -0.00284
Na6 0.00165 -0.00035 -0.00340
Hg1 0.00479 -0.00214 -0.00192
Hg2 0.01046 0.00174 0.00540
Hg3 0.03008 -0.00126 -0.01784
Hg4 -0.00276 0.00228 -0.00507

N5 moved by -0.01500 0.00000 -0.00001
H1 -0.00703 -0.00006 -0.00280
H2 0.00148 0.00082 -0.00155
N1 -0.00300 0.00135 0.00628
N2 0.00136 0.00073 0.00080
N3 0.01193 -0.00395 -0.01334
N4 -0.00544 0.00051 0.00761
N5 0.88850 -0.07613 -0.37895
N6 0.01119 0.00793 0.00293
N7 -0.00083 0.00287 -0.00143
N8 0.00209 0.00092 0.00049
N9 -0.00310 -0.00307 -0.00269
N10 -0.00250 0.00628 0.00495
N11 -0.00340 0.00759 0.01199
N12 -0.01094 0.00054 -0.00076
O1 -0.00265 -0.00378 -0.00259
O2 0.00067 -0.00190 0.00523
O3 0.00830 0.01316 -0.00283
O4 -0.00077 0.00158 0.00155
O5 -0.00121 -0.00128 -0.00089
O6 0.01014 0.00593 -0.01412
O7 -0.42383 0.03355 0.24023
O8 0.00081 -0.00340 0.00372
O9 -0.00069 -0.00063 0.00268
O10 0.00367 0.00008 -0.00001
O11 0.00070 -0.00134 -0.00078
O12 -0.00171 0.00794 -0.00514
O13 0.00800 -0.01098 0.00633
O14 0.00082 -0.00027 -0.00002
O15 -0.00123 0.00027 -0.00339
O16 0.00203 -0.00095 0.00011
O17 -0.00021 -0.00119 -0.00322
O18 0.00100 -0.00471 -0.00350
O19 0.00105 -0.00072 0.00040
O20 -0.00917 -0.00306 0.00715
O21 0.00965 0.00212 -0.00099
O22 0.00101 0.00493 0.00272
O23 -0.00153 -0.00298 -0.00113
O24 -0.22522 0.12573 0.04535
O25 0.00225 -0.00048 -0.00009
O26 -0.20425 -0.07775 0.07759
O27 0.00081 0.00116 0.00048
O28 -0.00869 -0.00494 -0.00181
O29 -0.00269 -0.00316 0.00355
O30 0.00299 -0.00701 -0.00315
O31 -0.00812 -0.01827 -0.00431
O32 0.00266 -0.00593 -0.00896
O33 0.01048 -0.00269 0.00489
O34 -0.00141 -0.00177 -0.00111
O35 0.00446 -0.00054 -0.00760
O36 0.00411 0.00115 -0.00391
O37 -0.01742 0.00739 0.01470
O38 0.00006 0.00060 -0.00355
Na1 0.00053 0.00059 0.00206
Na2 0.00112 0.00006 -0.00123
Na3 0.00628 -0.00290 -0.00525
Na4 0.00422 -0.00350 0.00249
Na5 -0.01473 0.00780 0.00347
Na6 -0.00014 0.00106 0.00243
Hg1 -0.00021 0.00086 0.00324
Hg2 -0.00889 0.00220 -0.00420
Hg3 -0.03449 -0.00016 0.01598
Hg4 0.00115 0.00180 0.00390

N5 moved by 0.00000 0.01500 0.00000
H1 -0.00408 -0.00616 0.00044
H2 0.00210 0.00105 -0.00254
N1 -0.00195 -0.00171 -0.00179
N2 0.00218 0.00035 -0.00345
N3 0.00701 0.00983 -0.00313
N4 0.00442 0.00966 0.00832
N5 0.05447 -0.98079 0.12664
N6 0.00658 0.00138 0.00740
N7 -0.00063 0.00237 -0.00137
N8 -0.00158 -0.01064 -0.00830
N9 -0.00113 -0.00146 -0.00455
N10 -0.00145 0.00490 -0.00042
N11 0.00359 0.00791 -0.00280
N12 -0.00044 0.00358 -0.00417
O1 -0.00190 0.00185 -0.00038
O2 -0.00051 -0.00270 0.00529
O3 0.00757 0.01183 -0.00169
O4 0.00322 0.00856 0.00745
O5 -0.00249 -0.00025 0.00099
O6 0.00918 0.00339 -0.00300
O7 -0.02065 0.17402 -0.00029
O8 -0.00185 -0.00623 0.00621
O9 -0.00181 0.00013 0.00564
O10 0.00265 -0.00037 0.00124
O11 -0.00450 -0.00817 -0.00230
O12 -0.00335 0.00474 -0.00888
O13 0.00809 -0.01895 0.00289
O14 -0.00164 -0.00362 -0.00180
O15 -0.00059 0.00087 -0.00068
O16 0.00102 -0.00079 0.00161
O17 -0.00045 0.00232 0.00012
O18 0.00075 -0.00468 -0.00308
O19 0.00228 0.00021 0.00379
O20 -0.01019 -0.00367 0.00904
O21 0.00347 -0.00014 0.00032
O22 -0.00195 0.00805 0.01057
O23 -0.00025 -0.00066 -0.00287
O24 -0.09551 0.40118 0.01132
O25 -0.00043 -0.00070 -0.00131
O26 0.06276 0.41449 -0.14081
O27 0.00027 0.00143 0.00101
O28 -0.00440 -0.00356 -0.00208
O29 0.00032 0.00121 0.00457
O30 0.00221 -0.00719 -0.00257
O31 -0.00933 -0.01981 -0.00132
O32 0.00071 -0.00019 -0.00850
O33 0.00905 0.00690 0.00209
O34 -0.00175 -0.00191 0.00131
O35 0.00196 -0.00489 -0.00686
O36 0.00043 0.00247 0.00071
O37 -0.01314 0.00391 0.01042
O38 -0.00079 0.00069 -0.00082
Na1 -0.00008 0.00158 -0.00063
Na2 0.00030 -0.00224 -0.00033
Na3 0.00274 0.01711 -0.00903
Na4 -0.00301 0.01518 -0.00520
Na5 -0.00480 0.00067 0.00371
Na6 0.00014 0.00001 -0.00107
Hg1 0.00059 0.00224 0.00004
Hg2 -0.00209 0.00471 -0.00316
Hg3 -0.00291 -0.03995 0.01017
Hg4 0.00156 0.00062 -0.00213

N5 moved by 0.00000 -0.01500 0.00000
H1 0.00019 0.00806 0.00380
H2 0.00181 0.00088 -0.00172
N1 -0.00392 0.00271 0.00075
N2 0.00120 0.00148 -0.00149
N3 -0.00454 0.00438 -0.00956
N4 -0.00742 -0.00770 -0.00367
N5 -0.09362 0.98517 -0.08606
N6 -0.00071 -0.00067 -0.00601
N7 -0.00073 0.00049 0.00095
N8 0.00297 0.01368 0.00875
N9 -0.00150 -0.00505 -0.00468
N10 0.00251 -0.00676 -0.00631
N11 -0.00623 0.00610 0.01526
N12 -0.00108 -0.00552 0.01099
O1 -0.00010 0.00053 0.00118
O2 0.00000 0.00010 0.00323
O3 0.00803 0.01375 -0.00279
O4 -0.00337 -0.00372 -0.00800
O5 -0.00624 0.00232 0.00131
O6 0.01098 0.00677 -0.01698
O7 0.04254 -0.18084 -0.01890
O8 -0.00046 0.00303 -0.00406
O9 -0.00109 -0.00054 0.00404
O10 0.00316 -0.00317 0.00143
O11 0.00123 0.00536 0.00036
O12 0.00294 0.00725 -0.00335
O13 0.00849 -0.01762 0.00311
O14 0.00191 0.00298 0.00552
O15 -0.00092 0.00002 -0.00336
O16 0.00211 -0.00177 0.00033
O17 0.00096 -0.00493 -0.00867
O18 0.00065 -0.00397 -0.00355
O19 0.00377 0.00374 0.00481
O20 -0.01007 -0.00270 0.00881
O21 0.00558 0.00244 -0.00263
O22 0.00250 0.00402 0.00182
O23 0.00174 0.00157 0.00668
O24 0.10481 -0.42104 -0.01295
O25 -0.00553 0.00474 -0.00735
O26 -0.05197 -0.39189 0.12129
O27 -0.00018 0.00350 -0.00055
O28 -0.00138 0.00010 -0.00061
O29 -0.00173 -0.00989 0.00213
O30 0.00241 -0.00544 -0.00181
O31 -0.00722 -0.01662 -0.00468
O32 0.00142 -0.00328 0.00583
O33 -0.00621 -0.00928 -0.00401
O34 -0.00070 -0.00034 0.00112
O35 0.00074 0.00440 -0.00261
O36 0.00163 -0.00026 -0.00164
O37 -0.00695 0.00621 0.00959
O38 0.00047 -0.00132 -0.00280
Na1 -0.00067 -0.00029 0.00026
Na2 -0.00054 0.00165 -0.00288
Na3 -0.00427 -0.01679 0.01035
Na4 0.00319 -0.01558 0.00807
Na5 0.00542 0.00051 -0.00329
Na6 0.00134 0.00068 0.00010
Hg1 0.00404 -0.00354 0.00125
Hg2 0.00356 -0.00043 0.00440
Hg3 -0.00183 0.03891 -0.01152
Hg4 -0.00312 0.00343 0.00100

N5 moved by -0.00036 0.00000 0.01500
H1 -0.00115 0.00088 -0.00170
H2 0.00154 0.00078 -0.00145
N1 -0.00328 0.00197 0.00572
N2 0.00168 0.00049 0.00173
N3 0.00771 0.00483 -0.01251
N4 -0.00549 -0.00142 0.00584
N5 0.40306 0.09313 -0.74140
N6 0.00833 0.00694 0.00169
N7 -0.00082 0.00286 -0.00182
N8 0.00168 -0.00049 0.01026
N9 -0.00330 -0.00331 -0.00254
N10 -0.00150 0.00409 0.00389
N11 -0.00493 0.00717 0.01416
N12 -0.00866 -0.00142 0.00276
O1 -0.00165 -0.00282 -0.00142
O2 0.00050 -0.00177 0.00545
O3 0.00836 0.01332 -0.00306
O4 -0.00154 0.00226 -0.00123
O5 -0.00179 -0.00090 -0.00092
O6 0.01134 0.00654 -0.01533
O7 -0.24446 0.01162 0.32424
O8 0.00074 -0.00152 0.00118
O9 -0.00068 -0.00063 0.00226
O10 0.00361 -0.00078 0.00023
O11 0.00128 -0.00001 -0.00061
O12 -0.00046 0.00637 -0.00284
O13 0.00854 -0.01454 0.00683
O14 0.00078 0.00024 0.00057
O15 -0.00124 0.00023 -0.00388
O16 0.00166 -0.00090 -0.00035
O17 0.00081 -0.00213 -0.00754
O18 0.00086 -0.00455 -0.00335
O19 0.00160 0.00020 0.00071
O20 -0.00899 -0.00298 0.00710
O21 0.00899 0.00215 -0.00144
O22 0.00161 0.00455 0.00144
O23 -0.00088 -0.00221 0.00048
O24 -0.05983 0.03576 0.16576
O25 0.00051 0.00114 -0.00174
O26 -0.07790 -0.14180 0.23273
O27 0.00058 0.00118 0.00047
O28 -0.00692 -0.00379 -0.00168
O29 -0.00207 -0.00222 0.00149
O30 0.00302 -0.00692 -0.00326
O31 -0.00737 -0.01761 -0.00474
O32 0.00212 -0.00608 -0.00516
O33 0.00806 -0.00318 0.00518
O34 -0.00133 -0.00157 -0.00126
O35 0.00302 0.00127 -0.00679
O36 0.00402 0.00111 -0.00359
O37 -0.01436 0.00599 0.01333
O38 -0.00019 0.00041 -0.00424
Na1 0.00005 0.00008 0.00233
Na2 0.00113 0.00066 -0.00017
Na3 0.00407 -0.00810 -0.00256
Na4 0.00344 -0.00670 0.00485
Na5 -0.01000 0.00705 0.00164
Na6 0.00014 0.00103 0.00230
Hg1 0.00102 -0.00012 0.00382
Hg2 -0.00663 0.00085 -0.00419
Hg3 -0.02841 0.01004 0.00738
Hg4 -0.00006 0.00326 0.00499

N5 moved by 0.00036 0.00000 -0.01500
H1 -0.00279 0.00103 0.00584
H2 0.00237 0.00114 -0.00282
N1 -0.00260 -0.00113 -0.00680
N2 0.00171 0.00134 -0.00666
N3 -0.00511 0.00918 0.00007
N4 0.00214 0.00326 -0.00067
N5 -0.37932 -0.11561 0.73819
N6 -0.00250 -0.00588 -0.00064
N7 -0.00054 0.00000 0.00128
N8 -0.00028 0.00331 -0.00971
N9 0.00065 -0.00320 -0.00668
N10 0.00277 -0.00612 -0.01074
N11 0.00234 0.00691 -0.00172
N12 0.00725 -0.00061 0.00411
O1 -0.00036 0.00492 0.00226
O2 -0.00101 -0.00084 0.00315
O3 0.00725 0.01227 -0.00143
O4 0.00140 0.00266 0.00076
O5 -0.00707 0.00305 0.00325
O6 0.00884 0.00358 -0.00461
O7 0.23454 -0.01653 -0.32462
O8 -0.00308 -0.00167 0.00096
O9 -0.00222 0.00022 0.00741
O10 0.00217 -0.00269 0.00243
O11 -0.00437 -0.00262 -0.00138
O12 -0.00011 0.00568 -0.00955
O13 0.00803 -0.02191 -0.00083
O14 -0.00049 -0.00089 0.00296
O15 -0.00023 0.00070 -0.00010
O16 0.00144 -0.00168 0.00230
O17 -0.00029 -0.00046 -0.00101
O18 0.00053 -0.00409 -0.00325
O19 0.00450 0.00388 0.00802
O20 -0.01125 -0.00340 0.01075
O21 -0.00007 0.00003 -0.00090
O22 -0.00108 0.00750 0.01094
O23 0.00241 0.00305 0.00355
O24 0.04505 -0.01061 -0.16058
O25 -0.00655 0.00295 -0.00699
O26 0.08147 0.14409 -0.23425
O27 -0.00048 0.00372 0.00002
O28 0.00112 0.00027 -0.00093
O29 0.00063 -0.00638 0.00517
O30 0.00160 -0.00571 -0.00115
O31 -0.00921 -0.01886 -0.00128
O32 0.00017 0.00285 0.00289
O33 -0.00545 0.00091 -0.00745
O34 -0.00113 -0.00068 0.00369
O35 -0.00007 -0.00168 -0.00300
O36 -0.00196 0.00116 0.00271
O37 -0.00577 0.00418 0.00668
O38 -0.00015 -0.00104 0.00059
Na1 -0.00080 0.00118 -0.00272
Na2 -0.00140 -0.00129 -0.00300
Na3 -0.00554 0.00870 0.00343
Na4 -0.00319 0.00623 -0.00166
Na5 0.01051 -0.00575 -0.00127
Na6 0.00133 -0.00032 -0.00326
Hg1 0.00360 -0.00119 -0.00242
Hg2 0.00816 0.00333 0.00526
Hg3 0.02394 -0.01132 -0.00846
Hg4 -0.00148 0.00084 -0.00612

N7 moved by 0.01500 0.00000 0.00001
H1 -0.00239 0.00085 0.00236
H2 0.00765 0.00036 -0.01045
N1 -0.00355 -0.00004 -0.00034
N2 0.00116 0.00126 -0.00295
N3 0.00197 0.00694 -0.00638
N4 -0.00343 -0.00003 0.00077
N5 0.00147 -0.00322 0.00447
N6 0.01240 0.00301 0.00648
N7 -0.42473 0.14506 0.09250
N8 0.00010 -0.00261 0.00153
N9 -0.00274 -0.00097 -0.00363
N10 0.00102 -0.00155 -0.00420
N11 -0.00111 0.00727 0.00601
N12 0.00055 -0.00024 0.00227
O1 -0.00271 0.00061 -0.00060
O2 0.11973 -0.00992 -0.02632
O3 0.00805 0.01235 -0.00277
O4 0.00000 0.00452 -0.00004
O5 -0.00467 0.00126 0.00144
O6 0.00995 0.00497 -0.00977
O7 0.00994 -0.00311 -0.00893
O8 -0.00143 -0.00208 0.00185
O9 -0.00142 -0.00005 0.00493
O10 0.00357 -0.00245 0.00067
O11 -0.00032 -0.00116 0.00019
O12 -0.00045 0.00673 -0.00645
O13 0.00816 -0.01809 0.00296
O14 0.00048 0.00046 0.00297
O15 -0.00124 0.00015 -0.00223
O16 0.00184 -0.00161 0.00126
O17 0.00034 -0.00050 -0.00437
O18 0.15350 -0.08301 -0.06903
O19 0.00310 0.00228 0.00470
O20 -0.00981 -0.00372 0.00847
O21 0.00386 0.00114 -0.00044
O22 0.00015 0.00608 0.00629
O23 -0.00314 0.00059 -0.00106
O24 -0.00781 0.01288 0.00229
O25 -0.00309 0.00167 -0.00404
O26 -0.00232 -0.00634 0.00227
O27 0.13928 -0.05393 0.01073
O28 -0.00751 -0.00448 -0.00268
O29 0.00119 -0.00203 0.00233
O30 0.00336 -0.00777 -0.00235
O31 -0.00843 -0.01844 -0.00284
O32 0.00107 -0.00128 -0.00049
O33 0.00091 -0.00173 -0.00102
O34 -0.00401 -0.00259 0.00438
O35 0.00241 -0.00042 -0.00411
O36 0.00248 0.00284 -0.00190
O37 -0.01017 0.00509 0.01003
O38 -0.00001 -0.00049 -0.00137
Na1 0.00033 0.00022 -0.00039
Na2 -0.00019 -0.00041 -0.00188
Na3 0.00011 0.00039 0.00096
Na4 0.00007 -0.00034 0.00134
Na5 0.00222 -0.00417 -0.00295
Na6 0.00167 -0.00132 0.00042
Hg1 0.00224 -0.00055 -0.00182
Hg2 0.00294 0.00746 0.00328
Hg3 -0.00257 -0.00059 -0.00169
Hg4 -0.00002 0.00476 -0.00066

N7 moved by -0.01500 0.00000 -0.00001
H1 -0.00149 0.00107 0.00188
H2 -0.00356 0.00158 0.00624
N1 -0.00229 0.00094 -0.00077
N2 0.00225 0.00057 -0.00205
N3 0.00067 0.00707 -0.00608
N4 0.00017 0.00195 0.00421
N5 0.00118 -0.00331 0.00475
N6 -0.00658 -0.00228 -0.00525
N7 0.42303 -0.14454 -0.09313
N8 0.00129 0.00551 -0.00104
N9 0.00004 -0.00554 -0.00554
N10 0.00025 -0.00047 -0.00265
N11 -0.00155 0.00676 0.00652
N12 -0.00186 -0.00179 0.00462
O1 0.00069 0.00173 0.00141
O2 -0.12090 0.00755 0.03431
O3 0.00757 0.01325 -0.00171
O4 -0.00008 0.00035 -0.00043
O5 -0.00415 0.00087 0.00089
O6 0.01023 0.00519 -0.01027
O7 0.01032 -0.00325 -0.00892
O8 -0.00093 -0.00112 0.00033
O9 -0.00149 -0.00035 0.00479
O10 0.00226 -0.00105 0.00195
O11 -0.00288 -0.00145 -0.00221
O12 -0.00002 0.00532 -0.00596
O13 0.00840 -0.01834 0.00305
O14 -0.00018 -0.00112 0.00063
O15 -0.00025 0.00076 -0.00177
O16 0.00125 -0.00095 0.00070
O17 0.00017 -0.00210 -0.00418
O18 -0.14978 0.07601 0.06352
O19 0.00299 0.00180 0.00405
O20 -0.01042 -0.00266 0.00935
O21 0.00499 0.00100 -0.00190
O22 0.00041 0.00597 0.00606
O23 0.00462 0.00037 0.00503
O24 -0.00780 0.01271 0.00220
O25 -0.00300 0.00242 -0.00472
O26 -0.00231 -0.00628 0.00212
O27 -0.14059 0.05972 -0.01083
O28 0.00176 0.00103 0.00002
O29 -0.00262 -0.00663 0.00430
O30 0.00128 -0.00488 -0.00205
O31 -0.00812 -0.01800 -0.00318
O32 0.00131 -0.00193 -0.00172
O33 0.00153 -0.00049 -0.00144
O34 0.00147 0.00036 -0.00197
O35 0.00046 -0.00002 -0.00556
O36 -0.00040 -0.00058 0.00105
O37 -0.01000 0.00506 0.00998
O38 -0.00033 -0.00014 -0.00225
Na1 -0.00111 0.00108 0.00001
Na2 -0.00007 -0.00021 -0.00130
Na3 -0.00160 0.00036 -0.00001
Na4 0.00018 -0.00026 0.00184
Na5 -0.00156 0.00537 0.00331
Na6 -0.00022 0.00197 -0.00134
Hg1 0.00241 -0.00075 0.00318
Hg2 -0.00150 -0.00375 -0.00197
Hg3 -0.00203 -0.00072 0.00040
Hg4 -0.00150 -0.00074 -0.00047

N7 moved by 0.00000 0.01500 0.00000
H1 -0.00169 0.00345 0.00402
H2 -0.01908 -0.01400 0.02802
N1 -0.00821 0.01751 0.00693
N2 0.00372 0.00011 -0.00603
N3 0.00206 0.00671 -0.00658
N4 -0.00001 0.00217 0.00108
N5 -0.00011 -0.00231 0.00599
N6 -0.00708 -0.00873 -0.00140
N7 0.14544 -1.16963 -0.04125
N8 0.00473 0.02209 -0.00216
N9 -0.00175 -0.01538 -0.00270
N10 -0.00064 0.00008 -0.00237
N11 -0.00140 0.00469 0.00377
N12 0.00008 -0.00140 0.00308
O1 0.00545 0.00454 -0.00123
O2 -0.00604 0.19355 -0.02313
O3 0.00980 0.01876 0.00182
O4 0.00088 -0.01112 -0.00221
O5 -0.00361 0.00038 0.00081
O6 0.00998 0.00549 -0.00944
O7 0.01133 -0.00381 -0.01003
O8 -0.00119 -0.00153 0.00068
O9 -0.00287 -0.00085 0.00774
O10 0.00618 -0.01043 0.00215
O11 -0.00280 -0.00215 -0.00234
O12 0.00094 0.00649 -0.00709
O13 0.00813 -0.01855 0.00352
O14 -0.00013 -0.00070 0.00165
O15 -0.00012 -0.00234 -0.00465
O16 0.00058 0.00005 0.00127
O17 -0.00016 -0.00612 -0.00504
O18 -0.07744 0.44864 0.19636
O19 0.00321 0.00163 0.00402
O20 -0.00885 -0.00053 0.00739
O21 0.00399 0.00152 -0.00093
O22 0.00037 0.00641 0.00823
O23 0.00772 0.00283 0.00187
O24 -0.00700 0.01171 0.00176
O25 -0.00347 0.00288 -0.00454
O26 -0.00204 -0.00655 0.00166
O27 -0.05217 0.50336 -0.11773
O28 0.00158 0.00524 0.00150
O29 -0.00607 -0.01442 0.00804
O30 -0.00062 -0.00024 -0.00140
O31 -0.00758 -0.01670 -0.00267
O32 0.00144 -0.00238 -0.00211
O33 0.00231 -0.00520 -0.00145
O34 0.01451 0.01326 -0.01507
O35 0.00134 -0.00055 -0.00401
O36 0.00084 -0.01100 -0.00274
O37 -0.01026 0.00511 0.00980
O38 -0.00031 -0.00053 -0.00008
Na1 -0.00293 0.00146 0.00052
Na2 -0.00017 0.00026 -0.00149
Na3 -0.00135 0.00009 0.00002
Na4 0.00016 -0.00068 0.00181
Na5 -0.00779 0.00916 0.01690
Na6 -0.00757 0.01021 -0.01106
Hg1 0.00360 -0.00131 0.00402
Hg2 0.00156 0.02226 -0.03340
Hg3 -0.00228 -0.00034 0.00002
Hg4 0.00286 -0.00264 -0.01012

N7 moved by 0.00000 -0.01500 0.00000
H1 -0.00222 -0.00156 0.00018
H2 0.02310 0.01604 -0.03242
N1 0.00269 -0.01673 -0.00799
N2 -0.00038 0.00175 0.00112
N3 0.00060 0.00725 -0.00583
N4 -0.00334 -0.00029 0.00403
N5 0.00277 -0.00421 0.00320
N6 0.01291 0.00972 0.00238
N7 -0.14521 1.20302 -0.01117
N8 -0.00340 -0.01932 0.00276
N9 -0.00078 0.00896 -0.00648
N10 0.00193 -0.00209 -0.00448
N11 -0.00125 0.00936 0.00878
N12 -0.00138 -0.00064 0.00381
O1 -0.00750 -0.00237 0.00217
O2 0.00556 -0.19635 0.02975
O3 0.00576 0.00674 -0.00638
O4 -0.00094 0.01603 0.00173
O5 -0.00522 0.00177 0.00151
O6 0.01020 0.00467 -0.01061
O7 0.00890 -0.00255 -0.00781
O8 -0.00118 -0.00167 0.00150
O9 0.00000 0.00043 0.00190
O10 -0.00058 0.00708 0.00047
O11 -0.00036 -0.00041 0.00032
O12 -0.00142 0.00561 -0.00535
O13 0.00842 -0.01785 0.00248
O14 0.00044 0.00003 0.00191
O15 -0.00144 0.00328 0.00062
O16 0.00255 -0.00265 0.00068
O17 0.00069 0.00349 -0.00355
O18 0.06663 -0.42140 -0.17222
O19 0.00288 0.00245 0.00471
O20 -0.01143 -0.00584 0.01048
O21 0.00485 0.00061 -0.00141
O22 0.00020 0.00563 0.00411
O23 -0.00620 -0.00201 0.00219
O24 -0.00861 0.01389 0.00274
O25 -0.00263 0.00120 -0.00422
O26 -0.00259 -0.00609 0.00274
O27 0.06238 -0.56489 0.14216
O28 -0.00738 -0.00872 -0.00408
O29 0.00476 0.00589 -0.00149
O30 0.00523 -0.01240 -0.00302
O31 -0.00898 -0.01975 -0.00337
O32 0.00094 -0.00083 -0.00009
O33 0.00010 0.00318 -0.00096
O34 -0.01715 -0.01553 0.01774
O35 0.00155 0.00016 -0.00576
O36 0.00111 0.01333 0.00197
O37 -0.00990 0.00506 0.01018
O38 -0.00001 -0.00011 -0.00358
Na1 0.00219 -0.00021 -0.00093
Na2 -0.00009 -0.00088 -0.00167
Na3 -0.00013 0.00058 0.00093
Na4 0.00010 0.00009 0.00139
Na5 0.00882 -0.00803 -0.01689
Na6 0.00925 -0.00965 0.01026
Hg1 0.00099 0.00001 -0.00264
Hg2 -0.00002 -0.01807 0.03389
Hg3 -0.00234 -0.00098 -0.00133
Hg4 -0.00443 0.00676 0.00893

N7 moved by -0.00036 0.00000 0.01500
H1 0.00076 -0.00046 -0.00284
H2 -0.01284 0.00415 0.02134
N1 0.00411 -0.00807 -0.00709
N2 0.00395 -0.00124 0.00662
N3 0.00117 -0.00178 0.00789
N4 0.00583 0.00631 0.01551
N5 0.00253 -0.00443 0.00312
N6 -0.00298 0.00508 -0.01647
N7 0.10299 -0.03075 -0.95731
N8 0.00196 0.00396 -0.00276
N9 -0.00145 0.00529 0.00533
N10 -0.00187 0.00255 0.00244
N11 -0.00325 0.00674 0.01173
N12 -0.00354 -0.00703 0.01388
O1 -0.00168 -0.00361 0.00768
O2 -0.02880 -0.00136 0.35561
O3 0.00504 0.00997 -0.00751
O4 0.00117 0.00135 0.00214
O5 -0.00268 -0.00017 -0.00084
O6 0.01152 0.00585 -0.01322
O7 0.00981 -0.00264 -0.00702
O8 -0.00002 0.00173 -0.00537
O9 -0.00020 -0.00014 -0.00007
O10 0.00025 0.00396 0.00418
O11 -0.00814 -0.00275 -0.00851
O12 0.00703 0.01152 -0.01782
O13 0.00775 -0.01466 -0.00014
O14 -0.00226 -0.00536 -0.00798
O15 0.00037 0.00411 0.00288
O16 -0.00003 0.00051 -0.00168
O17 0.00079 -0.00093 -0.00197
O18 -0.06975 0.19557 0.35825
O19 0.00252 0.00048 0.00169
O20 -0.00981 -0.00414 0.00400
O21 0.00662 0.00110 -0.00470
O22 0.00142 0.00559 0.00265
O23 0.00934 -0.00352 0.01244
O24 -0.00830 0.01387 0.00272
O25 -0.00432 0.00337 -0.00978
O26 -0.00301 -0.00635 0.00182
O27 0.00393 -0.11856 0.22138
O28 0.00265 0.00104 0.00432
O29 -0.00122 -0.00507 0.00672
O30 0.00389 -0.01012 -0.00589
O31 -0.00746 -0.01750 -0.00507
O32 0.00218 -0.00359 -0.00567
O33 0.00317 0.00145 0.00047
O34 0.00727 0.00133 -0.01324
O35 -0.00056 0.00074 -0.01212
O36 0.00371 0.00787 0.01249
O37 -0.00808 0.00538 0.00204
O38 -0.00158 0.00163 -0.00814
Na1 -0.00302 0.00270 0.00001
Na2 0.00044 -0.00052 0.00182
Na3 -0.00162 -0.00072 -0.00345
Na4 0.00005 0.00158 0.00421
Na5 -0.00398 0.01149 -0.00654
Na6 0.00517 -0.00654 0.00347
Hg1 0.00068 0.00016 0.01757
Hg2 -0.01756 -0.05852 0.00557
Hg3 -0.00064 -0.00187 0.00686
Hg4 -0.00942 -0.00604 0.00238

N7 moved by 0.00036 0.00000 -0.01500
H1 -0.00467 0.00239 0.00711
H2 0.01641 -0.00215 -0.02534
N1 -0.01000 0.00901 0.00586
N2 -0.00055 0.00307 -0.01162
N3 0.00146 0.01584 -0.02037
N4 -0.00916 -0.00442 -0.01052
N5 0.00009 -0.00211 0.00615
N6 0.00874 -0.00426 0.01765
N7 -0.10425 0.00627 0.99656
N8 -0.00063 -0.00111 0.00304
N9 -0.00100 -0.01165 -0.01458
N10 0.00313 -0.00456 -0.00928
N11 0.00059 0.00723 0.00074
N12 0.00222 0.00503 -0.00708
O1 -0.00031 0.00588 -0.00680
O2 0.03506 0.00790 -0.40345
O3 0.01043 0.01552 0.00295
O4 -0.00129 0.00358 -0.00254
O5 -0.00613 0.00229 0.00316
O6 0.00865 0.00432 -0.00680
O7 0.01046 -0.00373 -0.01086
O8 -0.00234 -0.00496 0.00757
O9 -0.00270 -0.00025 0.00978
O10 0.00557 -0.00744 -0.00152
O11 0.00500 0.00015 0.00652
O12 -0.00754 0.00054 0.00541
O13 0.00882 -0.02179 0.00614
O14 0.00257 0.00471 0.01158
O15 -0.00185 -0.00323 -0.00679
O16 0.00314 -0.00306 0.00365
O17 -0.00026 -0.00164 -0.00646
O18 0.06397 -0.18056 -0.34948
O19 0.00358 0.00360 0.00706
O20 -0.01049 -0.00225 0.01391
O21 0.00222 0.00107 0.00241
O22 -0.00087 0.00648 0.00975
O23 -0.00789 0.00447 -0.00856
O24 -0.00731 0.01173 0.00175
O25 -0.00177 0.00073 0.00108
O26 -0.00160 -0.00625 0.00255
O27 -0.00351 0.11734 -0.21963
O28 -0.00843 -0.00449 -0.00691
O29 -0.00021 -0.00359 -0.00007
O30 0.00071 -0.00250 0.00151
O31 -0.00909 -0.01890 -0.00094
O32 0.00020 0.00036 0.00345
O33 -0.00088 -0.00328 -0.00312
O34 -0.00961 -0.00351 0.01568
O35 0.00348 -0.00119 0.00244
O36 -0.00158 -0.00565 -0.01336
O37 -0.01208 0.00475 0.01795
O38 0.00125 -0.00226 0.00451
Na1 0.00227 -0.00140 -0.00048
Na2 -0.00068 -0.00008 -0.00501
Na3 0.00014 0.00144 0.00447
Na4 0.00021 -0.00219 -0.00102
Na5 0.00490 -0.01052 0.00699
Na6 -0.00363 0.00717 -0.00452
Hg1 0.00392 -0.00146 -0.01616
Hg2 0.01928 0.06307 -0.00436
Hg3 -0.00397 0.00055 -0.00807
Hg4 0.00780 0.00996 -0.00370

N10 moved by 0.01500 0.00000 0.00001
H1 -0.00202 0.00066 0.00102
H2 0.00441 0.00041 -0.00373
N1 0.00131 0.00124 0.00299
N2 0.01184 0.00852 0.00068
N3 0.00872 0.00236 -0.01523
N4 0.00045 0.00159 0.01481
N5 0.00450 -0.00524 0.00252
N6 0.00146 -0.00054 -0.00024
N7 -0.00029 0.00013 -0.00274
N8 0.00190 0.00070 -0.00269
N9 0.00895 -0.00365 -0.01236
N10 -1.17760 0.03699 -0.10255
N11 -0.00029 -0.00079 0.00082
N12 -0.00452 -0.00579 0.01167
O1 -0.00003 0.00161 0.00099
O2 -0.00065 -0.00159 0.00601
O3 0.00414 0.01089 -0.00018
O4 0.00053 0.00346 0.00061
O5 0.55437 -0.08443 -0.07005
O6 0.00838 0.00664 -0.00889
O7 0.00760 -0.00245 -0.00723
O8 -0.00132 0.00362 -0.00469
O9 -0.00342 -0.00369 -0.00002
O10 0.00004 -0.00072 0.00046
O11 -0.00253 -0.00301 -0.00626
O12 -0.00239 0.00486 -0.00042
O13 0.00441 -0.01540 0.00412
O14 0.00374 0.00235 -0.01031
O15 -0.00286 0.00029 -0.00515
O16 -0.00028 -0.00037 -0.00058
O17 0.00247 -0.00050 -0.00289
O18 -0.00040 -0.00366 -0.00164
O19 0.41420 0.10340 0.18430
O20 -0.01838 -0.00426 0.01320
O21 0.00728 0.00380 -0.00220
O22 -0.00072 0.01404 0.00588
O23 0.00140 0.00069 0.00278
O24 -0.01174 0.01322 0.00689
O25 -0.00436 0.00416 -0.00796
O26 -0.00528 -0.00483 0.00507
O27 -0.00033 0.00276 0.00091
O28 -0.00119 -0.00180 -0.00042
O29 -0.00144 -0.00418 0.00417
O30 -0.00560 -0.00447 -0.00010
O31 -0.00464 -0.01590 -0.00121
O32 0.20238 -0.03267 -0.01786
O33 0.00277 -0.00083 -0.00206
O34 0.00640 0.00767 0.01301
O35 0.00362 -0.00035 -0.01125
O36 0.00011 -0.00002 -0.00168
O37 -0.01593 0.00603 0.01681
O38 0.00124 -0.00234 -0.00761
Na1 -0.00673 0.00472 0.00826
Na2 0.02401 -0.00534 -0.00417
Na3 -0.00175 0.00157 0.00019
Na4 0.00002 -0.00041 0.00031
Na5 0.00092 -0.00043 0.00024
Na6 0.00298 -0.00039 -0.00060
Hg1 0.01273 -0.04379 -0.00163
Hg2 0.00340 0.00446 0.00053
Hg3 -0.02682 0.00407 0.00812
Hg4 -0.00919 -0.00305 -0.00079

N10 moved by -0.01500 0.00000 -0.00001
H1 -0.00187 0.00125 0.00322
H2 -0.00049 0.00151 -0.00059
N1 -0.00713 -0.00041 -0.00416
N2 -0.00858 -0.00637 -0.00574
N3 -0.00616 0.01168 0.00291
N4 -0.00386 0.00020 -0.00988
N5 -0.00176 -0.00129 0.00664
N6 0.00429 0.00141 0.00130
N7 -0.00106 0.00271 0.00224
N8 -0.00052 0.00216 0.00302
N9 -0.01157 -0.00301 0.00307
N10 1.14406 -0.00679 0.13445
N11 -0.00232 0.01489 0.01167
N12 0.00317 0.00378 -0.00478
O1 -0.00197 0.00064 -0.00010
O2 0.00013 -0.00100 0.00256
O3 0.01149 0.01474 -0.00430
O4 -0.00063 0.00147 -0.00104
O5 -0.49322 0.06819 0.05994
O6 0.01176 0.00345 -0.01114
O7 0.01258 -0.00391 -0.01059
O8 -0.00097 -0.00690 0.00688
O9 0.00059 0.00318 0.00958
O10 0.00572 -0.00277 0.00219
O11 -0.00055 0.00040 0.00428
O12 0.00187 0.00723 -0.01206
O13 0.01218 -0.02105 0.00184
O14 -0.00349 -0.00295 0.01407
O15 0.00137 0.00063 0.00118
O16 0.00353 -0.00219 0.00255
O17 -0.00195 -0.00211 -0.00558
O18 0.00180 -0.00496 -0.00496
O19 -0.44156 -0.11517 -0.20363
O20 -0.00188 -0.00208 0.00469
O21 0.00160 -0.00163 -0.00013
O22 0.00123 -0.00206 0.00651
O23 0.00013 0.00023 0.00125
O24 -0.00393 0.01237 -0.00231
O25 -0.00170 -0.00008 -0.00076
O26 0.00060 -0.00777 -0.00060
O27 0.00042 0.00217 -0.00044
O28 -0.00456 -0.00167 -0.00219
O29 0.00003 -0.00448 0.00250
O30 0.01032 -0.00802 -0.00426
O31 -0.01196 -0.02058 -0.00482
O32 -0.20111 0.03120 0.01737
O33 -0.00024 -0.00143 -0.00024
O34 -0.00895 -0.00987 -0.01074
O35 -0.00074 -0.00004 0.00160
O36 0.00189 0.00230 0.00084
O37 -0.00418 0.00415 0.00306
O38 -0.00147 0.00152 0.00394
Na1 0.00594 -0.00351 -0.00893
Na2 -0.02471 0.00490 0.00108
Na3 0.00028 -0.00085 0.00078
Na4 0.00026 -0.00022 0.00290
Na5 -0.00017 0.00168 0.00016
Na6 -0.00148 0.00111 -0.00042
Hg1 -0.00810 0.04253 0.00315
Hg2 -0.00188 -0.00033 0.00063
Hg3 0.02188 -0.00532 -0.00919
Hg4 0.00760 0.00714 -0.00046

N10 moved by 0.00000 0.01500 0.00000
H1 -0.00280 0.00160 0.00414
H2 0.00135 0.00070 -0.00124
N1 0.00060 0.00187 0.00407
N2 0.00704 -0.00210 -0.01304
N3 0.00160 0.00405 -0.00548
N4 -0.00846 -0.00424 -0.00689
N5 -0.00592 0.00250 0.00954
N6 0.00499 0.00080 0.00276
N7 -0.00122 0.00250 0.00331
N8 -0.00010 0.00106 0.00624
N9 0.00020 0.00133 -0.00417
N10 0.02666 -0.62260 -0.31098
N11 0.00224 0.01482 -0.00073
N12 0.00413 0.00207 -0.00075
O1 -0.00155 0.00120 -0.00050
O2 -0.00021 -0.00110 0.00213
O3 0.00706 0.00985 -0.00163
O4 0.00013 0.00249 -0.00193
O5 -0.09279 0.17523 0.04615
O6 0.00780 0.00149 -0.00503
O7 0.01516 -0.00464 -0.01241
O8 -0.00199 -0.00369 0.00474
O9 -0.00400 0.00340 0.01313
O10 0.00074 -0.00084 -0.00057
O11 0.00209 0.00530 0.00105
O12 -0.00085 0.00657 -0.00651
O13 0.00774 -0.01607 0.00346
O14 0.00241 0.00199 0.00712
O15 -0.00299 0.00012 -0.00547
O16 -0.00180 -0.00360 0.00397
O17 0.00054 -0.00047 -0.00826
O18 0.00132 -0.00517 -0.00519
O19 0.10101 0.19641 0.10538
O20 -0.01126 -0.00418 0.00892
O21 0.00096 -0.00156 -0.00066
O22 -0.00028 0.00679 0.00850
O23 -0.00018 0.00043 0.00038
O24 -0.00320 0.00971 -0.00477
O25 -0.00345 0.00101 -0.00334
O26 0.00045 -0.00765 -0.00006
O27 0.00026 0.00243 -0.00079
O28 -0.00397 -0.00250 -0.00248
O29 0.00019 -0.00283 -0.00025
O30 0.00088 -0.00852 -0.00262
O31 -0.00973 -0.02107 -0.00148
O32 -0.05076 0.22454 0.14124
O33 -0.00062 -0.00128 -0.00347
O34 -0.00011 -0.00613 0.00019
O35 0.00134 0.00008 -0.00167
O36 0.00043 -0.00008 -0.00283
O37 -0.00846 0.00744 0.01121
O38 -0.00323 -0.00014 0.00562
Na1 0.00156 0.00408 0.01042
Na2 -0.00168 -0.00590 -0.00815
Na3 -0.00085 -0.00075 0.00224
Na4 -0.00001 0.00151 0.00036
Na5 0.00004 0.00154 0.00156
Na6 0.00093 0.00049 -0.00052
Hg1 -0.00879 0.01405 -0.00336
Hg2 0.00191 -0.00073 0.00336
Hg3 0.02638 0.01149 0.01817
Hg4 0.00112 0.00491 -0.00213

N10 moved by 0.00000 -0.01500 0.00000
H1 -0.00110 0.00032 0.00012
H2 0.00258 0.00126 -0.00303
N1 -0.00636 -0.00099 -0.00514
N2 -0.00339 0.00382 0.00805
N3 0.00101 0.01002 -0.00698
N4 0.00533 0.00627 0.01214
N5 0.00863 -0.00915 -0.00033
N6 0.00076 0.00005 -0.00169
N7 -0.00014 0.00034 -0.00379
N8 0.00146 0.00181 -0.00579
N9 -0.00284 -0.00777 -0.00505
N10 -0.01722 0.60808 0.29190
N11 -0.00491 -0.00077 0.01311
N12 -0.00545 -0.00413 0.00769
O1 -0.00044 0.00106 0.00140
O2 -0.00031 -0.00149 0.00642
O3 0.00852 0.01569 -0.00285
O4 -0.00022 0.00243 0.00148
O5 0.08647 -0.17158 -0.04519
O6 0.01242 0.00861 -0.01493
O7 0.00505 -0.00170 -0.00544
O8 -0.00037 0.00051 -0.00260
O9 0.00105 -0.00375 -0.00341
O10 0.00500 -0.00263 0.00318
O11 -0.00532 -0.00804 -0.00304
O12 0.00031 0.00547 -0.00588
O13 0.00885 -0.02039 0.00255
O14 -0.00218 -0.00273 -0.00366
O15 0.00146 0.00079 0.00143
O16 0.00476 0.00113 -0.00198
O17 -0.00002 -0.00210 -0.00029
O18 0.00007 -0.00347 -0.00142
O19 -0.10039 -0.19163 -0.10234
O20 -0.00896 -0.00221 0.00896
O21 0.00789 0.00373 -0.00168
O22 0.00082 0.00529 0.00392
O23 0.00171 0.00048 0.00365
O24 -0.01246 0.01592 0.00938
O25 -0.00265 0.00309 -0.00544
O26 -0.00509 -0.00490 0.00446
O27 -0.00017 0.00249 0.00125
O28 -0.00176 -0.00097 -0.00012
O29 -0.00159 -0.00580 0.00686
O30 0.00373 -0.00417 -0.00177
O31 -0.00682 -0.01531 -0.00453
O32 0.04786 -0.21731 -0.12427
O33 0.00313 -0.00096 0.00112
O34 -0.00237 0.00393 0.00236
O35 0.00154 -0.00050 -0.00812
O36 0.00155 0.00232 0.00195
O37 -0.01168 0.00270 0.00878
O38 0.00292 -0.00042 -0.00935
Na1 -0.00232 -0.00271 -0.01092
Na2 0.00133 0.00523 0.00495
Na3 -0.00064 0.00148 -0.00125
Na4 0.00025 -0.00212 0.00287
Na5 0.00071 -0.00030 -0.00115
Na6 0.00055 0.00020 -0.00049
Hg1 0.01365 -0.01548 0.00464
Hg2 -0.00033 0.00486 -0.00216
Hg3 -0.03118 -0.01300 -0.01941
Hg4 -0.00269 -0.00093 0.00086

N10 moved by -0.00036 0.00000 0.01500
H1 -0.00338 0.00177 0.00507
H2 0.00103 0.00031 -0.00078
N1 0.00171 0.00213 0.00572
N2 0.00010 -0.00085 -0.01677
N3 0.00094 0.00351 -0.00357
N4 -0.00930 -0.00762 0.00174
N5 -0.00715 -0.00012 0.01177
N6 0.00594 0.00025 0.00438
N7 -0.00147 0.00250 0.00568
N8 -0.00052 0.00181 0.01070
N9 0.00255 0.00437 -0.00498
N10 -0.07687 -0.30996 -0.81855
N11 0.00615 0.01213 -0.00902
N12 0.00766 0.00335 -0.00263
O1 -0.00188 0.00172 -0.00134
O2 -0.00019 -0.00071 0.00059
O3 0.00643 0.00829 -0.00089
O4 0.00019 0.00164 -0.00326
O5 -0.06861 0.04180 0.18109
O6 0.00708 -0.00037 -0.00014
O7 0.01591 -0.00428 -0.01384
O8 -0.00279 -0.00496 0.00686
O9 -0.00366 0.00283 0.01462
O10 0.00020 -0.00063 -0.00119
O11 0.00106 0.00565 -0.00045
O12 -0.00095 0.00681 -0.00724
O13 0.00793 -0.01634 0.00319
O14 0.00032 0.00063 0.00855
O15 -0.00372 -0.00001 -0.00613
O16 -0.00158 -0.00558 0.00611
O17 0.00079 -0.00055 -0.01071
O18 0.00163 -0.00550 -0.00618
O19 0.17348 0.10581 0.30106
O20 -0.01307 -0.00491 0.00870
O21 -0.00132 -0.00266 -0.00035
O22 -0.00145 0.00925 0.01102
O23 -0.00075 0.00065 -0.00071
O24 -0.00292 0.01014 -0.00320
O25 -0.00408 0.00066 -0.00299
O26 0.00173 -0.00668 -0.00193
O27 0.00032 0.00288 -0.00154
O28 -0.00439 -0.00267 -0.00322
O29 0.00082 -0.00190 -0.00273
O30 0.00016 -0.00934 -0.00336
O31 -0.00991 -0.02070 -0.00006
O32 -0.05515 0.14429 0.29517
O33 0.00003 -0.00145 -0.00390
O34 0.00000 -0.00744 -0.00083
O35 0.00275 0.00063 -0.00324
O36 0.00018 -0.00049 -0.00377
O37 -0.00808 0.00809 0.01194
O38 -0.00341 -0.00289 0.00974
Na1 0.00314 0.00623 0.01629
Na2 0.00063 -0.00707 -0.01170
Na3 -0.00103 -0.00070 0.00352
Na4 -0.00094 0.00123 -0.00002
Na5 0.00006 0.00174 0.00221
Na6 0.00130 0.00070 -0.00028
Hg1 -0.00115 0.01267 -0.00777
Hg2 0.00251 -0.00089 0.00574
Hg3 0.03391 0.01735 0.02904
Hg4 0.00108 0.00341 -0.00122

N10 moved by 0.00036 0.00000 -0.01500
H1 -0.00050 0.00015 -0.00082
H2 0.00288 0.00159 -0.00349
N1 -0.00753 -0.00131 -0.00687
N2 0.00328 0.00278 0.01191
N3 0.00161 0.01055 -0.00882
N4 0.00593 0.00936 0.00321
N5 0.00974 -0.00611 -0.00258
N6 -0.00019 0.00060 -0.00329
N7 0.00010 0.00034 -0.00613
N8 0.00190 0.00104 -0.01034
N9 -0.00522 -0.01080 -0.00419
N10 0.10410 0.29441 0.79403
N11 -0.00878 0.00200 0.02156
N12 -0.00897 -0.00532 0.00943
O1 -0.00011 0.00053 0.00222
O2 -0.00032 -0.00187 0.00795
O3 0.00918 0.01728 -0.00361
O4 -0.00029 0.00327 0.00282
O5 0.06102 -0.04102 -0.17783
O6 0.01310 0.01047 -0.01988
O7 0.00437 -0.00215 -0.00401
O8 0.00044 0.00170 -0.00464
O9 0.00076 -0.00331 -0.00498
O10 0.00558 -0.00285 0.00383
O11 -0.00416 -0.00820 -0.00150
O12 0.00040 0.00524 -0.00517
O13 0.00867 -0.02011 0.00283
O14 -0.00005 -0.00128 -0.00480
O15 0.00224 0.00094 0.00217
O16 0.00468 0.00299 -0.00414
O17 -0.00028 -0.00209 0.00223
O18 -0.00023 -0.00314 -0.00045
O19 -0.18647 -0.11248 -0.30227
O20 -0.00714 -0.00147 0.00911
O21 0.01017 0.00483 -0.00196
O22 0.00200 0.00275 0.00131
O23 0.00227 0.00026 0.00473
O24 -0.01267 0.01529 0.00759
O25 -0.00198 0.00339 -0.00571
O26 -0.00641 -0.00601 0.00642
O27 -0.00023 0.00204 0.00200
O28 -0.00135 -0.00079 0.00061
O29 -0.00224 -0.00677 0.00940
O30 0.00451 -0.00332 -0.00108
O31 -0.00666 -0.01578 -0.00597
O32 0.04941 -0.12248 -0.27085
O33 0.00243 -0.00082 0.00159
O34 -0.00252 0.00524 0.00313
O35 0.00012 -0.00103 -0.00639
O36 0.00183 0.00277 0.00291
O37 -0.01199 0.00210 0.00803
O38 0.00314 0.00232 -0.01344
Na1 -0.00398 -0.00517 -0.01699
Na2 -0.00109 0.00646 0.00848
Na3 -0.00046 0.00138 -0.00254
Na4 0.00120 -0.00185 0.00318
Na5 0.00069 -0.00046 -0.00181
Na6 0.00019 0.00002 -0.00069
Hg1 0.00572 -0.01361 0.00919
Hg2 -0.00095 0.00498 -0.00457
Hg3 -0.03821 -0.01819 -0.03014
Hg4 -0.00266 0.00073 0.00010

O1 moved by 0.01500 0.00000 0.00001
H1 -0.00277 0.00107 0.00321
H2 0.00066 0.00111 -0.00085
N1 0.00013 -0.00317 -0.00070
N2 0.00014 0.00184 -0.00257
N3 0.00166 0.00748 -0.00719
N4 -0.00237 0.00053 0.00202
N5 0.00296 -0.00417 0.00402
N6 0.19078 0.07056 -0.00765
N7 -0.00238 0.00783 -0.00088
N8 0.00214 0.00158 0.00293
N9 -0.00440 -0.00267 -0.00173
N10 0.00160 -0.00157 -0.00430
N11 -0.00148 0.00777 0.00651
N12 -0.00154 -0.00044 0.00257
O1 -0.19533 -0.12161 -0.00017
O2 -0.00002 -0.00254 0.00517
O3 0.00904 0.01261 -0.00316
O4 -0.00084 0.00152 -0.00186
O5 -0.00503 0.00159 0.00153
O6 0.01040 0.00493 -0.00984
O7 0.00898 -0.00289 -0.00813
O8 -0.00117 -0.00184 0.00150
O9 -0.00061 -0.00028 0.00442
O10 0.00288 0.00225 0.00072
O11 -0.00132 -0.00122 -0.00077
O12 -0.00019 0.00548 -0.00532
O13 0.00845 -0.01871 0.00334
O14 0.00022 -0.00012 0.00225
O15 -0.00155 0.00119 -0.00221
O16 0.00246 -0.00210 0.00171
O17 0.00223 -0.00725 -0.00659
O18 0.00189 -0.00666 -0.00493
O19 0.00284 0.00219 0.00474
O20 -0.00861 -0.00549 0.00569
O21 0.00489 0.00111 -0.00107
O22 -0.00227 0.00583 0.00511
O23 -0.03585 -0.04937 0.05190
O24 -0.00868 0.01375 0.00224
O25 -0.00245 0.00181 -0.00362
O26 -0.00277 -0.00611 0.00260
O27 0.00369 -0.00119 0.00151
O28 0.00458 0.09908 -0.03789
O29 0.00431 -0.00683 0.00125
O30 0.00388 -0.00746 -0.00330
O31 -0.00882 -0.01865 -0.00297
O32 0.00096 -0.00121 -0.00048
O33 0.00193 -0.00117 -0.00164
O34 0.00318 0.00203 0.00541
O35 0.00150 -0.00017 -0.00464
O36 -0.00058 0.00288 0.00062
O37 -0.01032 0.00502 0.01038
O38 0.00021 -0.00061 -0.00151
Na1 0.00124 -0.00027 -0.00247
Na2 -0.00003 -0.00017 -0.00160
Na3 0.00129 0.00053 0.00321
Na4 0.00034 -0.00035 0.00094
Na5 -0.00250 -0.00054 -0.00351
Na6 0.01054 0.00193 -0.00668
Hg1 0.00069 -0.00074 -0.00163
Hg2 -0.00025 0.00257 0.00039
Hg3 -0.00233 -0.00087 -0.00102
Hg4 0.01376 0.01035 0.00501

O1 moved by -0.01500 0.00000 -0.00001
H1 -0.00114 0.00086 0.00107
H2 0.00325 0.00082 -0.00340
N1 -0.00585 0.00409 -0.00025
N2 0.00326 0.00000 -0.00247
N3 0.00101 0.00657 -0.00535
N4 -0.00099 0.00133 0.00293
N5 -0.00036 -0.00236 0.00524
N6 -0.18598 -0.07099 0.01032
N7 0.00102 -0.00510 0.00056
N8 -0.00074 0.00130 -0.00245
N9 0.00182 -0.00387 -0.00756
N10 -0.00033 -0.00047 -0.00258
N11 -0.00115 0.00621 0.00593
N12 0.00024 -0.00156 0.00426
O1 0.19373 0.12362 -0.00156
O2 -0.00047 -0.00003 0.00329
O3 0.00653 0.01297 -0.00130
O4 0.00073 0.00336 0.00137
O5 -0.00379 0.00055 0.00081
O6 0.00975 0.00524 -0.01016
O7 0.01129 -0.00346 -0.00976
O8 -0.00121 -0.00138 0.00072
O9 -0.00231 -0.00012 0.00531
O10 0.00284 -0.00578 0.00187
O11 -0.00181 -0.00137 -0.00119
O12 -0.00035 0.00654 -0.00702
O13 0.00812 -0.01775 0.00270
O14 0.00011 -0.00051 0.00139
O15 -0.00006 -0.00035 -0.00186
O16 0.00063 -0.00046 0.00026
O17 -0.00169 0.00453 -0.00201
O18 -0.00050 -0.00195 -0.00170
O19 0.00326 0.00190 0.00402
O20 -0.01167 -0.00084 0.01224
O21 0.00394 0.00102 -0.00126
O22 0.00285 0.00624 0.00733
O23 0.03818 0.04982 -0.04793
O24 -0.00691 0.01183 0.00223
O25 -0.00363 0.00227 -0.00511
O26 -0.00183 -0.00650 0.00179
O27 -0.00370 0.00619 -0.00111
O28 -0.01085 -0.10023 0.03478
O29 -0.00555 -0.00195 0.00532
O30 0.00071 -0.00514 -0.00106
O31 -0.00773 -0.01777 -0.00303
O32 0.00142 -0.00200 -0.00170
O33 0.00051 -0.00107 -0.00083
O34 -0.00559 -0.00421 -0.00294
O35 0.00139 -0.00025 -0.00503
O36 0.00258 -0.00069 -0.00158
O37 -0.00986 0.00514 0.00967
O38 -0.00054 -0.00003 -0.00209
Na1 -0.00200 0.00157 0.00208
Na2 -0.00022 -0.00043 -0.00160
Na3 -0.00276 0.00029 -0.00225
Na4 -0.00009 -0.00026 0.00221
Na5 0.00323 0.00176 0.00398
Na6 -0.00961 -0.00150 0.00634
Hg1 0.00395 -0.00056 0.00292
Hg2 0.00183 0.00153 0.00082
Hg3 -0.00229 -0.00044 -0.00031
Hg4 -0.01464 -0.00617 -0.00534

O1 moved by 0.00000 0.01500 0.00000
H1 -0.00091 0.00085 0.00065
H2 0.00164 0.00094 -0.00375
N1 -0.00352 -0.00935 -0.00900
N2 0.00147 0.00084 -0.00027
N3 0.00060 0.00461 -0.00291
N4 -0.00383 0.00003 0.00728
N5 0.00623 -0.00258 0.00086
N6 0.06526 0.38993 -0.17503
N7 -0.00126 0.00491 -0.00502
N8 -0.00097 -0.01077 -0.00664
N9 -0.00135 -0.00189 -0.00455
N10 0.00111 -0.00093 -0.00282
N11 -0.00163 0.01256 0.01215
N12 0.00052 -0.00223 0.00510
O1 -0.12954 -0.53492 0.30388
O2 -0.00151 -0.00144 0.00708
O3 0.00814 0.01163 -0.00246
O4 0.00287 0.01011 0.00382
O5 -0.00471 0.00141 0.00098
O6 0.01155 0.00438 -0.01304
O7 0.00831 -0.00291 -0.00376
O8 -0.00120 -0.00112 0.00005
O9 -0.00080 -0.00022 0.00345
O10 0.00283 0.00285 0.00222
O11 -0.00021 0.00001 -0.00188
O12 -0.00079 0.00780 -0.00873
O13 0.00788 -0.01635 0.00208
O14 0.00025 -0.00087 -0.00082
O15 0.00305 0.00646 0.00037
O16 0.00150 -0.00177 0.00062
O17 -0.00403 0.00663 0.00093
O18 0.00179 -0.00497 -0.00253
O19 0.00275 0.00212 0.00397
O20 -0.01058 -0.00311 0.00953
O21 0.00379 0.00086 -0.00149
O22 0.00021 0.00432 -0.00147
O23 -0.02804 0.02976 -0.08598
O24 -0.00892 0.01409 0.00279
O25 -0.00404 0.00224 -0.00581
O26 -0.00346 -0.00833 0.00272
O27 0.00021 0.00021 0.00178
O28 0.08232 0.10299 -0.04089
O29 -0.00574 0.00266 0.00371
O30 0.00245 -0.00681 -0.00260
O31 -0.00898 -0.02032 -0.00434
O32 0.00112 -0.00153 -0.00143
O33 0.00053 -0.00075 -0.00015
O34 -0.00154 -0.00141 0.00341
O35 0.00343 0.00067 -0.00848
O36 -0.00079 0.00699 0.00463
O37 -0.00965 0.00532 0.00872
O38 -0.00030 0.00016 -0.00317
Na1 0.00004 -0.00365 -0.00403
Na2 -0.00030 -0.00111 -0.00077
Na3 -0.00055 -0.00824 0.00372
Na4 0.00002 0.00059 0.00413
Na5 0.00042 0.00477 -0.00227
Na6 0.00187 0.00072 -0.00213
Hg1 0.00198 -0.00035 0.00181
Hg2 0.00084 -0.00121 -0.00044
Hg3 -0.00206 -0.00089 -0.00010
Hg4 0.01422 0.00561 0.00631

O1 moved by 0.00000 -0.01500 0.00000
H1 -0.00300 0.00108 0.00362
H2 0.00227 0.00099 -0.00057
N1 -0.00235 0.01012 0.00779
N2 0.00192 0.00099 -0.00469
N3 0.00204 0.00940 -0.00954
N4 0.00043 0.00182 -0.00220
N5 -0.00362 -0.00391 0.00838
N6 -0.05166 -0.35405 0.14831
N7 -0.00014 -0.00200 0.00449
N8 0.00245 0.01356 0.00697
N9 -0.00138 -0.00462 -0.00461
N10 0.00015 -0.00107 -0.00402
N11 -0.00104 0.00147 0.00042
N12 -0.00179 0.00018 0.00180
O1 0.11636 0.49893 -0.27101
O2 0.00099 -0.00116 0.00151
O3 0.00748 0.01397 -0.00204
O4 -0.00296 -0.00514 -0.00423
O5 -0.00411 0.00072 0.00135
O6 0.00863 0.00578 -0.00701
O7 0.01195 -0.00349 -0.01414
O8 -0.00117 -0.00208 0.00211
O9 -0.00210 -0.00019 0.00624
O10 0.00293 -0.00634 0.00041
O11 -0.00288 -0.00257 -0.00010
O12 0.00024 0.00427 -0.00366
O13 0.00868 -0.02007 0.00392
O14 0.00008 0.00021 0.00439
O15 -0.00454 -0.00556 -0.00432
O16 0.00161 -0.00080 0.00133
O17 0.00459 -0.00921 -0.00937
O18 -0.00037 -0.00369 -0.00408
O19 0.00335 0.00196 0.00478
O20 -0.00963 -0.00327 0.00828
O21 0.00503 0.00128 -0.00085
O22 0.00036 0.00775 0.01382
O23 0.02929 -0.02885 0.08793
O24 -0.00666 0.01148 0.00169
O25 -0.00208 0.00186 -0.00296
O26 -0.00115 -0.00430 0.00165
O27 -0.00009 0.00468 -0.00129
O28 -0.08456 -0.10285 0.03612
O29 0.00437 -0.01130 0.00294
O30 0.00220 -0.00584 -0.00183
O31 -0.00758 -0.01611 -0.00170
O32 0.00126 -0.00169 -0.00079
O33 0.00192 -0.00149 -0.00230
O34 -0.00097 -0.00090 -0.00095
O35 -0.00050 -0.00107 -0.00129
O36 0.00278 -0.00468 -0.00546
O37 -0.01051 0.00484 0.01129
O38 -0.00003 -0.00079 -0.00047
Na1 -0.00077 0.00490 0.00355
Na2 0.00005 0.00049 -0.00240
Na3 -0.00091 0.00887 -0.00270
Na4 0.00024 -0.00120 -0.00090
Na5 0.00033 -0.00349 0.00264
Na6 -0.00049 0.00001 0.00125
Hg1 0.00263 -0.00096 -0.00042
Hg2 0.00073 0.00526 0.00161
Hg3 -0.00258 -0.00042 -0.00119
Hg4 -0.01569 -0.00170 -0.00747

O1 moved by -0.00036 0.00000 0.01500
H1 -0.00236 0.00103 0.00311
H2 0.00164 0.00115 0.00073
N1 -0.00045 0.00646 0.00798
N2 0.00104 0.00163 -0.00579
N3 0.00271 0.00930 -0.01089
N4 -0.00098 0.00101 -0.00245
N5 0.00431 -0.00402 0.00285
N6 0.00147 -0.13764 0.25513
N7 -0.00164 -0.00039 0.00699
N8 -0.00084 0.00379 0.01315
N9 0.00222 -0.00444 -0.00776
N10 0.00116 -0.00195 -0.00519
N11 -0.00067 0.00064 -0.00199
N12 -0.00187 0.00137 0.00007
O1 0.00442 0.28060 -0.32228
O2 0.00203 -0.00098 0.00034
O3 0.00694 0.01338 -0.00146
O4 -0.00104 -0.00165 -0.00455
O5 -0.00481 0.00142 0.00165
O6 0.00819 0.00579 -0.00582
O7 0.00843 -0.00166 -0.00624
O8 -0.00129 -0.00279 0.00349
O9 -0.00201 -0.00045 0.00653
O10 0.00319 -0.00355 -0.00069
O11 -0.00208 -0.00184 0.00010
O12 0.00017 0.00403 -0.00265
O13 0.00866 -0.01998 0.00439
O14 0.00036 0.00045 0.00469
O15 -0.00376 -0.00380 -0.00528
O16 0.00188 -0.00146 0.00200
O17 0.00407 -0.00986 -0.01209
O18 0.00067 -0.00470 -0.00555
O19 0.00339 0.00240 0.00521
O20 -0.01318 0.00078 0.01215
O21 0.00492 0.00092 -0.00053
O22 -0.00052 0.00657 0.01698
O23 0.03212 -0.10788 0.08729
O24 -0.00947 0.01381 0.00277
O25 -0.00151 0.00130 -0.00193
O26 -0.00319 -0.00630 0.00355
O27 -0.00019 0.00416 -0.00205
O28 -0.02935 -0.03423 -0.04297
O29 -0.00105 -0.00323 0.00029
O30 0.00094 -0.00456 -0.00022
O31 -0.00771 -0.01647 -0.00136
O32 0.00101 -0.00116 0.00047
O33 0.00162 -0.00117 -0.00156
O34 0.00289 0.00259 0.00136
O35 -0.00009 -0.00066 -0.00166
O36 0.00213 -0.00396 -0.00493
O37 -0.01096 0.00503 0.01215
O38 0.00019 -0.00105 0.00028
Na1 -0.00031 0.00216 0.00313
Na2 -0.00001 0.00053 -0.00284
Na3 0.00178 0.00651 -0.00145
Na4 0.00027 -0.00096 -0.00155
Na5 -0.00390 -0.00288 -0.00051
Na6 -0.00754 -0.00133 0.00662
Hg1 0.00240 -0.00097 -0.00320
Hg2 -0.00053 0.00394 0.00094
Hg3 -0.00169 -0.00064 -0.00320
Hg4 -0.00223 0.00585 0.00423

O1 moved by 0.00036 0.00000 -0.01500
H1 -0.00155 0.00090 0.00116
H2 0.00227 0.00078 -0.00496
N1 -0.00522 -0.00565 -0.00898
N2 0.00234 0.00022 0.00078
N3 -0.00006 0.00471 -0.00162
N4 -0.00239 0.00084 0.00740
N5 -0.00165 -0.00251 0.00636
N6 0.00666 0.15612 -0.26386
N7 0.00029 0.00331 -0.00749
N8 0.00219 -0.00090 -0.01250
N9 -0.00482 -0.00206 -0.00150
N10 0.00012 -0.00008 -0.00169
N11 -0.00198 0.01336 0.01443
N12 0.00061 -0.00338 0.00677
O1 -0.00659 -0.29931 0.33347
O2 -0.00257 -0.00163 0.00823
O3 0.00864 0.01220 -0.00302
O4 0.00093 0.00650 0.00403
O5 -0.00402 0.00072 0.00068
O6 0.01197 0.00437 -0.01417
O7 0.01182 -0.00472 -0.01165
O8 -0.00109 -0.00043 -0.00128
O9 -0.00090 0.00004 0.00318
O10 0.00254 0.00016 0.00328
O11 -0.00104 -0.00074 -0.00206
O12 -0.00073 0.00803 -0.00972
O13 0.00789 -0.01644 0.00162
O14 -0.00003 -0.00108 -0.00104
O15 0.00219 0.00466 0.00124
O16 0.00122 -0.00111 -0.00005
O17 -0.00346 0.00710 0.00343
O18 0.00073 -0.00397 -0.00109
O19 0.00271 0.00169 0.00354
O20 -0.00715 -0.00707 0.00577
O21 0.00389 0.00121 -0.00179
O22 0.00101 0.00539 -0.00440
O23 -0.03203 0.11324 -0.08560
O24 -0.00614 0.01179 0.00172
O25 -0.00459 0.00278 -0.00681
O26 -0.00144 -0.00633 0.00086
O27 0.00034 0.00071 0.00252
O28 0.02313 0.02987 0.04144
O29 -0.00034 -0.00541 0.00629
O30 0.00366 -0.00805 -0.00414
O31 -0.00885 -0.01996 -0.00465
O32 0.00136 -0.00204 -0.00265
O33 0.00082 -0.00107 -0.00089
O34 -0.00521 -0.00472 0.00114
O35 0.00298 0.00025 -0.00801
O36 -0.00014 0.00621 0.00403
O37 -0.00920 0.00513 0.00788
O38 -0.00052 0.00041 -0.00389
Na1 -0.00044 -0.00087 -0.00350
Na2 -0.00025 -0.00114 -0.00035
Na3 -0.00332 -0.00578 0.00240
Na4 -0.00002 0.00036 0.00473
Na5 0.00461 0.00415 0.00085
Na6 0.00839 0.00179 -0.00724
Hg1 0.00222 -0.00033 0.00448
Hg2 0.00214 0.00013 0.00023
Hg3 -0.00293 -0.00067 0.00186
Hg4 0.00099 -0.00170 -0.00519

O2 moved by 0.01500 0.00000 0.00001
H1 -0.00227 0.00094 0.00243
H2 -0.00072 0.00009 -0.00114
N1 -0.00008 -0.00356 -0.00286
N2 0.00161 0.00092 -0.00218
N3 0.00252 0.00341 -0.00281
N4 0.00041 0.00204 0.00026
N5 0.00038 -0.00351 0.00535
N6 0.00031 0.00095 -0.00567
N7 0.12000 -0.00433 -0.03037
N8 0.00077 0.00185 0.00074
N9 -0.00083 -0.00253 -0.00405
N10 0.00024 -0.00095 -0.00336
N11 -0.00138 0.00676 0.00626
N12 0.00155 -0.00130 0.00404
O1 -0.00078 -0.00015 0.00278
O2 -0.07146 0.01919 0.07077
O3 0.00734 0.01226 -0.00284
O4 0.00017 0.00214 -0.00029
O5 -0.00418 0.00100 0.00112
O6 0.01009 0.00515 -0.01006
O7 0.01071 -0.00322 -0.00943
O8 -0.00160 -0.00150 0.00072
O9 -0.00138 -0.00021 0.00472
O10 0.00190 -0.00005 0.00165
O11 -0.00288 -0.00170 -0.00149
O12 0.00249 0.00869 -0.01145
O13 0.00777 -0.01699 0.00243
O14 -0.00017 -0.00031 0.00265
O15 -0.00065 0.00175 -0.00005
O16 0.00154 -0.00122 0.00092
O17 0.00045 -0.00162 -0.00484
O18 -0.03086 -0.01450 -0.04443
O19 0.00320 0.00207 0.00439
O20 -0.01037 -0.00328 0.00855
O21 0.00344 0.00094 -0.00067
O22 0.00027 0.00608 0.00628
O23 0.00945 -0.00310 0.00612
O24 -0.00733 0.01280 0.00212
O25 -0.00389 0.00199 -0.00563
O26 -0.00188 -0.00600 0.00192
O27 -0.03637 0.00355 0.00268
O28 -0.00036 -0.00022 0.00047
O29 -0.00073 -0.00458 0.00313
O30 0.00227 -0.00645 -0.00234
O31 -0.00818 -0.01804 -0.00304
O32 0.00127 -0.00165 -0.00120
O33 0.00129 -0.00660 0.00097
O34 0.00010 -0.00044 0.00136
O35 0.00206 -0.00125 -0.00231
O36 0.00295 0.00550 0.00340
O37 -0.00967 0.00554 0.00793
O38 -0.00025 -0.00030 -0.00190
Na1 -0.00070 0.00073 -0.00049
Na2 -0.00004 -0.00036 -0.00126
Na3 -0.00231 0.00025 0.00057
Na4 -0.00019 -0.00003 0.00183
Na5 0.00242 0.00114 0.00029
Na6 0.00148 -0.00069 -0.00038
Hg1 0.00211 -0.00073 0.00108
Hg2 0.00306 0.00247 -0.00083
Hg3 -0.00260 -0.00082 -0.00144
Hg4 -0.00148 0.00196 -0.00113

O2 moved by -0.01500 0.00000 -0.00001
H1 -0.00163 0.00101 0.00180
H2 0.00454 0.00182 -0.00301
N1 -0.00563 0.00436 0.00172
N2 0.00177 0.00092 -0.00277
N3 0.00012 0.01060 -0.00964
N4 -0.00379 -0.00018 0.00482
N5 0.00224 -0.00300 0.00388
N6 0.00547 -0.00004 0.00661
N7 -0.12067 0.00727 0.02707
N8 0.00060 0.00100 -0.00032
N9 -0.00176 -0.00393 -0.00518
N10 0.00102 -0.00105 -0.00347
N11 -0.00128 0.00725 0.00626
N12 -0.00287 -0.00075 0.00287
O1 -0.00123 0.00235 -0.00183
O2 0.06884 -0.02157 -0.05828
O3 0.00822 0.01329 -0.00167
O4 -0.00025 0.00278 -0.00015
O5 -0.00464 0.00113 0.00120
O6 0.01009 0.00502 -0.00998
O7 0.00956 -0.00315 -0.00844
O8 -0.00077 -0.00170 0.00144
O9 -0.00152 -0.00020 0.00496
O10 0.00382 -0.00339 0.00098
O11 -0.00025 -0.00086 -0.00049
O12 -0.00298 0.00342 -0.00101
O13 0.00880 -0.01944 0.00357
O14 0.00050 -0.00035 0.00091
O15 -0.00087 -0.00082 -0.00393
O16 0.00156 -0.00135 0.00104
O17 0.00008 -0.00097 -0.00368
O18 0.03306 0.00579 0.03742
O19 0.00290 0.00201 0.00435
O20 -0.00991 -0.00310 0.00932
O21 0.00541 0.00119 -0.00168
O22 0.00029 0.00597 0.00609
O23 -0.00755 0.00386 -0.00201
O24 -0.00826 0.01278 0.00237
O25 -0.00221 0.00210 -0.00313
O26 -0.00274 -0.00662 0.00246
O27 0.03648 0.00197 -0.00297
O28 -0.00535 -0.00323 -0.00302
O29 -0.00067 -0.00405 0.00351
O30 0.00235 -0.00619 -0.00205
O31 -0.00837 -0.01839 -0.00299
O32 0.00111 -0.00157 -0.00101
O33 0.00106 0.00445 -0.00342
O34 -0.00248 -0.00177 0.00100
O35 0.00082 0.00086 -0.00748
O36 -0.00096 -0.00311 -0.00422
O37 -0.01049 0.00461 0.01207
O38 -0.00008 -0.00033 -0.00175
Na1 -0.00006 0.00054 0.00006
Na2 -0.00021 -0.00025 -0.00191
Na3 0.00082 0.00043 0.00041
Na4 0.00045 -0.00058 0.00137
Na5 -0.00165 0.00006 0.00008
Na6 0.00006 0.00136 -0.00058
Hg1 0.00252 -0.00057 0.00033
Hg2 -0.00125 0.00070 0.00201
Hg3 -0.00202 -0.00049 0.00016
Hg4 -0.00017 0.00208 -0.00006

O2 moved by 0.00000 0.01500 0.00000
H1 -0.00099 -0.00189 0.00134
H2 0.00423 0.00316 -0.00446
N1 0.00241 -0.00911 -0.00477
N2 0.00163 0.00075 -0.00019
N3 0.00270 0.00122 -0.00092
N4 0.00278 0.00400 0.00137
N5 0.00192 -0.00466 0.00416
N6 0.00385 0.00129 0.00075
N7 -0.00935 0.19660 -0.00511
N8 -0.00012 -0.00339 -0.00015
N9 -0.00121 0.00038 -0.00376
N10 0.00033 -0.00081 -0.00284
N11 -0.00148 0.00750 0.00742
N12 -0.00147 -0.00019 0.00266
O1 -0.00225 0.00098 0.00074
O2 0.01984 -0.29592 0.07086
O3 0.00683 0.01093 -0.00371
O4 -0.00041 0.00543 0.00102
O5 -0.00420 0.00100 0.00091
O6 0.01024 0.00511 -0.01053
O7 0.00964 -0.00263 -0.00841
O8 -0.00104 -0.00237 0.00125
O9 -0.00096 0.00000 0.00333
O10 0.00160 0.00280 0.00178
O11 -0.00550 -0.00354 -0.00467
O12 0.00490 0.00771 -0.01329
O13 0.00742 -0.01644 0.00258
O14 -0.00123 -0.00176 0.00053
O15 -0.00075 0.00320 0.00115
O16 0.00151 -0.00119 0.00054
O17 0.00059 0.00008 -0.00359
O18 -0.01251 -0.03598 0.07642
O19 0.00307 0.00195 0.00413
O20 -0.01043 -0.00384 0.00851
O21 0.00480 0.00126 -0.00083
O22 0.00038 0.00593 0.00531
O23 -0.00141 0.00039 0.00177
O24 -0.00823 0.01379 0.00248
O25 -0.00292 0.00203 -0.00326
O26 -0.00232 -0.00578 0.00219
O27 0.00122 0.05271 -0.13242
O28 -0.00321 -0.00284 -0.00196
O29 -0.00005 -0.00251 0.00291
O30 0.00301 -0.00819 -0.00288
O31 -0.00831 -0.01843 -0.00338
O32 0.00135 -0.00162 -0.00153
O33 0.00944 -0.00669 -0.00065
O34 -0.00301 -0.00333 0.00178
O35 0.00048 -0.00107 -0.00448
O36 0.00699 0.00911 0.00829
O37 -0.00972 0.00602 0.00717
O38 -0.00035 0.00013 -0.00327
Na1 -0.00072 0.00118 -0.00032
Na2 0.00003 -0.00059 -0.00101
Na3 -0.00139 0.00091 -0.00013
Na4 0.00018 0.00049 0.00183
Na5 0.00275 -0.00174 -0.00339
Na6 0.00398 -0.00286 0.00226
Hg1 0.00142 -0.00001 0.00255
Hg2 -0.02142 0.09155 -0.00600
Hg3 -0.00206 -0.00191 0.00017
Hg4 -0.00248 0.00168 0.00175

O2 moved by 0.00000 -0.01500 0.00000
H1 -0.00288 0.00376 0.00289
H2 -0.00042 -0.00129 0.00034
N1 -0.00813 0.00989 0.00360
N2 0.00177 0.00108 -0.00475
N3 -0.00002 0.01272 -0.01146
N4 -0.00608 -0.00210 0.00376
N5 0.00072 -0.00187 0.00507
N6 0.00190 -0.00043 0.00031
N7 0.00811 -0.19329 0.00409
N8 0.00149 0.00623 0.00059
N9 -0.00140 -0.00687 -0.00543
N10 0.00092 -0.00119 -0.00398
N11 -0.00119 0.00651 0.00511
N12 0.00015 -0.00182 0.00424
O1 0.00026 0.00127 0.00016
O2 -0.02084 0.28861 -0.06387
O3 0.00874 0.01464 -0.00080
O4 0.00032 -0.00050 -0.00145
O5 -0.00461 0.00112 0.00141
O6 0.00994 0.00506 -0.00952
O7 0.01062 -0.00373 -0.00945
O8 -0.00133 -0.00084 0.00092
O9 -0.00194 -0.00041 0.00634
O10 0.00416 -0.00619 0.00088
O11 0.00231 0.00097 0.00261
O12 -0.00533 0.00442 0.00076
O13 0.00911 -0.01996 0.00343
O14 0.00154 0.00107 0.00300
O15 -0.00075 -0.00226 -0.00511
O16 0.00160 -0.00137 0.00141
O17 -0.00006 -0.00267 -0.00494
O18 0.01382 0.02659 -0.08299
O19 0.00303 0.00212 0.00460
O20 -0.00984 -0.00253 0.00933
O21 0.00405 0.00089 -0.00151
O22 0.00018 0.00612 0.00705
O23 0.00293 0.00052 0.00227
O24 -0.00737 0.01181 0.00200
O25 -0.00318 0.00207 -0.00548
O26 -0.00230 -0.00684 0.00220
O27 -0.00101 -0.04862 0.13629
O28 -0.00252 -0.00063 -0.00065
O29 -0.00135 -0.00612 0.00372
O30 0.00160 -0.00444 -0.00152
O31 -0.00824 -0.01800 -0.00266
O32 0.00103 -0.00160 -0.00069
O33 -0.00684 0.00442 -0.00191
O34 0.00063 0.00114 0.00058
O35 0.00240 0.00067 -0.00528
O36 -0.00478 -0.00673 -0.00895
O37 -0.01044 0.00413 0.01279
O38 0.00001 -0.00075 -0.00039
Na1 -0.00005 0.00010 -0.00010
Na2 -0.00028 -0.00002 -0.00216
Na3 -0.00011 -0.00020 0.00109
Na4 0.00008 -0.00109 0.00137
Na5 -0.00184 0.00268 0.00376
Na6 -0.00245 0.00352 -0.00321
Hg1 0.00320 -0.00129 -0.00112
Hg2 0.02265 -0.08144 0.00575
Hg3 -0.00255 0.00060 -0.00144
Hg4 0.00087 0.00234 -0.00293

O2 moved by -0.00036 0.00000 0.01500
H1 -0.00377 0.00176 0.00523
H2 0.01174 0.00436 -0.01501
N1 -0.00775 0.00789 0.00430
N2 0.00067 0.00204 -0.00916
N3 -0.00014 0.01492 -0.01691
N4 -0.00854 -0.00406 -0.00463
N5 0.00036 -0.00222 0.00573
N6 0.00525 -0.00332 0.00896
N7 -0.03748 -0.02994 0.40730
N8 0.00058 0.00218 0.00246
N9 -0.00239 -0.00769 -0.00795
N10 0.00239 -0.00317 -0.00710
N11 -0.00008 0.00682 0.00244
N12 0.00068 0.00299 -0.00307
O1 -0.00005 0.00398 -0.00359
O2 0.07048 0.07109 -0.64178
O3 0.00972 0.01504 0.00070
O4 -0.00029 0.00151 -0.00203
O5 -0.00559 0.00180 0.00250
O6 0.00913 0.00462 -0.00785
O7 0.01052 -0.00364 -0.01028
O8 -0.00188 -0.00372 0.00498
O9 -0.00254 -0.00028 0.00871
O10 0.00512 -0.00567 -0.00011
O11 0.00502 0.00020 0.00566
O12 -0.00847 0.00010 0.00511
O13 0.00897 -0.02127 0.00508
O14 0.00221 0.00369 0.00832
O15 -0.00131 -0.00208 -0.00514
O16 0.00242 -0.00229 0.00282
O17 -0.00033 -0.00197 -0.00618
O18 -0.03608 0.05358 0.13734
O19 0.00327 0.00295 0.00603
O20 -0.01002 -0.00254 0.01051
O21 0.00320 0.00142 0.00110
O22 -0.00045 0.00641 0.00876
O23 -0.00294 0.00267 -0.00345
O24 -0.00750 0.01185 0.00183
O25 -0.00227 0.00170 -0.00037
O26 -0.00193 -0.00638 0.00235
O27 0.00346 -0.10010 0.08692
O28 -0.00493 -0.00219 -0.00406
O29 -0.00091 -0.00489 0.00158
O30 0.00206 -0.00443 -0.00007
O31 -0.00884 -0.01846 -0.00159
O32 0.00053 -0.00042 0.00176
O33 -0.00198 -0.00072 -0.00628
O34 -0.00786 -0.00416 0.01139
O35 0.00377 -0.00072 -0.00055
O36 -0.00137 -0.00421 -0.00843
O37 -0.01124 0.00459 0.01618
O38 0.00079 -0.00162 0.00266
Na1 0.00140 -0.00049 -0.00026
Na2 -0.00051 0.00008 -0.00391
Na3 -0.00018 0.00090 0.00322
Na4 0.00021 -0.00179 -0.00003
Na5 0.00026 -0.00102 0.00700
Na6 -0.00382 0.00475 -0.00408
Hg1 0.00313 -0.00134 -0.01048
Hg2 0.01469 0.00415 0.01269
Hg3 -0.00327 0.00053 -0.00489
Hg4 0.00468 0.00620 -0.00240

O2 moved by 0.00036 0.00000 -0.01500
H1 -0.00017 0.00021 -0.00093
H2 -0.00759 -0.00230 0.01042
N1 0.00188 -0.00686 -0.00526
N2 0.00269 -0.00017 0.00406
N3 0.00280 -0.00078 0.00427
N4 0.00507 0.00586 0.00956
N5 0.00226 -0.00429 0.00351
N6 0.00060 0.00407 -0.00765
N7 0.02956 0.02320 -0.35167
N8 0.00078 0.00070 -0.00197
N9 -0.00025 0.00114 -0.00135
N10 -0.00108 0.00112 0.00018
N11 -0.00255 0.00721 0.01001
N12 -0.00193 -0.00498 0.00982
O1 -0.00193 -0.00165 0.00437
O2 -0.06290 -0.06305 0.58622
O3 0.00589 0.01056 -0.00515
O4 0.00020 0.00339 0.00153
O5 -0.00326 0.00034 -0.00015
O6 0.01103 0.00553 -0.01214
O7 0.00974 -0.00273 -0.00759
O8 -0.00050 0.00049 -0.00273
O9 -0.00038 -0.00013 0.00105
O10 0.00065 0.00210 0.00268
O11 -0.00809 -0.00275 -0.00760
O12 0.00796 0.01193 -0.01744
O13 0.00761 -0.01519 0.00095
O14 -0.00186 -0.00429 -0.00463
O15 -0.00024 0.00293 0.00104
O16 0.00071 -0.00031 -0.00082
O17 0.00083 -0.00064 -0.00240
O18 0.03589 -0.06036 -0.13829
O19 0.00283 0.00115 0.00274
O20 -0.01023 -0.00382 0.00738
O21 0.00561 0.00070 -0.00341
O22 0.00099 0.00564 0.00365
O23 0.00429 -0.00168 0.00733
O24 -0.00809 0.01372 0.00265
O25 -0.00381 0.00236 -0.00836
O26 -0.00268 -0.00625 0.00204
O27 -0.00348 0.10170 -0.08335
O28 -0.00086 -0.00130 0.00139
O29 -0.00050 -0.00376 0.00502
O30 0.00255 -0.00818 -0.00428
O31 -0.00773 -0.01798 -0.00441
O32 0.00183 -0.00278 -0.00391
O33 0.00430 -0.00135 0.00389
O34 0.00524 0.00184 -0.00870
O35 -0.00088 0.00031 -0.00913
O36 0.00329 0.00630 0.00737
O37 -0.00894 0.00555 0.00390
O38 -0.00110 0.00096 -0.00621
Na1 -0.00211 0.00174 -0.00015
Na2 0.00025 -0.00068 0.00070
Na3 -0.00129 -0.00018 -0.00221
Na4 0.00005 0.00116 0.00319
Na5 0.00055 0.00218 -0.00651
Na6 0.00524 -0.00397 0.00305
Hg1 0.00150 0.00002 0.01163
Hg2 -0.01273 0.00016 -0.01188
Hg3 -0.00137 -0.00183 0.00351
Hg4 -0.00614 -0.00207 0.00119

O3 moved by 0.01500 0.00000 0.00001
H1 -0.00206 0.00098 0.00222
H2 0.00144 0.00422 -0.00521
N1 0.00106 -0.00171 0.00231
N2 0.00493 -0.00021 -0.00073
N3 0.00180 0.00685 -0.00671
N4 -0.00220 0.00087 0.00325
N5 0.00081 -0.00348 0.00516
N6 0.00277 0.00005 0.00290
N7 -0.00045 0.00348 -0.00291
N8 0.00068 0.00062 -0.00027
N9 0.22025 0.10172 -0.05291
N10 -0.00302 -0.00172 -0.00487
N11 0.00081 0.00726 0.00301
N12 -0.00450 -0.00559 0.00816
O1 0.00024 0.00145 -0.00037
O2 -0.00070 -0.00225 0.00617
O3 -0.25059 -0.19793 0.10950
O4 0.00031 0.00312 0.00001
O5 -0.00259 0.00071 0.00116
O6 0.00912 0.00504 -0.00940
O7 0.01041 -0.00313 -0.00949
O8 -0.00279 0.00166 -0.00715
O9 -0.00080 0.00356 0.00395
O10 0.00036 -0.00048 0.00071
O11 -0.00133 -0.00144 -0.00117
O12 -0.00060 0.00579 -0.00622
O13 0.00808 -0.01796 0.00305
O14 -0.00001 -0.00046 0.00202
O15 -0.00186 0.00186 -0.00456
O16 0.00083 0.00230 0.00067
O17 0.00072 -0.00086 -0.00397
O18 0.00028 -0.00576 -0.00162
O19 0.00507 0.00276 0.00588
O20 0.06331 0.10311 -0.05752
O21 0.00595 0.00194 -0.00198
O22 0.00225 0.00574 0.00836
O23 0.00068 0.00062 0.00167
O24 -0.00763 0.01279 0.00214
O25 -0.00381 0.00418 -0.00684
O26 -0.00207 -0.00602 0.00193
O27 0.00032 0.00170 0.00354
O28 -0.00188 -0.00245 -0.00158
O29 -0.00061 -0.00400 0.00329
O30 -0.05111 -0.00405 0.00550
O31 -0.00785 -0.01925 -0.00251
O32 0.00194 -0.00085 -0.00014
O33 0.00098 -0.00071 -0.00194
O34 0.01242 -0.00286 0.01086
O35 0.00174 -0.00007 -0.00535
O36 0.00011 0.00227 -0.00212
O37 -0.01015 0.00515 0.01046
O38 -0.00113 0.00031 -0.00329
Na1 -0.00675 -0.00122 0.00013
Na2 -0.00012 -0.00163 -0.00281
Na3 -0.00125 0.00028 0.00135
Na4 0.00057 -0.00029 0.00130
Na5 0.00079 0.00028 0.00095
Na6 0.00565 -0.00384 -0.00498
Hg1 0.00947 -0.00172 -0.00253
Hg2 0.00224 0.00278 0.00172
Hg3 -0.00330 -0.00157 0.00001
Hg4 -0.00725 -0.00196 -0.00220

O3 moved by -0.01500 0.00000 -0.00001
H1 -0.00185 0.00095 0.00204
H2 0.00244 -0.00234 0.00101
N1 -0.00683 0.00253 -0.00345
N2 -0.00161 0.00204 -0.00429
N3 0.00083 0.00716 -0.00573
N4 -0.00114 0.00099 0.00177
N5 0.00182 -0.00302 0.00408
N6 0.00303 0.00085 -0.00182
N7 -0.00093 -0.00056 0.00247
N8 0.00069 0.00223 0.00072
N9 -0.21902 -0.09768 0.04146
N10 0.00434 -0.00027 -0.00195
N11 -0.00340 0.00673 0.00956
N12 0.00331 0.00366 -0.00140
O1 -0.00227 0.00079 0.00127
O2 0.00019 -0.00034 0.00235
O3 0.26212 0.21087 -0.10937
O4 -0.00040 0.00180 -0.00047
O5 -0.00627 0.00143 0.00118
O6 0.01106 0.00511 -0.01065
O7 0.00986 -0.00324 -0.00839
O8 0.00052 -0.00496 0.00957
O9 -0.00211 -0.00409 0.00578
O10 0.00539 -0.00299 0.00192
O11 -0.00180 -0.00114 -0.00080
O12 0.00006 0.00628 -0.00619
O13 0.00848 -0.01848 0.00295
O14 0.00037 -0.00019 0.00152
O15 0.00034 -0.00094 0.00058
O16 0.00233 -0.00496 0.00130
O17 -0.00021 -0.00173 -0.00458
O18 0.00114 -0.00289 -0.00507
O19 0.00100 0.00132 0.00286
O20 -0.08229 -0.10590 0.07292
O21 0.00283 0.00017 -0.00034
O22 -0.00172 0.00629 0.00402
O23 0.00083 0.00029 0.00234
O24 -0.00796 0.01279 0.00234
O25 -0.00227 -0.00014 -0.00186
O26 -0.00255 -0.00661 0.00246
O27 -0.00019 0.00320 -0.00308
O28 -0.00389 -0.00105 -0.00105
O29 -0.00079 -0.00464 0.00333
O30 0.05542 -0.01012 -0.01013
O31 -0.00871 -0.01718 -0.00352
O32 0.00042 -0.00238 -0.00207
O33 0.00146 -0.00154 -0.00051
O34 -0.01535 0.00069 -0.00876
O35 0.00116 -0.00034 -0.00437
O36 0.00188 0.00001 0.00125
O37 -0.01001 0.00501 0.00952
O38 0.00082 -0.00096 -0.00032
Na1 0.00605 0.00248 -0.00057
Na2 -0.00011 0.00111 -0.00031
Na3 -0.00024 0.00042 -0.00036
Na4 -0.00033 -0.00033 0.00189
Na5 -0.00004 0.00099 -0.00054
Na6 -0.00428 0.00448 0.00399
Hg1 -0.00537 0.00063 0.00432
Hg2 -0.00066 0.00129 -0.00053
Hg3 -0.00132 0.00028 -0.00133
Hg4 0.00574 0.00613 0.00102

O3 moved by 0.00000 0.01500 0.00000
H1 -0.00201 0.00096 0.00208
H2 0.00059 0.00360 -0.00279
N1 0.00101 -0.00228 0.00234
N2 0.00450 -0.00236 0.00428
N3 0.00318 0.00645 -0.00945
N4 -0.00130 0.00141 0.00303
N5 0.00095 -0.00423 0.00514
N6 0.00383 0.00295 0.00116
N7 -0.00113 0.00740 -0.00307
N8 0.00060 0.00034 -0.00085
N9 0.13088 0.43057 -0.02859
N10 -0.00131 -0.00394 -0.00799
N11 0.00305 0.00980 0.00654
N12 -0.00111 -0.00420 0.00605
O1 -0.00117 -0.00004 0.00102
O2 -0.00078 -0.00315 0.00652
O3 -0.21100 -0.63171 0.02088
O4 0.00033 0.00351 0.00022
O5 -0.00348 0.00142 0.00201
O6 0.00622 0.00536 -0.00896
O7 0.01038 -0.00298 -0.00928
O8 -0.00077 -0.00264 -0.00282
O9 0.00246 0.00748 0.00085
O10 0.00064 0.00019 0.00108
O11 -0.00180 -0.00160 -0.00093
O12 -0.00119 0.00531 -0.00484
O13 0.00785 -0.01747 0.00362
O14 0.00006 -0.00097 0.00148
O15 -0.00188 0.00223 -0.00462
O16 0.00102 0.00266 0.00016
O17 0.00025 -0.00030 -0.00334
O18 0.00130 -0.00662 -0.00308
O19 0.00574 0.00402 0.00693
O20 0.06913 0.01267 -0.04221
O21 0.00561 0.00194 -0.00155
O22 -0.00290 0.00643 0.00418
O23 0.00066 0.00003 0.00225
O24 -0.00779 0.01320 0.00235
O25 -0.00371 0.00291 -0.00492
O26 -0.00220 -0.00571 0.00173
O27 0.00144 -0.00065 0.00442
O28 -0.00318 -0.00351 -0.00211
O29 -0.00059 -0.00399 0.00337
O30 0.02156 0.16116 0.03814
O31 -0.00852 -0.01946 -0.00238
O32 0.00137 0.00111 0.00184
O33 0.00093 -0.00063 -0.00172
O34 0.00119 -0.00537 0.00143
O35 0.00144 -0.00034 -0.00504
O36 0.00003 0.00243 -0.00148
O37 -0.01031 0.00558 0.01265
O38 -0.00155 0.00122 -0.00502
Na1 -0.00594 -0.00179 0.00161
Na2 -0.00231 -0.00825 -0.00559
Na3 -0.00122 0.00033 0.00096
Na4 0.00050 0.00058 0.00257
Na5 0.00068 0.00026 0.00037
Na6 -0.00157 0.00823 0.00493
Hg1 -0.00385 0.01773 0.00760
Hg2 0.00230 0.00266 0.00082
Hg3 -0.00373 -0.00231 -0.00005
Hg4 -0.00340 0.00232 -0.00391

O3 moved by 0.00000 -0.01500 0.00000
H1 -0.00190 0.00096 0.00219
H2 0.00327 -0.00162 -0.00154
N1 -0.00675 0.00313 -0.00338
N2 -0.00118 0.00414 -0.00918
N3 -0.00049 0.00757 -0.00312
N4 -0.00207 0.00046 0.00196
N5 0.00168 -0.00230 0.00410
N6 0.00193 -0.00211 -0.00006
N7 -0.00023 -0.00461 0.00251
N8 0.00077 0.00251 0.00131
N9 -0.10858 -0.39168 0.01253
N10 0.00254 0.00190 0.00109
N11 -0.00568 0.00411 0.00595
N12 -0.00027 0.00202 0.00091
O1 -0.00081 0.00231 -0.00015
O2 0.00025 0.00056 0.00206
O3 0.19872 0.60538 -0.01909
O4 -0.00041 0.00141 -0.00067
O5 -0.00533 0.00070 0.00033
O6 0.01397 0.00481 -0.01104
O7 0.00989 -0.00338 -0.00859
O8 -0.00158 -0.00048 0.00477
O9 -0.00541 -0.00796 0.00886
O10 0.00509 -0.00366 0.00153
O11 -0.00131 -0.00098 -0.00103
O12 0.00062 0.00671 -0.00750
O13 0.00870 -0.01897 0.00242
O14 0.00025 0.00032 0.00216
O15 0.00035 -0.00133 0.00058
O16 0.00202 -0.00526 0.00183
O17 0.00027 -0.00228 -0.00521
O18 0.00011 -0.00202 -0.00347
O19 0.00040 0.00008 0.00185
O20 -0.08815 -0.01938 0.05944
O21 0.00328 0.00024 -0.00080
O22 0.00350 0.00562 0.00822
O23 0.00086 0.00088 0.00177
O24 -0.00780 0.01239 0.00213
O25 -0.00241 0.00125 -0.00389
O26 -0.00242 -0.00691 0.00265
O27 -0.00135 0.00560 -0.00394
O28 -0.00255 0.00004 -0.00050
O29 -0.00081 -0.00465 0.00326
O30 -0.01534 -0.16593 -0.04078
O31 -0.00802 -0.01694 -0.00362
O32 0.00101 -0.00430 -0.00401
O33 0.00150 -0.00160 -0.00074
O34 -0.00341 0.00313 0.00119
O35 0.00147 -0.00007 -0.00467
O36 0.00195 -0.00018 0.00058
O37 -0.00986 0.00459 0.00743
O38 0.00121 -0.00183 0.00138
Na1 0.00514 0.00306 -0.00201
Na2 0.00201 0.00753 0.00234
Na3 -0.00028 0.00038 0.00003
Na4 -0.00023 -0.00119 0.00062
Na5 0.00007 0.00099 0.00005
Na6 0.00346 -0.00838 -0.00677
Hg1 0.00815 -0.01889 -0.00603
Hg2 -0.00069 0.00143 0.00036
Hg3 -0.00091 0.00098 -0.00129
Hg4 0.00177 0.00166 0.00272

O3 moved by -0.00036 0.00000 0.01500
H1 -0.00180 0.00086 0.00183
H2 -0.00029 0.00176 -0.00218
N1 -0.00378 0.00115 -0.00090
N2 0.00180 0.00043 -0.00257
N3 0.00137 0.00734 -0.00740
N4 -0.00133 0.00074 0.00119
N5 0.00191 -0.00269 0.00380
N6 0.00270 0.00091 -0.00148
N7 -0.00121 0.00544 -0.00537
N8 0.00073 0.00194 0.00073
N9 -0.05179 -0.01852 0.15902
N10 0.00279 -0.00037 -0.00197
N11 -0.00366 0.00693 0.01072
N12 0.00409 0.00624 -0.00198
O1 -0.00196 0.00091 0.00122
O2 -0.00083 -0.00272 0.00712
O3 0.12318 0.03845 -0.15267
O4 -0.00018 0.00199 -0.00031
O5 -0.00551 0.00100 0.00094
O6 0.01297 0.00497 -0.01182
O7 0.00978 -0.00324 -0.00824
O8 -0.00316 -0.00558 0.01355
O9 -0.00212 -0.00119 0.00466
O10 0.00365 -0.00187 0.00163
O11 -0.00162 -0.00104 -0.00045
O12 -0.00037 0.00592 -0.00526
O13 0.00821 -0.01842 0.00330
O14 0.00046 -0.00001 0.00207
O15 -0.00040 0.00006 -0.00170
O16 0.00115 -0.00207 0.00050
O17 0.00012 -0.00155 -0.00469
O18 0.00154 -0.00531 -0.00230
O19 0.00150 0.00122 0.00303
O20 -0.08384 -0.07573 0.01086
O21 0.00139 -0.00086 0.00005
O22 0.00040 0.00598 0.00435
O23 0.00094 0.00039 0.00273
O24 -0.00790 0.01268 0.00244
O25 -0.00174 -0.00073 -0.00125
O26 -0.00253 -0.00680 0.00272
O27 0.00237 0.00077 0.00548
O28 -0.00309 -0.00146 -0.00093
O29 -0.00075 -0.00441 0.00338
O30 0.01723 0.04685 -0.04119
O31 -0.00807 -0.01815 -0.00397
O32 0.00078 -0.00239 -0.00196
O33 0.00130 -0.00155 -0.00007
O34 -0.00155 -0.00199 -0.00449
O35 0.00118 -0.00032 -0.00404
O36 0.00103 0.00055 0.00014
O37 -0.01021 0.00520 0.01047
O38 -0.00026 -0.00044 -0.00184
Na1 0.00248 0.00234 -0.00064
Na2 -0.00081 0.00019 -0.00169
Na3 -0.00056 0.00056 -0.00040
Na4 -0.00069 -0.00050 0.00093
Na5 0.00041 0.00041 -0.00129
Na6 -0.00338 0.00764 0.00924
Hg1 -0.00084 0.00307 0.00851
Hg2 0.00065 0.00302 -0.00149
Hg3 -0.00163 0.00047 -0.00158
Hg4 -0.00024 0.00153 0.00151

O3 moved by 0.00036 0.00000 -0.01500
H1 -0.00210 0.00107 0.00243
H2 0.00423 0.00013 -0.00207
N1 -0.00204 -0.00027 -0.00024
N2 0.00154 0.00140 -0.00255
N3 0.00126 0.00668 -0.00506
N4 -0.00203 0.00111 0.00382
N5 0.00071 -0.00381 0.00543
N6 0.00306 -0.00006 0.00255
N7 -0.00015 -0.00265 0.00498
N8 0.00064 0.00092 -0.00028
N9 0.04835 0.01011 -0.16748
N10 -0.00150 -0.00162 -0.00485
N11 0.00098 0.00710 0.00187
N12 -0.00529 -0.00813 0.00882
O1 -0.00004 0.00135 -0.00033
O2 0.00033 0.00015 0.00139
O3 -0.10785 -0.01090 0.14728
O4 0.00009 0.00293 -0.00015
O5 -0.00332 0.00112 0.00138
O6 0.00725 0.00517 -0.00822
O7 0.01048 -0.00313 -0.00962
O8 0.00072 0.00232 -0.01096
O9 -0.00082 0.00070 0.00507
O10 0.00212 -0.00162 0.00100
O11 -0.00150 -0.00154 -0.00151
O12 -0.00017 0.00614 -0.00713
O13 0.00835 -0.01802 0.00271
O14 -0.00012 -0.00063 0.00151
O15 -0.00111 0.00084 -0.00228
O16 0.00199 -0.00054 0.00147
O17 0.00039 -0.00105 -0.00385
O18 -0.00016 -0.00329 -0.00437
O19 0.00457 0.00285 0.00569
O20 0.06500 0.07035 0.00791
O21 0.00737 0.00295 -0.00237
O22 0.00014 0.00607 0.00799
O23 0.00059 0.00052 0.00129
O24 -0.00769 0.01290 0.00203
O25 -0.00433 0.00476 -0.00745
O26 -0.00209 -0.00583 0.00167
O27 -0.00234 0.00415 -0.00516
O28 -0.00266 -0.00200 -0.00167
O29 -0.00066 -0.00423 0.00325
O30 -0.01278 -0.05996 0.03592
O31 -0.00848 -0.01830 -0.00206
O32 0.00159 -0.00084 -0.00026
O33 0.00114 -0.00070 -0.00237
O34 -0.00098 -0.00021 0.00690
O35 0.00172 -0.00008 -0.00567
O36 0.00098 0.00171 -0.00099
O37 -0.00995 0.00495 0.00952
O38 -0.00005 -0.00021 -0.00173
Na1 -0.00315 -0.00105 0.00021
Na2 0.00058 -0.00072 -0.00145
Na3 -0.00093 0.00015 0.00138
Na4 0.00093 -0.00011 0.00224
Na5 0.00034 0.00086 0.00169
Na6 0.00501 -0.00743 -0.01041
Hg1 0.00514 -0.00437 -0.00712
Hg2 0.00091 0.00104 0.00267
Hg3 -0.00298 -0.00175 0.00026
Hg4 -0.00130 0.00256 -0.00266

O4 moved by 0.01500 0.00000 0.00001
H1 -0.00298 0.00057 0.00469
H2 0.00218 0.00130 -0.00263
N1 -0.00933 0.00353 -0.00264
N2 0.00159 0.00098 -0.00189
N3 0.00110 0.00734 -0.00630
N4 -0.00080 0.00142 0.00192
N5 0.00201 0.00001 0.00320
N6 0.00087 -0.00288 0.00195
N7 -0.00065 0.00239 0.00100
N8 0.13995 0.05650 0.00658
N9 -0.00207 -0.00347 -0.00411
N10 0.00121 -0.00083 -0.00317
N11 -0.00165 0.00628 0.00554
N12 -0.00102 -0.00123 0.00371
O1 -0.00176 0.00401 -0.00054
O2 -0.00005 -0.00168 0.00404
O3 0.00815 0.01315 -0.00236
O4 -0.07689 -0.09297 -0.00759
O5 -0.00470 0.00112 0.00115
O6 0.01003 0.00515 -0.00951
O7 0.01005 -0.00384 -0.00784
O8 -0.00112 -0.00146 0.00089
O9 -0.00148 -0.00033 0.00434
O10 0.00553 -0.00387 0.00269
O11 -0.00210 -0.00167 -0.00109
O12 0.00042 0.00583 -0.00609
O13 0.00853 -0.01835 0.00293
O14 -0.00001 -0.00043 0.00193
O15 0.00374 -0.00062 -0.00224
O16 0.00165 -0.00145 0.00091
O17 -0.03620 -0.00280 -0.00198
O18 0.00298 -0.00702 -0.00373
O19 0.00279 0.00190 0.00401
O20 -0.00960 -0.00297 0.00853
O21 0.00463 0.00127 -0.00132
O22 -0.00013 0.00659 0.00698
O23 0.00113 0.00106 0.00120
O24 -0.00754 0.01140 0.00459
O25 -0.00294 0.00211 -0.00446
O26 -0.00346 -0.00809 0.00272
O27 0.00003 0.00096 0.00032
O28 -0.00209 0.00111 -0.00072
O29 -0.03308 0.03842 0.00121
O30 0.00253 -0.00637 -0.00236
O31 -0.00825 -0.01801 -0.00289
O32 0.00117 -0.00168 -0.00113
O33 0.00209 -0.00019 -0.00393
O34 -0.00161 -0.00193 0.00131
O35 0.00094 -0.00018 -0.00433
O36 0.00465 0.00098 -0.00061
O37 -0.01001 0.00498 0.00990
O38 -0.00009 -0.00022 -0.00219
Na1 0.00286 0.00079 -0.00124
Na2 -0.00016 -0.00020 -0.00147
Na3 0.00144 -0.00037 0.00131
Na4 0.00006 -0.00026 0.00147
Na5 -0.00028 0.00091 0.00008
Na6 0.00070 0.00085 -0.00041
Hg1 0.00229 -0.00077 0.00075
Hg2 -0.00163 0.00277 0.00135
Hg3 -0.00122 -0.00068 0.00042
Hg4 -0.00244 0.00115 -0.00283

O4 moved by -0.01500 0.00000 -0.00001
H1 -0.00085 0.00130 -0.00052
H2 0.00174 0.00064 -0.00166
N1 0.00364 -0.00272 0.00158
N2 0.00183 0.00084 -0.00308
N3 0.00155 0.00667 -0.00616
N4 -0.00257 0.00044 0.00312
N5 0.00055 -0.00658 0.00610
N6 0.00491 0.00383 -0.00092
N7 -0.00073 0.00057 -0.00146
N8 -0.13998 -0.05770 -0.00772
N9 -0.00054 -0.00302 -0.00514
N10 0.00005 -0.00118 -0.00367
N11 -0.00100 0.00778 0.00702
N12 -0.00026 -0.00080 0.00317
O1 -0.00020 -0.00183 0.00147
O2 -0.00047 -0.00095 0.00453
O3 0.00743 0.01241 -0.00211
O4 0.07936 0.10335 0.00943
O5 -0.00412 0.00101 0.00117
O6 0.01014 0.00501 -0.01055
O7 0.01022 -0.00251 -0.01008
O8 -0.00126 -0.00175 0.00129
O9 -0.00144 -0.00007 0.00535
O10 0.00021 0.00045 -0.00011
O11 -0.00102 -0.00091 -0.00089
O12 -0.00097 0.00622 -0.00631
O13 0.00802 -0.01807 0.00308
O14 0.00033 -0.00022 0.00166
O15 -0.00541 0.00156 -0.00172
O16 0.00142 -0.00112 0.00102
O17 0.03665 -0.00072 -0.00730
O18 -0.00151 -0.00174 -0.00291
O19 0.00332 0.00219 0.00473
O20 -0.01067 -0.00341 0.00935
O21 0.00420 0.00087 -0.00102
O22 0.00071 0.00543 0.00535
O23 0.00039 -0.00017 0.00285
O24 -0.00804 0.01419 -0.00014
O25 -0.00316 0.00198 -0.00430
O26 -0.00112 -0.00449 0.00164
O27 0.00004 0.00386 0.00017
O28 -0.00366 -0.00463 -0.00188
O29 0.03078 -0.04744 0.00543
O30 0.00207 -0.00626 -0.00202
O31 -0.00831 -0.01843 -0.00314
O32 0.00121 -0.00153 -0.00107
O33 0.00029 -0.00196 0.00148
O34 -0.00082 -0.00034 0.00115
O35 0.00197 -0.00023 -0.00541
O36 -0.00273 0.00128 -0.00025
O37 -0.01015 0.00518 0.01011
O38 -0.00025 -0.00040 -0.00145
Na1 -0.00365 0.00042 0.00093
Na2 -0.00009 -0.00041 -0.00171
Na3 -0.00302 0.00097 -0.00049
Na4 0.00020 -0.00034 0.00172
Na5 0.00104 0.00034 0.00034
Na6 0.00079 -0.00016 -0.00059
Hg1 0.00235 -0.00053 0.00060
Hg2 0.00324 0.00132 -0.00011
Hg3 -0.00341 -0.00064 -0.00170
Hg4 0.00073 0.00314 0.00174

O4 moved by 0.00000 0.01500 0.00000
H1 -0.00880 0.00654 0.01245
H2 0.00166 -0.00088 0.00002
N1 -0.00687 0.00539 0.00082
N2 -0.00036 0.00245 -0.00493
N3 0.00165 0.00842 -0.00871
N4 -0.00083 0.00114 -0.00141
N5 0.00221 0.00299 0.00441
N6 -0.00172 -0.00943 0.00470
N7 0.00143 -0.01223 -0.00129
N8 0.06257 0.56863 0.13208
N9 -0.00262 -0.00431 -0.00338
N10 0.00164 -0.00098 -0.00423
N11 -0.00156 0.00422 0.00237
N12 -0.00094 -0.00105 0.00300
O1 -0.00191 0.00879 -0.00367
O2 -0.00058 0.00169 0.00330
O3 0.00846 0.01385 -0.00270
O4 -0.10412 -0.77052 -0.21154
O5 -0.00496 0.00084 0.00158
O6 0.00965 0.00526 -0.00796
O7 0.01037 -0.00454 -0.00859
O8 -0.00124 -0.00145 0.00132
O9 -0.00058 -0.00012 0.00617
O10 0.00405 -0.00475 0.00199
O11 -0.00186 -0.00173 -0.00031
O12 -0.00039 0.00569 -0.00429
O13 0.00847 -0.01902 0.00364
O14 0.00035 0.00021 0.00413
O15 0.00168 -0.00098 -0.00361
O16 0.00356 -0.00143 0.00272
O17 -0.00050 0.04962 0.09780
O18 -0.00468 0.00343 -0.00114
O19 0.00285 0.00176 0.00437
O20 -0.00919 -0.00264 0.00781
O21 0.00458 0.00121 -0.00102
O22 -0.00175 0.00767 0.00928
O23 0.00143 0.00252 0.00019
O24 -0.00702 0.00962 0.00401
O25 -0.00289 0.00203 -0.00410
O26 -0.00388 -0.00973 0.00308
O27 0.00150 0.01166 -0.00142
O28 0.00014 0.00696 -0.00045
O29 0.04052 0.15323 -0.01968
O30 0.00264 -0.00613 -0.00248
O31 -0.00817 -0.01698 -0.00210
O32 0.00098 -0.00169 -0.00073
O33 0.00607 -0.00715 -0.00489
O34 -0.00148 0.00235 -0.00028
O35 0.00032 0.00023 -0.00207
O36 0.00471 -0.00110 -0.00207
O37 -0.01042 0.00500 0.01096
O38 0.00046 -0.00158 0.00009
Na1 -0.00094 0.00122 0.00393
Na2 -0.00015 0.00046 -0.00188
Na3 -0.00237 -0.00218 -0.00197
Na4 0.00002 -0.00084 0.00093
Na5 -0.00076 0.00058 0.00044
Na6 0.00061 0.00052 0.00034
Hg1 0.00201 -0.00150 -0.00028
Hg2 0.00369 0.00355 -0.00485
Hg3 -0.00152 0.00011 -0.00194
Hg4 0.00478 -0.01491 -0.00795

O4 moved by 0.00000 -0.01500 0.00000
H1 0.00478 -0.00443 -0.00798
H2 0.00225 0.00280 -0.00428
N1 0.00099 -0.00453 -0.00196
N2 0.00372 -0.00058 -0.00010
N3 0.00101 0.00560 -0.00381
N4 -0.00255 0.00070 0.00639
N5 0.00043 -0.00929 0.00478
N6 0.00744 0.01019 -0.00361
N7 -0.00275 0.01493 0.00086
N8 -0.05145 -0.49959 -0.10771
N9 -0.00002 -0.00222 -0.00585
N10 -0.00035 -0.00105 -0.00265
N11 -0.00109 0.00979 0.01009
N12 -0.00035 -0.00097 0.00385
O1 -0.00008 -0.00646 0.00453
O2 0.00007 -0.00424 0.00520
O3 0.00714 0.01174 -0.00179
O4 0.09252 0.70217 0.18478
O5 -0.00388 0.00130 0.00076
O6 0.01051 0.00489 -0.01204
O7 0.00991 -0.00187 -0.00925
O8 -0.00113 -0.00176 0.00088
O9 -0.00232 -0.00028 0.00356
O10 0.00172 0.00123 0.00065
O11 -0.00126 -0.00085 -0.00165
O12 -0.00017 0.00637 -0.00807
O13 0.00809 -0.01741 0.00239
O14 -0.00002 -0.00084 -0.00050
O15 -0.00311 0.00188 -0.00042
O16 -0.00042 -0.00115 -0.00073
O17 0.00119 -0.05170 -0.10401
O18 0.00612 -0.01203 -0.00542
O19 0.00326 0.00233 0.00438
O20 -0.01106 -0.00373 0.01005
O21 0.00426 0.00092 -0.00131
O22 0.00228 0.00439 0.00312
O23 0.00010 -0.00160 0.00382
O24 -0.00852 0.01587 0.00058
O25 -0.00321 0.00206 -0.00465
O26 -0.00078 -0.00298 0.00133
O27 -0.00140 -0.00665 0.00186
O28 -0.00586 -0.01047 -0.00213
O29 -0.04002 -0.15486 0.02615
O30 0.00197 -0.00649 -0.00191
O31 -0.00839 -0.01944 -0.00391
O32 0.00139 -0.00152 -0.00145
O33 -0.00355 0.00480 0.00234
O34 -0.00095 -0.00455 0.00274
O35 0.00258 -0.00063 -0.00763
O36 -0.00268 0.00337 0.00119
O37 -0.00975 0.00517 0.00908
O38 -0.00078 0.00093 -0.00368
Na1 0.00000 -0.00009 -0.00399
Na2 -0.00011 -0.00106 -0.00131
Na3 0.00062 0.00268 0.00268
Na4 0.00024 0.00023 0.00225
Na5 0.00148 0.00070 -0.00001
Na6 0.00087 0.00020 -0.00132
Hg1 0.00261 0.00018 0.00158
Hg2 -0.00211 0.00047 0.00599
Hg3 -0.00308 -0.00141 0.00059
Hg4 -0.00633 0.01885 0.00670

O4 moved by -0.00036 0.00000 0.01500
H1 -0.00066 0.00312 0.00195
H2 0.00081 0.00061 -0.00054
N1 -0.00215 0.00296 0.00371
N2 -0.00185 0.00339 -0.00534
N3 0.00195 0.00723 -0.00845
N4 -0.00208 0.00031 -0.00124
N5 -0.00048 0.00432 0.00360
N6 0.00080 -0.00438 0.00376
N7 -0.00050 -0.00052 0.00208
N8 0.00835 0.13192 0.22080
N9 -0.00156 -0.00404 -0.00441
N10 0.00145 -0.00271 -0.00644
N11 -0.00134 0.00397 0.00132
N12 0.00006 0.00001 0.00167
O1 -0.00262 0.00506 -0.00388
O2 -0.00033 -0.00006 0.00250
O3 0.00803 0.01323 -0.00231
O4 -0.00648 -0.19664 -0.27463
O5 -0.00506 0.00123 0.00208
O6 0.00944 0.00515 -0.00720
O7 0.01097 -0.00417 -0.00888
O8 -0.00151 -0.00212 0.00248
O9 -0.00057 -0.00036 0.00624
O10 0.00207 -0.00226 0.00031
O11 -0.00125 -0.00089 -0.00013
O12 -0.00062 0.00593 -0.00467
O13 0.00812 -0.01821 0.00374
O14 0.00060 0.00038 0.00424
O15 -0.00228 0.00020 -0.00416
O16 0.00455 -0.00220 0.00380
O17 0.00393 0.13534 0.08211
O18 0.00062 -0.00380 -0.00448
O19 0.00347 0.00261 0.00592
O20 -0.01025 -0.00291 0.00844
O21 0.00393 0.00075 -0.00057
O22 -0.00265 0.00788 0.01036
O23 0.00037 0.00192 -0.00004
O24 -0.00454 0.00868 0.00751
O25 -0.00286 0.00157 -0.00357
O26 -0.00350 -0.00972 0.00368
O27 0.00011 0.00410 -0.00119
O28 -0.00190 0.00137 -0.00198
O29 -0.00855 -0.05824 -0.04517
O30 0.00245 -0.00606 -0.00197
O31 -0.00823 -0.01713 -0.00197
O32 0.00089 -0.00068 0.00098
O33 0.00061 -0.00315 0.00043
O34 -0.00164 -0.00019 0.00117
O35 0.00075 -0.00003 -0.00275
O36 0.00221 -0.00038 -0.00267
O37 -0.01055 0.00529 0.01114
O38 0.00088 -0.00202 0.00091
Na1 -0.00328 -0.00174 0.01030
Na2 -0.00013 0.00034 -0.00239
Na3 0.00055 -0.00071 0.00207
Na4 -0.00011 -0.00044 0.00045
Na5 0.00060 0.00127 0.00046
Na6 0.00097 0.00043 0.00068
Hg1 0.00174 -0.00133 -0.00227
Hg2 0.00337 0.00019 -0.00097
Hg3 -0.00123 -0.00018 -0.00559
Hg4 0.00611 -0.01350 -0.00102

O4 moved by 0.00036 0.00000 -0.01500
H1 -0.00315 -0.00131 0.00214
H2 0.00310 0.00130 -0.00371
N1 -0.00362 -0.00217 -0.00487
N2 0.00518 -0.00151 0.00035
N3 0.00069 0.00679 -0.00403
N4 -0.00129 0.00154 0.00624
N5 0.00312 -0.01097 0.00561
N6 0.00499 0.00529 -0.00265
N7 -0.00089 0.00347 -0.00254
N8 -0.00637 -0.12406 -0.22041
N9 -0.00107 -0.00249 -0.00483
N10 -0.00017 0.00070 -0.00039
N11 -0.00131 0.01004 0.01116
N12 -0.00132 -0.00203 0.00519
O1 0.00058 -0.00285 0.00473
O2 -0.00019 -0.00255 0.00606
O3 0.00756 0.01236 -0.00217
O4 0.00656 0.19386 0.27098
O5 -0.00376 0.00091 0.00024
O6 0.01073 0.00501 -0.01280
O7 0.00928 -0.00219 -0.00897
O8 -0.00087 -0.00109 -0.00029
O9 -0.00232 -0.00006 0.00346
O10 0.00367 -0.00120 0.00232
O11 -0.00187 -0.00168 -0.00183
O12 0.00006 0.00612 -0.00771
O13 0.00843 -0.01821 0.00228
O14 -0.00027 -0.00102 -0.00062
O15 0.00080 0.00072 0.00017
O16 -0.00140 -0.00040 -0.00179
O17 -0.00334 -0.13337 -0.08817
O18 0.00082 -0.00489 -0.00214
O19 0.00262 0.00147 0.00281
O20 -0.01001 -0.00346 0.00942
O21 0.00489 0.00138 -0.00176
O22 0.00315 0.00417 0.00205
O23 0.00114 -0.00102 0.00405
O24 -0.01113 0.01698 -0.00318
O25 -0.00324 0.00252 -0.00518
O26 -0.00108 -0.00284 0.00069
O27 -0.00004 0.00076 0.00165
O28 -0.00388 -0.00490 -0.00065
O29 0.00690 0.04833 0.05226
O30 0.00216 -0.00656 -0.00241
O31 -0.00833 -0.01930 -0.00404
O32 0.00149 -0.00254 -0.00318
O33 0.00179 0.00103 -0.00282
O34 -0.00079 -0.00194 0.00130
O35 0.00216 -0.00038 -0.00696
O36 -0.00024 0.00268 0.00183
O37 -0.00962 0.00487 0.00888
O38 -0.00120 0.00137 -0.00451
Na1 0.00216 0.00264 -0.01022
Na2 -0.00012 -0.00094 -0.00079
Na3 -0.00223 0.00124 -0.00116
Na4 0.00036 -0.00017 0.00273
Na5 0.00018 0.00000 -0.00006
Na6 0.00053 0.00028 -0.00165
Hg1 0.00288 0.00001 0.00357
Hg2 -0.00183 0.00386 0.00219
Hg3 -0.00340 -0.00113 0.00426
Hg4 -0.00762 0.01751 -0.00009

O5 moved by 0.01500 0.00000 0.00001
H1 -0.00196 0.00116 0.00285
H2 0.00056 0.00119 -0.00103
N1 -0.00512 -0.00003 -0.00224
N2 0.00348 0.00087 -0.00186
N3 -0.00261 0.00850 -0.00130
N4 -0.00377 -0.00093 -0.00466
N5 -0.00185 -0.00137 0.00717
N6 0.00398 0.00110 0.00122
N7 -0.00094 0.00222 0.00147
N8 0.00013 0.00185 0.00237
N9 -0.00650 -0.00217 -0.00023
N10 0.48942 -0.08197 -0.04973
N11 0.00043 0.01165 0.00530
N12 0.00220 0.00246 -0.00224
O1 -0.00161 0.00082 0.00004
O2 -0.00003 -0.00109 0.00311
O3 0.00963 0.01369 -0.00329
O4 -0.00034 0.00193 -0.00088
O5 -0.71733 0.12348 0.08867
O6 0.01080 0.00238 -0.00789
O7 0.01235 -0.00373 -0.01030
O8 -0.00109 -0.00574 0.00546
O9 -0.00021 0.00268 0.00768
O10 0.00432 -0.00224 0.00164
O11 -0.00092 0.00016 0.00242
O12 0.00072 0.00680 -0.00936
O13 0.01023 -0.01899 0.00243
O14 -0.00163 -0.00076 0.00914
O15 0.00029 0.00058 -0.00033
O16 0.00096 -0.00198 0.00177
O17 -0.00071 -0.00167 -0.00547
O18 0.00138 -0.00473 -0.00439
O19 0.16248 0.00485 0.03850
O20 -0.00557 -0.00281 0.00630
O21 0.00267 -0.00058 -0.00038
O22 0.00005 0.00265 0.00733
O23 0.00026 0.00032 0.00138
O24 -0.00625 0.01163 -0.00070
O25 -0.00214 0.00048 -0.00183
O26 -0.00134 -0.00681 0.00046
O27 0.00026 0.00230 -0.00024
O28 -0.00397 -0.00186 -0.00199
O29 -0.00029 -0.00423 0.00243
O30 0.00941 -0.00806 -0.00390
O31 -0.01087 -0.01999 -0.00357
O32 0.04976 -0.06724 -0.08103
O33 0.00053 -0.00130 -0.00126
O34 -0.00636 -0.00621 -0.00680
O35 0.00021 -0.00016 -0.00085
O36 0.00147 0.00174 0.00008
O37 -0.00654 0.00521 0.00648
O38 0.00274 0.00834 0.00045
Na1 0.00300 -0.00188 -0.00564
Na2 -0.01081 0.00197 -0.00027
Na3 -0.00019 -0.00050 0.00087
Na4 0.00005 0.00030 0.00218
Na5 -0.00002 0.00136 0.00028
Na6 -0.00050 0.00083 -0.00041
Hg1 0.00037 0.01650 0.00290
Hg2 -0.00062 0.00047 0.00087
Hg3 0.01411 0.00145 0.00143
Hg4 0.00379 0.00512 -0.00063

O5 moved by -0.01500 0.00000 -0.00001
H1 -0.00194 0.00076 0.00141
H2 0.00337 0.00073 -0.00324
N1 -0.00060 0.00089 0.00117
N2 0.00010 0.00114 -0.00310
N3 0.00530 0.00550 -0.01125
N4 0.00050 0.00284 0.00983
N5 0.00450 -0.00514 0.00204
N6 0.00177 -0.00026 -0.00014
N7 -0.00042 0.00062 -0.00195
N8 0.00126 0.00098 -0.00200
N9 0.00394 -0.00428 -0.00904
N10 -0.55810 0.09814 0.05567
N11 -0.00309 0.00233 0.00720
N12 -0.00346 -0.00446 0.00910
O1 -0.00037 0.00144 0.00085
O2 -0.00049 -0.00150 0.00544
O3 0.00594 0.01184 -0.00118
O4 0.00025 0.00301 0.00044
O5 0.78623 -0.14210 -0.09978
O6 0.00936 0.00779 -0.01215
O7 0.00790 -0.00263 -0.00756
O8 -0.00126 0.00248 -0.00322
O9 -0.00267 -0.00305 0.00196
O10 0.00139 -0.00122 0.00096
O11 -0.00226 -0.00279 -0.00441
O12 -0.00129 0.00524 -0.00298
O13 0.00631 -0.01743 0.00359
O14 0.00189 0.00022 -0.00570
O15 -0.00182 0.00033 -0.00372
O16 0.00207 -0.00057 0.00018
O17 0.00125 -0.00092 -0.00302
O18 0.00001 -0.00391 -0.00222
O19 -0.16364 -0.00036 -0.03094
O20 -0.01473 -0.00358 0.01158
O21 0.00615 0.00272 -0.00194
O22 0.00051 0.00945 0.00503
O23 0.00126 0.00059 0.00264
O24 -0.00936 0.01396 0.00521
O25 -0.00397 0.00360 -0.00691
O26 -0.00328 -0.00581 0.00394
O27 -0.00017 0.00262 0.00071
O28 -0.00176 -0.00161 -0.00062
O29 -0.00113 -0.00442 0.00424
O30 -0.00473 -0.00456 -0.00052
O31 -0.00565 -0.01643 -0.00243
O32 -0.04834 0.06571 0.08070
O33 0.00192 -0.00093 -0.00116
O34 0.00390 0.00410 0.00926
O35 0.00271 -0.00026 -0.00892
O36 0.00052 0.00051 -0.00097
O37 -0.01365 0.00496 0.01359
O38 -0.00296 -0.00879 -0.00409
Na1 -0.00389 0.00316 0.00525
Na2 0.01068 -0.00263 -0.00297
Na3 -0.00131 0.00121 0.00011
Na4 0.00019 -0.00091 0.00100
Na5 0.00078 -0.00010 0.00013
Na6 0.00201 -0.00013 -0.00057
Hg1 0.00450 -0.01791 -0.00155
Hg2 0.00223 0.00362 0.00031
Hg3 -0.01885 -0.00277 -0.00270
Hg4 -0.00546 -0.00106 -0.00057

O5 moved by 0.00000 0.01500 0.00000
H1 -0.00187 0.00079 0.00176
H2 0.00352 0.00213 -0.00226
N1 -0.00305 0.00068 -0.00058
N2 0.00627 0.00435 0.00352
N3 0.00269 0.00748 -0.00888
N4 0.00324 0.00494 0.00999
N5 0.00363 -0.00454 0.00272
N6 0.00174 -0.00037 -0.00001
N7 -0.00049 0.00073 -0.00144
N8 0.00061 0.00188 0.00021
N9 -0.00029 -0.00455 -0.00564
N10 -0.07520 0.17165 0.03639
N11 -0.00300 0.00439 0.00887
N12 -0.00333 -0.00364 0.00709
O1 -0.00048 0.00148 0.00080
O2 -0.00033 -0.00135 0.00499
O3 0.00744 0.01316 -0.00231
O4 0.00001 0.00223 -0.00007
O5 0.12773 -0.17208 -0.08664
O6 0.01088 0.00677 -0.01195
O7 0.00861 -0.00286 -0.00794
O8 -0.00088 0.00146 -0.00110
O9 -0.00165 -0.00030 0.00384
O10 0.00302 -0.00184 0.00137
O11 -0.00376 -0.00329 -0.00369
O12 -0.00057 0.00529 -0.00433
O13 0.00776 -0.01864 0.00334
O14 0.00218 0.00191 -0.00908
O15 -0.00065 0.00041 -0.00200
O16 0.00226 0.00171 0.00017
O17 0.00038 -0.00111 -0.00463
O18 0.00001 -0.00411 -0.00234
O19 0.02140 -0.04250 0.00240
O20 -0.01090 -0.00290 0.00954
O21 0.00605 0.00279 -0.00143
O22 0.00092 0.00625 0.00527
O23 0.00132 0.00057 0.00257
O24 -0.00867 0.01364 0.00412
O25 -0.00342 0.00303 -0.00602
O26 -0.00305 -0.00604 0.00326
O27 -0.00015 0.00260 0.00054
O28 -0.00185 -0.00142 -0.00054
O29 -0.00067 -0.00421 0.00342
O30 0.00036 -0.00599 -0.00136
O31 -0.00712 -0.01681 -0.00336
O32 -0.07896 0.00870 0.05453
O33 0.00160 -0.00139 -0.00076
O34 0.00175 0.00681 0.01108
O35 0.00191 -0.00084 -0.00895
O36 0.00095 0.00093 -0.00029
O37 -0.01190 0.00440 0.01144
O38 0.00448 0.00724 -0.00512
Na1 -0.00118 0.00181 -0.00028
Na2 0.00228 0.00000 -0.00006
Na3 -0.00111 0.00108 0.00024
Na4 -0.00019 -0.00095 0.00154
Na5 0.00053 0.00010 -0.00002
Na6 0.00061 -0.00018 -0.00012
Hg1 -0.00040 0.01020 -0.00488
Hg2 0.00146 0.00346 0.00033
Hg3 -0.00975 -0.00221 -0.00767
Hg4 -0.00272 -0.00292 0.00045

O5 moved by 0.00000 -0.01500 0.00000
H1 -0.00204 0.00114 0.00251
H2 0.00036 -0.00022 -0.00202
N1 -0.00275 0.00016 -0.00054
N2 -0.00278 -0.00222 -0.00857
N3 -0.00008 0.00656 -0.00356
N4 -0.00674 -0.00319 -0.00514
N5 -0.00103 -0.00196 0.00655
N6 0.00405 0.00123 0.00111
N7 -0.00088 0.00212 0.00101
N8 0.00075 0.00098 0.00025
N9 -0.00238 -0.00197 -0.00357
N10 0.07654 -0.17522 -0.04283
N11 0.00037 0.00970 0.00363
N12 0.00209 0.00165 -0.00028
O1 -0.00152 0.00078 0.00008
O2 -0.00019 -0.00123 0.00353
O3 0.00816 0.01243 -0.00217
O4 -0.00011 0.00269 -0.00039
O5 -0.13703 0.17754 0.08692
O6 0.00930 0.00336 -0.00805
O7 0.01167 -0.00352 -0.00994
O8 -0.00148 -0.00474 0.00332
O9 -0.00125 -0.00008 0.00592
O10 0.00274 -0.00165 0.00126
O11 0.00069 0.00078 0.00176
O12 0.00003 0.00678 -0.00809
O13 0.00881 -0.01780 0.00267
O14 -0.00195 -0.00265 0.01306
O15 -0.00086 0.00050 -0.00199
O16 0.00092 -0.00415 0.00184
O17 0.00013 -0.00148 -0.00392
O18 0.00140 -0.00454 -0.00430
O19 -0.01405 0.04669 0.00635
O20 -0.00932 -0.00346 0.00831
O21 0.00275 -0.00068 -0.00089
O22 -0.00037 0.00574 0.00711
O23 0.00020 0.00034 0.00143
O24 -0.00691 0.01194 0.00034
O25 -0.00267 0.00105 -0.00270
O26 -0.00156 -0.00659 0.00110
O27 0.00025 0.00232 -0.00009
O28 -0.00391 -0.00205 -0.00208
O29 -0.00072 -0.00443 0.00320
O30 0.00432 -0.00664 -0.00305
O31 -0.00947 -0.01965 -0.00266
O32 0.07983 -0.01268 -0.05549
O33 0.00084 -0.00086 -0.00169
O34 -0.00427 -0.00922 -0.00894
O35 0.00098 0.00045 -0.00067
O36 0.00104 0.00135 -0.00058
O37 -0.00823 0.00576 0.00854
O38 -0.00467 -0.00780 0.00158
Na1 0.00047 -0.00058 -0.00021
Na2 -0.00266 -0.00058 -0.00310
Na3 -0.00037 -0.00038 0.00074
Na4 0.00045 0.00035 0.00165
Na5 0.00022 0.00117 0.00044
Na6 0.00087 0.00090 -0.00087
Hg1 0.00545 -0.01287 0.00648
Hg2 0.00011 0.00060 0.00086
Hg3 0.00523 0.00099 0.00648
Hg4 0.00120 0.00705 -0.00165

O5 moved by -0.00036 0.00000 0.01500
H1 -0.00153 0.00079 0.00127
H2 0.00215 0.00037 -0.00281
N1 -0.00331 -0.00002 -0.00161
N2 0.00334 0.00124 0.00439
N3 0.00128 0.00793 -0.00658
N4 0.00040 0.00238 0.00157
N5 0.00342 -0.00345 0.00253
N6 0.00200 0.00051 -0.00057
N7 -0.00040 0.00106 -0.00225
N8 0.00142 0.00118 -0.00334
N9 -0.00138 -0.00475 -0.00498
N10 -0.07603 0.04693 0.17513
N11 -0.00354 0.00534 0.00955
N12 -0.00171 -0.00158 0.00431
O1 -0.00062 0.00095 0.00094
O2 -0.00030 -0.00155 0.00561
O3 0.00775 0.01361 -0.00244
O4 -0.00005 0.00288 0.00071
O5 0.10760 -0.08978 -0.15650
O6 0.01029 0.00680 -0.01262
O7 0.00872 -0.00301 -0.00775
O8 -0.00067 -0.00143 0.00022
O9 -0.00119 -0.00236 0.00068
O10 0.00305 -0.00182 0.00181
O11 -0.00172 -0.00388 0.00148
O12 -0.00017 0.00592 -0.00601
O13 0.00824 -0.01870 0.00294
O14 -0.00095 -0.00319 0.00353
O15 -0.00034 0.00054 -0.00144
O16 0.00052 -0.00117 -0.00025
O17 0.00078 -0.00162 -0.00199
O18 0.00039 -0.00389 -0.00243
O19 0.06084 -0.00502 -0.03455
O20 -0.01012 -0.00291 0.00925
O21 0.00522 0.00136 -0.00140
O22 0.00060 0.00622 0.00474
O23 0.00118 0.00040 0.00281
O24 -0.00865 0.01319 0.00349
O25 -0.00292 0.00230 -0.00445
O26 -0.00306 -0.00651 0.00341
O27 -0.00011 0.00232 0.00083
O28 -0.00236 -0.00159 -0.00072
O29 -0.00137 -0.00503 0.00514
O30 0.00235 -0.00528 -0.00189
O31 -0.00723 -0.01743 -0.00351
O32 -0.08782 0.05258 0.01731
O33 0.00134 -0.00097 -0.00042
O34 -0.00025 0.00435 0.00195
O35 0.00042 -0.00019 -0.00393
O36 0.00108 0.00144 0.00019
O37 -0.01028 0.00461 0.00954
O38 0.00237 0.00317 -0.00560
Na1 -0.00278 -0.00030 -0.00278
Na2 0.00168 0.00133 0.00007
Na3 -0.00064 0.00051 -0.00040
Na4 0.00055 -0.00062 0.00174
Na5 0.00049 0.00036 -0.00036
Na6 0.00103 0.00031 -0.00052
Hg1 0.00271 -0.00465 0.00326
Hg2 0.00036 0.00257 -0.00106
Hg3 -0.00923 -0.00441 -0.00495
Hg4 -0.00283 0.00164 -0.00030

O5 moved by 0.00036 0.00000 -0.01500
H1 -0.00238 0.00114 0.00300
H2 0.00174 0.00156 -0.00145
N1 -0.00248 0.00086 0.00050
N2 -0.00004 0.00057 -0.00957
N3 0.00134 0.00610 -0.00586
N4 -0.00381 -0.00055 0.00336
N5 -0.00083 -0.00304 0.00673
N6 0.00378 0.00034 0.00167
N7 -0.00097 0.00180 0.00182
N8 -0.00007 0.00168 0.00383
N9 -0.00129 -0.00175 -0.00423
N10 0.07816 -0.04861 -0.18326
N11 0.00089 0.00872 0.00294
N12 0.00049 -0.00040 0.00249
O1 -0.00138 0.00131 -0.00007
O2 -0.00021 -0.00104 0.00291
O3 0.00786 0.01198 -0.00205
O4 -0.00005 0.00203 -0.00117
O5 -0.11586 0.09002 0.15971
O6 0.00988 0.00335 -0.00739
O7 0.01157 -0.00337 -0.01014
O8 -0.00169 -0.00184 0.00203
O9 -0.00170 0.00201 0.00908
O10 0.00271 -0.00166 0.00080
O11 -0.00136 0.00128 -0.00336
O12 -0.00037 0.00614 -0.00641
O13 0.00832 -0.01774 0.00307
O14 0.00123 0.00248 0.00021
O15 -0.00118 0.00037 -0.00256
O16 0.00262 -0.00143 0.00224
O17 -0.00028 -0.00096 -0.00660
O18 0.00102 -0.00475 -0.00421
O19 -0.05401 0.00888 0.04394
O20 -0.01009 -0.00346 0.00859
O21 0.00358 0.00075 -0.00092
O22 -0.00006 0.00580 0.00765
O23 0.00034 0.00051 0.00120
O24 -0.00693 0.01238 0.00096
O25 -0.00317 0.00177 -0.00427
O26 -0.00155 -0.00612 0.00096
O27 0.00020 0.00260 -0.00038
O28 -0.00339 -0.00189 -0.00190
O29 -0.00002 -0.00360 0.00146
O30 0.00235 -0.00737 -0.00252
O31 -0.00935 -0.01902 -0.00251
O32 0.08804 -0.05427 -0.01985
O33 0.00109 -0.00127 -0.00204
O34 -0.00225 -0.00672 0.00039
O35 0.00247 -0.00021 -0.00573
O36 0.00091 0.00083 -0.00106
O37 -0.00986 0.00556 0.01045
O38 -0.00271 -0.00388 0.00206
Na1 0.00211 0.00155 0.00233
Na2 -0.00204 -0.00190 -0.00324
Na3 -0.00085 0.00019 0.00139
Na4 -0.00030 0.00001 0.00145
Na5 0.00026 0.00091 0.00077
Na6 0.00046 0.00041 -0.00046
Hg1 0.00188 0.00383 -0.00199
Hg2 0.00121 0.00149 0.00226
Hg3 0.00469 0.00320 0.00379
Hg4 0.00129 0.00245 -0.00090

O6 moved by 0.01500 0.00000 0.00001
H1 -0.00230 0.00110 0.00259
H2 0.00170 0.00095 -0.00167
N1 -0.00175 0.00066 0.00080
N2 -0.00695 0.00632 -0.00839
N3 0.00238 0.00502 -0.00546
N4 -0.00313 0.00030 0.00074
N5 0.00125 -0.00416 0.00586
N6 0.00334 -0.00175 0.00251
N7 -0.00083 0.00132 0.00121
N8 0.00059 0.00161 0.00220
N9 0.00595 -0.00020 -0.00875
N10 -0.00104 -0.00334 -0.00648
N11 0.28795 0.11126 -0.19239
N12 -0.00652 -0.00257 0.00523
O1 -0.00066 0.00258 -0.00144
O2 -0.00026 -0.00114 0.00332
O3 0.00682 0.00895 0.00058
O4 -0.00009 0.00204 -0.00087
O5 -0.00370 0.00186 0.00139
O6 -0.31621 -0.17660 0.31108
O7 0.01014 -0.00313 -0.00946
O8 0.00323 -0.00446 -0.00143
O9 0.00049 -0.00047 0.00553
O10 0.00226 -0.00158 0.00085
O11 -0.00011 -0.00054 -0.00049
O12 -0.00049 0.00656 -0.00723
O13 0.00816 -0.01667 0.00249
O14 0.00110 0.00016 0.00314
O15 -0.00164 -0.00001 -0.00288
O16 0.00586 -0.00561 0.00243
O17 0.00066 -0.00164 -0.00539
O18 0.00106 -0.00449 -0.00406
O19 0.00444 0.00292 0.00632
O20 -0.01545 -0.00302 0.01060
O21 0.00795 0.00289 -0.00129
O22 -0.01632 -0.00407 -0.05727
O23 -0.00006 0.00117 0.00060
O24 -0.00787 0.01301 0.00211
O25 -0.00003 0.00009 -0.00588
O26 -0.00233 -0.00599 0.00198
O27 0.00011 0.00280 -0.00023
O28 -0.00291 -0.00130 -0.00180
O29 -0.00045 -0.00415 0.00243
O30 0.00157 -0.00636 -0.00104
O31 0.03036 0.06813 -0.06340
O32 0.00337 -0.00247 0.00068
O33 0.00135 -0.00066 -0.00243
O34 0.00112 -0.00060 0.00080
O35 0.00147 -0.00007 -0.00428
O36 0.00077 0.00070 -0.00132
O37 -0.01061 0.00559 0.01001
O38 0.01077 0.00209 0.00147
Na1 -0.00032 -0.00005 0.00038
Na2 0.00184 -0.00119 -0.00227
Na3 -0.00060 0.00011 0.00113
Na4 0.00479 0.00418 0.00319
Na5 0.00047 0.00070 0.00134
Na6 0.00362 0.00064 -0.00096
Hg1 -0.00330 0.00005 -0.00218
Hg2 0.00064 0.00157 0.00181
Hg3 -0.00423 -0.00212 0.00047
Hg4 -0.00744 0.00304 0.00343

O6 moved by -0.01500 0.00000 -0.00001
H1 -0.00160 0.00082 0.00167
H2 0.00222 0.00097 -0.00260
N1 -0.00402 0.00018 -0.00190
N2 0.01035 -0.00455 0.00332
N3 0.00026 0.00901 -0.00704
N4 -0.00023 0.00156 0.00423
N5 0.00137 -0.00237 0.00338
N6 0.00243 0.00262 -0.00142
N7 -0.00054 0.00153 -0.00166
N8 0.00077 0.00124 -0.00179
N9 -0.00861 -0.00639 -0.00051
N10 0.00234 0.00129 -0.00039
N11 -0.28089 -0.08832 0.18615
N12 0.00522 0.00065 0.00160
O1 -0.00132 -0.00033 0.00232
O2 -0.00026 -0.00144 0.00522
O3 0.00875 0.01670 -0.00510
O4 0.00001 0.00290 0.00042
O5 -0.00514 0.00028 0.00094
O6 0.32804 0.17545 -0.31015
O7 0.01014 -0.00324 -0.00842
O8 -0.00567 0.00130 0.00371
O9 -0.00346 0.00006 0.00423
O10 0.00348 -0.00190 0.00176
O11 -0.00301 -0.00204 -0.00147
O12 -0.00006 0.00549 -0.00514
O13 0.00839 -0.01979 0.00353
O14 -0.00079 -0.00080 0.00048
O15 0.00012 0.00092 -0.00114
O16 -0.00281 0.00308 -0.00046
O17 -0.00016 -0.00093 -0.00311
O18 0.00034 -0.00415 -0.00257
O19 0.00167 0.00118 0.00243
O20 -0.00481 -0.00334 0.00726
O21 0.00085 -0.00078 -0.00104
O22 0.01573 0.01615 0.06933
O23 0.00158 -0.00026 0.00342
O24 -0.00772 0.01257 0.00237
O25 -0.00607 0.00400 -0.00284
O26 -0.00228 -0.00663 0.00240
O27 -0.00003 0.00213 0.00069
O28 -0.00283 -0.00218 -0.00082
O29 -0.00096 -0.00449 0.00421
O30 0.00304 -0.00623 -0.00331
O31 -0.04682 -0.10214 0.05538
O32 -0.00094 -0.00082 -0.00285
O33 0.00108 -0.00158 -0.00001
O34 -0.00357 -0.00165 0.00165
O35 0.00143 -0.00034 -0.00543
O36 0.00123 0.00156 0.00045
O37 -0.00956 0.00457 0.01001
O38 -0.01130 -0.00282 -0.00506
Na1 -0.00045 0.00130 -0.00079
Na2 -0.00207 0.00051 -0.00092
Na3 -0.00089 0.00059 -0.00014
Na4 -0.00456 -0.00477 0.00001
Na5 0.00028 0.00056 -0.00093
Na6 -0.00214 0.00007 0.00000
Hg1 0.00794 -0.00137 0.00349
Hg2 0.00095 0.00250 -0.00063
Hg3 -0.00039 0.00081 -0.00179
Hg4 0.00592 0.00109 -0.00468

O6 moved by 0.00000 0.01500 0.00000
H1 -0.00194 0.00102 0.00224
H2 0.00158 0.00106 -0.00190
N1 -0.00300 0.00015 -0.00080
N2 -0.00291 0.00391 -0.00406
N3 0.00256 0.00456 -0.00588
N4 -0.00360 -0.00035 -0.00007
N5 0.00048 -0.00493 0.00607
N6 0.00372 0.00153 0.00076
N7 -0.00080 0.00185 0.00053
N8 0.00067 0.00145 -0.00012
N9 0.00095 -0.00440 -0.00545
N10 0.00224 -0.00455 -0.00877
N11 0.09887 0.22725 -0.08581
N12 -0.00157 0.00135 0.00042
O1 -0.00116 0.00042 0.00116
O2 -0.00019 -0.00127 0.00382
O3 0.00777 0.01307 -0.00235
O4 0.00003 0.00265 -0.00014
O5 -0.00710 0.00277 0.00281
O6 -0.16903 -0.25682 0.11464
O7 0.01078 -0.00307 -0.00931
O8 -0.00361 -0.00106 0.00351
O9 0.00041 -0.00085 0.00479
O10 0.00289 -0.00170 0.00134
O11 -0.00014 0.00008 -0.00035
O12 -0.00048 0.00675 -0.00672
O13 0.00798 -0.01653 0.00252
O14 0.00112 0.00074 0.00363
O15 -0.00067 0.00057 -0.00185
O16 0.00443 -0.00406 0.00119
O17 -0.00022 -0.00034 -0.00378
O18 0.00105 -0.00449 -0.00397
O19 0.00336 0.00367 0.00566
O20 -0.01171 -0.00260 0.00887
O21 0.00428 0.00038 -0.00069
O22 -0.02594 -0.03873 0.04762
O23 0.00065 0.00012 0.00201
O24 -0.00787 0.01328 0.00211
O25 -0.00188 0.00062 -0.00342
O26 -0.00269 -0.00562 0.00041
O27 0.00015 0.00237 0.00003
O28 -0.00342 -0.00211 -0.00160
O29 -0.00074 -0.00445 0.00322
O30 0.00206 -0.00535 -0.00166
O31 0.09637 0.04016 -0.08431
O32 -0.00423 0.00415 0.00022
O33 0.00113 -0.00100 -0.00147
O34 0.00062 -0.00080 -0.00041
O35 0.00152 -0.00005 -0.00367
O36 0.00105 0.00138 -0.00038
O37 -0.01059 0.00633 0.01026
O38 0.00417 -0.00073 -0.00061
Na1 -0.00031 -0.00039 0.00024
Na2 0.00133 0.00888 0.00120
Na3 -0.00061 0.00003 0.00053
Na4 0.00327 0.00820 0.00418
Na5 0.00020 0.00089 0.00035
Na6 0.00046 0.00091 -0.00092
Hg1 -0.00154 -0.00274 -0.00013
Hg2 0.00049 0.00144 0.00072
Hg3 -0.00113 -0.00041 0.00041
Hg4 0.00044 0.00542 0.00316

O6 moved by 0.00000 -0.01500 0.00000
H1 -0.00196 0.00091 0.00202
H2 0.00233 0.00088 -0.00238
N1 -0.00279 0.00069 -0.00034
N2 0.00634 -0.00213 -0.00085
N3 0.00008 0.00949 -0.00664
N4 0.00023 0.00221 0.00506
N5 0.00216 -0.00155 0.00314
N6 0.00206 -0.00062 0.00031
N7 -0.00057 0.00101 -0.00100
N8 0.00070 0.00140 0.00050
N9 -0.00362 -0.00210 -0.00375
N10 -0.00095 0.00258 0.00201
N11 -0.09815 -0.21355 0.09460
N12 0.00031 -0.00339 0.00646
O1 -0.00085 0.00181 -0.00025
O2 -0.00032 -0.00132 0.00473
O3 0.00783 0.01251 -0.00215
O4 -0.00011 0.00228 -0.00029
O5 -0.00169 -0.00065 -0.00051
O6 0.18299 0.26678 -0.12969
O7 0.00948 -0.00330 -0.00855
O8 0.00119 -0.00213 -0.00130
O9 -0.00331 0.00045 0.00487
O10 0.00287 -0.00178 0.00129
O11 -0.00298 -0.00266 -0.00161
O12 -0.00008 0.00530 -0.00564
O13 0.00859 -0.01992 0.00350
O14 -0.00081 -0.00139 -0.00001
O15 -0.00083 0.00035 -0.00214
O16 -0.00135 0.00150 0.00076
O17 0.00072 -0.00223 -0.00472
O18 0.00035 -0.00416 -0.00265
O19 0.00272 0.00040 0.00305
O20 -0.00852 -0.00378 0.00898
O21 0.00454 0.00175 -0.00164
O22 0.02577 0.05107 -0.03416
O23 0.00088 0.00078 0.00203
O24 -0.00772 0.01230 0.00237
O25 -0.00423 0.00350 -0.00536
O26 -0.00192 -0.00701 0.00400
O27 -0.00006 0.00254 0.00044
O28 -0.00234 -0.00138 -0.00102
O29 -0.00067 -0.00420 0.00343
O30 0.00257 -0.00729 -0.00274
O31 -0.10933 -0.07546 0.07587
O32 0.00676 -0.00750 -0.00240
O33 0.00131 -0.00124 -0.00096
O34 -0.00304 -0.00142 0.00283
O35 0.00139 -0.00036 -0.00603
O36 0.00094 0.00090 -0.00048
O37 -0.00957 0.00382 0.00977
O38 -0.00455 0.00009 -0.00305
Na1 -0.00044 0.00165 -0.00065
Na2 -0.00195 -0.01071 -0.00468
Na3 -0.00088 0.00068 0.00045
Na4 -0.00287 -0.00848 -0.00057
Na5 0.00055 0.00037 0.00005
Na6 0.00097 -0.00020 -0.00009
Hg1 0.00613 0.00141 0.00146
Hg2 0.00110 0.00264 0.00045
Hg3 -0.00350 -0.00089 -0.00176
Hg4 -0.00188 -0.00126 -0.00438

O6 moved by -0.00036 0.00000 0.01500
H1 -0.00138 0.00067 0.00073
H2 0.00263 0.00074 -0.00311
N1 -0.00508 -0.00075 -0.00402
N2 0.00720 -0.00397 0.00676
N3 0.00044 0.01002 -0.00833
N4 -0.00110 0.00089 0.00362
N5 0.00540 0.00376 -0.00066
N6 0.00203 0.00492 -0.00386
N7 -0.00043 0.00201 -0.00346
N8 0.00072 0.00161 -0.00771
N9 -0.00611 -0.00371 -0.00133
N10 0.00182 0.00397 0.00651
N11 -0.18620 -0.07896 0.40293
N12 0.00634 -0.00217 0.00551
O1 -0.00085 -0.00189 0.00462
O2 -0.00030 -0.00180 0.00643
O3 0.00845 0.01389 -0.00407
O4 0.00046 0.00449 0.00257
O5 -0.00232 -0.00089 -0.00140
O6 0.31239 0.12376 -0.53445
O7 0.00748 -0.00383 -0.00634
O8 -0.00406 0.00073 0.00036
O9 -0.00064 0.00041 0.00195
O10 0.00390 -0.00197 0.00255
O11 -0.00218 -0.00169 -0.00113
O12 -0.00029 0.00523 -0.00397
O13 0.00771 -0.02058 0.00387
O14 -0.00011 -0.00045 0.00044
O15 0.00092 0.00140 0.00003
O16 -0.00341 0.00178 -0.00160
O17 -0.00179 0.00147 0.00179
O18 0.00022 -0.00401 -0.00201
O19 0.00054 0.00055 0.00020
O20 -0.00671 -0.00399 0.00782
O21 0.00079 -0.00043 -0.00171
O22 -0.08000 0.01636 0.14468
O23 0.00229 -0.00095 0.00518
O24 -0.00732 0.01017 0.00272
O25 -0.00864 0.00520 -0.00307
O26 -0.00178 -0.01087 0.00855
O27 -0.00006 0.00152 0.00136
O28 -0.00274 -0.00269 -0.00030
O29 -0.00134 -0.00533 0.00620
O30 0.00310 -0.00713 -0.00360
O31 -0.05127 -0.07063 -0.02185
O32 0.00414 -0.00754 -0.00557
O33 0.00122 -0.00156 0.00100
O34 -0.00442 -0.00317 0.00112
O35 0.00176 -0.00004 -0.00530
O36 0.00136 0.00242 0.00172
O37 -0.01007 0.00483 0.01029
O38 -0.00579 0.00076 -0.00824
Na1 -0.00062 0.00073 -0.00012
Na2 0.00129 0.00598 0.00441
Na3 -0.00093 0.00084 -0.00136
Na4 -0.00010 -0.00075 0.00475
Na5 0.00063 0.00025 -0.00184
Na6 -0.00325 0.00076 -0.00212
Hg1 0.00650 0.00001 0.00581
Hg2 0.00110 0.00281 -0.00251
Hg3 -0.00436 0.00096 -0.00124
Hg4 0.01284 0.00585 -0.01021

O6 moved by 0.00036 0.00000 -0.01500
H1 -0.00254 0.00126 0.00356
H2 0.00127 0.00119 -0.00116
N1 -0.00068 0.00160 0.00294
N2 -0.00402 0.00590 -0.01172
N3 0.00220 0.00398 -0.00411
N4 -0.00227 0.00097 0.00139
N5 -0.00275 -0.01026 0.00993
N6 0.00373 -0.00415 0.00501
N7 -0.00094 0.00083 0.00301
N8 0.00065 0.00123 0.00830
N9 0.00354 -0.00273 -0.00795
N10 -0.00050 -0.00603 -0.01343
N11 0.21206 0.10884 -0.42276
N12 -0.00768 0.00018 0.00135
O1 -0.00116 0.00421 -0.00383
O2 -0.00022 -0.00078 0.00210
O3 0.00715 0.01163 -0.00037
O4 -0.00057 0.00039 -0.00308
O5 -0.00655 0.00305 0.00374
O6 -0.32512 -0.12936 0.55097
O7 0.01277 -0.00254 -0.01155
O8 0.00169 -0.00395 0.00183
O9 -0.00218 -0.00083 0.00773
O10 0.00184 -0.00150 0.00005
O11 -0.00093 -0.00088 -0.00084
O12 -0.00026 0.00684 -0.00844
O13 0.00884 -0.01586 0.00214
O14 0.00043 -0.00019 0.00316
O15 -0.00246 -0.00050 -0.00405
O16 0.00661 -0.00439 0.00360
O17 0.00237 -0.00417 -0.01045
O18 0.00119 -0.00463 -0.00461
O19 0.00556 0.00355 0.00858
O20 -0.01358 -0.00239 0.01009
O21 0.00806 0.00256 -0.00063
O22 0.08496 -0.00469 -0.13839
O23 -0.00079 0.00189 -0.00121
O24 -0.00827 0.01540 0.00174
O25 0.00251 -0.00111 -0.00564
O26 -0.00281 -0.00177 -0.00412
O27 0.00015 0.00341 -0.00091
O28 -0.00299 -0.00077 -0.00232
O29 -0.00005 -0.00329 0.00038
O30 0.00151 -0.00550 -0.00078
O31 0.03471 0.03415 0.01717
O32 -0.00185 0.00439 0.00336
O33 0.00122 -0.00068 -0.00347
O34 0.00202 0.00099 0.00137
O35 0.00116 -0.00036 -0.00443
O36 0.00063 -0.00017 -0.00261
O37 -0.01009 0.00534 0.00970
O38 0.00557 -0.00142 0.00461
Na1 -0.00012 0.00055 -0.00032
Na2 -0.00157 -0.00668 -0.00753
Na3 -0.00056 -0.00014 0.00237
Na4 0.00055 0.00069 -0.00115
Na5 0.00013 0.00102 0.00228
Na6 0.00479 -0.00006 0.00109
Hg1 -0.00191 -0.00133 -0.00451
Hg2 0.00048 0.00127 0.00372
Hg3 -0.00027 -0.00226 -0.00003
Hg4 -0.01470 -0.00194 0.00913

O7 moved by 0.01500 0.00000 0.00001
H1 -0.00264 0.00021 0.00067
H2 0.00154 0.00085 -0.00165
N1 0.00030 0.00089 0.00442
N2 0.00114 0.00096 -0.00050
N3 0.00939 -0.00009 -0.01056
N4 -0.00329 0.00149 0.00581
N5 0.43537 -0.03665 -0.24178
N6 0.00714 0.00318 0.00221
N7 -0.00087 0.00264 -0.00056
N8 0.00099 0.00010 0.00064
N9 -0.00229 -0.00320 -0.00350
N10 -0.00185 0.00406 0.00230
N11 -0.00266 0.00732 0.01000
N12 -0.00889 0.00015 0.00026
O1 -0.00215 -0.00069 -0.00129
O2 0.00032 -0.00179 0.00468
O3 0.00807 0.01303 -0.00259
O4 -0.00014 0.00270 0.00060
O5 -0.00218 -0.00047 -0.00021
O6 0.01009 0.00574 -0.01267
O7 -0.55228 0.07105 0.39378
O8 0.00060 -0.00292 0.00323
O9 -0.00090 -0.00050 0.00351
O10 0.00316 0.00083 -0.00120
O11 0.00004 -0.00234 -0.00074
O12 -0.00086 0.00725 -0.00529
O13 0.00892 -0.01144 0.00707
O14 0.00047 -0.00007 0.00066
O15 -0.00234 -0.00018 -0.00345
O16 0.00210 -0.00116 0.00042
O17 0.00003 -0.00100 -0.00420
O18 0.00101 -0.00476 -0.00370
O19 0.00165 -0.00003 0.00158
O20 -0.00966 -0.00307 0.00786
O21 0.00899 0.00186 -0.00107
O22 0.00075 0.00532 0.00401
O23 -0.00104 -0.00144 0.00029
O24 0.06566 -0.06701 -0.07184
O25 0.00230 -0.00054 -0.00043
O26 0.04202 0.04485 -0.08268
O27 0.00058 0.00152 0.00012
O28 -0.00588 -0.00332 -0.00182
O29 -0.00081 -0.00362 0.00295
O30 0.00271 -0.00668 -0.00271
O31 -0.00822 -0.01821 -0.00385
O32 0.00203 -0.00482 -0.00740
O33 0.00788 -0.00120 0.00369
O34 -0.00118 -0.00148 -0.00027
O35 0.00285 -0.00019 -0.00651
O36 0.00255 0.00160 -0.00342
O37 -0.01541 0.00668 0.01333
O38 0.00003 0.00005 -0.00265
Na1 0.00023 0.00055 0.00118
Na2 0.00075 0.00009 -0.00150
Na3 0.00358 0.00062 -0.00288
Na4 0.00349 -0.00342 0.00236
Na5 0.01039 -0.00683 -0.00150
Na6 0.00041 0.00088 0.00142
Hg1 0.00041 0.00036 0.00227
Hg2 -0.00625 0.00068 -0.00232
Hg3 -0.01814 -0.00036 0.00335
Hg4 -0.00002 0.00195 0.00204

O7 moved by -0.01500 0.00000 -0.00001
H1 -0.00125 0.00171 0.00358
H2 0.00237 0.00107 -0.00262
N1 -0.00609 -0.00002 -0.00547
N2 0.00223 0.00089 -0.00445
N3 -0.00675 0.01411 -0.00202
N4 -0.00008 0.00038 -0.00082
N5 -0.39914 0.02666 0.21764
N6 -0.00134 -0.00231 -0.00106
N7 -0.00049 0.00022 0.00009
N8 0.00038 0.00269 -0.00006
N9 -0.00035 -0.00331 -0.00572
N10 0.00312 -0.00604 -0.00911
N11 -0.00002 0.00671 0.00255
N12 0.00760 -0.00215 0.00658
O1 0.00016 0.00295 0.00215
O2 -0.00083 -0.00081 0.00387
O3 0.00753 0.01255 -0.00190
O4 0.00003 0.00224 -0.00108
O5 -0.00663 0.00259 0.00253
O6 0.01008 0.00443 -0.00739
O7 0.53865 -0.07339 -0.37351
O8 -0.00297 -0.00029 -0.00105
O9 -0.00200 0.00009 0.00617
O10 0.00257 -0.00432 0.00384
O11 -0.00315 -0.00026 -0.00121
O12 0.00031 0.00479 -0.00704
O13 0.00763 -0.02503 -0.00108
O14 -0.00014 -0.00057 0.00296
O15 0.00081 0.00109 -0.00059
O16 0.00101 -0.00142 0.00153
O17 0.00050 -0.00159 -0.00440
O18 0.00039 -0.00388 -0.00293
O19 0.00444 0.00411 0.00715
O20 -0.01060 -0.00330 0.01000
O21 -0.00017 0.00028 -0.00126
O22 -0.00019 0.00672 0.00833
O23 0.00255 0.00232 0.00368
O24 -0.07995 0.09026 0.07362
O25 -0.00842 0.00466 -0.00832
O26 -0.04637 -0.05652 0.08475
O27 -0.00049 0.00339 0.00034
O28 0.00011 -0.00016 -0.00081
O29 -0.00060 -0.00497 0.00362
O30 0.00191 -0.00594 -0.00168
O31 -0.00834 -0.01822 -0.00218
O32 0.00034 0.00160 0.00516
O33 -0.00546 -0.00102 -0.00611
O34 -0.00127 -0.00076 0.00270
O35 0.00006 -0.00022 -0.00320
O36 -0.00052 0.00066 0.00254
O37 -0.00476 0.00349 0.00671
O38 -0.00035 -0.00069 -0.00098
Na1 -0.00098 0.00071 -0.00157
Na2 -0.00100 -0.00070 -0.00167
Na3 -0.00503 -0.00001 0.00383
Na4 -0.00321 0.00279 0.00082
Na5 -0.01086 0.00908 0.00226
Na6 0.00108 -0.00017 -0.00239
Hg1 0.00420 -0.00166 -0.00092
Hg2 0.00784 0.00340 0.00346
Hg3 0.01344 -0.00100 -0.00469
Hg4 -0.00157 0.00214 -0.00318

O7 moved by 0.00000 0.01500 0.00000
H1 -0.00181 0.00197 0.00288
H2 0.00190 0.00094 -0.00207
N1 -0.00407 0.00512 0.00093
N2 0.00148 0.00113 -0.00257
N3 0.00113 0.00590 -0.00800
N4 -0.00323 -0.00118 0.00059
N5 -0.03488 0.17451 0.01907
N6 -0.00147 0.00004 -0.00361
N7 -0.00061 0.00079 0.00033
N8 0.00121 0.00410 0.00118
N9 -0.00118 -0.00374 -0.00484
N10 0.00136 -0.00249 -0.00449
N11 -0.00178 0.00687 0.00713
N12 0.00046 -0.00200 0.00518
O1 -0.00071 0.00144 0.00198
O2 -0.00030 -0.00074 0.00381
O3 0.00785 0.01299 -0.00229
O4 -0.00072 0.00112 -0.00125
O5 -0.00496 0.00140 0.00134
O6 0.01014 0.00519 -0.01064
O7 0.08271 -0.19949 -0.02698
O8 -0.00137 -0.00030 -0.00046
O9 -0.00139 -0.00027 0.00482
O10 0.00338 -0.00318 0.00198
O11 -0.00098 0.00057 -0.00067
O12 0.00059 0.00666 -0.00538
O13 0.00888 -0.01711 0.00433
O14 0.00061 0.00042 0.00291
O15 -0.00130 -0.00026 -0.00277
O16 0.00174 -0.00149 0.00095
O17 0.00035 -0.00195 -0.00491
O18 0.00078 -0.00410 -0.00336
O19 0.00324 0.00260 0.00469
O20 -0.01025 -0.00303 0.00907
O21 0.00402 0.00135 -0.00145
O22 0.00050 0.00578 0.00592
O23 0.00173 0.00397 0.00668
O24 -0.11125 0.02894 0.07218
O25 -0.00474 0.00301 -0.00581
O26 0.07231 -0.02030 -0.06575
O27 -0.00018 0.00301 -0.00005
O28 -0.00042 -0.00067 -0.00070
O29 -0.00031 -0.00539 0.00349
O30 0.00227 -0.00600 -0.00200
O31 -0.00821 -0.01801 -0.00316
O32 0.00148 -0.00173 0.00091
O33 -0.00084 -0.00266 -0.00285
O34 -0.00100 -0.00083 0.00156
O35 0.00122 0.00089 -0.00420
O36 0.00332 0.00119 -0.00431
O37 -0.01022 0.00566 0.01079
O38 0.00009 -0.00062 -0.00192
Na1 -0.00031 0.00026 -0.00032
Na2 -0.00025 0.00006 -0.00192
Na3 -0.00005 -0.00510 0.00269
Na4 0.00059 -0.00263 0.00283
Na5 -0.00803 0.00711 0.00157
Na6 0.00103 0.00058 -0.00067
Hg1 0.00288 -0.00138 0.00045
Hg2 0.00065 0.00114 0.00179
Hg3 -0.00143 0.00751 -0.00348
Hg4 -0.00164 0.00243 -0.00117

O7 moved by 0.00000 -0.01500 0.00000
H1 -0.00207 -0.00005 0.00140
H2 0.00201 0.00098 -0.00220
N1 -0.00182 -0.00414 -0.00201
N2 0.00190 0.00072 -0.00245
N3 0.00146 0.00815 -0.00446
N4 -0.00007 0.00305 0.00435
N5 0.03452 -0.18036 -0.00736
N6 0.00718 0.00079 0.00472
N7 -0.00075 0.00205 -0.00077
N8 0.00016 -0.00121 -0.00074
N9 -0.00143 -0.00277 -0.00442
N10 -0.00011 0.00046 -0.00240
N11 -0.00085 0.00714 0.00530
N12 -0.00171 -0.00002 0.00169
O1 -0.00127 0.00087 -0.00109
O2 -0.00022 -0.00185 0.00472
O3 0.00774 0.01259 -0.00218
O4 0.00062 0.00379 0.00077
O5 -0.00387 0.00074 0.00100
O6 0.01003 0.00496 -0.00935
O7 -0.06160 0.19289 0.00832
O8 -0.00102 -0.00291 0.00264
O9 -0.00152 -0.00014 0.00490
O10 0.00236 -0.00039 0.00072
O11 -0.00217 -0.00318 -0.00130
O12 -0.00113 0.00538 -0.00701
O13 0.00767 -0.01936 0.00165
O14 -0.00030 -0.00107 0.00072
O15 -0.00020 0.00116 -0.00123
O16 0.00137 -0.00109 0.00102
O17 0.00017 -0.00064 -0.00363
O18 0.00062 -0.00454 -0.00327
O19 0.00287 0.00148 0.00406
O20 -0.01002 -0.00334 0.00882
O21 0.00479 0.00079 -0.00088
O22 0.00004 0.00628 0.00649
O23 -0.00021 -0.00295 -0.00259
O24 0.09781 -0.00313 -0.06900
O25 -0.00139 0.00110 -0.00297
O26 -0.07641 0.00694 0.06953
O27 0.00026 0.00192 0.00051
O28 -0.00527 -0.00278 -0.00192
O29 -0.00109 -0.00327 0.00315
O30 0.00234 -0.00662 -0.00238
O31 -0.00835 -0.01842 -0.00284
O32 0.00086 -0.00149 -0.00314
O33 0.00326 0.00041 0.00044
O34 -0.00144 -0.00140 0.00090
O35 0.00165 -0.00130 -0.00547
O36 -0.00133 0.00103 0.00343
O37 -0.00990 0.00448 0.00920
O38 -0.00042 -0.00002 -0.00167
Na1 -0.00045 0.00101 -0.00011
Na2 -0.00001 -0.00067 -0.00127
Na3 -0.00149 0.00580 -0.00167
Na4 -0.00038 0.00208 0.00033
Na5 0.00843 -0.00590 -0.00104
Na6 0.00047 0.00012 -0.00034
Hg1 0.00176 0.00007 0.00084
Hg2 0.00096 0.00296 -0.00057
Hg3 -0.00309 -0.00885 0.00213
Hg4 0.00005 0.00164 -0.00004

O7 moved by -0.00036 0.00000 0.01500
H1 -0.00204 0.00192 0.00538
H2 0.00221 0.00109 -0.00254
N1 -0.00318 -0.00143 -0.00395
N2 0.00170 0.00126 -0.00581
N3 -0.00105 0.00718 -0.00326
N4 -0.00110 0.00063 0.00056
N5 -0.22619 0.00591 0.32033
N6 -0.00201 -0.00589 0.00071
N7 -0.00068 0.00028 0.00170
N8 0.00025 0.00301 -0.00479
N9 0.00049 -0.00338 -0.00644
N10 0.00239 -0.00462 -0.00845
N11 -0.00002 0.00613 0.00180
N12 0.00377 -0.00101 0.00339
O1 -0.00016 0.00640 0.00323
O2 -0.00077 -0.00076 0.00290
O3 0.00724 0.01244 -0.00155
O4 0.00109 0.00279 -0.00017
O5 -0.00584 0.00210 0.00236
O6 0.00956 0.00468 -0.00735
O7 0.39076 -0.02197 -0.37979
O8 -0.00221 -0.00196 0.00208
O9 -0.00211 0.00007 0.00686
O10 0.00212 -0.00321 0.00251
O11 -0.00239 -0.00050 -0.00111
O12 0.00038 0.00625 -0.00811
O13 0.00876 -0.01791 0.00294
O14 0.00008 -0.00060 0.00262
O15 -0.00073 0.00057 -0.00162
O16 0.00157 -0.00149 0.00203
O17 -0.00013 -0.00089 -0.00269
O18 0.00062 -0.00424 -0.00359
O19 0.00410 0.00346 0.00691
O20 -0.01121 -0.00331 0.01045
O21 0.00170 0.00044 -0.00090
O22 -0.00034 0.00695 0.00906
O23 0.00160 0.00348 0.00320
O24 -0.07421 0.06522 0.00439
O25 -0.00403 0.00185 -0.00520
O26 -0.09128 -0.05461 0.05164
O27 -0.00038 0.00361 -0.00027
O28 0.00092 0.00030 -0.00131
O29 0.00153 -0.00617 0.00496
O30 0.00167 -0.00572 -0.00118
O31 -0.00839 -0.01802 -0.00189
O32 0.00104 0.00108 0.00332
O33 -0.00443 -0.00024 -0.00703
O34 -0.00094 -0.00068 0.00313
O35 0.00083 -0.00034 -0.00416
O36 -0.00233 0.00048 0.00276
O37 -0.00829 0.00510 0.00884
O38 0.00000 -0.00091 0.00002
Na1 -0.00079 0.00098 -0.00209
Na2 -0.00061 -0.00043 -0.00244
Na3 -0.00380 0.00264 0.00499
Na4 -0.00195 0.00253 0.00025
Na5 0.00008 0.00197 0.00215
Na6 0.00147 -0.00020 -0.00265
Hg1 0.00303 -0.00099 -0.00230
Hg2 0.00573 0.00151 0.00563
Hg3 0.00895 -0.00407 -0.00572
Hg4 -0.00205 0.00127 -0.00474

O7 moved by 0.00036 0.00000 -0.01500
H1 -0.00190 0.00001 -0.00112
H2 0.00170 0.00083 -0.00173
N1 -0.00258 0.00219 0.00293
N2 0.00167 0.00060 0.00082
N3 0.00372 0.00676 -0.00923
N4 -0.00227 0.00121 0.00445
N5 0.25649 -0.01428 -0.32848
N6 0.00780 0.00673 0.00047
N7 -0.00068 0.00256 -0.00215
N8 0.00114 -0.00015 0.00516
N9 -0.00312 -0.00314 -0.00281
N10 -0.00109 0.00258 0.00157
N11 -0.00262 0.00789 0.01067
N12 -0.00513 -0.00099 0.00344
O1 -0.00184 -0.00407 -0.00231
O2 0.00025 -0.00182 0.00564
O3 0.00835 0.01314 -0.00292
O4 -0.00116 0.00214 -0.00026
O5 -0.00300 0.00004 -0.00003
O6 0.01060 0.00548 -0.01266
O7 -0.40211 0.01677 0.37864
O8 -0.00014 -0.00125 0.00012
O9 -0.00080 -0.00048 0.00285
O10 0.00361 -0.00025 0.00012
O11 -0.00071 -0.00208 -0.00086
O12 -0.00093 0.00582 -0.00428
O13 0.00778 -0.01850 0.00306
O14 0.00024 -0.00004 0.00099
O15 -0.00082 0.00034 -0.00241
O16 0.00155 -0.00109 -0.00006
O17 0.00063 -0.00169 -0.00580
O18 0.00078 -0.00440 -0.00304
O19 0.00201 0.00064 0.00185
O20 -0.00906 -0.00306 0.00743
O21 0.00719 0.00171 -0.00143
O22 0.00089 0.00510 0.00333
O23 -0.00009 -0.00258 0.00076
O24 0.05960 -0.04014 0.00108
O25 -0.00205 0.00223 -0.00354
O26 0.08972 0.04319 -0.04780
O27 0.00047 0.00132 0.00073
O28 -0.00667 -0.00378 -0.00132
O29 -0.00290 -0.00249 0.00172
O30 0.00294 -0.00689 -0.00320
O31 -0.00817 -0.01842 -0.00413
O32 0.00132 -0.00428 -0.00549
O33 0.00691 -0.00201 0.00456
O34 -0.00151 -0.00156 -0.00067
O35 0.00207 -0.00006 -0.00557
O36 0.00429 0.00175 -0.00360
O37 -0.01188 0.00508 0.01119
O38 -0.00032 0.00026 -0.00362
Na1 0.00004 0.00029 0.00167
Na2 0.00035 -0.00017 -0.00077
Na3 0.00234 -0.00196 -0.00397
Na4 0.00223 -0.00314 0.00294
Na5 0.00057 -0.00069 -0.00179
Na6 0.00001 0.00091 0.00167
Hg1 0.00159 -0.00032 0.00361
Hg2 -0.00417 0.00258 -0.00442
Hg3 -0.01360 0.00284 0.00446
Hg4 0.00047 0.00278 0.00354

O8 moved by 0.01500 0.00000 0.00001
H1 -0.00245 0.00089 0.00259
H2 0.00165 0.00059 -0.00189
N1 -0.00244 0.00021 -0.00021
N2 0.00434 0.00032 -0.00256
N3 0.00460 0.00398 -0.00876
N4 0.00322 0.00548 0.00767
N5 -0.00066 -0.00396 0.00648
N6 0.00244 0.00032 0.00043
N7 -0.00093 0.00142 0.00094
N8 0.00056 0.00117 0.00122
N9 -0.00284 -0.00289 -0.00365
N10 0.00044 -0.00182 -0.00505
N11 -0.00443 0.00548 0.01112
N12 0.20134 0.04788 -0.04361
O1 -0.00098 0.00112 0.00033
O2 -0.00067 -0.00116 0.00357
O3 0.00611 0.01319 -0.00427
O4 0.00002 0.00241 -0.00055
O5 -0.00431 0.00136 0.00168
O6 0.01458 0.00263 -0.01281
O7 0.01190 -0.00335 -0.00992
O8 -0.27804 -0.06654 0.04089
O9 -0.00240 0.00003 0.00611
O10 0.00246 -0.00170 0.00102
O11 -0.00241 -0.00385 -0.00232
O12 -0.00027 0.00692 -0.00524
O13 0.00623 -0.01690 0.00306
O14 0.00417 -0.00515 -0.00568
O15 -0.00098 0.00048 -0.00227
O16 0.00077 0.00180 0.00186
O17 0.00034 -0.00146 -0.00492
O18 0.00101 -0.00439 -0.00386
O19 0.00358 0.00257 0.00520
O20 -0.00926 -0.00350 0.00881
O21 0.05287 0.07917 -0.08656
O22 0.00053 0.00557 0.00381
O23 0.00092 0.00052 0.00218
O24 -0.00704 0.01262 0.00186
O25 -0.03043 -0.04827 0.06510
O26 -0.00057 -0.00549 0.00171
O27 0.00003 0.00266 -0.00008
O28 -0.00261 -0.00156 -0.00153
O29 -0.00043 -0.00414 0.00277
O30 0.00227 -0.00594 -0.00359
O31 -0.00686 -0.01708 -0.00315
O32 0.00129 -0.00070 0.00002
O33 -0.00044 0.00095 -0.00373
O34 -0.00446 -0.00340 -0.00611
O35 0.00143 -0.00065 -0.00765
O36 0.00076 0.00120 -0.00062
O37 -0.00791 0.01064 0.01308
O38 -0.00146 -0.00065 -0.00117
Na1 -0.00036 0.00030 -0.00013
Na2 -0.00018 -0.00037 -0.00122
Na3 -0.00147 0.00035 0.00069
Na4 -0.00577 -0.00040 0.00004
Na5 0.00160 0.00100 -0.00067
Na6 0.00104 0.00056 -0.00027
Hg1 0.05193 -0.00677 0.04101
Hg2 0.00300 0.00080 0.00053
Hg3 -0.00319 -0.00785 -0.00148
Hg4 -0.00119 0.00337 -0.00028

O8 moved by -0.01500 0.00000 -0.00001
H1 -0.00146 0.00104 0.00168
H2 0.00225 0.00134 -0.00239
N1 -0.00332 0.00063 -0.00088
N2 -0.00093 0.00151 -0.00244
N3 -0.00190 0.01001 -0.00379
N4 -0.00661 -0.00363 -0.00269
N5 0.00332 -0.00258 0.00275
N6 0.00335 0.00052 0.00070
N7 -0.00043 0.00143 -0.00136
N8 0.00080 0.00167 -0.00076
N9 0.00010 -0.00360 -0.00552
N10 0.00080 -0.00021 -0.00181
N11 0.00176 0.00852 0.00144
N12 -0.20216 -0.05046 0.05079
O1 -0.00102 0.00115 0.00053
O2 0.00016 -0.00144 0.00495
O3 0.00943 0.01239 -0.00032
O4 -0.00011 0.00251 0.00009
O5 -0.00449 0.00076 0.00065
O6 0.00568 0.00744 -0.00726
O7 0.00833 -0.00300 -0.00794
O8 0.27834 0.06560 -0.03964
O9 -0.00051 -0.00044 0.00361
O10 0.00328 -0.00177 0.00159
O11 -0.00074 0.00132 0.00037
O12 -0.00028 0.00514 -0.00712
O13 0.01031 -0.01952 0.00297
O14 -0.00390 0.00453 0.00936
O15 -0.00055 0.00043 -0.00176
O16 0.00234 -0.00438 0.00011
O17 0.00018 -0.00113 -0.00363
O18 0.00039 -0.00426 -0.00278
O19 0.00253 0.00152 0.00356
O20 -0.01093 -0.00288 0.00905
O21 -0.04527 -0.07958 0.08702
O22 0.00002 0.00648 0.00853
O23 0.00059 0.00040 0.00182
O24 -0.00857 0.01299 0.00263
O25 0.02377 0.05236 -0.07384
O26 -0.00407 -0.00712 0.00268
O27 0.00006 0.00226 0.00052
O28 -0.00315 -0.00192 -0.00109
O29 -0.00097 -0.00449 0.00385
O30 0.00233 -0.00666 -0.00091
O31 -0.00969 -0.01935 -0.00286
O32 0.00109 -0.00251 -0.00221
O33 0.00290 -0.00319 0.00130
O34 0.00209 0.00120 0.00859
O35 0.00146 0.00023 -0.00202
O36 0.00123 0.00106 -0.00026
O37 -0.01221 -0.00036 0.00700
O38 0.00113 0.00002 -0.00246
Na1 -0.00040 0.00096 -0.00028
Na2 -0.00009 -0.00026 -0.00197
Na3 -0.00003 0.00036 0.00029
Na4 0.00615 -0.00020 0.00316
Na5 -0.00086 0.00023 0.00117
Na6 0.00045 0.00015 -0.00070
Hg1 -0.04876 0.00619 -0.04197
Hg2 -0.00141 0.00327 0.00065
Hg3 -0.00143 0.00658 0.00016
Hg4 -0.00041 0.00069 -0.00089

O8 moved by 0.00000 0.01500 0.00000
H1 -0.00227 0.00087 0.00275
H2 0.00210 0.00067 -0.00073
N1 -0.00149 -0.00005 0.00075
N2 -0.00050 0.00191 -0.00646
N3 0.00678 0.00281 -0.01206
N4 -0.00082 0.00478 -0.00622
N5 0.00307 -0.00789 0.00474
N6 0.00469 -0.00019 0.00297
N7 -0.00117 0.00150 0.00310
N8 0.00035 0.00065 0.00220
N9 -0.00564 -0.00173 -0.00024
N10 0.00593 -0.00312 -0.00665
N11 0.00070 0.00997 0.00393
N12 0.02909 0.21488 -0.12073
O1 -0.00122 0.00161 -0.00074
O2 -0.00016 -0.00206 0.00217
O3 0.01111 0.01171 -0.00612
O4 0.00010 0.00262 -0.00074
O5 -0.00854 0.00419 0.00127
O6 0.00722 0.00560 -0.00774
O7 0.00882 -0.00188 -0.00933
O8 -0.06508 -0.26629 0.26914
O9 -0.00168 -0.00023 0.00610
O10 0.00210 -0.00115 0.00055
O11 -0.00747 0.00301 0.00326
O12 -0.00037 0.00635 -0.00422
O13 0.00640 -0.01643 0.00376
O14 -0.00384 0.00185 0.00896
O15 -0.00131 0.00056 -0.00299
O16 0.00238 -0.00321 0.00199
O17 0.00030 -0.00130 -0.00545
O18 0.00110 -0.00523 -0.00532
O19 0.00234 0.00271 0.00497
O20 -0.00692 -0.00330 0.00633
O21 0.07050 0.01214 -0.05247
O22 -0.00004 0.00591 0.00724
O23 -0.00043 0.00055 0.00029
O24 -0.00856 0.01550 0.00300
O25 -0.03242 0.03059 -0.09725
O26 -0.00236 -0.00423 0.00159
O27 0.00012 0.00237 -0.00070
O28 -0.00398 -0.00228 -0.00223
O29 -0.00036 -0.00374 0.00225
O30 0.00629 -0.00631 -0.00675
O31 -0.00897 -0.02011 -0.00278
O32 0.00027 0.00049 0.00192
O33 0.00070 0.00284 -0.00256
O34 -0.00158 -0.00168 0.00458
O35 -0.00017 -0.00362 0.00201
O36 0.00060 0.00121 -0.00089
O37 -0.00923 0.01093 0.01600
O38 0.00050 0.00005 0.00110
Na1 -0.00079 0.00020 0.00068
Na2 -0.00043 -0.00189 -0.00186
Na3 -0.00066 0.00005 0.00004
Na4 0.00155 0.00377 -0.00102
Na5 0.00075 -0.00132 0.00581
Na6 0.00061 0.00103 0.00045
Hg1 0.00421 0.00066 -0.00723
Hg2 0.00233 0.00026 -0.00135
Hg3 -0.00427 -0.01068 -0.00375
Hg4 -0.00027 0.00311 0.00069

O8 moved by 0.00000 -0.01500 0.00000
H1 -0.00164 0.00107 0.00152
H2 0.00180 0.00125 -0.00353
N1 -0.00428 0.00090 -0.00185
N2 0.00383 -0.00005 0.00142
N3 -0.00409 0.01128 -0.00031
N4 -0.00247 -0.00283 0.01127
N5 -0.00046 0.00137 0.00450
N6 0.00108 0.00104 -0.00188
N7 -0.00020 0.00135 -0.00356
N8 0.00101 0.00220 -0.00174
N9 0.00299 -0.00483 -0.00897
N10 -0.00460 0.00109 -0.00024
N11 -0.00333 0.00404 0.00853
N12 -0.03508 -0.22704 0.14420
O1 -0.00077 0.00065 0.00163
O2 -0.00036 -0.00053 0.00638
O3 0.00448 0.01387 0.00162
O4 -0.00019 0.00231 0.00028
O5 -0.00033 -0.00200 0.00106
O6 0.01299 0.00453 -0.01229
O7 0.01145 -0.00449 -0.00855
O8 0.06749 0.27206 -0.28720
O9 -0.00122 -0.00018 0.00362
O10 0.00364 -0.00232 0.00206
O11 0.00419 -0.00551 -0.00516
O12 -0.00014 0.00575 -0.00818
O13 0.01016 -0.02002 0.00224
O14 0.00415 -0.00253 -0.00537
O15 -0.00021 0.00035 -0.00103
O16 0.00075 0.00062 -0.00002
O17 0.00022 -0.00128 -0.00310
O18 0.00030 -0.00341 -0.00130
O19 0.00375 0.00138 0.00378
O20 -0.01333 -0.00306 0.01154
O21 -0.06252 -0.00923 0.05125
O22 0.00059 0.00615 0.00515
O23 0.00195 0.00036 0.00373
O24 -0.00703 0.01009 0.00148
O25 0.02673 -0.02625 0.09091
O26 -0.00225 -0.00839 0.00279
O27 -0.00003 0.00255 0.00116
O28 -0.00177 -0.00119 -0.00039
O29 -0.00104 -0.00490 0.00437
O30 -0.00164 -0.00627 0.00234
O31 -0.00759 -0.01633 -0.00323
O32 0.00209 -0.00369 -0.00409
O33 0.00173 -0.00504 0.00008
O34 -0.00090 -0.00061 -0.00217
O35 0.00306 0.00318 -0.01171
O36 0.00139 0.00105 0.00001
O37 -0.01087 -0.00073 0.00403
O38 -0.00081 -0.00071 -0.00468
Na1 0.00004 0.00106 -0.00110
Na2 0.00018 0.00128 -0.00132
Na3 -0.00083 0.00065 0.00095
Na4 -0.00124 -0.00439 0.00423
Na5 0.00001 0.00260 -0.00537
Na6 0.00088 -0.00032 -0.00144
Hg1 0.00069 -0.00203 0.00857
Hg2 -0.00074 0.00377 0.00253
Hg3 -0.00039 0.00931 0.00243
Hg4 -0.00131 0.00098 -0.00189

O8 moved by -0.00036 0.00000 0.01500
H1 -0.00105 0.00047 0.00088
H2 0.00237 0.00147 -0.00473
N1 -0.00536 0.00044 -0.00360
N2 0.00986 -0.00508 0.00255
N3 -0.00185 0.00850 0.00058
N4 0.00554 0.00237 0.01517
N5 -0.00124 0.00191 0.00463
N6 -0.00025 0.00163 -0.00395
N7 0.00008 0.00101 -0.00670
N8 0.00130 0.00245 -0.00435
N9 0.00654 0.00392 -0.00850
N10 -0.00513 0.00269 0.00222
N11 -0.00094 0.00515 0.00508
N12 -0.02733 -0.14653 0.30037
O1 -0.00061 0.00010 0.00284
O2 -0.00061 -0.00113 0.00812
O3 -0.00047 0.00898 0.00976
O4 -0.00024 0.00269 0.00116
O5 -0.00010 -0.00114 0.00035
O6 0.00738 0.00756 -0.01071
O7 0.01224 -0.00474 -0.00788
O8 0.05074 0.29209 -0.44414
O9 -0.00267 0.00031 0.00287
O10 0.00422 -0.00242 0.00291
O11 -0.00454 -0.00371 -0.00326
O12 0.00109 0.00783 -0.00794
O13 0.00879 -0.01987 0.00145
O14 0.00466 -0.00453 -0.01115
O15 0.00046 0.00055 0.00016
O16 -0.00126 0.00680 0.00030
O17 0.00016 -0.00087 -0.00143
O18 -0.00001 -0.00297 0.00007
O19 0.00337 0.00066 0.00255
O20 -0.01642 -0.00520 0.01318
O21 -0.07823 -0.05647 0.01728
O22 0.00048 0.00655 0.00684
O23 0.00277 0.00014 0.00509
O24 -0.00685 0.00986 0.00142
O25 0.03739 -0.09400 0.09727
O26 -0.00236 -0.00846 0.00280
O27 0.00001 0.00210 0.00231
O28 -0.00110 -0.00097 0.00045
O29 -0.00149 -0.00525 0.00563
O30 -0.00241 -0.00874 0.00190
O31 -0.00805 -0.01713 -0.00348
O32 0.00229 -0.00464 -0.00580
O33 0.00158 -0.00627 0.00280
O34 0.00088 -0.00284 -0.00121
O35 0.00161 0.00143 -0.01203
O36 0.00161 0.00145 0.00114
O37 -0.00837 0.00359 0.00549
O38 -0.00022 0.00215 -0.00799
Na1 0.00013 0.00180 -0.00157
Na2 0.00064 0.00070 0.00019
Na3 -0.00104 0.00085 -0.00014
Na4 -0.00292 -0.00325 0.00703
Na5 0.00039 0.00188 -0.00790
Na6 0.00103 -0.00103 -0.00275
Hg1 0.01591 -0.00150 0.02599
Hg2 -0.00054 0.00496 -0.00021
Hg3 -0.00004 0.01206 0.00467
Hg4 -0.00184 -0.00038 -0.00409

O8 moved by 0.00036 0.00000 -0.01500
H1 -0.00286 0.00145 0.00339
H2 0.00152 0.00045 0.00048
N1 -0.00042 0.00042 0.00250
N2 -0.00654 0.00691 -0.00754
N3 0.00445 0.00565 -0.01303
N4 -0.00893 -0.00051 -0.01016
N5 0.00382 -0.00838 0.00463
N6 0.00601 -0.00077 0.00503
N7 -0.00145 0.00184 0.00626
N8 0.00006 0.00041 0.00479
N9 -0.00917 -0.01038 -0.00078
N10 0.00644 -0.00470 -0.00908
N11 -0.00167 0.00887 0.00733
N12 0.01812 0.12167 -0.26712
O1 -0.00138 0.00216 -0.00195
O2 0.00009 -0.00146 0.00040
O3 0.01618 0.01658 -0.01445
O4 0.00015 0.00224 -0.00162
O5 -0.00876 0.00329 0.00198
O6 0.01273 0.00264 -0.00926
O7 0.00805 -0.00165 -0.00999
O8 -0.04371 -0.26770 0.41906
O9 -0.00021 -0.00071 0.00681
O10 0.00153 -0.00106 -0.00029
O11 0.00145 0.00113 0.00128
O12 -0.00163 0.00420 -0.00442
O13 0.00780 -0.01661 0.00457
O14 -0.00439 0.00391 0.01479
O15 -0.00198 0.00036 -0.00418
O16 0.00438 -0.00945 0.00164
O17 0.00036 -0.00172 -0.00712
O18 0.00143 -0.00568 -0.00671
O19 0.00271 0.00341 0.00619
O20 -0.00383 -0.00117 0.00467
O21 0.08580 0.05728 -0.02014
O22 0.00006 0.00552 0.00558
O23 -0.00125 0.00078 -0.00107
O24 -0.00873 0.01570 0.00305
O25 -0.04221 0.09388 -0.10318
O26 -0.00225 -0.00417 0.00159
O27 0.00008 0.00283 -0.00186
O28 -0.00464 -0.00251 -0.00307
O29 0.00009 -0.00339 0.00100
O30 0.00710 -0.00385 -0.00635
O31 -0.00853 -0.01930 -0.00252
O32 0.00007 0.00141 0.00360
O33 0.00088 0.00402 -0.00521
O34 -0.00344 0.00063 0.00356
O35 0.00131 -0.00186 0.00231
O36 0.00038 0.00081 -0.00202
O37 -0.01181 0.00646 0.01448
O38 -0.00008 -0.00281 0.00435
Na1 -0.00087 -0.00053 0.00115
Na2 -0.00090 -0.00131 -0.00337
Na3 -0.00045 -0.00014 0.00114
Na4 0.00327 0.00260 -0.00376
Na5 0.00038 -0.00061 0.00828
Na6 0.00046 0.00173 0.00176
Hg1 -0.01288 0.00083 -0.02572
Hg2 0.00212 -0.00085 0.00143
Hg3 -0.00455 -0.01321 -0.00601
Hg4 0.00028 0.00448 0.00290

O9 moved by 0.01500 0.00000 0.00001
H1 -0.00180 0.00097 0.00230
H2 0.00334 0.00111 -0.00269
N1 -0.00324 0.00339 0.00206
N2 0.26538 -0.06648 -0.17589
N3 0.00183 0.00657 -0.00644
N4 -0.00068 0.00167 0.00441
N5 0.00054 -0.00361 0.00538
N6 0.00234 -0.00063 0.00105
N7 -0.00065 0.00000 0.00103
N8 0.00166 0.00152 -0.00178
N9 -0.00430 -0.00386 -0.00315
N10 -0.00139 -0.00355 -0.00572
N11 -0.00685 -0.00033 0.00388
N12 0.00157 -0.00088 0.00478
O1 -0.00015 0.00178 -0.00010
O2 -0.00019 -0.00081 0.00319
O3 0.00844 0.01673 -0.00289
O4 -0.00006 0.00334 0.00065
O5 -0.00318 0.00087 0.00146
O6 0.01208 0.00695 -0.00918
O7 0.01069 -0.00312 -0.00958
O8 -0.00213 -0.00185 -0.00012
O9 -0.30851 0.11883 0.28570
O10 0.00363 -0.00274 -0.00043
O11 -0.00206 -0.00179 -0.00141
O12 -0.00034 0.00607 -0.00651
O13 0.00793 -0.01790 0.00298
O14 0.00007 -0.00122 0.00036
O15 -0.00046 -0.00026 -0.00390
O16 0.08191 -0.07473 -0.08454
O17 0.00088 -0.00034 -0.00194
O18 0.00015 -0.00410 -0.00329
O19 0.00442 0.00257 0.00532
O20 -0.00874 -0.00297 0.00835
O21 0.00314 0.00058 -0.00222
O22 0.00610 0.00833 0.00815
O23 0.00093 0.00057 0.00178
O24 -0.00750 0.01280 0.00197
O25 -0.00397 0.00261 -0.00493
O26 -0.00193 -0.00591 0.00175
O27 -0.00047 0.00359 -0.00049
O28 -0.00225 -0.00139 -0.00109
O29 -0.00105 -0.00461 0.00388
O30 0.00232 -0.00543 -0.00136
O31 -0.00503 -0.01461 -0.00198
O32 0.00119 0.00002 -0.00092
O33 0.00081 -0.00086 -0.00153
O34 -0.00179 -0.00341 0.00324
O35 0.00153 -0.00018 -0.00581
O36 0.00105 -0.00084 -0.00198
O37 -0.01007 0.00502 0.01032
O38 -0.04708 0.00268 -0.00787
Na1 -0.00149 0.00087 -0.00042
Na2 -0.00259 0.00265 -0.00671
Na3 -0.00116 0.00042 0.00102
Na4 -0.00002 -0.00026 0.00142
Na5 0.00034 0.00043 0.00126
Na6 0.00647 0.00604 -0.00678
Hg1 0.00591 0.00682 -0.00117
Hg2 0.00163 0.00205 0.00238
Hg3 -0.00206 -0.00256 0.00200
Hg4 -0.00509 0.00336 -0.00727

O9 moved by -0.01500 0.00000 -0.00001
H1 -0.00212 0.00096 0.00197
H2 0.00057 0.00081 -0.00157
N1 -0.00256 -0.00249 -0.00313
N2 -0.26698 0.07318 0.18550
N3 0.00084 0.00740 -0.00606
N4 -0.00274 0.00015 0.00056
N5 0.00207 -0.00289 0.00387
N6 0.00343 0.00147 0.00006
N7 -0.00072 0.00287 -0.00146
N8 -0.00030 0.00131 0.00222
N9 0.00164 -0.00265 -0.00609
N10 0.00263 0.00149 -0.00120
N11 0.00415 0.01430 0.00861
N12 -0.00278 -0.00108 0.00203
O1 -0.00184 0.00048 0.00097
O2 -0.00033 -0.00178 0.00535
O3 0.00714 0.00888 -0.00161
O4 -0.00002 0.00159 -0.00110
O5 -0.00564 0.00127 0.00089
O6 0.00814 0.00323 -0.01081
O7 0.00958 -0.00325 -0.00830
O8 -0.00024 -0.00138 0.00239
O9 0.31169 -0.12740 -0.29199
O10 0.00213 -0.00076 0.00300
O11 -0.00103 -0.00076 -0.00055
O12 -0.00022 0.00600 -0.00587
O13 0.00860 -0.01850 0.00303
O14 0.00027 0.00061 0.00329
O15 -0.00105 0.00117 -0.00013
O16 -0.08094 0.07515 0.09003
O17 -0.00037 -0.00225 -0.00663
O18 0.00125 -0.00455 -0.00335
O19 0.00172 0.00153 0.00348
O20 -0.01151 -0.00340 0.00952
O21 0.00564 0.00150 -0.00010
O22 -0.00546 0.00374 0.00423
O23 0.00059 0.00035 0.00223
O24 -0.00808 0.01278 0.00250
O25 -0.00212 0.00146 -0.00381
O26 -0.00268 -0.00672 0.00263
O27 0.00056 0.00133 0.00094
O28 -0.00349 -0.00208 -0.00153
O29 -0.00034 -0.00403 0.00274
O30 0.00231 -0.00719 -0.00301
O31 -0.01153 -0.02180 -0.00405
O32 0.00122 -0.00320 -0.00121
O33 0.00163 -0.00137 -0.00098
O34 -0.00066 0.00117 -0.00084
O35 0.00138 -0.00022 -0.00389
O36 0.00094 0.00308 0.00108
O37 -0.01011 0.00515 0.00972
O38 0.04751 -0.00334 0.00256
Na1 0.00073 0.00039 0.00000
Na2 0.00242 -0.00330 0.00356
Na3 -0.00033 0.00029 -0.00002
Na4 0.00027 -0.00035 0.00175
Na5 0.00042 0.00083 -0.00083
Na6 -0.00460 -0.00494 0.00518
Hg1 -0.00131 -0.00827 0.00249
Hg2 -0.00002 0.00200 -0.00117
Hg3 -0.00277 0.00123 -0.00318
Hg4 0.00342 0.00077 0.00611

O9 moved by 0.00000 0.01500 0.00000
H1 -0.00191 0.00094 0.00196
H2 0.00156 0.00054 -0.00175
N1 -0.00216 -0.00091 -0.00137
N2 -0.07459 0.16911 0.07710
N3 0.00142 0.00685 -0.00596
N4 -0.00214 0.00062 0.00182
N5 0.00173 -0.00292 0.00421
N6 0.00307 0.00031 0.00080
N7 -0.00053 0.00078 -0.00015
N8 0.00088 0.00107 -0.00072
N9 -0.00165 -0.00787 -0.00609
N10 -0.00275 0.00252 -0.00047
N11 0.00027 0.00840 0.00542
N12 -0.00045 -0.00070 0.00260
O1 -0.00108 0.00112 0.00019
O2 -0.00027 -0.00109 0.00418
O3 0.01166 0.02062 -0.00311
O4 -0.00017 0.00254 -0.00038
O5 -0.00160 0.00094 -0.00091
O6 0.00982 0.00443 -0.00938
O7 0.00985 -0.00325 -0.00867
O8 -0.00096 -0.00164 0.00162
O9 0.12218 -0.13826 -0.10242
O10 0.00208 -0.00137 0.00205
O11 -0.00125 -0.00110 -0.00082
O12 -0.00028 0.00617 -0.00627
O13 0.00832 -0.01816 0.00293
O14 0.00030 0.00004 0.00232
O15 -0.00096 0.00057 -0.00151
O16 -0.06908 0.00136 0.05511
O17 0.00131 -0.00216 -0.00374
O18 0.00084 -0.00406 -0.00337
O19 0.00349 0.00201 0.00365
O20 -0.01013 -0.00209 0.00906
O21 0.00435 0.00040 -0.00118
O22 -0.00018 0.00575 0.00638
O23 0.00059 0.00054 0.00188
O24 -0.00793 0.01266 0.00236
O25 -0.00268 0.00185 -0.00391
O26 -0.00244 -0.00657 0.00246
O27 0.00002 0.00290 0.00005
O28 -0.00301 -0.00168 -0.00144
O29 -0.00088 -0.00460 0.00362
O30 0.00096 -0.00132 -0.00050
O31 -0.00965 -0.01879 -0.00323
O32 0.00163 -0.00497 -0.00269
O33 0.00114 -0.00110 -0.00123
O34 -0.00082 0.00057 0.00072
O35 0.00144 -0.00017 -0.00453
O36 0.00095 0.00199 0.00000
O37 -0.01023 0.00524 0.00986
O38 0.01041 -0.04265 -0.02440
Na1 -0.00029 0.00015 -0.00015
Na2 0.00325 -0.00016 0.00086
Na3 -0.00062 0.00022 0.00033
Na4 0.00033 -0.00051 0.00130
Na5 0.00045 0.00080 0.00006
Na6 0.00754 0.00523 -0.00644
Hg1 0.00105 -0.00511 -0.00007
Hg2 0.00046 0.00178 0.00008
Hg3 -0.00320 -0.00023 -0.00170
Hg4 0.00054 0.00242 0.00362

O9 moved by 0.00000 -0.01500 0.00000
H1 -0.00201 0.00099 0.00232
H2 0.00236 0.00139 -0.00252
N1 -0.00363 0.00181 0.00031
N2 0.07775 -0.16926 -0.08251
N3 0.00126 0.00713 -0.00654
N4 -0.00125 0.00123 0.00319
N5 0.00088 -0.00359 0.00505
N6 0.00270 0.00052 0.00032
N7 -0.00084 0.00206 -0.00026
N8 0.00048 0.00178 0.00120
N9 -0.00098 0.00141 -0.00312
N10 0.00412 -0.00464 -0.00646
N11 -0.00293 0.00558 0.00702
N12 -0.00076 -0.00129 0.00425
O1 -0.00091 0.00115 0.00068
O2 -0.00025 -0.00150 0.00434
O3 0.00400 0.00518 -0.00140
O4 0.00008 0.00238 -0.00008
O5 -0.00733 0.00116 0.00333
O6 0.01035 0.00573 -0.01061
O7 0.01043 -0.00312 -0.00921
O8 -0.00143 -0.00159 0.00058
O9 -0.12401 0.14046 0.11284
O10 0.00368 -0.00212 0.00052
O11 -0.00186 -0.00147 -0.00115
O12 -0.00028 0.00589 -0.00612
O13 0.00822 -0.01824 0.00309
O14 0.00003 -0.00069 0.00130
O15 -0.00055 0.00033 -0.00253
O16 0.07081 -0.00483 -0.05221
O17 -0.00080 -0.00042 -0.00481
O18 0.00056 -0.00459 -0.00327
O19 0.00259 0.00210 0.00511
O20 -0.01011 -0.00428 0.00879
O21 0.00444 0.00169 -0.00116
O22 0.00076 0.00632 0.00603
O23 0.00093 0.00037 0.00213
O24 -0.00766 0.01292 0.00212
O25 -0.00343 0.00223 -0.00484
O26 -0.00217 -0.00604 0.00192
O27 0.00007 0.00203 0.00040
O28 -0.00273 -0.00179 -0.00118
O29 -0.00051 -0.00403 0.00299
O30 0.00368 -0.01132 -0.00388
O31 -0.00689 -0.01763 -0.00277
O32 0.00076 0.00183 0.00058
O33 0.00131 -0.00112 -0.00128
O34 -0.00163 -0.00283 0.00174
O35 0.00148 -0.00023 -0.00518
O36 0.00104 0.00025 -0.00090
O37 -0.00995 0.00493 0.01018
O38 -0.01035 0.04223 0.01962
Na1 -0.00046 0.00112 -0.00026
Na2 -0.00348 -0.00048 -0.00406
Na3 -0.00087 0.00048 0.00066
Na4 -0.00007 -0.00010 0.00188
Na5 0.00031 0.00047 0.00038
Na6 -0.00593 -0.00462 0.00536
Hg1 0.00361 0.00386 0.00133
Hg2 0.00115 0.00228 0.00115
Hg3 -0.00159 -0.00113 0.00048
Hg4 -0.00216 0.00165 -0.00485

O9 moved by -0.00036 0.00000 0.01500
H1 -0.00013 0.00020 0.00077
H2 0.00069 0.00086 -0.00196
N1 -0.00252 -0.00503 -0.00590
N2 -0.20867 0.08748 0.52008
N3 -0.00068 0.01189 -0.00746
N4 0.00060 0.00168 0.00113
N5 0.00352 -0.00245 0.00206
N6 0.00240 0.00254 -0.00205
N7 -0.00061 0.00438 -0.00521
N8 0.00139 0.00056 -0.00701
N9 0.00152 -0.00110 -0.00651
N10 -0.00419 0.00740 0.00641
N11 0.00005 0.01148 0.01340
N12 -0.00718 -0.00427 0.00487
O1 -0.00146 -0.00029 0.00213
O2 -0.00039 -0.00281 0.00814
O3 0.00685 0.00866 -0.00243
O4 -0.00055 0.00374 0.00113
O5 -0.00153 0.00003 -0.00303
O6 0.01066 0.00498 -0.01292
O7 0.00879 -0.00322 -0.00694
O8 0.00010 -0.00034 -0.00087
O9 0.31214 -0.11907 -0.70823
O10 0.00165 -0.00023 0.00459
O11 -0.00264 -0.00280 -0.00044
O12 -0.00021 0.00438 -0.00379
O13 0.01045 -0.02121 0.00412
O14 -0.00021 -0.00008 0.00210
O15 -0.00096 0.00195 0.00171
O16 -0.06567 0.04451 -0.00461
O17 0.00280 -0.00173 0.00003
O18 0.00106 -0.00453 -0.00220
O19 0.00198 -0.00024 0.00043
O20 -0.01185 -0.00383 0.00964
O21 0.00852 0.00527 -0.00015
O22 -0.00320 0.00399 0.00129
O23 0.00121 0.00008 0.00361
O24 -0.00829 0.01298 0.00305
O25 -0.00211 0.00263 -0.00425
O26 -0.00350 -0.00719 0.00348
O27 0.00060 -0.00034 0.00237
O28 -0.00307 -0.00223 -0.00088
O29 -0.00165 -0.00531 0.00594
O30 0.00221 -0.00781 -0.00418
O31 -0.00950 -0.02006 -0.00501
O32 -0.00167 -0.00856 -0.00844
O33 0.00095 -0.00254 0.00600
O34 -0.00060 0.00007 -0.00148
O35 0.00048 -0.00053 -0.00347
O36 0.00119 0.00478 0.00279
O37 -0.00950 0.00389 0.00956
O38 -0.03553 -0.00682 0.18850
Na1 0.00016 0.00011 0.00065
Na2 0.00060 -0.00076 0.00645
Na3 -0.00047 0.00029 -0.00147
Na4 -0.00006 -0.00029 0.00192
Na5 0.00024 0.00039 -0.00250
Na6 -0.00406 -0.00420 0.00400
Hg1 -0.00048 -0.00473 0.00662
Hg2 -0.00078 0.00424 -0.00488
Hg3 0.01392 0.00431 -0.01558
Hg4 -0.00285 0.00485 0.00488

O9 moved by 0.00036 0.00000 -0.01500
H1 -0.00375 0.00172 0.00350
H2 0.00322 0.00107 -0.00232
N1 -0.00323 0.00584 0.00477
N2 0.18000 -0.07020 -0.47521
N3 0.00329 0.00220 -0.00500
N4 -0.00388 0.00021 0.00391
N5 -0.00088 -0.00406 0.00716
N6 0.00336 -0.00168 0.00312
N7 -0.00075 -0.00154 0.00470
N8 -0.00003 0.00231 0.00742
N9 -0.00405 -0.00537 -0.00278
N10 0.00532 -0.00927 -0.01309
N11 -0.00262 0.00263 -0.00089
N12 0.00577 0.00217 0.00210
O1 -0.00053 0.00254 -0.00123
O2 -0.00013 0.00022 0.00043
O3 0.00871 0.01686 -0.00201
O4 0.00046 0.00117 -0.00158
O5 -0.00719 0.00210 0.00525
O6 0.00945 0.00515 -0.00713
O7 0.01147 -0.00315 -0.01092
O8 -0.00245 -0.00283 0.00296
O9 -0.28182 0.10263 0.66097
O10 0.00409 -0.00323 -0.00194
O11 -0.00051 0.00016 -0.00153
O12 -0.00033 0.00766 -0.00859
O13 0.00616 -0.01527 0.00189
O14 0.00051 -0.00058 0.00147
O15 -0.00054 -0.00104 -0.00572
O16 0.06841 -0.04685 0.00556
O17 -0.00233 -0.00089 -0.00857
O18 0.00034 -0.00410 -0.00440
O19 0.00411 0.00428 0.00826
O20 -0.00847 -0.00255 0.00828
O21 0.00040 -0.00302 -0.00219
O22 0.00367 0.00803 0.01108
O23 0.00032 0.00083 0.00042
O24 -0.00730 0.01261 0.00143
O25 -0.00399 0.00149 -0.00452
O26 -0.00113 -0.00543 0.00091
O27 -0.00050 0.00527 -0.00190
O28 -0.00267 -0.00124 -0.00172
O29 0.00024 -0.00334 0.00071
O30 0.00238 -0.00480 -0.00019
O31 -0.00708 -0.01642 -0.00101
O32 0.00396 0.00523 0.00605
O33 0.00150 0.00027 -0.00829
O34 -0.00183 -0.00228 0.00397
O35 0.00241 0.00012 -0.00624
O36 0.00081 -0.00250 -0.00364
O37 -0.01065 0.00625 0.01042
O38 0.03310 0.00606 -0.18328
Na1 -0.00091 0.00116 -0.00108
Na2 -0.00066 0.00001 -0.00941
Na3 -0.00102 0.00042 0.00244
Na4 0.00031 -0.00031 0.00130
Na5 0.00051 0.00087 0.00289
Na6 0.00636 0.00547 -0.00564
Hg1 0.00507 0.00345 -0.00523
Hg2 0.00233 -0.00012 0.00603
Hg3 -0.01809 -0.00555 0.01399
Hg4 0.00132 -0.00080 -0.00614

O10 moved by 0.01500 0.00000 0.00001
H1 -0.00395 0.00173 0.00167
H2 0.00149 0.00064 -0.00132
N1 0.35901 -0.17189 0.07950
N2 -0.00073 0.00196 -0.00165
N3 0.00206 0.00489 -0.00574
N4 -0.00359 -0.00019 0.00207
N5 0.00055 -0.00351 0.00529
N6 0.00333 0.00224 0.00033
N7 -0.00003 0.00486 -0.00288
N8 -0.00398 -0.00310 0.00570
N9 0.00453 -0.00172 -0.00851
N10 -0.00222 -0.00316 -0.00620
N11 -0.00057 0.00615 0.00394
N12 0.00104 0.00009 0.00195
O1 -0.00099 0.00107 0.00077
O2 -0.00123 -0.00262 0.00650
O3 0.00527 0.01055 -0.00154
O4 0.00260 0.00364 -0.00097
O5 -0.00294 0.00120 0.00137
O6 0.00947 0.00509 -0.00900
O7 0.01040 -0.00267 -0.00965
O8 -0.00160 -0.00238 0.00243
O9 -0.00070 -0.00100 0.00364
O10 -0.46888 0.31059 -0.14825
O11 -0.00023 -0.00017 -0.00036
O12 -0.00105 0.00632 -0.00770
O13 0.00747 -0.01717 0.00306
O14 0.00072 0.00010 0.00257
O15 0.09176 -0.05292 0.08776
O16 0.00263 -0.00198 0.00104
O17 0.00276 -0.00095 -0.00626
O18 0.00037 -0.00581 -0.00345
O19 0.00518 0.00291 0.00688
O20 -0.01313 -0.00563 0.01267
O21 0.00331 0.00004 -0.00068
O22 0.00058 0.00700 0.00770
O23 0.00086 -0.00079 0.00153
O24 -0.00681 0.01312 0.00206
O25 -0.00328 0.00161 -0.00378
O26 -0.00172 -0.00622 0.00211
O27 0.00085 -0.00057 0.00125
O28 -0.00234 -0.00276 -0.00184
O29 0.00181 -0.00154 0.00020
O30 0.00055 -0.00599 -0.00076
O31 -0.00790 -0.01748 -0.00227
O32 0.00146 -0.00049 0.00070
O33 0.00522 -0.00365 0.00864
O34 -0.00062 -0.00131 0.00090
O35 0.00207 -0.00006 -0.00503
O36 0.00839 -0.08298 -0.02660
O37 -0.01013 0.00562 0.01014
O38 0.00010 -0.00033 -0.00224
Na1 -0.00633 0.00412 -0.00180
Na2 0.00052 -0.00060 -0.00326
Na3 -0.00413 0.00099 0.00363
Na4 0.00006 -0.00024 0.00129
Na5 0.00250 0.00386 -0.00284
Na6 0.00746 0.00220 0.00401
Hg1 0.00285 -0.00008 -0.00043
Hg2 0.00778 -0.00251 -0.00330
Hg3 -0.00416 -0.00078 -0.00454
Hg4 -0.00376 0.00262 -0.00041

O10 moved by -0.01500 0.00000 -0.00001
H1 0.00005 0.00019 0.00258
H2 0.00242 0.00128 -0.00295
N1 -0.33718 0.14664 -0.07036
N2 0.00410 -0.00010 -0.00331
N3 0.00060 0.00913 -0.00676
N4 0.00022 0.00204 0.00292
N5 0.00216 -0.00301 0.00389
N6 0.00246 -0.00132 0.00074
N7 -0.00135 -0.00190 0.00240
N8 0.00529 0.00586 -0.00517
N9 -0.00712 -0.00474 -0.00074
N10 0.00346 0.00111 -0.00069
N11 -0.00207 0.00787 0.00855
N12 -0.00233 -0.00211 0.00491
O1 -0.00103 0.00116 0.00012
O2 0.00070 -0.00005 0.00207
O3 0.01030 0.01499 -0.00295
O4 -0.00272 0.00131 0.00051
O5 -0.00587 0.00093 0.00097
O6 0.01069 0.00507 -0.01102
O7 0.00982 -0.00369 -0.00818
O8 -0.00078 -0.00084 -0.00023
O9 -0.00219 0.00059 0.00604
O10 0.44518 -0.28411 0.13727
O11 -0.00288 -0.00241 -0.00159
O12 0.00050 0.00573 -0.00468
O13 0.00909 -0.01926 0.00296
O14 -0.00039 -0.00073 0.00105
O15 -0.09061 0.05133 -0.08834
O16 0.00050 -0.00061 0.00092
O17 -0.00223 -0.00163 -0.00231
O18 0.00101 -0.00290 -0.00319
O19 0.00094 0.00119 0.00190
O20 -0.00714 -0.00078 0.00521
O21 0.00553 0.00210 -0.00165
O22 -0.00003 0.00506 0.00468
O23 0.00066 0.00169 0.00249
O24 -0.00882 0.01249 0.00244
O25 -0.00282 0.00247 -0.00496
O26 -0.00293 -0.00643 0.00231
O27 -0.00072 0.00544 -0.00076
O28 -0.00343 -0.00074 -0.00077
O29 -0.00321 -0.00705 0.00639
O30 0.00406 -0.00665 -0.00361
O31 -0.00866 -0.01895 -0.00374
O32 0.00092 -0.00270 -0.00287
O33 -0.00282 0.00150 -0.01122
O34 -0.00183 -0.00094 0.00155
O35 0.00083 -0.00034 -0.00467
O36 -0.00702 0.08380 0.02558
O37 -0.01004 0.00454 0.00989
O38 -0.00042 -0.00031 -0.00139
Na1 0.00555 -0.00283 0.00141
Na2 -0.00077 -0.00002 0.00005
Na3 0.00265 -0.00030 -0.00265
Na4 0.00019 -0.00037 0.00189
Na5 -0.00181 -0.00257 0.00322
Na6 -0.00596 -0.00142 -0.00489
Hg1 0.00178 -0.00122 0.00175
Hg2 -0.00620 0.00659 0.00457
Hg3 -0.00045 -0.00053 0.00322
Hg4 0.00219 0.00144 -0.00075

O10 moved by 0.00000 0.01500 0.00000
H1 -0.00056 0.00067 0.00373
H2 0.00200 0.00091 -0.00220
N1 -0.15834 0.29388 -0.02297
N2 0.00326 0.00007 -0.00418
N3 0.00135 0.00969 -0.00870
N4 -0.00126 0.00102 0.00190
N5 -0.00051 -0.00187 0.00554
N6 0.00145 -0.00742 0.00473
N7 -0.00138 -0.00735 0.00545
N8 0.00345 0.00845 -0.00250
N9 -0.00451 -0.00510 -0.00267
N10 0.00167 -0.00011 -0.00229
N11 -0.00158 0.00679 0.00650
N12 -0.00056 -0.00178 0.00438
O1 0.00305 0.00575 -0.00131
O2 0.00141 0.00321 0.00043
O3 0.00906 0.01473 -0.00233
O4 -0.00219 -0.00054 -0.00081
O5 -0.00493 0.00097 0.00108
O6 0.01024 0.00512 -0.01024
O7 0.01271 -0.00457 -0.01038
O8 -0.00116 -0.00102 0.00042
O9 -0.00245 0.00017 0.00633
O10 0.28772 -0.37206 0.02499
O11 -0.00160 -0.00181 -0.00072
O12 0.00002 0.00531 -0.00358
O13 0.00871 -0.01946 0.00342
O14 0.00006 -0.00013 0.00211
O15 -0.03346 -0.03677 -0.02862
O16 0.00081 -0.00075 0.00112
O17 -0.00125 -0.00240 -0.00385
O18 0.00084 -0.00015 -0.00268
O19 0.00225 0.00165 0.00342
O20 -0.00854 -0.00212 0.00693
O21 0.00453 0.00138 -0.00131
O22 0.00042 0.00573 0.00614
O23 0.00015 0.00343 0.00113
O24 -0.00709 0.01101 0.00198
O25 -0.00329 0.00246 -0.00510
O26 -0.00161 -0.00609 0.00148
O27 -0.00286 0.01124 -0.00297
O28 -0.00185 0.00230 -0.00135
O29 -0.00258 -0.00720 0.00554
O30 0.00312 -0.00602 -0.00270
O31 -0.00836 -0.01822 -0.00318
O32 0.00101 -0.00215 -0.00188
O33 0.00062 -0.00542 -0.00545
O34 -0.00125 -0.00068 0.00128
O35 0.00111 -0.00015 -0.00438
O36 -0.09633 0.10227 0.02872
O37 -0.01052 0.00472 0.01096
O38 -0.00026 -0.00045 -0.00078
Na1 0.00270 -0.00124 0.00219
Na2 -0.00040 0.00004 -0.00117
Na3 0.00356 -0.00081 -0.00347
Na4 0.00018 -0.00075 0.00163
Na5 0.00108 -0.00192 0.00329
Na6 0.00021 0.00261 -0.00150
Hg1 0.00226 -0.00112 0.00078
Hg2 -0.00812 0.01045 -0.00169
Hg3 -0.00201 -0.00039 0.00026
Hg4 -0.00017 0.00200 -0.00092

O10 moved by 0.00000 -0.01500 0.00000
H1 -0.00335 0.00128 0.00057
H2 0.00191 0.00101 -0.00206
N1 0.17306 -0.30687 0.02669
N2 0.00012 0.00178 -0.00083
N3 0.00130 0.00431 -0.00377
N4 -0.00214 0.00082 0.00311
N5 0.00310 -0.00466 0.00372
N6 0.00429 0.00826 -0.00364
N7 0.00003 0.01015 -0.00593
N8 -0.00207 -0.00551 0.00290
N9 0.00189 -0.00145 -0.00657
N10 -0.00038 -0.00190 -0.00456
N11 -0.00107 0.00723 0.00600
N12 -0.00069 -0.00025 0.00250
O1 -0.00498 -0.00344 0.00222
O2 -0.00193 -0.00578 0.00812
O3 0.00654 0.01087 -0.00215
O4 0.00212 0.00544 0.00036
O5 -0.00391 0.00116 0.00125
O6 0.00993 0.00504 -0.00978
O7 0.00757 -0.00178 -0.00753
O8 -0.00122 -0.00219 0.00177
O9 -0.00046 -0.00058 0.00338
O10 -0.30660 0.38440 -0.02550
O11 -0.00150 -0.00076 -0.00125
O12 -0.00058 0.00675 -0.00882
O13 0.00783 -0.01696 0.00260
O14 0.00027 -0.00051 0.00150
O15 0.03112 0.03888 0.02414
O16 0.00231 -0.00183 0.00085
O17 0.00176 -0.00019 -0.00467
O18 0.00058 -0.00846 -0.00393
O19 0.00383 0.00243 0.00532
O20 -0.01172 -0.00423 0.01094
O21 0.00428 0.00075 -0.00102
O22 0.00013 0.00632 0.00624
O23 0.00138 -0.00252 0.00289
O24 -0.00848 0.01457 0.00249
O25 -0.00282 0.00163 -0.00367
O26 -0.00299 -0.00653 0.00290
O27 0.00288 -0.00620 0.00344
O28 -0.00387 -0.00576 -0.00125
O29 0.00114 -0.00147 0.00110
O30 0.00149 -0.00658 -0.00168
O31 -0.00819 -0.01821 -0.00284
O32 0.00136 -0.00107 -0.00033
O33 0.00190 0.00310 0.00310
O34 -0.00119 -0.00154 0.00118
O35 0.00181 -0.00026 -0.00535
O36 0.10308 -0.10359 -0.03071
O37 -0.00964 0.00545 0.00906
O38 -0.00006 -0.00020 -0.00282
Na1 -0.00342 0.00245 -0.00262
Na2 0.00014 -0.00065 -0.00200
Na3 -0.00509 0.00152 0.00448
Na4 0.00008 0.00014 0.00156
Na5 -0.00028 0.00345 -0.00316
Na6 0.00144 -0.00157 0.00093
Hg1 0.00237 -0.00019 0.00054
Hg2 0.00965 -0.00666 0.00253
Hg3 -0.00263 -0.00092 -0.00161
Hg4 -0.00143 0.00207 -0.00030

O10 moved by -0.00036 0.00000 0.01500
H1 -0.00286 0.00128 0.00432
H2 0.00169 0.00101 -0.00155
N1 0.05523 -0.01061 0.18672
N2 0.00275 0.00063 -0.00697
N3 0.00211 0.00671 -0.00780
N4 -0.00322 -0.00010 0.00109
N5 0.00263 -0.00333 0.00354
N6 0.00453 -0.00099 0.00363
N7 -0.00134 0.00215 0.00269
N8 -0.00053 -0.00121 0.00563
N9 -0.00099 -0.00256 -0.00487
N10 -0.00015 -0.00282 -0.00588
N11 -0.00069 0.00568 0.00353
N12 0.00020 0.00013 0.00159
O1 -0.00157 0.00204 -0.00157
O2 0.00011 -0.00081 0.00282
O3 0.00726 0.01263 -0.00196
O4 0.00128 0.00309 -0.00118
O5 -0.00411 0.00112 0.00167
O6 0.00964 0.00510 -0.00880
O7 0.00764 -0.00258 -0.00780
O8 -0.00146 -0.00234 0.00265
O9 -0.00319 0.00058 0.00811
O10 -0.12979 0.01599 -0.18301
O11 -0.00047 -0.00053 -0.00008
O12 -0.00066 0.00580 -0.00550
O13 0.00794 -0.01786 0.00353
O14 0.00063 0.00022 0.00305
O15 0.10783 -0.04763 0.01943
O16 0.00080 -0.00063 0.00190
O17 0.00194 -0.00065 -0.00689
O18 0.00116 -0.00569 -0.00481
O19 0.00415 0.00263 0.00614
O20 -0.01055 -0.00373 0.00882
O21 0.00376 0.00033 -0.00061
O22 0.00056 0.00705 0.00799
O23 -0.00071 0.00104 0.00037
O24 -0.00809 0.01357 0.00261
O25 -0.00287 0.00150 -0.00346
O26 -0.00274 -0.00710 0.00331
O27 0.00060 0.00172 -0.00046
O28 -0.00342 -0.00165 -0.00206
O29 -0.00010 -0.00267 0.00071
O30 0.00215 -0.00669 -0.00169
O31 -0.00806 -0.01729 -0.00227
O32 0.00096 -0.00072 0.00061
O33 0.00756 -0.00455 0.00703
O34 -0.00102 -0.00123 0.00103
O35 0.00165 -0.00008 -0.00442
O36 -0.03573 0.04181 -0.04244
O37 -0.01058 0.00535 0.01101
O38 -0.00014 -0.00110 0.00132
Na1 -0.00219 0.00375 -0.00051
Na2 -0.00013 0.00000 -0.00331
Na3 -0.00033 0.00063 0.00120
Na4 0.00010 -0.00039 0.00090
Na5 -0.00056 0.00086 0.00166
Na6 0.00362 0.00084 0.00594
Hg1 0.00252 -0.00061 -0.00102
Hg2 -0.00099 0.00291 -0.00001
Hg3 -0.00281 -0.00059 -0.00554
Hg4 -0.00095 0.00054 -0.00008

O10 moved by 0.00036 0.00000 -0.01500
H1 -0.00106 0.00065 -0.00007
H2 0.00222 0.00091 -0.00272
N1 -0.06109 0.01196 -0.18867
N2 0.00063 0.00121 0.00199
N3 0.00053 0.00735 -0.00472
N4 -0.00013 0.00196 0.00392
N5 -0.00001 -0.00316 0.00570
N6 0.00123 0.00180 -0.00252
N7 -0.00003 0.00063 -0.00310
N8 0.00195 0.00415 -0.00528
N9 -0.00169 -0.00396 -0.00433
N10 0.00144 0.00082 -0.00095
N11 -0.00197 0.00834 0.00899
N12 -0.00150 -0.00217 0.00530
O1 -0.00042 0.00023 0.00244
O2 -0.00062 -0.00176 0.00569
O3 0.00835 0.01297 -0.00253
O4 -0.00140 0.00180 0.00073
O5 -0.00472 0.00101 0.00066
O6 0.01053 0.00506 -0.01124
O7 0.01270 -0.00382 -0.01012
O8 -0.00091 -0.00086 -0.00047
O9 0.00028 -0.00098 0.00160
O10 0.13341 -0.02031 0.18598
O11 -0.00265 -0.00206 -0.00189
O12 0.00012 0.00624 -0.00684
O13 0.00863 -0.01860 0.00249
O14 -0.00031 -0.00087 0.00055
O15 -0.10666 0.04783 -0.02367
O16 0.00231 -0.00195 0.00006
O17 -0.00144 -0.00194 -0.00162
O18 0.00025 -0.00292 -0.00180
O19 0.00193 0.00144 0.00259
O20 -0.00969 -0.00262 0.00901
O21 0.00508 0.00182 -0.00173
O22 -0.00001 0.00499 0.00436
O23 0.00222 -0.00010 0.00365
O24 -0.00750 0.01199 0.00187
O25 -0.00323 0.00259 -0.00530
O26 -0.00187 -0.00552 0.00106
O27 -0.00052 0.00325 0.00090
O28 -0.00233 -0.00180 -0.00055
O29 -0.00136 -0.00602 0.00597
O30 0.00248 -0.00594 -0.00272
O31 -0.00850 -0.01915 -0.00375
O32 0.00141 -0.00251 -0.00282
O33 -0.00529 0.00244 -0.00969
O34 -0.00142 -0.00101 0.00142
O35 0.00125 -0.00033 -0.00528
O36 0.03724 -0.03908 0.04246
O37 -0.00959 0.00480 0.00902
O38 -0.00018 0.00046 -0.00495
Na1 0.00150 -0.00251 0.00013
Na2 -0.00013 -0.00060 0.00015
Na3 -0.00109 0.00007 -0.00028
Na4 0.00016 -0.00022 0.00229
Na5 0.00133 0.00062 -0.00139
Na6 -0.00199 0.00023 -0.00662
Hg1 0.00210 -0.00070 0.00236
Hg2 0.00242 0.00100 0.00108
Hg3 -0.00181 -0.00071 0.00428
Hg4 -0.00061 0.00351 -0.00110

O11 moved by 0.01500 0.00000 0.00001
H1 0.00040 0.00127 0.00037
H2 0.00321 0.00134 -0.00274
N1 -0.00483 0.00053 -0.00223
N2 0.00554 -0.00120 0.00073
N3 -0.00492 0.01177 0.00188
N4 0.34805 0.14774 0.00298
N5 -0.00092 -0.00605 0.00738
N6 0.00181 -0.00176 0.00203
N7 0.00060 0.00020 -0.00677
N8 0.00098 0.00241 -0.00136
N9 -0.00177 -0.00271 -0.00453
N10 -0.00037 0.00267 -0.00088
N11 -0.00403 0.00149 0.00582
N12 -0.00251 0.00223 0.00024
O1 -0.00075 0.00245 -0.00007
O2 -0.00158 -0.00521 0.01080
O3 0.00803 0.01255 -0.00230
O4 -0.00059 0.00216 0.00007
O5 -0.00374 -0.00115 0.00102
O6 0.01153 0.00649 -0.01060
O7 0.01173 -0.00261 -0.00975
O8 -0.00199 -0.00749 -0.00190
O9 -0.00196 0.00010 0.00378
O10 0.00419 -0.00179 0.00242
O11 -0.50489 -0.28084 -0.00946
O12 0.00770 0.00710 -0.00886
O13 0.01594 -0.02081 0.00226
O14 0.05975 0.07559 0.07604
O15 0.00026 0.00067 -0.00083
O16 -0.00055 0.00048 0.00035
O17 0.00025 -0.00125 -0.00342
O18 -0.00022 -0.00356 -0.00090
O19 0.00186 0.00041 0.00312
O20 -0.00959 -0.00337 0.00896
O21 0.00386 0.00040 -0.00222
O22 0.00038 0.00820 0.00784
O23 0.00179 0.00079 0.00084
O24 -0.00853 0.01325 0.00180
O25 -0.00267 0.00283 -0.00406
O26 -0.00190 -0.00411 0.00124
O27 0.00016 0.00047 0.00320
O28 -0.00181 -0.00099 -0.00203
O29 -0.00179 -0.00473 0.00462
O30 0.00223 -0.00677 -0.00253
O31 -0.00548 -0.01483 -0.00109
O32 0.00040 -0.00242 -0.00391
O33 -0.00198 0.00823 0.00165
O34 -0.00223 -0.00084 0.00429
O35 0.08182 0.06831 -0.06908
O36 0.00190 0.00119 -0.00010
O37 -0.00575 0.00221 0.00511
O38 -0.00082 0.00128 -0.00493
Na1 -0.00066 0.00114 -0.00042
Na2 -0.00099 -0.00082 -0.00090
Na3 -0.00527 0.00390 0.00474
Na4 -0.00785 -0.00325 0.00059
Na5 -0.00121 0.00021 -0.00016
Na6 0.00005 0.00016 -0.00098
Hg1 0.01644 -0.00059 -0.00396
Hg2 -0.00139 0.00053 -0.00529
Hg3 0.00449 -0.01438 0.00338
Hg4 0.00016 0.00075 -0.00130

O11 moved by -0.01500 0.00000 -0.00001
H1 -0.00433 0.00067 0.00392
H2 0.00068 0.00058 -0.00153
N1 -0.00091 0.00032 0.00116
N2 -0.00220 0.00307 -0.00575
N3 0.00776 0.00214 -0.01433
N4 -0.39000 -0.17495 0.00201
N5 0.00353 -0.00032 0.00183
N6 0.00398 0.00264 -0.00095
N7 -0.00198 0.00265 0.00635
N8 0.00039 0.00044 0.00182
N9 -0.00085 -0.00381 -0.00471
N10 0.00162 -0.00474 -0.00606
N11 0.00140 0.01258 0.00668
N12 0.00131 -0.00431 0.00657
O1 -0.00125 -0.00022 0.00096
O2 0.00107 0.00260 -0.00226
O3 0.00756 0.01304 -0.00218
O4 0.00050 0.00276 -0.00053
O5 -0.00509 0.00331 0.00135
O6 0.00863 0.00365 -0.00942
O7 0.00855 -0.00379 -0.00813
O8 -0.00030 0.00417 0.00413
O9 -0.00094 -0.00051 0.00593
O10 0.00154 -0.00170 0.00018
O11 0.54307 0.31277 0.00753
O12 -0.00813 0.00497 -0.00355
O13 0.00066 -0.01554 0.00373
O14 -0.06067 -0.07884 -0.07443
O15 -0.00179 0.00024 -0.00320
O16 0.00369 -0.00308 0.00163
O17 0.00027 -0.00134 -0.00513
O18 0.00163 -0.00508 -0.00574
O19 0.00427 0.00370 0.00566
O20 -0.01067 -0.00300 0.00891
O21 0.00497 0.00173 -0.00009
O22 0.00017 0.00383 0.00452
O23 -0.00028 0.00012 0.00319
O24 -0.00703 0.01225 0.00268
O25 -0.00342 0.00126 -0.00467
O26 -0.00273 -0.00857 0.00316
O27 -0.00007 0.00446 -0.00276
O28 -0.00395 -0.00249 -0.00057
O29 0.00040 -0.00391 0.00200
O30 0.00238 -0.00585 -0.00185
O31 -0.01111 -0.02163 -0.00495
O32 0.00197 -0.00079 0.00177
O33 0.00439 -0.01047 -0.00409
O34 -0.00021 -0.00140 -0.00188
O35 -0.08098 -0.07156 0.06121
O36 0.00006 0.00108 -0.00080
O37 -0.01443 0.00798 0.01492
O38 0.00050 -0.00193 0.00133
Na1 -0.00009 0.00011 0.00000
Na2 0.00073 0.00022 -0.00230
Na3 0.00381 -0.00325 -0.00379
Na4 0.00815 0.00265 0.00260
Na5 0.00197 0.00106 0.00057
Na6 0.00145 0.00055 0.00000
Hg1 -0.01195 -0.00075 0.00532
Hg2 0.00306 0.00359 0.00664
Hg3 -0.00901 0.01327 -0.00474
Hg4 -0.00175 0.00334 0.00011

O11 moved by 0.00000 0.01500 0.00000
H1 0.00096 0.00078 0.00054
H2 0.00267 0.00127 -0.00233
N1 -0.00442 0.00137 -0.00131
N2 0.00581 -0.00153 0.00115
N3 -0.00373 0.01415 -0.00239
N4 0.13562 0.22431 0.00789
N5 0.00138 -0.01008 0.00594
N6 0.00238 -0.00151 0.00194
N7 -0.00054 0.00055 -0.00165
N8 0.00102 0.00278 -0.00157
N9 -0.00096 -0.00276 -0.00501
N10 -0.00113 0.00573 0.00352
N11 -0.00326 0.00262 0.00563
N12 -0.00152 -0.00341 0.00769
O1 -0.00092 0.00243 -0.00011
O2 -0.00068 -0.00354 0.00573
O3 0.00764 0.01248 -0.00199
O4 -0.00043 0.00202 0.00016
O5 -0.00290 -0.00100 -0.00139
O6 0.01084 0.00646 -0.01040
O7 0.00908 -0.00129 -0.00816
O8 -0.00376 0.00263 -0.00138
O9 -0.00197 -0.00002 0.00335
O10 0.00400 -0.00226 0.00211
O11 -0.28802 -0.26250 -0.01805
O12 0.00319 0.00458 -0.00715
O13 0.01406 -0.02235 0.00245
O14 0.07493 0.02028 0.05764
O15 -0.00004 0.00039 -0.00137
O16 -0.00023 0.00090 0.00038
O17 0.00019 -0.00120 -0.00328
O18 0.00035 -0.00425 -0.00267
O19 0.00096 -0.00139 0.00151
O20 -0.01026 -0.00339 0.00913
O21 0.00509 0.00396 -0.00128
O22 0.00036 0.00789 0.00763
O23 0.00124 0.00096 0.00099
O24 -0.01148 0.01680 0.00294
O25 -0.00343 0.00313 -0.00632
O26 -0.00230 -0.00409 0.00150
O27 0.00021 0.00233 0.00112
O28 -0.00219 -0.00119 -0.00195
O29 -0.00181 -0.00481 0.00486
O30 0.00205 -0.00663 -0.00204
O31 -0.00651 -0.01542 -0.00175
O32 -0.00196 -0.00354 -0.00941
O33 0.00186 0.00712 0.00697
O34 -0.00173 -0.00099 0.00328
O35 0.07586 0.00336 -0.04853
O36 0.00181 0.00064 -0.00025
O37 -0.00573 0.00229 0.00702
O38 -0.00051 0.00216 -0.00535
Na1 -0.00050 0.00132 -0.00004
Na2 -0.00017 -0.00023 -0.00146
Na3 -0.00329 0.00373 0.00405
Na4 -0.00426 -0.00407 0.00115
Na5 -0.00071 -0.00081 0.00020
Na6 0.00032 -0.00008 -0.00071
Hg1 0.01080 -0.00030 -0.00702
Hg2 -0.00129 0.00534 -0.00102
Hg3 -0.00183 -0.00255 -0.00007
Hg4 -0.00017 0.00042 -0.00103

O11 moved by 0.00000 -0.01500 0.00000
H1 -0.00484 0.00113 0.00372
H2 0.00124 0.00066 -0.00193
N1 -0.00136 -0.00050 0.00022
N2 -0.00238 0.00336 -0.00611
N3 0.00637 -0.00013 -0.01005
N4 -0.15575 -0.23014 -0.00333
N5 0.00125 0.00345 0.00333
N6 0.00339 0.00235 -0.00083
N7 -0.00083 0.00229 0.00125
N8 0.00035 0.00008 0.00200
N9 -0.00165 -0.00375 -0.00424
N10 0.00229 -0.00762 -0.01026
N11 0.00059 0.01136 0.00686
N12 0.00031 0.00134 -0.00086
O1 -0.00107 -0.00016 0.00099
O2 0.00016 0.00098 0.00279
O3 0.00794 0.01310 -0.00248
O4 0.00034 0.00290 -0.00061
O5 -0.00586 0.00308 0.00370
O6 0.00933 0.00372 -0.00963
O7 0.01116 -0.00504 -0.00970
O8 0.00142 -0.00588 0.00357
O9 -0.00094 -0.00039 0.00634
O10 0.00176 -0.00122 0.00052
O11 0.30472 0.26516 0.01716
O12 -0.00374 0.00747 -0.00524
O13 0.00254 -0.01407 0.00355
O14 -0.07631 -0.02023 -0.05498
O15 -0.00148 0.00052 -0.00265
O16 0.00333 -0.00346 0.00159
O17 0.00033 -0.00139 -0.00525
O18 0.00106 -0.00439 -0.00397
O19 0.00514 0.00543 0.00720
O20 -0.01001 -0.00299 0.00874
O21 0.00367 -0.00191 -0.00106
O22 0.00019 0.00418 0.00476
O23 0.00028 -0.00004 0.00301
O24 -0.00422 0.00889 0.00159
O25 -0.00269 0.00096 -0.00244
O26 -0.00229 -0.00848 0.00286
O27 -0.00012 0.00261 -0.00068
O28 -0.00355 -0.00228 -0.00067
O29 0.00040 -0.00383 0.00178
O30 0.00255 -0.00600 -0.00234
O31 -0.01003 -0.02099 -0.00425
O32 0.00421 0.00029 0.00699
O33 0.00070 -0.00916 -0.00910
O34 -0.00071 -0.00125 -0.00083
O35 -0.07402 -0.00283 0.03932
O36 0.00017 0.00162 -0.00063
O37 -0.01443 0.00785 0.01299
O38 0.00020 -0.00275 0.00168
Na1 -0.00026 -0.00005 -0.00037
Na2 -0.00007 -0.00037 -0.00173
Na3 0.00178 -0.00299 -0.00306
Na4 0.00447 0.00344 0.00202
Na5 0.00146 0.00205 0.00021
Na6 0.00117 0.00078 -0.00027
Hg1 -0.00615 -0.00104 0.00825
Hg2 0.00284 -0.00126 0.00208
Hg3 -0.00293 0.00192 -0.00137
Hg4 -0.00141 0.00364 -0.00015

O11 moved by -0.00036 0.00000 0.01500
H1 -0.00125 0.00121 0.00084
H2 0.00279 0.00128 -0.00317
N1 -0.00437 -0.00035 -0.00276
N2 0.00286 0.00058 -0.00305
N3 0.00070 0.00547 -0.00138
N4 -0.01343 -0.00106 0.19279
N5 0.00116 -0.00454 0.00495
N6 0.00239 0.00172 -0.00132
N7 0.00050 0.00011 -0.00760
N8 0.00096 0.00112 -0.00240
N9 -0.00042 -0.00391 -0.00593
N10 -0.00461 0.00098 -0.00306
N11 -0.00268 0.00402 0.00559
N12 -0.00216 -0.00407 0.00861
O1 -0.00079 0.00022 0.00153
O2 -0.00073 -0.00490 0.01080
O3 0.00761 0.01284 -0.00171
O4 -0.00014 0.00314 0.00061
O5 -0.00102 -0.00160 0.00362
O6 0.01055 0.00569 -0.01014
O7 0.01033 -0.00288 -0.00904
O8 -0.00252 0.00273 -0.00116
O9 -0.00187 -0.00005 0.00540
O10 0.00346 -0.00148 0.00220
O11 0.00237 -0.01168 -0.21175
O12 0.00028 0.00716 -0.00945
O13 0.00841 -0.01822 0.00214
O14 0.08798 0.06532 0.00710
O15 -0.00004 0.00068 -0.00072
O16 0.00095 -0.00071 0.00119
O17 0.00020 -0.00086 -0.00247
O18 -0.00001 -0.00333 -0.00112
O19 0.00476 0.00228 0.00489
O20 -0.01070 -0.00314 0.00997
O21 0.00522 0.00193 -0.00237
O22 0.00028 0.00719 0.00766
O23 0.00116 -0.00001 0.00315
O24 -0.00810 0.01363 0.00176
O25 -0.00409 0.00312 -0.00680
O26 -0.00234 -0.00581 0.00129
O27 -0.00002 0.00077 0.00297
O28 -0.00283 -0.00189 -0.00037
O29 -0.00111 -0.00462 0.00443
O30 0.00168 -0.00582 -0.00149
O31 -0.00681 -0.01623 -0.00179
O32 0.00207 -0.00260 -0.00172
O33 -0.00079 0.00638 -0.00323
O34 -0.00144 -0.00071 0.00365
O35 -0.08841 -0.05593 -0.01072
O36 0.00169 0.00148 0.00060
O37 -0.00871 0.00489 0.00753
O38 -0.00038 -0.00032 -0.00184
Na1 -0.00044 0.00075 -0.00148
Na2 -0.00044 -0.00034 -0.00136
Na3 0.00052 -0.00099 -0.00094
Na4 -0.00082 -0.00046 0.00494
Na5 -0.00027 0.00064 0.00062
Na6 0.00057 0.00036 -0.00162
Hg1 0.00720 -0.00376 -0.00592
Hg2 0.00691 0.00467 0.01830
Hg3 -0.00097 -0.00138 0.00381
Hg4 -0.00087 0.00128 -0.00307

O11 moved by 0.00036 0.00000 -0.01500
H1 -0.00263 0.00070 0.00342
H2 0.00113 0.00065 -0.00110
N1 -0.00142 0.00121 0.00166
N2 0.00057 0.00124 -0.00190
N3 0.00181 0.00876 -0.01102
N4 0.01235 0.00438 -0.18790
N5 0.00144 -0.00202 0.00432
N6 0.00336 -0.00090 0.00243
N7 -0.00185 0.00271 0.00706
N8 0.00041 0.00175 0.00284
N9 -0.00220 -0.00260 -0.00331
N10 0.00588 -0.00294 -0.00374
N11 -0.00001 0.00994 0.00691
N12 0.00088 0.00204 -0.00172
O1 -0.00120 0.00206 -0.00066
O2 0.00021 0.00219 -0.00213
O3 0.00798 0.01274 -0.00277
O4 0.00004 0.00178 -0.00107
O5 -0.00782 0.00374 -0.00138
O6 0.00964 0.00449 -0.00990
O7 0.00994 -0.00348 -0.00883
O8 0.00013 -0.00596 0.00331
O9 -0.00104 -0.00036 0.00428
O10 0.00229 -0.00201 0.00042
O11 -0.00563 0.00950 0.20917
O12 -0.00079 0.00489 -0.00292
O13 0.00832 -0.01829 0.00387
O14 -0.08915 -0.06709 -0.00299
O15 -0.00148 0.00024 -0.00330
O16 0.00213 -0.00184 0.00077
O17 0.00032 -0.00173 -0.00606
O18 0.00140 -0.00529 -0.00548
O19 0.00130 0.00177 0.00382
O20 -0.00956 -0.00323 0.00790
O21 0.00360 0.00023 0.00003
O22 0.00027 0.00488 0.00473
O23 0.00038 0.00093 0.00085
O24 -0.00751 0.01197 0.00273
O25 -0.00202 0.00099 -0.00198
O26 -0.00227 -0.00680 0.00309
O27 0.00010 0.00413 -0.00248
O28 -0.00290 -0.00158 -0.00225
O29 -0.00031 -0.00403 0.00222
O30 0.00293 -0.00680 -0.00290
O31 -0.00971 -0.02015 -0.00421
O32 0.00028 -0.00062 -0.00056
O33 0.00324 -0.00849 0.00087
O34 -0.00101 -0.00153 -0.00116
O35 0.08991 0.05468 0.00049
O36 0.00029 0.00077 -0.00148
O37 -0.01140 0.00519 0.01242
O38 0.00005 -0.00029 -0.00182
Na1 -0.00032 0.00052 0.00107
Na2 0.00019 -0.00027 -0.00181
Na3 -0.00207 0.00174 0.00198
Na4 0.00099 -0.00019 -0.00176
Na5 0.00101 0.00061 -0.00021
Na6 0.00091 0.00034 0.00063
Hg1 -0.00242 0.00241 0.00706
Hg2 -0.00476 -0.00021 -0.01634
Hg3 -0.00354 -0.00026 -0.00506
Hg4 -0.00070 0.00278 0.00189

O12 moved by 0.01500 0.00000 0.00001
H1 -0.00289 0.00011 0.00356
H2 0.00150 0.00082 -0.00139
N1 -0.00227 0.00058 0.00074
N2 0.00160 0.00112 -0.00264
N3 0.16136 -0.02037 -0.02887
N4 -0.01049 -0.00527 0.00720
N5 0.00275 -0.00643 0.00449
N6 0.00205 0.00096 -0.00074
N7 -0.00089 0.00260 0.00698
N8 0.00055 0.00134 0.00134
N9 -0.00202 -0.00105 -0.00332
N10 -0.00145 -0.00160 -0.00416
N11 -0.00089 0.00786 0.00670
N12 -0.00161 -0.00047 0.00169
O1 -0.00091 0.00060 0.00091
O2 0.00244 0.00373 -0.00379
O3 0.00746 0.01189 -0.00234
O4 0.00065 0.00236 -0.00054
O5 -0.00343 0.00078 0.00129
O6 0.00986 0.00487 -0.01002
O7 0.00954 -0.00232 -0.00830
O8 -0.00118 -0.00173 0.00244
O9 -0.00151 -0.00020 0.00493
O10 0.00209 -0.00143 0.00090
O11 0.00627 0.00218 -0.00029
O12 -0.13741 0.05197 0.06080
O13 -0.02769 -0.05896 0.04192
O14 0.00267 0.00101 0.00219
O15 -0.00101 0.00027 -0.00286
O16 0.00168 -0.00139 0.00100
O17 0.00025 -0.00139 -0.00497
O18 0.00123 -0.00506 -0.00528
O19 0.00433 0.00282 0.00438
O20 -0.00967 -0.00341 0.00834
O21 0.00419 0.00043 -0.00085
O22 0.00027 0.00580 0.00570
O23 0.00078 -0.00023 0.00361
O24 -0.00578 0.01603 0.00241
O25 -0.00243 0.00223 -0.00276
O26 -0.00203 -0.00493 0.00155
O27 -0.00037 0.00446 -0.00266
O28 -0.00256 -0.00188 -0.00100
O29 -0.00024 -0.00408 0.00272
O30 0.00211 -0.00759 -0.00367
O31 -0.00829 -0.01894 -0.00323
O32 0.00143 -0.00130 -0.00088
O33 0.00582 -0.00432 -0.00188
O34 -0.00090 -0.00113 0.00047
O35 0.00729 0.00025 -0.00818
O36 -0.00157 0.00123 -0.00123
O37 -0.02663 0.03084 -0.07318
O38 -0.00017 -0.00014 -0.00154
Na1 -0.00053 0.00047 0.00017
Na2 0.00046 -0.00281 -0.00127
Na3 0.00465 0.00177 0.00273
Na4 0.00006 0.00385 0.00308
Na5 0.00153 0.00039 0.00019
Na6 0.00112 0.00036 0.00001
Hg1 0.00221 0.00005 0.00063
Hg2 0.01263 -0.00905 -0.00018
Hg3 -0.00457 -0.00081 -0.00295
Hg4 -0.00143 0.00226 -0.00010

O12 moved by -0.01500 0.00000 -0.00001
H1 -0.00102 0.00184 0.00068
H2 0.00242 0.00111 -0.00289
N1 -0.00350 0.00021 -0.00189
N2 0.00175 0.00075 -0.00243
N3 -0.15902 0.03275 0.01900
N4 0.00718 0.00721 -0.00207
N5 -0.00009 -0.00014 0.00477
N6 0.00371 -0.00009 0.00179
N7 -0.00045 0.00024 -0.00756
N8 0.00082 0.00150 -0.00093
N9 -0.00057 -0.00550 -0.00597
N10 0.00279 -0.00043 -0.00271
N11 -0.00174 0.00615 0.00575
N12 0.00034 -0.00156 0.00518
O1 -0.00108 0.00164 0.00000
O2 -0.00303 -0.00648 0.01250
O3 0.00813 0.01370 -0.00213
O4 -0.00074 0.00258 0.00010
O5 -0.00543 0.00138 0.00104
O6 0.01029 0.00528 -0.00998
O7 0.01071 -0.00404 -0.00958
O8 -0.00119 -0.00150 -0.00028
O9 -0.00139 -0.00021 0.00481
O10 0.00365 -0.00203 0.00172
O11 -0.00955 -0.00476 -0.00174
O12 0.13787 -0.03878 -0.07638
O13 0.04513 0.02245 -0.03553
O14 -0.00240 -0.00170 0.00133
O15 -0.00049 0.00066 -0.00112
O16 0.00147 -0.00122 0.00099
O17 0.00027 -0.00119 -0.00354
O18 0.00016 -0.00356 -0.00131
O19 0.00174 0.00125 0.00438
O20 -0.01061 -0.00296 0.00955
O21 0.00464 0.00171 -0.00149
O22 0.00028 0.00626 0.00671
O23 0.00077 0.00113 0.00042
O24 -0.00975 0.00963 0.00206
O25 -0.00367 0.00186 -0.00602
O26 -0.00258 -0.00766 0.00280
O27 0.00046 0.00043 0.00316
O28 -0.00317 -0.00159 -0.00159
O29 -0.00116 -0.00457 0.00392
O30 0.00250 -0.00500 -0.00068
O31 -0.00829 -0.01749 -0.00278
O32 0.00092 -0.00192 -0.00131
O33 -0.00346 0.00220 -0.00058
O34 -0.00154 -0.00111 0.00201
O35 -0.00428 -0.00068 -0.00158
O36 0.00356 0.00108 0.00041
O37 0.00540 -0.02082 0.09235
O38 -0.00013 -0.00053 -0.00202
Na1 -0.00022 0.00079 -0.00061
Na2 -0.00071 0.00226 -0.00203
Na3 -0.00580 -0.00096 -0.00133
Na4 0.00024 -0.00450 0.00013
Na5 -0.00078 0.00090 0.00024
Na6 0.00037 0.00035 -0.00102
Hg1 0.00240 -0.00137 0.00069
Hg2 -0.01181 0.01374 0.00200
Hg3 -0.00011 -0.00048 0.00171
Hg4 -0.00016 0.00181 -0.00114

O12 moved by 0.00000 0.01500 0.00000
H1 -0.00175 0.00087 0.00159
H2 0.00159 0.00087 -0.00142
N1 -0.00297 0.00208 0.00049
N2 0.00364 -0.00027 0.00117
N3 -0.01416 0.26490 -0.14410
N4 -0.00170 0.00004 -0.00125
N5 -0.00059 -0.00449 0.00491
N6 0.00543 -0.00078 0.00385
N7 0.00000 0.00187 0.00531
N8 0.00063 0.00182 0.00068
N9 -0.00240 -0.00125 -0.00317
N10 -0.00052 -0.00046 -0.00267
N11 -0.00217 0.00670 0.00750
N12 -0.00863 -0.00030 -0.00002
O1 -0.00152 0.00289 -0.00157
O2 0.00236 0.00039 -0.00159
O3 0.00755 0.01210 -0.00236
O4 -0.00023 0.00212 -0.00033
O5 -0.00365 0.00033 0.00107
O6 0.01063 0.00581 -0.01081
O7 0.01136 -0.00255 -0.00869
O8 -0.00032 -0.00133 0.00292
O9 -0.00142 -0.00007 0.00320
O10 0.00317 -0.00247 0.00109
O11 -0.00047 -0.00272 0.00017
O12 0.04593 -0.31981 0.24185
O13 -0.02400 0.07475 -0.10167
O14 0.00097 0.00011 0.00389
O15 -0.00115 -0.00009 -0.00316
O16 -0.00064 0.00057 -0.00024
O17 0.00020 -0.00140 -0.00467
O18 0.00112 -0.00548 -0.00537
O19 0.00339 0.00204 0.00405
O20 -0.00943 -0.00343 0.00802
O21 0.00778 0.00133 -0.00128
O22 0.00051 0.00610 0.00535
O23 -0.00143 0.00240 -0.00182
O24 -0.00751 0.01319 0.00229
O25 0.00195 0.00678 0.00068
O26 -0.00224 -0.00550 0.00215
O27 -0.00053 0.00410 -0.00165
O28 -0.00383 -0.00203 -0.00236
O29 -0.00086 -0.00429 0.00346
O30 0.00234 -0.00778 -0.00350
O31 -0.00763 -0.01776 -0.00318
O32 0.00163 -0.00174 -0.00160
O33 -0.00043 0.00030 -0.00025
O34 -0.00110 -0.00108 0.00025
O35 -0.00084 -0.00049 -0.00289
O36 0.00120 -0.00061 -0.00107
O37 -0.00009 -0.04021 0.00027
O38 -0.00180 0.00158 -0.00491
Na1 -0.00041 0.00081 0.00056
Na2 -0.00181 -0.00131 0.00346
Na3 0.00266 0.00220 0.00294
Na4 0.00340 -0.00285 -0.00320
Na5 0.00031 -0.00139 -0.00008
Na6 0.00063 0.00007 0.00049
Hg1 0.00210 0.00027 -0.00043
Hg2 -0.01490 0.01572 0.00846
Hg3 0.00104 -0.00265 -0.00202
Hg4 -0.00041 0.00147 0.00122

O12 moved by 0.00000 -0.01500 0.00000
H1 -0.00217 0.00103 0.00271
H2 0.00231 0.00105 -0.00284
N1 -0.00281 -0.00115 -0.00154
N2 -0.00025 0.00212 -0.00611
N3 0.01727 -0.24248 0.11640
N4 -0.00170 0.00178 0.00630
N5 0.00320 -0.00197 0.00430
N6 0.00033 0.00163 -0.00278
N7 -0.00141 0.00098 -0.00570
N8 0.00074 0.00104 -0.00020
N9 -0.00024 -0.00528 -0.00607
N10 0.00185 -0.00155 -0.00418
N11 -0.00050 0.00731 0.00503
N12 0.00746 -0.00179 0.00686
O1 -0.00047 -0.00064 0.00246
O2 -0.00291 -0.00290 0.01011
O3 0.00804 0.01350 -0.00213
O4 0.00015 0.00280 -0.00013
O5 -0.00521 0.00182 0.00126
O6 0.00956 0.00436 -0.00923
O7 0.00890 -0.00383 -0.00917
O8 -0.00208 -0.00192 -0.00075
O9 -0.00148 -0.00034 0.00648
O10 0.00259 -0.00102 0.00152
O11 -0.00260 0.00017 -0.00214
O12 -0.04455 0.32145 -0.23564
O13 0.03900 -0.10782 0.10308
O14 -0.00065 -0.00073 -0.00027
O15 -0.00039 0.00098 -0.00089
O16 0.00373 -0.00313 0.00218
O17 0.00031 -0.00120 -0.00389
O18 0.00029 -0.00315 -0.00125
O19 0.00269 0.00204 0.00470
O20 -0.01083 -0.00293 0.00984
O21 0.00098 0.00081 -0.00102
O22 0.00005 0.00595 0.00701
O23 0.00297 -0.00156 0.00591
O24 -0.00807 0.01237 0.00219
O25 -0.00816 -0.00284 -0.00951
O26 -0.00237 -0.00715 0.00226
O27 0.00063 0.00082 0.00209
O28 -0.00190 -0.00144 -0.00025
O29 -0.00054 -0.00435 0.00315
O30 0.00228 -0.00484 -0.00088
O31 -0.00892 -0.01867 -0.00284
O32 0.00072 -0.00149 -0.00059
O33 0.00295 -0.00259 -0.00220
O34 -0.00134 -0.00115 0.00220
O35 0.00376 0.00008 -0.00682
O36 0.00079 0.00282 0.00010
O37 -0.02032 0.04960 0.02081
O38 0.00146 -0.00220 0.00126
Na1 -0.00034 0.00045 -0.00097
Na2 0.00151 0.00074 -0.00663
Na3 -0.00422 -0.00158 -0.00201
Na4 -0.00313 0.00218 0.00637
Na5 0.00045 0.00266 0.00048
Na6 0.00086 0.00064 -0.00147
Hg1 0.00254 -0.00160 0.00177
Hg2 0.01598 -0.01185 -0.00693
Hg3 -0.00559 0.00135 0.00064
Hg4 -0.00117 0.00260 -0.00239

O12 moved by -0.00036 0.00000 0.01500
H1 -0.00184 0.00167 0.00099
H2 0.00296 0.00133 -0.00399
N1 -0.00145 -0.01063 -0.00665
N2 0.00022 0.00234 -0.00730
N3 -0.03370 -0.09405 0.31840
N4 0.00213 0.00409 0.01176
N5 0.00022 -0.00593 0.00797
N6 -0.00062 0.00218 -0.00424
N7 -0.00093 0.00051 -0.01204
N8 0.00080 -0.00063 -0.00334
N9 0.00215 -0.00766 -0.00931
N10 0.00645 -0.00131 -0.00431
N11 -0.00018 0.00532 0.00176
N12 -0.00102 -0.00332 0.00829
O1 -0.00016 -0.00138 0.00397
O2 -0.00561 -0.00853 0.01568
O3 0.00778 0.01413 -0.00130
O4 0.00005 0.00435 0.00129
O5 -0.00759 0.00294 0.00129
O6 0.00904 0.00455 -0.00780
O7 0.01104 -0.00238 -0.01085
O8 -0.00023 0.00039 -0.00066
O9 -0.00178 -0.00028 0.00725
O10 0.00137 0.00088 0.00195
O11 -0.00440 -0.00234 -0.00432
O12 0.06834 0.22977 -0.49649
O13 0.03567 -0.09956 0.00943
O14 -0.00351 -0.00146 -0.00351
O15 0.00139 0.00384 0.00292
O16 0.00321 -0.00272 0.00250
O17 0.00035 -0.00042 -0.00170
O18 -0.00027 -0.00273 0.00044
O19 0.00025 0.00037 0.00528
O20 -0.01230 -0.00290 0.01176
O21 0.00560 0.00200 -0.00260
O22 -0.00023 0.00686 0.00961
O23 0.00426 -0.00296 0.00756
O24 -0.00569 0.01470 0.00046
O25 -0.00364 0.00205 -0.00757
O26 -0.00155 -0.00408 -0.00043
O27 0.00088 -0.00068 0.00449
O28 -0.00138 -0.00169 0.00053
O29 -0.00084 -0.00429 0.00404
O30 0.00196 -0.00308 0.00164
O31 -0.00931 -0.01742 -0.00182
O32 -0.00116 -0.00264 -0.00053
O33 -0.00226 0.00158 -0.00342
O34 -0.00144 -0.00089 0.00427
O35 0.00322 -0.00038 -0.00959
O36 -0.00004 0.00880 0.01037
O37 -0.07154 -0.03521 0.14896
O38 0.00136 -0.00200 0.00114
Na1 -0.00057 0.00094 -0.00293
Na2 -0.00119 0.00447 -0.00944
Na3 0.00038 0.00126 0.00331
Na4 0.00131 -0.00465 0.00611
Na5 0.00004 0.00206 0.00206
Na6 0.00076 0.00003 -0.00319
Hg1 0.00148 -0.00197 -0.00081
Hg2 0.00708 0.00406 0.00233
Hg3 -0.00437 0.00094 0.00570
Hg4 -0.00096 0.00175 -0.00540

O12 moved by 0.00036 0.00000 -0.01500
H1 -0.00207 0.00029 0.00327
H2 0.00096 0.00060 -0.00028
N1 -0.00429 0.01141 0.00555
N2 0.00317 -0.00049 0.00228
N3 0.04048 0.13276 -0.36574
N4 -0.00549 -0.00226 -0.00697
N5 0.00236 -0.00055 0.00131
N6 0.00646 -0.00136 0.00543
N7 -0.00046 0.00231 0.01153
N8 0.00056 0.00349 0.00381
N9 -0.00478 0.00120 0.00009
N10 -0.00528 -0.00071 -0.00256
N11 -0.00246 0.00870 0.01072
N12 -0.00042 0.00128 -0.00148
O1 -0.00184 0.00367 -0.00312
O2 0.00497 0.00576 -0.00701
O3 0.00780 0.01142 -0.00317
O4 -0.00013 0.00056 -0.00176
O5 -0.00117 -0.00084 0.00105
O6 0.01112 0.00562 -0.01221
O7 0.00926 -0.00398 -0.00704
O8 -0.00212 -0.00358 0.00288
O9 -0.00114 -0.00012 0.00247
O10 0.00435 -0.00434 0.00067
O11 0.00128 -0.00027 0.00237
O12 -0.07608 -0.24607 0.52328
O13 -0.01930 0.06415 -0.00250
O14 0.00386 0.00082 0.00721
O15 -0.00290 -0.00289 -0.00692
O16 -0.00009 0.00015 -0.00052
O17 0.00016 -0.00217 -0.00685
O18 0.00167 -0.00589 -0.00705
O19 0.00590 0.00375 0.00348
O20 -0.00796 -0.00348 0.00610
O21 0.00329 0.00014 0.00027
O22 0.00078 0.00520 0.00277
O23 -0.00275 0.00381 -0.00353
O24 -0.00994 0.01083 0.00401
O25 -0.00237 0.00210 -0.00112
O26 -0.00307 -0.00855 0.00481
O27 -0.00077 0.00558 -0.00400
O28 -0.00438 -0.00179 -0.00316
O29 -0.00056 -0.00435 0.00259
O30 0.00264 -0.00957 -0.00604
O31 -0.00725 -0.01902 -0.00419
O32 0.00357 -0.00055 -0.00167
O33 0.00459 -0.00376 0.00097
O34 -0.00101 -0.00135 -0.00182
O35 -0.00043 -0.00001 -0.00004
O36 0.00207 -0.00647 -0.01100
O37 0.05449 0.04781 -0.13504
O38 -0.00168 0.00135 -0.00473
Na1 -0.00019 0.00033 0.00253
Na2 0.00098 -0.00514 0.00627
Na3 -0.00133 -0.00044 -0.00189
Na4 -0.00098 0.00396 -0.00310
Na5 0.00070 -0.00081 -0.00163
Na6 0.00073 0.00067 0.00221
Hg1 0.00314 0.00069 0.00208
Hg2 -0.00578 0.00036 -0.00107
Hg3 -0.00026 -0.00227 -0.00702
Hg4 -0.00062 0.00232 0.00422

O13 moved by 0.01500 0.00000 0.00001
H1 -0.00317 -0.00020 0.00289
H2 0.00197 0.00093 -0.00205
N1 -0.00180 -0.00078 -0.00037
N2 -0.00039 0.00107 -0.00680
N3 0.25438 -0.18218 -0.01818
N4 -0.00857 -0.00301 0.00005
N5 0.00156 -0.00344 0.00492
N6 0.00220 0.00069 -0.00028
N7 -0.00080 0.00128 -0.00077
N8 0.00053 0.00073 0.00102
N9 -0.00147 -0.00220 -0.00370
N10 -0.00322 -0.00157 -0.00390
N11 -0.00101 0.00875 0.00752
N12 0.00302 0.00044 0.00189
O1 -0.00083 0.00074 0.00082
O2 -0.00078 -0.00213 0.00494
O3 0.00760 0.01237 -0.00232
O4 0.00021 0.00264 -0.00038
O5 -0.00246 0.00055 0.00117
O6 0.00997 0.00477 -0.01057
O7 0.01080 -0.00258 -0.00843
O8 -0.00323 -0.00349 0.00154
O9 -0.00178 -0.00016 0.00698
O10 0.00207 -0.00130 0.00095
O11 0.00596 0.00439 -0.00075
O12 -0.03714 -0.02522 0.02028
O13 -0.26193 0.31194 0.02882
O14 0.00365 0.00100 0.00451
O15 -0.00101 0.00074 -0.00217
O16 0.00436 -0.00305 0.00250
O17 0.00035 -0.00126 -0.00482
O18 0.00069 -0.00395 -0.00334
O19 0.00501 0.00319 0.00492
O20 -0.01007 -0.00326 0.00883
O21 0.00180 -0.00011 -0.00016
O22 0.00027 0.00538 0.00516
O23 0.00110 0.00032 0.00257
O24 -0.00736 0.01302 0.00245
O25 -0.00433 0.00070 -0.00506
O26 -0.00190 -0.00664 0.00215
O27 0.00008 0.00235 0.00029
O28 -0.00250 -0.00165 -0.00108
O29 0.00000 -0.00407 0.00233
O30 0.00197 -0.00673 -0.00318
O31 -0.00790 -0.01949 -0.00351
O32 0.00259 -0.00092 -0.00082
O33 0.00707 -0.00331 -0.00565
O34 -0.00115 -0.00132 0.00111
O35 0.00466 0.00116 -0.00597
O36 0.00046 0.00183 0.00011
O37 0.02850 -0.09922 -0.03275
O38 0.00279 -0.00488 0.00597
Na1 -0.00057 0.00044 0.00004
Na2 0.00442 -0.00226 -0.00247
Na3 -0.00210 0.00003 -0.00064
Na4 -0.00193 0.00424 0.00051
Na5 0.00102 0.00169 0.00045
Na6 0.00112 0.00065 -0.00051
Hg1 0.00273 -0.00098 0.00056
Hg2 0.00406 -0.00176 0.00453
Hg3 -0.00790 0.00245 -0.00149
Hg4 -0.00165 0.00263 -0.00064

O13 moved by -0.01500 0.00000 -0.00001
H1 -0.00073 0.00215 0.00137
H2 0.00194 0.00099 -0.00222
N1 -0.00398 0.00165 -0.00072
N2 0.00377 0.00081 0.00179
N3 -0.24692 0.18107 0.00597
N4 0.00527 0.00489 0.00491
N5 0.00105 -0.00304 0.00438
N6 0.00359 0.00016 0.00141
N7 -0.00056 0.00157 0.00032
N8 0.00084 0.00213 -0.00058
N9 -0.00115 -0.00431 -0.00553
N10 0.00453 -0.00046 -0.00297
N11 -0.00163 0.00528 0.00497
N12 -0.00432 -0.00246 0.00495
O1 -0.00116 0.00154 0.00004
O2 0.00026 -0.00044 0.00360
O3 0.00800 0.01322 -0.00216
O4 -0.00030 0.00227 -0.00008
O5 -0.00639 0.00159 0.00116
O6 0.01020 0.00538 -0.00944
O7 0.00951 -0.00379 -0.00944
O8 0.00085 0.00027 0.00066
O9 -0.00112 -0.00026 0.00270
O10 0.00369 -0.00218 0.00167
O11 -0.00932 -0.00714 -0.00120
O12 0.03566 0.03784 -0.03299
O13 0.27509 -0.33091 -0.02142
O14 -0.00338 -0.00166 -0.00092
O15 -0.00052 0.00016 -0.00186
O16 -0.00127 0.00047 -0.00054
O17 0.00016 -0.00133 -0.00372
O18 0.00071 -0.00469 -0.00329
O19 0.00107 0.00089 0.00383
O20 -0.01019 -0.00312 0.00904
O21 0.00703 0.00224 -0.00216
O22 0.00027 0.00667 0.00722
O23 0.00040 0.00061 0.00141
O24 -0.00823 0.01253 0.00202
O25 -0.00176 0.00342 -0.00367
O26 -0.00272 -0.00599 0.00223
O27 0.00001 0.00257 0.00017
O28 -0.00326 -0.00182 -0.00154
O29 -0.00141 -0.00458 0.00431
O30 0.00264 -0.00589 -0.00121
O31 -0.00866 -0.01696 -0.00251
O32 -0.00024 -0.00229 -0.00137
O33 -0.00478 0.00120 0.00333
O34 -0.00129 -0.00092 0.00133
O35 -0.00184 -0.00159 -0.00369
O36 0.00155 0.00042 -0.00100
O37 -0.04867 0.10639 0.05148
O38 -0.00309 0.00431 -0.00968
Na1 -0.00018 0.00082 -0.00045
Na2 -0.00467 0.00166 -0.00080
Na3 0.00067 0.00070 0.00167
Na4 0.00220 -0.00490 0.00264
Na5 -0.00028 -0.00045 -0.00005
Na6 0.00037 0.00006 -0.00047
Hg1 0.00190 -0.00032 0.00078
Hg2 -0.00255 0.00585 -0.00338
Hg3 0.00322 -0.00375 0.00018
Hg4 0.00008 0.00144 -0.00054

O13 moved by 0.00000 0.01500 0.00000
H1 -0.00188 0.00090 0.00187
H2 0.00169 0.00096 -0.00175
N1 -0.00408 0.00373 0.00026
N2 0.00409 -0.00035 0.00295
N3 -0.17321 0.45447 -0.03488
N4 0.00522 0.00471 0.00313
N5 -0.00580 -0.00391 0.00814
N6 0.00490 -0.00110 0.00356
N7 -0.00056 0.00107 0.00332
N8 0.00090 0.00294 -0.00046
N9 -0.00136 -0.00485 -0.00525
N10 0.00344 0.00115 -0.00147
N11 -0.00458 0.00420 0.00859
N12 -0.00300 -0.00389 0.00583
O1 -0.00147 0.00298 -0.00133
O2 0.00095 0.00044 0.00128
O3 0.00805 0.01354 -0.00243
O4 -0.00018 0.00166 -0.00023
O5 -0.00519 0.00064 0.00067
O6 0.01164 0.00677 -0.01234
O7 0.01693 -0.00207 -0.00847
O8 0.00013 0.00020 -0.00050
O9 -0.00116 -0.00017 0.00189
O10 0.00391 -0.00298 0.00170
O11 -0.00416 -0.00540 -0.00101
O12 -0.03986 0.09570 -0.08751
O13 0.31158 -0.62837 0.06135
O14 -0.00362 0.00023 0.00086
O15 -0.00084 -0.00040 -0.00278
O16 -0.00184 0.00149 -0.00105
O17 0.00008 -0.00152 -0.00403
O18 0.00091 -0.00477 -0.00438
O19 0.00118 0.00038 0.00331
O20 -0.01014 -0.00298 0.00874
O21 0.00620 0.00249 -0.00192
O22 0.00100 0.00648 0.00541
O23 -0.00071 0.00167 -0.00038
O24 -0.00676 0.01154 0.00219
O25 -0.00264 0.00529 -0.00396
O26 -0.00169 -0.00560 0.00109
O27 -0.00016 0.00369 -0.00086
O28 -0.00360 -0.00174 -0.00225
O29 -0.00130 -0.00475 0.00455
O30 0.00276 -0.00580 -0.00112
O31 -0.00702 -0.01536 -0.00308
O32 0.00006 -0.00349 -0.00222
O33 -0.00268 -0.00150 0.00421
O34 -0.00108 -0.00069 0.00091
O35 -0.00211 -0.00076 -0.00314
O36 0.00143 -0.00097 -0.00216
O37 -0.09391 0.06239 0.05988
O38 -0.00467 0.00409 -0.01076
Na1 -0.00014 0.00095 -0.00002
Na2 -0.00309 0.00436 0.00309
Na3 0.00286 0.00324 0.00380
Na4 0.00212 -0.00860 0.00080
Na5 0.00059 -0.00240 -0.00159
Na6 0.00047 -0.00014 0.00019
Hg1 0.00251 -0.00126 -0.00018
Hg2 -0.00581 0.01319 -0.00073
Hg3 0.00489 -0.00271 -0.00018
Hg4 -0.00019 0.00095 0.00081

O13 moved by 0.00000 -0.01500 0.00000
H1 -0.00205 0.00102 0.00243
H2 0.00222 0.00096 -0.00253
N1 -0.00167 -0.00292 -0.00137
N2 -0.00075 0.00226 -0.00805
N3 0.20826 -0.49029 0.02674
N4 -0.00872 -0.00295 0.00185
N5 0.00852 -0.00257 0.00112
N6 0.00083 0.00197 -0.00250
N7 -0.00080 0.00177 -0.00382
N8 0.00046 -0.00009 0.00091
N9 -0.00124 -0.00167 -0.00400
N10 -0.00220 -0.00317 -0.00537
N11 0.00195 0.00984 0.00389
N12 0.00170 0.00187 0.00104
O1 -0.00051 -0.00074 0.00223
O2 -0.00149 -0.00307 0.00730
O3 0.00754 0.01204 -0.00204
O4 0.00010 0.00327 -0.00023
O5 -0.00362 0.00148 0.00166
O6 0.00851 0.00338 -0.00768
O7 0.00333 -0.00431 -0.00938
O8 -0.00250 -0.00339 0.00270
O9 -0.00176 -0.00025 0.00782
O10 0.00182 -0.00048 0.00091
O11 0.00112 0.00288 -0.00096
O12 0.04151 -0.08686 0.07823
O13 -0.33232 0.64591 -0.06170
O14 0.00400 -0.00086 0.00279
O15 -0.00068 0.00132 -0.00123
O16 0.00497 -0.00408 0.00303
O17 0.00043 -0.00108 -0.00451
O18 0.00049 -0.00386 -0.00224
O19 0.00494 0.00372 0.00545
O20 -0.01013 -0.00339 0.00915
O21 0.00263 -0.00035 -0.00041
O22 -0.00045 0.00557 0.00697
O23 0.00225 -0.00078 0.00443
O24 -0.00884 0.01406 0.00229
O25 -0.00346 -0.00122 -0.00481
O26 -0.00293 -0.00702 0.00329
O27 0.00025 0.00123 0.00133
O28 -0.00213 -0.00173 -0.00035
O29 -0.00010 -0.00389 0.00207
O30 0.00184 -0.00681 -0.00326
O31 -0.00955 -0.02109 -0.00293
O32 0.00233 0.00029 0.00001
O33 0.00510 -0.00073 -0.00661
O34 -0.00136 -0.00155 0.00155
O35 0.00508 0.00039 -0.00661
O36 0.00055 0.00325 0.00132
O37 0.07641 -0.05320 -0.04091
O38 0.00431 -0.00472 0.00707
Na1 -0.00061 0.00031 -0.00040
Na2 0.00290 -0.00496 -0.00643
Na3 -0.00441 -0.00257 -0.00285
Na4 -0.00187 0.00804 0.00240
Na5 0.00017 0.00368 0.00202
Na6 0.00102 0.00084 -0.00118
Hg1 0.00210 -0.00005 0.00148
Hg2 0.00742 -0.00920 0.00208
Hg3 -0.00950 0.00139 -0.00116
Hg4 -0.00141 0.00313 -0.00201

O13 moved by -0.00036 0.00000 0.01500
H1 -0.00199 0.00203 0.00046
H2 0.00231 0.00109 -0.00283
N1 -0.00345 -0.00161 -0.00290
N2 0.00058 0.00124 -0.00636
N3 -0.01344 -0.02275 0.18247
N4 -0.00005 0.00242 0.00601
N5 -0.00200 -0.00335 0.00838
N6 0.00133 0.00109 -0.00154
N7 -0.00072 0.00195 -0.00333
N8 0.00086 0.00110 -0.00186
N9 -0.00001 -0.00497 -0.00634
N10 0.00189 -0.00054 -0.00321
N11 -0.00077 0.00653 0.00458
N12 0.00108 -0.00260 0.00650
O1 -0.00068 0.00023 0.00181
O2 -0.00081 -0.00168 0.00629
O3 0.00785 0.01341 -0.00194
O4 -0.00013 0.00308 0.00051
O5 -0.00505 0.00142 0.00109
O6 0.00958 0.00460 -0.00916
O7 0.01423 -0.00184 -0.00890
O8 -0.00108 -0.00078 -0.00049
O9 -0.00147 -0.00028 0.00589
O10 0.00294 -0.00135 0.00183
O11 -0.00249 -0.00200 -0.00188
O12 0.03963 -0.09661 -0.00024
O13 0.04006 0.03533 -0.18085
O14 -0.00193 -0.00054 -0.00039
O15 -0.00006 0.00107 -0.00047
O16 0.00340 -0.00248 0.00220
O17 0.00023 -0.00094 -0.00285
O18 0.00046 -0.00414 -0.00190
O19 0.00224 0.00161 0.00442
O20 -0.01097 -0.00302 0.01004
O21 0.00391 0.00146 -0.00171
O22 0.00005 0.00622 0.00739
O23 0.00188 -0.00004 0.00358
O24 -0.00731 0.01216 0.00129
O25 -0.00455 0.00195 -0.00655
O26 -0.00164 -0.00548 0.00054
O27 0.00016 0.00157 0.00126
O28 -0.00215 -0.00157 -0.00056
O29 -0.00092 -0.00456 0.00417
O30 0.00208 -0.00495 -0.00105
O31 -0.00879 -0.01810 -0.00257
O32 0.00099 -0.00186 -0.00159
O33 -0.00277 0.00162 -0.00063
O34 -0.00131 -0.00110 0.00240
O35 0.00239 -0.00001 -0.00679
O36 0.00104 0.00242 0.00118
O37 -0.06997 0.08729 -0.00950
O38 0.00398 -0.00548 0.00488
Na1 -0.00035 0.00074 -0.00120
Na2 0.00034 0.00157 -0.00304
Na3 -0.00276 -0.00002 -0.00046
Na4 -0.00080 -0.00135 0.00437
Na5 0.00045 0.00068 0.00028
Na6 0.00082 0.00033 -0.00162
Hg1 0.00217 -0.00148 0.00043
Hg2 0.00621 -0.00125 -0.00007
Hg3 -0.00384 0.00062 0.00322
Hg4 -0.00091 0.00192 -0.00271

O13 moved by 0.00036 0.00000 -0.01500
H1 -0.00190 -0.00011 0.00379
H2 0.00159 0.00084 -0.00143
N1 -0.00233 0.00250 0.00182
N2 0.00289 0.00057 0.00143
N3 0.01424 0.03975 -0.19525
N4 -0.00324 -0.00053 -0.00097
N5 0.00459 -0.00314 0.00088
N6 0.00446 -0.00025 0.00267
N7 -0.00064 0.00090 0.00292
N8 0.00051 0.00177 0.00230
N9 -0.00261 -0.00156 -0.00291
N10 -0.00057 -0.00147 -0.00364
N11 -0.00191 0.00745 0.00792
N12 -0.00236 0.00051 0.00044
O1 -0.00131 0.00205 -0.00095
O2 0.00031 -0.00088 0.00221
O3 0.00774 0.01218 -0.00254
O4 0.00003 0.00184 -0.00096
O5 -0.00380 0.00072 0.00124
O6 0.01060 0.00558 -0.01088
O7 0.00611 -0.00449 -0.00894
O8 -0.00127 -0.00238 0.00264
O9 -0.00143 -0.00012 0.00376
O10 0.00281 -0.00215 0.00078
O11 -0.00066 -0.00063 -0.00010
O12 -0.03953 0.10654 -0.01274
O13 -0.02309 -0.07226 0.18712
O14 0.00220 -0.00009 0.00399
O15 -0.00147 -0.00017 -0.00356
O16 -0.00032 -0.00008 -0.00024
O17 0.00028 -0.00165 -0.00569
O18 0.00095 -0.00451 -0.00473
O19 0.00384 0.00245 0.00432
O20 -0.00930 -0.00334 0.00783
O21 0.00493 0.00070 -0.00064
O22 0.00050 0.00585 0.00499
O23 -0.00037 0.00096 0.00041
O24 -0.00829 0.01341 0.00319
O25 -0.00156 0.00219 -0.00221
O26 -0.00298 -0.00715 0.00384
O27 -0.00008 0.00337 -0.00082
O28 -0.00360 -0.00191 -0.00206
O29 -0.00049 -0.00408 0.00247
O30 0.00255 -0.00766 -0.00331
O31 -0.00776 -0.01831 -0.00344
O32 0.00135 -0.00138 -0.00061
O33 0.00515 -0.00379 -0.00174
O34 -0.00113 -0.00114 0.00005
O35 0.00048 -0.00041 -0.00290
O36 0.00096 -0.00018 -0.00208
O37 0.05056 -0.07769 0.03033
O38 -0.00447 0.00504 -0.00864
Na1 -0.00040 0.00053 0.00079
Na2 -0.00047 -0.00212 -0.00062
Na3 0.00131 0.00075 0.00148
Na4 0.00108 0.00063 -0.00117
Na5 0.00030 0.00058 0.00012
Na6 0.00067 0.00037 0.00064
Hg1 0.00246 0.00017 0.00089
Hg2 -0.00487 0.00526 0.00154
Hg3 -0.00058 -0.00197 -0.00457
Hg4 -0.00066 0.00215 0.00154

O14 moved by 0.01500 0.00000 0.00001
H1 -0.00100 0.00101 0.00136
H2 0.00192 0.00087 -0.00272
N1 -0.00382 0.00037 -0.00152
N2 0.00288 0.00029 -0.00135
N3 -0.00382 0.01005 0.00308
N4 0.20583 0.06772 0.10324
N5 0.00067 -0.00503 0.00524
N6 0.00254 0.00032 0.00033
N7 -0.00035 0.00113 -0.00264
N8 0.00085 0.00159 -0.00119
N9 -0.00152 -0.00262 -0.00465
N10 0.00415 0.00128 -0.00314
N11 -0.00284 0.00325 0.00576
N12 0.00075 0.00206 0.00019
O1 -0.00094 0.00122 0.00063
O2 -0.00060 -0.00270 0.00631
O3 0.00760 0.01270 -0.00195
O4 -0.00022 0.00264 0.00020
O5 -0.00614 0.00310 0.00004
O6 0.01103 0.00604 -0.01026
O7 0.01044 -0.00273 -0.00901
O8 0.00287 -0.00561 0.00573
O9 -0.00156 -0.00007 0.00449
O10 0.00343 -0.00184 0.00179
O11 0.05929 0.07579 0.09052
O12 0.00227 0.00682 -0.00979
O13 0.01179 -0.02200 0.00104
O14 -0.27022 -0.12766 -0.13143
O15 -0.00027 0.00055 -0.00132
O16 0.00089 -0.00092 0.00075
O17 0.00018 -0.00112 -0.00333
O18 0.00045 -0.00407 -0.00243
O19 0.00080 0.00029 0.00295
O20 -0.00994 -0.00344 0.00910
O21 0.00728 -0.00358 0.00147
O22 0.00027 0.00765 0.00770
O23 0.00106 0.00039 0.00207
O24 -0.00878 0.01417 0.00211
O25 -0.00195 0.00109 -0.00270
O26 -0.00240 -0.00513 0.00146
O27 0.00012 0.00184 0.00128
O28 -0.00260 -0.00163 -0.00128
O29 -0.00117 -0.00454 0.00411
O30 0.00222 -0.00660 -0.00229
O31 -0.00536 -0.01374 0.00126
O32 -0.00010 -0.00226 -0.00121
O33 0.00052 0.00210 -0.00033
O34 0.00071 -0.00146 0.00269
O35 -0.04571 -0.01076 -0.04076
O36 0.00137 0.00126 -0.00008
O37 0.00078 0.00078 0.00460
O38 -0.00038 0.00010 -0.00290
Na1 -0.00040 0.00082 -0.00077
Na2 -0.00073 -0.00020 -0.00174
Na3 -0.00079 0.00100 0.00074
Na4 0.00696 0.00280 -0.00102
Na5 -0.00025 0.00046 -0.00007
Na6 0.00043 0.00025 -0.00099
Hg1 0.02419 -0.00232 -0.02483
Hg2 -0.00321 0.00109 -0.00546
Hg3 0.00059 -0.00445 0.00263
Hg4 -0.00005 0.00162 -0.00177

O14 moved by -0.01500 0.00000 -0.00001
H1 -0.00290 0.00092 0.00290
H2 0.00200 0.00106 -0.00155
N1 -0.00195 0.00049 0.00043
N2 0.00052 0.00155 -0.00364
N3 0.00648 0.00396 -0.01569
N4 -0.20899 -0.06351 -0.09335
N5 0.00194 -0.00149 0.00401
N6 0.00320 0.00050 0.00078
N7 -0.00102 0.00170 0.00218
N8 0.00052 0.00128 0.00163
N9 -0.00109 -0.00388 -0.00460
N10 -0.00305 -0.00332 -0.00370
N11 0.00015 0.01078 0.00675
N12 -0.00196 -0.00408 0.00667
O1 -0.00104 0.00106 0.00024
O2 0.00007 0.00007 0.00225
O3 0.00797 0.01289 -0.00252
O4 0.00012 0.00227 -0.00066
O5 -0.00263 -0.00103 0.00231
O6 0.00913 0.00411 -0.00976
O7 0.00983 -0.00364 -0.00886
O8 -0.00519 0.00237 -0.00350
O9 -0.00135 -0.00034 0.00521
O10 0.00232 -0.00164 0.00082
O11 -0.06112 -0.07554 -0.08954
O12 -0.00281 0.00520 -0.00254
O13 0.00476 -0.01438 0.00500
O14 0.26936 0.12312 0.12916
O15 -0.00125 0.00036 -0.00270
O16 0.00222 -0.00164 0.00121
O17 0.00034 -0.00148 -0.00522
O18 0.00095 -0.00457 -0.00419
O19 0.00535 0.00384 0.00581
O20 -0.01032 -0.00293 0.00877
O21 0.00159 0.00557 -0.00373
O22 0.00030 0.00439 0.00465
O23 0.00047 0.00053 0.00194
O24 -0.00682 0.01141 0.00237
O25 -0.00416 0.00300 -0.00605
O26 -0.00221 -0.00750 0.00293
O27 -0.00003 0.00308 -0.00081
O28 -0.00312 -0.00183 -0.00134
O29 -0.00024 -0.00410 0.00252
O30 0.00239 -0.00603 -0.00211
O31 -0.01124 -0.02272 -0.00734
O32 0.00249 -0.00095 -0.00101
O33 0.00191 -0.00426 -0.00210
O34 -0.00310 -0.00077 -0.00017
O35 0.04884 0.00997 0.02991
O36 0.00062 0.00100 -0.00081
O37 -0.02130 0.00951 0.01546
O38 0.00005 -0.00073 -0.00073
Na1 -0.00036 0.00045 0.00036
Na2 0.00048 -0.00041 -0.00144
Na3 -0.00076 -0.00025 0.00028
Na4 -0.00755 -0.00399 0.00451
Na5 0.00100 0.00079 0.00048
Na6 0.00106 0.00045 0.00001
Hg1 -0.01892 0.00077 0.02485
Hg2 0.00479 0.00300 0.00655
Hg3 -0.00520 0.00310 -0.00392
Hg4 -0.00155 0.00244 0.00060

O14 moved by 0.00000 0.01500 0.00000
H1 -0.00134 0.00099 0.00138
H2 0.00363 0.00150 -0.00264
N1 -0.00368 -0.00023 -0.00193
N2 0.00497 -0.00097 -0.00161
N3 -0.00062 0.00701 -0.00411
N4 0.05074 0.16848 0.09515
N5 0.00128 -0.00653 0.00518
N6 0.00268 0.00118 -0.00045
N7 0.00011 0.00105 -0.00523
N8 0.00086 0.00123 -0.00170
N9 -0.00039 -0.00226 -0.00533
N10 0.00330 0.00139 -0.00245
N11 -0.00271 0.00245 0.00506
N12 0.00124 -0.00090 0.00609
O1 -0.00080 0.00060 0.00120
O2 -0.00024 -0.00272 0.00826
O3 0.00766 0.01215 -0.00193
O4 -0.00015 0.00298 0.00047
O5 -0.00490 0.00338 -0.00172
O6 0.01057 0.00615 -0.01014
O7 0.01039 -0.00245 -0.00921
O8 -0.00602 0.00061 -0.00324
O9 -0.00236 0.00016 0.00508
O10 0.00329 -0.00155 0.00186
O11 0.07647 0.01871 0.06781
O12 0.00109 0.00644 -0.00728
O13 0.00960 -0.01766 0.00282
O14 -0.12655 -0.16096 -0.15410
O15 -0.00023 0.00070 -0.00110
O16 -0.00004 0.00115 0.00096
O17 0.00024 -0.00086 -0.00299
O18 -0.00010 -0.00374 -0.00139
O19 0.00261 0.00102 0.00433
O20 -0.01050 -0.00348 0.00951
O21 -0.00401 0.00849 -0.00484
O22 0.00008 0.00792 0.00785
O23 0.00115 0.00015 0.00258
O24 -0.00843 0.01429 0.00234
O25 -0.00624 0.00320 -0.00767
O26 -0.00233 -0.00458 0.00111
O27 -0.00004 0.00121 0.00192
O28 -0.00286 -0.00185 -0.00054
O29 -0.00104 -0.00444 0.00411
O30 0.00212 -0.00658 -0.00221
O31 -0.00370 -0.01382 0.00232
O32 0.00153 -0.00120 -0.00358
O33 0.00018 0.00278 -0.00124
O34 -0.00244 -0.00101 0.00635
O35 -0.00156 -0.04286 0.00094
O36 0.00128 0.00160 0.00030
O37 -0.01258 0.00467 0.00888
O38 -0.00058 0.00086 -0.00311
Na1 -0.00062 0.00117 -0.00065
Na2 -0.00001 -0.00093 -0.00101
Na3 -0.00022 -0.00024 -0.00060
Na4 0.00488 0.00455 0.00096
Na5 -0.00010 0.00038 0.00084
Na6 0.00056 0.00024 -0.00129
Hg1 0.01009 0.00042 -0.00274
Hg2 -0.00231 -0.00093 -0.00651
Hg3 -0.00173 -0.00884 0.00152
Hg4 -0.00112 0.00034 -0.00262

O14 moved by 0.00000 -0.01500 0.00000
H1 -0.00257 0.00094 0.00289
H2 0.00028 0.00043 -0.00162
N1 -0.00208 0.00108 0.00085
N2 -0.00162 0.00283 -0.00339
N3 0.00329 0.00701 -0.00846
N4 -0.05254 -0.16710 -0.08667
N5 0.00134 0.00006 0.00406
N6 0.00308 -0.00036 0.00156
N7 -0.00148 0.00179 0.00480
N8 0.00051 0.00164 0.00217
N9 -0.00223 -0.00427 -0.00391
N10 -0.00199 -0.00332 -0.00448
N11 0.00003 0.01153 0.00747
N12 -0.00261 -0.00118 0.00080
O1 -0.00119 0.00168 -0.00033
O2 -0.00028 0.00011 0.00027
O3 0.00793 0.01344 -0.00255
O4 0.00006 0.00193 -0.00093
O5 -0.00392 -0.00118 0.00397
O6 0.00961 0.00401 -0.00989
O7 0.00989 -0.00393 -0.00866
O8 0.00366 -0.00378 0.00543
O9 -0.00053 -0.00057 0.00462
O10 0.00246 -0.00193 0.00075
O11 -0.07788 -0.02180 -0.06830
O12 -0.00162 0.00560 -0.00506
O13 0.00694 -0.01875 0.00321
O14 0.12402 0.16193 0.15377
O15 -0.00129 0.00021 -0.00292
O16 0.00317 -0.00376 0.00100
O17 0.00028 -0.00174 -0.00558
O18 0.00151 -0.00491 -0.00525
O19 0.00350 0.00307 0.00445
O20 -0.00976 -0.00288 0.00835
O21 0.01313 -0.00655 0.00262
O22 0.00047 0.00414 0.00451
O23 0.00037 0.00077 0.00142
O24 -0.00715 0.01124 0.00214
O25 0.00020 0.00089 -0.00106
O26 -0.00229 -0.00807 0.00330
O27 0.00013 0.00372 -0.00147
O28 -0.00288 -0.00161 -0.00209
O29 -0.00036 -0.00420 0.00250
O30 0.00249 -0.00604 -0.00217
O31 -0.01289 -0.02263 -0.00842
O32 0.00086 -0.00196 0.00136
O33 0.00225 -0.00501 -0.00121
O34 -0.00002 -0.00121 -0.00396
O35 0.00446 0.04202 -0.01178
O36 0.00070 0.00065 -0.00118
O37 -0.00768 0.00549 0.01119
O38 0.00025 -0.00150 -0.00049
Na1 -0.00013 0.00009 0.00025
Na2 -0.00024 0.00032 -0.00217
Na3 -0.00133 0.00098 0.00163
Na4 -0.00493 -0.00521 0.00228
Na5 0.00085 0.00088 -0.00043
Na6 0.00093 0.00047 0.00032
Hg1 -0.00572 -0.00179 0.00427
Hg2 0.00393 0.00499 0.00765
Hg3 -0.00291 0.00756 -0.00288
Hg4 -0.00046 0.00375 0.00147

O14 moved by -0.00036 0.00000 0.01500
H1 -0.00126 0.00086 0.00101
H2 0.00560 0.00235 -0.00339
N1 -0.00464 -0.00141 -0.00412
N2 0.00756 -0.00171 -0.00097
N3 -0.00263 0.00671 0.00446
N4 0.06969 0.09197 0.43225
N5 0.00314 -0.00689 0.00346
N6 0.00278 0.00437 -0.00375
N7 0.00048 0.00131 -0.00991
N8 0.00112 -0.00034 -0.00605
N9 0.00047 -0.00424 -0.00701
N10 -0.01157 0.00434 0.00286
N11 -0.00487 -0.00077 0.00630
N12 -0.00632 -0.00847 0.01486
O1 -0.00058 -0.00149 0.00332
O2 0.00063 -0.00248 0.01071
O3 0.00801 0.01246 -0.00193
O4 0.00010 0.00478 0.00220
O5 0.00300 -0.00993 0.00300
O6 0.01139 0.00688 -0.01131
O7 0.00898 -0.00209 -0.00816
O8 -0.00869 0.00556 -0.01204
O9 -0.00290 0.00030 0.00515
O10 0.00361 -0.00143 0.00256
O11 0.07249 0.05342 0.00325
O12 0.00010 0.00810 -0.01150
O13 0.01094 -0.01913 0.00091
O14 -0.13423 -0.16153 -0.63801
O15 0.00043 0.00096 0.00032
O16 -0.00154 0.00219 0.00091
O17 0.00018 0.00014 0.00015
O18 -0.00093 -0.00311 0.00068
O19 0.00373 -0.00010 0.00346
O20 -0.01099 -0.00306 0.01074
O21 0.00649 0.00458 -0.00498
O22 0.00051 0.00908 0.00911
O23 0.00137 -0.00069 0.00476
O24 -0.00927 0.01598 0.00216
O25 -0.00522 0.00548 -0.01049
O26 -0.00265 -0.00440 0.00053
O27 -0.00033 0.00059 0.00290
O28 -0.00333 -0.00278 0.00183
O29 -0.00122 -0.00458 0.00562
O30 0.00160 -0.00537 -0.00135
O31 -0.00061 -0.00946 0.00377
O32 0.00184 -0.00446 -0.00720
O33 0.00112 0.00207 -0.00037
O34 -0.00310 0.00143 0.01400
O35 -0.00258 0.02280 0.18618
O36 0.00127 0.00248 0.00164
O37 -0.00696 0.00392 0.00373
O38 -0.00123 0.00097 -0.00402
Na1 -0.00099 0.00131 -0.00296
Na2 -0.00087 -0.00062 -0.00063
Na3 0.00570 -0.00322 -0.00528
Na4 -0.00269 -0.00141 0.00976
Na5 0.00002 0.00038 0.00085
Na6 0.00067 0.00023 -0.00256
Hg1 0.00613 -0.00162 0.00370
Hg2 -0.00569 -0.00135 -0.00673
Hg3 -0.00066 -0.00789 0.00772
Hg4 -0.00259 -0.00195 -0.00610

O14 moved by 0.00036 0.00000 -0.01500
H1 -0.00266 0.00107 0.00327
H2 -0.00172 -0.00043 -0.00091
N1 -0.00113 0.00225 0.00302
N2 -0.00426 0.00358 -0.00405
N3 0.00517 0.00736 -0.01671
N4 -0.05394 -0.07204 -0.38129
N5 -0.00053 0.00034 0.00579
N6 0.00305 -0.00345 0.00484
N7 -0.00185 0.00157 0.00946
N8 0.00024 0.00316 0.00649
N9 -0.00304 -0.00222 -0.00227
N10 0.01299 -0.00633 -0.00989
N11 0.00220 0.01471 0.00613
N12 0.00529 0.00662 -0.00818
O1 -0.00143 0.00372 -0.00242
O2 -0.00112 -0.00009 -0.00219
O3 0.00750 0.01314 -0.00249
O4 -0.00018 0.00016 -0.00265
O5 -0.01193 0.01230 -0.00072
O6 0.00877 0.00329 -0.00867
O7 0.01129 -0.00427 -0.00974
O8 0.00652 -0.00895 0.01448
O9 0.00002 -0.00071 0.00457
O10 0.00213 -0.00205 0.00005
O11 -0.07505 -0.05557 -0.00614
O12 -0.00064 0.00397 -0.00098
O13 0.00567 -0.01738 0.00506
O14 0.11363 0.14112 0.58900
O15 -0.00195 -0.00005 -0.00434
O16 0.00469 -0.00483 0.00106
O17 0.00033 -0.00273 -0.00868
O18 0.00234 -0.00553 -0.00731
O19 0.00234 0.00423 0.00527
O20 -0.00930 -0.00332 0.00715
O21 0.00209 -0.00234 0.00269
O22 0.00004 0.00299 0.00330
O23 0.00013 0.00159 -0.00075
O24 -0.00634 0.00965 0.00232
O25 -0.00093 -0.00144 0.00176
O26 -0.00196 -0.00817 0.00382
O27 0.00042 0.00433 -0.00245
O28 -0.00246 -0.00072 -0.00443
O29 -0.00018 -0.00405 0.00099
O30 0.00299 -0.00728 -0.00303
O31 -0.01610 -0.02706 -0.00992
O32 0.00048 0.00128 0.00509
O33 0.00135 -0.00433 -0.00210
O34 0.00063 -0.00373 -0.01180
O35 0.00582 -0.02173 -0.18702
O36 0.00071 -0.00022 -0.00252
O37 -0.01298 0.00615 0.01618
O38 0.00093 -0.00163 0.00044
Na1 0.00025 -0.00005 0.00253
Na2 0.00061 0.00002 -0.00258
Na3 -0.00708 0.00387 0.00621
Na4 0.00282 0.00072 -0.00658
Na5 0.00073 0.00089 -0.00042
Na6 0.00082 0.00048 0.00156
Hg1 -0.00050 0.00010 -0.00317
Hg2 0.00722 0.00539 0.00798
Hg3 -0.00396 0.00656 -0.00904
Hg4 0.00103 0.00607 0.00487

O15 moved by 0.01500 0.00000 0.00001
H1 -0.00396 0.00135 0.00314
H2 0.00124 0.00087 -0.00119
N1 0.31066 0.02425 0.20229
N2 0.00026 0.00174 -0.00301
N3 0.00225 0.00789 -0.00902
N4 -0.00315 -0.00001 0.00120
N5 0.00175 -0.00309 0.00413
N6 0.00501 -0.00201 0.00584
N7 -0.00117 0.00205 0.00089
N8 -0.00315 -0.00559 0.00869
N9 0.00097 -0.00226 -0.00621
N10 -0.00149 -0.00324 -0.00646
N11 0.00002 0.00558 0.00319
N12 -0.00001 -0.00007 0.00194
O1 -0.00175 0.00493 -0.00255
O2 -0.00014 -0.00128 0.00373
O3 0.00669 0.01168 -0.00192
O4 0.00459 0.00489 -0.00166
O5 -0.00335 0.00117 0.00161
O6 0.00920 0.00516 -0.00834
O7 0.00857 -0.00373 -0.00894
O8 -0.00140 -0.00215 0.00231
O9 -0.00115 -0.00041 0.00464
O10 0.09272 -0.03341 0.10842
O11 -0.00054 -0.00058 -0.00024
O12 -0.00054 0.00564 -0.00403
O13 0.00804 -0.01831 0.00371
O14 0.00065 0.00021 0.00301
O15 -0.38645 -0.01434 -0.34122
O16 0.00260 -0.00177 0.00140
O17 0.00886 0.00091 -0.00766
O18 0.00160 -0.00505 -0.00445
O19 0.00493 0.00279 0.00704
O20 -0.01194 -0.00416 0.00974
O21 0.00392 0.00051 -0.00076
O22 0.00027 0.00823 0.00969
O23 -0.00141 0.00176 -0.00078
O24 -0.00787 0.01289 0.00241
O25 -0.00291 0.00165 -0.00356
O26 -0.00244 -0.00681 0.00302
O27 0.00041 0.00182 -0.00016
O28 -0.00277 -0.00113 -0.00278
O29 0.00034 -0.00065 -0.00080
O30 0.00165 -0.00646 -0.00157
O31 -0.00793 -0.01673 -0.00187
O32 0.00136 -0.00041 0.00092
O33 0.00439 -0.00218 0.00287
O34 -0.00041 -0.00134 0.00125
O35 0.00162 -0.00004 -0.00441
O36 -0.03541 0.03007 0.03115
O37 -0.01091 0.00519 0.01154
O38 0.00013 -0.00071 -0.00120
Na1 0.00300 -0.00218 -0.00021
Na2 0.00055 -0.00007 -0.00343
Na3 0.00162 0.00013 0.00135
Na4 0.00020 -0.00062 0.00093
Na5 0.00181 0.00449 -0.00264
Na6 0.00769 -0.00348 0.00124
Hg1 0.00221 -0.00035 -0.00092
Hg2 -0.00334 -0.00232 -0.00599
Hg3 -0.00343 -0.00057 -0.00395
Hg4 -0.00279 -0.00034 -0.00134

O15 moved by -0.01500 0.00000 -0.00001
H1 0.00005 0.00057 0.00114
H2 0.00266 0.00105 -0.00307
N1 -0.32971 -0.02833 -0.22617
N2 0.00310 0.00012 -0.00193
N3 0.00040 0.00616 -0.00350
N4 -0.00022 0.00186 0.00380
N5 0.00085 -0.00342 0.00512
N6 0.00075 0.00287 -0.00474
N7 -0.00018 0.00074 -0.00132
N8 0.00463 0.00833 -0.00836
N9 -0.00358 -0.00426 -0.00303
N10 0.00274 0.00121 -0.00040
N11 -0.00268 0.00846 0.00933
N12 -0.00127 -0.00196 0.00493
O1 -0.00026 -0.00267 0.00345
O2 -0.00036 -0.00128 0.00480
O3 0.00890 0.01390 -0.00257
O4 -0.00455 0.00010 0.00120
O5 -0.00546 0.00096 0.00072
O6 0.01096 0.00500 -0.01168
O7 0.01172 -0.00264 -0.00896
O8 -0.00097 -0.00105 -0.00012
O9 -0.00174 0.00000 0.00504
O10 -0.08963 0.03124 -0.11051
O11 -0.00258 -0.00201 -0.00173
O12 -0.00002 0.00640 -0.00831
O13 0.00853 -0.01814 0.00231
O14 -0.00032 -0.00085 0.00060
O15 0.39901 0.01862 0.36384
O16 0.00053 -0.00082 0.00056
O17 -0.00815 -0.00344 -0.00082
O18 -0.00018 -0.00356 -0.00216
O19 0.00118 0.00129 0.00173
O20 -0.00834 -0.00221 0.00813
O21 0.00492 0.00163 -0.00157
O22 0.00026 0.00383 0.00268
O23 0.00292 -0.00084 0.00479
O24 -0.00772 0.01269 0.00206
O25 -0.00319 0.00245 -0.00520
O26 -0.00216 -0.00580 0.00135
O27 -0.00033 0.00314 0.00060
O28 -0.00298 -0.00236 0.00016
O29 -0.00177 -0.00797 0.00744
O30 0.00296 -0.00616 -0.00282
O31 -0.00863 -0.01970 -0.00414
O32 0.00102 -0.00279 -0.00311
O33 -0.00195 -0.00006 -0.00538
O34 -0.00203 -0.00090 0.00121
O35 0.00128 -0.00037 -0.00530
O36 0.03861 -0.02735 -0.03131
O37 -0.00926 0.00496 0.00850
O38 -0.00045 0.00007 -0.00245
Na1 -0.00341 0.00295 -0.00004
Na2 -0.00079 -0.00054 0.00025
Na3 -0.00308 0.00059 -0.00036
Na4 0.00005 0.00001 0.00225
Na5 -0.00107 -0.00327 0.00308
Na6 -0.00624 0.00437 -0.00220
Hg1 0.00240 -0.00095 0.00225
Hg2 0.00481 0.00648 0.00714
Hg3 -0.00120 -0.00074 0.00266
Hg4 0.00120 0.00440 0.00015

O15 moved by 0.00000 0.01500 0.00000
H1 -0.00206 0.00086 0.00325
H2 0.00164 0.00092 -0.00178
N1 0.02487 0.18646 0.07446
N2 0.00216 0.00062 -0.00460
N3 0.00151 0.00952 -0.00907
N4 -0.00191 0.00070 0.00178
N5 0.00149 -0.00283 0.00438
N6 0.00321 -0.00450 0.00536
N7 -0.00099 -0.00139 0.00341
N8 0.00056 0.00387 0.00429
N9 -0.00473 -0.00436 -0.00207
N10 0.00045 -0.00137 -0.00393
N11 -0.00045 0.00503 0.00400
N12 -0.00086 -0.00104 0.00322
O1 -0.00022 0.00723 -0.00383
O2 0.00102 0.00141 0.00181
O3 0.00919 0.01457 -0.00260
O4 -0.00115 0.00101 -0.00052
O5 -0.00428 0.00102 0.00125
O6 0.00962 0.00519 -0.00907
O7 0.00949 -0.00389 -0.00884
O8 -0.00116 -0.00150 0.00120
O9 -0.00218 -0.00009 0.00634
O10 -0.04912 -0.03995 -0.04741
O11 -0.00134 -0.00135 -0.00075
O12 -0.00047 0.00548 -0.00283
O13 0.00857 -0.01907 0.00364
O14 0.00026 -0.00008 0.00232
O15 -0.01735 -0.20101 -0.13580
O16 0.00122 -0.00079 0.00145
O17 0.00378 -0.00137 -0.00640
O18 0.00119 -0.00376 -0.00400
O19 0.00326 0.00194 0.00487
O20 -0.00826 0.00022 0.00597
O21 0.00455 0.00118 -0.00111
O22 0.00097 0.00803 0.00961
O23 -0.00055 0.00229 -0.00014
O24 -0.00796 0.01236 0.00231
O25 -0.00295 0.00207 -0.00422
O26 -0.00249 -0.00664 0.00260
O27 -0.00057 0.00452 -0.00125
O28 -0.00162 0.00126 -0.00185
O29 -0.00115 -0.00463 0.00253
O30 0.00298 -0.00635 -0.00286
O31 -0.00813 -0.01699 -0.00250
O32 0.00113 -0.00150 -0.00077
O33 0.00213 -0.00173 -0.00229
O34 -0.00089 -0.00057 0.00119
O35 0.00134 -0.00012 -0.00448
O36 0.05007 0.03046 0.10991
O37 -0.01080 0.00476 0.01142
O38 -0.00009 -0.00063 -0.00066
Na1 -0.00458 0.00837 -0.00071
Na2 -0.00006 0.00033 -0.00224
Na3 0.00221 -0.00036 -0.00060
Na4 0.00025 -0.00072 0.00126
Na5 0.00056 0.00028 0.00107
Na6 -0.00134 0.00432 -0.00114
Hg1 0.00189 -0.00093 0.00032
Hg2 -0.00760 0.00336 -0.00227
Hg3 -0.00228 -0.00044 -0.00134
Hg4 -0.00197 0.00026 -0.00129

O15 moved by 0.00000 -0.01500 0.00000
H1 -0.00187 0.00107 0.00101
H2 0.00226 0.00100 -0.00248
N1 -0.02951 -0.18403 -0.07456
N2 0.00121 0.00123 -0.00042
N3 0.00115 0.00450 -0.00344
N4 -0.00148 0.00114 0.00320
N5 0.00114 -0.00368 0.00485
N6 0.00259 0.00532 -0.00419
N7 -0.00037 0.00422 -0.00391
N8 0.00079 -0.00097 -0.00369
N9 0.00211 -0.00213 -0.00716
N10 0.00078 -0.00069 -0.00298
N11 -0.00221 0.00897 0.00847
N12 -0.00041 -0.00098 0.00362
O1 -0.00176 -0.00479 0.00460
O2 -0.00155 -0.00405 0.00676
O3 0.00638 0.01100 -0.00189
O4 0.00103 0.00387 0.00005
O5 -0.00452 0.00111 0.00108
O6 0.01055 0.00497 -0.01095
O7 0.01076 -0.00248 -0.00903
O8 -0.00121 -0.00172 0.00100
O9 -0.00074 -0.00032 0.00338
O10 0.05503 0.03570 0.05052
O11 -0.00176 -0.00122 -0.00120
O12 -0.00008 0.00656 -0.00955
O13 0.00799 -0.01736 0.00238
O14 0.00007 -0.00056 0.00131
O15 0.01532 0.20052 0.13286
O16 0.00189 -0.00178 0.00052
O17 -0.00318 -0.00124 -0.00222
O18 0.00023 -0.00487 -0.00262
O19 0.00287 0.00215 0.00392
O20 -0.01202 -0.00670 0.01194
O21 0.00427 0.00095 -0.00122
O22 -0.00039 0.00406 0.00281
O23 0.00205 -0.00135 0.00412
O24 -0.00763 0.01322 0.00218
O25 -0.00315 0.00201 -0.00452
O26 -0.00213 -0.00599 0.00180
O27 0.00066 0.00039 0.00172
O28 -0.00411 -0.00469 -0.00078
O29 -0.00023 -0.00399 0.00405
O30 0.00163 -0.00629 -0.00151
O31 -0.00842 -0.01944 -0.00351
O32 0.00125 -0.00170 -0.00140
O33 0.00031 -0.00047 -0.00013
O34 -0.00155 -0.00167 0.00125
O35 0.00156 -0.00029 -0.00522
O36 -0.04901 -0.02816 -0.11358
O37 -0.00937 0.00541 0.00861
O38 -0.00024 -0.00001 -0.00294
Na1 0.00420 -0.00735 0.00046
Na2 -0.00018 -0.00094 -0.00099
Na3 -0.00367 0.00106 0.00156
Na4 0.00001 0.00011 0.00192
Na5 0.00021 0.00103 -0.00071
Na6 0.00245 -0.00292 0.00035
Hg1 0.00274 -0.00037 0.00099
Hg2 0.00922 0.00068 0.00339
Hg3 -0.00235 -0.00086 -0.00001
Hg4 0.00037 0.00379 0.00012

O15 moved by -0.00036 0.00000 0.01500
H1 -0.00320 0.00118 0.00289
H2 0.00109 0.00075 -0.00024
N1 0.19063 0.07013 0.39857
N2 0.00240 0.00077 -0.00787
N3 0.00267 0.00961 -0.01203
N4 -0.00312 -0.00022 -0.00068
N5 0.00268 -0.00193 0.00276
N6 0.00517 -0.00356 0.00623
N7 -0.00091 -0.00118 0.00455
N8 -0.00223 0.00179 0.01046
N9 0.00173 0.00151 -0.00603
N10 -0.00245 -0.00440 -0.00756
N11 0.00072 0.00480 0.00163
N12 0.00011 0.00060 0.00077
O1 -0.00115 0.00337 -0.00274
O2 0.00166 0.00180 0.00126
O3 0.00526 0.01022 -0.00202
O4 -0.00044 0.00078 -0.00236
O5 -0.00275 0.00106 0.00175
O6 0.00924 0.00522 -0.00804
O7 0.00873 -0.00394 -0.00855
O8 -0.00144 -0.00258 0.00323
O9 -0.00336 0.00031 0.00854
O10 0.08780 -0.02726 0.02257
O11 -0.00040 -0.00067 0.00031
O12 -0.00114 0.00490 -0.00136
O13 0.00813 -0.01898 0.00453
O14 0.00084 0.00057 0.00412
O15 -0.32664 -0.12704 -0.50800
O16 0.00035 -0.00027 0.00210
O17 0.00413 -0.00111 -0.00950
O18 0.00274 -0.00333 -0.00518
O19 0.00601 0.00316 0.00815
O20 -0.01177 -0.00780 0.01008
O21 0.00380 0.00051 -0.00039
O22 0.00190 0.00985 0.01169
O23 -0.00195 0.00254 -0.00062
O24 -0.00813 0.01256 0.00295
O25 -0.00263 0.00142 -0.00294
O26 -0.00269 -0.00735 0.00353
O27 -0.00078 0.00427 -0.00182
O28 -0.00335 -0.00087 -0.00292
O29 0.00066 -0.00257 -0.00020
O30 0.00132 -0.00881 -0.00046
O31 -0.00771 -0.01585 -0.00144
O32 0.00136 0.00009 0.00193
O33 0.00402 -0.00290 0.00251
O34 -0.00064 -0.00135 -0.00038
O35 0.00122 -0.00008 -0.00327
O36 0.05052 0.08583 0.08522
O37 -0.01147 0.00509 0.01313
O38 -0.00011 -0.00089 0.00093
Na1 -0.00310 0.00223 0.00239
Na2 0.00009 0.00005 -0.00649
Na3 0.00295 -0.00072 -0.00113
Na4 0.00014 -0.00086 0.00024
Na5 0.00140 0.00276 -0.00207
Na6 0.00362 -0.00287 0.00382
Hg1 0.00338 -0.00019 -0.00148
Hg2 -0.00918 -0.00060 -0.01119
Hg3 -0.00301 -0.00036 -0.00589
Hg4 -0.00272 0.00081 0.00202

O15 moved by 0.00036 0.00000 -0.01500
H1 -0.00070 0.00075 0.00137
H2 0.00283 0.00118 -0.00404
N1 -0.22671 -0.07952 -0.43222
N2 0.00098 0.00108 0.00286
N3 -0.00002 0.00437 -0.00041
N4 -0.00025 0.00207 0.00569
N5 -0.00001 -0.00460 0.00646
N6 0.00056 0.00447 -0.00522
N7 -0.00047 0.00411 -0.00505
N8 0.00369 0.00115 -0.00998
N9 -0.00439 -0.00799 -0.00318
N10 0.00377 0.00239 0.00073
N11 -0.00339 0.00925 0.01094
N12 -0.00139 -0.00262 0.00610
O1 -0.00084 -0.00115 0.00366
O2 -0.00221 -0.00445 0.00732
O3 0.01035 0.01536 -0.00247
O4 0.00030 0.00409 0.00191
O5 -0.00609 0.00108 0.00058
O6 0.01094 0.00494 -0.01200
O7 0.01152 -0.00242 -0.00928
O8 -0.00093 -0.00064 -0.00104
O9 0.00043 -0.00071 0.00119
O10 -0.08387 0.02397 -0.01951
O11 -0.00272 -0.00191 -0.00228
O12 0.00060 0.00716 -0.01106
O13 0.00843 -0.01744 0.00148
O14 -0.00052 -0.00122 -0.00051
O15 0.35955 0.14120 0.53831
O16 0.00275 -0.00231 -0.00013
O17 -0.00361 -0.00151 0.00093
O18 -0.00137 -0.00535 -0.00144
O19 0.00008 0.00091 0.00060
O20 -0.00846 0.00142 0.00776
O21 0.00503 0.00162 -0.00194
O22 -0.00129 0.00224 0.00069
O23 0.00351 -0.00165 0.00467
O24 -0.00747 0.01304 0.00154
O25 -0.00348 0.00267 -0.00582
O26 -0.00194 -0.00529 0.00087
O27 0.00089 0.00061 0.00230
O28 -0.00240 -0.00261 0.00032
O29 -0.00208 -0.00608 0.00682
O30 0.00330 -0.00384 -0.00392
O31 -0.00885 -0.02059 -0.00459
O32 0.00101 -0.00330 -0.00414
O33 -0.00159 0.00068 -0.00496
O34 -0.00182 -0.00089 0.00283
O35 0.00169 -0.00033 -0.00644
O36 -0.05098 -0.08672 -0.08855
O37 -0.00869 0.00508 0.00687
O38 -0.00022 0.00025 -0.00454
Na1 0.00246 -0.00105 -0.00278
Na2 -0.00037 -0.00067 0.00331
Na3 -0.00448 0.00141 0.00210
Na4 0.00011 0.00026 0.00295
Na5 -0.00067 -0.00149 0.00249
Na6 -0.00220 0.00370 -0.00480
Hg1 0.00125 -0.00112 0.00280
Hg2 0.01089 0.00462 0.01250
Hg3 -0.00160 -0.00095 0.00458
Hg4 0.00116 0.00327 -0.00320

O18 moved by 0.01500 0.00000 0.00001
H1 -0.00141 0.00127 0.00184
H2 0.00077 0.00118 0.00810
N1 -0.00241 -0.00322 -0.00469
N2 0.00348 0.00004 -0.00254
N3 0.00126 0.00629 -0.00511
N4 -0.00024 0.00174 0.00435
N5 0.00102 -0.00321 0.00478
N6 0.00045 -0.00171 -0.00037
N7 0.14988 -0.06974 -0.06270
N8 0.00257 0.00680 -0.00022
N9 0.00074 -0.00427 -0.00593
N10 -0.00045 -0.00040 -0.00254
N11 -0.00179 0.00633 0.00647
N12 -0.00137 -0.00188 0.00491
O1 0.00018 0.00220 0.00043
O2 -0.03266 -0.01431 -0.03220
O3 0.00736 0.01338 -0.00140
O4 0.00217 -0.00288 -0.00028
O5 -0.00374 0.00038 0.00087
O6 0.01044 0.00543 -0.01049
O7 0.01044 -0.00311 -0.00901
O8 -0.00088 -0.00122 0.00040
O9 -0.00200 -0.00006 0.00521
O10 0.00253 -0.00159 0.00174
O11 -0.00247 -0.00164 -0.00170
O12 0.00025 0.00643 -0.00713
O13 0.00827 -0.01801 0.00277
O14 -0.00008 -0.00112 0.00018
O15 0.00012 0.00094 0.00008
O16 0.00047 -0.00019 0.00057
O17 0.00023 -0.00194 -0.00447
O18 -0.10133 0.11870 0.10952
O19 0.00328 0.00177 0.00413
O20 -0.01023 -0.00358 0.01118
O21 0.00483 0.00104 -0.00182
O22 0.00073 0.00618 0.00606
O23 0.00176 0.00092 0.00337
O24 -0.00771 0.01269 0.00220
O25 -0.00310 0.00228 -0.00502
O26 -0.00229 -0.00627 0.00202
O27 -0.03227 -0.03754 -0.00820
O28 -0.00043 0.00008 -0.00063
O29 -0.00275 -0.00714 0.00512
O30 0.00136 -0.00604 -0.00240
O31 -0.00758 -0.01762 -0.00321
O32 0.00145 -0.00194 -0.00187
O33 0.00108 -0.00174 -0.00160
O34 0.00771 0.00515 -0.01679
O35 0.00110 -0.00002 -0.00580
O36 0.00599 0.00628 -0.00071
O37 -0.00984 0.00512 0.00939
O38 -0.00062 0.00002 -0.00233
Na1 -0.00242 0.00161 0.00006
Na2 -0.00020 -0.00049 -0.00151
Na3 -0.00160 0.00069 0.00004
Na4 0.00003 -0.00018 0.00185
Na5 -0.00159 0.00133 0.00109
Na6 -0.00030 0.00094 -0.00150
Hg1 0.00465 -0.00005 0.00471
Hg2 0.00173 -0.00125 0.00159
Hg3 -0.00200 -0.00059 0.00048
Hg4 -0.00255 -0.00224 -0.00132

O18 moved by -0.01500 0.00000 -0.00001
H1 -0.00251 0.00065 0.00244
H2 0.00321 0.00075 -0.01252
N1 -0.00327 0.00401 0.00354
N2 -0.00013 0.00182 -0.00247
N3 0.00139 0.00776 -0.00743
N4 -0.00317 0.00009 0.00062
N5 0.00161 -0.00331 0.00446
N6 0.00541 0.00263 0.00156
N7 -0.15344 0.07364 0.06327
N8 -0.00124 -0.00402 0.00069
N9 -0.00329 -0.00222 -0.00332
N10 0.00175 -0.00164 -0.00434
N11 -0.00085 0.00770 0.00601
N12 0.00010 -0.00011 0.00190
O1 -0.00221 0.00004 0.00044
O2 0.03126 0.01193 0.04112
O3 0.00822 0.01219 -0.00309
O4 -0.00231 0.00791 -0.00018
O5 -0.00510 0.00177 0.00147
O6 0.00972 0.00473 -0.00953
O7 0.00982 -0.00326 -0.00887
O8 -0.00150 -0.00201 0.00182
O9 -0.00090 -0.00034 0.00450
O10 0.00317 -0.00185 0.00085
O11 -0.00062 -0.00093 -0.00025
O12 -0.00082 0.00560 -0.00522
O13 0.00829 -0.01843 0.00326
O14 0.00042 0.00050 0.00347
O15 -0.00166 -0.00003 -0.00408
O16 0.00266 -0.00240 0.00141
O17 0.00029 -0.00064 -0.00407
O18 0.10665 -0.12919 -0.11797
O19 0.00282 0.00232 0.00463
O20 -0.01002 -0.00280 0.00675
O21 0.00399 0.00109 -0.00050
O22 -0.00019 0.00587 0.00632
O23 -0.00034 0.00000 0.00058
O24 -0.00788 0.01290 0.00228
O25 -0.00299 0.00180 -0.00370
O26 -0.00232 -0.00635 0.00237
O27 0.03158 0.04292 0.00882
O28 -0.00545 -0.00364 -0.00202
O29 0.00139 -0.00146 0.00146
O30 0.00326 -0.00660 -0.00199
O31 -0.00899 -0.01882 -0.00281
O32 0.00092 -0.00126 -0.00030
O33 0.00135 -0.00049 -0.00083
O34 -0.01036 -0.00753 0.01972
O35 0.00181 -0.00039 -0.00389
O36 -0.00386 -0.00383 -0.00023
O37 -0.01034 0.00505 0.01067
O38 0.00030 -0.00067 -0.00127
Na1 0.00167 -0.00036 -0.00048
Na2 -0.00006 -0.00012 -0.00168
Na3 0.00012 0.00002 0.00097
Na4 0.00023 -0.00043 0.00133
Na5 0.00239 -0.00013 -0.00072
Na6 0.00182 -0.00026 0.00056
Hg1 -0.00005 -0.00126 -0.00346
Hg2 -0.00010 0.00542 -0.00038
Hg3 -0.00263 -0.00072 -0.00183
Hg4 0.00097 0.00637 0.00014

O18 moved by 0.00000 0.01500 0.00000
H1 -0.00245 0.00019 0.00198
H2 0.01065 0.01475 -0.01423
N1 -0.00033 -0.00632 -0.00396
N2 0.00101 0.00132 -0.00271
N3 0.00093 0.00844 -0.00798
N4 -0.00259 0.00039 0.00074
N5 0.00169 -0.00361 0.00441
N6 0.00720 0.00334 0.00375
N7 -0.07462 0.41889 0.17092
N8 -0.00162 -0.00870 0.00085
N9 -0.00014 0.00234 -0.00665
N10 0.00128 -0.00185 -0.00458
N11 -0.00107 0.00757 0.00610
N12 -0.00079 0.00046 0.00101
O1 -0.00332 0.00051 0.00002
O2 -0.01050 -0.03207 0.06113
O3 0.00633 0.01048 -0.00329
O4 -0.00271 0.01020 0.00026
O5 -0.00481 0.00127 0.00159
O6 0.00992 0.00492 -0.00971
O7 0.00970 -0.00296 -0.00887
O8 -0.00125 -0.00252 0.00244
O9 -0.00123 0.00007 0.00465
O10 0.00145 0.00240 -0.00009
O11 -0.00081 -0.00123 0.00001
O12 -0.00103 0.00486 -0.00463
O13 0.00865 -0.01867 0.00319
O14 0.00041 0.00026 0.00301
O15 -0.00149 0.00101 -0.00098
O16 0.00196 -0.00176 0.00128
O17 0.00052 0.00052 -0.00367
O18 0.11814 -0.55865 -0.27584
O19 0.00312 0.00233 0.00491
O20 -0.01081 -0.00425 0.01075
O21 0.00432 0.00119 -0.00045
O22 0.00004 0.00606 0.00616
O23 -0.00287 0.00015 0.00017
O24 -0.00811 0.01312 0.00232
O25 -0.00249 0.00165 -0.00283
O26 -0.00233 -0.00611 0.00235
O27 -0.04178 0.15296 0.05108
O28 -0.00559 -0.00457 -0.00304
O29 0.00213 0.00033 0.00079
O30 0.00341 -0.00857 -0.00166
O31 -0.00852 -0.01863 -0.00278
O32 0.00101 -0.00103 -0.00018
O33 0.00044 0.00107 -0.00186
O34 -0.00508 -0.00894 0.00455
O35 0.00174 -0.00049 -0.00387
O36 0.00351 0.00812 -0.00147
O37 -0.01025 0.00495 0.01102
O38 0.00005 -0.00044 -0.00155
Na1 0.00096 0.00032 -0.00081
Na2 -0.00022 -0.00053 -0.00218
Na3 -0.00043 0.00074 0.00140
Na4 0.00022 -0.00042 0.00114
Na5 0.00353 -0.00293 -0.00451
Na6 0.00399 -0.00231 0.00394
Hg1 0.00252 -0.00012 -0.00230
Hg2 0.00247 0.00816 0.00839
Hg3 -0.00247 -0.00085 -0.00141
Hg4 -0.00158 0.00317 0.00176

O18 moved by 0.00000 -0.01500 0.00000
H1 -0.00145 0.00174 0.00229
H2 -0.00733 -0.01267 0.01066
N1 -0.00547 0.00724 0.00278
N2 0.00241 0.00050 -0.00230
N3 0.00171 0.00558 -0.00449
N4 -0.00075 0.00148 0.00429
N5 0.00091 -0.00291 0.00485
N6 -0.00152 -0.00259 -0.00267
N7 0.08508 -0.45113 -0.20204
N8 0.00298 0.01160 -0.00050
N9 -0.00245 -0.00875 -0.00254
N10 -0.00003 -0.00016 -0.00226
N11 -0.00160 0.00641 0.00639
N12 -0.00050 -0.00250 0.00588
O1 0.00138 0.00179 0.00086
O2 0.00986 0.03052 -0.05233
O3 0.00920 0.01507 -0.00121
O4 0.00256 -0.00526 -0.00071
O5 -0.00400 0.00084 0.00074
O6 0.01025 0.00525 -0.01031
O7 0.01058 -0.00340 -0.00901
O8 -0.00111 -0.00069 -0.00027
O9 -0.00169 -0.00047 0.00507
O10 0.00436 -0.00591 0.00274
O11 -0.00232 -0.00137 -0.00199
O12 0.00048 0.00719 -0.00776
O13 0.00791 -0.01776 0.00282
O14 -0.00008 -0.00091 0.00058
O15 -0.00001 -0.00011 -0.00297
O16 0.00114 -0.00079 0.00068
O17 0.00000 -0.00310 -0.00481
O18 -0.13059 0.59067 0.30214
O19 0.00298 0.00174 0.00384
O20 -0.00946 -0.00213 0.00710
O21 0.00451 0.00096 -0.00188
O22 0.00052 0.00600 0.00623
O23 0.00444 0.00078 0.00385
O24 -0.00748 0.01246 0.00215
O25 -0.00362 0.00246 -0.00594
O26 -0.00228 -0.00649 0.00202
O27 0.04419 -0.15514 -0.05354
O28 -0.00009 0.00116 0.00045
O29 -0.00356 -0.00899 0.00586
O30 0.00121 -0.00407 -0.00271
O31 -0.00801 -0.01777 -0.00324
O32 0.00137 -0.00219 -0.00204
O33 0.00197 -0.00326 -0.00068
O34 0.00301 0.00682 -0.00250
O35 0.00117 0.00008 -0.00586
O36 -0.00138 -0.00584 0.00059
O37 -0.00991 0.00520 0.00899
O38 -0.00039 -0.00019 -0.00208
Na1 -0.00171 0.00098 0.00037
Na2 -0.00004 -0.00007 -0.00100
Na3 -0.00107 -0.00002 -0.00041
Na4 0.00004 -0.00019 0.00206
Na5 -0.00281 0.00417 0.00502
Na6 -0.00255 0.00302 -0.00504
Hg1 0.00213 -0.00117 0.00373
Hg2 -0.00093 -0.00399 -0.00705
Hg3 -0.00215 -0.00046 0.00015
Hg4 -0.00004 0.00074 -0.00301

O18 moved by -0.00036 0.00000 0.01500
H1 -0.00304 0.00093 0.00343
H2 0.01542 0.00013 -0.01580
N1 -0.00305 0.00059 0.00168
N2 -0.00049 0.00237 -0.00520
N3 0.00185 0.00943 -0.01166
N4 -0.00509 -0.00118 -0.00275
N5 0.00151 -0.00301 0.00456
N6 0.00726 0.00104 0.00638
N7 -0.06742 0.17540 0.34594
N8 -0.00034 -0.00346 0.00365
N9 -0.00159 -0.00448 -0.00640
N10 0.00233 -0.00291 -0.00628
N11 -0.00020 0.00850 0.00488
N12 0.00022 0.00256 -0.00264
O1 -0.00265 0.00188 -0.00183
O2 -0.03952 0.07660 0.13897
O3 0.00956 0.01297 -0.00117
O4 -0.00050 0.00472 -0.00143
O5 -0.00552 0.00207 0.00204
O6 0.00933 0.00441 -0.00872
O7 0.00974 -0.00323 -0.00921
O8 -0.00174 -0.00362 0.00450
O9 -0.00140 -0.00025 0.00593
O10 0.00274 -0.00111 -0.00022
O11 0.00088 -0.00063 0.00127
O12 -0.00227 0.00396 -0.00246
O13 0.00825 -0.01928 0.00443
O14 0.00105 0.00163 0.00588
O15 -0.00194 -0.00025 -0.00399
O16 0.00290 -0.00287 0.00213
O17 0.00006 -0.00088 -0.00603
O18 0.11321 -0.28263 -0.44533
O19 0.00314 0.00294 0.00554
O20 -0.01045 -0.00334 0.01050
O21 0.00350 0.00095 0.00067
O22 -0.00034 0.00586 0.00689
O23 -0.00339 0.00120 -0.00163
O24 -0.00782 0.01274 0.00231
O25 -0.00210 0.00126 -0.00097
O26 -0.00219 -0.00636 0.00258
O27 -0.00147 0.02709 -0.04781
O28 -0.00602 -0.00400 -0.00403
O29 0.00120 -0.00171 0.00071
O30 0.00285 -0.00668 -0.00143
O31 -0.00930 -0.01948 -0.00218
O32 0.00064 -0.00053 0.00123
O33 0.00121 -0.00144 -0.00043
O34 -0.02173 -0.01120 0.02442
O35 0.00203 -0.00052 -0.00219
O36 -0.00119 0.00059 -0.00347
O37 -0.01098 0.00519 0.01292
O38 0.00065 -0.00114 0.00054
Na1 0.00128 -0.00078 0.00025
Na2 -0.00031 -0.00035 -0.00293
Na3 -0.00034 0.00063 0.00175
Na4 0.00031 -0.00084 0.00036
Na5 0.00332 -0.00398 -0.00020
Na6 0.00146 0.00022 0.00186
Hg1 0.00127 -0.00103 -0.00916
Hg2 0.00576 0.01701 0.00147
Hg3 -0.00314 -0.00060 -0.00434
Hg4 0.00259 0.00890 0.00219

O18 moved by 0.00036 0.00000 -0.01500
H1 -0.00087 0.00099 0.00082
H2 -0.01115 0.00165 0.01121
N1 -0.00268 0.00032 -0.00265
N2 0.00383 -0.00050 0.00023
N3 0.00081 0.00458 -0.00084
N4 0.00171 0.00302 0.00772
N5 0.00114 -0.00349 0.00466
N6 -0.00148 -0.00019 -0.00531
N7 0.07287 -0.19596 -0.36165
N8 0.00171 0.00630 -0.00310
N9 -0.00102 -0.00208 -0.00278
N10 -0.00104 0.00088 -0.00060
N11 -0.00245 0.00555 0.00764
N12 -0.00149 -0.00459 0.00952
O1 0.00063 0.00038 0.00271
O2 0.04099 -0.08346 -0.13649
O3 0.00609 0.01260 -0.00328
O4 0.00042 0.00018 0.00093
O5 -0.00332 0.00008 0.00029
O6 0.01084 0.00574 -0.01131
O7 0.01052 -0.00314 -0.00865
O8 -0.00064 0.00042 -0.00230
O9 -0.00149 -0.00016 0.00375
O10 0.00299 -0.00235 0.00282
O11 -0.00400 -0.00194 -0.00323
O12 0.00173 0.00810 -0.00991
O13 0.00830 -0.01714 0.00159
O14 -0.00072 -0.00226 -0.00224
O15 0.00038 0.00115 -0.00010
O16 0.00024 0.00026 -0.00016
O17 0.00045 -0.00172 -0.00258
O18 -0.11990 0.30057 0.45877
O19 0.00296 0.00116 0.00321
O20 -0.00979 -0.00303 0.00737
O21 0.00533 0.00117 -0.00300
O22 0.00089 0.00618 0.00546
O23 0.00490 -0.00030 0.00566
O24 -0.00778 0.01284 0.00218
O25 -0.00401 0.00282 -0.00780
O26 -0.00243 -0.00628 0.00182
O27 0.00118 -0.02061 0.04932
O28 0.00029 0.00053 0.00141
O29 -0.00257 -0.00691 0.00589
O30 0.00177 -0.00595 -0.00296
O31 -0.00728 -0.01697 -0.00384
O32 0.00173 -0.00267 -0.00341
O33 0.00124 -0.00080 -0.00198
O34 0.01840 0.00866 -0.02116
O35 0.00087 0.00012 -0.00750
O36 0.00310 0.00160 0.00261
O37 -0.00919 0.00497 0.00710
O38 -0.00097 0.00049 -0.00416
Na1 -0.00200 0.00202 -0.00064
Na2 0.00005 -0.00026 -0.00025
Na3 -0.00115 0.00008 -0.00079
Na4 -0.00006 0.00023 0.00282
Na5 -0.00254 0.00528 0.00051
Na6 0.00007 0.00046 -0.00276
Hg1 0.00333 -0.00029 0.01041
Hg2 -0.00410 -0.01292 -0.00077
Hg3 -0.00149 -0.00070 0.00299
Hg4 -0.00416 -0.00473 -0.00328

O19 moved by 0.01500 0.00000 0.00001
H1 -0.00166 0.00079 0.00165
H2 0.00130 0.00110 -0.00184
N1 -0.00614 -0.00052 -0.00395
N2 0.00096 -0.00225 0.00161
N3 -0.00235 0.01042 -0.00252
N4 0.00106 0.00345 0.00158
N5 0.00330 -0.00399 0.00322
N6 0.00264 0.00081 -0.00020
N7 -0.00063 0.00160 -0.00076
N8 0.00064 0.00183 -0.00107
N9 -0.00656 -0.00580 -0.00121
N10 0.44456 0.10810 0.20115
N11 -0.00313 0.00846 0.01197
N12 -0.00195 -0.00060 0.00233
O1 -0.00120 0.00083 0.00077
O2 -0.00011 -0.00127 0.00450
O3 0.00983 0.01545 -0.00373
O4 -0.00031 0.00226 0.00019
O5 0.16239 0.01942 0.06424
O6 0.01148 0.00541 -0.01250
O7 0.00875 -0.00300 -0.00793
O8 -0.00066 -0.00233 0.00145
O9 -0.00011 0.00026 0.00383
O10 0.00499 -0.00253 0.00247
O11 -0.00277 -0.00338 0.00073
O12 0.00102 0.00637 -0.00897
O13 0.01026 -0.02011 0.00226
O14 -0.00213 -0.00078 0.00246
O15 0.00112 0.00066 0.00099
O16 0.00192 -0.00091 -0.00005
O17 -0.00059 -0.00143 -0.00350
O18 0.00093 -0.00425 -0.00322
O19 -0.59067 -0.15431 -0.28836
O20 -0.00478 -0.00153 0.00805
O21 0.00532 0.00144 -0.00102
O22 0.00090 0.00097 0.00555
O23 0.00091 0.00035 0.00244
O24 -0.00855 0.01344 0.00350
O25 -0.00220 0.00167 -0.00350
O26 -0.00301 -0.00629 0.00291
O27 0.00015 0.00230 0.00042
O28 -0.00310 -0.00149 -0.00113
O29 -0.00076 -0.00490 0.00428
O30 0.00665 -0.00588 -0.00228
O31 -0.00956 -0.01862 -0.00453
O32 -0.02656 0.02780 0.03775
O33 0.00168 -0.00131 -0.00027
O34 -0.00302 -0.00356 -0.00195
O35 0.00052 -0.00058 -0.00392
O36 0.00158 0.00211 0.00112
O37 -0.00707 0.00390 0.00454
O38 0.00092 0.00292 -0.00392
Na1 0.00187 -0.00169 -0.00633
Na2 0.00586 -0.00322 -0.00442
Na3 -0.00022 0.00041 -0.00011
Na4 0.00041 -0.00096 0.00272
Na5 0.00031 0.00063 -0.00040
Na6 -0.00030 0.00055 -0.00070
Hg1 0.00022 0.01042 0.00255
Hg2 -0.00096 0.00234 -0.00053
Hg3 -0.00562 -0.00439 -0.00781
Hg4 0.00227 0.00341 -0.00064

O19 moved by -0.01500 0.00000 -0.00001
H1 -0.00224 0.00113 0.00261
H2 0.00261 0.00084 -0.00243
N1 0.00037 0.00138 0.00285
N2 0.00245 0.00403 -0.00660
N3 0.00499 0.00361 -0.00999
N4 -0.00442 -0.00158 0.00338
N5 -0.00069 -0.00250 0.00603
N6 0.00311 0.00004 0.00129
N7 -0.00074 0.00125 0.00029
N8 0.00073 0.00101 0.00148
N9 0.00394 -0.00069 -0.00803
N10 -0.41122 -0.09397 -0.18001
N11 0.00045 0.00556 0.00055
N12 0.00070 -0.00140 0.00448
O1 -0.00078 0.00143 0.00011
O2 -0.00041 -0.00132 0.00405
O3 0.00576 0.01012 -0.00075
O4 0.00022 0.00267 -0.00064
O5 -0.16372 -0.01606 -0.05839
O6 0.00871 0.00476 -0.00754
O7 0.01154 -0.00337 -0.00995
O8 -0.00171 -0.00092 0.00078
O9 -0.00281 -0.00064 0.00590
O10 0.00075 -0.00095 0.00014
O11 -0.00036 0.00081 -0.00267
O12 -0.00158 0.00567 -0.00339
O13 0.00631 -0.01633 0.00377
O14 0.00241 0.00012 0.00118
O15 -0.00263 0.00026 -0.00503
O16 0.00116 -0.00166 0.00201
O17 0.00110 -0.00117 -0.00501
O18 0.00047 -0.00440 -0.00340
O19 0.55982 0.14063 0.26550
O20 -0.01551 -0.00489 0.00978
O21 0.00348 0.00068 -0.00131
O22 -0.00033 0.01108 0.00680
O23 0.00062 0.00056 0.00158
O24 -0.00701 0.01214 0.00095
O25 -0.00391 0.00241 -0.00524
O26 -0.00159 -0.00634 0.00146
O27 -0.00006 0.00263 0.00004
O28 -0.00264 -0.00197 -0.00148
O29 -0.00065 -0.00376 0.00237
O30 -0.00201 -0.00676 -0.00212
O31 -0.00698 -0.01781 -0.00148
O32 0.02761 -0.03143 -0.04064
O33 0.00075 -0.00092 -0.00216
O34 0.00051 0.00135 0.00434
O35 0.00237 0.00017 -0.00576
O36 0.00041 0.00014 -0.00200
O37 -0.01312 0.00624 0.01555
O38 -0.00128 -0.00352 0.00032
Na1 -0.00277 0.00299 0.00600
Na2 -0.00730 0.00321 0.00181
Na3 -0.00128 0.00029 0.00109
Na4 -0.00017 0.00036 0.00046
Na5 0.00044 0.00064 0.00081
Na6 0.00178 0.00015 -0.00027
Hg1 0.00446 -0.01150 -0.00115
Hg2 0.00255 0.00173 0.00171
Hg3 0.00115 0.00309 0.00650
Hg4 -0.00386 0.00068 -0.00054

O19 moved by 0.00000 0.01500 0.00000
H1 -0.00166 0.00071 0.00140
H2 0.00181 0.00176 -0.00255
N1 -0.00429 0.00036 -0.00209
N2 0.00315 -0.00060 0.00095
N3 -0.00074 0.00977 -0.00437
N4 0.00198 0.00396 0.00497
N5 0.00407 -0.00503 0.00285
N6 0.00195 0.00015 -0.00038
N7 -0.00044 0.00102 -0.00178
N8 0.00106 0.00226 -0.00109
N9 -0.00379 -0.00597 -0.00377
N10 0.11158 0.19251 0.10998
N11 -0.00410 0.00262 0.00623
N12 -0.00276 -0.00206 0.00475
O1 -0.00086 0.00121 0.00080
O2 -0.00023 -0.00138 0.00518
O3 0.00851 0.01476 -0.00304
O4 -0.00019 0.00218 0.00034
O5 -0.00238 -0.04366 -0.00595
O6 0.01094 0.00670 -0.01148
O7 0.00806 -0.00263 -0.00757
O8 -0.00066 -0.00093 -0.00027
O9 -0.00093 -0.00025 0.00260
O10 0.00372 -0.00213 0.00192
O11 -0.00319 -0.00469 -0.00077
O12 0.00051 0.00603 -0.00786
O13 0.00942 -0.01988 0.00261
O14 -0.00159 -0.00135 -0.00039
O15 -0.00002 0.00035 -0.00088
O16 0.00077 -0.00022 -0.00010
O17 0.00032 -0.00131 -0.00394
O18 0.00042 -0.00402 -0.00243
O19 -0.14587 -0.18441 -0.20215
O20 -0.00754 -0.00224 0.00919
O21 0.00598 0.00206 -0.00139
O22 0.00007 0.01091 0.00619
O23 0.00116 0.00048 0.00265
O24 -0.00997 0.01362 0.00495
O25 -0.00268 0.00238 -0.00457
O26 -0.00371 -0.00574 0.00350
O27 -0.00002 0.00244 0.00070
O28 -0.00244 -0.00133 -0.00075
O29 -0.00094 -0.00472 0.00409
O30 0.00427 -0.00535 -0.00179
O31 -0.00692 -0.01498 -0.00285
O32 0.05199 0.02670 0.09525
O33 0.00226 -0.00109 -0.00035
O34 -0.00336 0.00124 0.00199
O35 0.00088 -0.00039 -0.00543
O36 0.00122 0.00132 0.00030
O37 -0.00813 0.00365 0.00690
O38 0.00080 0.00082 -0.00525
Na1 -0.00134 0.00277 0.00353
Na2 -0.00751 0.00539 0.00262
Na3 -0.00050 0.00083 -0.00010
Na4 0.00032 -0.00130 0.00255
Na5 0.00045 0.00022 -0.00032
Na6 0.00064 -0.00002 -0.00055
Hg1 0.00444 -0.00150 0.00406
Hg2 -0.00025 0.00329 -0.00034
Hg3 -0.01241 -0.00538 -0.00576
Hg4 -0.00132 0.00009 -0.00074

O19 moved by 0.00000 -0.01500 0.00000
H1 -0.00225 0.00122 0.00287
H2 0.00211 0.00015 -0.00173
N1 -0.00147 0.00050 0.00101
N2 0.00023 0.00248 -0.00597
N3 0.00339 0.00423 -0.00811
N4 -0.00537 -0.00215 0.00001
N5 -0.00144 -0.00150 0.00640
N6 0.00382 0.00070 0.00147
N7 -0.00092 0.00183 0.00132
N8 0.00032 0.00059 0.00152
N9 0.00118 -0.00052 -0.00547
N10 -0.10631 -0.19558 -0.11332
N11 0.00149 0.01144 0.00623
N12 0.00148 0.00002 0.00213
O1 -0.00114 0.00105 0.00008
O2 -0.00029 -0.00121 0.00337
O3 0.00707 0.01081 -0.00144
O4 0.00010 0.00275 -0.00079
O5 -0.00761 0.04553 0.00782
O6 0.00920 0.00343 -0.00852
O7 0.01220 -0.00374 -0.01030
O8 -0.00171 -0.00227 0.00245
O9 -0.00197 -0.00017 0.00709
O10 0.00201 -0.00134 0.00069
O11 0.00010 0.00213 -0.00120
O12 -0.00107 0.00603 -0.00451
O13 0.00712 -0.01654 0.00340
O14 0.00196 0.00071 0.00402
O15 -0.00152 0.00056 -0.00316
O16 0.00233 -0.00238 0.00207
O17 0.00021 -0.00127 -0.00461
O18 0.00098 -0.00462 -0.00420
O19 0.14829 0.19003 0.20548
O20 -0.01274 -0.00415 0.00869
O21 0.00285 0.00008 -0.00094
O22 0.00043 0.00129 0.00614
O23 0.00036 0.00043 0.00137
O24 -0.00564 0.01196 -0.00045
O25 -0.00342 0.00171 -0.00419
O26 -0.00091 -0.00687 0.00088
O27 0.00011 0.00248 -0.00025
O28 -0.00330 -0.00215 -0.00186
O29 -0.00046 -0.00391 0.00253
O30 0.00030 -0.00728 -0.00259
O31 -0.00964 -0.02149 -0.00316
O32 -0.04854 -0.03016 -0.09503
O33 0.00020 -0.00115 -0.00208
O34 0.00099 -0.00350 0.00046
O35 0.00202 -0.00001 -0.00426
O36 0.00077 0.00094 -0.00118
O37 -0.01204 0.00653 0.01312
O38 -0.00111 -0.00149 0.00163
Na1 0.00057 -0.00139 -0.00402
Na2 0.00714 -0.00607 -0.00578
Na3 -0.00099 -0.00013 0.00108
Na4 -0.00006 0.00070 0.00063
Na5 0.00031 0.00104 0.00073
Na6 0.00086 0.00073 -0.00044
Hg1 0.00014 0.00011 -0.00276
Hg2 0.00183 0.00080 0.00153
Hg3 0.00772 0.00405 0.00452
Hg4 -0.00028 0.00399 -0.00046

O19 moved by -0.00036 0.00000 0.01500
H1 -0.00120 0.00054 0.00056
H2 0.00186 0.00113 -0.00262
N1 -0.00673 -0.00120 -0.00526
N2 0.00335 -0.00075 0.00496
N3 0.00103 0.00825 -0.00654
N4 0.00162 0.00337 0.00335
N5 0.00525 -0.00374 0.00108
N6 0.00120 0.00058 -0.00148
N7 -0.00036 0.00107 -0.00288
N8 0.00103 0.00158 -0.00515
N9 -0.00541 -0.00621 -0.00219
N10 0.19319 0.10490 0.30298
N11 -0.00363 0.00748 0.01517
N12 -0.00424 -0.00208 0.00475
O1 -0.00064 0.00074 0.00127
O2 -0.00025 -0.00153 0.00591
O3 0.00926 0.01527 -0.00350
O4 -0.00040 0.00246 0.00131
O5 0.02584 -0.00137 -0.03921
O6 0.01200 0.00637 -0.01409
O7 0.00737 -0.00288 -0.00649
O8 -0.00037 -0.00098 -0.00073
O9 -0.00056 -0.00096 0.00097
O10 0.00531 -0.00267 0.00311
O11 -0.00281 -0.00411 -0.00054
O12 -0.00030 0.00570 -0.00525
O13 0.00879 -0.01925 0.00308
O14 -0.00122 -0.00036 0.00082
O15 0.00184 0.00093 0.00174
O16 0.00186 0.00065 -0.00140
O17 -0.00096 -0.00238 -0.00035
O18 0.00044 -0.00379 -0.00215
O19 -0.26961 -0.20424 -0.38646
O20 -0.00633 -0.00181 0.00822
O21 0.00696 0.00274 -0.00120
O22 0.00189 0.00104 0.00303
O23 0.00157 0.00031 0.00346
O24 -0.01029 0.01328 0.00526
O25 -0.00220 0.00225 -0.00430
O26 -0.00480 -0.00622 0.00480
O27 -0.00003 0.00219 0.00103
O28 -0.00227 -0.00103 -0.00038
O29 -0.00136 -0.00586 0.00668
O30 0.00507 -0.00544 -0.00267
O31 -0.00895 -0.01864 -0.00516
O32 0.07258 0.09367 0.10127
O33 0.00201 -0.00123 0.00039
O34 -0.00341 0.00127 -0.00011
O35 0.00092 -0.00067 -0.00477
O36 0.00172 0.00253 0.00198
O37 -0.01168 0.00413 0.01140
O38 0.00151 0.00290 -0.00787
Na1 -0.00352 0.00493 0.01638
Na2 -0.00882 0.00428 0.00552
Na3 -0.00055 0.00073 -0.00119
Na4 0.00045 -0.00074 0.00252
Na5 0.00047 0.00024 -0.00101
Na6 -0.00010 0.00046 -0.00050
Hg1 0.00248 0.00054 0.00524
Hg2 -0.00028 0.00324 -0.00238
Hg3 -0.01553 -0.00420 -0.01041
Hg4 -0.00003 0.00258 0.00000

O19 moved by 0.00036 0.00000 -0.01500
H1 -0.00271 0.00138 0.00371
H2 0.00206 0.00080 -0.00166
N1 0.00097 0.00205 0.00416
N2 0.00002 0.00265 -0.00994
N3 0.00157 0.00578 -0.00585
N4 -0.00494 -0.00149 0.00174
N5 -0.00260 -0.00275 0.00814
N6 0.00457 0.00026 0.00258
N7 -0.00101 0.00177 0.00243
N8 0.00035 0.00129 0.00562
N9 0.00283 -0.00029 -0.00708
N10 -0.17351 -0.09817 -0.30055
N11 0.00100 0.00656 -0.00269
N12 0.00289 0.00003 0.00216
O1 -0.00136 0.00153 -0.00039
O2 -0.00027 -0.00106 0.00263
O3 0.00633 0.01031 -0.00098
O4 0.00031 0.00246 -0.00177
O5 -0.03587 0.00342 0.04054
O6 0.00816 0.00376 -0.00592
O7 0.01288 -0.00350 -0.01137
O8 -0.00199 -0.00220 0.00289
O9 -0.00234 0.00053 0.00870
O10 0.00043 -0.00081 -0.00050
O11 -0.00033 0.00149 -0.00146
O12 -0.00024 0.00637 -0.00718
O13 0.00779 -0.01720 0.00292
O14 0.00153 -0.00026 0.00273
O15 -0.00337 -0.00001 -0.00578
O16 0.00127 -0.00321 0.00336
O17 0.00150 -0.00017 -0.00824
O18 0.00096 -0.00486 -0.00447
O19 0.25589 0.19655 0.38616
O20 -0.01396 -0.00457 0.00965
O21 0.00192 -0.00056 -0.00114
O22 -0.00135 0.01099 0.00938
O23 -0.00005 0.00061 0.00055
O24 -0.00534 0.01228 -0.00076
O25 -0.00389 0.00185 -0.00447
O26 0.00014 -0.00640 -0.00038
O27 0.00012 0.00274 -0.00057
O28 -0.00347 -0.00245 -0.00224
O29 -0.00004 -0.00277 -0.00008
O30 -0.00050 -0.00717 -0.00168
O31 -0.00762 -0.01780 -0.00086
O32 -0.06753 -0.09308 -0.10062
O33 0.00046 -0.00102 -0.00283
O34 0.00099 -0.00352 0.00260
O35 0.00200 0.00026 -0.00497
O36 0.00027 -0.00028 -0.00286
O37 -0.00850 0.00601 0.00864
O38 -0.00179 -0.00356 0.00421
Na1 0.00299 -0.00436 -0.01869
Na2 0.00842 -0.00484 -0.00879
Na3 -0.00094 -0.00002 0.00219
Na4 -0.00019 0.00011 0.00068
Na5 0.00028 0.00101 0.00142
Na6 0.00159 0.00024 -0.00050
Hg1 0.00218 -0.00199 -0.00395
Hg2 0.00185 0.00086 0.00358
Hg3 0.01072 0.00296 0.00905
Hg4 -0.00155 0.00146 -0.00120

O26 moved by 0.01500 0.00000 0.00001
H1 -0.00180 0.00210 0.00025
H2 0.00184 0.00090 -0.00197
N1 -0.00287 0.00112 0.00219
N2 0.00172 0.00069 -0.00048
N3 0.00209 0.00613 -0.00788
N4 -0.00185 0.00049 0.00310
N5 0.20353 0.05142 -0.06841
N6 0.00547 0.00211 0.00115
N7 -0.00069 0.00170 -0.00093
N8 0.00174 0.00439 0.00185
N9 -0.00200 -0.00316 -0.00393
N10 -0.00234 0.00177 0.00060
N11 -0.00059 0.00774 0.00675
N12 -0.00866 0.00042 0.00107
O1 -0.00147 -0.00002 -0.00046
O2 0.00018 -0.00131 0.00465
O3 0.00804 0.01290 -0.00246
O4 -0.00123 0.00090 -0.00149
O5 -0.00343 0.00031 0.00043
O6 0.01005 0.00470 -0.00951
O7 0.05420 0.07016 -0.09698
O8 0.00058 -0.00165 0.00107
O9 -0.00107 -0.00034 0.00367
O10 0.00349 -0.00105 0.00089
O11 -0.00114 -0.00129 -0.00100
O12 0.00001 0.00609 -0.00541
O13 0.00870 -0.01759 0.00369
O14 0.00007 -0.00033 0.00148
O15 -0.00090 0.00028 -0.00240
O16 0.00148 -0.00104 0.00035
O17 0.00022 -0.00200 -0.00452
O18 0.00072 -0.00435 -0.00319
O19 0.00234 0.00064 0.00187
O20 -0.00973 -0.00315 0.00831
O21 0.01155 0.00309 -0.00101
O22 0.00008 0.00599 0.00584
O23 0.00011 -0.00022 0.00098
O24 -0.06119 -0.00499 0.01572
O25 0.00128 0.00007 -0.00148
O26 -0.20271 -0.11472 0.14759
O27 0.00027 0.00213 0.00038
O28 -0.00464 -0.00255 -0.00152
O29 -0.00166 -0.00544 0.00384
O30 0.00257 -0.00656 -0.00255
O31 -0.00862 -0.01868 -0.00326
O32 0.00113 -0.00562 -0.00591
O33 0.00602 -0.00561 0.00503
O34 -0.00135 -0.00135 0.00046
O35 0.00143 0.00118 -0.00491
O36 0.00259 0.00100 -0.00177
O37 -0.01081 0.00533 0.01079
O38 -0.00025 -0.00014 -0.00250
Na1 -0.00012 0.00052 0.00075
Na2 0.00008 -0.00032 -0.00169
Na3 0.00007 -0.00265 0.00000
Na4 0.00344 -0.00236 0.00276
Na5 -0.00477 0.00307 0.00068
Na6 0.00035 0.00063 0.00042
Hg1 0.00181 -0.00030 0.00168
Hg2 -0.00258 0.00323 -0.00104
Hg3 -0.00075 0.00338 -0.00246
Hg4 -0.00001 0.00224 0.00080

O26 moved by -0.01500 0.00000 -0.00001
H1 -0.00209 -0.00014 0.00399
H2 0.00207 0.00102 -0.00229
N1 -0.00291 -0.00025 -0.00325
N2 0.00164 0.00117 -0.00450
N3 0.00055 0.00788 -0.00464
N4 -0.00150 0.00134 0.00179
N5 -0.20157 -0.06256 0.08105
N6 0.00035 -0.00127 0.00001
N7 -0.00068 0.00115 0.00048
N8 -0.00035 -0.00146 -0.00137
N9 -0.00063 -0.00336 -0.00531
N10 0.00355 -0.00375 -0.00740
N11 -0.00207 0.00629 0.00578
N12 0.00725 -0.00243 0.00579
O1 -0.00053 0.00230 0.00131
O2 -0.00069 -0.00128 0.00388
O3 0.00755 0.01268 -0.00203
O4 0.00112 0.00399 0.00099
O5 -0.00537 0.00180 0.00189
O6 0.01011 0.00547 -0.01055
O7 -0.03421 -0.07850 0.08192
O8 -0.00293 -0.00154 0.00110
O9 -0.00183 -0.00007 0.00603
O10 0.00227 -0.00243 0.00173
O11 -0.00197 -0.00127 -0.00096
O12 -0.00053 0.00596 -0.00695
O13 0.00787 -0.01883 0.00234
O14 0.00025 -0.00029 0.00217
O15 -0.00062 0.00063 -0.00163
O16 0.00163 -0.00154 0.00161
O17 0.00030 -0.00060 -0.00403
O18 0.00068 -0.00429 -0.00344
O19 0.00376 0.00343 0.00684
O20 -0.01053 -0.00322 0.00956
O21 -0.00259 -0.00086 -0.00134
O22 0.00048 0.00606 0.00652
O23 0.00140 0.00113 0.00299
O24 0.04534 0.03192 -0.01173
O25 -0.00738 0.00404 -0.00726
O26 0.19878 0.10748 -0.14868
O27 -0.00018 0.00280 0.00008
O28 -0.00113 -0.00092 -0.00111
O29 0.00024 -0.00323 0.00281
O30 0.00205 -0.00606 -0.00183
O31 -0.00794 -0.01775 -0.00277
O32 0.00118 0.00230 0.00360
O33 -0.00343 0.00323 -0.00729
O34 -0.00108 -0.00089 0.00197
O35 0.00142 -0.00153 -0.00473
O36 -0.00058 0.00125 0.00088
O37 -0.00935 0.00483 0.00924
O38 -0.00008 -0.00052 -0.00110
Na1 -0.00064 0.00074 -0.00116
Na2 -0.00033 -0.00028 -0.00151
Na3 -0.00159 0.00329 0.00106
Na4 -0.00308 0.00177 0.00034
Na5 0.00548 -0.00180 -0.00025
Na6 0.00114 0.00007 -0.00139
Hg1 0.00281 -0.00101 -0.00035
Hg2 0.00414 0.00090 0.00224
Hg3 -0.00345 -0.00479 0.00082
Hg4 -0.00158 0.00183 -0.00196

O26 moved by 0.00000 0.01500 0.00000
H1 -0.00199 0.00376 0.00194
H2 0.00176 0.00088 -0.00179
N1 -0.00256 0.00144 0.00247
N2 0.00124 0.00126 -0.00135
N3 0.00068 0.00626 -0.00918
N4 -0.00419 -0.00294 -0.00096
N5 0.06822 0.38249 -0.12499
N6 0.00226 0.00236 -0.00314
N7 -0.00071 0.00120 -0.00028
N8 0.00212 0.00745 0.00405
N9 -0.00201 -0.00413 -0.00403
N10 0.00214 -0.00242 -0.00377
N11 -0.00396 0.00733 0.01251
N12 -0.00238 -0.00318 0.00639
O1 -0.00080 -0.00090 0.00047
O2 0.00005 -0.00077 0.00421
O3 0.00809 0.01339 -0.00272
O4 -0.00183 -0.00089 -0.00369
O5 -0.00493 0.00136 0.00097
O6 0.01040 0.00576 -0.01454
O7 0.06082 -0.01629 -0.05655
O8 -0.00037 0.00047 -0.00103
O9 -0.00105 -0.00047 0.00399
O10 0.00297 -0.00151 0.00052
O11 0.00070 0.00091 -0.00044
O12 0.00107 0.00686 -0.00394
O13 0.00795 -0.01748 0.00383
O14 0.00135 0.00142 0.00370
O15 -0.00127 0.00013 -0.00305
O16 0.00202 -0.00161 0.00051
O17 0.00039 -0.00315 -0.00613
O18 0.00074 -0.00413 -0.00335
O19 0.00308 0.00263 0.00449
O20 -0.00977 -0.00287 0.00836
O21 0.00615 0.00138 -0.00217
O22 0.00157 0.00455 0.00297
O23 0.00091 0.00043 0.00452
O24 -0.01082 0.17243 -0.04970
O25 -0.00350 0.00301 -0.00526
O26 -0.10578 -0.55745 0.23170
O27 0.00010 0.00264 -0.00002
O28 -0.00320 -0.00146 -0.00093
O29 -0.00097 -0.00655 0.00366
O30 0.00256 -0.00606 -0.00235
O31 -0.00787 -0.01772 -0.00436
O32 0.00082 -0.00158 0.00138
O33 0.00041 -0.00397 -0.00146
O34 -0.00099 -0.00083 0.00061
O35 0.00060 0.00479 -0.00341
O36 0.00215 0.00065 -0.00216
O37 -0.01004 0.00606 0.01083
O38 0.00012 -0.00059 -0.00275
Na1 -0.00024 0.00003 0.00053
Na2 -0.00009 0.00064 -0.00174
Na3 -0.00206 -0.00699 0.00392
Na4 -0.00130 -0.00096 0.00085
Na5 -0.00183 0.00397 -0.00057
Na6 0.00085 0.00085 0.00057
Hg1 0.00263 -0.00195 0.00198
Hg2 -0.00030 0.00011 0.00038
Hg3 -0.00851 0.01715 -0.00182
Hg4 -0.00158 0.00279 0.00127

O26 moved by 0.00000 -0.01500 0.00000
H1 -0.00192 -0.00187 0.00236
H2 0.00215 0.00105 -0.00248
N1 -0.00320 -0.00060 -0.00357
N2 0.00212 0.00061 -0.00367
N3 0.00203 0.00767 -0.00328
N4 0.00075 0.00479 0.00605
N5 -0.08188 -0.42390 0.15811
N6 0.00349 -0.00148 0.00421
N7 -0.00066 0.00165 -0.00019
N8 -0.00077 -0.00470 -0.00364
N9 -0.00062 -0.00239 -0.00521
N10 -0.00080 0.00034 -0.00317
N11 0.00134 0.00672 -0.00003
N12 0.00116 0.00117 0.00045
O1 -0.00119 0.00314 0.00042
O2 -0.00057 -0.00183 0.00434
O3 0.00750 0.01219 -0.00176
O4 0.00176 0.00586 0.00328
O5 -0.00393 0.00080 0.00138
O6 0.00976 0.00437 -0.00546
O7 -0.04057 0.01096 0.03885
O8 -0.00201 -0.00369 0.00323
O9 -0.00186 0.00006 0.00574
O10 0.00276 -0.00195 0.00209
O11 -0.00376 -0.00347 -0.00153
O12 -0.00166 0.00521 -0.00848
O13 0.00860 -0.01890 0.00218
O14 -0.00102 -0.00206 -0.00013
O15 -0.00026 0.00078 -0.00096
O16 0.00110 -0.00098 0.00147
O17 0.00013 0.00059 -0.00239
O18 0.00066 -0.00451 -0.00327
O19 0.00304 0.00149 0.00432
O20 -0.01050 -0.00350 0.00952
O21 0.00265 0.00073 -0.00017
O22 -0.00102 0.00749 0.00941
O23 0.00061 0.00048 -0.00047
O24 -0.00479 -0.15466 0.05735
O25 -0.00262 0.00108 -0.00351
O26 0.11725 0.58623 -0.25398
O27 -0.00001 0.00228 0.00048
O28 -0.00254 -0.00202 -0.00167
O29 -0.00041 -0.00205 0.00295
O30 0.00206 -0.00656 -0.00203
O31 -0.00870 -0.01873 -0.00166
O32 0.00154 -0.00155 -0.00349
O33 0.00199 0.00183 -0.00107
O34 -0.00145 -0.00140 0.00185
O35 0.00237 -0.00522 -0.00638
O36 -0.00017 0.00163 0.00128
O37 -0.01016 0.00412 0.00920
O38 -0.00045 -0.00005 -0.00085
Na1 -0.00051 0.00123 -0.00096
Na2 -0.00017 -0.00126 -0.00146
Na3 0.00062 0.00772 -0.00299
Na4 0.00126 0.00082 0.00195
Na5 0.00258 -0.00268 0.00099
Na6 0.00064 -0.00014 -0.00156
Hg1 0.00198 0.00063 -0.00065
Hg2 0.00188 0.00392 0.00080
Hg3 0.00440 -0.01879 0.00035
Hg4 -0.00002 0.00129 -0.00248

O26 moved by -0.00036 0.00000 0.01500
H1 -0.00317 0.00088 0.00203
H2 0.00225 0.00106 -0.00269
N1 -0.00401 -0.00050 -0.00439
N2 0.00203 0.00092 -0.00452
N3 -0.00013 0.00756 -0.00240
N4 -0.00088 0.00267 0.00592
N5 -0.08483 -0.14175 0.24087
N6 0.00066 -0.00063 -0.00161
N7 -0.00061 0.00088 -0.00057
N8 0.00051 0.00056 -0.00347
N9 -0.00034 -0.00288 -0.00566
N10 0.00352 -0.00332 -0.00761
N11 0.00262 0.00786 -0.00076
N12 0.00160 -0.00061 0.00238
O1 -0.00058 0.00169 0.00180
O2 -0.00054 -0.00130 0.00441
O3 0.00753 0.01233 -0.00172
O4 0.00052 0.00336 0.00129
O5 -0.00616 0.00215 0.00235
O6 0.00986 0.00331 -0.00374
O7 -0.07602 -0.07375 0.04120
O8 -0.00170 -0.00220 0.00169
O9 -0.00190 0.00007 0.00615
O10 0.00276 -0.00247 0.00244
O11 -0.00252 -0.00197 -0.00190
O12 -0.00090 0.00596 -0.00882
O13 0.00823 -0.01935 0.00134
O14 -0.00057 -0.00141 0.00017
O15 0.00008 0.00086 -0.00065
O16 0.00122 -0.00144 0.00169
O17 0.00012 -0.00061 -0.00218
O18 0.00052 -0.00415 -0.00294
O19 0.00379 0.00338 0.00702
O20 -0.01065 -0.00337 0.00994
O21 0.00259 0.00019 -0.00089
O22 -0.00121 0.00733 0.00998
O23 0.00139 0.00115 0.00377
O24 0.00129 -0.02575 -0.03699
O25 -0.00322 0.00168 -0.00492
O26 0.15533 0.24586 -0.25162
O27 -0.00013 0.00276 0.00044
O28 -0.00141 -0.00121 -0.00076
O29 -0.00089 -0.00483 0.00405
O30 0.00194 -0.00615 -0.00177
O31 -0.00925 -0.01927 -0.00189
O32 -0.00014 0.00296 0.00303
O33 0.00011 0.00041 -0.00424
O34 -0.00132 -0.00102 0.00260
O35 0.00226 -0.00191 -0.00680
O36 -0.00016 0.00151 0.00152
O37 -0.00892 0.00453 0.00861
O38 -0.00025 -0.00031 -0.00096
Na1 -0.00058 0.00085 -0.00168
Na2 -0.00082 -0.00128 -0.00183
Na3 -0.00163 0.00387 -0.00050
Na4 0.00078 0.00103 0.00335
Na5 0.00451 -0.00266 0.00045
Na6 0.00087 0.00003 -0.00216
Hg1 0.00263 -0.00052 -0.00043
Hg2 0.00344 0.00311 0.00195
Hg3 0.00117 -0.00786 0.00468
Hg4 -0.00070 0.00168 -0.00405

O26 moved by 0.00036 0.00000 -0.01500
H1 -0.00072 0.00105 0.00222
H2 0.00166 0.00087 -0.00157
N1 -0.00178 0.00137 0.00330
N2 0.00134 0.00093 -0.00045
N3 0.00275 0.00650 -0.01014
N4 -0.00248 -0.00084 -0.00101
N5 0.08109 0.12231 -0.22601
N6 0.00512 0.00148 0.00273
N7 -0.00076 0.00197 0.00012
N8 0.00085 0.00232 0.00400
N9 -0.00229 -0.00363 -0.00357
N10 -0.00230 0.00132 0.00079
N11 -0.00532 0.00614 0.01330
N12 -0.00293 -0.00140 0.00446
O1 -0.00141 0.00057 -0.00095
O2 0.00003 -0.00129 0.00413
O3 0.00807 0.01325 -0.00276
O4 -0.00062 0.00154 -0.00178
O5 -0.00263 -0.00004 -0.00004
O6 0.01029 0.00688 -0.01637
O7 0.09353 0.06503 -0.05851
O8 -0.00066 -0.00100 0.00050
O9 -0.00100 -0.00048 0.00355
O10 0.00299 -0.00101 0.00018
O11 -0.00059 -0.00061 -0.00005
O12 0.00037 0.00607 -0.00351
O13 0.00832 -0.01712 0.00468
O14 0.00090 0.00078 0.00348
O15 -0.00160 0.00005 -0.00337
O16 0.00189 -0.00113 0.00027
O17 0.00041 -0.00200 -0.00640
O18 0.00088 -0.00449 -0.00369
O19 0.00231 0.00068 0.00169
O20 -0.00961 -0.00300 0.00792
O21 0.00630 0.00197 -0.00143
O22 0.00178 0.00471 0.00236
O23 0.00012 -0.00023 0.00023
O24 -0.01689 0.05222 0.04041
O25 -0.00285 0.00239 -0.00379
O26 -0.15072 -0.24425 0.25120
O27 0.00022 0.00217 0.00002
O28 -0.00434 -0.00227 -0.00187
O29 -0.00053 -0.00382 0.00256
O30 0.00267 -0.00647 -0.00262
O31 -0.00729 -0.01715 -0.00412
O32 0.00254 -0.00630 -0.00537
O33 0.00234 -0.00268 0.00183
O34 -0.00112 -0.00122 -0.00017
O35 0.00061 0.00153 -0.00286
O36 0.00216 0.00074 -0.00241
O37 -0.01123 0.00563 0.01142
O38 -0.00007 -0.00033 -0.00266
Na1 -0.00017 0.00042 0.00128
Na2 0.00058 0.00068 -0.00135
Na3 0.00011 -0.00321 0.00152
Na4 -0.00062 -0.00141 -0.00027
Na5 -0.00378 0.00390 -0.00004
Na6 0.00062 0.00067 0.00118
Hg1 0.00200 -0.00078 0.00175
Hg2 -0.00183 0.00098 -0.00076
Hg3 -0.00580 0.00666 -0.00604
Hg4 -0.00089 0.00240 0.00290

O33 moved by 0.01500 0.00000 0.00001
H1 0.36926 -0.08712 -0.25646
H2 0.00229 0.00099 -0.00237
N1 -0.00727 0.00024 -0.00395
N2 0.00308 0.00026 -0.00146
N3 -0.00112 0.00909 -0.00421
N4 -0.00041 0.00190 0.00041
N5 -0.00793 0.00433 0.01114
N6 0.00196 0.00135 -0.00059
N7 -0.00100 0.00253 0.00179
N8 -0.00207 -0.01455 0.00859
N9 -0.00112 -0.00273 -0.00472
N10 0.00210 -0.00287 -0.00458
N11 -0.00116 0.00741 0.00637
N12 0.00710 -0.00214 0.00488
O1 -0.00028 0.00043 0.00086
O2 -0.00018 0.00686 0.00113
O3 0.00755 0.01250 -0.00217
O4 0.00086 0.00730 -0.00077
O5 -0.00509 0.00145 0.00127
O6 0.01022 0.00499 -0.01001
O7 0.01681 -0.00523 -0.01442
O8 -0.00287 -0.00212 0.00141
O9 -0.00186 -0.00029 0.00461
O10 0.00690 -0.00239 0.00787
O11 -0.00469 -0.00064 -0.00307
O12 0.00440 0.00433 -0.00954
O13 0.01425 -0.02214 -0.00087
O14 -0.00051 -0.00134 0.00169
O15 0.00242 0.00137 0.00089
O16 0.00057 -0.00080 0.00075
O17 0.00155 0.00055 -0.01080
O18 0.00056 -0.00509 -0.00333
O19 0.00352 0.00306 0.00515
O20 -0.01009 -0.00341 0.00923
O21 -0.00074 -0.00198 -0.00029
O22 0.00060 0.00590 0.00598
O23 0.00158 0.00013 0.00263
O24 0.00596 0.01048 0.00223
O25 -0.00483 0.00423 -0.00663
O26 0.00241 -0.00709 0.00116
O27 -0.00035 0.00273 -0.00020
O28 -0.00226 -0.00171 -0.00109
O29 0.00842 -0.00021 -0.01659
O30 0.00217 -0.00654 -0.00229
O31 -0.00821 -0.01836 -0.00310
O32 -0.00212 -0.00131 0.00091
O33 -0.44193 0.12423 0.24006
O34 -0.00144 -0.00127 0.00103
O35 0.00091 -0.00060 -0.00428
O36 0.00540 0.00143 0.00375
O37 -0.00772 0.00324 0.00682
O38 0.00172 0.00084 -0.00353
Na1 -0.00139 0.00041 -0.00026
Na2 -0.00052 -0.00075 -0.00095
Na3 -0.00261 -0.00066 0.00058
Na4 -0.00064 0.00109 0.00137
Na5 0.00628 0.00484 0.00329
Na6 0.00062 -0.00033 -0.00106
Hg1 0.00275 -0.00056 0.00089
Hg2 0.01165 -0.03827 0.01266
Hg3 0.01807 -0.00211 0.02111
Hg4 -0.00152 0.00408 0.00108

O33 moved by -0.01500 0.00000 -0.00001
H1 -0.39425 0.09923 0.28916
H2 0.00162 0.00094 -0.00190
N1 0.00148 0.00058 0.00281
N2 0.00018 0.00164 -0.00366
N3 0.00377 0.00492 -0.00824
N4 -0.00311 -0.00010 0.00464
N5 0.01062 -0.01095 -0.00195
N6 0.00379 -0.00049 0.00166
N7 -0.00038 0.00031 -0.00226
N8 0.00342 0.01710 -0.00816
N9 -0.00149 -0.00378 -0.00453
N10 -0.00091 0.00088 -0.00225
N11 -0.00149 0.00661 0.00613
N12 -0.00828 0.00011 0.00200
O1 -0.00170 0.00182 0.00003
O2 -0.00042 -0.00942 0.00741
O3 0.00803 0.01307 -0.00231
O4 -0.00094 -0.00231 0.00037
O5 -0.00370 0.00068 0.00105
O6 0.00995 0.00517 -0.01002
O7 0.00346 -0.00112 -0.00339
O8 0.00048 -0.00109 0.00078
O9 -0.00104 -0.00012 0.00517
O10 -0.00114 -0.00110 -0.00518
O11 0.00167 -0.00181 0.00111
O12 -0.00489 0.00772 -0.00291
O13 0.00241 -0.01437 0.00677
O14 0.00087 0.00072 0.00195
O15 -0.00392 -0.00044 -0.00487
O16 0.00258 -0.00181 0.00123
O17 -0.00103 -0.00309 0.00224
O18 0.00083 -0.00355 -0.00329
O19 0.00259 0.00101 0.00358
O20 -0.01018 -0.00297 0.00866
O21 0.00952 0.00404 -0.00204
O22 -0.00005 0.00615 0.00639
O23 -0.00005 0.00078 0.00140
O24 -0.02182 0.01509 0.00214
O25 -0.00130 -0.00011 -0.00215
O26 -0.00705 -0.00550 0.00317
O27 0.00044 0.00220 0.00066
O28 -0.00347 -0.00177 -0.00152
O29 -0.00966 -0.00830 0.02308
O30 0.00244 -0.00609 -0.00209
O31 -0.00834 -0.01808 -0.00292
O32 0.00444 -0.00199 -0.00325
O33 0.46559 -0.13707 -0.27040
O34 -0.00100 -0.00097 0.00142
O35 0.00204 0.00020 -0.00548
O36 -0.00337 0.00086 -0.00457
O37 -0.01242 0.00690 0.01316
O38 -0.00209 -0.00157 0.00011
Na1 0.00063 0.00085 -0.00017
Na2 0.00028 0.00013 -0.00222
Na3 0.00112 0.00138 0.00040
Na4 0.00090 -0.00170 0.00182
Na5 -0.00520 -0.00316 -0.00265
Na6 0.00088 0.00103 0.00006
Hg1 0.00188 -0.00074 0.00042
Hg2 -0.01040 0.04230 -0.01143
Hg3 -0.02271 0.00111 -0.02292
Hg4 -0.00009 0.00001 -0.00227

O33 moved by 0.00000 0.01500 0.00000
H1 -0.10470 0.05607 0.06922
H2 0.00166 0.00090 -0.00172
N1 -0.00146 0.00238 0.00303
N2 0.00281 0.00020 -0.00029
N3 0.00247 0.00817 -0.00990
N4 -0.01277 -0.00676 0.00456
N5 0.00289 0.00488 0.00262
N6 0.00255 -0.00022 0.00035
N7 -0.00129 -0.00278 0.00208
N8 0.00213 0.01569 -0.00210
N9 -0.00196 -0.00404 -0.00419
N10 0.00093 -0.00116 -0.00373
N11 -0.00192 0.00645 0.00692
N12 -0.00942 -0.00605 0.00957
O1 -0.00104 0.00150 0.00039
O2 -0.00570 -0.00685 0.00450
O3 0.00821 0.01327 -0.00265
O4 0.00084 -0.00348 -0.00230
O5 -0.00460 0.00080 0.00131
O6 0.01055 0.00520 -0.01044
O7 0.01006 -0.00473 -0.00807
O8 0.00089 0.00234 -0.00400
O9 -0.00120 -0.00019 0.00346
O10 0.00029 -0.00597 -0.00223
O11 0.00775 0.00681 0.00660
O12 -0.00349 0.00744 -0.00361
O13 0.00606 -0.01862 0.00563
O14 0.00334 0.00357 0.00507
O15 -0.00182 -0.00017 -0.00382
O16 0.00128 -0.00116 0.00057
O17 -0.00040 -0.00352 -0.00133
O18 0.00008 -0.00215 -0.00363
O19 0.00286 0.00207 0.00426
O20 -0.00978 -0.00290 0.00850
O21 0.00957 0.00911 -0.00665
O22 0.00029 0.00606 0.00596
O23 0.00098 0.00100 0.00225
O24 -0.00597 0.00854 0.00316
O25 -0.00058 0.00441 -0.00672
O26 -0.00672 -0.00923 0.00363
O27 0.00083 0.00590 -0.00061
O28 -0.00269 -0.00131 -0.00119
O29 -0.00697 -0.01216 0.01297
O30 0.00254 -0.00603 -0.00229
O31 -0.00808 -0.01779 -0.00303
O32 0.00345 -0.00217 0.00067
O33 0.12772 -0.18782 -0.05429
O34 -0.00107 -0.00073 0.00126
O35 0.00374 0.00150 -0.00598
O36 -0.00210 0.00087 -0.00413
O37 -0.01060 0.00538 0.01207
O38 0.00020 -0.00022 -0.00437
Na1 0.00010 0.00054 -0.00002
Na2 -0.00036 0.00023 -0.00197
Na3 -0.00055 0.00047 0.00086
Na4 -0.00048 -0.00184 0.00175
Na5 0.00154 0.00527 0.00042
Na6 0.00069 0.00079 -0.00014
Hg1 0.00431 -0.00250 0.00066
Hg2 -0.01352 0.11566 -0.03788
Hg3 -0.00183 0.00797 0.01001
Hg4 -0.00053 0.00111 -0.00103

O33 moved by 0.00000 -0.01500 0.00000
H1 0.10470 -0.05931 -0.06751
H2 0.00225 0.00103 -0.00256
N1 -0.00432 -0.00158 -0.00418
N2 0.00054 0.00167 -0.00471
N3 0.00016 0.00587 -0.00259
N4 0.00941 0.00861 0.00045
N5 -0.00031 -0.01130 0.00663
N6 0.00322 0.00110 0.00073
N7 -0.00004 0.00560 -0.00262
N8 -0.00081 -0.01310 0.00266
N9 -0.00066 -0.00247 -0.00505
N10 0.00033 -0.00085 -0.00311
N11 -0.00073 0.00758 0.00558
N12 0.00813 0.00402 -0.00270
O1 -0.00094 0.00075 0.00049
O2 0.00535 0.00427 0.00413
O3 0.00738 0.01231 -0.00182
O4 -0.00093 0.00847 0.00184
O5 -0.00422 0.00133 0.00102
O6 0.00962 0.00496 -0.00959
O7 0.01024 -0.00166 -0.00982
O8 -0.00326 -0.00554 0.00619
O9 -0.00171 -0.00022 0.00626
O10 0.00544 0.00256 0.00488
O11 -0.01094 -0.00947 -0.00872
O12 0.00303 0.00456 -0.00880
O13 0.01058 -0.01786 0.00033
O14 -0.00302 -0.00422 -0.00148
O15 0.00030 0.00110 -0.00019
O16 0.00184 -0.00143 0.00140
O17 0.00093 0.00096 -0.00729
O18 0.00132 -0.00649 -0.00296
O19 0.00324 0.00201 0.00448
O20 -0.01049 -0.00347 0.00937
O21 -0.00076 -0.00691 0.00418
O22 0.00026 0.00599 0.00641
O23 0.00055 -0.00010 0.00177
O24 -0.00952 0.01704 0.00130
O25 -0.00550 -0.00033 -0.00204
O26 0.00212 -0.00343 0.00074
O27 -0.00076 -0.00100 0.00110
O28 -0.00306 -0.00217 -0.00142
O29 0.00572 0.00360 -0.00660
O30 0.00207 -0.00660 -0.00210
O31 -0.00848 -0.01865 -0.00299
O32 -0.00115 -0.00110 -0.00292
O33 -0.13329 0.19893 0.05127
O34 -0.00137 -0.00151 0.00119
O35 -0.00084 -0.00190 -0.00374
O36 0.00415 0.00138 0.00332
O37 -0.00955 0.00476 0.00793
O38 -0.00050 -0.00042 0.00078
Na1 -0.00086 0.00072 -0.00039
Na2 0.00011 -0.00085 -0.00121
Na3 -0.00094 0.00022 0.00011
Na4 0.00074 0.00124 0.00143
Na5 -0.00040 -0.00369 0.00021
Na6 0.00080 -0.00007 -0.00085
Hg1 0.00032 0.00120 0.00067
Hg2 0.01798 -0.11993 0.04205
Hg3 -0.00242 -0.00918 -0.01082
Hg4 -0.00106 0.00299 -0.00014

O33 moved by -0.00036 0.00000 0.01500
H1 -0.30132 0.06796 0.27335
H2 0.00268 0.00129 -0.00331
N1 -0.01091 0.00755 -0.00112
N2 -0.00625 0.00542 -0.01335
N3 0.00177 0.00137 -0.00253
N4 -0.00873 -0.00107 0.00348
N5 -0.00456 -0.00035 0.01060
N6 0.00386 -0.00045 0.00241
N7 -0.00047 0.00114 0.00149
N8 0.00392 0.01809 -0.01436
N9 0.00101 -0.00337 -0.00704
N10 -0.00030 -0.00326 -0.00618
N11 -0.00024 0.00591 0.00194
N12 0.01100 0.00009 0.00172
O1 -0.00142 0.00222 0.00009
O2 0.00192 -0.00099 -0.00067
O3 0.00709 0.01231 -0.00111
O4 -0.00277 -0.00125 0.00134
O5 -0.00445 0.00153 0.00198
O6 0.00888 0.00483 -0.00781
O7 0.01485 -0.00479 -0.01447
O8 -0.00366 -0.00291 0.00501
O9 -0.00173 -0.00018 0.01195
O10 0.01279 -0.00605 0.00981
O11 0.00141 0.00667 -0.00288
O12 -0.00109 0.00705 -0.00826
O13 0.00373 -0.01278 0.00353
O14 0.00107 -0.00030 0.00269
O15 0.00331 -0.00066 0.00176
O16 0.00463 -0.00334 0.00346
O17 0.00042 -0.00191 0.00591
O18 0.00031 -0.00488 -0.00254
O19 0.00399 0.00288 0.00599
O20 -0.01161 -0.00351 0.01079
O21 -0.00345 -0.00878 -0.00060
O22 -0.00050 0.00700 0.00922
O23 0.00076 0.00049 0.00039
O24 0.00165 0.01270 -0.00317
O25 -0.00613 0.00123 -0.00574
O26 0.00368 -0.00649 -0.00064
O27 0.00014 0.00397 0.00019
O28 -0.00321 -0.00179 -0.00152
O29 -0.01920 -0.00785 0.02608
O30 0.00156 -0.00569 -0.00082
O31 -0.00839 -0.01790 -0.00184
O32 -0.00599 -0.00492 -0.00365
O33 0.28001 -0.05999 -0.39663
O34 -0.00141 -0.00115 0.00387
O35 0.00350 0.00032 -0.00753
O36 0.00505 -0.00107 -0.00037
O37 -0.01056 0.00672 0.00997
O38 0.00125 -0.00545 0.01102
Na1 -0.00028 0.00194 -0.00237
Na2 0.00047 -0.00059 -0.00294
Na3 -0.00083 0.00049 0.00389
Na4 0.00013 -0.00011 0.00134
Na5 -0.00112 0.00079 0.00571
Na6 0.00080 -0.00051 -0.00306
Hg1 0.00184 0.00006 -0.00382
Hg2 -0.00339 -0.01580 0.02519
Hg3 0.03450 0.00935 0.07034
Hg4 0.00002 -0.00127 -0.00618

O33 moved by 0.00036 0.00000 -0.01500
H1 0.27451 -0.06015 -0.26188
H2 0.00123 0.00064 -0.00095
N1 0.00511 -0.00658 0.00012
N2 0.00978 -0.00364 0.00847
N3 0.00086 0.01280 -0.01011
N4 0.00537 0.00288 0.00154
N5 0.00724 -0.00609 -0.00143
N6 0.00191 0.00130 -0.00132
N7 -0.00090 0.00169 -0.00200
N8 -0.00258 -0.01547 0.01482
N9 -0.00365 -0.00315 -0.00219
N10 0.00159 0.00124 -0.00071
N11 -0.00241 0.00811 0.01057
N12 -0.01237 -0.00213 0.00518
O1 -0.00057 0.00003 0.00079
O2 -0.00248 -0.00186 0.00925
O3 0.00851 0.01327 -0.00337
O4 0.00268 0.00621 -0.00180
O5 -0.00439 0.00062 0.00036
O6 0.01130 0.00533 -0.01222
O7 0.00536 -0.00160 -0.00337
O8 0.00130 -0.00028 -0.00287
O9 -0.00118 -0.00023 -0.00233
O10 -0.00686 0.00246 -0.00707
O11 -0.00449 -0.00937 0.00099
O12 0.00043 0.00501 -0.00399
O13 0.01299 -0.02378 0.00246
O14 -0.00074 -0.00032 0.00092
O15 -0.00479 0.00154 -0.00577
O16 -0.00157 0.00079 -0.00150
O17 0.00013 -0.00063 -0.01450
O18 0.00108 -0.00374 -0.00407
O19 0.00211 0.00120 0.00277
O20 -0.00864 -0.00286 0.00707
O21 0.01236 0.01109 -0.00173
O22 0.00106 0.00505 0.00315
O23 0.00076 0.00042 0.00363
O24 -0.01731 0.01283 0.00776
O25 0.00007 0.00287 -0.00299
O26 -0.00841 -0.00614 0.00509
O27 -0.00004 0.00096 0.00029
O28 -0.00253 -0.00168 -0.00110
O29 0.01775 -0.00061 -0.01957
O30 0.00306 -0.00693 -0.00356
O31 -0.00816 -0.01853 -0.00418
O32 0.00855 0.00185 0.00156
O33 -0.25179 0.05203 0.39270
O34 -0.00103 -0.00109 -0.00143
O35 -0.00061 -0.00072 -0.00215
O36 -0.00309 0.00331 -0.00059
O37 -0.00960 0.00340 0.01009
O38 -0.00150 0.00492 -0.01493
Na1 -0.00048 -0.00068 0.00197
Na2 -0.00074 -0.00001 -0.00025
Na3 -0.00065 0.00021 -0.00291
Na4 0.00012 -0.00051 0.00184
Na5 0.00186 0.00051 -0.00532
Na6 0.00069 0.00121 0.00208
Hg1 0.00280 -0.00139 0.00515
Hg2 0.00488 0.02000 -0.02439
Hg3 -0.04230 -0.01099 -0.07710
Hg4 -0.00160 0.00536 0.00503

Na1 moved by 0.01500 0.00000 0.00001
H1 -0.00118 0.00082 0.00112
H2 0.00689 -0.00272 -0.00149
N1 0.00882 -0.00372 0.00831
N2 0.00400 0.00000 -0.00284
N3 0.00162 0.00656 -0.00638
N4 -0.00105 0.00125 0.00281
N5 0.00040 -0.00296 0.00503
N6 0.00125 0.00168 0.00116
N7 0.00005 -0.00117 -0.00289
N8 0.00256 0.00970 -0.00418
N9 0.01363 0.00175 -0.01454
N10 -0.00577 0.00091 -0.00005
N11 -0.00122 0.00756 0.00631
N12 -0.00009 -0.00068 0.00313
O1 0.00061 0.00152 0.00055
O2 -0.00058 -0.00163 0.00603
O3 0.00139 0.00726 0.00044
O4 0.00325 0.00205 -0.00293
O5 -0.00094 0.00023 -0.00121
O6 0.01015 0.00514 -0.01026
O7 0.01074 -0.00312 -0.00934
O8 -0.00117 -0.00201 0.00160
O9 -0.00256 -0.00012 0.00535
O10 -0.00307 0.00132 -0.00069
O11 -0.00184 -0.00141 -0.00105
O12 -0.00043 0.00599 -0.00638
O13 0.00808 -0.01798 0.00303
O14 0.00015 -0.00057 0.00119
O15 0.00227 -0.00375 -0.00478
O16 -0.00003 -0.00021 0.00030
O17 0.00231 -0.00356 -0.00437
O18 -0.00135 -0.00296 -0.00170
O19 0.00541 0.00107 0.00114
O20 -0.00006 0.00470 0.00912
O21 0.00401 0.00091 -0.00106
O22 0.00143 0.00610 0.00589
O23 0.00218 0.00029 0.00306
O24 -0.00738 0.01249 0.00229
O25 -0.00312 0.00197 -0.00428
O26 -0.00205 -0.00618 0.00199
O27 -0.00062 0.00360 0.00042
O28 -0.00074 -0.00244 -0.00220
O29 -0.00270 -0.00747 0.00619
O30 -0.00281 -0.00409 0.00182
O31 -0.00763 -0.01843 -0.00292
O32 0.00243 -0.00197 -0.00105
O33 0.00021 -0.00064 -0.00115
O34 0.00471 -0.00228 -0.00002
O35 0.00141 -0.00027 -0.00499
O36 -0.00187 0.00107 -0.00475
O37 -0.00999 0.00526 0.01026
O38 -0.00079 0.00016 -0.00218
Na1 -0.04136 -0.00043 0.00563
Na2 0.00003 -0.00138 -0.00312
Na3 -0.00251 0.00045 0.00123
Na4 -0.00007 -0.00024 0.00144
Na5 0.00060 0.00009 0.00057
Na6 0.00126 0.00013 -0.00047
Hg1 0.00654 -0.00068 0.00388
Hg2 0.00370 0.00286 0.00191
Hg3 -0.00225 -0.00050 -0.00032
Hg4 -0.00489 0.00065 0.00039

Na1 moved by -0.01500 0.00000 -0.00001
H1 -0.00274 0.00110 0.00316
H2 -0.00292 0.00454 -0.00275
N1 -0.01466 0.00470 -0.00942
N2 -0.00065 0.00186 -0.00214
N3 0.00103 0.00746 -0.00611
N4 -0.00233 0.00059 0.00219
N5 0.00222 -0.00355 0.00421
N6 0.00463 -0.00078 -0.00004
N7 -0.00140 0.00395 0.00237
N8 -0.00123 -0.00688 0.00461
N9 -0.01636 -0.00847 0.00527
N10 0.00688 -0.00297 -0.00689
N11 -0.00142 0.00646 0.00618
N12 -0.00119 -0.00135 0.00373
O1 -0.00262 0.00071 0.00034
O2 0.00006 -0.00096 0.00255
O3 0.01420 0.01834 -0.00489
O4 -0.00327 0.00298 0.00233
O5 -0.00782 0.00189 0.00351
O6 0.01002 0.00501 -0.00976
O7 0.00952 -0.00325 -0.00853
O8 -0.00121 -0.00119 0.00059
O9 -0.00034 -0.00029 0.00434
O10 0.00881 -0.00481 0.00328
O11 -0.00127 -0.00117 -0.00091
O12 -0.00013 0.00606 -0.00599
O13 0.00848 -0.01845 0.00299
O14 0.00018 -0.00007 0.00243
O15 -0.00414 0.00503 0.00063
O16 0.00315 -0.00238 0.00166
O17 -0.00175 0.00103 -0.00418
O18 0.00274 -0.00564 -0.00489
O19 0.00079 0.00298 0.00751
O20 -0.02132 -0.01178 0.00911
O21 0.00481 0.00122 -0.00127
O22 -0.00088 0.00596 0.00649
O23 -0.00070 0.00063 0.00093
O24 -0.00821 0.01310 0.00219
O25 -0.00298 0.00211 -0.00447
O26 -0.00257 -0.00645 0.00239
O27 0.00070 0.00136 0.00004
O28 -0.00504 -0.00107 -0.00042
O29 0.00129 -0.00113 0.00042
O30 0.00745 -0.00851 -0.00623
O31 -0.00893 -0.01801 -0.00310
O32 -0.00003 -0.00122 -0.00111
O33 0.00223 -0.00160 -0.00130
O34 -0.00678 -0.00035 0.00269
O35 0.00149 -0.00014 -0.00472
O36 0.00386 0.00116 0.00390
O37 -0.01018 0.00491 0.00976
O38 0.00047 -0.00079 -0.00144
Na1 0.04171 0.00250 -0.00617
Na2 -0.00028 0.00079 -0.00005
Na3 0.00103 0.00025 -0.00022
Na4 0.00033 -0.00037 0.00174
Na5 0.00016 0.00118 -0.00016
Na6 0.00024 0.00058 -0.00051
Hg1 -0.00193 -0.00064 -0.00255
Hg2 -0.00212 0.00123 -0.00075
Hg3 -0.00239 -0.00081 -0.00101
Hg4 0.00328 0.00342 -0.00159

Na1 moved by 0.00000 0.01500 0.00000
H1 -0.00128 0.00087 0.00109
H2 0.00017 0.00080 -0.00153
N1 -0.01048 -0.00262 -0.01040
N2 0.00060 0.00182 -0.00211
N3 0.00162 0.00673 -0.00670
N4 -0.00276 0.00022 0.00195
N5 0.00136 -0.00233 0.00407
N6 0.01255 0.00955 0.00391
N7 -0.00111 0.00227 0.00182
N8 0.00550 0.00999 -0.01079
N9 0.00576 -0.00318 -0.01088
N10 0.00472 0.00235 0.00234
N11 0.00034 0.01117 0.00805
N12 0.00042 -0.00009 0.00235
O1 -0.00192 -0.00315 0.00195
O2 -0.00016 -0.00075 0.00316
O3 0.00594 0.01035 -0.00057
O4 0.00018 0.00317 -0.00245
O5 -0.00692 0.00226 0.00019
O6 0.00942 0.00407 -0.00995
O7 0.01005 -0.00356 -0.00859
O8 -0.00152 -0.00203 0.00225
O9 -0.00122 -0.00069 0.00433
O10 0.00634 -0.00358 0.00452
O11 -0.00105 -0.00061 -0.00086
O12 -0.00044 0.00621 -0.00588
O13 0.00809 -0.01790 0.00311
O14 0.00035 0.00022 0.00250
O15 -0.00354 0.00849 -0.00052
O16 0.00198 -0.00272 0.00097
O17 -0.00023 -0.00335 -0.00267
O18 0.00169 -0.00465 -0.00470
O19 0.00072 0.00410 0.00900
O20 -0.00242 0.00328 0.00786
O21 0.00368 0.00053 -0.00091
O22 0.00054 0.00399 0.00474
O23 -0.00311 0.00008 -0.00020
O24 -0.00744 0.01243 0.00248
O25 -0.00304 0.00163 -0.00399
O26 -0.00242 -0.00691 0.00241
O27 -0.00024 0.00240 -0.00041
O28 -0.00609 -0.00452 -0.00160
O29 -0.00143 -0.00785 0.00794
O30 -0.00013 -0.00299 0.00103
O31 -0.00935 -0.02125 -0.00309
O32 0.00081 -0.00354 -0.00233
O33 0.00100 -0.00121 0.00008
O34 -0.00502 0.00319 0.00108
O35 0.00165 -0.00004 -0.00461
O36 0.00213 0.00528 0.00311
O37 -0.01016 0.00534 0.01040
O38 0.00000 -0.00057 -0.00155
Na1 -0.00173 -0.03803 0.00296
Na2 -0.00098 -0.00061 -0.00100
Na3 -0.00073 -0.00177 0.00040
Na4 0.00001 -0.00024 0.00139
Na5 0.00092 0.00175 0.00004
Na6 0.00092 0.00281 -0.00001
Hg1 0.00239 -0.00163 -0.00360
Hg2 0.00017 0.00032 -0.00079
Hg3 -0.00171 -0.00014 -0.00101
Hg4 -0.00338 0.01491 0.00024

Na1 moved by 0.00000 -0.01500 0.00000
H1 -0.00262 0.00105 0.00317
H2 0.00375 0.00114 -0.00273
N1 0.00472 0.00346 0.00930
N2 0.00279 0.00002 -0.00288
N3 0.00103 0.00729 -0.00580
N4 -0.00061 0.00163 0.00304
N5 0.00127 -0.00419 0.00517
N6 -0.00679 -0.00871 -0.00291
N7 -0.00025 0.00060 -0.00227
N8 -0.00405 -0.00720 0.01099
N9 -0.00837 -0.00334 0.00159
N10 -0.00350 -0.00444 -0.00925
N11 -0.00301 0.00285 0.00449
N12 -0.00169 -0.00193 0.00451
O1 -0.00008 0.00540 -0.00104
O2 -0.00036 -0.00184 0.00538
O3 0.00963 0.01520 -0.00388
O4 -0.00019 0.00185 0.00192
O5 -0.00187 -0.00013 0.00216
O6 0.01077 0.00610 -0.01010
O7 0.01021 -0.00281 -0.00928
O8 -0.00085 -0.00118 -0.00006
O9 -0.00169 0.00029 0.00537
O10 -0.00061 0.00011 -0.00190
O11 -0.00207 -0.00197 -0.00111
O12 -0.00011 0.00585 -0.00649
O13 0.00847 -0.01853 0.00291
O14 -0.00002 -0.00086 0.00112
O15 0.00159 -0.00723 -0.00368
O16 0.00113 0.00014 0.00099
O17 0.00085 0.00106 -0.00583
O18 -0.00028 -0.00400 -0.00193
O19 0.00540 -0.00007 -0.00016
O20 -0.01833 -0.00974 0.01016
O21 0.00515 0.00160 -0.00142
O22 0.00002 0.00805 0.00761
O23 0.00465 0.00083 0.00424
O24 -0.00815 0.01316 0.00200
O25 -0.00306 0.00245 -0.00476
O26 -0.00220 -0.00571 0.00198
O27 0.00033 0.00251 0.00087
O28 0.00034 0.00085 -0.00120
O29 0.00003 -0.00076 -0.00128
O30 0.00474 -0.00964 -0.00542
O31 -0.00721 -0.01518 -0.00294
O32 0.00158 0.00037 0.00018
O33 0.00144 -0.00103 -0.00253
O34 0.00298 -0.00578 0.00156
O35 0.00125 -0.00037 -0.00509
O36 -0.00016 -0.00298 -0.00398
O37 -0.01001 0.00482 0.00963
O38 -0.00033 -0.00007 -0.00207
Na1 0.00119 0.03948 -0.00310
Na2 0.00073 -0.00001 -0.00219
Na3 -0.00076 0.00248 0.00060
Na4 0.00024 -0.00037 0.00180
Na5 -0.00017 -0.00048 0.00037
Na6 0.00056 -0.00210 -0.00098
Hg1 0.00224 0.00034 0.00491
Hg2 0.00142 0.00376 0.00198
Hg3 -0.00292 -0.00117 -0.00032
Hg4 0.00186 -0.01089 -0.00140

Na1 moved by -0.00036 0.00000 0.01500
H1 -0.00281 0.00114 0.00336
H2 0.00159 0.00200 -0.00452
N1 0.00203 -0.00579 -0.00107
N2 0.00223 0.00125 -0.00363
N3 0.00002 0.00622 -0.00242
N4 -0.00178 0.00124 0.00697
N5 -0.00093 -0.00370 0.00708
N6 0.01235 0.00879 0.00244
N7 -0.00089 0.00220 0.00009
N8 -0.00248 -0.01563 -0.00647
N9 -0.00480 -0.00689 -0.00305
N10 0.00932 0.00967 0.01345
N11 -0.00259 0.00458 0.00501
N12 -0.00061 -0.00237 0.00545
O1 -0.00330 -0.00265 0.00369
O2 -0.00053 -0.00140 0.00416
O3 0.00828 0.01472 -0.00271
O4 -0.00105 0.00659 0.00979
O5 -0.00996 0.00104 -0.00148
O6 0.01067 0.00552 -0.00989
O7 0.01150 -0.00329 -0.01078
O8 -0.00111 -0.00071 -0.00027
O9 -0.00163 -0.00015 0.00570
O10 0.00139 0.00059 0.00098
O11 -0.00177 -0.00113 -0.00226
O12 0.00012 0.00679 -0.00891
O13 0.00853 -0.01804 0.00202
O14 -0.00040 -0.00076 -0.00093
O15 -0.00094 -0.00003 0.00062
O16 0.00123 -0.00132 0.00141
O17 0.00032 0.00233 0.00247
O18 0.00102 -0.00494 -0.00291
O19 -0.00322 0.00617 0.02277
O20 -0.01225 -0.00467 0.01084
O21 0.00450 0.00130 -0.00173
O22 0.00022 0.00631 0.00805
O23 -0.00214 -0.00042 -0.00037
O24 -0.00706 0.01263 0.00077
O25 -0.00365 0.00257 -0.00560
O26 -0.00136 -0.00557 0.00074
O27 -0.00007 0.00221 0.00048
O28 -0.00595 -0.00504 0.00007
O29 0.00025 0.00052 0.00290
O30 0.00288 -0.00556 -0.00201
O31 -0.00805 -0.01640 -0.00292
O32 0.00026 -0.00718 -0.00922
O33 0.00120 -0.00095 -0.00340
O34 0.00163 -0.00124 0.00686
O35 0.00250 -0.00004 -0.00752
O36 -0.00266 0.00356 -0.00113
O37 -0.00895 0.00492 0.00797
O38 -0.00042 -0.00097 -0.00116
Na1 0.00641 0.00325 -0.05023
Na2 -0.00157 0.00054 -0.00045
Na3 -0.00028 0.00029 0.00647
Na4 0.00010 -0.00034 0.00279
Na5 0.00073 0.00081 0.00141
Na6 0.00118 -0.00019 -0.00270
Hg1 0.00394 -0.00364 0.00236
Hg2 0.00149 0.00208 0.00405
Hg3 -0.00064 0.00048 0.00390
Hg4 -0.00207 -0.00126 -0.00737

Na1 moved by 0.00036 0.00000 -0.01500
H1 -0.00110 0.00079 0.00091
H2 0.00229 -0.00004 0.00026
N1 -0.00777 0.00674 0.00012
N2 0.00114 0.00061 -0.00139
N3 0.00262 0.00780 -0.01007
N4 -0.00159 0.00062 -0.00197
N5 0.00355 -0.00280 0.00216
N6 -0.00658 -0.00800 -0.00134
N7 -0.00047 0.00064 -0.00051
N8 0.00386 0.01853 0.00699
N9 0.00222 0.00035 -0.00628
N10 -0.00814 -0.01158 -0.02008
N11 -0.00008 0.00942 0.00746
N12 -0.00066 0.00036 0.00141
O1 0.00133 0.00494 -0.00283
O2 0.00001 -0.00119 0.00436
O3 0.00728 0.01083 -0.00174
O4 0.00129 -0.00133 -0.01080
O5 0.00109 0.00107 0.00378
O6 0.00950 0.00464 -0.01013
O7 0.00877 -0.00308 -0.00709
O8 -0.00126 -0.00250 0.00247
O9 -0.00127 -0.00026 0.00401
O10 0.00432 -0.00408 0.00160
O11 -0.00135 -0.00145 0.00029
O12 -0.00067 0.00526 -0.00347
O13 0.00803 -0.01840 0.00400
O14 0.00072 0.00013 0.00455
O15 -0.00061 0.00093 -0.00468
O16 0.00189 -0.00127 0.00056
O17 0.00021 -0.00493 -0.01105
O18 0.00038 -0.00370 -0.00373
O19 0.00925 -0.00144 -0.01217
O20 -0.00800 -0.00167 0.00700
O21 0.00433 0.00084 -0.00060
O22 0.00033 0.00574 0.00435
O23 0.00365 0.00135 0.00438
O24 -0.00853 0.01294 0.00371
O25 -0.00245 0.00152 -0.00315
O26 -0.00326 -0.00705 0.00364
O27 0.00016 0.00271 -0.00003
O28 0.00022 0.00137 -0.00287
O29 -0.00165 -0.00915 0.00370
O30 0.00171 -0.00702 -0.00233
O31 -0.00851 -0.02001 -0.00309
O32 0.00214 0.00399 0.00701
O33 0.00124 -0.00129 0.00094
O34 -0.00402 -0.00108 -0.00438
O35 0.00040 -0.00037 -0.00218
O36 0.00470 -0.00135 0.00021
O37 -0.01121 0.00524 0.01205
O38 0.00009 0.00032 -0.00244
Na1 -0.00742 -0.00285 0.04863
Na2 0.00130 -0.00114 -0.00274
Na3 -0.00123 0.00041 -0.00558
Na4 0.00016 -0.00027 0.00039
Na5 0.00002 0.00046 -0.00099
Na6 0.00031 0.00090 0.00171
Hg1 0.00073 0.00230 -0.00107
Hg2 0.00009 0.00199 -0.00285
Hg3 -0.00397 -0.00178 -0.00522
Hg4 0.00049 0.00536 0.00617

Na2 moved by 0.01500 0.00000 0.00001
H1 -0.00174 0.00094 0.00225
H2 0.00218 0.00096 -0.00203
N1 -0.00381 0.00055 -0.00071
N2 0.01720 -0.00966 -0.00085
N3 -0.00570 0.01391 -0.00408
N4 -0.00080 0.00140 0.00363
N5 0.00007 -0.00283 0.00586
N6 0.00296 0.00069 0.00062
N7 -0.00074 0.00138 0.00033
N8 0.00063 0.00139 0.00014
N9 -0.00539 -0.00013 -0.00139
N10 0.02510 -0.00260 -0.00208
N11 0.00116 0.01504 0.00710
N12 -0.00075 -0.00088 0.00236
O1 -0.00090 0.00096 0.00056
O2 -0.00018 -0.00114 0.00390
O3 0.00779 0.01061 -0.00294
O4 -0.00008 0.00244 -0.00023
O5 -0.01514 0.00355 0.00278
O6 0.01203 0.00673 -0.00855
O7 0.01102 -0.00331 -0.00940
O8 -0.00124 -0.00192 0.00187
O9 -0.00400 0.00317 0.00542
O10 0.00351 -0.00201 0.00132
O11 -0.00242 -0.00133 -0.00132
O12 0.00031 0.00436 -0.00723
O13 0.01280 -0.02121 0.00355
O14 -0.00044 -0.00020 0.00105
O15 -0.00009 0.00052 -0.00178
O16 -0.00644 0.00308 -0.00011
O17 -0.00006 -0.00135 -0.00420
O18 0.00063 -0.00441 -0.00350
O19 0.01016 -0.00553 -0.00429
O20 -0.00678 -0.00367 0.00692
O21 0.00434 0.00138 -0.00075
O22 0.00022 0.00276 0.00732
O23 0.00084 0.00034 0.00203
O24 -0.00734 0.01243 0.00144
O25 -0.00277 0.00186 -0.00405
O26 -0.00210 -0.00628 0.00149
O27 -0.00003 0.00257 -0.00001
O28 -0.00293 -0.00179 -0.00134
O29 -0.00080 -0.00441 0.00350
O30 0.00557 -0.00509 -0.00146
O31 -0.01033 -0.02020 -0.00401
O32 -0.00475 -0.00299 -0.00432
O33 0.00082 -0.00136 -0.00063
O34 -0.00199 -0.00051 0.00121
O35 0.00131 -0.00040 -0.00505
O36 0.00121 0.00124 -0.00029
O37 -0.00542 0.00200 0.00982
O38 0.00668 -0.00496 -0.00425
Na1 -0.00023 -0.00022 -0.00165
Na2 -0.04398 0.00928 0.00415
Na3 -0.00086 0.00021 0.00066
Na4 -0.00028 -0.00002 0.00211
Na5 0.00018 0.00074 0.00017
Na6 -0.00068 0.00010 0.00021
Hg1 0.00545 -0.00194 0.00009
Hg2 0.00089 0.00199 0.00059
Hg3 0.00452 0.00155 -0.00138
Hg4 0.00159 0.00220 -0.00060

Na2 moved by -0.01500 0.00000 -0.00001
H1 -0.00217 0.00098 0.00202
H2 0.00174 0.00096 -0.00224
N1 -0.00194 0.00030 -0.00037
N2 -0.01399 0.01167 -0.00416
N3 0.00839 0.00017 -0.00857
N4 -0.00259 0.00044 0.00139
N5 0.00253 -0.00367 0.00339
N6 0.00280 0.00016 0.00048
N7 -0.00063 0.00147 -0.00079
N8 0.00074 0.00145 0.00029
N9 0.00272 -0.00633 -0.00783
N10 -0.02361 0.00042 -0.00494
N11 -0.00390 -0.00101 0.00547
N12 -0.00050 -0.00115 0.00451
O1 -0.00109 0.00130 0.00032
O2 -0.00034 -0.00145 0.00465
O3 0.00780 0.01494 -0.00154
O4 -0.00001 0.00248 -0.00022
O5 0.00634 -0.00139 -0.00043
O6 0.00812 0.00345 -0.01150
O7 0.00927 -0.00307 -0.00848
O8 -0.00114 -0.00129 0.00032
O9 0.00102 -0.00356 0.00427
O10 0.00223 -0.00146 0.00129
O11 -0.00069 -0.00123 -0.00065
O12 -0.00087 0.00767 -0.00510
O13 0.00372 -0.01523 0.00252
O14 0.00077 -0.00043 0.00256
O15 -0.00144 0.00040 -0.00226
O16 0.00956 -0.00566 0.00207
O17 0.00058 -0.00124 -0.00434
O18 0.00077 -0.00423 -0.00313
O19 -0.00300 0.00914 0.01265
O20 -0.01348 -0.00270 0.01095
O21 0.00447 0.00075 -0.00159
O22 0.00040 0.00928 0.00502
O23 0.00069 0.00057 0.00199
O24 -0.00824 0.01315 0.00304
O25 -0.00335 0.00223 -0.00471
O26 -0.00251 -0.00635 0.00288
O27 0.00012 0.00235 0.00047
O28 -0.00281 -0.00169 -0.00127
O29 -0.00061 -0.00423 0.00313
O30 -0.00095 -0.00765 -0.00302
O31 -0.00619 -0.01620 -0.00203
O32 0.00717 -0.00020 0.00214
O33 0.00161 -0.00088 -0.00182
O34 -0.00045 -0.00173 0.00124
O35 0.00160 -0.00001 -0.00467
O36 0.00078 0.00102 -0.00059
O37 -0.01477 0.00815 0.01026
O38 -0.00783 0.00485 0.00091
Na1 -0.00053 0.00148 0.00122
Na2 0.04344 -0.01000 -0.00700
Na3 -0.00064 0.00050 0.00033
Na4 0.00053 -0.00058 0.00107
Na5 0.00058 0.00052 0.00024
Na6 0.00218 0.00060 -0.00119
Hg1 -0.00081 0.00060 0.00123
Hg2 0.00072 0.00208 0.00059
Hg3 -0.00912 -0.00282 0.00011
Hg4 -0.00319 0.00188 -0.00059

Na2 moved by 0.00000 0.01500 0.00000
H1 -0.00187 0.00103 0.00184
H2 0.00248 0.00086 -0.00222
N1 -0.00278 -0.00072 -0.00118
N2 -0.00780 0.00589 -0.00275
N3 0.00891 0.00409 -0.02120
N4 -0.00145 0.00124 0.00266
N5 0.00095 -0.00521 0.00559
N6 0.00284 0.00166 -0.00017
N7 -0.00078 0.00200 -0.00045
N8 0.00073 0.00103 -0.00167
N9 -0.00452 0.01207 0.00175
N10 -0.00452 -0.00657 -0.01032
N11 0.01077 0.02315 -0.00113
N12 -0.00055 0.00080 0.00191
O1 -0.00087 0.00033 0.00128
O2 -0.00032 -0.00158 0.00465
O3 0.00643 0.00490 -0.00182
O4 0.00006 0.00322 0.00042
O5 -0.00209 0.00135 0.00283
O6 0.00941 0.01547 -0.00358
O7 0.01053 -0.00282 -0.00906
O8 -0.00124 -0.00319 0.00209
O9 0.00151 -0.00001 0.00453
O10 0.00258 -0.00139 0.00160
O11 -0.00208 -0.00122 -0.00104
O12 -0.00281 0.00499 -0.00143
O13 0.00633 -0.01358 0.00481
O14 0.00027 -0.00095 0.00148
O15 -0.00053 0.00109 -0.00165
O16 0.00449 -0.00504 0.00118
O17 -0.00002 -0.00050 -0.00280
O18 0.00052 -0.00455 -0.00336
O19 -0.00008 0.00778 0.00884
O20 -0.00704 -0.00554 0.00618
O21 0.00381 0.00043 -0.00087
O22 -0.00391 0.00353 0.01040
O23 0.00108 0.00004 0.00258
O24 -0.00782 0.01368 0.00244
O25 -0.00239 0.00105 -0.00394
O26 -0.00232 -0.00536 0.00121
O27 0.00001 0.00193 0.00037
O28 -0.00294 -0.00218 -0.00123
O29 -0.00083 -0.00443 0.00385
O30 0.00429 -0.00740 -0.00351
O31 -0.01284 -0.02654 -0.00213
O32 0.00130 0.00248 0.00184
O33 0.00078 -0.00058 -0.00152
O34 -0.00261 -0.00266 0.00099
O35 0.00141 -0.00041 -0.00487
O36 0.00104 0.00202 0.00022
O37 -0.01448 0.01321 0.01085
O38 -0.00367 0.00461 -0.00079
Na1 -0.00146 0.00034 0.00061
Na2 0.00941 -0.04475 -0.00137
Na3 -0.00118 0.00024 -0.00005
Na4 -0.00015 0.00207 0.00268
Na5 0.00031 0.00069 0.00024
Na6 0.00008 0.00202 -0.00290
Hg1 0.00564 0.00301 0.00044
Hg2 0.00213 0.00137 -0.00072
Hg3 -0.00363 -0.00224 0.00131
Hg4 0.00152 0.00377 -0.00397

Na2 moved by 0.00000 -0.01500 0.00000
H1 -0.00203 0.00089 0.00242
H2 0.00142 0.00107 -0.00205
N1 -0.00298 0.00158 0.00010
N2 0.01115 -0.00408 -0.00224
N3 -0.00629 0.01005 0.00870
N4 -0.00192 0.00063 0.00235
N5 0.00168 -0.00132 0.00365
N6 0.00293 -0.00080 0.00126
N7 -0.00058 0.00085 -0.00001
N8 0.00064 0.00182 0.00211
N9 0.00185 -0.01868 -0.01104
N10 0.00570 0.00455 0.00345
N11 -0.01332 -0.00893 0.01363
N12 -0.00075 -0.00284 0.00498
O1 -0.00112 0.00193 -0.00040
O2 -0.00020 -0.00101 0.00390
O3 0.00917 0.02067 -0.00266
O4 -0.00015 0.00170 -0.00087
O5 -0.00669 0.00078 -0.00050
O6 0.01110 -0.00411 -0.01621
O7 0.00974 -0.00355 -0.00882
O8 -0.00113 -0.00001 0.00008
O9 -0.00444 -0.00034 0.00515
O10 0.00316 -0.00209 0.00101
O11 -0.00104 -0.00137 -0.00093
O12 0.00226 0.00704 -0.01092
O13 0.01025 -0.02289 0.00122
O14 0.00006 0.00030 0.00212
O15 -0.00100 -0.00018 -0.00238
O16 -0.00141 0.00248 0.00078
O17 0.00053 -0.00208 -0.00574
O18 0.00089 -0.00409 -0.00326
O19 0.00634 -0.00369 -0.00013
O20 -0.01324 -0.00082 0.01171
O21 0.00503 0.00172 -0.00147
O22 0.00444 0.00856 0.00199
O23 0.00044 0.00087 0.00144
O24 -0.00778 0.01191 0.00205
O25 -0.00371 0.00304 -0.00482
O26 -0.00229 -0.00726 0.00317
O27 0.00008 0.00299 0.00009
O28 -0.00281 -0.00129 -0.00139
O29 -0.00058 -0.00421 0.00278
O30 0.00016 -0.00562 -0.00117
O31 -0.00371 -0.00990 -0.00389
O32 0.00110 -0.00568 -0.00402
O33 0.00166 -0.00166 -0.00092
O34 0.00018 0.00042 0.00146
O35 0.00150 0.00000 -0.00484
O36 0.00095 0.00023 -0.00110
O37 -0.00553 -0.00347 0.00962
O38 0.00311 -0.00515 -0.00276
Na1 0.00071 0.00094 -0.00102
Na2 -0.00983 0.04344 -0.00216
Na3 -0.00031 0.00047 0.00103
Na4 0.00041 -0.00267 0.00052
Na5 0.00044 0.00057 0.00018
Na6 0.00141 -0.00133 0.00190
Hg1 -0.00104 -0.00431 0.00089
Hg2 -0.00053 0.00271 0.00190
Hg3 -0.00100 0.00091 -0.00266
Hg4 -0.00309 0.00029 0.00277

Na2 moved by -0.00036 0.00000 0.01500
H1 -0.00220 0.00101 0.00294
H2 0.00212 0.00099 -0.00164
N1 0.00118 0.00318 0.00562
N2 0.00667 -0.00066 -0.01922
N3 0.00328 -0.00951 0.01158
N4 -0.00216 0.00031 0.00150
N5 0.00098 -0.00199 0.00600
N6 0.00387 -0.00047 0.00263
N7 -0.00097 0.00151 0.00317
N8 0.00043 0.00122 0.00284
N9 -0.00217 0.00330 -0.00144
N10 -0.00261 -0.00754 -0.01365
N11 0.00142 0.00186 -0.00545
N12 -0.00193 0.00024 0.00182
O1 -0.00100 0.00195 -0.00081
O2 0.00007 -0.00072 0.00198
O3 0.00655 0.00887 -0.00238
O4 0.00007 0.00218 -0.00103
O5 -0.00279 0.00253 0.00282
O6 0.00937 0.00798 -0.00413
O7 0.01019 -0.00351 -0.00975
O8 -0.00081 -0.00187 0.00288
O9 -0.00656 0.00220 0.01260
O10 0.00122 -0.00132 -0.00046
O11 -0.00084 -0.00115 -0.00073
O12 0.00008 0.01112 -0.01401
O13 0.00726 -0.01339 0.00199
O14 0.00003 0.00026 0.00280
O15 -0.00260 -0.00017 -0.00692
O16 0.00074 -0.00095 0.00433
O17 0.00050 -0.00153 -0.00588
O18 0.00079 -0.00491 -0.00464
O19 -0.00014 0.00640 0.01168
O20 -0.00943 -0.00442 0.00764
O21 0.00501 0.00112 -0.00101
O22 0.00176 0.01090 0.01075
O23 0.00010 0.00079 0.00064
O24 -0.00811 0.01182 0.00160
O25 -0.00192 0.00108 -0.00343
O26 -0.00241 -0.00646 0.00197
O27 -0.00008 0.00312 -0.00091
O28 -0.00317 -0.00178 -0.00201
O29 -0.00044 -0.00386 0.00208
O30 0.00341 -0.00588 -0.00042
O31 -0.00928 -0.01736 -0.00025
O32 -0.00022 0.00106 0.00437
O33 0.00187 -0.00150 -0.00256
O34 -0.00142 -0.00129 0.00096
O35 0.00129 0.00009 -0.00454
O36 0.00036 -0.00137 -0.00359
O37 -0.00857 0.00262 0.01317
O38 -0.00312 0.00047 0.00633
Na1 -0.00190 0.00124 0.00094
Na2 0.00651 0.00026 -0.02646
Na3 -0.00027 0.00026 0.00234
Na4 0.00066 -0.00139 0.00093
Na5 0.00023 0.00084 0.00140
Na6 0.00109 -0.00148 0.00172
Hg1 0.00352 -0.00017 -0.00281
Hg2 -0.00104 0.00196 0.00548
Hg3 -0.00305 0.00005 -0.00177
Hg4 -0.00141 0.00183 0.00038

Na2 moved by 0.00036 0.00000 -0.01500
H1 -0.00171 0.00092 0.00133
H2 0.00179 0.00094 -0.00262
N1 -0.00701 -0.00236 -0.00679
N2 -0.00319 0.00244 0.01433
N3 -0.00055 0.02326 -0.02392
N4 -0.00122 0.00154 0.00348
N5 0.00165 -0.00451 0.00325
N6 0.00191 0.00132 -0.00153
N7 -0.00039 0.00133 -0.00361
N8 0.00093 0.00164 -0.00237
N9 -0.00053 -0.00982 -0.00776
N10 0.00376 0.00549 0.00674
N11 -0.00415 0.01208 0.01807
N12 0.00064 -0.00225 0.00502
O1 -0.00099 0.00031 0.00168
O2 -0.00058 -0.00186 0.00655
O3 0.00905 0.01669 -0.00211
O4 -0.00017 0.00274 0.00056
O5 -0.00600 -0.00040 -0.00048
O6 0.01082 0.00219 -0.01597
O7 0.01007 -0.00286 -0.00811
O8 -0.00156 -0.00135 -0.00067
O9 0.00360 -0.00256 -0.00299
O10 0.00455 -0.00217 0.00309
O11 -0.00227 -0.00143 -0.00123
O12 -0.00066 0.00095 0.00163
O13 0.00914 -0.02303 0.00447
O14 0.00030 -0.00089 0.00083
O15 0.00110 0.00109 0.00298
O16 0.00236 -0.00161 -0.00238
O17 0.00002 -0.00107 -0.00268
O18 0.00062 -0.00373 -0.00199
O19 0.00640 -0.00235 -0.00288
O20 -0.01081 -0.00194 0.01020
O21 0.00382 0.00102 -0.00131
O22 -0.00119 0.00118 0.00154
O23 0.00142 0.00013 0.00337
O24 -0.00749 0.01375 0.00288
O25 -0.00417 0.00299 -0.00531
O26 -0.00222 -0.00617 0.00242
O27 0.00017 0.00181 0.00136
O28 -0.00258 -0.00170 -0.00061
O29 -0.00096 -0.00478 0.00454
O30 0.00115 -0.00691 -0.00406
O31 -0.00725 -0.01906 -0.00579
O32 0.00262 -0.00426 -0.00651
O33 0.00058 -0.00075 0.00012
O34 -0.00101 -0.00095 0.00147
O35 0.00161 -0.00049 -0.00516
O36 0.00164 0.00366 0.00274
O37 -0.01152 0.00722 0.00717
O38 0.00275 -0.00108 -0.01000
Na1 0.00117 0.00001 -0.00135
Na2 -0.00672 -0.00009 0.02250
Na3 -0.00121 0.00044 -0.00136
Na4 -0.00040 0.00078 0.00224
Na5 0.00052 0.00043 -0.00099
Na6 0.00040 0.00222 -0.00271
Hg1 0.00111 -0.00113 0.00412
Hg2 0.00261 0.00211 -0.00430
Hg3 -0.00158 -0.00136 0.00040
Hg4 -0.00018 0.00224 -0.00154

Na3 moved by 0.01500 0.00000 0.00001
H1 -0.00103 0.00146 0.00140
H2 0.00233 0.00095 -0.00210
N1 -0.00046 -0.01027 -0.00792
N2 0.00255 0.00049 -0.00263
N3 -0.00018 0.00039 0.00542
N4 0.00568 0.00306 -0.01019
N5 -0.00568 0.00019 0.00927
N6 -0.00809 0.00024 -0.00837
N7 0.00018 0.00079 -0.00105
N8 0.00164 0.00983 0.00466
N9 -0.00041 -0.00265 -0.00519
N10 -0.00038 -0.00112 -0.00374
N11 -0.00149 0.00671 0.00637
N12 0.00160 -0.00120 0.00404
O1 0.00103 0.00129 0.00305
O2 -0.00183 -0.00193 0.00477
O3 0.00729 0.01232 -0.00207
O4 0.00226 0.00106 0.00131
O5 -0.00385 0.00069 0.00128
O6 0.01023 0.00522 -0.01020
O7 0.01442 -0.00246 -0.01191
O8 -0.00191 -0.00152 0.00078
O9 -0.00187 -0.00008 0.00512
O10 -0.00052 0.00259 0.00160
O11 -0.00608 -0.00381 0.00021
O12 0.00472 0.00944 -0.00547
O13 0.00689 -0.01457 0.00095
O14 0.00015 0.00024 0.00819
O15 0.00158 0.00338 0.00175
O16 0.00086 -0.00087 0.00080
O17 0.00096 -0.00451 -0.00879
O18 -0.00016 -0.00399 -0.00294
O19 0.00358 0.00229 0.00458
O20 -0.01047 -0.00347 0.00966
O21 0.00316 0.00119 -0.00091
O22 0.00065 0.00614 0.00621
O23 0.00769 0.00226 0.00512
O24 -0.00286 0.01533 -0.00184
O25 -0.00409 0.00215 -0.00524
O26 -0.00147 -0.00763 0.00134
O27 0.00000 0.00260 0.00044
O28 0.00383 -0.00115 0.00168
O29 -0.00176 -0.00759 0.00398
O30 0.00191 -0.00641 -0.00207
O31 -0.00791 -0.01794 -0.00292
O32 0.00148 -0.00147 -0.00081
O33 -0.00064 -0.00094 -0.00135
O34 -0.00134 -0.00106 0.00128
O35 0.00718 -0.00709 -0.01022
O36 0.01073 0.00014 -0.00779
O37 -0.00721 0.00533 0.00607
O38 -0.00048 -0.00014 -0.00189
Na1 -0.00215 0.00065 0.00022
Na2 -0.00024 -0.00074 -0.00112
Na3 -0.04381 0.00160 0.01549
Na4 -0.00130 0.00037 0.00191
Na5 0.00089 0.00045 0.00065
Na6 0.00092 -0.00029 -0.00103
Hg1 0.00406 -0.00096 -0.00046
Hg2 0.01232 0.00170 0.00193
Hg3 -0.00129 0.00022 -0.00134
Hg4 -0.00181 0.00310 0.00005

Na3 moved by -0.01500 0.00000 -0.00001
H1 -0.00288 0.00047 0.00287
H2 0.00157 0.00098 -0.00216
N1 -0.00537 0.01109 0.00686
N2 0.00083 0.00136 -0.00237
N3 0.00281 0.01360 -0.01794
N4 -0.00908 -0.00131 0.01517
N5 0.00832 -0.00680 -0.00001
N6 0.01391 0.00074 0.00939
N7 -0.00154 0.00201 0.00066
N8 -0.00025 -0.00700 -0.00419
N9 -0.00220 -0.00386 -0.00405
N10 0.00165 -0.00090 -0.00312
N11 -0.00117 0.00731 0.00613
N12 -0.00286 -0.00083 0.00282
O1 -0.00303 0.00093 -0.00215
O2 0.00130 -0.00065 0.00373
O3 0.00830 0.01326 -0.00241
O4 -0.00220 0.00405 -0.00158
O5 -0.00497 0.00144 0.00105
O6 0.00994 0.00495 -0.00983
O7 0.00582 -0.00390 -0.00597
O8 -0.00047 -0.00169 0.00141
O9 -0.00104 -0.00033 0.00459
O10 0.00626 -0.00605 0.00100
O11 0.00299 0.00126 -0.00217
O12 -0.00573 0.00255 -0.00742
O13 0.00967 -0.02185 0.00508
O14 0.00018 -0.00087 -0.00459
O15 -0.00312 -0.00249 -0.00580
O16 0.00226 -0.00171 0.00117
O17 -0.00046 0.00192 0.00024
O18 0.00156 -0.00464 -0.00371
O19 0.00252 0.00179 0.00417
O20 -0.00980 -0.00290 0.00821
O21 0.00566 0.00094 -0.00142
O22 -0.00010 0.00591 0.00616
O23 -0.00623 -0.00152 -0.00104
O24 -0.01279 0.01031 0.00630
O25 -0.00201 0.00194 -0.00351
O26 -0.00313 -0.00495 0.00304
O27 0.00009 0.00235 0.00000
O28 -0.00959 -0.00239 -0.00426
O29 0.00036 -0.00105 0.00263
O30 0.00270 -0.00621 -0.00231
O31 -0.00865 -0.01849 -0.00309
O32 0.00089 -0.00174 -0.00139
O33 0.00309 -0.00132 -0.00109
O34 -0.00108 -0.00118 0.00117
O35 -0.00389 0.00638 -0.00007
O36 -0.00943 0.00250 0.00767
O37 -0.01298 0.00483 0.01399
O38 0.00015 -0.00051 -0.00172
Na1 0.00139 0.00061 -0.00066
Na2 -0.00002 0.00013 -0.00206
Na3 0.04318 -0.00086 -0.01434
Na4 0.00156 -0.00097 0.00129
Na5 -0.00012 0.00081 -0.00024
Na6 0.00058 0.00100 0.00005
Hg1 0.00056 -0.00034 0.00178
Hg2 -0.01079 0.00241 -0.00077
Hg3 -0.00336 -0.00152 0.00000
Hg4 0.00021 0.00098 -0.00125

Na3 moved by 0.00000 0.01500 0.00000
H1 -0.00095 0.00156 0.00202
H2 0.00183 0.00085 -0.00227
N1 -0.00624 0.00521 0.00333
N2 0.00122 0.00122 -0.00260
N3 0.00059 0.00375 -0.00661
N4 -0.00589 -0.00125 0.00864
N5 0.00464 0.01374 -0.00384
N6 0.00355 0.01978 -0.01575
N7 -0.00067 0.00119 -0.00130
N8 0.00234 0.01134 0.00716
N9 -0.00061 -0.00359 -0.00528
N10 0.00185 -0.00213 -0.00445
N11 -0.00073 0.00758 0.00570
N12 0.00011 -0.00086 0.00310
O1 -0.00089 -0.00742 0.00658
O2 -0.00035 -0.00075 0.00481
O3 0.00772 0.01276 -0.00204
O4 -0.00066 0.00008 -0.00117
O5 -0.00527 0.00179 0.00131
O6 0.00985 0.00476 -0.00952
O7 0.01042 -0.00866 -0.00658
O8 -0.00119 -0.00191 0.00159
O9 -0.00139 -0.00033 0.00479
O10 0.00351 -0.00288 0.00160
O11 0.00202 0.00208 -0.00227
O12 0.00110 0.00794 -0.00531
O13 0.00794 -0.01529 0.00261
O14 0.00079 -0.00093 -0.00174
O15 -0.00098 -0.00024 -0.00307
O16 0.00175 -0.00172 0.00098
O17 0.00129 -0.00448 -0.00861
O18 0.00104 -0.00394 -0.00303
O19 0.00312 0.00253 0.00476
O20 -0.01066 -0.00295 0.00948
O21 0.00393 0.00052 -0.00113
O22 0.00027 0.00574 0.00651
O23 0.00451 0.00374 0.00546
O24 -0.00349 0.02148 -0.00554
O25 -0.00324 0.00166 -0.00448
O26 -0.00530 -0.01365 0.00569
O27 -0.00046 0.00261 0.00014
O28 -0.00464 0.00021 -0.00151
O29 -0.00130 -0.00697 0.00340
O30 0.00203 -0.00582 -0.00188
O31 -0.00857 -0.01871 -0.00299
O32 0.00098 -0.00093 0.00028
O33 0.00019 -0.00099 -0.00111
O34 -0.00054 -0.00069 0.00210
O35 -0.00393 0.00473 -0.00026
O36 -0.00073 0.00147 0.00110
O37 -0.01036 0.00563 0.00959
O38 -0.00006 -0.00043 -0.00168
Na1 -0.00028 -0.00150 -0.00027
Na2 -0.00027 -0.00042 -0.00169
Na3 0.00025 -0.04484 0.00729
Na4 0.00037 0.00138 0.00343
Na5 0.00059 0.00309 0.00076
Na6 0.00139 0.00149 -0.00084
Hg1 0.00169 -0.00058 0.00086
Hg2 -0.00033 -0.00148 -0.00061
Hg3 0.00038 -0.00082 -0.00305
Hg4 -0.00325 0.00521 -0.00259

Na3 moved by 0.00000 -0.01500 0.00000
H1 -0.00295 0.00037 0.00224
H2 0.00208 0.00107 -0.00200
N1 0.00044 -0.00446 -0.00445
N2 0.00216 0.00063 -0.00240
N3 0.00208 0.01017 -0.00580
N4 0.00249 0.00306 -0.00357
N5 -0.00180 -0.02015 0.01282
N6 0.00223 -0.01911 0.01707
N7 -0.00070 0.00168 0.00084
N8 -0.00094 -0.00852 -0.00663
N9 -0.00201 -0.00292 -0.00396
N10 -0.00057 0.00010 -0.00242
N11 -0.00191 0.00644 0.00680
N12 -0.00139 -0.00115 0.00375
O1 -0.00113 0.00968 -0.00572
O2 -0.00017 -0.00185 0.00374
O3 0.00786 0.01282 -0.00244
O4 0.00067 0.00494 0.00081
O5 -0.00355 0.00034 0.00103
O6 0.01032 0.00540 -0.01050
O7 0.00980 0.00224 -0.01120
O8 -0.00118 -0.00131 0.00061
O9 -0.00152 -0.00007 0.00491
O10 0.00221 -0.00054 0.00101
O11 -0.00513 -0.00464 0.00030
O12 -0.00163 0.00415 -0.00707
O13 0.00861 -0.02110 0.00340
O14 -0.00047 0.00029 0.00532
O15 -0.00052 0.00118 -0.00092
O16 0.00136 -0.00086 0.00099
O17 -0.00076 0.00191 0.00006
O18 0.00037 -0.00471 -0.00360
O19 0.00299 0.00156 0.00400
O20 -0.00960 -0.00342 0.00839
O21 0.00490 0.00161 -0.00120
O22 0.00028 0.00631 0.00587
O23 -0.00335 -0.00350 -0.00130
O24 -0.01183 0.00488 0.00935
O25 -0.00285 0.00242 -0.00426
O26 0.00064 0.00106 -0.00126
O27 0.00055 0.00230 0.00032
O28 -0.00102 -0.00397 -0.00082
O29 -0.00010 -0.00163 0.00319
O30 0.00259 -0.00681 -0.00250
O31 -0.00799 -0.01773 -0.00302
O32 0.00139 -0.00228 -0.00247
O33 0.00223 -0.00124 -0.00134
O34 -0.00190 -0.00155 0.00035
O35 0.00705 -0.00512 -0.00967
O36 0.00269 0.00076 -0.00194
O37 -0.00980 0.00453 0.01042
O38 -0.00026 -0.00021 -0.00194
Na1 -0.00048 0.00276 -0.00016
Na2 0.00002 -0.00019 -0.00149
Na3 -0.00217 0.04577 -0.00616
Na4 -0.00012 -0.00197 -0.00028
Na5 0.00014 -0.00182 -0.00034
Na6 0.00010 -0.00079 -0.00014
Hg1 0.00293 -0.00072 0.00047
Hg2 0.00194 0.00553 0.00179
Hg3 -0.00499 -0.00050 0.00172
Hg4 0.00167 -0.00114 0.00142

Na3 moved by -0.00036 0.00000 0.01500
H1 -0.00116 0.00059 -0.00002
H2 0.00193 0.00075 -0.00179
N1 -0.00781 0.00777 0.00336
N2 0.00207 0.00036 0.00087
N3 0.00442 0.00129 0.00254
N4 -0.00942 -0.00085 0.01685
N5 0.00722 -0.01304 0.00166
N6 -0.00660 -0.01281 0.00018
N7 -0.00021 0.00098 -0.00417
N8 0.00155 0.01189 0.00414
N9 -0.00426 -0.00269 -0.00189
N10 0.00037 0.00074 -0.00040
N11 -0.00200 0.00858 0.00982
N12 -0.00078 -0.00100 0.00363
O1 0.00169 0.00433 -0.00147
O2 -0.00015 -0.00189 0.00698
O3 0.00867 0.01327 -0.00312
O4 0.00089 0.00026 0.00145
O5 -0.00405 0.00083 0.00028
O6 0.01072 0.00512 -0.01186
O7 0.00668 -0.00101 -0.00447
O8 -0.00097 -0.00206 0.00047
O9 -0.00092 -0.00037 0.00290
O10 0.00610 -0.00581 0.00212
O11 0.00281 0.00233 -0.00237
O12 0.00145 0.00840 -0.00371
O13 0.00716 -0.01497 0.00205
O14 0.00039 -0.00145 -0.00410
O15 0.00006 -0.00069 -0.00369
O16 0.00108 -0.00108 -0.00015
O17 0.00034 -0.00395 -0.00773
O18 0.00026 -0.00342 -0.00206
O19 0.00243 0.00144 0.00267
O20 -0.00821 -0.00302 0.00680
O21 0.00452 0.00069 -0.00120
O22 0.00078 0.00504 0.00350
O23 0.00233 0.00116 0.00630
O24 -0.01231 0.00717 0.01192
O25 -0.00324 0.00210 -0.00436
O26 -0.00285 -0.00281 0.00119
O27 0.00013 0.00163 0.00139
O28 0.00149 -0.00071 0.00519
O29 -0.00171 -0.00875 0.00559
O30 0.00322 -0.00738 -0.00384
O31 -0.00831 -0.01891 -0.00414
O32 0.00140 -0.00256 -0.00335
O33 0.00135 -0.00075 0.00218
O34 -0.00177 -0.00147 -0.00136
O35 -0.00436 0.00567 -0.00030
O36 -0.00600 0.00296 0.00667
O37 -0.01060 0.00548 0.00847
O38 -0.00065 0.00048 -0.00388
Na1 0.00040 0.00053 0.00587
Na2 0.00004 -0.00083 0.00025
Na3 0.01510 0.00701 -0.05580
Na4 0.00086 0.00206 0.00381
Na5 0.00039 0.00015 -0.00200
Na6 0.00020 0.00072 0.00084
Hg1 0.00107 0.00000 0.00537
Hg2 0.00070 0.00153 -0.00788
Hg3 -0.00388 -0.00200 0.00018
Hg4 -0.00003 0.00294 0.00363

Na3 moved by 0.00036 0.00000 -0.01500
H1 -0.00275 0.00133 0.00428
H2 0.00198 0.00117 -0.00247
N1 0.00191 -0.00696 -0.00451
N2 0.00131 0.00149 -0.00587
N3 -0.00193 0.01274 -0.01501
N4 0.00615 0.00263 -0.01188
N5 -0.00460 0.00650 0.00760
N6 0.01231 0.01362 0.00082
N7 -0.00115 0.00186 0.00369
N8 -0.00016 -0.00902 -0.00368
N9 0.00162 -0.00383 -0.00734
N10 0.00091 -0.00275 -0.00646
N11 -0.00065 0.00543 0.00267
N12 -0.00050 -0.00103 0.00325
O1 -0.00367 -0.00209 0.00237
O2 -0.00037 -0.00070 0.00158
O3 0.00693 0.01232 -0.00136
O4 -0.00080 0.00484 -0.00176
O5 -0.00478 0.00131 0.00205
O6 0.00945 0.00504 -0.00817
O7 0.01360 -0.00534 -0.01342
O8 -0.00141 -0.00114 0.00172
O9 -0.00198 -0.00003 0.00680
O10 -0.00034 0.00235 0.00050
O11 -0.00593 -0.00490 0.00040
O12 -0.00235 0.00361 -0.00897
O13 0.00940 -0.02145 0.00395
O14 -0.00008 0.00081 0.00768
O15 -0.00154 0.00160 -0.00031
O16 0.00203 -0.00150 0.00212
O17 0.00017 0.00137 -0.00080
O18 0.00115 -0.00522 -0.00456
O19 0.00366 0.00264 0.00608
O20 -0.01205 -0.00335 0.01106
O21 0.00430 0.00145 -0.00113
O22 -0.00023 0.00701 0.00888
O23 -0.00078 -0.00025 -0.00226
O24 -0.00310 0.01897 -0.00772
O25 -0.00286 0.00199 -0.00439
O26 -0.00175 -0.00978 0.00319
O27 -0.00004 0.00329 -0.00093
O28 -0.00709 -0.00311 -0.00743
O29 0.00031 0.00008 0.00105
O30 0.00140 -0.00525 -0.00054
O31 -0.00825 -0.01752 -0.00188
O32 0.00097 -0.00066 0.00115
O33 0.00109 -0.00149 -0.00463
O34 -0.00067 -0.00076 0.00381
O35 0.00786 -0.00644 -0.00990
O36 0.00750 -0.00048 -0.00724
O37 -0.00950 0.00466 0.01152
O38 0.00033 -0.00112 0.00027
Na1 -0.00113 0.00073 -0.00619
Na2 -0.00029 0.00022 -0.00344
Na3 -0.01684 -0.00635 0.05709
Na4 -0.00061 -0.00270 -0.00064
Na5 0.00037 0.00111 0.00242
Na6 0.00129 -0.00001 -0.00183
Hg1 0.00356 -0.00131 -0.00405
Hg2 0.00090 0.00254 0.00908
Hg3 -0.00075 0.00069 -0.00149
Hg4 -0.00156 0.00113 -0.00483

Hg1 moved by 0.01500 0.00000 0.00001
H1 -0.00222 0.00100 0.00228
H2 -0.00568 -0.00013 -0.00569
N1 -0.00375 0.00087 -0.00184
N2 -0.00867 0.00153 -0.00198
N3 0.00089 0.00797 -0.00408
N4 -0.02853 -0.01538 -0.03330
N5 0.00381 -0.00497 0.00339
N6 0.00496 0.00137 0.00048
N7 -0.00077 0.00274 -0.00186
N8 0.00041 0.00140 0.00189
N9 0.03131 -0.00270 -0.03032
N10 0.01125 -0.01217 -0.00663
N11 0.00699 0.01981 0.00508
N12 -0.02491 -0.02974 0.03886
O1 -0.00264 0.00080 0.00049
O2 -0.00047 -0.00219 0.00508
O3 0.01552 0.00668 -0.00535
O4 -0.00007 0.00216 -0.00080
O5 -0.00655 -0.00175 0.00154
O6 0.00448 0.00128 -0.00595
O7 0.00824 -0.00263 -0.00826
O8 0.05013 -0.00033 0.01797
O9 0.00220 -0.00149 0.00213
O10 0.00342 -0.00180 0.00153
O11 0.01257 0.00715 0.00414
O12 -0.00036 0.00581 -0.00704
O13 0.00870 -0.01802 0.00287
O14 0.02143 0.00760 0.00598
O15 -0.00085 0.00003 -0.00094
O16 0.00836 -0.00190 0.00242
O17 -0.00004 -0.00155 -0.00523
O18 0.00306 -0.00412 -0.00429
O19 0.00086 0.00416 0.00444
O20 -0.02598 -0.00401 0.01989
O21 0.02086 0.00855 -0.00773
O22 -0.00196 0.00275 0.00411
O23 -0.00036 0.00042 0.00128
O24 -0.00879 0.01420 0.00289
O25 -0.00641 0.01205 -0.01751
O26 -0.00281 -0.00599 0.00250
O27 0.00115 0.00168 0.00134
O28 -0.00473 -0.00205 -0.00186
O29 -0.00039 -0.00416 0.00249
O30 0.00390 0.00031 0.00117
O31 -0.01387 -0.02535 -0.00477
O32 0.00027 0.00035 0.00116
O33 0.00166 0.00087 -0.00169
O34 0.01935 -0.00148 0.03968
O35 0.00179 0.00059 0.01111
O36 0.00098 0.00087 0.00019
O37 -0.01200 0.00388 0.00790
O38 0.00275 -0.00092 -0.00007
Na1 0.00388 0.00072 0.00149
Na2 0.00301 0.00305 -0.00031
Na3 0.00101 -0.00027 -0.00071
Na4 0.00692 0.00101 0.00104
Na5 0.00045 0.00003 0.00186
Na6 0.00178 -0.00235 -0.00205
Hg1 -0.10163 0.01939 -0.04279
Hg2 -0.00167 0.00129 -0.00162
Hg3 -0.00588 -0.00687 -0.00175
Hg4 0.00362 0.00996 0.00576

Hg1 moved by -0.01500 0.00000 -0.00001
H1 -0.00168 0.00092 0.00199
H2 0.00956 0.00204 0.00149
N1 -0.00204 0.00000 0.00072
N2 0.01180 0.00044 -0.00297
N3 0.00172 0.00607 -0.00835
N4 0.02547 0.01736 0.03854
N5 -0.00119 -0.00153 0.00585
N6 0.00081 -0.00050 0.00060
N7 -0.00059 0.00012 0.00138
N8 0.00096 0.00146 -0.00143
N9 -0.03327 -0.00378 0.02052
N10 -0.00958 0.01028 -0.00024
N11 -0.00975 -0.00606 0.00739
N12 0.02380 0.02784 -0.03215
O1 0.00063 0.00145 0.00039
O2 -0.00006 -0.00041 0.00347
O3 0.00069 0.01867 0.00029
O4 -0.00002 0.00276 0.00034
O5 -0.00242 0.00408 0.00080
O6 0.01573 0.00895 -0.01411
O7 0.01203 -0.00375 -0.00961
O8 -0.05059 -0.00383 -0.01327
O9 -0.00502 0.00106 0.00750
O10 0.00234 -0.00169 0.00109
O11 -0.01581 -0.00980 -0.00615
O12 -0.00017 0.00625 -0.00536
O13 0.00787 -0.01843 0.00314
O14 -0.02165 -0.00821 -0.00169
O15 -0.00066 0.00088 -0.00306
O16 -0.00514 -0.00079 -0.00048
O17 0.00055 -0.00105 -0.00331
O18 -0.00164 -0.00451 -0.00233
O19 0.00510 -0.00014 0.00424
O20 0.00560 -0.00236 -0.00191
O21 -0.01211 -0.00644 0.00542
O22 0.00250 0.00938 0.00832
O23 0.00188 0.00049 0.00274
O24 -0.00681 0.01138 0.00159
O25 0.00035 -0.00808 0.00892
O26 -0.00181 -0.00664 0.00189
O27 -0.00105 0.00324 -0.00087
O28 -0.00102 -0.00143 -0.00076
O29 -0.00102 -0.00449 0.00413
O30 0.00121 -0.01260 -0.00587
O31 -0.00276 -0.01096 -0.00124
O32 0.00203 -0.00354 -0.00330
O33 0.00078 -0.00313 -0.00074
O34 -0.02141 -0.00088 -0.03810
O35 0.00109 -0.00102 -0.02090
O36 0.00102 0.00139 -0.00105
O37 -0.00816 0.00626 0.01208
O38 -0.00303 0.00026 -0.00352
Na1 -0.00459 0.00057 -0.00193
Na2 -0.00325 -0.00363 -0.00286
Na3 -0.00250 0.00098 0.00170
Na4 -0.00672 -0.00163 0.00219
Na5 0.00030 0.00124 -0.00147
Na6 -0.00030 0.00302 0.00104
Hg1 0.10258 -0.02009 0.04306
Hg2 0.00325 0.00280 0.00280
Hg3 0.00127 0.00560 0.00040
Hg4 -0.00510 -0.00587 -0.00699

Hg1 moved by 0.00000 0.01500 0.00000
H1 -0.00197 0.00098 0.00242
H2 -0.00200 -0.00096 -0.00415
N1 -0.00367 0.00093 -0.00101
N2 -0.02581 0.02532 -0.00544
N3 0.00053 0.00644 -0.00292
N4 -0.00342 0.00047 0.01223
N5 -0.00021 -0.00036 0.00513
N6 0.00291 -0.00015 0.00091
N7 -0.00059 0.00079 0.00060
N8 0.00062 0.00174 0.00140
N9 -0.00083 -0.04282 -0.01528
N10 -0.04291 0.01388 0.00875
N11 0.00021 0.01290 0.00839
N12 -0.00507 0.01140 -0.01460
O1 -0.00110 0.00142 0.00012
O2 -0.00034 -0.00066 0.00358
O3 0.00669 0.03116 0.00142
O4 -0.00016 0.00163 -0.00090
O5 0.01274 0.01335 -0.00276
O6 0.01079 0.00299 -0.00932
O7 0.01115 -0.00391 -0.00925
O8 -0.00770 -0.00034 -0.00009
O9 0.00603 -0.00466 0.00096
O10 0.00344 -0.00220 0.00137
O11 -0.00143 -0.00084 -0.00405
O12 0.00044 0.00698 -0.00752
O13 0.00794 -0.01880 0.00217
O14 -0.00131 0.00084 0.00093
O15 -0.00046 0.00018 -0.00152
O16 0.01520 -0.00389 0.00183
O17 0.00042 -0.00255 -0.00542
O18 0.00132 -0.00380 -0.00369
O19 0.01411 0.00124 0.00592
O20 -0.01045 0.00503 0.01240
O21 0.00219 -0.00062 0.00262
O22 0.00043 0.00400 0.00459
O23 0.00066 0.00066 0.00171
O24 -0.00686 0.01114 0.00114
O25 0.00070 -0.00273 -0.00060
O26 -0.00194 -0.00760 0.00232
O27 0.00007 0.00322 -0.00025
O28 -0.00277 -0.00148 -0.00138
O29 -0.00076 -0.00453 0.00328
O30 -0.00172 0.01176 0.00496
O31 -0.01137 -0.02028 -0.00437
O32 0.00847 -0.01165 -0.01362
O33 0.00131 -0.00297 -0.00050
O34 0.00038 0.00729 -0.00888
O35 0.00337 0.00024 -0.00967
O36 0.00121 0.00091 -0.00044
O37 -0.00862 0.00533 0.00843
O38 0.00358 -0.00849 0.00547
Na1 -0.00038 -0.00039 -0.00320
Na2 -0.00138 0.00335 -0.00113
Na3 -0.00105 0.00041 0.00114
Na4 -0.00206 -0.00187 0.00084
Na5 0.00022 0.00115 -0.00093
Na6 -0.00011 0.00021 0.00081
Hg1 0.02223 -0.05715 0.01235
Hg2 0.00099 0.00252 0.00222
Hg3 0.00393 0.00885 0.00080
Hg4 0.00419 0.00495 0.00970

Hg1 moved by 0.00000 -0.01500 0.00000
H1 -0.00194 0.00095 0.00185
H2 0.00585 0.00277 -0.00005
N1 -0.00211 -0.00011 -0.00013
N2 0.02967 -0.02397 0.00048
N3 0.00213 0.00750 -0.00953
N4 -0.00021 0.00119 -0.00750
N5 0.00280 -0.00614 0.00413
N6 0.00290 0.00105 0.00018
N7 -0.00079 0.00210 -0.00102
N8 0.00075 0.00110 -0.00102
N9 -0.00195 0.03604 0.00606
N10 0.04340 -0.01565 -0.01550
N11 -0.00286 0.00115 0.00410
N12 0.00430 -0.01309 0.02118
O1 -0.00092 0.00081 0.00076
O2 -0.00018 -0.00193 0.00494
O3 0.00903 -0.00547 -0.00597
O4 0.00007 0.00331 0.00046
O5 -0.02166 -0.00972 0.00492
O6 0.00936 0.00714 -0.01070
O7 0.00913 -0.00246 -0.00863
O8 0.00525 -0.00303 0.00254
O9 -0.00906 0.00431 0.00879
O10 0.00230 -0.00127 0.00126
O11 -0.00159 -0.00159 0.00211
O12 -0.00098 0.00511 -0.00489
O13 0.00860 -0.01759 0.00383
O14 0.00177 -0.00137 0.00273
O15 -0.00106 0.00074 -0.00246
O16 -0.01245 0.00058 0.00005
O17 0.00009 -0.00004 -0.00307
O18 0.00012 -0.00485 -0.00298
O19 -0.00781 0.00285 0.00287
O20 -0.00981 -0.01134 0.00550
O21 0.00642 0.00258 -0.00490
O22 0.00011 0.00801 0.00779
O23 0.00084 0.00024 0.00230
O24 -0.00871 0.01443 0.00332
O25 -0.00679 0.00670 -0.00794
O26 -0.00266 -0.00502 0.00205
O27 0.00003 0.00169 0.00070
O28 -0.00302 -0.00201 -0.00127
O29 -0.00064 -0.00413 0.00337
O30 0.00646 -0.02418 -0.00937
O31 -0.00517 -0.01618 -0.00163
O32 -0.00597 0.00835 0.01132
O33 0.00113 0.00073 -0.00196
O34 -0.00286 -0.00985 0.01138
O35 -0.00043 -0.00065 0.00009
O36 0.00078 0.00138 -0.00042
O37 -0.01155 0.00486 0.01158
O38 -0.00397 0.00791 -0.00917
Na1 -0.00035 0.00159 0.00274
Na2 0.00115 -0.00397 -0.00203
Na3 -0.00043 0.00027 -0.00016
Na4 0.00230 0.00128 0.00235
Na5 0.00053 0.00013 0.00133
Na6 0.00163 0.00053 -0.00184
Hg1 -0.01723 0.05545 -0.01091
Hg2 0.00057 0.00151 -0.00104
Hg3 -0.00855 -0.01012 -0.00191
Hg4 -0.00577 -0.00061 -0.01108

Hg1 moved by -0.00036 0.00000 0.01500
H1 -0.00342 0.00135 0.00467
H2 0.00365 -0.00297 0.01610
N1 -0.00080 0.00132 0.00306
N2 -0.00323 0.00611 -0.01423
N3 0.00155 0.00847 -0.00468
N4 0.00435 0.01214 0.04081
N5 -0.00133 -0.00382 0.00771
N6 0.00868 -0.00030 0.00775
N7 -0.00318 0.00470 0.01661
N8 -0.00036 0.00076 0.00764
N9 -0.01887 -0.01407 0.00351
N10 -0.00184 -0.00478 -0.01193
N11 0.00164 0.00607 -0.00235
N12 0.00883 -0.01920 0.03250
O1 -0.00324 0.00226 -0.00347
O2 0.00012 0.00057 -0.00679
O3 0.00446 0.01965 0.00545
O4 0.00003 0.00153 -0.00314
O5 -0.00222 -0.00453 0.00387
O6 0.00737 0.00437 -0.00501
O7 0.01177 -0.00339 -0.01187
O8 0.04007 -0.00994 0.02801
O9 -0.00335 -0.00088 0.01079
O10 0.00177 -0.00162 -0.00042
O11 -0.00650 -0.00911 -0.00770
O12 -0.00031 0.00492 -0.00760
O13 0.00816 -0.01906 0.00279
O14 -0.02582 -0.00385 0.00498
O15 -0.00234 0.00013 -0.00422
O16 0.00549 -0.00196 0.00549
O17 -0.00053 -0.00211 -0.00848
O18 0.00472 -0.00733 -0.01295
O19 0.00492 0.00541 0.00900
O20 -0.00572 -0.00036 0.00365
O21 0.00604 0.00797 -0.00530
O22 -0.00201 0.00743 0.01254
O23 -0.00252 0.00112 -0.00330
O24 -0.00710 0.01214 0.00132
O25 -0.01015 0.00694 -0.01396
O26 -0.00128 -0.00500 0.00112
O27 0.00107 0.00375 -0.00469
O28 -0.00671 -0.00267 -0.00630
O29 0.00045 -0.00354 -0.00032
O30 0.00074 -0.00538 0.00305
O31 -0.00899 -0.01855 0.00090
O32 0.00035 0.00146 0.00423
O33 0.00145 -0.00117 -0.00569
O34 0.01889 -0.01149 0.07159
O35 0.00406 0.00087 -0.01996
O36 0.00064 0.00058 -0.00300
O37 -0.00891 0.00402 0.00949
O38 0.00306 -0.00251 0.00665
Na1 0.00272 -0.00362 0.00155
Na2 -0.00077 -0.00061 -0.00510
Na3 -0.00192 0.00057 0.00521
Na4 -0.00079 -0.00233 0.00049
Na5 0.00072 0.00099 0.00474
Na6 0.00006 0.00279 0.00037
Hg1 -0.03729 0.01091 -0.17949
Hg2 0.00284 0.00109 0.01078
Hg3 -0.00331 -0.00187 -0.00328
Hg4 0.01411 0.02560 0.00679

Hg1 moved by 0.00036 0.00000 -0.01500
H1 -0.00050 0.00057 -0.00039
H2 -0.00010 0.00490 -0.02099
N1 -0.00494 -0.00045 -0.00413
N2 0.00642 -0.00417 0.00920
N3 0.00112 0.00557 -0.00786
N4 -0.00810 -0.01024 -0.03542
N5 0.00395 -0.00270 0.00153
N6 -0.00291 0.00113 -0.00663
N7 0.00183 -0.00191 -0.01708
N8 0.00172 0.00210 -0.00716
N9 0.01647 0.00763 -0.01273
N10 0.00343 0.00269 0.00499
N11 -0.00428 0.00799 0.01484
N12 -0.00960 0.01703 -0.02542
O1 0.00123 0.00002 0.00432
O2 -0.00065 -0.00315 0.01534
O3 0.01167 0.00574 -0.01015
O4 -0.00012 0.00337 0.00267
O5 -0.00676 0.00669 -0.00147
O6 0.01278 0.00577 -0.01500
O7 0.00849 -0.00298 -0.00601
O8 -0.04046 0.00596 -0.02492
O9 0.00048 0.00046 -0.00111
O10 0.00397 -0.00186 0.00303
O11 0.00344 0.00655 0.00575
O12 -0.00025 0.00711 -0.00475
O13 0.00839 -0.01739 0.00324
O14 0.02487 0.00353 -0.00052
O15 0.00081 0.00078 0.00018
O16 -0.00230 -0.00069 -0.00351
O17 0.00105 -0.00051 -0.00009
O18 -0.00334 -0.00129 0.00639
O19 0.00113 -0.00131 -0.00028
O20 -0.01451 -0.00600 0.01416
O21 0.00269 -0.00583 0.00303
O22 0.00256 0.00462 -0.00017
O23 0.00403 -0.00020 0.00729
O24 -0.00849 0.01345 0.00316
O25 0.00398 -0.00286 0.00522
O26 -0.00333 -0.00762 0.00327
O27 -0.00099 0.00119 0.00515
O28 0.00096 -0.00080 0.00367
O29 -0.00185 -0.00510 0.00692
O30 0.00407 -0.00724 -0.00742
O31 -0.00757 -0.01791 -0.00693
O32 0.00195 -0.00463 -0.00631
O33 0.00099 -0.00106 0.00325
O34 -0.02416 0.00933 -0.07506
O35 -0.00112 -0.00127 0.01025
O36 0.00134 0.00167 0.00211
O37 -0.01126 0.00613 0.01055
O38 -0.00334 0.00186 -0.01019
Na1 -0.00351 0.00490 -0.00196
Na2 0.00051 0.00000 0.00190
Na3 0.00042 0.00014 -0.00422
Na4 0.00102 0.00171 0.00268
Na5 0.00004 0.00026 -0.00432
Na6 0.00144 -0.00209 -0.00134
Hg1 0.04359 -0.01142 0.18519
Hg2 -0.00124 0.00301 -0.00957
Hg3 -0.00133 0.00054 0.00188
Hg4 -0.01586 -0.02172 -0.00808

Hg2 moved by 0.01500 0.00000 0.00001
H1 0.00361 -0.01342 0.00164
H2 0.00267 0.00116 -0.00371
N1 -0.00635 0.03220 0.02422
N2 0.00132 0.00105 -0.00064
N3 0.00922 0.02438 -0.04170
N4 0.01209 0.00981 0.01145
N5 0.01102 -0.00603 -0.00257
N6 0.00652 0.00061 0.00372
N7 0.00155 0.00219 -0.01891
N8 0.00145 -0.00211 -0.00835
N9 -0.00327 -0.00561 -0.00396
N10 0.00328 0.00012 -0.00163
N11 -0.00098 0.00765 0.00618
N12 -0.00906 -0.00293 0.00512
O1 -0.00203 0.00119 -0.00093
O2 0.00155 -0.02315 0.01814
O3 0.00925 0.01430 -0.00233
O4 -0.00250 0.00530 0.00230
O5 -0.00584 0.00174 0.00070
O6 0.00993 0.00478 -0.00971
O7 0.00307 -0.00336 -0.00413
O8 0.00103 -0.00006 -0.00020
O9 -0.00063 -0.00055 0.00331
O10 0.00994 -0.01070 -0.00023
O11 -0.00381 -0.00342 0.00475
O12 0.01239 -0.00970 0.00025
O13 0.01163 -0.02488 0.00864
O14 -0.00385 -0.00344 -0.00473
O15 -0.00482 -0.00800 -0.01216
O16 0.00251 -0.00191 0.00092
O17 -0.00040 0.00036 0.00111
O18 0.00157 -0.00257 0.00172
O19 0.00129 0.00100 0.00327
O20 -0.00935 -0.00234 0.00769
O21 0.00905 0.00305 -0.00312
O22 -0.00035 0.00564 0.00600
O23 -0.00123 0.00164 0.00001
O24 -0.01431 0.01534 0.00263
O25 0.00003 0.00257 -0.00355
O26 -0.00569 -0.00743 0.00476
O27 -0.00150 -0.00316 0.00717
O28 -0.00585 -0.00236 -0.00155
O29 -0.00249 -0.00359 0.00667
O30 0.00309 -0.00553 -0.00208
O31 -0.00915 -0.01883 -0.00315
O32 0.00080 -0.00213 -0.00217
O33 0.01220 -0.01682 -0.00510
O34 -0.00195 -0.00139 0.00203
O35 -0.00283 -0.00156 -0.00698
O36 0.01559 -0.01391 -0.00140
O37 -0.01678 0.00390 0.02365
O38 0.00059 0.00002 -0.00362
Na1 0.00254 0.00000 0.00057
Na2 -0.00004 0.00103 -0.00342
Na3 0.01084 -0.00080 0.00067
Na4 0.00252 -0.00262 0.00103
Na5 -0.00374 0.00325 -0.00117
Na6 -0.00028 0.00283 0.00025
Hg1 -0.00014 -0.00045 0.00264
Hg2 -0.05855 0.06182 -0.02305
Hg3 0.00209 -0.00562 0.01448
Hg4 0.00157 0.00144 -0.00143

Hg2 moved by -0.01500 0.00000 -0.00001
H1 -0.00749 0.01571 0.00254
H2 0.00128 0.00077 -0.00060
N1 0.00043 -0.03089 -0.02503
N2 0.00208 0.00079 -0.00434
N3 -0.00646 -0.01015 0.02875
N4 -0.01538 -0.00795 -0.00669
N5 -0.00835 -0.00038 0.01176
N6 -0.00075 0.00023 -0.00261
N7 -0.00291 0.00066 0.01783
N8 -0.00005 0.00517 0.00885
N9 0.00064 -0.00093 -0.00529
N10 -0.00200 -0.00214 -0.00523
N11 -0.00167 0.00638 0.00632
N12 0.00772 0.00088 0.00179
O1 0.00005 0.00108 0.00179
O2 -0.00275 0.02092 -0.00939
O3 0.00635 0.01130 -0.00214
O4 0.00237 -0.00050 -0.00279
O5 -0.00299 0.00039 0.00163
O6 0.01024 0.00538 -0.01032
O7 0.01717 -0.00304 -0.01371
O8 -0.00339 -0.00312 0.00236
O9 -0.00228 0.00014 0.00639
O10 -0.00404 0.00707 0.00285
O11 0.00065 0.00071 -0.00682
O12 -0.01205 0.02119 -0.01319
O13 0.00501 -0.01165 -0.00261
O14 0.00415 0.00281 0.00839
O15 0.00333 0.00882 0.00812
O16 0.00060 -0.00067 0.00105
O17 0.00092 -0.00300 -0.00968
O18 -0.00025 -0.00598 -0.00819
O19 0.00480 0.00308 0.00548
O20 -0.01090 -0.00403 0.01018
O21 -0.00019 -0.00088 0.00077
O22 0.00091 0.00641 0.00638
O23 0.00275 -0.00071 0.00399
O24 -0.00131 0.01017 0.00187
O25 -0.00611 0.00153 -0.00521
O26 0.00103 -0.00525 -0.00034
O27 0.00169 0.00794 -0.00649
O28 0.00010 -0.00110 -0.00107
O29 0.00104 -0.00512 0.00000
O30 0.00152 -0.00708 -0.00230
O31 -0.00741 -0.01761 -0.00286
O32 0.00158 -0.00108 -0.00002
O33 -0.00987 0.01465 0.00261
O34 -0.00052 -0.00086 0.00045
O35 0.00568 0.00115 -0.00262
O36 -0.01283 0.01601 0.00113
O37 -0.00341 0.00621 -0.00356
O38 -0.00092 -0.00065 -0.00002
Na1 -0.00328 0.00125 -0.00097
Na2 -0.00022 -0.00163 0.00022
Na3 -0.01227 0.00147 0.00034
Na4 -0.00226 0.00199 0.00214
Na5 0.00442 -0.00199 0.00159
Na6 0.00175 -0.00210 -0.00125
Hg1 0.00478 -0.00087 -0.00134
Hg2 0.05904 -0.05794 0.02460
Hg3 -0.00662 0.00436 -0.01571
Hg4 -0.00313 0.00266 0.00025

Hg2 moved by 0.00000 0.01500 0.00000
H1 -0.00879 0.01548 0.00565
H2 0.00516 0.00172 -0.00663
N1 0.01089 -0.00993 0.00546
N2 -0.00152 0.00288 -0.00624
N3 0.00529 -0.01277 0.00830
N4 0.00224 0.00506 0.00829
N5 0.00109 -0.00069 0.00336
N6 0.00175 0.00387 -0.00339
N7 0.00491 0.02129 -0.06055
N8 -0.00210 -0.00338 0.00820
N9 -0.00155 -0.00465 -0.00583
N10 0.00303 -0.00381 -0.00631
N11 -0.00041 0.00846 0.00541
N12 0.00445 0.00193 0.00217
O1 -0.00048 -0.00210 0.00235
O2 0.00045 0.08194 0.00730
O3 0.00854 0.01340 -0.00123
O4 0.00067 0.00405 -0.00203
O5 -0.00599 0.00250 0.00167
O6 0.00962 0.00448 -0.00925
O7 0.00876 -0.00409 -0.00950
O8 -0.00242 -0.00338 0.00399
O9 -0.00143 -0.00046 0.00704
O10 -0.00161 0.00698 0.00234
O11 -0.00316 0.00203 0.00137
O12 -0.01148 0.01989 -0.00475
O13 0.00451 -0.00699 -0.00039
O14 -0.00082 -0.00331 -0.00161
O15 -0.00516 0.00181 -0.00470
O16 0.00285 -0.00289 0.00176
O17 0.00033 -0.00161 -0.00841
O18 -0.00263 0.00171 0.01153
O19 0.00336 0.00329 0.00557
O20 -0.01003 -0.00279 0.00969
O21 0.00131 -0.00392 -0.00082
O22 0.00005 0.00546 0.00647
O23 0.00311 -0.00131 0.00329
O24 -0.00374 0.01313 0.00286
O25 -0.00441 0.00008 -0.00494
O26 -0.00115 -0.00822 0.00329
O27 0.00105 -0.01444 0.01577
O28 -0.00347 -0.00178 0.00016
O29 0.00365 -0.00308 -0.00346
O30 0.00210 -0.00556 -0.00184
O31 -0.00887 -0.01931 -0.00291
O32 -0.00016 -0.00054 0.00129
O33 -0.04086 0.12086 -0.02145
O34 -0.00325 -0.00206 0.00448
O35 0.00014 0.00015 -0.00769
O36 -0.00735 0.00488 -0.00446
O37 -0.01105 0.00842 0.00605
O38 0.00025 -0.00202 0.00222
Na1 0.00044 -0.00108 -0.00015
Na2 -0.00018 -0.00098 -0.00166
Na3 -0.00110 -0.00314 -0.00003
Na4 -0.00003 0.00145 0.00179
Na5 0.00180 0.01358 0.00356
Na6 -0.00031 0.00352 -0.00142
Hg1 0.00155 -0.00014 -0.00031
Hg2 0.06263 -0.25212 0.05550
Hg3 -0.01027 0.00213 -0.02463
Hg4 -0.00018 0.00611 -0.00160

Hg2 moved by 0.00000 -0.01500 0.00000
H1 0.00464 -0.01305 -0.00154
H2 -0.00126 0.00020 0.00238
N1 -0.01658 0.01061 -0.00661
N2 0.00490 -0.00103 0.00124
N3 -0.00268 0.02673 -0.02065
N4 -0.00545 -0.00307 -0.00338
N5 0.00155 -0.00583 0.00585
N6 0.00405 -0.00303 0.00453
N7 -0.00637 -0.01904 0.06078
N8 0.00341 0.00602 -0.00768
N9 -0.00107 -0.00184 -0.00340
N10 -0.00176 0.00179 -0.00055
N11 -0.00224 0.00557 0.00708
N12 -0.00574 -0.00391 0.00461
O1 -0.00152 0.00437 -0.00149
O2 -0.00133 -0.09105 0.00335
O3 0.00704 0.01217 -0.00325
O4 -0.00078 0.00097 0.00160
O5 -0.00284 -0.00036 0.00066
O6 0.01055 0.00568 -0.01077
O7 0.01148 -0.00227 -0.00836
O8 0.00005 0.00013 -0.00176
O9 -0.00148 0.00005 0.00267
O10 0.00748 -0.01013 0.00064
O11 -0.00010 -0.00456 -0.00344
O12 0.01130 -0.00768 -0.00791
O13 0.01211 -0.02939 0.00631
O14 0.00109 0.00261 0.00518
O15 0.00364 -0.00087 0.00073
O16 0.00026 0.00032 0.00020
O17 0.00020 -0.00095 -0.00014
O18 0.00405 -0.01044 -0.01826
O19 0.00275 0.00080 0.00318
O20 -0.01023 -0.00359 0.00818
O21 0.00750 0.00605 -0.00148
O22 0.00050 0.00659 0.00590
O23 -0.00163 0.00223 0.00070
O24 -0.01183 0.01247 0.00164
O25 -0.00167 0.00398 -0.00376
O26 -0.00347 -0.00440 0.00111
O27 -0.00093 0.01931 -0.01530
O28 -0.00229 -0.00171 -0.00279
O29 -0.00497 -0.00550 0.00997
O30 0.00251 -0.00707 -0.00255
O31 -0.00769 -0.01713 -0.00311
O32 0.00252 -0.00267 -0.00350
O33 0.03978 -0.11474 0.01634
O34 0.00082 -0.00018 -0.00205
O35 0.00272 -0.00061 -0.00197
O36 0.00917 -0.00243 0.00349
O37 -0.00911 0.00174 0.01389
O38 -0.00057 0.00138 -0.00583
Na1 -0.00120 0.00236 -0.00027
Na2 -0.00008 0.00036 -0.00151
Na3 -0.00039 0.00386 0.00100
Na4 0.00029 -0.00203 0.00139
Na5 -0.00098 -0.01222 -0.00313
Na6 0.00181 -0.00282 0.00044
Hg1 0.00306 -0.00115 0.00165
Hg2 -0.05715 0.25386 -0.05377
Hg3 0.00554 -0.00342 0.02309
Hg4 -0.00140 -0.00205 0.00044

Hg2 moved by -0.00036 0.00000 0.01500
H1 -0.00205 0.00647 -0.00525
H2 -0.00137 -0.00013 0.00207
N1 0.01377 0.01238 0.02466
N2 0.00208 -0.00012 0.00654
N3 -0.01507 0.00997 0.01689
N4 0.02411 0.01901 0.00155
N5 0.00589 -0.00696 0.00018
N6 0.00181 0.00045 -0.00152
N7 0.00198 -0.03264 0.00465
N8 0.00057 0.01112 0.00344
N9 -0.00576 -0.00165 0.00081
N10 0.00051 0.00174 0.00169
N11 -0.00258 0.00978 0.01260
N12 -0.00063 0.00049 0.00278
O1 -0.00118 0.00010 0.00083
O2 -0.00186 -0.00696 0.01649
O3 0.00889 0.01299 -0.00429
O4 0.00075 -0.00307 -0.00186
O5 -0.00409 0.00078 -0.00048
O6 0.01131 0.00522 -0.01311
O7 0.00741 -0.00200 -0.00409
O8 -0.00129 -0.00355 0.00027
O9 0.00031 -0.00074 -0.00053
O10 -0.00127 -0.00360 0.00076
O11 -0.00765 -0.00293 0.01563
O12 -0.00157 0.01400 -0.00473
O13 0.01220 -0.01941 0.00202
O14 -0.00571 -0.00728 -0.00551
O15 -0.00725 -0.00214 -0.01379
O16 0.00083 -0.00084 -0.00151
O17 -0.00027 -0.00369 -0.00618
O18 0.00161 0.00349 -0.00205
O19 0.00197 0.00113 0.00139
O20 -0.00754 -0.00264 0.00488
O21 0.00429 0.00000 -0.00084
O22 0.00081 0.00423 0.00140
O23 0.00007 0.00113 0.00465
O24 -0.00927 0.01603 0.00427
O25 -0.00317 0.00218 -0.00382
O26 -0.00388 -0.00649 0.00344
O27 -0.00222 0.00989 -0.00026
O28 -0.00263 -0.00141 -0.00078
O29 -0.00142 -0.00674 0.00599
O30 0.00367 -0.00819 -0.00563
O31 -0.00831 -0.01961 -0.00513
O32 0.00151 -0.00288 -0.00457
O33 0.01278 -0.04027 0.02412
O34 0.00047 -0.00067 -0.00434
O35 -0.00509 -0.00437 0.00050
O36 0.00606 -0.00534 0.00464
O37 -0.00586 0.00137 0.00013
O38 -0.00136 0.00172 -0.00729
Na1 0.00089 -0.00075 0.00326
Na2 -0.00013 -0.00164 0.00333
Na3 0.00033 -0.00082 -0.00796
Na4 0.00006 0.00310 0.00257
Na5 0.00143 -0.00025 -0.00652
Na6 0.00141 0.00232 0.00374
Hg1 0.00017 0.00096 0.01071
Hg2 -0.02174 0.05551 -0.09198
Hg3 0.00394 -0.01084 0.00666
Hg4 -0.00169 0.00307 0.00447

Hg2 moved by 0.00036 0.00000 -0.01500
H1 -0.00181 -0.00457 0.00936
H2 0.00529 0.00206 -0.00635
N1 -0.01901 -0.01159 -0.02544
N2 0.00130 0.00197 -0.01153
N3 0.01814 0.00389 -0.02966
N4 -0.02785 -0.01745 0.00351
N5 -0.00326 0.00046 0.00907
N6 0.00394 0.00041 0.00258
N7 -0.00316 0.03465 -0.00628
N8 0.00080 -0.00809 -0.00304
N9 0.00313 -0.00490 -0.01006
N10 0.00075 -0.00373 -0.00853
N11 -0.00008 0.00422 -0.00010
N12 -0.00070 -0.00260 0.00419
O1 -0.00080 0.00215 0.00007
O2 0.00109 0.00370 -0.00735
O3 0.00671 0.01260 -0.00018
O4 -0.00083 0.00791 0.00139
O5 -0.00472 0.00135 0.00281
O6 0.00886 0.00494 -0.00692
O7 0.01287 -0.00437 -0.01377
O8 -0.00107 0.00041 0.00186
O9 -0.00321 0.00032 0.01022
O10 0.00692 0.00021 0.00196
O11 0.00419 0.00007 -0.01846
O12 0.00118 -0.00211 -0.00777
O13 0.00445 -0.01692 0.00370
O14 0.00609 0.00672 0.00917
O15 0.00568 0.00312 0.00973
O16 0.00228 -0.00175 0.00348
O17 0.00078 0.00107 -0.00232
O18 -0.00031 -0.01186 -0.00410
O19 0.00412 0.00295 0.00735
O20 -0.01273 -0.00372 0.01299
O21 0.00457 0.00220 -0.00153
O22 -0.00026 0.00782 0.01098
O23 0.00147 -0.00022 -0.00062
O24 -0.00636 0.00953 0.00020
O25 -0.00293 0.00193 -0.00498
O26 -0.00076 -0.00613 0.00093
O27 0.00229 -0.00504 0.00110
O28 -0.00311 -0.00205 -0.00182
O29 -0.00004 -0.00195 0.00072
O30 0.00094 -0.00441 0.00126
O31 -0.00825 -0.01682 -0.00088
O32 0.00088 -0.00034 0.00236
O33 -0.01075 0.03881 -0.02620
O34 -0.00292 -0.00156 0.00682
O35 0.00810 0.00403 -0.01031
O36 -0.00361 0.00772 -0.00509
O37 -0.01430 0.00886 0.01993
O38 0.00104 -0.00235 0.00365
Na1 -0.00163 0.00200 -0.00367
Na2 -0.00012 0.00104 -0.00653
Na3 -0.00182 0.00153 0.00895
Na4 0.00019 -0.00374 0.00062
Na5 -0.00075 0.00152 0.00691
Na6 0.00007 -0.00158 -0.00473
Hg1 0.00448 -0.00229 -0.00943
Hg2 0.02303 -0.05075 0.09329
Hg3 -0.00859 0.00970 -0.00780
Hg4 0.00011 0.00101 -0.00569
```

### The modes' shifts

Each relaxed mode's eigenvector was applied to the two cells' dynamical matrices, which gives its frequency in each to first order and keeps the modes paired. The bulk modulus from the two cells is 0.6455/0.02400 = 26.9 GPa. For the highest mode the slope is (3469.97 − 3477.09)/0.6455 = -11.03 cm⁻¹ per GPa, and its Grüneisen parameter, the modulus times the slope over the frequency, is 26.9 × -11.03/3473.7 = -0.09. An error bar is half the difference between the slopes from squeezing and from stretching, so it holds both the noise and the curvature.

| cm⁻¹ | Symmetry | Squeezed | Stretched | Slope (cm⁻¹ per GPa) | Grüneisen parameter | Kinetic energy and motion |
| --- | --- | --- | --- | --- | --- | --- |
| 29.40 | B | 30.25 | 29.36 | 1.39 ± 1.30 | 1.27 | Hg 80% |
| 33.23 | A | 33.48 | 33.45 | 0.05 ± 0.74 | 0.04 | Hg 74%, O 19% |
| 34.60 | A | 35.54 | 33.99 | 2.41 ± 0.59 | 1.87 | Hg 83% |
| 41.71 | B | 42.46 | 41.25 | 1.88 ± 0.50 | 1.21 | Hg 71%, O 22% |
| 43.38 | A | 44.18 | 42.80 | 2.14 ± 0.41 | 1.33 | Hg 59%, O 29% |
| 46.11 | B | 47.34 | 46.00 | 2.08 ± 1.80 | 1.21 | Hg 48%, O 43% |
| 48.18 | A | 49.18 | 47.54 | 2.54 ± 0.61 | 1.41 | Hg 49%, O 41% |
| 53.06 | A | 54.59 | 55.21 | -0.96 ± 5.71 | -0.49 | O 45%, Na 26%, Hg 23% |
| 53.82 | B | 54.42 | 55.28 | -1.33 ± 3.17 | -0.66 | O 53%, Hg 35% |
| 58.75 | A | 60.14 | 58.17 | 3.05 ± 1.34 | 1.39 | O 61%, Hg 20% |
| 62.37 | B | 62.76 | 63.09 | -0.51 ± 1.72 | -0.22 | O 57%, Hg 22% |
| 64.56 | A | 66.23 | 63.81 | 3.75 ± 1.52 | 1.56 | O 51%, Hg 29% |
| 67.89 | B | 68.93 | 67.93 | 1.54 ± 1.72 | 0.61 | O 41%, Na 32%, Hg 19% |
| 71.38 | A | 72.82 | 70.54 | 3.54 ± 1.03 | 1.33 | Hg 51%, O 36% |
| 72.76 | B | 75.21 | 71.83 | 5.25 ± 2.47 | 1.94 | O 72%; shifts NO₃ groups |
| 73.16 | A | 74.31 | 73.21 | 1.71 ± 1.90 | 0.63 | O 66%; shifts NO₃ groups |
| 77.95 | A | 79.37 | 77.37 | 3.09 ± 1.36 | 1.07 | O 64%; shifts NO₃ groups |
| 78.58 | B | 79.34 | 78.16 | 1.82 ± 0.56 | 0.62 | Hg 47%, O 42% |
| 80.26 | B | 81.53 | 79.56 | 3.04 ± 0.96 | 1.02 | O 53%, Hg 29% |
| 83.94 | A | 85.28 | 83.45 | 2.83 ± 1.37 | 0.91 | O 69%; shifts NO₃ groups |
| 85.94 | B | 88.34 | 84.29 | 6.28 ± 1.31 | 1.97 | O 60%, Hg 17% |
| 89.19 | A | 90.47 | 88.90 | 2.42 ± 1.61 | 0.73 | O 67% |
| 91.44 | B | 92.02 | 91.82 | 0.31 ± 1.50 | 0.09 | O 69%; shifts NO₃ groups |
| 94.81 | B | 96.77 | 93.97 | 4.35 ± 1.86 | 1.23 | O 77% |
| 97.12 | B | 99.28 | 95.81 | 5.39 ± 1.44 | 1.49 | O 64%, Hg 17% |
| 97.33 | A | 99.40 | 95.86 | 5.49 ± 1.05 | 1.52 | O 68%; shifts NO₃ groups |
| 101.19 | A | 103.66 | 99.33 | 6.71 ± 1.12 | 1.78 | O 68%, Na 18% |
| 101.40 | B | 102.33 | 100.99 | 2.08 ± 0.87 | 0.55 | O 70%; shifts NO₃ groups |
| 102.98 | A | 105.50 | 101.07 | 6.86 ± 1.12 | 1.79 | O 69%; shifts NO₃ groups |
| 103.14 | B | 106.08 | 100.90 | 8.03 ± 1.25 | 2.09 | O 80%; shifts NO₃ groups |
| 105.00 | A | 107.32 | 103.06 | 6.59 ± 0.75 | 1.69 | O 69%; shifts NO₃ groups |
| 108.81 | A | 111.82 | 107.13 | 7.27 ± 2.25 | 1.80 | O 74%, Na 15% |
| 110.02 | B | 111.98 | 109.03 | 4.57 ± 1.63 | 1.12 | O 73% |
| 112.16 | A | 114.14 | 111.04 | 4.80 ± 1.44 | 1.15 | O 86%; turns NO₃ groups |
| 113.75 | B | 116.09 | 112.37 | 5.77 ± 1.62 | 1.36 | O 82% |
| 115.47 | A | 118.53 | 113.06 | 8.46 ± 1.21 | 1.97 | O 76%; shifts NO₃ groups |
| 118.52 | A | 120.02 | 117.89 | 3.29 ± 1.42 | 0.75 | O 73%, Na 16% |
| 120.53 | B | 122.71 | 118.99 | 5.76 ± 1.14 | 1.29 | O 70%, Na 16% |
| 121.87 | A | 124.98 | 119.93 | 7.82 ± 2.01 | 1.73 | O 75% |
| 124.04 | B | 126.33 | 122.19 | 6.42 ± 0.84 | 1.39 | O 68%, Na 17%; shifts NO₃ groups |
| 124.10 | A | 126.38 | 122.43 | 6.11 ± 1.09 | 1.32 | O 66%, Na 21% |
| 127.01 | B | 129.33 | 125.46 | 6.00 ± 1.34 | 1.27 | O 68%, Na 19% |
| 129.49 | A | 130.58 | 128.85 | 2.69 ± 0.77 | 0.56 | O 65%, Na 21% |
| 129.82 | B | 132.52 | 127.83 | 7.27 ± 1.27 | 1.51 | O 79% |
| 131.32 | B | 134.85 | 128.47 | 9.89 ± 1.30 | 2.03 | O 73% |
| 132.58 | A | 134.42 | 131.74 | 4.17 ± 1.65 | 0.85 | O 83%; turns NO₃ groups |
| 134.64 | B | 137.93 | 132.77 | 7.98 ± 2.39 | 1.59 | O 85%; turns NO₃ groups |
| 134.95 | A | 137.10 | 133.30 | 5.88 ± 0.90 | 1.17 | O 57%, Na 24% |
| 137.02 | B | 139.78 | 134.78 | 7.74 ± 0.99 | 1.52 | O 76% |
| 140.80 | A | 143.57 | 138.71 | 7.53 ± 1.26 | 1.44 | O 68%, Na 24% |
| 142.23 | A | 145.39 | 139.96 | 8.40 ± 1.58 | 1.59 | O 81% |
| 142.59 | A | 144.10 | 141.62 | 3.84 ± 0.91 | 0.72 | O 84%; turns NO₃ groups |
| 146.71 | B | 150.48 | 143.70 | 10.51 ± 1.42 | 1.93 | O 79% |
| 146.77 | B | 150.10 | 144.31 | 8.97 ± 1.54 | 1.64 | O 78% |
| 147.32 | A | 150.35 | 144.96 | 8.35 ± 1.26 | 1.52 | O 80%; turns NO₃ groups |
| 149.68 | A | 153.22 | 147.20 | 9.33 ± 1.88 | 1.68 | O 78% |
| 153.38 | A | 156.38 | 151.47 | 7.61 ± 1.89 | 1.33 | O 78% |
| 154.14 | B | 156.88 | 152.28 | 7.12 ± 1.53 | 1.24 | O 76%, Na 17%; turns NO₃ groups |
| 154.51 | B | 157.90 | 151.88 | 9.33 ± 1.39 | 1.62 | O 64%, Na 28% |
| 158.43 | A | 161.99 | 155.94 | 9.37 ± 1.89 | 1.59 | O 75% |
| 159.31 | B | 162.20 | 157.05 | 7.98 ± 1.18 | 1.35 | O 73%, Na 21%; turns NO₃ groups |
| 161.48 | B | 164.41 | 159.15 | 8.15 ± 1.12 | 1.36 | O 62%, Na 29% |
| 162.53 | A | 165.77 | 159.83 | 9.19 ± 1.04 | 1.52 | O 62%, Na 29% |
| 166.15 | B | 168.86 | 164.01 | 7.51 ± 1.07 | 1.22 | O 76%, Na 19%; turns NO₃ groups |
| 169.03 | B | 172.64 | 166.24 | 9.91 ± 1.53 | 1.58 | O 80%; turns NO₃ groups |
| 169.43 | A | 172.60 | 166.86 | 8.89 ± 1.14 | 1.41 | O 82% |
| 171.43 | B | 174.20 | 169.10 | 7.90 ± 0.88 | 1.24 | O 71%, Na 21% |
| 172.28 | A | 175.08 | 170.02 | 7.84 ± 1.04 | 1.22 | O 86%; turns NO₃ groups |
| 174.54 | A | 177.36 | 172.12 | 8.12 ± 0.82 | 1.25 | O 64%, Na 31% |
| 175.64 | B | 178.91 | 173.04 | 9.10 ± 1.26 | 1.39 | O 80%; turns NO₃ groups |
| 179.83 | B | 183.70 | 176.64 | 10.93 ± 1.32 | 1.63 | O 80% |
| 185.15 | B | 189.27 | 181.46 | 12.10 ± 0.96 | 1.76 | O 54%, Na 36% |
| 186.85 | A | 190.87 | 183.10 | 12.04 ± 0.70 | 1.73 | O 68%, Na 23% |
| 187.57 | B | 190.96 | 184.79 | 9.57 ± 1.17 | 1.37 | O 66%, Na 30% |
| 188.66 | A | 194.44 | 183.47 | 16.99 ± 1.29 | 2.42 | O 58%, Na 37% |
| 190.48 | A | 194.52 | 186.92 | 11.77 ± 1.03 | 1.66 | O 76%, Na 17%; turns NO₃ groups |
| 193.06 | B | 196.05 | 190.53 | 8.55 ± 0.93 | 1.19 | O 53%, Na 40% |
| 196.75 | B | 200.63 | 193.11 | 11.64 ± 0.66 | 1.59 | O 58%, Na 35% |
| 200.33 | A | 205.13 | 196.03 | 14.10 ± 1.08 | 1.89 | O 67%, Na 30% |
| 203.08 | B | 206.79 | 199.64 | 11.09 ± 0.69 | 1.47 | O 66%, Na 27% |
| 203.82 | A | 208.96 | 199.04 | 15.38 ± 0.92 | 2.03 | O 54%, Na 39% |
| 207.96 | B | 212.45 | 203.87 | 13.29 ± 0.93 | 1.72 | O 62%, Na 31% |
| 209.55 | A | 213.68 | 205.74 | 12.31 ± 0.78 | 1.58 | O 51%, Na 44% |
| 214.45 | A | 219.14 | 210.18 | 13.88 ± 0.98 | 1.74 | O 65%, Na 28% |
| 214.49 | B | 219.29 | 210.18 | 14.10 ± 1.09 | 1.77 | O 79%; turns NO₃ groups |
| 218.72 | B | 223.14 | 214.51 | 13.37 ± 0.63 | 1.64 | Na 47%, O 44% |
| 223.94 | A | 228.35 | 219.79 | 13.26 ± 0.72 | 1.59 | O 49%, Na 44% |
| 229.88 | A | 234.73 | 225.30 | 14.61 ± 0.77 | 1.71 | Na 52%, O 43% |
| 230.74 | B | 235.40 | 226.35 | 14.02 ± 0.74 | 1.63 | O 51%, Na 42% |
| 231.51 | B | 236.36 | 226.83 | 14.77 ± 0.60 | 1.72 | Na 61%, O 35% |
| 241.42 | A | 244.66 | 238.46 | 9.60 ± 0.65 | 1.07 | O 71%, Na 20% |
| 247.22 | A | 250.93 | 243.73 | 11.17 ± 0.59 | 1.21 | O 68%, Na 21% |
| 251.45 | B | 255.93 | 247.34 | 13.30 ± 0.91 | 1.42 | O 82%; turns NO₃ groups, stretching Hg–O |
| 251.78 | A | 255.06 | 248.83 | 9.65 ± 0.73 | 1.03 | O 75% |
| 262.50 | A | 267.42 | 257.73 | 15.01 ± 0.61 | 1.54 | Na 53%, O 43% |
| 263.04 | B | 266.33 | 259.97 | 9.86 ± 0.57 | 1.01 | O 56%, Na 32% |
| 267.03 | B | 271.02 | 263.30 | 11.96 ± 0.70 | 1.20 | O 57%, Na 32% |
| 272.28 | B | 278.41 | 266.40 | 18.62 ± 0.83 | 1.84 | O 80%; shifts OH groups |
| 272.38 | A | 277.29 | 267.76 | 14.76 ± 0.78 | 1.46 | O 82% |
| 281.64 | B | 285.51 | 277.97 | 11.67 ± 0.58 | 1.11 | O 72%, Na 17% |
| 291.08 | A | 295.46 | 286.91 | 13.23 ± 0.65 | 1.22 | O 65%, Na 25% |
| 389.41 | B | 394.36 | 384.59 | 15.14 ± 0.56 | 1.05 | O 89%; shifts OH groups, stretching Hg–O |
| 391.10 | A | 396.09 | 386.24 | 15.26 ± 0.57 | 1.05 | O 89%; shifts OH groups, stretching Hg–O |
| 448.06 | B | 449.34 | 446.76 | 4.01 ± 0.06 | 0.24 | O 89%; shifts OH groups, stretching Hg–O |
| 449.20 | A | 450.51 | 447.88 | 4.08 ± 0.07 | 0.24 | O 88%; shifts OH groups, stretching Hg–O |
| 712.62 | A | 712.91 | 712.06 | 1.32 ± 0.38 | 0.05 | O 94%; bends NO₃ groups |
| 712.77 | B | 713.06 | 712.21 | 1.31 ± 0.38 | 0.05 | O 94%; bends NO₃ groups |
| 714.11 | B | 714.80 | 713.35 | 2.25 ± 0.06 | 0.08 | O 93%; bends NO₃ groups |
| 714.39 | A | 715.12 | 713.60 | 2.35 ± 0.05 | 0.09 | O 93%; bends NO₃ groups |
| 721.00 | B | 721.41 | 720.50 | 1.40 ± 0.11 | 0.05 | O 92%; bends NO₃ groups |
| 721.33 | A | 721.73 | 720.84 | 1.38 ± 0.11 | 0.05 | O 91%; bends NO₃ groups |
| 721.81 | B | 722.44 | 721.11 | 2.05 ± 0.07 | 0.08 | O 94%; bends NO₃ groups |
| 721.86 | A | 722.54 | 721.10 | 2.23 ± 0.06 | 0.08 | O 94%; bends NO₃ groups |
| 726.06 | B | 726.03 | 725.77 | 0.40 ± 0.48 | 0.01 | O 93%; bends NO₃ groups |
| 726.21 | A | 726.14 | 725.95 | 0.29 ± 0.51 | 0.01 | O 93%; bends NO₃ groups |
| 730.77 | B | 731.50 | 730.00 | 2.32 ± 0.03 | 0.09 | O 94%; bends NO₃ groups |
| 731.11 | A | 731.79 | 730.38 | 2.17 ± 0.03 | 0.08 | O 93%; bends NO₃ groups |
| 740.46 | B | 741.00 | 739.72 | 1.99 ± 0.27 | 0.07 | O 94%; bends NO₃ groups |
| 740.77 | A | 741.07 | 740.17 | 1.39 ± 0.44 | 0.05 | O 94%; bends NO₃ groups |
| 741.84 | B | 742.40 | 741.10 | 2.01 ± 0.23 | 0.07 | O 94%; bends NO₃ groups |
| 742.57 | A | 743.36 | 741.70 | 2.57 ± 0.06 | 0.09 | O 94%; bends NO₃ groups |
| 749.26 | B | 750.55 | 747.88 | 4.12 ± 0.05 | 0.15 | O 94%; bends NO₃ groups |
| 749.55 | A | 750.87 | 748.13 | 4.25 ± 0.04 | 0.15 | O 94%; bends NO₃ groups |
| 754.82 | B | 755.33 | 753.88 | 2.24 ± 0.63 | 0.08 | O 93%; bends NO₃ groups |
| 754.86 | A | 755.39 | 753.90 | 2.30 ± 0.61 | 0.08 | O 93%; bends NO₃ groups |
| 756.14 | A | 757.00 | 755.21 | 2.78 ± 0.06 | 0.10 | O 92%; bends NO₃ groups |
| 756.49 | B | 757.26 | 755.64 | 2.51 ± 0.07 | 0.09 | O 92%; bends NO₃ groups |
| 757.30 | A | 758.42 | 756.11 | 3.57 ± 0.03 | 0.13 | O 94%; bends NO₃ groups |
| 757.55 | B | 758.74 | 756.30 | 3.77 ± 0.01 | 0.13 | O 94%; bends NO₃ groups |
| 799.69 | B | 799.74 | 799.75 | -0.03 ± 0.19 | 0.00 | N 73%, O 23%; bends NO₃ groups |
| 799.73 | A | 799.60 | 799.97 | -0.57 ± 0.14 | -0.02 | N 77%, O 23%; bends NO₃ groups |
| 800.23 | A | 800.22 | 800.35 | -0.20 ± 0.18 | -0.01 | N 74%, O 25%; bends NO₃ groups |
| 801.63 | B | 801.48 | 801.87 | -0.60 ± 0.15 | -0.02 | N 77%, O 23%; bends NO₃ groups |
| 809.56 | B | 809.51 | 809.70 | -0.29 ± 0.16 | -0.01 | N 76%, O 23%; bends NO₃ groups |
| 809.79 | A | 809.71 | 809.99 | -0.44 ± 0.17 | -0.01 | N 77%, O 23%; bends NO₃ groups |
| 810.53 | B | 810.85 | 810.70 | 0.23 ± 0.76 | 0.01 | N 75%, O 22%; bends NO₃ groups |
| 810.83 | A | 811.15 | 810.99 | 0.26 ± 0.77 | 0.01 | N 75%, O 22%; bends NO₃ groups |
| 818.65 | A | 818.91 | 818.83 | 0.12 ± 0.69 | 0.00 | N 76%, O 23%; bends NO₃ groups |
| 818.66 | B | 818.99 | 818.85 | 0.22 ± 0.81 | 0.01 | N 76%, O 23%; bends NO₃ groups |
| 819.71 | A | 819.71 | 819.89 | -0.27 ± 0.28 | -0.01 | N 76%, O 24%; bends NO₃ groups |
| 820.22 | B | 820.16 | 820.40 | -0.36 ± 0.17 | -0.01 | N 76%, O 24%; bends NO₃ groups |
| 839.49 | B | 843.19 | 835.93 | 11.25 ± 0.50 | 0.36 | H 85%; turns OH groups |
| 841.42 | A | 845.24 | 837.74 | 11.62 ± 0.49 | 0.37 | H 88%; turns OH groups |
| 1046.78 | A | 1047.13 | 1046.35 | 1.21 ± 0.10 | 0.03 | H 57%, O 39%; turns OH groups |
| 1048.66 | B | 1049.20 | 1048.00 | 1.86 ± 0.15 | 0.05 | H 54%, O 42%; turns OH groups |
| 1069.60 | B | 1070.80 | 1068.20 | 4.03 ± 0.22 | 0.10 | O 61%, H 36%; stretches N–O symmetrically |
| 1069.71 | A | 1069.92 | 1068.52 | 2.18 ± 1.46 | 0.05 | O 79%, H 18%; stretches N–O symmetrically |
| 1071.03 | B | 1070.09 | 1070.24 | -0.23 ± 2.68 | -0.01 | O 96%; stretches N–O symmetrically |
| 1071.41 | A | 1072.29 | 1070.01 | 3.54 ± 0.71 | 0.09 | O 95%; stretches N–O symmetrically |
| 1072.37 | B | 1073.29 | 1071.02 | 3.53 ± 0.60 | 0.09 | O 93%; stretches N–O symmetrically |
| 1072.53 | A | 1072.72 | 1071.41 | 2.03 ± 1.39 | 0.05 | O 80%, H 17%; stretches N–O symmetrically |
| 1082.30 | B | 1083.08 | 1081.27 | 2.81 ± 0.34 | 0.07 | O 99%; stretches N–O symmetrically |
| 1082.34 | A | 1083.13 | 1081.30 | 2.84 ± 0.31 | 0.07 | O 99%; stretches N–O symmetrically |
| 1082.92 | B | 1083.59 | 1081.79 | 2.80 ± 0.64 | 0.07 | O 99%; stretches N–O symmetrically |
| 1083.33 | A | 1083.92 | 1082.12 | 2.79 ± 0.90 | 0.07 | O 99%; stretches N–O symmetrically |
| 1083.86 | B | 1083.99 | 1082.24 | 2.71 ± 2.24 | 0.07 | O 99%; stretches N–O symmetrically |
| 1084.15 | A | 1084.39 | 1082.58 | 2.81 ± 2.01 | 0.07 | O 99%; stretches N–O symmetrically |
| 1302.04 | A | 1303.20 | 1300.39 | 4.36 ± 0.67 | 0.09 | N 70%, O 30%; stretches N–O out of phase |
| 1312.57 | B | 1314.71 | 1309.76 | 7.67 ± 0.86 | 0.16 | N 67%, O 32%; stretches N–O out of phase |
| 1315.77 | A | 1317.68 | 1313.17 | 6.99 ± 0.93 | 0.14 | N 70%, O 30%; stretches N–O out of phase |
| 1317.03 | B | 1319.48 | 1314.09 | 8.35 ± 0.57 | 0.17 | N 70%, O 29%; stretches N–O out of phase |
| 1323.39 | A | 1325.40 | 1320.74 | 7.23 ± 0.84 | 0.15 | N 68%, O 31%; stretches N–O out of phase |
| 1340.21 | B | 1340.76 | 1338.35 | 3.73 ± 1.95 | 0.07 | N 69%, O 31%; stretches N–O out of phase |
| 1345.26 | A | 1346.08 | 1343.68 | 3.71 ± 1.10 | 0.07 | N 71%, O 29%; stretches N–O out of phase |
| 1347.18 | B | 1347.23 | 1345.43 | 2.79 ± 2.58 | 0.06 | N 69%, O 31%; stretches N–O out of phase |
| 1352.62 | A | 1354.01 | 1349.91 | 6.35 ± 1.92 | 0.13 | N 70%, O 30%; stretches N–O out of phase |
| 1364.88 | B | 1366.37 | 1362.63 | 5.80 ± 1.06 | 0.11 | N 70%, O 30%; stretches N–O out of phase |
| 1369.74 | A | 1369.21 | 1368.67 | 0.83 ± 2.45 | 0.02 | N 69%, O 31%; stretches N–O out of phase |
| 1381.13 | B | 1381.79 | 1379.85 | 3.01 ± 0.92 | 0.06 | N 70%, O 30%; stretches N–O out of phase |
| 1438.74 | A | 1439.81 | 1436.90 | 4.50 ± 1.09 | 0.08 | N 70%, O 30%; stretches N–O out of phase |
| 1438.97 | B | 1439.75 | 1437.04 | 4.19 ± 1.71 | 0.08 | N 70%, O 30%; stretches N–O out of phase |
| 1440.87 | A | 1441.94 | 1438.06 | 6.01 ± 2.57 | 0.11 | N 70%, O 30%; stretches N–O out of phase |
| 1455.28 | A | 1456.95 | 1452.99 | 6.13 ± 0.81 | 0.11 | N 69%, O 31%; stretches N–O out of phase |
| 1456.47 | B | 1457.48 | 1454.37 | 4.81 ± 1.56 | 0.09 | N 70%, O 30%; stretches N–O out of phase |
| 1464.09 | A | 1464.02 | 1463.50 | 0.80 ± 1.01 | 0.01 | N 70%, O 29%; stretches N–O out of phase |
| 1466.60 | B | 1467.44 | 1463.78 | 5.68 ± 2.94 | 0.10 | N 70%, O 30%; stretches N–O out of phase |
| 1472.61 | B | 1473.98 | 1470.55 | 5.32 ± 0.96 | 0.10 | N 70%, O 30%; stretches N–O out of phase |
| 1480.13 | A | 1481.13 | 1476.86 | 6.62 ± 3.39 | 0.12 | N 70%, O 30%; stretches N–O out of phase |
| 1489.03 | A | 1490.57 | 1486.60 | 6.15 ± 1.22 | 0.11 | N 70%, O 30%; stretches N–O out of phase |
| 1493.37 | B | 1495.01 | 1490.69 | 6.69 ± 1.45 | 0.12 | N 70%, O 30%; stretches N–O out of phase |
| 1501.20 | B | 1501.64 | 1499.79 | 2.86 ± 1.44 | 0.05 | N 70%, O 30%; stretches N–O out of phase |
| 3471.67 | A | 3467.99 | 3475.09 | -11.00 ± 0.67 | -0.09 | H 94%; stretches O–H |
| 3473.66 | B | 3469.97 | 3477.09 | -11.03 ± 0.67 | -0.09 | H 94%; stretches O–H |

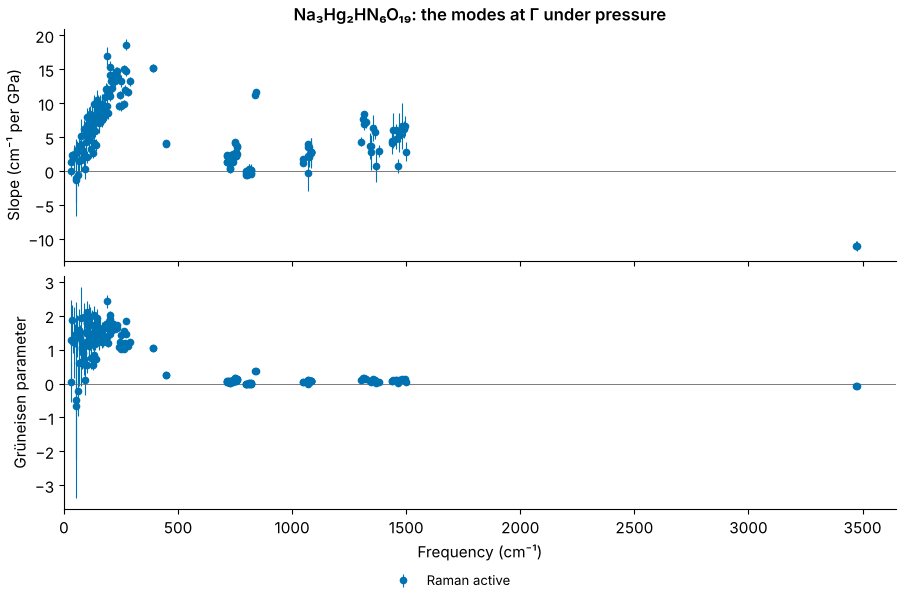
The slope with pressure (top) and the Grüneisen parameter (bottom) of each mode at Γ of polymorph F1 of Na3Hg2HN6O19. An error bar is half the difference between the slopes from squeezing and from stretching.

The error bars are numerical, and rounded up. They leave out the functional's own error, which is usually the larger, and all effects of temperature.

```
Our DFT code, r²SCAN+rVV10, the forces in the squeezed cell: 62 atoms (P2_1 at rest), 3×3×2 k-points, 500 eV, 4 s (median of 187 runs) on one NVIDIA GB200 GPU
Our DFT code, r²SCAN+rVV10, the forces in the stretched cell: 62 atoms (P2_1 at rest), 3×3×2 k-points, 500 eV, 4 s (median of 187 runs) on one NVIDIA GB200 GPU
```

